# Simulated properties of Na4MnSiPt2Pb4CSeF36, polymorph F3 (part 3 of 6)

The nominal charges in Na4MnSiPt2Pb4CSeF36 are Na +1, Mn +4, Si +4, Pt +4, Pb +2, C +4, Se +4 and F -1. A structure search gave the polymorphs and their orderings their names. “The learned potential” is the interatomic potential of that search. PET-MAD and PET-OMat are open learned potentials, and are named wherever they're used. Our DFT code, like VASP, is a plane-wave DFT code. These logs supplement a report on the compound, whose other calculations supply the inputs that aren't derived here.

F3-1, one ordering of polymorph F3, as relaxed in r²SCAN+rVV10 with no U, in fractional coordinates:
P1; a 7.589, b 9.912, c 10.294, α 83.6, β 73.6, γ 69.4
Na 0.488 0.227 0.261
Na 0.663 0.132 0.675
Na 0.397 0.856 0.353
Na 0.025 0.494 0.511
Mn 0.856 0.886 0.400
Si 0.549 0.488 0.475
Pt 0.492 0.036 0.000
Pt 0.186 0.106 0.614
Pb 0.570 0.783 0.716
Pb 0.970 0.208 0.301
Pb 0.197 0.531 0.775
Pb 0.009 0.928 0.990
C 0.686 0.460 0.956
Se 0.060 0.557 0.163
F 0.702 0.933 0.849
F 0.591 0.368 0.356
F 0.301 0.143 0.156
F 0.510 0.602 0.603
F 0.606 0.444 0.861
F 0.635 0.840 0.459
F 0.876 0.393 0.917
F 0.078 0.933 0.342
F 0.940 0.164 0.567
F 0.228 0.656 0.127
F 0.432 0.046 0.663
F 0.240 0.438 0.043
F 0.187 0.424 0.286
F 0.263 0.728 0.827
F 0.912 0.618 0.709
F 0.966 0.122 0.110
F 0.303 0.526 0.515
F 0.661 0.116 0.051
F 0.337 0.942 0.944
F 0.792 0.452 0.448
F 0.996 0.701 0.406
F 0.555 0.355 0.595
F 0.438 0.198 0.875
F 0.857 0.865 0.228
F 0.044 0.098 0.803
F 0.549 0.876 0.127
F 0.535 0.621 0.362
F 0.142 0.308 0.638
F 0.717 0.078 0.389
F 0.612 0.403 0.072
F 0.838 0.908 0.575
F 0.646 0.599 0.973
F 0.310 0.114 0.421
F 0.923 0.430 0.159
F 0.241 0.902 0.590
F 0.972 0.647 0.012
Na has 6 or 7 F at 2.18–2.66 Å; Mn has 6 F at 1.77–1.83 Å; Si has 6 F at 1.65–1.72 Å; Pt has 6 F at 1.93–1.96 Å; Pb has 4 to 9 F at 2.24–2.95 Å (uncounted ones from 2.69); Se has 5 F at 1.74–1.92 Å; C has 4 F at 1.32–1.34 Å.
By those neighbours, the Na polyhedra share corners with one another and form isolated groups; no two Mn share an anion; no two Si share an anion; no two Pt share an anion; the Pb polyhedra share corners and edges with one another and form chains; no two Se share an anion; no two C share an anion. All the bonds between cations and anions together form a three-dimensional network.

F3-5, an ordering of polymorph F3, as relaxed in r²SCAN+rVV10 with no U, in fractional coordinates:
P1; a 7.589, b 9.995, c 10.232, α 83.6, β 74.5, γ 68.9
Na 0.477 0.229 0.269
Na 0.663 0.132 0.670
Na 0.398 0.858 0.354
Na 0.024 0.488 0.517
Mn 0.189 0.102 0.609
Si 0.545 0.490 0.479
Pt 0.861 0.885 0.399
Pt 0.487 0.040 0.002
Pb 0.563 0.787 0.720
Pb 0.966 0.216 0.300
Pb 0.196 0.535 0.780
Pb 0.005 0.939 0.981
C 0.687 0.459 0.958
Se 0.062 0.558 0.163
F 0.698 0.935 0.854
F 0.586 0.371 0.359
F 0.294 0.150 0.155
F 0.504 0.603 0.607
F 0.600 0.448 0.863
F 0.634 0.827 0.464
F 0.876 0.390 0.915
F 0.091 0.940 0.334
F 0.959 0.152 0.565
F 0.238 0.647 0.129
F 0.423 0.050 0.655
F 0.238 0.436 0.045
F 0.184 0.421 0.288
F 0.258 0.733 0.827
F 0.909 0.616 0.712
F 0.962 0.126 0.110
F 0.300 0.521 0.522
F 0.653 0.119 0.056
F 0.333 0.948 0.942
F 0.787 0.459 0.449
F 0.015 0.686 0.402
F 0.565 0.356 0.598
F 0.438 0.199 0.872
F 0.866 0.862 0.213
F 0.061 0.094 0.784
F 0.538 0.883 0.131
F 0.517 0.623 0.367
F 0.155 0.288 0.626
F 0.707 0.090 0.394
F 0.616 0.401 0.073
F 0.841 0.904 0.590
F 0.651 0.596 0.975
F 0.303 0.111 0.427
F 0.917 0.437 0.159
F 0.241 0.914 0.590
F 0.977 0.651 0.009
Na has 6 F at 2.18–2.56 Å; Mn has 6 F at 1.80–1.83 Å; Si has 6 F at 1.65–1.72 Å; Pt has 6 F at 1.91–1.96 Å; Pb has 4 to 9 F at 2.25–2.91 Å (uncounted ones from 2.71); Se has 5 F at 1.74–1.93 Å; C has 4 F at 1.32–1.34 Å.
By those neighbours, the Na polyhedra share corners with one another and form isolated groups; no two Mn share an anion; no two Si share an anion; no two Pt share an anion; the Pb polyhedra share corners and edges with one another and form chains; no two Se share an anion; no two C share an anion. All the bonds between cations and anions together form isolated groups and a three-dimensional network.

A calculation below may use another cell or other axes, or relax the structure again.

## The vibrations under pressure: polymorph F3 of Na4MnSiPt2Pb4CSeF36

### Ordering F3-1 (P1)

It stands for 84% of the polymorph at 300 K. Its modes are its own, so what follows isn't averaged with other orderings.

The modes are from r²SCAN+rVV10 with a Hubbard U of 5.5 eV on Mn and 3.33 eV on Pt, in our DFT code. The log of the vibrations tells of the spins and the U.

Pressure shortens bonds and usually raises their frequencies, and a mode that falls instead may point to a coming distortion. The elastic constants and the atoms' shifts under strain, from strained cells, gave the cell and the atoms for a small pressure of each sign. Each of those cells then had its force constants calculated as the relaxed one had, by displacements of 0.015 Å in r²SCAN+rVV10 with a Hubbard U of 5.5 eV on Mn and 3.33 eV on Pt, in our DFT code.

### The squeezed cell

Its vectors, as rows in Å, are:

```
7.5601  0.0045  0.0055
3.4721  9.2393  0.0030
2.8969  0.1359  9.8532
```

It returned this stress in GPa, positive in tension:

```
-0.4061  -0.0037  -0.0007
-0.0037  -0.4116  -0.0002
-0.0007  -0.0002  -0.4079
```

So its pressure is +0.4103 GPa from the relaxed cell's -0.0018, at a volume -1.20% from it. The largest force left on an atom is 5.7 meV/Å. Its displaced cells returned these forces in eV/Å, with the shifts in Å:

```
at rest
C1 -0.00054 -0.00445 0.00276
F1 0.00037 -0.00094 0.00154
F2 0.00044 0.00079 0.00131
F3 0.00056 -0.00105 -0.00088
F4 -0.00031 -0.00010 0.00113
F5 0.00139 0.00043 -0.00023
F6 0.00079 -0.00070 -0.00129
F7 -0.00211 0.00088 -0.00019
F8 -0.00016 0.00010 -0.00036
F9 0.00213 0.00029 0.00045
F10 0.00215 0.00139 -0.00027
F11 -0.00235 0.00097 -0.00082
F12 0.00012 -0.00021 -0.00014
F13 -0.00075 0.00113 -0.00104
F14 0.00075 0.00308 0.00111
F15 -0.00137 0.00253 -0.00038
F16 0.00015 0.00051 0.00192
F17 0.00166 -0.00067 0.00011
F18 -0.00243 -0.00183 -0.00138
F19 0.00140 0.00079 0.00192
F20 -0.00254 0.00052 -0.00014
F21 -0.00211 0.00273 -0.00055
F22 -0.00073 -0.00208 0.00128
F23 0.00050 -0.00067 0.00100
F24 0.00078 0.00105 0.00122
F25 0.00150 0.00023 -0.00190
F26 -0.00065 0.00210 -0.00233
F27 -0.00065 0.00014 0.00022
F28 -0.00170 -0.00526 -0.00129
F29 -0.00004 0.00018 -0.00113
F30 0.00182 0.00359 -0.00351
F31 -0.00032 -0.00062 -0.00195
F32 -0.00028 -0.00028 0.00140
F33 -0.00043 0.00112 -0.00114
F34 0.00202 0.00060 0.00094
F35 0.00058 0.00171 0.00160
F36 0.00085 -0.00047 0.00042
Na1 -0.00037 -0.00135 0.00108
Na2 0.00079 0.00131 -0.00114
Na3 0.00091 -0.00082 0.00024
Na4 0.00051 -0.00116 0.00065
Si1 0.00203 0.00395 -0.00217
Mn1 0.00141 -0.00243 0.00240
Se1 -0.00398 -0.00354 0.00160
Pt1 -0.00155 0.00080 0.00056
Pt2 0.00032 -0.00021 0.00149
Pb1 -0.00327 -0.00123 -0.00179
Pb2 -0.00026 -0.00034 0.00174
Pb3 0.00118 -0.00280 -0.00223
Pb4 0.00177 0.00049 -0.00184

C1 moved by 0.01500 0.00001 0.00001
C1 -0.78860 0.01742 0.04428
F1 0.00083 -0.00168 0.00157
F2 0.00181 0.00122 0.00318
F3 -0.00051 -0.00133 -0.00074
F4 -0.00202 0.00136 -0.00059
F5 0.21412 0.02410 0.09944
F6 0.00090 -0.00053 -0.00133
F7 0.30894 -0.11874 -0.06898
F8 -0.00001 0.00063 -0.00050
F9 0.00326 -0.00023 -0.00018
F10 -0.00602 0.00153 0.00318
F11 -0.00320 0.00151 -0.00104
F12 -0.00759 0.00426 0.00512
F13 -0.00415 0.00315 -0.00102
F14 -0.00395 0.00418 -0.00090
F15 -0.00429 -0.00074 0.00487
F16 0.00118 0.00329 -0.00145
F17 -0.00046 0.00011 0.00157
F18 -0.00334 -0.00604 -0.00168
F19 -0.00039 0.00018 0.00166
F20 -0.00104 0.00022 -0.00155
F21 -0.00222 0.00269 -0.00029
F22 -0.00297 -0.00105 -0.00090
F23 -0.00344 -0.00423 0.00229
F24 0.00077 0.00112 0.00087
F25 0.00205 0.00351 0.00040
F26 -0.00046 0.00004 -0.00134
F27 -0.00040 0.00092 -0.00053
F28 -0.00244 -0.00300 0.00245
F29 0.00049 -0.00025 -0.00120
F30 0.13601 0.03380 -0.07860
F31 -0.00005 -0.00088 -0.00208
F32 0.11841 0.04053 0.00865
F33 -0.00103 0.00094 0.00083
F34 -0.00929 -0.00398 -0.00651
F35 0.00076 0.00349 0.00187
F36 -0.00543 -0.00036 -0.00426
Na1 0.00166 0.00242 -0.00338
Na2 0.00176 0.00459 0.00081
Na3 0.00092 -0.00122 0.00010
Na4 -0.00029 -0.00100 -0.00084
Si1 0.00333 0.00096 0.00121
Mn1 0.00097 -0.00229 0.00255
Se1 0.02696 -0.00361 0.00102
Pt1 0.00286 0.00741 -0.00098
Pt2 -0.00003 -0.00440 -0.00407
Pb1 -0.00984 -0.00691 -0.00193
Pb2 -0.00108 -0.00127 0.00681
Pb3 0.03608 0.00147 -0.00673
Pb4 0.00050 -0.00307 -0.00114

C1 moved by -0.01500 -0.00001 -0.00001
C1 0.77412 -0.00219 -0.01237
F1 -0.00007 -0.00019 0.00151
F2 -0.00090 0.00038 -0.00051
F3 0.00163 -0.00075 -0.00101
F4 0.00139 -0.00156 0.00284
F5 -0.22666 -0.02668 -0.11668
F6 0.00068 -0.00085 -0.00128
F7 -0.28424 0.10257 0.05733
F8 -0.00032 -0.00041 -0.00023
F9 0.00100 0.00082 0.00107
F10 0.01029 0.00119 -0.00375
F11 -0.00151 0.00046 -0.00061
F12 0.00794 -0.00475 -0.00551
F13 0.00261 -0.00085 -0.00111
F14 0.00541 0.00193 0.00315
F15 0.00162 0.00576 -0.00559
F16 -0.00087 -0.00225 0.00526
F17 0.00375 -0.00144 -0.00131
F18 -0.00153 0.00237 -0.00110
F19 0.00318 0.00141 0.00217
F20 -0.00402 0.00082 0.00127
F21 -0.00200 0.00274 -0.00082
F22 0.00149 -0.00310 0.00345
F23 0.00445 0.00294 -0.00028
F24 0.00079 0.00097 0.00156
F25 0.00096 -0.00305 -0.00419
F26 -0.00082 0.00420 -0.00332
F27 -0.00089 -0.00065 0.00099
F28 -0.00095 -0.00749 -0.00503
F29 -0.00056 0.00060 -0.00106
F30 -0.13226 -0.02798 0.07381
F31 -0.00057 -0.00037 -0.00183
F32 -0.11944 -0.04237 -0.00633
F33 0.00018 0.00130 -0.00310
F34 0.01325 0.00516 0.00820
F35 0.00040 -0.00006 0.00133
F36 0.00707 -0.00065 0.00507
Na1 -0.00235 -0.00508 0.00550
Na2 -0.00018 -0.00196 -0.00310
Na3 0.00091 -0.00043 0.00036
Na4 0.00130 -0.00132 0.00216
Si1 0.00075 0.00693 -0.00558
Mn1 0.00183 -0.00255 0.00228
Se1 -0.03481 -0.00330 0.00243
Pt1 -0.00594 -0.00589 0.00213
Pt2 0.00067 0.00396 0.00704
Pb1 0.00333 0.00434 -0.00153
Pb2 0.00051 0.00055 -0.00328
Pb3 -0.03364 -0.00709 0.00213
Pb4 0.00305 0.00411 -0.00253

C1 moved by 0.00528 0.01404 0.00000
C1 -0.26653 -0.77073 0.01707
F1 0.00002 -0.00494 0.00020
F2 0.00223 0.00275 0.00507
F3 0.00073 -0.00292 -0.00214
F4 0.00067 0.00351 0.00100
F5 0.09764 0.11935 0.05594
F6 -0.00037 -0.00195 0.00228
F7 0.00483 0.12696 0.00968
F8 -0.00065 -0.00121 -0.00004
F9 0.00355 -0.00075 -0.00002
F10 0.00715 0.00546 -0.00267
F11 -0.00060 -0.00361 0.00016
F12 -0.00444 0.00622 0.00348
F13 -0.00488 0.00598 -0.00239
F14 0.00474 0.00465 0.00226
F15 -0.00932 0.00593 0.00668
F16 0.00207 -0.00477 0.00274
F17 0.00083 0.00080 0.00046
F18 -0.00711 -0.00985 -0.00206
F19 -0.00115 -0.00418 0.00038
F20 -0.00199 0.00195 -0.00050
F21 -0.00211 0.00220 -0.00035
F22 -0.00183 -0.00047 0.00042
F23 -0.00132 -0.00586 0.00341
F24 0.00042 0.00018 0.00183
F25 0.00295 -0.00209 -0.00302
F26 -0.00127 -0.00567 -0.00067
F27 -0.00044 0.00290 -0.00200
F28 -0.00115 -0.00603 -0.00213
F29 0.00030 -0.00217 -0.00037
F30 0.07671 0.14868 -0.10981
F31 -0.00134 -0.00191 -0.00051
F32 0.08938 0.36920 0.03986
F33 -0.00025 0.00059 -0.00172
F34 0.00306 0.00676 0.00052
F35 0.00143 -0.00025 0.00185
F36 -0.00806 0.00261 -0.00596
Na1 0.00287 0.00344 -0.00526
Na2 0.00254 0.00453 0.00064
Na3 0.00079 0.00069 0.00180
Na4 0.00017 -0.00312 0.00022
Si1 0.00148 -0.00483 -0.00168
Mn1 0.00299 0.00133 0.00022
Se1 0.00489 -0.02454 0.00829
Pt1 0.00627 0.02059 0.00019
Pt2 -0.00353 0.00417 0.00421
Pb1 -0.01241 0.01136 -0.02280
Pb2 -0.00361 0.00051 -0.00130
Pb3 0.01347 -0.01432 -0.00281
Pb4 0.00019 0.01313 -0.00066

C1 moved by -0.00528 -0.01404 0.00000
C1 0.26440 0.71289 -0.02216
F1 0.00074 0.00306 0.00288
F2 -0.00133 -0.00116 -0.00242
F3 0.00042 0.00081 0.00036
F4 -0.00127 -0.00367 0.00125
F5 -0.09812 -0.11798 -0.05972
F6 0.00194 0.00056 -0.00486
F7 -0.01018 -0.12344 -0.00949
F8 0.00032 0.00140 -0.00069
F9 0.00071 0.00133 0.00092
F10 -0.00279 -0.00263 0.00210
F11 -0.00409 0.00554 -0.00180
F12 0.00468 -0.00661 -0.00374
F13 0.00335 -0.00369 0.00031
F14 -0.00323 0.00158 -0.00001
F15 0.00652 -0.00080 -0.00736
F16 -0.00181 0.00579 0.00105
F17 0.00249 -0.00214 -0.00025
F18 0.00232 0.00632 -0.00073
F19 0.00397 0.00576 0.00347
F20 -0.00309 -0.00091 0.00022
F21 -0.00211 0.00326 -0.00075
F22 0.00036 -0.00369 0.00212
F23 0.00237 0.00450 -0.00138
F24 0.00113 0.00192 0.00060
F25 0.00003 0.00256 -0.00074
F26 -0.00002 0.00983 -0.00398
F27 -0.00085 -0.00259 0.00241
F28 -0.00224 -0.00452 -0.00048
F29 -0.00038 0.00252 -0.00189
F30 -0.07551 -0.14316 0.11096
F31 0.00070 0.00067 -0.00338
F32 -0.08206 -0.32153 -0.03195
F33 -0.00060 0.00164 -0.00055
F34 0.00103 -0.00550 0.00138
F35 -0.00026 0.00366 0.00135
F36 0.00961 -0.00350 0.00673
Na1 -0.00360 -0.00608 0.00744
Na2 -0.00097 -0.00190 -0.00295
Na3 0.00103 -0.00234 -0.00130
Na4 0.00083 0.00079 0.00110
Si1 0.00259 0.01268 -0.00263
Mn1 -0.00017 -0.00619 0.00459
Se1 -0.01280 0.01726 -0.00500
Pt1 -0.00947 -0.01899 0.00090
Pt2 0.00417 -0.00453 -0.00126
Pb1 0.00579 -0.01386 0.01917
Pb2 0.00305 -0.00112 0.00479
Pb3 -0.01101 0.00857 -0.00162
Pb4 0.00340 -0.01218 -0.00302

C1 moved by 0.00423 0.00020 0.01439
C1 -0.17288 0.00631 -0.75175
F1 0.00070 0.00003 0.00445
F2 -0.00255 -0.00128 -0.00859
F3 0.00026 0.00077 0.00097
F4 -0.00227 0.00078 -0.00543
F5 0.15550 0.03044 0.22696
F6 0.00187 -0.00020 -0.00363
F7 0.01412 0.00942 0.10860
F8 0.00083 0.00123 -0.00165
F9 0.00223 -0.00066 -0.00304
F10 0.00424 -0.00091 0.00151
F11 -0.00270 0.00243 -0.00154
F12 -0.00009 0.00105 0.00662
F13 0.00186 0.00014 -0.00262
F14 -0.00195 0.00937 0.00350
F15 0.00032 0.00836 -0.00267
F16 -0.00175 0.00572 0.00283
F17 0.00209 -0.00112 -0.00499
F18 0.00021 0.00331 0.00248
F19 0.00292 0.00195 0.00443
F20 -0.00328 -0.00025 -0.00532
F21 -0.00195 0.00232 -0.00250
F22 -0.00288 -0.00073 -0.00699
F23 -0.00174 -0.00656 0.00582
F24 0.00051 0.00027 0.00005
F25 0.00248 -0.00177 -0.00147
F26 -0.00033 -0.00093 0.00028
F27 -0.00144 0.00013 -0.00628
F28 -0.00088 -0.00769 -0.00270
F29 0.00011 0.00187 -0.00282
F30 -0.03663 -0.07433 0.28965
F31 -0.00012 -0.00043 -0.00510
F32 0.03913 0.03791 0.11561
F33 -0.00017 0.00181 -0.00438
F34 -0.00926 -0.00127 -0.00154
F35 0.00013 0.00086 0.00051
F36 0.00024 -0.00168 0.00641
Na1 -0.00544 -0.01035 0.01034
Na2 0.00268 0.00587 0.00153
Na3 0.00119 0.00039 0.00231
Na4 -0.00118 -0.00117 0.00688
Si1 0.00639 0.00589 0.02514
Mn1 0.00009 -0.00337 0.00895
Se1 0.00131 0.00380 -0.00494
Pt1 -0.00531 0.00359 -0.01073
Pt2 -0.00062 0.00341 0.00653
Pb1 -0.00583 -0.01738 -0.00039
Pb2 0.00457 -0.00728 0.01179
Pb3 0.01264 -0.00765 -0.00285
Pb4 0.00260 -0.00217 -0.01021

C1 moved by -0.00423 -0.00020 -0.01439
C1 0.21236 0.00157 0.75754
F1 0.00004 -0.00190 -0.00138
F2 0.00342 0.00288 0.01115
F3 0.00085 -0.00285 -0.00270
F4 0.00167 -0.00099 0.00768
F5 -0.17901 -0.03474 -0.25192
F6 -0.00030 -0.00120 0.00104
F7 -0.02113 -0.00646 -0.10802
F8 -0.00116 -0.00102 0.00093
F9 0.00202 0.00126 0.00394
F10 0.00003 0.00365 -0.00201
F11 -0.00201 -0.00048 -0.00011
F12 0.00034 -0.00147 -0.00688
F13 -0.00336 0.00212 0.00056
F14 0.00345 -0.00320 -0.00127
F15 -0.00315 -0.00333 0.00185
F16 0.00204 -0.00466 0.00105
F17 0.00125 -0.00023 0.00517
F18 -0.00505 -0.00695 -0.00524
F19 -0.00013 -0.00037 -0.00061
F20 -0.00181 0.00130 0.00505
F21 -0.00226 0.00312 0.00140
F22 0.00144 -0.00343 0.00952
F23 0.00277 0.00524 -0.00383
F24 0.00105 0.00182 0.00240
F25 0.00051 0.00222 -0.00236
F26 -0.00096 0.00515 -0.00491
F27 0.00014 0.00013 0.00668
F28 -0.00253 -0.00281 0.00010
F29 -0.00018 -0.00150 0.00056
F30 0.02980 0.07034 -0.27289
F31 -0.00051 -0.00081 0.00120
F32 -0.04056 -0.04007 -0.11340
F33 -0.00068 0.00042 0.00209
F34 0.01307 0.00241 0.00339
F35 0.00104 0.00256 0.00269
F36 0.00150 0.00071 -0.00549
Na1 0.00468 0.00763 -0.00819
Na2 -0.00112 -0.00327 -0.00381
Na3 0.00064 -0.00202 -0.00184
Na4 0.00222 -0.00114 -0.00558
Si1 -0.00236 0.00202 -0.02939
Mn1 0.00272 -0.00148 -0.00415
Se1 -0.00911 -0.01070 0.00802
Pt1 0.00220 -0.00203 0.01184
Pt2 0.00127 -0.00385 -0.00351
Pb1 -0.00067 0.01497 -0.00307
Pb2 -0.00506 0.00651 -0.00831
Pb3 -0.01035 0.00197 -0.00147
Pb4 0.00096 0.00316 0.00651

F1 moved by 0.01500 0.00001 0.00001
C1 -0.00009 -0.00501 0.00297
F1 -0.09100 0.04928 0.08000
F2 0.00080 0.00062 0.00126
F3 -0.01098 -0.00769 -0.01233
F4 0.00309 0.00389 0.00416
F5 0.00125 0.00060 -0.00044
F6 -0.00055 -0.00171 0.00122
F7 -0.00230 0.00105 -0.00015
F8 0.00025 0.00052 -0.00040
F9 0.00304 0.00042 -0.00024
F10 0.00174 0.00002 0.00036
F11 0.00044 -0.00038 0.00049
F12 0.00031 -0.00099 -0.00030
F13 -0.00030 -0.00015 -0.00062
F14 0.00361 0.00157 -0.00162
F15 -0.00339 0.00194 -0.00127
F16 0.00205 0.00536 0.00547
F17 0.00246 -0.00054 0.00008
F18 -0.00793 0.00119 0.00458
F19 0.01080 -0.00268 -0.00609
F20 -0.00279 0.00066 0.00005
F21 -0.00217 0.00237 -0.00037
F22 -0.00058 -0.00123 0.00096
F23 0.00024 -0.00159 0.00067
F24 -0.00002 0.00079 0.00335
F25 0.00382 0.00113 -0.00397
F26 -0.00166 0.00428 -0.00129
F27 -0.00052 0.00001 0.00073
F28 -0.00162 -0.00517 -0.00141
F29 0.00018 0.00105 -0.00125
F30 0.00180 0.00369 -0.00356
F31 -0.00159 -0.00111 -0.00436
F32 -0.00034 -0.00013 0.00130
F33 -0.00008 0.00115 -0.00309
F34 0.00163 -0.00017 0.00112
F35 0.00154 0.00120 0.00154
F36 0.00136 -0.00165 0.00149
Na1 0.00083 -0.00124 0.00119
Na2 0.00341 -0.00054 0.00089
Na3 0.00078 -0.00100 0.00040
Na4 0.00076 -0.00122 0.00063
Si1 0.00107 0.00229 -0.00386
Mn1 0.00274 -0.00240 0.00189
Se1 -0.00383 0.00008 -0.00029
Pt1 0.09286 -0.04504 -0.07012
Pt2 -0.00341 0.00017 0.00502
Pb1 0.00158 0.00119 0.00016
Pb2 -0.00362 -0.00049 0.00227
Pb3 0.00013 -0.00130 -0.00110
Pb4 -0.00581 -0.00284 -0.00611

F1 moved by -0.01500 -0.00001 -0.00001
C1 -0.00099 -0.00389 0.00253
F1 0.09299 -0.05265 -0.07964
F2 0.00009 0.00095 0.00135
F3 0.01242 0.00563 0.01061
F4 -0.00374 -0.00412 -0.00193
F5 0.00154 0.00025 -0.00003
F6 0.00213 0.00033 -0.00382
F7 -0.00192 0.00072 -0.00023
F8 -0.00056 -0.00030 -0.00033
F9 0.00120 0.00018 0.00113
F10 0.00256 0.00272 -0.00089
F11 -0.00521 0.00236 -0.00219
F12 -0.00006 0.00056 0.00003
F13 -0.00120 0.00240 -0.00145
F14 -0.00210 0.00458 0.00382
F15 0.00066 0.00311 0.00052
F16 -0.00174 -0.00422 -0.00155
F17 0.00086 -0.00081 0.00014
F18 0.00309 -0.00475 -0.00728
F19 -0.00840 0.00444 0.01033
F20 -0.00230 0.00037 -0.00033
F21 -0.00204 0.00308 -0.00073
F22 -0.00088 -0.00294 0.00160
F23 0.00079 0.00024 0.00135
F24 0.00156 0.00130 -0.00086
F25 -0.00077 -0.00065 0.00014
F26 0.00035 -0.00009 -0.00340
F27 -0.00078 0.00026 -0.00030
F28 -0.00177 -0.00533 -0.00117
F29 -0.00025 -0.00066 -0.00101
F30 0.00184 0.00349 -0.00345
F31 0.00094 -0.00011 0.00054
F32 -0.00021 -0.00043 0.00150
F33 -0.00076 0.00109 0.00078
F34 0.00241 0.00135 0.00076
F35 -0.00036 0.00223 0.00165
F36 0.00034 0.00069 -0.00063
Na1 -0.00156 -0.00145 0.00099
Na2 -0.00180 0.00315 -0.00319
Na3 0.00104 -0.00065 0.00010
Na4 0.00025 -0.00110 0.00068
Si1 0.00300 0.00565 -0.00045
Mn1 0.00005 -0.00249 0.00288
Se1 -0.00412 -0.00709 0.00348
Pt1 -0.09673 0.04817 0.07375
Pt2 0.00404 -0.00061 -0.00200
Pb1 -0.00853 -0.00398 -0.00402
Pb2 0.00304 -0.00020 0.00122
Pb3 0.00224 -0.00426 -0.00336
Pb4 0.00936 0.00373 0.00239

F1 moved by 0.00528 0.01404 0.00000
C1 -0.00108 -0.00836 0.00402
F1 0.01658 -0.08803 -0.06684
F2 -0.00009 0.00208 0.00213
F3 -0.01347 -0.00664 0.01632
F4 0.00376 0.00561 0.00563
F5 0.00150 0.00114 -0.00046
F6 -0.00073 -0.00223 0.00232
F7 -0.00226 0.00151 -0.00028
F8 -0.00121 -0.00077 0.00031
F9 0.00324 0.00012 0.00068
F10 0.00232 0.00125 -0.00031
F11 -0.00220 -0.00114 -0.00073
F12 -0.00017 0.00054 -0.00026
F13 -0.00113 0.00224 -0.00125
F14 0.00447 0.00279 -0.00192
F15 -0.00336 0.00464 0.00020
F16 -0.00020 0.00004 0.00143
F17 0.00208 0.00001 0.00076
F18 -0.00532 -0.00071 0.00194
F19 0.00539 -0.00496 -0.00602
F20 -0.00296 0.00202 0.00089
F21 -0.00219 0.00231 -0.00012
F22 -0.00081 -0.00024 0.00123
F23 -0.00342 0.00290 0.00696
F24 0.00082 0.00084 0.00287
F25 0.00288 0.00021 -0.00235
F26 0.00222 -0.00322 -0.00388
F27 -0.00057 0.00036 0.00107
F28 -0.00169 -0.00509 -0.00128
F29 -0.00054 -0.00146 -0.00058
F30 0.00223 0.00452 -0.00451
F31 -0.00067 -0.00161 0.00062
F32 -0.00015 0.00136 0.00141
F33 -0.00033 0.00094 -0.00050
F34 0.00242 0.00172 0.00067
F35 0.00160 0.00021 0.00214
F36 -0.00013 0.00014 -0.00154
Na1 -0.00127 -0.00216 0.00000
Na2 0.00158 0.00479 -0.00192
Na3 0.00071 0.00002 -0.00072
Na4 0.00062 -0.00198 -0.00013
Si1 0.00158 -0.00067 -0.00632
Mn1 0.00319 -0.00005 -0.00090
Se1 -0.00323 -0.00616 0.00312
Pt1 -0.00818 0.09076 0.05053
Pt2 -0.00144 0.00142 0.00212
Pb1 -0.00613 0.00174 -0.00346
Pb2 0.00281 -0.00184 -0.00086
Pb3 0.00221 -0.00598 -0.00142
Pb4 0.00071 0.00529 -0.00079

F1 moved by -0.00528 -0.01404 0.00000
C1 0.00000 -0.00049 0.00147
F1 -0.01436 0.08582 0.06906
F2 0.00097 -0.00051 0.00047
F3 0.01444 0.00438 -0.01795
F4 -0.00444 -0.00591 -0.00345
F5 0.00129 -0.00029 0.00000
F6 0.00233 0.00087 -0.00497
F7 -0.00195 0.00025 -0.00009
F8 0.00091 0.00100 -0.00105
F9 0.00102 0.00047 0.00020
F10 0.00199 0.00153 -0.00024
F11 -0.00247 0.00311 -0.00090
F12 0.00042 -0.00096 0.00000
F13 -0.00036 0.00000 -0.00083
F14 -0.00303 0.00338 0.00420
F15 0.00064 0.00038 -0.00098
F16 0.00050 0.00098 0.00240
F17 0.00123 -0.00136 -0.00055
F18 0.00041 -0.00285 -0.00449
F19 -0.00273 0.00660 0.00988
F20 -0.00212 -0.00100 -0.00119
F21 -0.00202 0.00314 -0.00099
F22 -0.00065 -0.00394 0.00132
F23 0.00421 -0.00404 -0.00476
F24 0.00074 0.00126 -0.00045
F25 0.00015 0.00025 -0.00146
F26 -0.00349 0.00745 -0.00072
F27 -0.00073 -0.00008 -0.00065
F28 -0.00170 -0.00542 -0.00130
F29 0.00048 0.00185 -0.00169
F30 0.00140 0.00264 -0.00248
F31 0.00004 0.00040 -0.00450
F32 -0.00041 -0.00195 0.00139
F33 -0.00052 0.00129 -0.00180
F34 0.00162 -0.00054 0.00121
F35 -0.00046 0.00324 0.00104
F36 0.00184 -0.00109 0.00242
Na1 0.00055 -0.00053 0.00218
Na2 -0.00004 -0.00192 -0.00063
Na3 0.00112 -0.00168 0.00122
Na4 0.00039 -0.00034 0.00146
Si1 0.00249 0.00864 0.00206
Mn1 -0.00042 -0.00484 0.00576
Se1 -0.00474 -0.00088 0.00006
Pt1 0.00444 -0.08908 -0.04867
Pt2 0.00207 -0.00186 0.00088
Pb1 -0.00065 -0.00441 -0.00029
Pb2 -0.00338 0.00118 0.00438
Pb3 0.00015 0.00041 -0.00305
Pb4 0.00286 -0.00432 -0.00291

F1 moved by 0.00423 0.00020 0.01439
C1 -0.00040 -0.00604 0.00576
F1 0.05427 -0.08905 -0.17739
F2 -0.00040 0.00249 0.00285
F3 -0.01921 0.01827 0.01489
F4 0.00345 0.00505 0.00565
F5 0.00092 0.00071 -0.00120
F6 -0.00016 -0.00168 0.00158
F7 -0.00207 0.00108 -0.00061
F8 -0.00206 -0.00135 0.00118
F9 0.00341 -0.00075 0.00272
F10 0.00234 0.00115 -0.00016
F11 0.00254 -0.00112 0.00095
F12 0.00004 0.00037 -0.00059
F13 -0.00097 0.00250 -0.00077
F14 0.00480 0.00240 -0.00284
F15 -0.00352 0.00464 -0.00048
F16 -0.00041 0.00116 0.00232
F17 0.00208 -0.00012 0.00096
F18 -0.00363 -0.00208 -0.00001
F19 0.00501 -0.00312 -0.00547
F20 -0.00317 0.00228 0.00152
F21 -0.00217 0.00302 0.00033
F22 -0.00069 -0.00175 0.00217
F23 0.00343 -0.00244 -0.00792
F24 0.00150 0.00106 0.00526
F25 0.00097 0.00039 -0.00285
F26 -0.00124 0.00415 -0.00158
F27 -0.00060 0.00026 0.00145
F28 -0.00178 -0.00570 -0.00124
F29 -0.00106 -0.00238 0.00046
F30 0.00217 0.00426 -0.00474
F31 0.00022 0.00181 0.01263
F32 -0.00033 0.00044 0.00077
F33 -0.00036 0.00079 0.00106
F34 0.00243 0.00173 0.00081
F35 0.00108 0.00057 0.00229
F36 0.00082 -0.00064 -0.00068
Na1 -0.00222 -0.00234 -0.00090
Na2 0.00135 0.00274 -0.00032
Na3 0.00079 0.00016 -0.00196
Na4 0.00056 -0.00189 -0.00051
Si1 0.00192 0.00020 -0.00833
Mn1 0.00135 -0.00074 -0.00740
Se1 -0.00409 -0.00591 0.00179
Pt1 -0.04473 0.07172 0.16195
Pt2 -0.00215 0.00279 -0.00016
Pb1 -0.00918 -0.00417 -0.00094
Pb2 0.00549 -0.00187 -0.00538
Pb3 0.00177 -0.00485 0.00001
Pb4 0.00185 0.00206 0.00308

F1 moved by -0.00423 -0.00020 -0.01439
C1 -0.00069 -0.00285 -0.00025
F1 -0.04875 0.08201 0.17488
F2 0.00128 -0.00091 -0.00024
F3 0.01983 -0.01990 -0.01637
F4 -0.00411 -0.00531 -0.00344
F5 0.00187 0.00014 0.00074
F6 0.00172 0.00029 -0.00416
F7 -0.00215 0.00068 0.00023
F8 0.00175 0.00157 -0.00191
F9 0.00083 0.00135 -0.00183
F10 0.00197 0.00162 -0.00038
F11 -0.00737 0.00311 -0.00266
F12 0.00021 -0.00078 0.00032
F13 -0.00054 -0.00023 -0.00131
F14 -0.00338 0.00375 0.00509
F15 0.00080 0.00041 -0.00027
F16 0.00070 -0.00012 0.00152
F17 0.00123 -0.00122 -0.00074
F18 -0.00127 -0.00151 -0.00268
F19 -0.00203 0.00462 0.00920
F20 -0.00191 -0.00125 -0.00180
F21 -0.00204 0.00242 -0.00143
F22 -0.00078 -0.00242 0.00039
F23 -0.00231 0.00103 0.00982
F24 0.00003 0.00103 -0.00289
F25 0.00201 0.00007 -0.00093
F26 -0.00011 0.00013 -0.00301
F27 -0.00069 0.00002 -0.00102
F28 -0.00161 -0.00481 -0.00134
F29 0.00098 0.00276 -0.00272
F30 0.00147 0.00292 -0.00228
F31 -0.00081 -0.00313 -0.01701
F32 -0.00023 -0.00100 0.00205
F33 -0.00049 0.00144 -0.00334
F34 0.00161 -0.00054 0.00106
F35 0.00008 0.00287 0.00091
F36 0.00087 -0.00030 0.00152
Na1 0.00147 -0.00036 0.00306
Na2 0.00020 0.00016 -0.00223
Na3 0.00103 -0.00180 0.00245
Na4 0.00045 -0.00042 0.00182
Si1 0.00216 0.00774 0.00403
Mn1 0.00150 -0.00412 0.01228
Se1 -0.00386 -0.00117 0.00144
Pt1 0.03726 -0.06541 -0.15454
Pt2 0.00283 -0.00324 0.00310
Pb1 0.00248 0.00158 -0.00280
Pb2 -0.00597 0.00117 0.00884
Pb3 0.00061 -0.00075 -0.00449
Pb4 0.00186 -0.00112 -0.00663

F2 moved by 0.01500 0.00001 0.00001
C1 0.00082 -0.00306 -0.00077
F1 0.00074 -0.00165 0.00056
F2 -0.11749 -0.05283 -0.05507
F3 0.00434 -0.00263 -0.00487
F4 -0.00297 0.00123 0.00284
F5 0.00177 0.00031 0.00083
F6 0.00079 -0.00044 -0.00120
F7 -0.00280 0.00098 0.00038
F8 -0.00198 -0.00287 0.00054
F9 0.00266 -0.00024 0.00187
F10 0.00320 0.00142 -0.00047
F11 -0.00185 0.00097 -0.00083
F12 0.00088 -0.00037 -0.00038
F13 0.00533 -0.00085 0.00088
F14 0.00042 0.00262 0.00117
F15 -0.00043 0.00236 -0.00048
F16 -0.00233 -0.00009 -0.00026
F17 0.00798 -0.01912 -0.02209
F18 -0.00203 -0.00120 -0.00072
F19 0.00139 0.00075 0.00189
F20 0.03951 0.01996 0.02191
F21 -0.00159 0.00293 -0.00052
F22 -0.00904 -0.00158 0.01132
F23 0.00049 -0.00040 0.00088
F24 0.00071 0.00102 0.00122
F25 0.00159 0.00027 -0.00212
F26 -0.00053 0.00202 -0.00235
F27 -0.00827 0.01142 0.00126
F28 -0.00081 -0.00461 -0.00168
F29 -0.00209 0.00263 -0.00160
F30 0.00091 0.00254 -0.00081
F31 -0.00040 -0.00070 -0.00203
F32 -0.00048 -0.00095 0.00182
F33 0.00223 0.00176 -0.00106
F34 0.00561 0.00307 -0.00110
F35 0.00066 0.00201 0.00174
F36 0.00119 -0.00077 0.00079
Na1 0.00946 0.00609 0.00676
Na2 0.00127 0.00153 -0.00101
Na3 0.00083 -0.00084 0.00009
Na4 -0.00459 -0.00112 0.00081
Si1 0.06493 0.03714 0.03201
Mn1 0.00314 -0.00357 0.00196
Se1 -0.01024 -0.00360 0.00027
Pt1 -0.00241 0.00167 0.00203
Pt2 -0.00206 -0.00093 0.00158
Pb1 -0.00342 -0.00149 -0.00244
Pb2 0.01076 0.00080 0.00696
Pb3 0.00208 -0.00264 0.00097
Pb4 0.00213 0.00128 -0.00149

F2 moved by -0.01500 -0.00001 -0.00001
C1 -0.00190 -0.00585 0.00631
F1 0.00002 -0.00025 0.00249
F2 0.11764 0.05423 0.05707
F3 -0.00317 0.00050 0.00304
F4 0.00231 -0.00147 -0.00063
F5 0.00101 0.00054 -0.00131
F6 0.00075 -0.00097 -0.00138
F7 -0.00142 0.00079 -0.00076
F8 0.00163 0.00303 -0.00125
F9 0.00158 0.00084 -0.00095
F10 0.00112 0.00136 -0.00008
F11 -0.00285 0.00097 -0.00082
F12 -0.00064 -0.00004 0.00009
F13 -0.00696 0.00320 -0.00303
F14 0.00107 0.00353 0.00104
F15 -0.00229 0.00269 -0.00028
F16 0.00260 0.00112 0.00407
F17 -0.00453 0.01795 0.02247
F18 -0.00282 -0.00247 -0.00206
F19 0.00141 0.00082 0.00193
F20 -0.04315 -0.01812 -0.02131
F21 -0.00262 0.00252 -0.00057
F22 0.00740 -0.00257 -0.00925
F23 0.00052 -0.00093 0.00111
F24 0.00085 0.00107 0.00123
F25 0.00141 0.00019 -0.00167
F26 -0.00077 0.00218 -0.00230
F27 0.00674 -0.01159 -0.00086
F28 -0.00258 -0.00590 -0.00089
F29 0.00201 -0.00219 -0.00065
F30 0.00274 0.00464 -0.00621
F31 -0.00024 -0.00055 -0.00186
F32 -0.00008 0.00039 0.00098
F33 -0.00308 0.00045 -0.00118
F34 -0.00153 -0.00185 0.00292
F35 0.00051 0.00141 0.00146
F36 0.00050 -0.00017 0.00002
Na1 -0.01083 -0.00952 -0.00515
Na2 0.00030 0.00105 -0.00127
Na3 0.00099 -0.00075 0.00038
Na4 0.00559 -0.00123 0.00047
Si1 -0.06130 -0.02840 -0.03542
Mn1 -0.00028 -0.00128 0.00281
Se1 0.00232 -0.00355 0.00302
Pt1 -0.00069 -0.00003 -0.00086
Pt2 0.00270 0.00052 0.00135
Pb1 -0.00311 -0.00093 -0.00112
Pb2 -0.01060 -0.00194 -0.00360
Pb3 0.00026 -0.00293 -0.00535
Pb4 0.00142 -0.00028 -0.00217

F2 moved by 0.00528 0.01404 0.00000
C1 0.00034 -0.00214 -0.00067
F1 0.00034 0.00017 0.00289
F2 -0.09216 -0.20459 -0.11760
F3 -0.00087 0.00081 0.00254
F4 0.00134 0.00272 0.00785
F5 0.00187 0.00021 0.00089
F6 0.00337 0.00122 -0.00175
F7 -0.00253 0.00069 0.00036
F8 -0.00025 0.00178 -0.00069
F9 0.00227 -0.00021 -0.00055
F10 0.00202 0.00145 -0.00045
F11 -0.00238 0.00176 -0.00122
F12 0.00059 -0.00066 0.00022
F13 0.00146 -0.00217 -0.00013
F14 0.00078 0.00438 0.00211
F15 -0.00195 0.00314 0.00030
F16 -0.00021 0.00197 0.00303
F17 -0.01109 0.00603 0.01722
F18 -0.00203 -0.00088 -0.00021
F19 0.00184 0.00153 0.00253
F20 0.03169 0.00561 0.01548
F21 -0.00291 0.00739 -0.00105
F22 -0.00366 -0.01105 0.00315
F23 0.00051 -0.00093 0.00128
F24 0.00105 0.00197 0.00158
F25 0.00174 0.00025 -0.00262
F26 -0.00054 0.00314 -0.00304
F27 0.01072 0.06354 0.00567
F28 -0.00152 -0.00613 -0.00152
F29 -0.00376 0.01859 -0.00342
F30 0.00097 0.00230 -0.00138
F31 -0.00032 0.00006 -0.00290
F32 -0.00053 -0.00134 0.00178
F33 0.00014 0.00257 -0.00352
F34 0.00364 -0.00099 -0.00001
F35 0.00058 0.00277 0.00180
F36 0.00108 -0.00017 0.00146
Na1 0.01146 0.01006 0.00873
Na2 0.00104 0.00205 -0.00027
Na3 0.00120 -0.00589 0.00067
Na4 -0.00088 -0.00031 0.00101
Si1 0.04649 0.11584 0.06611
Mn1 0.00185 -0.01388 0.00398
Se1 -0.00676 -0.00154 0.00088
Pt1 -0.00222 -0.00204 -0.00202
Pt2 -0.00068 -0.00080 0.00444
Pb1 -0.00495 -0.00518 -0.00358
Pb2 0.00788 0.00226 0.00144
Pb3 0.00200 -0.00286 -0.00737
Pb4 0.00189 -0.00229 -0.00343

F2 moved by -0.00528 -0.01404 0.00000
C1 -0.00140 -0.00673 0.00616
F1 0.00041 -0.00205 0.00020
F2 0.09047 0.19809 0.11188
F3 0.00196 -0.00289 -0.00427
F4 -0.00197 -0.00296 -0.00556
F5 0.00092 0.00064 -0.00136
F6 -0.00180 -0.00262 -0.00081
F7 -0.00170 0.00108 -0.00073
F8 -0.00004 -0.00153 -0.00006
F9 0.00198 0.00081 0.00144
F10 0.00228 0.00132 -0.00009
F11 -0.00233 0.00019 -0.00042
F12 -0.00035 0.00025 -0.00050
F13 -0.00295 0.00444 -0.00194
F14 0.00070 0.00175 0.00011
F15 -0.00077 0.00191 -0.00104
F16 0.00054 -0.00094 0.00080
F17 0.01434 -0.00754 -0.01698
F18 -0.00283 -0.00278 -0.00256
F19 0.00096 0.00004 0.00130
F20 -0.03618 -0.00462 -0.01541
F21 -0.00129 -0.00204 -0.00005
F22 0.00210 0.00689 -0.00125
F23 0.00049 -0.00040 0.00071
F24 0.00050 0.00012 0.00083
F25 0.00126 0.00022 -0.00118
F26 -0.00076 0.00108 -0.00163
F27 -0.01160 -0.06067 -0.00508
F28 -0.00186 -0.00437 -0.00106
F29 0.00377 -0.01888 0.00127
F30 0.00267 0.00487 -0.00559
F31 -0.00031 -0.00130 -0.00096
F32 -0.00003 0.00077 0.00102
F33 -0.00102 -0.00034 0.00126
F34 0.00037 0.00216 0.00187
F35 0.00059 0.00067 0.00140
F36 0.00062 -0.00079 -0.00062
Na1 -0.01335 -0.01362 -0.00739
Na2 0.00053 0.00052 -0.00203
Na3 0.00063 0.00423 -0.00019
Na4 0.00188 -0.00201 0.00030
Si1 -0.03950 -0.10066 -0.06132
Mn1 0.00089 0.00915 0.00083
Se1 -0.00118 -0.00547 0.00233
Pt1 -0.00087 0.00362 0.00316
Pt2 0.00133 0.00035 -0.00150
Pb1 -0.00159 0.00275 -0.00004
Pb2 -0.00850 -0.00307 0.00200
Pb3 0.00034 -0.00270 0.00296
Pb4 0.00165 0.00328 -0.00022

F2 moved by 0.00423 0.00020 0.01439
C1 0.00158 -0.00089 -0.00865
F1 0.00043 -0.00025 0.00284
F2 -0.08859 -0.11867 -0.20573
F3 0.00050 0.00003 0.00074
F4 0.00155 0.00569 0.00436
F5 0.00317 0.00020 0.00353
F6 0.00177 0.00010 -0.00199
F7 -0.00354 0.00096 0.00158
F8 0.00033 0.00122 -0.00090
F9 0.00291 -0.00036 -0.00110
F10 0.00208 0.00087 0.00014
F11 -0.00246 0.00085 -0.00081
F12 0.00001 -0.00043 0.00130
F13 0.00297 -0.00138 -0.00070
F14 0.00118 0.00464 0.00246
F15 -0.00271 0.00332 0.00011
F16 -0.00115 0.00207 0.00215
F17 -0.01150 0.01482 0.01198
F18 -0.00180 -0.00062 -0.00013
F19 0.00185 0.00141 0.00274
F20 0.02965 0.01307 0.00624
F21 -0.00236 0.00462 -0.00144
F22 0.00767 -0.00158 0.06535
F23 0.00049 -0.00172 0.00263
F24 0.00073 0.00117 0.00075
F25 0.00156 0.00004 -0.00179
F26 -0.00055 0.00184 -0.00198
F27 -0.00241 0.00443 -0.00755
F28 -0.00221 -0.00637 -0.00128
F29 -0.00116 0.00307 -0.00353
F30 0.00012 0.00058 0.00589
F31 -0.00041 -0.00053 -0.00306
F32 -0.00058 -0.00172 0.00281
F33 -0.00029 0.00193 -0.00326
F34 -0.00195 -0.00145 0.00147
F35 0.00052 0.00174 0.00141
F36 0.00118 -0.00063 0.00318
Na1 0.00760 0.00560 0.00789
Na2 0.00038 0.00500 -0.00216
Na3 0.00099 -0.00210 0.00105
Na4 -0.00058 -0.00086 0.00183
Si1 0.04673 0.08080 0.11794
Mn1 0.00112 -0.00662 0.00479
Se1 -0.00407 0.00091 -0.00074
Pt1 -0.00263 -0.00019 -0.00296
Pt2 0.00001 0.00103 0.00316
Pb1 -0.00464 -0.00405 -0.00382
Pb2 0.01049 -0.00397 0.00774
Pb3 0.00410 -0.00607 -0.01029
Pb4 0.00192 -0.00136 -0.00418

F2 moved by -0.00423 -0.00020 -0.01439
C1 -0.00275 -0.00808 0.01428
F1 0.00032 -0.00163 0.00025
F2 0.08635 0.11136 0.19877
F3 0.00058 -0.00210 -0.00243
F4 -0.00217 -0.00585 -0.00214
F5 -0.00039 0.00067 -0.00405
F6 -0.00020 -0.00149 -0.00060
F7 -0.00064 0.00081 -0.00198
F8 -0.00064 -0.00100 0.00017
F9 0.00135 0.00095 0.00199
F10 0.00223 0.00191 -0.00068
F11 -0.00224 0.00110 -0.00084
F12 0.00023 0.00003 -0.00157
F13 -0.00451 0.00364 -0.00135
F14 0.00032 0.00152 -0.00024
F15 -0.00005 0.00175 -0.00088
F16 0.00148 -0.00107 0.00169
F17 0.01467 -0.01601 -0.01186
F18 -0.00306 -0.00306 -0.00265
F19 0.00095 0.00015 0.00109
F20 -0.03418 -0.01172 -0.00655
F21 -0.00186 0.00085 0.00034
F22 -0.00880 -0.00263 -0.06013
F23 0.00051 0.00036 -0.00060
F24 0.00083 0.00093 0.00171
F25 0.00145 0.00042 -0.00202
F26 -0.00074 0.00236 -0.00266
F27 0.00098 -0.00476 0.00792
F28 -0.00118 -0.00414 -0.00132
F29 0.00106 -0.00260 0.00128
F30 0.00353 0.00667 -0.01323
F31 -0.00022 -0.00071 -0.00084
F32 0.00003 0.00120 -0.00003
F33 -0.00057 0.00030 0.00097
F34 0.00604 0.00266 0.00041
F35 0.00065 0.00168 0.00178
F36 0.00052 -0.00031 -0.00233
Na1 -0.00901 -0.00893 -0.00604
Na2 0.00119 -0.00235 -0.00010
Na3 0.00084 0.00048 -0.00058
Na4 0.00157 -0.00146 -0.00051
Si1 -0.03938 -0.06335 -0.11442
Mn1 0.00170 0.00172 0.00002
Se1 -0.00389 -0.00801 0.00392
Pt1 -0.00045 0.00181 0.00405
Pt2 0.00062 -0.00145 -0.00015
Pb1 -0.00191 0.00157 0.00027
Pb2 -0.01111 0.00329 -0.00448
Pb3 -0.00169 0.00042 0.00587
Pb4 0.00163 0.00235 0.00051

F3 moved by 0.01500 0.00001 0.00001
C1 -0.00161 -0.00389 0.00277
F1 -0.01139 -0.01151 -0.01531
F2 0.00417 -0.00210 0.00021
F3 -0.10859 0.05080 0.08441
F4 -0.00063 -0.00132 -0.00014
F5 0.00161 0.00041 -0.00015
F6 0.00158 -0.00039 -0.00193
F7 -0.00165 0.00061 -0.00027
F8 0.00141 0.00165 -0.00134
F9 0.00017 0.00132 -0.00255
F10 0.00142 0.00098 0.00029
F11 -0.00350 0.00149 -0.00141
F12 -0.00080 0.00039 0.00047
F13 -0.00178 0.00152 -0.00038
F14 0.00022 0.00280 0.00121
F15 -0.00119 0.00200 -0.00071
F16 0.01311 0.00378 0.00502
F17 0.00204 -0.00110 -0.00064
F18 0.00668 -0.01017 -0.01483
F19 -0.00407 0.00077 0.00381
F20 -0.00193 -0.00270 -0.00195
F21 -0.00212 0.00314 -0.00066
F22 -0.00032 -0.00216 0.00010
F23 -0.00030 0.00188 0.00102
F24 0.00133 0.00116 0.00192
F25 0.00156 0.00032 -0.00173
F26 -0.00080 -0.00005 -0.00325
F27 -0.00045 -0.00080 0.00033
F28 -0.00181 -0.00513 -0.00148
F29 0.00323 0.00376 -0.00199
F30 0.00201 0.00357 -0.00356
F31 -0.00031 -0.00059 -0.00366
F32 -0.00018 -0.00052 0.00138
F33 -0.00151 0.00125 0.00159
F34 0.00054 -0.00232 0.00168
F35 0.00045 0.00187 0.00136
F36 0.00105 -0.00095 0.00115
Na1 0.00524 -0.00018 0.00239
Na2 0.00059 0.00025 0.00092
Na3 0.00195 -0.00044 -0.00036
Na4 0.00095 -0.00088 0.00110
Si1 0.00009 0.00744 0.00109
Mn1 -0.00064 -0.00526 0.00374
Se1 -0.00087 -0.00123 -0.00036
Pt1 0.07710 -0.02957 -0.04523
Pt2 0.00269 -0.00119 0.00179
Pb1 -0.00071 0.00058 0.00065
Pb2 0.01692 -0.00494 -0.00970
Pb3 0.00108 -0.00231 -0.00164
Pb4 -0.00201 -0.00183 -0.00517

F3 moved by -0.01500 -0.00001 -0.00001
C1 0.00053 -0.00502 0.00276
F1 0.01200 0.00948 0.01816
F2 -0.00333 0.00373 0.00242
F3 0.11003 -0.05263 -0.08572
F4 0.00003 0.00114 0.00241
F5 0.00118 0.00044 -0.00033
F6 -0.00002 -0.00101 -0.00064
F7 -0.00257 0.00116 -0.00010
F8 -0.00174 -0.00145 0.00064
F9 0.00411 -0.00074 0.00347
F10 0.00289 0.00179 -0.00084
F11 -0.00119 0.00046 -0.00023
F12 0.00105 -0.00084 -0.00074
F13 0.00028 0.00072 -0.00170
F14 0.00128 0.00335 0.00100
F15 -0.00155 0.00307 -0.00004
F16 -0.01336 -0.00282 -0.00126
F17 0.00128 -0.00023 0.00086
F18 -0.01085 0.00622 0.01140
F19 0.00687 0.00076 -0.00001
F20 -0.00315 0.00377 0.00169
F21 -0.00209 0.00230 -0.00044
F22 -0.00115 -0.00200 0.00246
F23 0.00132 -0.00320 0.00100
F24 0.00022 0.00093 0.00052
F25 0.00145 0.00014 -0.00209
F26 -0.00052 0.00422 -0.00140
F27 -0.00085 0.00109 0.00011
F28 -0.00158 -0.00538 -0.00110
F29 -0.00333 -0.00345 -0.00025
F30 0.00163 0.00362 -0.00347
F31 -0.00033 -0.00065 -0.00021
F32 -0.00037 -0.00003 0.00142
F33 0.00065 0.00098 -0.00392
F34 0.00351 0.00355 0.00020
F35 0.00072 0.00156 0.00184
F36 0.00065 0.00000 -0.00031
Na1 -0.00530 -0.00224 0.00013
Na2 0.00098 0.00238 -0.00324
Na3 -0.00012 -0.00123 0.00085
Na4 0.00006 -0.00144 0.00021
Si1 0.00399 0.00041 -0.00547
Mn1 0.00346 0.00043 0.00103
Se1 -0.00713 -0.00583 0.00358
Pt1 -0.08019 0.03071 0.04552
Pt2 -0.00209 0.00078 0.00120
Pb1 -0.00587 -0.00306 -0.00427
Pb2 -0.01837 0.00467 0.01411
Pb3 0.00129 -0.00330 -0.00282
Pb4 0.00557 0.00290 0.00157

F3 moved by 0.00528 0.01404 0.00000
C1 -0.00119 -0.00601 0.00464
F1 -0.00987 -0.00770 0.01608
F2 0.00031 0.00216 0.00236
F3 0.00974 -0.08795 -0.07788
F4 0.00025 0.00080 0.00188
F5 0.00136 0.00062 -0.00062
F6 0.00090 -0.00080 -0.00099
F7 -0.00196 0.00101 -0.00046
F8 0.00174 -0.00050 -0.00145
F9 0.00275 -0.00008 0.00142
F10 0.00333 0.00295 -0.00062
F11 -0.00154 0.00054 -0.00035
F12 -0.00070 0.00556 -0.00099
F13 -0.00209 0.00768 0.00038
F14 0.00129 0.00387 0.00101
F15 -0.00193 0.00329 -0.00027
F16 0.00474 -0.00200 0.00050
F17 0.00176 -0.00034 0.00051
F18 0.00106 -0.00890 -0.01007
F19 0.00008 0.00101 0.00213
F20 -0.00266 0.00089 0.00029
F21 -0.00208 0.00339 -0.00025
F22 -0.00075 -0.00213 0.00192
F23 0.00277 -0.00600 -0.00031
F24 0.00079 0.00136 0.00110
F25 0.00105 -0.00006 -0.00087
F26 -0.00414 0.00628 0.00410
F27 -0.00063 0.00091 0.00024
F28 -0.00171 -0.00557 -0.00110
F29 -0.00126 -0.00241 -0.00030
F30 0.00220 0.00401 -0.00457
F31 -0.00010 -0.00049 -0.00045
F32 -0.00016 0.00055 0.00116
F33 -0.00105 -0.00023 0.00090
F34 0.00149 0.00140 0.00164
F35 0.00054 0.00131 0.00168
F36 -0.00021 0.00122 -0.00178
Na1 0.00200 0.00158 0.00208
Na2 0.00071 0.00266 -0.00256
Na3 0.00139 -0.00205 0.00189
Na4 0.00060 -0.00160 -0.00021
Si1 0.00173 0.00190 -0.00428
Mn1 0.00009 -0.00147 0.00157
Se1 -0.00176 -0.01233 0.00337
Pt1 -0.01274 0.09563 0.06495
Pt2 0.00009 0.00074 -0.00074
Pb1 -0.00571 -0.00363 -0.00403
Pb2 0.00585 0.00277 -0.00032
Pb3 0.00150 -0.00374 -0.00130
Pb4 0.00216 0.00015 -0.00105

F3 moved by -0.00528 -0.01404 0.00000
C1 0.00010 -0.00289 0.00090
F1 0.01085 0.00602 -0.01313
F2 0.00060 -0.00059 0.00026
F3 -0.01047 0.08611 0.07820
F4 -0.00085 -0.00099 0.00038
F5 0.00142 0.00024 0.00014
F6 0.00065 -0.00059 -0.00158
F7 -0.00225 0.00076 0.00008
F8 -0.00211 0.00067 0.00076
F9 0.00151 0.00068 -0.00053
F10 0.00099 -0.00016 0.00007
F11 -0.00316 0.00141 -0.00129
F12 0.00093 -0.00578 0.00066
F13 0.00059 -0.00524 -0.00238
F14 0.00021 0.00229 0.00121
F15 -0.00082 0.00177 -0.00049
F16 -0.00451 0.00307 0.00330
F17 0.00157 -0.00100 -0.00029
F18 -0.00585 0.00520 0.00737
F19 0.00278 0.00055 0.00166
F20 -0.00243 0.00012 -0.00057
F21 -0.00214 0.00207 -0.00084
F22 -0.00071 -0.00203 0.00063
F23 -0.00180 0.00465 0.00229
F24 0.00077 0.00074 0.00133
F25 0.00195 0.00052 -0.00294
F26 0.00307 -0.00234 -0.00897
F27 -0.00066 -0.00064 0.00021
F28 -0.00168 -0.00494 -0.00148
F29 0.00117 0.00277 -0.00195
F30 0.00145 0.00317 -0.00246
F31 -0.00054 -0.00075 -0.00343
F32 -0.00039 -0.00110 0.00163
F33 0.00019 0.00245 -0.00322
F34 0.00252 -0.00020 0.00026
F35 0.00063 0.00211 0.00152
F36 0.00190 -0.00215 0.00260
Na1 -0.00243 -0.00419 0.00025
Na2 0.00087 -0.00003 0.00026
Na3 0.00043 0.00041 -0.00143
Na4 0.00042 -0.00072 0.00151
Si1 0.00232 0.00602 -0.00007
Mn1 0.00275 -0.00339 0.00321
Se1 -0.00616 0.00518 -0.00018
Pt1 0.01048 -0.09456 -0.06549
Pt2 0.00054 -0.00116 0.00371
Pb1 -0.00086 0.00116 0.00043
Pb2 -0.00610 -0.00340 0.00362
Pb3 0.00087 -0.00186 -0.00314
Pb4 0.00140 0.00082 -0.00260

F3 moved by 0.00423 0.00020 0.01439
C1 -0.00071 -0.00564 0.00459
F1 -0.01379 0.01752 0.01559
F2 -0.00233 0.00494 0.00366
F3 0.04986 -0.09559 -0.18194
F4 0.00052 0.00169 0.00313
F5 0.00123 0.00052 -0.00062
F6 0.00038 -0.00148 0.00016
F7 -0.00208 0.00103 -0.00047
F8 -0.00192 -0.00144 0.00021
F9 0.00338 -0.00047 0.00258
F10 0.00298 0.00215 -0.00120
F11 -0.00027 -0.00006 0.00060
F12 0.00034 -0.00163 -0.00154
F13 -0.00212 0.00729 -0.00201
F14 0.00139 0.00391 0.00116
F15 -0.00167 0.00368 0.00030
F16 0.00434 -0.00204 -0.00325
F17 0.00139 0.00005 0.00152
F18 -0.00243 -0.00511 -0.00796
F19 0.00264 0.00045 0.00197
F20 -0.00283 0.00313 0.00162
F21 -0.00207 0.00228 -0.00033
F22 -0.00103 -0.00207 0.00313
F23 0.00032 -0.00034 0.00231
F24 0.00077 0.00099 0.00010
F25 -0.00014 -0.00050 0.00238
F26 0.00135 -0.00019 -0.01181
F27 -0.00068 0.00117 0.00031
F28 -0.00147 -0.00494 -0.00059
F29 -0.00233 -0.00484 0.00043
F30 0.00208 0.00393 -0.00453
F31 -0.00013 -0.00059 0.00125
F32 -0.00021 0.00035 0.00120
F33 -0.00030 0.00043 0.01426
F34 0.00324 0.00238 -0.00059
F35 0.00069 0.00100 0.00231
F36 0.00007 0.00084 -0.00220
Na1 0.00227 -0.00029 0.00485
Na2 0.00098 0.00338 -0.00500
Na3 0.00060 0.00213 -0.00018
Na4 0.00037 -0.00196 -0.00048
Si1 0.00276 -0.00064 -0.00756
Mn1 0.00212 0.00173 0.00000
Se1 -0.00369 -0.00854 0.00866
Pt1 -0.04006 0.07489 0.16149
Pt2 0.00103 0.00123 -0.00734
Pb1 -0.00829 -0.00469 -0.00740
Pb2 -0.00207 0.00299 0.00978
Pb3 0.00139 -0.00380 -0.00347
Pb4 0.00416 0.00102 0.00093

F3 moved by -0.00423 -0.00020 -0.01439
C1 -0.00037 -0.00324 0.00091
F1 0.01503 -0.01986 -0.01267
F2 0.00319 -0.00332 -0.00103
F3 -0.05355 0.09955 0.18751
F4 -0.00114 -0.00189 -0.00087
F5 0.00156 0.00033 0.00016
F6 0.00119 0.00008 -0.00274
F7 -0.00214 0.00073 0.00010
F8 0.00160 0.00165 -0.00095
F9 0.00086 0.00108 -0.00173
F10 0.00132 0.00063 0.00065
F11 -0.00443 0.00200 -0.00224
F12 -0.00009 0.00119 0.00127
F13 0.00061 -0.00495 -0.00008
F14 0.00010 0.00225 0.00108
F15 -0.00106 0.00137 -0.00106
F16 -0.00406 0.00307 0.00709
F17 0.00193 -0.00139 -0.00130
F18 -0.00257 0.00162 0.00542
F19 0.00018 0.00117 0.00189
F20 -0.00224 -0.00210 -0.00190
F21 -0.00215 0.00317 -0.00077
F22 -0.00043 -0.00208 -0.00058
F23 0.00071 -0.00106 -0.00033
F24 0.00079 0.00111 0.00232
F25 0.00312 0.00095 -0.00610
F26 -0.00277 0.00452 0.00733
F27 -0.00061 -0.00089 0.00013
F28 -0.00192 -0.00556 -0.00199
F29 0.00225 0.00518 -0.00268
F30 0.00156 0.00324 -0.00247
F31 -0.00051 -0.00065 -0.00516
F32 -0.00035 -0.00091 0.00160
F33 -0.00046 0.00177 -0.01601
F34 0.00081 -0.00120 0.00245
F35 0.00048 0.00242 0.00089
F36 0.00163 -0.00179 0.00305
Na1 -0.00260 -0.00223 -0.00250
Na2 0.00060 -0.00078 0.00272
Na3 0.00123 -0.00376 0.00068
Na4 0.00065 -0.00036 0.00180
Si1 0.00129 0.00853 0.00322
Mn1 0.00068 -0.00658 0.00484
Se1 -0.00426 0.00152 -0.00541
Pt1 0.04116 -0.07944 -0.16877
Pt2 -0.00031 -0.00167 0.01023
Pb1 0.00179 0.00227 0.00383
Pb2 0.00137 -0.00360 -0.00614
Pb3 0.00097 -0.00179 -0.00101
Pb4 -0.00065 -0.00008 -0.00467

F4 moved by 0.01500 0.00001 0.00001
C1 -0.00223 -0.00276 0.00116
F1 0.00382 0.00219 0.00447
F2 -0.00218 0.00359 0.00401
F3 0.00022 -0.00032 0.00009
F4 -0.10550 -0.04815 -0.03929
F5 0.00221 -0.00002 0.00112
F6 0.00341 0.00237 -0.00412
F7 -0.00100 0.00046 -0.00040
F8 0.00074 -0.00013 -0.00053
F9 0.00113 0.00046 0.00029
F10 0.00212 0.00101 -0.00019
F11 -0.00458 0.00563 -0.00283
F12 -0.00003 -0.00036 -0.00138
F13 0.00022 0.00124 -0.00071
F14 -0.00304 -0.00175 -0.00362
F15 0.00543 -0.00068 0.00065
F16 -0.00020 0.00058 0.00163
F17 0.05282 0.02249 0.02247
F18 -0.00174 -0.00153 -0.00113
F19 0.00036 0.00289 0.00505
F20 0.00425 -0.02264 -0.02436
F21 -0.00083 0.00131 -0.00062
F22 -0.00579 0.01782 0.00166
F23 0.00035 0.00041 0.00051
F24 0.00078 0.00079 0.00067
F25 0.00152 0.00042 -0.00216
F26 -0.00062 0.00203 -0.00205
F27 -0.00690 -0.00022 0.01335
F28 -0.00054 -0.00374 -0.00137
F29 -0.00007 0.00077 -0.00117
F30 0.00185 0.00318 -0.00276
F31 0.00097 -0.00029 -0.00380
F32 -0.00009 -0.00132 0.00181
F33 -0.00034 0.00141 -0.00125
F34 0.00225 0.00111 0.00045
F35 -0.00010 0.00057 0.00110
F36 0.00084 -0.00163 -0.00162
Na1 -0.00063 -0.00236 0.00035
Na2 0.00081 -0.00065 -0.00040
Na3 0.00167 0.00082 -0.00022
Na4 -0.00586 -0.00056 0.00138
Si1 0.05486 0.01815 0.01355
Mn1 -0.00171 -0.00188 0.00490
Se1 -0.00455 -0.00314 0.00304
Pt1 -0.00223 -0.00199 -0.00187
Pt2 0.00242 -0.00188 0.00246
Pb1 0.00469 0.00436 0.00440
Pb2 0.00088 -0.00007 0.00253
Pb3 -0.00214 0.00047 0.00656
Pb4 0.00231 0.00179 -0.00182

F4 moved by -0.01500 -0.00001 -0.00001
C1 0.00118 -0.00612 0.00432
F1 -0.00302 -0.00402 -0.00134
F2 0.00310 -0.00194 -0.00135
F3 0.00089 -0.00176 -0.00182
F4 0.10652 0.04929 0.04295
F5 0.00057 0.00086 -0.00158
F6 -0.00183 -0.00369 0.00147
F7 -0.00323 0.00131 0.00003
F8 -0.00105 0.00035 -0.00020
F9 0.00310 0.00014 0.00060
F10 0.00219 0.00176 -0.00034
F11 -0.00016 -0.00360 0.00115
F12 0.00028 -0.00004 0.00113
F13 -0.00173 0.00101 -0.00136
F14 0.00452 0.00788 0.00583
F15 -0.00812 0.00575 -0.00139
F16 0.00050 0.00047 0.00222
F17 -0.05135 -0.02476 -0.02333
F18 -0.00310 -0.00213 -0.00163
F19 0.00244 -0.00128 -0.00116
F20 -0.00959 0.02350 0.02388
F21 -0.00338 0.00415 -0.00049
F22 0.00464 -0.02157 0.00088
F23 0.00066 -0.00175 0.00149
F24 0.00078 0.00131 0.00177
F25 0.00148 0.00005 -0.00165
F26 -0.00067 0.00217 -0.00259
F27 0.00583 0.00049 -0.01249
F28 -0.00286 -0.00679 -0.00122
F29 -0.00001 -0.00039 -0.00109
F30 0.00179 0.00398 -0.00423
F31 -0.00159 -0.00095 -0.00013
F32 -0.00047 0.00074 0.00100
F33 -0.00051 0.00082 -0.00103
F34 0.00178 0.00008 0.00144
F35 0.00126 0.00284 0.00208
F36 0.00087 0.00068 0.00251
Na1 -0.00012 -0.00035 0.00180
Na2 0.00076 0.00321 -0.00187
Na3 0.00016 -0.00241 0.00068
Na4 0.00688 -0.00172 -0.00003
Si1 -0.05088 -0.01133 -0.01898
Mn1 0.00451 -0.00300 -0.00006
Se1 -0.00340 -0.00391 0.00010
Pt1 -0.00089 0.00356 0.00293
Pt2 -0.00173 0.00146 0.00055
Pb1 -0.01107 -0.00649 -0.00766
Pb2 -0.00139 -0.00067 0.00090
Pb3 0.00422 -0.00614 -0.01082
Pb4 0.00125 -0.00082 -0.00187

F4 moved by 0.00528 0.01404 0.00000
C1 0.00025 -0.00075 0.00264
F1 0.00538 0.00456 0.00652
F2 0.00077 0.00418 0.00748
F3 -0.00072 0.00055 0.00155
F4 -0.08154 -0.18357 -0.10449
F5 0.00087 -0.00027 -0.00058
F6 0.00644 0.00380 -0.00591
F7 -0.00168 0.00037 -0.00036
F8 0.00134 0.00124 -0.00113
F9 -0.00079 0.00189 -0.00013
F10 0.00123 0.00035 0.00046
F11 -0.00537 0.00715 -0.00354
F12 -0.00015 -0.00039 -0.00040
F13 -0.00013 0.00044 0.00055
F14 -0.00607 0.00288 0.00867
F15 0.00584 -0.00286 -0.00028
F16 0.00096 0.00234 0.00402
F17 0.04045 0.00656 0.01429
F18 -0.00159 -0.00092 -0.00083
F19 0.00033 0.00403 0.00626
F20 -0.01961 0.01012 0.01852
F21 -0.00123 0.00054 -0.00070
F22 0.01525 0.06672 0.00366
F23 0.00057 0.00099 -0.00015
F24 0.00077 0.00070 0.00067
F25 0.00143 0.00077 -0.00233
F26 -0.00068 0.00233 -0.00216
F27 -0.00348 -0.00824 0.00190
F28 -0.00018 -0.00158 -0.00155
F29 0.00016 0.00245 -0.00119
F30 0.00149 0.00297 -0.00300
F31 0.00143 0.00044 -0.00509
F32 -0.00041 -0.00270 0.00186
F33 -0.00038 0.00194 -0.00190
F34 0.00143 0.00034 0.00146
F35 -0.00033 0.00809 0.00177
F36 0.00104 -0.00213 0.00007
Na1 -0.00109 -0.00301 -0.00012
Na2 0.00091 -0.00409 0.00095
Na3 0.00174 -0.00030 0.00175
Na4 -0.00123 0.00023 0.00179
Si1 0.03602 0.08099 0.03835
Mn1 -0.00326 -0.00297 0.00675
Se1 -0.00288 0.00003 -0.00103
Pt1 -0.00228 -0.00463 -0.00364
Pt2 0.00262 -0.00774 0.00296
Pb1 0.00285 0.00630 0.00720
Pb2 0.00147 -0.00653 -0.00249
Pb3 -0.00070 0.00753 0.00518
Pb4 0.00273 -0.00088 -0.00425

F4 moved by -0.00528 -0.01404 0.00000
C1 -0.00128 -0.00808 0.00291
F1 -0.00451 -0.00632 -0.00332
F2 0.00012 -0.00250 -0.00486
F3 0.00182 -0.00262 -0.00326
F4 0.08396 0.19041 0.11340
F5 0.00189 0.00112 0.00007
F6 -0.00471 -0.00503 0.00318
F7 -0.00254 0.00140 -0.00002
F8 -0.00162 -0.00102 0.00039
F9 0.00503 -0.00128 0.00102
F10 0.00307 0.00242 -0.00100
F11 0.00062 -0.00515 0.00185
F12 0.00040 -0.00003 0.00012
F13 -0.00138 0.00182 -0.00261
F14 0.00746 0.00315 -0.00644
F15 -0.00848 0.00782 -0.00049
F16 -0.00066 -0.00129 -0.00016
F17 -0.03771 -0.00775 -0.01442
F18 -0.00324 -0.00273 -0.00193
F19 0.00244 -0.00239 -0.00234
F20 0.01450 -0.00871 -0.01869
F21 -0.00298 0.00486 -0.00040
F22 -0.01731 -0.07383 -0.00126
F23 0.00044 -0.00232 0.00216
F24 0.00079 0.00139 0.00175
F25 0.00157 -0.00031 -0.00147
F26 -0.00061 0.00186 -0.00247
F27 0.00232 0.00847 -0.00077
F28 -0.00320 -0.00888 -0.00103
F29 -0.00023 -0.00208 -0.00108
F30 0.00214 0.00420 -0.00402
F31 -0.00204 -0.00168 0.00113
F32 -0.00015 0.00209 0.00095
F33 -0.00048 0.00030 -0.00040
F34 0.00261 0.00087 0.00043
F35 0.00145 -0.00453 0.00142
F36 0.00067 0.00116 0.00079
Na1 0.00034 0.00028 0.00228
Na2 0.00064 0.00669 -0.00323
Na3 0.00009 -0.00127 -0.00127
Na4 0.00227 -0.00254 -0.00047
Si1 -0.03460 -0.07880 -0.05057
Mn1 0.00600 -0.00183 -0.00187
Se1 -0.00507 -0.00706 0.00420
Pt1 -0.00084 0.00616 0.00464
Pt2 -0.00196 0.00725 0.00002
Pb1 -0.00857 -0.00788 -0.00996
Pb2 -0.00199 0.00575 0.00593
Pb3 0.00273 -0.01318 -0.00940
Pb4 0.00082 0.00188 0.00056

F4 moved by 0.00423 0.00020 0.01439
C1 -0.00267 -0.00343 -0.00377
F1 0.00433 0.00358 0.00608
F2 0.00138 0.00784 0.00484
F3 -0.00078 0.00041 0.00178
F4 -0.06819 -0.10926 -0.18610
F5 0.00359 -0.00014 0.00326
F6 -0.00078 -0.00230 -0.00359
F7 -0.00186 0.00063 0.00056
F8 0.00067 0.00035 -0.00070
F9 0.00012 0.00129 -0.00061
F10 0.00153 0.00065 0.00114
F11 -0.00556 0.00696 -0.00368
F12 -0.00033 0.00029 0.00178
F13 0.00007 0.00023 0.00116
F14 -0.00695 0.01116 0.01496
F15 0.00057 0.00102 -0.00282
F16 0.00135 0.00263 0.00490
F17 0.04211 0.01488 0.00442
F18 -0.00190 -0.00103 -0.00064
F19 0.00078 0.00335 0.00557
F20 -0.02293 0.02420 0.01527
F21 -0.00139 0.00077 -0.00066
F22 -0.00066 0.00905 -0.00940
F23 0.00064 -0.00087 0.00144
F24 0.00058 0.00055 0.00193
F25 0.00160 0.00047 -0.00269
F26 -0.00068 0.00103 -0.00055
F27 0.01016 -0.00078 0.05578
F28 -0.00155 -0.00461 -0.00255
F29 0.00011 0.00087 -0.00144
F30 0.00143 0.00275 -0.00067
F31 0.00143 0.00013 -0.00618
F32 -0.00002 -0.00100 0.00244
F33 -0.00032 0.00143 -0.00245
F34 0.00082 0.00048 0.00222
F35 -0.00011 0.00166 0.00010
F36 0.00149 -0.00140 0.00389
Na1 -0.00113 -0.00283 -0.00030
Na2 0.00053 -0.00077 0.00039
Na3 0.00093 0.00440 -0.00028
Na4 -0.00073 -0.00056 0.00347
Si1 0.03143 0.03864 0.08743
Mn1 0.00096 -0.00059 0.00581
Se1 -0.00254 -0.00052 -0.00617
Pt1 -0.00222 -0.00194 -0.00544
Pt2 0.00372 -0.00240 0.00464
Pb1 -0.00013 0.00053 0.00877
Pb2 0.00130 -0.00646 -0.00272
Pb3 0.00700 0.00131 0.00583
Pb4 0.00284 -0.00239 -0.00643

F4 moved by -0.00423 -0.00020 -0.01439
C1 0.00154 -0.00545 0.00926
F1 -0.00353 -0.00541 -0.00295
F2 -0.00049 -0.00628 -0.00217
F3 0.00189 -0.00249 -0.00351
F4 0.07145 0.11665 0.19807
F5 -0.00076 0.00096 -0.00364
F6 0.00229 0.00086 0.00102
F7 -0.00234 0.00113 -0.00093
F8 -0.00101 -0.00014 -0.00002
F9 0.00411 -0.00069 0.00151
F10 0.00277 0.00212 -0.00168
F11 0.00080 -0.00492 0.00199
F12 0.00057 -0.00070 -0.00206
F13 -0.00157 0.00203 -0.00322
F14 0.00818 -0.00471 -0.01236
F15 -0.00328 0.00403 0.00205
F16 -0.00104 -0.00158 -0.00104
F17 -0.03946 -0.01650 -0.00410
F18 -0.00295 -0.00262 -0.00212
F19 0.00202 -0.00176 -0.00171
F20 0.01807 -0.02335 -0.01541
F21 -0.00283 0.00467 -0.00043
F22 -0.00061 -0.01251 0.01203
F23 0.00036 -0.00045 0.00055
F24 0.00098 0.00154 0.00052
F25 0.00140 0.00000 -0.00112
F26 -0.00061 0.00318 -0.00410
F27 -0.01187 0.00115 -0.05770
F28 -0.00184 -0.00591 -0.00004
F29 -0.00019 -0.00051 -0.00081
F30 0.00222 0.00442 -0.00633
F31 -0.00203 -0.00136 0.00223
F32 -0.00053 0.00044 0.00036
F33 -0.00053 0.00081 0.00017
F34 0.00323 0.00071 -0.00034
F35 0.00128 0.00170 0.00308
F36 0.00021 0.00045 -0.00305
Na1 0.00038 0.00012 0.00245
Na2 0.00104 0.00333 -0.00265
Na3 0.00089 -0.00605 0.00071
Na4 0.00176 -0.00177 -0.00216
Si1 -0.03075 -0.03933 -0.10043
Mn1 0.00190 -0.00426 -0.00101
Se1 -0.00543 -0.00653 0.00934
Pt1 -0.00088 0.00349 0.00653
Pt2 -0.00303 0.00199 -0.00163
Pb1 -0.00597 -0.00246 -0.01197
Pb2 -0.00182 0.00576 0.00615
Pb3 -0.00473 -0.00691 -0.01007
Pb4 0.00071 0.00334 0.00273

F5 moved by 0.01500 0.00001 0.00001
C1 0.22724 0.01921 0.12061
F1 0.00023 -0.00078 0.00109
F2 0.00081 0.00116 0.00303
F3 0.00078 -0.00116 -0.00111
F4 0.00052 -0.00094 0.00315
F5 -0.35617 -0.04398 -0.22684
F6 0.00063 -0.00079 -0.00107
F7 0.11830 -0.02340 0.04539
F8 -0.00035 -0.00010 -0.00013
F9 0.00178 0.00057 0.00105
F10 0.00253 0.00137 -0.00091
F11 -0.00216 0.00084 -0.00071
F12 0.00410 -0.00220 -0.00483
F13 -0.00064 0.00091 -0.00103
F14 0.00258 0.00065 0.00122
F15 0.00156 0.00208 -0.00105
F16 0.00019 -0.00080 0.00258
F17 0.00209 -0.00079 0.00088
F18 -0.00269 -0.00182 -0.00188
F19 0.00149 0.00083 0.00155
F20 -0.00281 0.00074 0.00103
F21 -0.00212 0.00271 -0.00035
F22 0.00053 -0.00253 0.00377
F23 0.00264 0.00247 -0.00044
F24 0.00084 0.00111 0.00147
F25 0.00128 -0.00017 -0.00251
F26 -0.00072 0.00369 -0.00304
F27 -0.00053 -0.00012 0.00157
F28 -0.00153 -0.00524 -0.00178
F29 -0.00012 0.00004 -0.00085
F30 -0.01428 -0.00099 0.02148
F31 -0.00037 -0.00057 -0.00150
F32 0.02033 0.04931 0.03973
F33 -0.00035 0.00107 -0.00111
F34 0.00525 0.00168 0.00269
F35 0.00057 0.00144 0.00170
F36 0.00252 -0.00073 0.00052
Na1 0.00022 -0.00062 0.00045
Na2 0.00027 -0.00044 -0.00206
Na3 0.00087 -0.00093 -0.00020
Na4 0.00085 -0.00119 0.00022
Si1 0.00094 0.00427 -0.00810
Mn1 0.00162 -0.00228 0.00142
Se1 -0.00946 -0.00249 0.00313
Pt1 -0.00162 -0.00208 0.00322
Pt2 0.00058 0.00016 0.00215
Pb1 -0.00050 0.00181 -0.00088
Pb2 -0.00088 0.00038 -0.00070
Pb3 -0.00880 -0.00306 -0.00143
Pb4 0.00192 0.00193 -0.00059

F5 moved by -0.01500 -0.00001 -0.00001
C1 -0.21355 -0.02464 -0.09789
F1 0.00052 -0.00111 0.00199
F2 0.00006 0.00042 -0.00045
F3 0.00035 -0.00094 -0.00064
F4 -0.00112 0.00077 -0.00093
F5 0.34031 0.04180 0.20691
F6 0.00094 -0.00060 -0.00151
F7 -0.11735 0.02384 -0.04353
F8 0.00002 0.00030 -0.00060
F9 0.00248 0.00002 -0.00014
F10 0.00179 0.00142 0.00037
F11 -0.00255 0.00109 -0.00093
F12 -0.00399 0.00183 0.00473
F13 -0.00085 0.00135 -0.00103
F14 -0.00110 0.00559 0.00100
F15 -0.00442 0.00301 0.00027
F16 0.00009 0.00184 0.00126
F17 0.00123 -0.00055 -0.00069
F18 -0.00215 -0.00183 -0.00088
F19 0.00132 0.00075 0.00228
F20 -0.00227 0.00030 -0.00130
F21 -0.00210 0.00274 -0.00075
F22 -0.00200 -0.00163 -0.00128
F23 -0.00166 -0.00390 0.00247
F24 0.00072 0.00099 0.00097
F25 0.00171 0.00064 -0.00129
F26 -0.00056 0.00050 -0.00160
F27 -0.00077 0.00040 -0.00115
F28 -0.00188 -0.00527 -0.00080
F29 0.00004 0.00032 -0.00141
F30 0.01716 0.00822 -0.02932
F31 -0.00027 -0.00067 -0.00239
F32 -0.02114 -0.04904 -0.03618
F33 -0.00050 0.00116 -0.00117
F34 -0.00125 -0.00049 -0.00080
F35 0.00060 0.00199 0.00150
F36 -0.00084 -0.00020 0.00034
Na1 -0.00099 -0.00209 0.00173
Na2 0.00129 0.00308 -0.00022
Na3 0.00095 -0.00072 0.00067
Na4 0.00018 -0.00112 0.00107
Si1 0.00311 0.00363 0.00385
Mn1 0.00119 -0.00258 0.00338
Se1 0.00150 -0.00463 0.00000
Pt1 -0.00152 0.00371 -0.00213
Pt2 0.00007 -0.00060 0.00081
Pb1 -0.00609 -0.00422 -0.00274
Pb2 0.00037 -0.00106 0.00418
Pb3 0.01128 -0.00260 -0.00295
Pb4 0.00164 -0.00098 -0.00309

F5 moved by 0.00528 0.01404 0.00000
C1 0.10231 0.11265 0.06624
F1 0.00048 -0.00023 0.00160
F2 0.00046 0.00074 0.00171
F3 0.00062 -0.00089 -0.00086
F4 -0.00042 -0.00093 0.00145
F5 -0.16339 -0.13517 -0.12178
F6 0.00089 -0.00053 -0.00179
F7 0.00473 -0.02333 0.00334
F8 -0.00013 0.00022 -0.00032
F9 0.00171 0.00060 0.00087
F10 0.00148 0.00092 -0.00012
F11 -0.00268 0.00190 -0.00099
F12 0.00163 -0.00189 -0.00214
F13 -0.00037 0.00052 -0.00084
F14 -0.00048 0.00333 0.00062
F15 0.00107 0.00183 -0.00114
F16 0.00012 0.00059 0.00209
F17 0.00186 -0.00094 0.00045
F18 -0.00211 -0.00083 -0.00178
F19 0.00176 0.00150 0.00204
F20 -0.00264 0.00038 0.00039
F21 -0.00211 0.00277 -0.00048
F22 0.00002 -0.00251 0.00262
F23 0.00262 0.00234 -0.00006
F24 0.00084 0.00118 0.00122
F25 0.00114 0.00062 -0.00193
F26 -0.00065 0.00399 -0.00297
F27 -0.00062 -0.00030 0.00097
F28 -0.00178 -0.00503 -0.00124
F29 -0.00009 0.00044 -0.00109
F30 -0.01256 -0.01534 -0.01812
F31 -0.00010 -0.00036 -0.00202
F32 0.06772 0.05974 0.07046
F33 -0.00045 0.00116 -0.00089
F34 0.00284 0.00018 0.00134
F35 0.00045 0.00205 0.00159
F36 0.00246 -0.00106 0.00104
Na1 -0.00035 -0.00137 0.00134
Na2 0.00009 -0.00001 -0.00204
Na3 0.00092 -0.00109 -0.00011
Na4 0.00070 -0.00082 0.00041
Si1 0.00166 0.00551 -0.00471
Mn1 0.00120 -0.00290 0.00235
Se1 -0.00597 -0.00055 0.00131
Pt1 -0.00249 -0.00351 0.00229
Pt2 0.00130 -0.00116 0.00092
Pb1 -0.00183 -0.00251 0.00137
Pb2 -0.00033 -0.00019 0.00101
Pb3 -0.00370 -0.00045 -0.00213
Pb4 0.00214 -0.00104 -0.00149

F5 moved by -0.00528 -0.01404 0.00000
C1 -0.09992 -0.12225 -0.05695
F1 0.00026 -0.00165 0.00148
F2 0.00041 0.00084 0.00087
F3 0.00050 -0.00120 -0.00089
F4 -0.00018 0.00075 0.00083
F5 0.16155 0.13445 0.11598
F6 0.00068 -0.00086 -0.00079
F7 -0.01001 0.02501 -0.00400
F8 -0.00019 -0.00001 -0.00041
F9 0.00256 -0.00002 0.00002
F10 0.00283 0.00185 -0.00042
F11 -0.00202 0.00004 -0.00066
F12 -0.00138 0.00149 0.00188
F13 -0.00112 0.00174 -0.00124
F14 0.00198 0.00283 0.00160
F15 -0.00384 0.00324 0.00038
F16 0.00017 0.00045 0.00173
F17 0.00145 -0.00040 -0.00024
F18 -0.00273 -0.00285 -0.00096
F19 0.00104 0.00007 0.00179
F20 -0.00245 0.00067 -0.00067
F21 -0.00211 0.00267 -0.00062
F22 -0.00152 -0.00163 -0.00013
F23 -0.00171 -0.00377 0.00209
F24 0.00072 0.00092 0.00122
F25 0.00187 -0.00017 -0.00187
F26 -0.00063 0.00020 -0.00167
F27 -0.00068 0.00058 -0.00054
F28 -0.00161 -0.00548 -0.00134
F29 0.00001 -0.00008 -0.00117
F30 0.01582 0.02272 0.01008
F31 -0.00054 -0.00088 -0.00188
F32 -0.06571 -0.05811 -0.06477
F33 -0.00040 0.00108 -0.00140
F34 0.00117 0.00100 0.00051
F35 0.00071 0.00137 0.00161
F36 -0.00076 0.00010 -0.00018
Na1 -0.00041 -0.00136 0.00084
Na2 0.00150 0.00266 -0.00023
Na3 0.00091 -0.00055 0.00059
Na4 0.00031 -0.00150 0.00090
Si1 0.00242 0.00236 0.00046
Mn1 0.00161 -0.00196 0.00246
Se1 -0.00199 -0.00650 0.00188
Pt1 -0.00060 0.00516 -0.00121
Pt2 -0.00068 0.00075 0.00207
Pb1 -0.00470 0.00014 -0.00499
Pb2 -0.00018 -0.00051 0.00250
Pb3 0.00621 -0.00521 -0.00234
Pb4 0.00139 0.00202 -0.00220

F5 moved by 0.00423 0.00020 0.01439
C1 0.17872 0.02631 0.25446
F1 0.00014 -0.00105 0.00051
F2 0.00157 0.00166 0.00528
F3 0.00071 -0.00150 -0.00136
F4 0.00119 -0.00114 0.00473
F5 -0.32004 -0.05987 -0.39086
F6 0.00040 -0.00089 -0.00057
F7 0.06023 -0.01226 -0.00302
F8 -0.00052 -0.00024 0.00010
F9 0.00186 0.00073 0.00163
F10 0.00172 0.00179 -0.00073
F11 -0.00217 0.00044 -0.00059
F12 -0.00028 -0.00087 -0.00138
F13 -0.00124 0.00110 -0.00045
F14 0.00231 0.00038 0.00023
F15 -0.00028 0.00061 -0.00058
F16 0.00060 -0.00123 0.00220
F17 0.00194 -0.00061 0.00174
F18 -0.00307 -0.00285 -0.00236
F19 0.00113 0.00057 0.00103
F20 -0.00250 0.00091 0.00183
F21 -0.00215 0.00281 0.00007
F22 0.00089 -0.00265 0.00518
F23 0.00195 0.00227 -0.00126
F24 0.00091 0.00129 0.00175
F25 0.00118 0.00043 -0.00252
F26 -0.00073 0.00400 -0.00323
F27 -0.00035 -0.00001 0.00257
F28 -0.00182 -0.00465 -0.00128
F29 -0.00010 -0.00028 -0.00055
F30 0.03848 -0.01394 0.11393
F31 -0.00041 -0.00063 -0.00090
F32 0.04315 0.05786 0.02435
F33 -0.00045 0.00094 -0.00037
F34 0.00513 0.00123 0.00243
F35 0.00070 0.00178 0.00190
F36 0.00220 -0.00042 -0.00070
Na1 0.00130 0.00127 -0.00140
Na2 -0.00009 -0.00099 -0.00229
Na3 0.00083 -0.00111 -0.00061
Na4 0.00131 -0.00112 -0.00125
Si1 -0.00007 0.00318 -0.01263
Mn1 0.00185 -0.00215 0.00012
Se1 -0.00691 -0.00456 0.00230
Pt1 -0.00072 -0.00163 0.00474
Pt2 0.00083 -0.00105 0.00080
Pb1 -0.00080 0.00472 -0.00072
Pb2 -0.00172 0.00143 -0.00204
Pb3 -0.00847 -0.00148 -0.00099
Pb4 0.00165 0.00168 0.00076

F5 moved by -0.00423 -0.00020 -0.01439
C1 -0.15360 -0.03006 -0.22519
F1 0.00061 -0.00083 0.00258
F2 -0.00068 -0.00008 -0.00266
F3 0.00042 -0.00059 -0.00040
F4 -0.00185 0.00100 -0.00256
F5 0.29338 0.05522 0.36210
F6 0.00117 -0.00050 -0.00201
F7 -0.06391 0.01385 0.00194
F8 0.00019 0.00044 -0.00083
F9 0.00241 -0.00015 -0.00074
F10 0.00260 0.00098 0.00017
F11 -0.00253 0.00152 -0.00105
F12 0.00057 0.00042 0.00104
F13 -0.00028 0.00118 -0.00165
F14 -0.00081 0.00578 0.00203
F15 -0.00249 0.00447 -0.00018
F16 -0.00031 0.00225 0.00161
F17 0.00136 -0.00073 -0.00152
F18 -0.00178 -0.00080 -0.00042
F19 0.00167 0.00101 0.00281
F20 -0.00258 0.00013 -0.00212
F21 -0.00207 0.00264 -0.00117
F22 -0.00239 -0.00152 -0.00270
F23 -0.00093 -0.00360 0.00329
F24 0.00065 0.00080 0.00068
F25 0.00182 0.00004 -0.00127
F26 -0.00056 0.00020 -0.00142
F27 -0.00095 0.00030 -0.00215
F28 -0.00157 -0.00587 -0.00130
F29 0.00003 0.00063 -0.00170
F30 -0.03311 0.02021 -0.11549
F31 -0.00023 -0.00062 -0.00300
F32 -0.04277 -0.05701 -0.02156
F33 -0.00041 0.00129 -0.00190
F34 -0.00107 -0.00002 -0.00059
F35 0.00047 0.00165 0.00130
F36 -0.00050 -0.00054 0.00156
Na1 -0.00202 -0.00394 0.00356
Na2 0.00167 0.00363 -0.00001
Na3 0.00100 -0.00054 0.00110
Na4 -0.00030 -0.00120 0.00257
Si1 0.00415 0.00471 0.00834
Mn1 0.00096 -0.00271 0.00470
Se1 -0.00111 -0.00248 0.00100
Pt1 -0.00240 0.00320 -0.00362
Pt2 -0.00020 0.00063 0.00215
Pb1 -0.00575 -0.00723 -0.00290
Pb2 0.00117 -0.00210 0.00555
Pb3 0.01094 -0.00416 -0.00352
Pb4 0.00190 -0.00070 -0.00443

F6 moved by 0.01500 0.00001 0.00001
C1 -0.00043 -0.00575 0.00389
F1 -0.00098 -0.00209 0.00096
F2 0.00046 0.00356 0.00230
F3 0.00137 -0.00122 -0.00155
F4 0.00233 0.00486 -0.00128
F5 0.00124 0.00060 -0.00060
F6 -0.26074 -0.04638 0.04736
F7 -0.00224 0.00108 -0.00032
F8 0.01977 0.00905 -0.00897
F9 0.00429 0.00045 0.00145
F10 0.00185 0.00070 -0.00081
F11 -0.00249 -0.00166 -0.00280
F12 0.00028 -0.00068 -0.00098
F13 -0.00052 0.00083 -0.00119
F14 0.00171 0.00223 -0.00011
F15 -0.00326 0.00309 0.00060
F16 -0.00003 0.00099 0.00077
F17 0.00376 -0.00033 0.00006
F18 -0.00289 -0.00178 -0.00157
F19 0.00208 -0.00009 0.00054
F20 -0.00401 0.00279 0.00092
F21 0.01198 -0.00754 -0.00566
F22 -0.00047 -0.00068 0.00152
F23 0.00039 -0.00079 0.00080
F24 -0.00212 0.00072 -0.00725
F25 0.00226 0.00082 -0.00407
F26 -0.00068 0.00160 -0.00143
F27 0.00333 0.00709 0.00112
F28 -0.00208 -0.00713 -0.00142
F29 -0.00153 0.00818 -0.00272
F30 0.00199 0.00397 -0.00410
F31 0.01744 0.00641 0.00828
F32 -0.00033 0.00058 0.00097
F33 0.00203 -0.00275 -0.00125
F34 0.00152 0.00140 0.00017
F35 0.01014 -0.00342 -0.00391
F36 0.00050 -0.00041 -0.00089
Na1 0.00051 -0.00129 0.00091
Na2 0.00152 -0.00009 -0.00231
Na3 0.00497 0.00037 0.00274
Na4 0.00106 0.00030 -0.00075
Si1 -0.00062 -0.00592 -0.00287
Mn1 0.18997 0.03314 -0.04498
Se1 -0.00204 -0.00159 0.00415
Pt1 -0.00137 0.00198 0.00194
Pt2 -0.00441 0.00746 0.00495
Pb1 0.00550 -0.00160 0.01242
Pb2 -0.00237 -0.00863 0.00243
Pb3 0.00029 -0.00269 -0.00065
Pb4 0.00107 0.00047 0.00322

F6 moved by -0.01500 -0.00001 -0.00001
C1 -0.00065 -0.00320 0.00166
F1 0.00169 0.00017 0.00210
F2 0.00042 -0.00195 0.00033
F3 -0.00023 -0.00088 -0.00024
F4 -0.00291 -0.00509 0.00360
F5 0.00154 0.00026 0.00012
F6 0.24707 0.04046 -0.04333
F7 -0.00198 0.00069 -0.00006
F8 -0.01920 -0.00845 0.00785
F9 0.00001 0.00015 -0.00053
F10 0.00245 0.00206 0.00025
F11 -0.00214 0.00350 0.00109
F12 -0.00003 0.00026 0.00069
F13 -0.00098 0.00143 -0.00090
F14 -0.00010 0.00394 0.00231
F15 0.00045 0.00199 -0.00134
F16 0.00031 0.00004 0.00302
F17 -0.00042 -0.00102 0.00018
F18 -0.00198 -0.00189 -0.00121
F19 0.00073 0.00161 0.00323
F20 -0.00107 -0.00171 -0.00117
F21 -0.01578 0.01244 0.00440
F22 -0.00099 -0.00347 0.00105
F23 0.00061 -0.00055 0.00120
F24 0.00338 0.00131 0.00953
F25 0.00075 -0.00036 0.00027
F26 -0.00060 0.00261 -0.00324
F27 -0.00464 -0.00691 -0.00071
F28 -0.00130 -0.00336 -0.00115
F29 0.00121 -0.00766 0.00050
F30 0.00165 0.00322 -0.00293
F31 -0.01747 -0.00736 -0.01155
F32 -0.00023 -0.00110 0.00181
F33 -0.00287 0.00503 -0.00101
F34 0.00252 -0.00019 0.00169
F35 -0.00922 0.00696 0.00731
F36 0.00120 -0.00053 0.00171
Na1 -0.00124 -0.00141 0.00125
Na2 0.00008 0.00269 0.00000
Na3 -0.00449 -0.00189 -0.00302
Na4 -0.00001 -0.00263 0.00203
Si1 0.00461 0.01379 -0.00154
Mn1 -0.17163 -0.03356 0.04365
Se1 -0.00588 -0.00547 -0.00090
Pt1 -0.00171 -0.00035 -0.00074
Pt2 0.00490 -0.00791 -0.00204
Pb1 -0.01220 -0.00086 -0.01570
Pb2 0.00183 0.00775 0.00109
Pb3 0.00207 -0.00294 -0.00381
Pb4 0.00246 0.00053 -0.00680

F6 moved by 0.00528 0.01404 0.00000
C1 -0.00035 -0.00621 0.00361
F1 -0.00105 -0.00253 0.00067
F2 0.00069 0.00359 0.00233
F3 0.00114 -0.00133 -0.00196
F4 0.00338 0.00492 -0.00208
F5 0.00125 0.00068 -0.00053
F6 -0.13160 -0.07359 0.02471
F7 -0.00232 0.00122 -0.00024
F8 0.01300 0.00038 -0.00544
F9 0.00255 0.00077 0.00083
F10 0.00198 0.00085 -0.00039
F11 -0.00369 0.00283 0.00421
F12 0.00015 -0.00028 -0.00055
F13 -0.00075 0.00171 -0.00132
F14 0.00303 0.00269 -0.00004
F15 -0.00274 0.00293 -0.00014
F16 0.00002 0.00051 0.00074
F17 0.00316 0.00007 -0.00009
F18 -0.00288 -0.00194 -0.00174
F19 0.00195 -0.00090 0.00002
F20 -0.00308 0.00331 0.00077
F21 -0.01428 -0.00251 0.00368
F22 -0.00042 -0.00008 0.00123
F23 0.00052 -0.00049 0.00102
F24 0.00005 -0.00211 -0.00387
F25 0.00150 0.00037 -0.00175
F26 -0.00076 0.00166 -0.00240
F27 0.00427 0.00622 0.00146
F28 -0.00180 -0.00523 -0.00120
F29 0.01190 0.01184 -0.00694
F30 0.00197 0.00402 -0.00405
F31 0.01199 -0.00045 0.00471
F32 -0.00033 0.00080 0.00100
F33 -0.00187 0.00251 -0.00036
F34 0.00205 0.00202 0.00029
F35 0.00363 -0.00114 0.00036
F36 0.00071 -0.00065 -0.00024
Na1 0.00012 -0.00263 0.00182
Na2 0.00072 0.00008 -0.00249
Na3 0.00039 0.00215 -0.00003
Na4 0.00177 -0.00225 0.00015
Si1 -0.00160 -0.00598 -0.00278
Mn1 0.09884 0.05696 -0.02664
Se1 -0.00297 -0.00356 0.00194
Pt1 -0.00098 0.00221 0.00249
Pt2 0.00142 0.00121 -0.00015
Pb1 -0.00005 0.00474 0.00554
Pb2 -0.00204 -0.00728 0.00339
Pb3 0.00032 -0.00361 -0.00096
Pb4 0.00108 0.00175 0.00142

F6 moved by -0.00528 -0.01404 0.00000
C1 -0.00073 -0.00270 0.00191
F1 0.00180 0.00065 0.00241
F2 0.00018 -0.00200 0.00028
F3 0.00000 -0.00078 0.00019
F4 -0.00413 -0.00528 0.00448
F5 0.00154 0.00017 0.00006
F6 0.12804 0.07167 -0.02540
F7 -0.00190 0.00055 -0.00014
F8 -0.01299 -0.00018 0.00458
F9 0.00174 -0.00018 0.00008
F10 0.00233 0.00194 -0.00017
F11 -0.00103 -0.00084 -0.00577
F12 0.00010 -0.00013 0.00028
F13 -0.00075 0.00056 -0.00076
F14 -0.00149 0.00349 0.00226
F15 -0.00002 0.00215 -0.00060
F16 0.00027 0.00051 0.00307
F17 0.00014 -0.00142 0.00032
F18 -0.00197 -0.00173 -0.00102
F19 0.00085 0.00246 0.00380
F20 -0.00201 -0.00229 -0.00105
F21 0.00995 0.00791 -0.00471
F22 -0.00105 -0.00409 0.00134
F23 0.00048 -0.00086 0.00099
F24 0.00136 0.00414 0.00632
F25 0.00151 0.00009 -0.00206
F26 -0.00053 0.00255 -0.00225
F27 -0.00573 -0.00609 -0.00109
F28 -0.00159 -0.00529 -0.00138
F29 -0.01151 -0.01087 0.00441
F30 0.00167 0.00316 -0.00298
F31 -0.01240 -0.00088 -0.00838
F32 -0.00023 -0.00135 0.00179
F33 0.00101 -0.00028 -0.00192
F34 0.00200 -0.00082 0.00158
F35 -0.00241 0.00459 0.00282
F36 0.00098 -0.00029 0.00108
Na1 -0.00085 -0.00006 0.00035
Na2 0.00086 0.00254 0.00019
Na3 0.00137 -0.00378 0.00049
Na4 -0.00078 -0.00006 0.00115
Si1 0.00571 0.01394 -0.00157
Mn1 -0.09121 -0.06143 0.02958
Se1 -0.00501 -0.00353 0.00129
Pt1 -0.00212 -0.00059 -0.00135
Pt2 -0.00086 -0.00156 0.00316
Pb1 -0.00655 -0.00729 -0.00917
Pb2 0.00147 0.00658 0.00012
Pb3 0.00206 -0.00200 -0.00352
Pb4 0.00247 -0.00077 -0.00507

F6 moved by 0.00423 0.00020 0.01439
C1 -0.00053 -0.00111 0.00068
F1 0.00241 0.00157 0.00350
F2 0.00054 0.00107 0.00088
F3 0.00016 -0.00056 0.00057
F4 -0.00222 -0.00231 -0.00108
F5 0.00156 -0.00012 0.00033
F6 -0.02743 -0.00435 -0.07752
F7 -0.00183 0.00036 -0.00004
F8 -0.00524 -0.00156 -0.00436
F9 0.00115 0.00072 -0.00040
F10 0.00163 0.00155 0.00045
F11 -0.00471 0.00691 0.00254
F12 -0.00016 0.00025 0.00090
F13 -0.00088 0.00126 -0.00092
F14 -0.00605 0.00230 0.00277
F15 0.00191 0.00061 -0.00140
F16 0.00014 0.00067 0.00307
F17 0.00197 -0.00061 -0.00143
F18 -0.00166 -0.00156 -0.00069
F19 0.00085 0.00391 0.00547
F20 -0.00260 0.00068 -0.00117
F21 -0.00263 0.00419 -0.00454
F22 -0.00067 -0.00228 0.00032
F23 0.00068 -0.00145 0.00207
F24 -0.01560 -0.00242 0.01785
F25 0.00146 -0.00002 -0.00213
F26 -0.00018 0.00099 0.00041
F27 0.00188 0.00474 -0.00146
F28 -0.00183 -0.00554 -0.00165
F29 -0.00318 -0.00290 -0.00242
F30 0.00142 0.00278 -0.00233
F31 0.02376 0.00690 -0.00274
F32 -0.00008 -0.00267 0.00257
F33 0.00090 -0.00097 -0.00324
F34 0.00227 0.00067 0.00145
F35 -0.00101 0.00201 0.00041
F36 0.00113 -0.00070 0.00227
Na1 -0.00054 -0.00024 0.00038
Na2 0.00041 0.00063 -0.00078
Na3 0.00850 -0.00168 0.00649
Na4 0.00037 -0.00097 0.00208
Si1 0.00204 0.00243 0.00452
Mn1 0.01880 -0.00242 0.04706
Se1 -0.00346 -0.00535 -0.00183
Pt1 -0.00346 0.00015 -0.00481
Pt2 0.00293 -0.00119 0.00561
Pb1 0.00156 -0.00454 0.01122
Pb2 0.00046 0.00150 0.00112
Pb3 0.00113 -0.00095 -0.00221
Pb4 0.00389 -0.00016 -0.00781

F6 moved by -0.00423 -0.00020 -0.01439
C1 -0.00055 -0.00769 0.00480
F1 -0.00163 -0.00341 -0.00040
F2 0.00034 0.00050 0.00173
F3 0.00095 -0.00153 -0.00229
F4 0.00159 0.00209 0.00330
F5 0.00122 0.00096 -0.00080
F6 0.02991 0.00301 0.07363
F7 -0.00237 0.00139 -0.00034
F8 0.00470 0.00167 0.00373
F9 0.00310 -0.00014 0.00128
F10 0.00267 0.00123 -0.00098
F11 -0.00004 -0.00479 -0.00411
F12 0.00040 -0.00066 -0.00115
F13 -0.00062 0.00099 -0.00113
F14 0.00739 0.00384 -0.00052
F15 -0.00460 0.00443 0.00061
F16 0.00016 0.00037 0.00080
F17 0.00134 -0.00073 0.00163
F18 -0.00318 -0.00209 -0.00207
F19 0.00194 -0.00226 -0.00156
F20 -0.00248 0.00036 0.00089
F21 -0.00175 0.00136 0.00349
F22 -0.00079 -0.00188 0.00222
F23 0.00032 0.00011 -0.00007
F24 0.01768 0.00461 -0.01596
F25 0.00155 0.00048 -0.00168
F26 -0.00111 0.00323 -0.00506
F27 -0.00321 -0.00450 0.00191
F28 -0.00156 -0.00498 -0.00094
F29 0.00305 0.00313 0.00022
F30 0.00221 0.00438 -0.00466
F31 -0.02366 -0.00788 -0.00103
F32 -0.00047 0.00205 0.00026
F33 -0.00174 0.00319 0.00095
F34 0.00177 0.00051 0.00044
F35 0.00217 0.00143 0.00276
F36 0.00057 -0.00026 -0.00138
Na1 -0.00022 -0.00245 0.00176
Na2 0.00116 0.00200 -0.00148
Na3 -0.00740 0.00008 -0.00627
Na4 0.00064 -0.00137 -0.00074
Si1 0.00202 0.00551 -0.00880
Mn1 -0.01691 -0.00264 -0.04202
Se1 -0.00453 -0.00170 0.00496
Pt1 0.00033 0.00140 0.00588
Pt2 -0.00228 0.00079 -0.00256
Pb1 -0.00806 0.00172 -0.01338
Pb2 -0.00096 -0.00208 0.00231
Pb3 0.00125 -0.00462 -0.00222
Pb4 -0.00032 0.00110 0.00409

F7 moved by 0.01500 0.00001 0.00001
C1 0.28177 -0.09877 -0.05894
F1 0.00019 -0.00103 0.00164
F2 -0.00025 0.00061 0.00000
F3 0.00103 -0.00107 -0.00099
F4 0.00082 -0.00005 0.00103
F5 0.11665 -0.03511 0.02958
F6 0.00066 -0.00087 -0.00097
F7 -0.44756 0.18252 0.10560
F8 -0.00019 -0.00015 -0.00039
F9 0.00183 0.00033 0.00043
F10 0.00556 0.00173 -0.00132
F11 -0.00183 0.00028 -0.00065
F12 0.00232 -0.00106 -0.00091
F13 0.00072 0.00049 -0.00117
F14 0.00362 0.00467 0.00258
F15 -0.00172 0.00511 -0.00214
F16 -0.00038 -0.00067 0.00340
F17 0.00258 -0.00094 -0.00151
F18 -0.00231 -0.00062 -0.00103
F19 0.00213 0.00050 0.00212
F20 -0.00312 0.00068 -0.00003
F21 -0.00208 0.00276 -0.00073
F22 0.00007 -0.00242 0.00113
F23 0.00164 -0.00038 0.00118
F24 0.00068 0.00095 0.00136
F25 0.00108 -0.00147 -0.00276
F26 -0.00085 0.00151 -0.00236
F27 -0.00075 0.00018 -0.00042
F28 -0.00122 -0.00677 -0.00389
F29 -0.00023 0.00027 -0.00117
F30 0.05356 -0.00591 -0.07167
F31 -0.00053 -0.00063 -0.00195
F32 -0.00088 -0.04354 -0.00861
F33 -0.00014 0.00116 -0.00222
F34 0.00702 0.00364 0.00900
F35 0.00059 0.00066 0.00142
F36 0.00240 0.00043 0.00223
Na1 -0.00129 -0.00346 0.00323
Na2 0.00065 0.00074 -0.00162
Na3 0.00089 -0.00041 0.00075
Na4 0.00080 -0.00145 0.00162
Si1 0.00145 0.00454 -0.00066
Mn1 0.00174 -0.00232 0.00256
Se1 -0.01382 -0.00518 0.00083
Pt1 -0.00292 0.00110 0.00004
Pt2 0.00016 0.00259 0.00430
Pb1 -0.00264 0.00134 -0.00458
Pb2 0.00019 -0.00018 0.00028
Pb3 -0.01038 -0.00631 -0.00083
Pb4 0.00228 0.00223 -0.00280

F7 moved by -0.01500 -0.00001 -0.00001
C1 -0.31140 0.10833 0.07590
F1 0.00056 -0.00084 0.00145
F2 0.00113 0.00097 0.00261
F3 0.00010 -0.00103 -0.00077
F4 -0.00141 -0.00013 0.00120
F5 -0.11903 0.03775 -0.03159
F6 0.00091 -0.00052 -0.00161
F7 0.47718 -0.20134 -0.11810
F8 -0.00014 0.00036 -0.00034
F9 0.00243 0.00026 0.00048
F10 -0.00122 0.00106 0.00077
F11 -0.00287 0.00167 -0.00100
F12 -0.00206 0.00066 0.00066
F13 -0.00222 0.00176 -0.00090
F14 -0.00208 0.00158 -0.00032
F15 -0.00111 -0.00006 0.00140
F16 0.00065 0.00172 0.00041
F17 0.00074 -0.00041 0.00169
F18 -0.00253 -0.00303 -0.00174
F19 0.00069 0.00108 0.00172
F20 -0.00195 0.00035 -0.00024
F21 -0.00214 0.00270 -0.00037
F22 -0.00152 -0.00175 0.00140
F23 -0.00062 -0.00098 0.00084
F24 0.00088 0.00115 0.00108
F25 0.00190 0.00197 -0.00101
F26 -0.00044 0.00268 -0.00229
F27 -0.00055 0.00010 0.00084
F28 -0.00220 -0.00376 0.00128
F29 0.00015 0.00009 -0.00109
F30 -0.05086 0.01347 0.06675
F31 -0.00010 -0.00061 -0.00195
F32 0.00118 0.04292 0.01139
F33 -0.00071 0.00107 -0.00004
F34 -0.00300 -0.00242 -0.00700
F35 0.00058 0.00277 0.00178
F36 -0.00067 -0.00133 -0.00133
Na1 0.00054 0.00076 -0.00106
Na2 0.00090 0.00188 -0.00068
Na3 0.00094 -0.00124 -0.00026
Na4 0.00022 -0.00087 -0.00032
Si1 0.00259 0.00338 -0.00363
Mn1 0.00108 -0.00254 0.00225
Se1 0.00583 -0.00192 0.00231
Pt1 -0.00022 0.00053 0.00105
Pt2 0.00051 -0.00300 -0.00136
Pb1 -0.00395 -0.00381 0.00097
Pb2 -0.00071 -0.00048 0.00321
Pb3 0.01276 0.00060 -0.00355
Pb4 0.00128 -0.00132 -0.00088

F7 moved by 0.00528 0.01404 0.00000
C1 0.00065 0.12250 0.01478
F1 0.00046 -0.00041 0.00172
F2 0.00028 0.00050 0.00089
F3 0.00047 -0.00083 -0.00069
F4 -0.00031 -0.00045 0.00098
F5 0.02123 -0.02822 0.00457
F6 0.00092 -0.00050 -0.00173
F7 0.01456 -0.14916 -0.02069
F8 -0.00008 0.00030 -0.00044
F9 0.00201 0.00043 0.00057
F10 0.00152 0.00092 0.00006
F11 -0.00269 0.00164 -0.00098
F12 0.00043 -0.00090 -0.00050
F13 -0.00019 0.00043 -0.00075
F14 0.00036 0.00332 0.00113
F15 -0.00021 0.00455 -0.00380
F16 -0.00030 0.00236 0.00070
F17 0.00179 -0.00090 -0.00017
F18 -0.00180 -0.00110 -0.00129
F19 0.00163 0.00155 0.00212
F20 -0.00254 0.00026 -0.00012
F21 -0.00213 0.00293 -0.00062
F22 -0.00051 -0.00242 0.00123
F23 0.00060 -0.00014 0.00068
F24 0.00085 0.00123 0.00104
F25 0.00093 0.00293 -0.00047
F26 -0.00051 0.00314 -0.00247
F27 -0.00065 -0.00015 0.00041
F28 -0.00210 -0.00501 -0.00054
F29 -0.00009 0.00052 -0.00125
F30 0.02122 -0.02165 -0.02646
F31 -0.00019 -0.00037 -0.00218
F32 -0.06064 0.06983 0.02659
F33 -0.00053 0.00112 -0.00069
F34 0.00305 -0.00069 0.00407
F35 0.00048 0.00217 0.00161
F36 0.00245 -0.00006 0.00163
Na1 -0.00072 -0.00174 0.00167
Na2 0.00047 0.00097 -0.00137
Na3 0.00093 -0.00110 0.00000
Na4 0.00059 -0.00068 0.00070
Si1 0.00193 0.00508 -0.00197
Mn1 0.00123 -0.00316 0.00281
Se1 -0.00515 -0.00099 0.00038
Pt1 -0.00246 -0.00168 0.00058
Pt2 0.00115 -0.00105 0.00017
Pb1 -0.00195 -0.00301 0.00063
Pb2 0.00026 0.00000 0.00253
Pb3 0.00147 0.00013 -0.00320
Pb4 0.00185 -0.00223 -0.00185

F7 moved by -0.00528 -0.01404 0.00000
C1 -0.00104 -0.13292 -0.00968
F1 0.00028 -0.00148 0.00137
F2 0.00059 0.00109 0.00171
F3 0.00066 -0.00126 -0.00106
F4 -0.00030 0.00025 0.00128
F5 -0.01748 0.02913 -0.00488
F6 0.00065 -0.00090 -0.00084
F7 -0.01938 0.15029 0.02029
F8 -0.00025 -0.00010 -0.00028
F9 0.00225 0.00016 0.00033
F10 0.00281 0.00185 -0.00061
F11 -0.00200 0.00030 -0.00066
F12 -0.00016 0.00048 0.00022
F13 -0.00130 0.00183 -0.00133
F14 0.00115 0.00283 0.00110
F15 -0.00251 0.00058 0.00296
F16 0.00060 -0.00138 0.00318
F17 0.00153 -0.00045 0.00038
F18 -0.00306 -0.00255 -0.00147
F19 0.00118 0.00002 0.00171
F20 -0.00256 0.00079 -0.00015
F21 -0.00209 0.00252 -0.00049
F22 -0.00094 -0.00174 0.00133
F23 0.00043 -0.00120 0.00133
F24 0.00071 0.00086 0.00140
F25 0.00209 -0.00259 -0.00340
F26 -0.00078 0.00106 -0.00218
F27 -0.00065 0.00043 0.00002
F28 -0.00129 -0.00552 -0.00208
F29 0.00001 -0.00016 -0.00101
F30 -0.01692 0.02910 0.01902
F31 -0.00044 -0.00088 -0.00171
F32 0.05824 -0.06849 -0.02295
F33 -0.00032 0.00111 -0.00160
F34 0.00099 0.00188 -0.00218
F35 0.00069 0.00124 0.00158
F36 -0.00071 -0.00085 -0.00075
Na1 -0.00004 -0.00099 0.00052
Na2 0.00111 0.00164 -0.00092
Na3 0.00090 -0.00054 0.00048
Na4 0.00043 -0.00164 0.00062
Si1 0.00214 0.00283 -0.00235
Mn1 0.00158 -0.00169 0.00199
Se1 -0.00287 -0.00607 0.00283
Pt1 -0.00065 0.00330 0.00053
Pt2 -0.00052 0.00067 0.00285
Pb1 -0.00459 0.00059 -0.00423
Pb2 -0.00078 -0.00070 0.00093
Pb3 0.00090 -0.00575 -0.00132
Pb4 0.00171 0.00325 -0.00183

F7 moved by 0.00423 0.00020 0.01439
C1 0.02217 0.00066 0.10945
F1 0.00036 -0.00107 0.00114
F2 0.00079 0.00109 0.00255
F3 0.00061 -0.00130 -0.00116
F4 -0.00020 -0.00019 0.00191
F5 0.07634 -0.02220 -0.00630
F6 0.00063 -0.00075 -0.00102
F7 -0.02287 -0.00857 -0.13062
F8 -0.00031 -0.00013 -0.00015
F9 0.00219 0.00039 0.00096
F10 0.00248 0.00193 -0.00071
F11 -0.00237 0.00088 -0.00075
F12 0.00010 -0.00048 -0.00133
F13 -0.00093 0.00118 -0.00065
F14 0.00084 0.00212 0.00061
F15 -0.00205 -0.00094 0.00201
F16 0.00044 -0.00086 0.00227
F17 0.00148 -0.00059 0.00085
F18 -0.00265 -0.00235 -0.00180
F19 0.00122 0.00069 0.00158
F20 -0.00253 0.00065 0.00064
F21 -0.00210 0.00280 -0.00017
F22 -0.00059 -0.00222 0.00230
F23 0.00060 0.00005 0.00042
F24 0.00082 0.00121 0.00141
F25 0.00125 0.00170 -0.00164
F26 -0.00067 0.00253 -0.00263
F27 -0.00062 0.00016 0.00096
F28 -0.00255 -0.00426 0.00023
F29 -0.00012 -0.00006 -0.00088
F30 -0.06295 0.01295 0.02866
F31 -0.00029 -0.00069 -0.00147
F32 -0.01552 0.01637 -0.01446
F33 -0.00046 0.00100 -0.00058
F34 0.00935 0.00302 0.01114
F35 0.00066 0.00197 0.00176
F36 0.00114 0.00013 -0.00051
Na1 0.00017 -0.00007 -0.00011
Na2 0.00057 0.00081 -0.00142
Na3 0.00088 -0.00096 -0.00006
Na4 0.00066 -0.00117 -0.00049
Si1 0.00182 0.00361 -0.00557
Mn1 0.00158 -0.00229 0.00134
Se1 -0.00640 -0.00555 0.00313
Pt1 -0.00113 0.00043 0.00204
Pt2 0.00047 -0.00110 0.00051
Pb1 -0.00340 0.00036 -0.00146
Pb2 -0.00075 0.00100 0.00019
Pb3 0.00017 -0.00229 -0.00165
Pb4 0.00167 0.00063 -0.00046

F7 moved by -0.00423 -0.00020 -0.01439
C1 -0.02110 -0.01071 -0.10487
F1 0.00038 -0.00081 0.00194
F2 0.00008 0.00049 0.00005
F3 0.00052 -0.00080 -0.00059
F4 -0.00040 0.00000 0.00035
F5 -0.07476 0.02331 0.00631
F6 0.00094 -0.00064 -0.00156
F7 0.01826 0.01189 0.13057
F8 -0.00002 0.00034 -0.00057
F9 0.00207 0.00020 -0.00007
F10 0.00188 0.00086 0.00015
F11 -0.00232 0.00106 -0.00089
F12 0.00016 0.00006 0.00106
F13 -0.00056 0.00108 -0.00143
F14 0.00068 0.00406 0.00163
F15 -0.00067 0.00610 -0.00282
F16 -0.00015 0.00187 0.00159
F17 0.00184 -0.00076 -0.00065
F18 -0.00220 -0.00130 -0.00096
F19 0.00159 0.00087 0.00226
F20 -0.00257 0.00040 -0.00091
F21 -0.00211 0.00265 -0.00094
F22 -0.00087 -0.00194 0.00025
F23 0.00042 -0.00141 0.00160
F24 0.00074 0.00089 0.00103
F25 0.00176 -0.00128 -0.00217
F26 -0.00062 0.00166 -0.00202
F27 -0.00068 0.00012 -0.00054
F28 -0.00081 -0.00628 -0.00287
F29 0.00004 0.00042 -0.00138
F30 0.06543 -0.00576 -0.03561
F31 -0.00035 -0.00056 -0.00243
F32 0.01527 -0.01766 0.01685
F33 -0.00039 0.00123 -0.00171
F34 -0.00498 -0.00170 -0.00875
F35 0.00051 0.00144 0.00143
F36 0.00056 -0.00107 0.00136
Na1 -0.00092 -0.00265 0.00229
Na2 0.00101 0.00180 -0.00087
Na3 0.00094 -0.00068 0.00055
Na4 0.00036 -0.00116 0.00181
Si1 0.00224 0.00430 0.00125
Mn1 0.00124 -0.00257 0.00347
Se1 -0.00164 -0.00156 0.00011
Pt1 -0.00198 0.00121 -0.00094
Pt2 0.00016 0.00070 0.00250
Pb1 -0.00315 -0.00280 -0.00217
Pb2 0.00023 -0.00168 0.00329
Pb3 0.00206 -0.00340 -0.00275
Pb4 0.00188 0.00037 -0.00322

F8 moved by 0.01500 0.00001 0.00001
C1 -0.00039 -0.00501 0.00374
F1 0.00078 -0.00222 -0.00053
F2 -0.00135 0.00135 0.00233
F3 0.00214 0.00045 -0.00321
F4 0.00058 0.00113 0.00172
F5 0.00121 0.00053 -0.00055
F6 0.01988 0.00573 -0.01208
F7 -0.00213 0.00098 -0.00033
F8 -0.22182 -0.02159 0.04984
F9 0.00270 0.00073 0.00202
F10 0.00115 0.00114 -0.00014
F11 -0.00035 -0.00028 -0.00129
F12 0.00008 0.00010 -0.00011
F13 -0.00073 0.00238 -0.00105
F14 0.00198 0.00358 0.00094
F15 -0.00227 0.00342 -0.00101
F16 -0.00203 -0.00176 0.00086
F17 0.00110 -0.00045 0.00059
F18 -0.00196 -0.00208 -0.00136
F19 0.00105 0.00005 0.00054
F20 -0.00243 0.00259 0.00136
F21 -0.00315 0.01186 -0.00148
F22 -0.00089 -0.00202 0.00164
F23 0.00043 0.00003 0.00011
F24 0.01300 0.00543 0.00926
F25 0.00099 -0.00037 -0.00015
F26 0.00183 0.00258 -0.00465
F27 0.00071 -0.00092 0.00148
F28 -0.00140 -0.00417 -0.00111
F29 0.01279 -0.01201 -0.00422
F30 0.00190 0.00378 -0.00390
F31 -0.00144 -0.00117 -0.00865
F32 -0.00033 0.00010 0.00108
F33 0.00301 0.00333 0.00146
F34 0.00411 0.00449 -0.00081
F35 0.00457 0.00172 0.00560
F36 0.00089 -0.00021 0.00037
Na1 -0.00181 -0.00070 0.00038
Na2 0.00129 0.00266 0.00000
Na3 0.00915 -0.00343 -0.00153
Na4 0.00058 -0.00326 0.00103
Si1 0.00200 0.00301 -0.00559
Mn1 0.15886 0.02487 -0.03896
Se1 -0.00525 -0.00765 -0.00009
Pt1 -0.00393 0.00085 0.00646
Pt2 -0.00386 -0.00198 -0.00391
Pb1 -0.00585 -0.00205 0.00635
Pb2 0.00870 -0.01426 0.00293
Pb3 0.00143 -0.00379 -0.00189
Pb4 0.00448 0.00273 -0.00349

F8 moved by -0.01500 -0.00001 -0.00001
C1 -0.00070 -0.00386 0.00175
F1 -0.00003 0.00035 0.00364
F2 0.00227 0.00022 0.00027
F3 -0.00101 -0.00248 0.00143
F4 -0.00121 -0.00136 0.00054
F5 0.00158 0.00032 0.00008
F6 -0.01911 -0.00740 0.00995
F7 -0.00208 0.00078 -0.00004
F8 0.23535 0.02645 -0.05658
F9 0.00152 -0.00015 -0.00116
F10 0.00318 0.00166 -0.00040
F11 -0.00438 0.00225 -0.00035
F12 0.00016 -0.00051 -0.00015
F13 -0.00080 -0.00015 -0.00103
F14 -0.00052 0.00258 0.00131
F15 -0.00045 0.00163 0.00027
F16 0.00238 0.00277 0.00305
F17 0.00222 -0.00090 -0.00037
F18 -0.00288 -0.00158 -0.00141
F19 0.00175 0.00153 0.00331
F20 -0.00262 -0.00162 -0.00168
F21 -0.00082 -0.00658 0.00033
F22 -0.00057 -0.00214 0.00091
F23 0.00057 -0.00136 0.00190
F24 -0.01184 -0.00350 -0.00724
F25 0.00200 0.00083 -0.00362
F26 -0.00312 0.00163 -0.00005
F27 -0.00202 0.00114 -0.00104
F28 -0.00200 -0.00633 -0.00147
F29 -0.01327 0.01286 0.00210
F30 0.00174 0.00339 -0.00310
F31 0.00106 0.00001 0.00488
F32 -0.00022 -0.00067 0.00173
F33 -0.00383 -0.00102 -0.00368
F34 -0.00011 -0.00344 0.00277
F35 -0.00341 0.00173 -0.00234
F36 0.00082 -0.00075 0.00050
Na1 0.00107 -0.00203 0.00180
Na2 0.00027 -0.00006 -0.00230
Na3 -0.00548 0.00118 0.00212
Na4 0.00043 0.00096 0.00028
Si1 0.00203 0.00499 0.00128
Mn1 -0.17080 -0.03387 0.04948
Se1 -0.00268 0.00066 0.00329
Pt1 0.00084 0.00071 -0.00533
Pt2 0.00459 0.00149 0.00682
Pb1 -0.00068 -0.00038 -0.01010
Pb2 -0.00912 0.01385 0.00052
Pb3 0.00093 -0.00181 -0.00259
Pb4 -0.00102 -0.00181 -0.00025

F8 moved by 0.00528 0.01404 0.00000
C1 0.00000 -0.00615 0.00409
F1 0.00091 -0.00243 -0.00073
F2 -0.00300 0.00371 0.00355
F3 0.00259 -0.00166 -0.00364
F4 -0.00022 0.00157 0.00164
F5 0.00114 0.00065 -0.00063
F6 0.01571 -0.00115 -0.00906
F7 -0.00236 0.00121 -0.00040
F8 -0.10018 -0.08402 0.03235
F9 0.00367 0.00061 0.00318
F10 0.00503 0.00374 -0.00038
F11 -0.00054 -0.00045 -0.00090
F12 0.00078 0.00077 -0.00035
F13 0.00040 0.00418 -0.00170
F14 0.00187 0.00351 0.00071
F15 -0.00210 0.00348 -0.00130
F16 -0.00302 -0.00201 -0.00338
F17 0.00065 0.00063 0.00028
F18 -0.00236 -0.00243 -0.00161
F19 0.00092 -0.00022 0.00094
F20 -0.00415 0.00629 0.00343
F21 0.01244 0.01827 -0.00633
F22 -0.00137 -0.00150 0.00213
F23 0.00055 -0.00073 0.00076
F24 0.01006 0.00164 0.00742
F25 0.00114 -0.00042 -0.00061
F26 0.00034 0.00140 -0.00219
F27 -0.00100 0.00251 0.00005
F28 -0.00157 -0.00537 -0.00112
F29 -0.01128 -0.00607 0.00280
F30 0.00188 0.00402 -0.00415
F31 -0.00038 -0.00347 -0.00663
F32 -0.00032 0.00055 0.00110
F33 0.00188 0.00152 0.00096
F34 0.00704 0.01301 -0.00506
F35 0.00200 -0.00017 0.00205
F36 0.00114 0.00023 -0.00011
Na1 -0.00080 -0.00083 0.00093
Na2 0.00126 0.00261 -0.00096
Na3 -0.00133 0.00199 -0.00154
Na4 -0.00020 -0.00416 0.00077
Si1 0.00572 -0.00310 -0.00536
Mn1 0.07255 0.05429 -0.01941
Se1 -0.01327 -0.01485 0.00130
Pt1 -0.00308 0.00377 0.00462
Pt2 -0.00368 0.00201 -0.00269
Pb1 -0.00507 -0.00183 0.00476
Pb2 0.00455 0.00432 0.00433
Pb3 0.00159 -0.00424 -0.00102
Pb4 0.00349 0.00503 -0.00287

F8 moved by -0.00528 -0.01404 0.00000
C1 -0.00108 -0.00276 0.00144
F1 -0.00015 0.00053 0.00379
F2 0.00380 -0.00207 -0.00089
F3 -0.00143 -0.00043 0.00184
F4 -0.00040 -0.00173 0.00064
F5 0.00164 0.00021 0.00015
F6 -0.01438 -0.00018 0.00658
F7 -0.00186 0.00056 0.00002
F8 0.10534 0.08387 -0.03477
F9 0.00061 0.00000 -0.00223
F10 -0.00066 -0.00092 -0.00019
F11 -0.00415 0.00239 -0.00075
F12 -0.00051 -0.00117 0.00006
F13 -0.00187 -0.00188 -0.00039
F14 -0.00037 0.00267 0.00151
F15 -0.00064 0.00159 0.00054
F16 0.00328 0.00295 0.00716
F17 0.00266 -0.00196 -0.00005
F18 -0.00249 -0.00124 -0.00116
F19 0.00187 0.00179 0.00289
F20 -0.00098 -0.00515 -0.00363
F21 -0.01728 -0.01356 0.00556
F22 -0.00010 -0.00266 0.00045
F23 0.00046 -0.00062 0.00125
F24 -0.00862 0.00053 -0.00512
F25 0.00186 0.00087 -0.00317
F26 -0.00164 0.00279 -0.00243
F27 -0.00032 -0.00218 0.00038
F28 -0.00182 -0.00517 -0.00145
F29 0.01131 0.00642 -0.00511
F30 0.00176 0.00316 -0.00288
F31 -0.00010 0.00229 0.00273
F32 -0.00024 -0.00110 0.00170
F33 -0.00267 0.00073 -0.00320
F34 -0.00291 -0.01157 0.00680
F35 -0.00086 0.00356 0.00110
F36 0.00056 -0.00115 0.00092
Na1 0.00005 -0.00184 0.00123
Na2 0.00032 0.00002 -0.00133
Na3 0.00315 -0.00359 0.00200
Na4 0.00120 0.00183 0.00052
Si1 -0.00158 0.01089 0.00097
Mn1 -0.07449 -0.05984 0.02595
Se1 0.00514 0.00761 0.00198
Pt1 -0.00003 -0.00209 -0.00347
Pt2 0.00430 -0.00235 0.00563
Pb1 -0.00147 -0.00066 -0.00833
Pb2 -0.00501 -0.00374 -0.00097
Pb3 0.00078 -0.00138 -0.00342
Pb4 0.00003 -0.00404 -0.00083

F8 moved by 0.00423 0.00020 0.01439
C1 -0.00062 -0.00425 0.00179
F1 0.00046 -0.00061 0.00248
F2 0.00075 0.00035 0.00085
F3 0.00008 -0.00141 -0.00069
F4 -0.00021 -0.00045 0.00101
F5 0.00156 0.00042 0.00007
F6 -0.00164 -0.00097 -0.00611
F7 -0.00214 0.00085 -0.00001
F8 -0.01427 0.00748 -0.04625
F9 0.00270 0.00237 0.00107
F10 0.00328 0.00264 -0.00021
F11 -0.00191 0.00087 -0.00047
F12 0.00020 0.00010 0.00021
F13 -0.00109 0.00123 -0.00141
F14 0.00020 0.00334 0.00209
F15 -0.00112 0.00219 -0.00003
F16 0.00171 -0.00404 0.00509
F17 0.00185 -0.00097 0.00008
F18 -0.00222 -0.00192 -0.00127
F19 0.00128 0.00105 0.00277
F20 -0.00211 -0.00048 -0.00095
F21 -0.00462 0.00105 -0.00286
F22 -0.00068 -0.00200 0.00109
F23 0.00052 -0.00099 0.00161
F24 0.01601 0.00534 -0.00059
F25 0.00121 -0.00013 -0.00042
F26 -0.00089 0.00184 -0.00196
F27 -0.00043 -0.00047 -0.00008
F28 -0.00136 -0.00392 -0.00110
F29 0.00054 0.00018 -0.00530
F30 0.00175 0.00343 -0.00316
F31 -0.01350 -0.00379 0.00589
F32 -0.00025 -0.00037 0.00160
F33 0.00014 0.00216 -0.00116
F34 0.00227 0.00079 0.00114
F35 0.00381 0.00272 0.00541
F36 0.00094 -0.00025 0.00081
Na1 -0.00057 -0.00132 0.00172
Na2 0.00121 0.00068 -0.00197
Na3 0.00622 -0.00256 0.00275
Na4 0.00071 -0.00097 0.00102
Si1 0.00109 0.00522 -0.00110
Mn1 0.00810 -0.00386 0.04477
Se1 -0.00519 -0.00509 0.00197
Pt1 -0.00070 0.00112 -0.00162
Pt2 -0.00221 -0.00382 -0.00140
Pb1 -0.00273 -0.00036 -0.00389
Pb2 0.00107 0.00108 0.00822
Pb3 0.00084 -0.00262 -0.00361
Pb4 -0.00002 -0.00064 -0.00787

F8 moved by -0.00423 -0.00020 -0.01439
C1 -0.00046 -0.00465 0.00372
F1 0.00029 -0.00127 0.00060
F2 0.00014 0.00124 0.00177
F3 0.00105 -0.00066 -0.00106
F4 -0.00040 0.00025 0.00124
F5 0.00122 0.00043 -0.00054
F6 0.00326 -0.00040 0.00349
F7 -0.00208 0.00092 -0.00036
F8 0.01322 -0.00735 0.04590
F9 0.00158 -0.00173 -0.00012
F10 0.00101 0.00011 -0.00033
F11 -0.00278 0.00107 -0.00118
F12 0.00004 -0.00052 -0.00048
F13 -0.00042 0.00103 -0.00065
F14 0.00129 0.00281 0.00013
F15 -0.00163 0.00287 -0.00073
F16 -0.00148 0.00523 -0.00139
F17 0.00147 -0.00037 0.00014
F18 -0.00264 -0.00174 -0.00149
F19 0.00152 0.00052 0.00105
F20 -0.00297 0.00151 0.00067
F21 0.00045 0.00446 0.00171
F22 -0.00079 -0.00216 0.00146
F23 0.00049 -0.00035 0.00040
F24 -0.01492 -0.00338 0.00297
F25 0.00179 0.00059 -0.00339
F26 -0.00040 0.00236 -0.00270
F27 -0.00086 0.00075 0.00052
F28 -0.00202 -0.00658 -0.00148
F29 -0.00050 0.00013 0.00303
F30 0.00189 0.00375 -0.00385
F31 0.01252 0.00248 -0.00941
F32 -0.00030 -0.00019 0.00120
F33 -0.00097 0.00008 -0.00112
F34 0.00177 0.00037 0.00076
F35 -0.00253 0.00070 -0.00211
F36 0.00076 -0.00071 0.00005
Na1 -0.00018 -0.00139 0.00043
Na2 0.00037 0.00194 -0.00032
Na3 -0.00438 0.00091 -0.00238
Na4 0.00031 -0.00136 0.00029
Si1 0.00297 0.00267 -0.00322
Mn1 -0.00409 -0.00070 -0.04052
Se1 -0.00274 -0.00196 0.00120
Pt1 -0.00242 0.00048 0.00275
Pt2 0.00279 0.00337 0.00437
Pb1 -0.00381 -0.00208 0.00036
Pb2 -0.00157 -0.00194 -0.00477
Pb3 0.00152 -0.00297 -0.00084
Pb4 0.00360 0.00164 0.00425

F9 moved by 0.01500 0.00001 0.00001
C1 0.00058 -0.00334 0.00252
F1 0.00130 -0.00010 0.00262
F2 0.00099 0.00074 0.00195
F3 -0.00142 0.00036 0.00101
F4 -0.00129 -0.00284 -0.00063
F5 0.00104 0.00011 -0.00041
F6 0.00293 -0.00107 -0.00294
F7 -0.00241 0.00087 -0.00004
F8 0.00045 0.00153 0.00003
F9 -0.32864 0.08046 -0.05312
F10 0.00156 0.00097 0.00018
F11 0.03045 -0.01986 0.01325
F12 -0.00012 -0.00020 0.00034
F13 -0.00127 0.00072 -0.00094
F14 -0.00029 0.00281 0.00175
F15 0.00080 0.00167 -0.00038
F16 0.00235 0.00321 0.00547
F17 0.00309 -0.00167 -0.00015
F18 -0.00206 -0.00141 -0.00111
F19 0.00186 0.00102 0.00327
F20 -0.00237 -0.00185 0.00071
F21 -0.00205 0.00328 -0.00065
F22 0.00615 -0.00955 0.00128
F23 0.00187 -0.00018 0.00153
F24 0.00113 0.00123 0.00244
F25 -0.00452 0.00080 0.00048
F26 -0.00064 0.00200 -0.00216
F27 -0.00030 -0.00076 0.00021
F28 -0.00090 -0.00265 -0.00124
F29 0.00255 0.00193 0.00045
F30 0.00159 0.00336 -0.00320
F31 0.00443 0.00433 -0.00192
F32 -0.00042 -0.00102 0.00166
F33 0.00023 0.00133 -0.00349
F34 0.00116 -0.00235 0.00224
F35 -0.00423 -0.00044 -0.00037
F36 0.00091 -0.00096 0.00121
Na1 -0.00115 -0.00185 0.00160
Na2 0.01766 0.00246 -0.01261
Na3 0.00148 -0.00018 0.00126
Na4 0.00141 -0.00150 0.00155
Si1 -0.00096 0.01117 -0.00379
Mn1 -0.00366 -0.00672 0.00117
Se1 -0.00214 -0.00167 0.00004
Pt1 -0.00315 -0.00062 -0.00250
Pt2 0.27963 -0.06920 0.06000
Pb1 -0.00579 0.00897 -0.00250
Pb2 -0.00011 -0.00090 -0.00869
Pb3 -0.00046 -0.00229 -0.00221
Pb4 0.00271 0.00010 -0.00513

F9 moved by -0.01500 -0.00001 -0.00001
C1 -0.00168 -0.00552 0.00300
F1 -0.00054 -0.00178 0.00050
F2 -0.00009 0.00084 0.00064
F3 0.00253 -0.00245 -0.00274
F4 0.00067 0.00264 0.00288
F5 0.00175 0.00074 -0.00005
F6 -0.00136 -0.00033 0.00034
F7 -0.00180 0.00089 -0.00034
F8 -0.00073 -0.00130 -0.00075
F9 0.31327 -0.07188 0.04625
F10 0.00274 0.00180 -0.00072
F11 -0.03429 0.02114 -0.01442
F12 0.00036 -0.00021 -0.00060
F13 -0.00023 0.00153 -0.00112
F14 0.00176 0.00336 0.00048
F15 -0.00352 0.00338 -0.00037
F16 -0.00202 -0.00211 -0.00155
F17 0.00021 0.00034 0.00036
F18 -0.00278 -0.00224 -0.00165
F19 0.00093 0.00056 0.00058
F20 -0.00266 0.00287 -0.00098
F21 -0.00217 0.00215 -0.00046
F22 -0.00778 0.00562 0.00129
F23 -0.00087 -0.00116 0.00052
F24 0.00043 0.00086 -0.00003
F25 0.00725 -0.00022 -0.00440
F26 -0.00065 0.00219 -0.00248
F27 -0.00100 0.00103 0.00022
F28 -0.00258 -0.00784 -0.00137
F29 -0.00269 -0.00162 -0.00281
F30 0.00205 0.00381 -0.00382
F31 -0.00506 -0.00567 -0.00199
F32 -0.00013 0.00044 0.00115
F33 -0.00114 0.00091 0.00123
F34 0.00286 0.00350 -0.00034
F35 0.00516 0.00393 0.00348
F36 0.00079 0.00001 -0.00035
Na1 0.00042 -0.00085 0.00057
Na2 -0.01813 -0.00023 0.01157
Na3 0.00036 -0.00148 -0.00079
Na4 -0.00037 -0.00077 -0.00025
Si1 0.00498 -0.00332 -0.00047
Mn1 0.00640 0.00194 0.00372
Se1 -0.00580 -0.00537 0.00315
Pt1 0.00003 0.00223 0.00354
Pt2 -0.25732 0.06142 -0.05092
Pb1 -0.00074 -0.01123 -0.00111
Pb2 -0.00053 0.00018 0.01222
Pb3 0.00285 -0.00332 -0.00226
Pb4 0.00083 0.00083 0.00146

F9 moved by 0.00528 0.01404 0.00000
C1 -0.00063 -0.00492 0.00188
F1 0.00081 -0.00086 0.00086
F2 0.00012 0.00045 0.00105
F3 0.00083 -0.00129 -0.00124
F4 -0.00050 0.00047 0.00142
F5 0.00153 0.00053 0.00005
F6 0.00167 -0.00040 -0.00149
F7 -0.00218 0.00100 -0.00006
F8 0.00045 0.00073 0.00163
F9 -0.03848 -0.03330 0.00732
F10 0.00229 0.00161 -0.00026
F11 -0.00505 -0.01691 0.00031
F12 0.00009 -0.00012 -0.00008
F13 -0.00096 0.00137 -0.00146
F14 0.00099 0.00364 0.00109
F15 -0.00115 0.00314 -0.00040
F16 -0.00075 -0.00080 0.00006
F17 0.00162 -0.00039 0.00004
F18 -0.00249 -0.00193 -0.00142
F19 0.00138 0.00074 0.00195
F20 -0.00539 0.00368 -0.00255
F21 -0.00206 0.00386 -0.00041
F22 -0.00249 -0.00192 0.00135
F23 0.00074 -0.00096 0.00078
F24 0.00118 0.00126 0.00253
F25 -0.00047 0.00007 -0.00163
F26 -0.00062 0.00210 -0.00224
F27 -0.00110 0.00086 -0.00016
F28 0.00687 -0.01016 0.00113
F29 0.00049 -0.00030 0.00011
F30 0.00177 0.00356 -0.00327
F31 0.00500 0.00551 -0.00028
F32 -0.00023 -0.00003 0.00150
F33 0.00046 0.00026 -0.00126
F34 0.00217 0.00031 0.00116
F35 -0.00572 -0.00101 -0.00051
F36 0.00083 -0.00036 0.00048
Na1 -0.00051 -0.00103 0.00116
Na2 0.01266 0.00387 -0.00803
Na3 0.00131 -0.00114 0.00003
Na4 -0.00096 -0.00353 0.00129
Si1 0.00488 0.00306 -0.00199
Mn1 -0.00196 -0.00500 -0.00196
Se1 -0.00409 -0.00446 0.00188
Pt1 -0.00191 0.00135 0.00120
Pt2 0.03021 0.04878 0.00395
Pb1 -0.00416 -0.00208 -0.00096
Pb2 0.00040 0.00374 0.00002
Pb3 0.00090 -0.00377 -0.00273
Pb4 0.00222 0.00094 -0.00182

F9 moved by -0.00528 -0.01404 0.00000
C1 -0.00045 -0.00397 0.00362
F1 -0.00007 -0.00102 0.00222
F2 0.00076 0.00113 0.00156
F3 0.00029 -0.00080 -0.00050
F4 -0.00011 -0.00066 0.00085
F5 0.00126 0.00033 -0.00052
F6 -0.00012 -0.00099 -0.00108
F7 -0.00204 0.00077 -0.00032
F8 -0.00079 -0.00056 -0.00240
F9 0.04473 0.03347 -0.00634
F10 0.00201 0.00117 -0.00029
F11 0.00033 0.01884 -0.00195
F12 0.00015 -0.00029 -0.00019
F13 -0.00054 0.00090 -0.00063
F14 0.00050 0.00252 0.00113
F15 -0.00160 0.00193 -0.00035
F16 0.00106 0.00186 0.00380
F17 0.00171 -0.00095 0.00018
F18 -0.00236 -0.00173 -0.00135
F19 0.00142 0.00083 0.00188
F20 0.00022 -0.00252 0.00221
F21 -0.00216 0.00159 -0.00070
F22 0.00102 -0.00224 0.00121
F23 0.00026 -0.00039 0.00122
F24 0.00037 0.00083 -0.00011
F25 0.00348 0.00041 -0.00215
F26 -0.00067 0.00211 -0.00242
F27 -0.00020 -0.00058 0.00059
F28 -0.00980 -0.00035 -0.00355
F29 -0.00059 0.00066 -0.00237
F30 0.00187 0.00362 -0.00374
F31 -0.00583 -0.00696 -0.00363
F32 -0.00032 -0.00053 0.00130
F33 -0.00129 0.00195 -0.00102
F34 0.00187 0.00086 0.00072
F35 0.00708 0.00434 0.00375
F36 0.00087 -0.00059 0.00037
Na1 -0.00023 -0.00167 0.00100
Na2 -0.01137 -0.00108 0.00594
Na3 0.00051 -0.00051 0.00045
Na4 0.00194 0.00116 0.00002
Si1 -0.00078 0.00485 -0.00236
Mn1 0.00482 0.00014 0.00681
Se1 -0.00386 -0.00261 0.00134
Pt1 -0.00119 0.00024 -0.00006
Pt2 -0.03164 -0.04854 -0.00156
Pb1 -0.00237 -0.00045 -0.00263
Pb2 -0.00092 -0.00447 0.00362
Pb3 0.00145 -0.00184 -0.00174
Pb4 0.00132 0.00002 -0.00185

F9 moved by 0.00423 0.00020 0.01439
C1 -0.00082 -0.00441 -0.00061
F1 -0.00002 -0.00022 0.00426
F2 0.00193 -0.00074 -0.00042
F3 -0.00284 0.00140 0.00259
F4 -0.00073 -0.00138 -0.00036
F5 0.00186 0.00056 0.00073
F6 0.00233 -0.00077 -0.00286
F7 -0.00222 0.00101 0.00037
F8 0.00152 0.00268 -0.00012
F9 -0.13768 0.04664 -0.09065
F10 0.00089 0.00066 0.00052
F11 0.02109 -0.01106 -0.00949
F12 -0.00048 -0.00012 0.00086
F13 -0.00150 0.00034 -0.00099
F14 -0.00004 0.00335 0.00211
F15 -0.00007 0.00217 -0.00041
F16 0.00593 0.00907 0.01302
F17 0.00225 -0.00098 -0.00073
F18 -0.00210 -0.00153 -0.00070
F19 0.00192 0.00116 0.00321
F20 -0.00123 -0.00219 -0.00073
F21 -0.00208 0.00302 -0.00103
F22 0.00107 -0.00319 -0.00094
F23 0.00066 -0.00100 0.00281
F24 0.00095 0.00117 0.00159
F25 0.00870 -0.00339 0.00211
F26 -0.00064 0.00169 -0.00171
F27 -0.00029 -0.00060 -0.00018
F28 -0.00024 -0.00374 -0.00160
F29 0.00204 0.00221 -0.00157
F30 0.00157 0.00316 -0.00228
F31 0.00126 0.00009 -0.00469
F32 -0.00018 -0.00037 0.00196
F33 -0.00910 0.00425 -0.00678
F34 -0.00063 -0.00716 0.00414
F35 -0.00236 -0.00020 0.00047
F36 0.00097 -0.00111 0.00195
Na1 -0.00098 -0.00165 0.00138
Na2 -0.00798 -0.00102 0.00325
Na3 0.00148 -0.00077 0.00116
Na4 0.00112 -0.00122 0.00230
Si1 -0.00042 0.00709 0.00193
Mn1 -0.00284 -0.00598 0.00579
Se1 0.00045 0.00041 -0.00084
Pt1 -0.00168 -0.00052 -0.00554
Pt2 0.12221 -0.03214 0.08512
Pb1 -0.00454 0.00501 -0.00247
Pb2 -0.00055 -0.00516 0.00550
Pb3 0.00035 -0.00338 -0.00335
Pb4 0.00167 -0.00092 -0.00807

F9 moved by -0.00423 -0.00020 -0.01439
C1 -0.00025 -0.00449 0.00617
F1 0.00078 -0.00168 -0.00123
F2 -0.00107 0.00236 0.00307
F3 0.00402 -0.00353 -0.00439
F4 0.00012 0.00119 0.00263
F5 0.00092 0.00029 -0.00121
F6 -0.00078 -0.00062 0.00030
F7 -0.00200 0.00075 -0.00076
F8 -0.00187 -0.00253 -0.00063
F9 0.13635 -0.04439 0.09242
F10 0.00345 0.00213 -0.00108
F11 -0.02555 0.01290 0.00751
F12 0.00074 -0.00029 -0.00115
F13 0.00001 0.00193 -0.00107
F14 0.00154 0.00280 0.00009
F15 -0.00269 0.00290 -0.00035
F16 -0.00576 -0.00823 -0.00940
F17 0.00106 -0.00036 0.00097
F18 -0.00275 -0.00214 -0.00207
F19 0.00088 0.00040 0.00060
F20 -0.00385 0.00328 0.00049
F21 -0.00214 0.00243 -0.00006
F22 -0.00252 -0.00098 0.00355
F23 0.00035 -0.00034 -0.00084
F24 0.00061 0.00092 0.00087
F25 -0.00530 0.00369 -0.00569
F26 -0.00065 0.00252 -0.00295
F27 -0.00101 0.00088 0.00063
F28 -0.00315 -0.00679 -0.00100
F29 -0.00217 -0.00190 -0.00070
F30 0.00207 0.00402 -0.00475
F31 -0.00186 -0.00129 0.00086
F32 -0.00038 -0.00019 0.00083
F33 0.00831 -0.00202 0.00445
F34 0.00474 0.00853 -0.00232
F35 0.00346 0.00365 0.00275
F36 0.00073 0.00017 -0.00113
Na1 0.00024 -0.00104 0.00077
Na2 0.00960 0.00366 -0.00572
Na3 0.00034 -0.00088 -0.00071
Na4 -0.00010 -0.00107 -0.00102
Si1 0.00449 0.00080 -0.00636
Mn1 0.00568 0.00116 -0.00109
Se1 -0.00852 -0.00755 0.00405
Pt1 -0.00142 0.00215 0.00675
Pt2 -0.11652 0.03006 -0.08154
Pb1 -0.00199 -0.00750 -0.00108
Pb2 -0.00009 0.00472 -0.00289
Pb3 0.00203 -0.00221 -0.00107
Pb4 0.00189 0.00195 0.00447

F10 moved by 0.01500 0.00001 0.00001
C1 -0.00869 0.00399 0.00729
F1 -0.00003 -0.00061 0.00185
F2 0.00148 0.00026 0.00094
F3 -0.00017 0.00048 0.00018
F4 -0.00034 -0.00106 0.00052
F5 0.00175 -0.00044 -0.00081
F6 0.00049 -0.00077 -0.00174
F7 0.00129 -0.00109 -0.00086
F8 -0.00120 0.00351 0.00107
F9 0.00154 0.00066 -0.00071
F10 -0.19140 -0.07705 0.03029
F11 -0.00277 0.00149 -0.00112
F12 -0.00368 0.01171 0.00720
F13 -0.01927 0.00983 -0.00669
F14 -0.00175 0.00251 -0.00138
F15 -0.00054 0.00216 -0.00037
F16 0.00111 0.00314 0.00349
F17 0.00167 -0.00114 0.00071
F18 -0.00243 -0.00095 -0.00077
F19 0.00234 0.00259 0.00100
F20 -0.00030 0.00044 -0.00196
F21 -0.00480 0.00124 -0.00110
F22 -0.00038 -0.00202 0.00080
F23 0.00014 0.00057 0.00078
F24 0.00099 -0.00244 -0.00017
F25 0.00181 0.00067 -0.00287
F26 0.00057 0.00324 -0.00304
F27 0.00178 -0.00155 0.00113
F28 -0.00167 -0.00482 -0.00151
F29 0.00057 0.00143 -0.00152
F30 0.00443 0.00122 -0.00497
F31 -0.00028 -0.00046 -0.00212
F32 0.00309 -0.00370 -0.00089
F33 -0.00065 0.00167 -0.00190
F34 0.02983 0.03780 0.00658
F35 0.00062 0.00225 0.00159
F36 0.01139 -0.00196 0.01320
Na1 0.00036 -0.00159 0.00037
Na2 0.00076 0.00104 -0.00078
Na3 -0.00127 -0.00217 -0.00145
Na4 0.00146 -0.00057 0.00220
Si1 -0.00198 0.00716 -0.00134
Mn1 0.00494 -0.00384 0.00135
Se1 0.16387 0.03568 -0.04988
Pt1 -0.00255 -0.00345 0.00017
Pt2 0.00089 -0.00148 0.00292
Pb1 -0.00452 -0.00159 0.00132
Pb2 -0.00151 -0.01208 0.00689
Pb3 0.00354 -0.00161 -0.00545
Pb4 0.00947 -0.00807 0.00157

F10 moved by -0.01500 -0.00001 -0.00001
C1 0.00763 -0.01277 -0.00167
F1 0.00080 -0.00127 0.00123
F2 -0.00060 0.00131 0.00169
F3 0.00130 -0.00257 -0.00194
F4 -0.00027 0.00087 0.00176
F5 0.00101 0.00128 0.00031
F6 0.00110 -0.00062 -0.00085
F7 -0.00549 0.00283 0.00046
F8 0.00084 -0.00333 -0.00180
F9 0.00273 -0.00008 0.00162
F10 0.20691 0.08730 -0.03349
F11 -0.00193 0.00046 -0.00052
F12 0.00424 -0.01216 -0.00757
F13 0.01807 -0.00765 0.00469
F14 0.00323 0.00366 0.00368
F15 -0.00219 0.00290 -0.00040
F16 -0.00084 -0.00216 0.00030
F17 0.00163 -0.00020 -0.00048
F18 -0.00239 -0.00274 -0.00200
F19 0.00047 -0.00100 0.00282
F20 -0.00479 0.00058 0.00171
F21 0.00062 0.00420 -0.00008
F22 -0.00109 -0.00215 0.00177
F23 0.00086 -0.00190 0.00122
F24 0.00057 0.00456 0.00260
F25 0.00118 -0.00024 -0.00088
F26 -0.00184 0.00099 -0.00163
F27 -0.00308 0.00182 -0.00065
F28 -0.00172 -0.00569 -0.00107
F29 -0.00065 -0.00111 -0.00074
F30 -0.00077 0.00589 -0.00208
F31 -0.00036 -0.00079 -0.00180
F32 -0.00355 0.00306 0.00360
F33 -0.00020 0.00056 -0.00036
F34 -0.02636 -0.03724 -0.00484
F35 0.00055 0.00118 0.00161
F36 -0.01036 0.00087 -0.01253
Na1 -0.00110 -0.00109 0.00179
Na2 0.00081 0.00159 -0.00150
Na3 0.00308 0.00050 0.00190
Na4 -0.00046 -0.00176 -0.00090
Si1 0.00608 0.00076 -0.00309
Mn1 -0.00214 -0.00091 0.00358
Se1 -0.18251 -0.04959 0.05629
Pt1 -0.00058 0.00503 0.00098
Pt2 -0.00025 0.00107 0.00002
Pb1 -0.00201 -0.00089 -0.00488
Pb2 0.00098 0.01152 -0.00345
Pb3 -0.00122 -0.00402 0.00096
Pb4 -0.00593 0.00938 -0.00539

F10 moved by 0.00528 0.01404 0.00000
C1 -0.00321 0.00248 0.00194
F1 -0.00105 -0.00049 0.00178
F2 0.00083 0.00067 0.00065
F3 -0.00008 0.00119 0.00034
F4 -0.00067 -0.00135 0.00031
F5 0.00150 -0.00033 -0.00001
F6 0.00004 -0.00103 -0.00110
F7 -0.00061 -0.00039 0.00003
F8 -0.00078 0.00375 0.00144
F9 0.00153 0.00080 -0.00058
F10 -0.13964 -0.11559 0.01190
F11 -0.00263 0.00132 -0.00101
F12 0.02375 0.03718 0.01668
F13 -0.00291 0.00797 -0.00716
F14 -0.00142 0.00085 -0.00243
F15 0.00009 0.00160 -0.00009
F16 0.00192 0.00467 0.00502
F17 0.00151 -0.00110 0.00058
F18 -0.00375 0.00072 -0.00006
F19 0.00291 0.00245 0.00089
F20 -0.00075 0.00061 -0.00170
F21 -0.00484 0.00000 0.00041
F22 -0.00054 -0.00180 0.00077
F23 0.00003 0.00168 0.00086
F24 -0.00451 0.00312 0.00557
F25 0.00274 0.00206 -0.00563
F26 0.00012 0.00328 -0.00325
F27 0.00097 -0.00151 0.00057
F28 -0.00154 -0.00427 -0.00149
F29 0.00062 0.00202 -0.00129
F30 0.00139 0.00310 -0.00233
F31 -0.00020 -0.00043 -0.00111
F32 0.00085 -0.00341 0.00071
F33 -0.00045 0.00185 -0.00270
F34 0.02289 0.02845 0.00326
F35 0.00071 0.00226 0.00161
F36 0.00241 -0.00867 0.01443
Na1 0.00075 -0.00350 0.00104
Na2 0.00091 0.00057 -0.00093
Na3 -0.00089 -0.00145 -0.00123
Na4 0.00106 -0.00031 0.00255
Si1 -0.00035 0.00664 -0.00029
Mn1 0.00399 -0.00393 -0.00360
Se1 0.09582 0.06003 -0.04277
Pt1 -0.00170 -0.00512 0.00003
Pt2 0.00027 -0.00178 0.00425
Pb1 -0.00446 -0.00003 0.00057
Pb2 -0.00242 -0.01281 0.00582
Pb3 0.00233 0.00005 -0.00700
Pb4 0.00745 -0.01183 0.00375

F10 moved by -0.00528 -0.01404 0.00000
C1 0.00221 -0.01138 0.00344
F1 0.00177 -0.00139 0.00129
F2 0.00004 0.00093 0.00195
F3 0.00120 -0.00327 -0.00207
F4 0.00005 0.00114 0.00194
F5 0.00128 0.00119 -0.00043
F6 0.00153 -0.00037 -0.00148
F7 -0.00362 0.00216 -0.00038
F8 0.00043 -0.00350 -0.00211
F9 0.00272 -0.00020 0.00147
F10 0.15412 0.12487 -0.01400
F11 -0.00207 0.00063 -0.00065
F12 -0.02468 -0.03962 -0.01796
F13 0.00107 -0.00572 0.00517
F14 0.00291 0.00525 0.00468
F15 -0.00283 0.00345 -0.00067
F16 -0.00162 -0.00360 -0.00116
F17 0.00181 -0.00024 -0.00037
F18 -0.00112 -0.00434 -0.00268
F19 -0.00008 -0.00084 0.00290
F20 -0.00434 0.00044 0.00141
F21 0.00065 0.00537 -0.00156
F22 -0.00093 -0.00234 0.00177
F23 0.00098 -0.00302 0.00113
F24 0.00600 -0.00101 -0.00307
F25 0.00029 -0.00157 0.00177
F26 -0.00139 0.00093 -0.00140
F27 -0.00227 0.00177 -0.00014
F28 -0.00185 -0.00623 -0.00109
F29 -0.00070 -0.00166 -0.00096
F30 0.00224 0.00407 -0.00464
F31 -0.00044 -0.00082 -0.00278
F32 -0.00143 0.00283 0.00211
F33 -0.00040 0.00039 0.00040
F34 -0.01887 -0.02717 -0.00136
F35 0.00046 0.00117 0.00159
F36 -0.00063 0.00776 -0.01352
Na1 -0.00150 0.00076 0.00112
Na2 0.00067 0.00204 -0.00135
Na3 0.00269 -0.00019 0.00168
Na4 -0.00006 -0.00202 -0.00122
Si1 0.00442 0.00127 -0.00400
Mn1 -0.00115 -0.00085 0.00833
Se1 -0.11259 -0.07148 0.04829
Pt1 -0.00143 0.00670 0.00108
Pt2 0.00036 0.00135 -0.00123
Pb1 -0.00209 -0.00237 -0.00413
Pb2 0.00191 0.01200 -0.00233
Pb3 0.00004 -0.00569 0.00252
Pb4 -0.00378 0.01269 -0.00731

F10 moved by 0.00423 0.00020 0.01439
C1 0.00046 -0.00568 0.00481
F1 0.00084 -0.00110 0.00157
F2 0.00056 0.00053 0.00165
F3 0.00089 -0.00114 -0.00163
F4 -0.00025 0.00033 0.00232
F5 0.00089 0.00056 -0.00066
F6 0.00018 -0.00064 -0.00055
F7 -0.00214 0.00103 -0.00051
F8 -0.00033 0.00098 0.00009
F9 0.00239 0.00026 0.00078
F10 -0.02466 -0.02130 -0.04423
F11 -0.00228 0.00084 -0.00059
F12 0.01469 0.02359 -0.00096
F13 -0.00856 0.00006 -0.00131
F14 0.00109 0.00194 0.00577
F15 -0.00081 0.00236 0.00028
F16 -0.00067 -0.00089 0.00003
F17 0.00167 -0.00077 0.00148
F18 -0.00176 -0.00249 -0.00192
F19 0.00109 0.00074 0.00190
F20 -0.00275 0.00027 0.00043
F21 -0.00562 0.00510 0.00471
F22 -0.00085 -0.00222 0.00206
F23 0.00040 -0.00005 0.00102
F24 -0.00074 0.00244 0.00042
F25 0.00102 -0.00031 -0.00034
F26 -0.00049 0.00248 -0.00306
F27 -0.00025 -0.00028 0.00121
F28 -0.00158 -0.00516 -0.00097
F29 -0.00030 0.00104 -0.00116
F30 0.00191 0.00382 -0.00460
F31 -0.00047 -0.00043 -0.00102
F32 -0.00082 0.00021 0.00140
F33 -0.00052 0.00107 -0.00037
F34 -0.00275 -0.00699 -0.00097
F35 0.00066 0.00178 0.00202
F36 0.01690 0.00681 -0.00746
Na1 -0.00027 -0.00081 0.00161
Na2 0.00079 0.00122 -0.00164
Na3 0.00023 -0.00163 -0.00005
Na4 0.00063 -0.00077 -0.00051
Si1 0.00183 0.00469 -0.00533
Mn1 0.00365 -0.00663 0.00084
Se1 0.00795 -0.00553 0.04918
Pt1 -0.00187 0.00025 0.00179
Pt2 0.00031 -0.00035 -0.00014
Pb1 -0.00195 -0.00076 -0.00396
Pb2 -0.00034 0.00108 0.00224
Pb3 -0.00047 -0.00407 -0.00635
Pb4 0.00247 0.00477 0.00068

F10 moved by -0.00423 -0.00020 -0.01439
C1 -0.00159 -0.00314 0.00068
F1 -0.00010 -0.00077 0.00152
F2 0.00033 0.00105 0.00095
F3 0.00023 -0.00094 -0.00011
F4 -0.00036 -0.00054 -0.00007
F5 0.00191 0.00029 0.00020
F6 0.00139 -0.00075 -0.00203
F7 -0.00206 0.00072 0.00014
F8 0.00000 -0.00073 -0.00081
F9 0.00187 0.00034 0.00011
F10 0.02859 0.02400 0.04396
F11 -0.00243 0.00112 -0.00106
F12 -0.01452 -0.02447 0.00086
F13 0.00678 0.00212 -0.00076
F14 0.00037 0.00426 -0.00374
F15 -0.00192 0.00269 -0.00104
F16 0.00098 0.00197 0.00384
F17 0.00166 -0.00058 -0.00126
F18 -0.00310 -0.00115 -0.00084
F19 0.00172 0.00085 0.00193
F20 -0.00231 0.00078 -0.00073
F21 0.00126 0.00042 -0.00558
F22 -0.00061 -0.00194 0.00049
F23 0.00060 -0.00128 0.00098
F24 0.00229 -0.00038 0.00199
F25 0.00199 0.00078 -0.00348
F26 -0.00079 0.00173 -0.00159
F27 -0.00102 0.00054 -0.00077
F28 -0.00181 -0.00535 -0.00162
F29 0.00022 -0.00065 -0.00110
F30 0.00173 0.00335 -0.00241
F31 -0.00017 -0.00081 -0.00288
F32 0.00027 -0.00079 0.00141
F33 -0.00033 0.00117 -0.00192
F34 0.00712 0.00864 0.00294
F35 0.00051 0.00166 0.00117
F36 -0.01592 -0.00784 0.00823
Na1 -0.00047 -0.00190 0.00055
Na2 0.00078 0.00139 -0.00064
Na3 0.00158 -0.00002 0.00052
Na4 0.00040 -0.00154 0.00184
Si1 0.00218 0.00325 0.00103
Mn1 -0.00079 0.00170 0.00399
Se1 -0.01469 -0.00129 -0.04656
Pt1 -0.00123 0.00132 -0.00068
Pt2 0.00033 -0.00009 0.00313
Pb1 -0.00462 -0.00170 0.00040
Pb2 -0.00020 -0.00191 0.00131
Pb3 0.00286 -0.00148 0.00190
Pb4 0.00109 -0.00385 -0.00436

F11 moved by 0.01500 0.00001 0.00001
C1 -0.00139 -0.00228 0.00262
F1 0.00324 -0.00189 0.00595
F2 0.00093 0.00058 0.00105
F3 -0.00059 0.00025 0.00162
F4 -0.00250 -0.00244 -0.00148
F5 0.00159 0.00001 -0.00010
F6 0.00057 -0.00202 -0.00361
F7 -0.00159 0.00032 -0.00036
F8 0.00184 0.00127 -0.00052
F9 0.03404 -0.01448 0.01517
F10 0.00174 0.00125 -0.00007
F11 -0.29259 0.05169 -0.06260
F12 -0.00008 -0.00008 0.00032
F13 -0.00064 0.00029 -0.00029
F14 -0.00265 0.00311 0.00189
F15 0.00045 0.00126 -0.00053
F16 0.00144 0.00245 0.00418
F17 0.00118 -0.00116 -0.00015
F18 -0.00168 -0.00166 -0.00110
F19 0.00029 0.00118 0.00240
F20 -0.00126 -0.00083 -0.00004
F21 -0.00186 0.00186 -0.00090
F22 0.00118 -0.00223 0.00020
F23 0.00223 0.00188 0.00721
F24 0.00072 0.00091 -0.00056
F25 0.00196 0.00158 -0.00534
F26 -0.00053 0.00120 -0.00113
F27 -0.00060 -0.00023 0.00011
F28 -0.00662 -0.00797 -0.00283
F29 0.00202 0.00092 -0.00403
F30 0.00185 0.00330 -0.00329
F31 0.00747 -0.00503 -0.00770
F32 -0.00014 -0.00141 0.00175
F33 -0.00510 0.00207 0.00187
F34 0.00128 -0.00114 0.00167
F35 0.00235 0.00349 0.00243
F36 0.00103 -0.00054 0.00095
Na1 0.00019 -0.00139 0.00049
Na2 0.01736 0.00813 0.00317
Na3 0.00159 -0.00179 -0.00086
Na4 0.00084 0.00103 0.00036
Si1 0.00069 0.00635 -0.00028
Mn1 -0.00214 -0.00111 0.00960
Se1 -0.00303 -0.00191 0.00024
Pt1 -0.00213 0.00079 -0.00751
Pt2 0.23379 -0.04996 0.05090
Pb1 0.00305 0.00932 -0.00202
Pb2 -0.00308 -0.00087 -0.00711
Pb3 0.00210 -0.00179 -0.00151
Pb4 0.00118 -0.00207 -0.00019

F11 moved by -0.01500 -0.00001 -0.00001
C1 0.00030 -0.00665 0.00291
F1 -0.00241 -0.00005 -0.00275
F2 -0.00006 0.00101 0.00157
F3 0.00172 -0.00235 -0.00337
F4 0.00191 0.00229 0.00378
F5 0.00120 0.00086 -0.00037
F6 0.00093 0.00067 0.00111
F7 -0.00263 0.00145 -0.00002
F8 -0.00218 -0.00108 -0.00021
F9 -0.03068 0.01563 -0.01482
F10 0.00258 0.00153 -0.00048
F11 0.30555 -0.05754 0.06701
F12 0.00033 -0.00034 -0.00060
F13 -0.00086 0.00197 -0.00179
F14 0.00416 0.00304 0.00033
F15 -0.00331 0.00385 -0.00022
F16 -0.00117 -0.00144 -0.00039
F17 0.00213 -0.00018 0.00038
F18 -0.00318 -0.00201 -0.00167
F19 0.00251 0.00040 0.00137
F20 -0.00384 0.00190 -0.00023
F21 -0.00236 0.00357 -0.00020
F22 -0.00268 -0.00187 0.00235
F23 -0.00127 -0.00318 -0.00516
F24 0.00082 0.00118 0.00297
F25 0.00114 -0.00115 0.00156
F26 -0.00077 0.00300 -0.00352
F27 -0.00070 0.00051 0.00033
F28 0.00346 -0.00264 0.00033
F29 -0.00211 -0.00058 0.00173
F30 0.00179 0.00388 -0.00374
F31 -0.00788 0.00357 0.00363
F32 -0.00041 0.00087 0.00104
F33 0.00448 0.00008 -0.00412
F34 0.00277 0.00236 0.00019
F35 -0.00114 -0.00005 0.00077
F36 0.00067 -0.00040 -0.00011
Na1 -0.00094 -0.00131 0.00167
Na2 -0.01362 -0.00459 -0.00535
Na3 0.00022 0.00014 0.00132
Na4 0.00015 -0.00337 0.00094
Si1 0.00342 0.00147 -0.00407
Mn1 0.00508 -0.00368 -0.00470
Se1 -0.00495 -0.00518 0.00299
Pt1 -0.00090 0.00082 0.00861
Pt2 -0.25305 0.05605 -0.05377
Pb1 -0.00942 -0.01170 -0.00161
Pb2 0.00256 0.00018 0.01078
Pb3 0.00030 -0.00382 -0.00294
Pb4 0.00233 0.00306 -0.00344

F11 moved by 0.00528 0.01404 0.00000
C1 -0.00035 -0.00841 0.00403
F1 0.00009 -0.00289 0.00142
F2 0.00062 0.00150 0.00108
F3 0.00063 -0.00120 -0.00113
F4 0.00322 0.00359 0.00466
F5 0.00135 0.00125 -0.00069
F6 -0.00168 0.00154 0.00420
F7 -0.00258 0.00159 -0.00016
F8 -0.00064 -0.00045 -0.00015
F9 -0.00559 -0.01567 -0.00015
F10 0.00248 0.00151 -0.00048
F11 -0.05756 -0.06706 -0.00985
F12 0.00011 -0.00001 -0.00042
F13 -0.00101 0.00178 -0.00146
F14 0.00433 0.00254 0.00016
F15 -0.01126 0.00764 -0.00008
F16 -0.00006 0.00002 0.00145
F17 0.00174 0.00040 0.00061
F18 -0.00248 -0.00220 -0.00141
F19 0.00099 -0.00030 -0.00039
F20 -0.00230 0.00142 0.00008
F21 -0.00224 0.00190 -0.00019
F22 0.00017 0.00180 0.00022
F23 0.00399 0.00090 0.00899
F24 0.00067 0.00074 0.00142
F25 0.00169 -0.00028 -0.00024
F26 -0.00055 0.00065 -0.00140
F27 -0.00048 0.00049 0.00070
F28 -0.00893 -0.00466 -0.00328
F29 0.00123 -0.00185 -0.00311
F30 0.00209 0.00435 -0.00431
F31 -0.00085 -0.00254 -0.00180
F32 -0.00041 0.00212 0.00033
F33 -0.00163 0.00148 -0.00130
F34 0.00218 0.00120 0.00070
F35 0.01128 -0.00383 0.00471
F36 0.00062 -0.00036 -0.00025
Na1 -0.00040 -0.00173 0.00189
Na2 0.01551 0.00811 -0.00062
Na3 0.00077 -0.00021 -0.00010
Na4 0.00094 -0.00264 -0.00001
Si1 0.00083 -0.00193 -0.00299
Mn1 0.00347 0.00256 0.00176
Se1 -0.00403 -0.00467 0.00261
Pt1 -0.00131 0.00568 -0.00188
Pt2 0.04408 0.04802 0.00696
Pb1 -0.00231 0.02353 -0.00963
Pb2 -0.00039 -0.00095 0.00312
Pb3 0.00273 -0.00693 -0.00224
Pb4 0.00121 0.00273 -0.00136

F11 moved by -0.00528 -0.01404 0.00000
C1 -0.00074 -0.00042 0.00146
F1 0.00067 0.00104 0.00169
F2 0.00027 0.00008 0.00152
F3 0.00048 -0.00088 -0.00060
F4 -0.00386 -0.00379 -0.00242
F5 0.00144 -0.00041 0.00023
F6 0.00329 -0.00299 -0.00690
F7 -0.00163 0.00016 -0.00022
F8 0.00032 0.00067 -0.00057
F9 0.01000 0.01624 0.00111
F10 0.00182 0.00128 -0.00006
F11 0.05053 0.07083 0.00751
F12 0.00014 -0.00040 0.00016
F13 -0.00049 0.00048 -0.00060
F14 -0.00285 0.00365 0.00207
F15 0.00868 -0.00266 -0.00069
F16 0.00037 0.00103 0.00240
F17 0.00158 -0.00175 -0.00040
F18 -0.00237 -0.00146 -0.00135
F19 0.00181 0.00190 0.00422
F20 -0.00277 -0.00040 -0.00035
F21 -0.00198 0.00356 -0.00091
F22 -0.00159 -0.00594 0.00230
F23 -0.00292 -0.00223 -0.00683
F24 0.00089 0.00137 0.00102
F25 0.00131 0.00077 -0.00359
F26 -0.00074 0.00355 -0.00324
F27 -0.00082 -0.00021 -0.00027
F28 0.00530 -0.00574 0.00065
F29 -0.00131 0.00221 0.00085
F30 0.00155 0.00281 -0.00269
F31 0.00022 0.00132 -0.00211
F32 -0.00015 -0.00272 0.00249
F33 0.00075 0.00075 -0.00097
F34 0.00186 -0.00003 0.00118
F35 -0.01066 0.00718 -0.00173
F36 0.00108 -0.00059 0.00112
Na1 -0.00034 -0.00096 0.00026
Na2 -0.01302 -0.00534 -0.00158
Na3 0.00105 -0.00145 0.00057
Na4 0.00007 0.00035 0.00133
Si1 0.00322 0.00985 -0.00130
Mn1 -0.00066 -0.00748 0.00304
Se1 -0.00393 -0.00239 0.00056
Pt1 -0.00177 -0.00406 0.00299
Pt2 -0.04189 -0.04865 -0.00362
Pb1 -0.00398 -0.02774 0.00656
Pb2 -0.00016 0.00029 0.00027
Pb3 -0.00039 0.00132 -0.00223
Pb4 0.00233 -0.00179 -0.00230

F11 moved by 0.00423 0.00020 0.01439
C1 -0.00098 -0.00282 0.00207
F1 0.00248 -0.00164 0.00422
F2 0.00057 0.00033 0.00126
F3 -0.00033 0.00001 0.00140
F4 -0.00278 -0.00275 -0.00180
F5 0.00155 0.00012 0.00000
F6 -0.00114 0.00471 0.00187
F7 -0.00180 0.00051 -0.00021
F8 -0.00006 0.00051 0.00008
F9 0.02407 -0.00784 -0.00761
F10 0.00175 0.00128 0.00010
F11 -0.14554 0.02868 -0.07827
F12 -0.00013 0.00008 0.00053
F13 -0.00057 0.00044 -0.00024
F14 -0.00128 0.00324 0.00151
F15 0.00238 0.00050 -0.00054
F16 0.00082 0.00183 0.00400
F17 0.00138 -0.00124 -0.00045
F18 -0.00120 -0.00141 -0.00076
F19 0.00109 -0.00098 0.00798
F20 -0.00192 -0.00040 -0.00019
F21 -0.00232 0.00346 -0.00067
F22 0.00015 -0.00353 0.00064
F23 0.00515 0.00359 0.00889
F24 0.00084 0.00119 0.00183
F25 -0.00328 0.00296 -0.00880
F26 -0.00034 0.00100 -0.00073
F27 -0.00056 0.00004 0.00000
F28 -0.00466 -0.00708 -0.00245
F29 -0.00162 0.00112 0.00097
F30 0.00176 0.00331 -0.00311
F31 0.00120 -0.00049 -0.00461
F32 -0.00021 -0.00115 0.00179
F33 0.00279 0.00035 -0.00171
F34 0.00162 -0.00049 0.00162
F35 0.00230 0.00272 0.00137
F36 0.00109 -0.00070 0.00122
Na1 -0.00035 -0.00106 -0.00034
Na2 0.00515 0.00290 0.00165
Na3 0.00089 -0.00165 -0.00103
Na4 0.00058 0.00019 0.00093
Si1 0.00163 0.00699 -0.00038
Mn1 0.00331 -0.00503 0.00279
Se1 -0.00349 -0.00273 -0.00065
Pt1 -0.00499 0.00097 -0.00767
Pt2 0.11284 -0.02758 0.07855
Pb1 -0.00114 0.00010 0.00380
Pb2 -0.00088 0.00028 -0.00497
Pb3 0.00127 -0.00194 -0.00127
Pb4 0.00288 -0.00066 -0.00261

F11 moved by -0.00423 -0.00020 -0.01439
C1 -0.00010 -0.00608 0.00345
F1 -0.00165 -0.00028 -0.00105
F2 0.00030 0.00125 0.00136
F3 0.00145 -0.00210 -0.00314
F4 0.00215 0.00255 0.00406
F5 0.00123 0.00074 -0.00047
F6 0.00277 -0.00624 -0.00456
F7 -0.00242 0.00126 -0.00016
F8 -0.00027 -0.00030 -0.00081
F9 -0.02020 0.00860 0.00879
F10 0.00255 0.00150 -0.00064
F11 0.14571 -0.02851 0.07661
F12 0.00037 -0.00049 -0.00080
F13 -0.00093 0.00183 -0.00183
F14 0.00278 0.00291 0.00071
F15 -0.00517 0.00459 -0.00021
F16 -0.00052 -0.00079 -0.00016
F17 0.00193 -0.00010 0.00067
F18 -0.00364 -0.00225 -0.00200
F19 0.00169 0.00247 -0.00393
F20 -0.00317 0.00144 -0.00008
F21 -0.00190 0.00199 -0.00043
F22 -0.00162 -0.00064 0.00191
F23 -0.00400 -0.00474 -0.00666
F24 0.00072 0.00090 0.00062
F25 0.00626 -0.00251 0.00506
F26 -0.00095 0.00319 -0.00391
F27 -0.00074 0.00023 0.00044
F28 0.00134 -0.00346 -0.00014
F29 0.00158 -0.00076 -0.00325
F30 0.00188 0.00387 -0.00391
F31 -0.00189 -0.00072 0.00073
F32 -0.00035 0.00060 0.00101
F33 -0.00383 0.00194 -0.00063
F34 0.00242 0.00169 0.00026
F35 -0.00118 0.00070 0.00185
F36 0.00061 -0.00025 -0.00037
Na1 -0.00040 -0.00164 0.00250
Na2 -0.00348 -0.00024 -0.00402
Na3 0.00094 0.00001 0.00150
Na4 0.00042 -0.00251 0.00038
Si1 0.00244 0.00092 -0.00398
Mn1 -0.00049 0.00014 0.00195
Se1 -0.00448 -0.00435 0.00385
Pt1 0.00185 0.00063 0.00871
Pt2 -0.11685 0.02865 -0.07606
Pb1 -0.00537 -0.00243 -0.00740
Pb2 0.00037 -0.00097 0.00844
Pb3 0.00111 -0.00366 -0.00317
Pb4 0.00068 0.00165 -0.00106

F12 moved by 0.01500 0.00001 0.00001
C1 -0.00836 -0.00643 0.00489
F1 0.00056 -0.00132 0.00140
F2 0.00120 0.00102 0.00097
F3 -0.00036 -0.00156 -0.00038
F4 -0.00047 -0.00033 0.00071
F5 0.00550 0.00051 -0.00192
F6 0.00094 -0.00073 -0.00163
F7 0.00010 0.00038 -0.00087
F8 -0.00021 0.00080 -0.00028
F9 0.00189 0.00035 -0.00011
F10 -0.00186 0.02890 0.01577
F11 -0.00256 0.00104 -0.00102
F12 -0.12927 0.06100 0.06072
F13 -0.00840 0.00417 0.01000
F14 0.00018 0.00354 0.00066
F15 -0.00190 0.00298 -0.00062
F16 0.00033 0.00066 0.00220
F17 0.00182 -0.00062 0.00022
F18 -0.00234 -0.00250 -0.00150
F19 0.00090 0.00067 0.00179
F20 -0.00235 0.00062 -0.00092
F21 -0.00268 0.00180 -0.00140
F22 -0.00075 -0.00180 0.00091
F23 0.00039 -0.00301 0.00046
F24 0.00032 0.00033 0.00115
F25 0.00151 0.00009 -0.00185
F26 -0.00023 0.00119 -0.00173
F27 -0.00018 -0.00002 -0.00019
F28 -0.00172 -0.00536 -0.00141
F29 0.00031 0.00010 -0.00120
F30 0.00987 0.00381 -0.00477
F31 -0.00028 -0.00070 -0.00240
F32 0.00057 0.00097 0.00134
F33 -0.00065 0.00108 -0.00117
F34 0.03627 -0.00165 -0.02836
F35 0.00053 0.00164 0.00148
F36 0.01126 -0.02573 0.00084
Na1 -0.00135 -0.00009 -0.00065
Na2 0.00070 0.00151 -0.00061
Na3 0.00074 -0.00066 0.00009
Na4 0.00073 -0.00141 0.00086
Si1 0.00101 0.00396 -0.00047
Mn1 0.00138 -0.00168 0.00302
Se1 0.08227 -0.05995 -0.05859
Pt1 -0.00157 0.00405 -0.00006
Pt2 0.00077 -0.00013 0.00189
Pb1 -0.00356 -0.00155 -0.00083
Pb2 0.00068 -0.00516 0.00367
Pb3 0.00505 -0.00594 0.00200
Pb4 0.00326 0.00142 -0.00211

F12 moved by -0.01500 -0.00001 -0.00001
C1 0.00716 -0.00253 0.00071
F1 0.00019 -0.00056 0.00168
F2 -0.00033 0.00058 0.00166
F3 0.00148 -0.00052 -0.00138
F4 -0.00015 0.00014 0.00155
F5 -0.00258 0.00034 0.00135
F6 0.00064 -0.00067 -0.00096
F7 -0.00428 0.00138 0.00047
F8 -0.00013 -0.00061 -0.00045
F9 0.00237 0.00024 0.00101
F10 0.00609 -0.02587 -0.01630
F11 -0.00214 0.00091 -0.00063
F12 0.13065 -0.06373 -0.06347
F13 0.00681 -0.00194 -0.01232
F14 0.00131 0.00263 0.00156
F15 -0.00083 0.00208 -0.00014
F16 -0.00003 0.00036 0.00163
F17 0.00148 -0.00072 0.00001
F18 -0.00251 -0.00118 -0.00127
F19 0.00190 0.00089 0.00204
F20 -0.00273 0.00043 0.00066
F21 -0.00154 0.00362 0.00028
F22 -0.00072 -0.00235 0.00164
F23 0.00059 0.00162 0.00154
F24 0.00124 0.00174 0.00128
F25 0.00149 0.00037 -0.00195
F26 -0.00106 0.00300 -0.00290
F27 -0.00112 0.00030 0.00063
F28 -0.00167 -0.00515 -0.00118
F29 -0.00039 0.00025 -0.00105
F30 -0.00583 0.00335 -0.00228
F31 -0.00035 -0.00055 -0.00151
F32 -0.00111 -0.00150 0.00145
F33 -0.00020 0.00115 -0.00111
F34 -0.03392 0.00281 0.03157
F35 0.00064 0.00178 0.00172
F36 -0.00973 0.02554 -0.00002
Na1 0.00061 -0.00260 0.00277
Na2 0.00087 0.00112 -0.00167
Na3 0.00109 -0.00098 0.00039
Na4 0.00028 -0.00091 0.00047
Si1 0.00307 0.00393 -0.00388
Mn1 0.00142 -0.00313 0.00180
Se1 -0.08983 0.05430 0.06333
Pt1 -0.00152 -0.00238 0.00116
Pt2 -0.00014 -0.00029 0.00109
Pb1 -0.00299 -0.00091 -0.00273
Pb2 -0.00124 0.00452 -0.00021
Pb3 -0.00259 0.00032 -0.00646
Pb4 0.00028 -0.00041 -0.00158

F12 moved by 0.00528 0.01404 0.00000
C1 0.00097 -0.00031 0.00340
F1 -0.00029 -0.00006 0.00225
F2 0.00055 0.00048 0.00102
F3 0.00081 0.00413 -0.00228
F4 -0.00052 -0.00031 0.00151
F5 0.00092 -0.00052 -0.00087
F6 0.00040 -0.00062 -0.00084
F7 -0.00215 0.00033 -0.00044
F8 0.00011 0.00122 -0.00012
F9 0.00205 0.00040 0.00033
F10 0.01233 0.04632 0.02569
F11 -0.00231 0.00114 -0.00066
F12 0.01414 -0.17501 -0.08396
F13 -0.00124 -0.00769 -0.00650
F14 0.00029 0.00216 -0.00040
F15 0.00004 0.00187 -0.00010
F16 0.00076 0.00191 0.00243
F17 0.00161 -0.00077 0.00100
F18 -0.00284 -0.00069 -0.00103
F19 0.00235 0.00149 0.00186
F20 -0.00283 0.00010 -0.00009
F21 -0.00209 0.00433 0.00114
F22 -0.00076 -0.00228 0.00156
F23 -0.00040 0.00442 0.00338
F24 0.00057 0.00266 0.00216
F25 0.00175 0.00079 -0.00263
F26 -0.00093 0.00375 -0.00331
F27 -0.00059 -0.00053 0.00075
F28 -0.00162 -0.00505 -0.00112
F29 0.00005 0.00146 -0.00123
F30 0.00218 0.00245 -0.00318
F31 -0.00027 -0.00033 -0.00108
F32 -0.00063 -0.00216 0.00114
F33 -0.00045 0.00118 -0.00146
F34 0.01925 -0.01187 -0.01604
F35 0.00065 0.00199 0.00171
F36 -0.01684 0.01656 -0.00155
Na1 0.00062 -0.00202 0.00268
Na2 0.00091 0.00089 -0.00169
Na3 0.00063 -0.00141 0.00000
Na4 0.00043 -0.00075 -0.00003
Si1 0.00237 0.00524 -0.00306
Mn1 0.00196 -0.00565 -0.00012
Se1 -0.02619 0.12363 0.08213
Pt1 -0.00066 -0.00561 0.00005
Pt2 0.00011 -0.00071 0.00152
Pb1 -0.00346 -0.00106 -0.00203
Pb2 -0.00202 -0.00250 0.00465
Pb3 -0.00144 0.00240 -0.00665
Pb4 0.00173 -0.00516 0.00014

F12 moved by -0.00528 -0.01404 0.00000
C1 -0.00200 -0.00859 0.00208
F1 0.00104 -0.00184 0.00082
F2 0.00033 0.00112 0.00160
F3 0.00031 -0.00642 0.00061
F4 -0.00010 0.00010 0.00075
F5 0.00185 0.00138 0.00041
F6 0.00117 -0.00077 -0.00174
F7 -0.00209 0.00145 0.00007
F8 -0.00044 -0.00100 -0.00059
F9 0.00221 0.00019 0.00057
F10 -0.00717 -0.04135 -0.02502
F11 -0.00240 0.00080 -0.00099
F12 -0.01157 0.17016 0.07886
F13 -0.00022 0.00994 0.00414
F14 0.00121 0.00399 0.00262
F15 -0.00276 0.00318 -0.00065
F16 -0.00047 -0.00087 0.00141
F17 0.00170 -0.00058 -0.00076
F18 -0.00200 -0.00298 -0.00173
F19 0.00045 0.00008 0.00196
F20 -0.00225 0.00095 -0.00019
F21 -0.00213 0.00109 -0.00224
F22 -0.00071 -0.00187 0.00099
F23 0.00143 -0.00590 -0.00147
F24 0.00098 -0.00056 0.00030
F25 0.00126 -0.00033 -0.00118
F26 -0.00035 0.00044 -0.00134
F27 -0.00071 0.00079 -0.00031
F28 -0.00177 -0.00545 -0.00147
F29 -0.00012 -0.00110 -0.00103
F30 0.00143 0.00473 -0.00383
F31 -0.00036 -0.00092 -0.00282
F32 0.00007 0.00160 0.00167
F33 -0.00041 0.00106 -0.00081
F34 -0.01530 0.01323 0.01790
F35 0.00052 0.00144 0.00149
F36 0.01800 -0.01720 0.00236
Na1 -0.00138 -0.00069 -0.00055
Na2 0.00066 0.00173 -0.00059
Na3 0.00119 -0.00023 0.00046
Na4 0.00057 -0.00156 0.00135
Si1 0.00171 0.00267 -0.00127
Mn1 0.00086 0.00081 0.00491
Se1 0.01566 -0.12844 -0.07498
Pt1 -0.00247 0.00729 0.00109
Pt2 0.00052 0.00028 0.00147
Pb1 -0.00308 -0.00137 -0.00154
Pb2 0.00152 0.00175 -0.00121
Pb3 0.00377 -0.00809 0.00222
Pb4 0.00184 0.00613 -0.00379

F12 moved by 0.00423 0.00020 0.01439
C1 0.00243 -0.00315 0.00846
F1 0.00026 -0.00110 0.00112
F2 0.00044 0.00129 0.00268
F3 0.00089 -0.00216 -0.00232
F4 -0.00154 0.00003 0.00328
F5 -0.00204 0.00011 -0.00054
F6 0.00003 -0.00082 -0.00012
F7 -0.00226 0.00066 -0.00133
F8 -0.00015 0.00011 0.00000
F9 0.00251 0.00020 0.00116
F10 0.00827 0.02481 0.00124
F11 -0.00197 0.00054 -0.00033
F12 0.02573 -0.09414 -0.18681
F13 -0.00241 0.00417 0.04953
F14 -0.00103 -0.00003 -0.00044
F15 0.00555 -0.00009 0.00103
F16 -0.00021 -0.00015 0.00035
F17 0.00069 0.00018 0.00654
F18 -0.00276 -0.00138 -0.00165
F19 0.00163 0.00087 0.00150
F20 -0.00446 0.00057 0.00143
F21 -0.00177 0.00569 0.00184
F22 -0.00179 -0.00171 0.00341
F23 -0.00028 0.00461 0.00264
F24 0.00079 0.00314 0.00155
F25 0.00152 0.00053 -0.00173
F26 -0.00067 0.00325 -0.00376
F27 -0.00125 -0.00012 0.00168
F28 -0.00093 -0.00407 -0.00012
F29 -0.00045 0.00072 -0.00080
F30 0.00344 0.00370 -0.00575
F31 -0.00036 -0.00056 -0.00028
F32 -0.00047 -0.00110 0.00061
F33 -0.00054 0.00048 -0.00009
F34 -0.00878 -0.00360 -0.00202
F35 0.00074 0.00183 0.00208
F36 0.01049 -0.01944 -0.01437
Na1 -0.00140 0.00041 0.00233
Na2 0.00104 0.00072 -0.00200
Na3 0.00073 -0.00110 -0.00009
Na4 0.00015 -0.00209 -0.00377
Si1 0.00568 0.00285 -0.00890
Mn1 0.00245 -0.00555 -0.00095
Se1 -0.03474 0.08037 0.14551
Pt1 -0.00146 -0.00284 0.00384
Pt2 -0.00027 -0.00048 -0.00057
Pb1 -0.00308 0.00094 -0.00339
Pb2 0.00097 0.00351 0.00199
Pb3 -0.00177 -0.00046 -0.00553
Pb4 0.00243 0.00007 0.00185

F12 moved by -0.00423 -0.00020 -0.01439
C1 -0.00350 -0.00575 -0.00316
F1 0.00049 -0.00077 0.00199
F2 0.00046 0.00027 -0.00011
F3 0.00023 0.00011 0.00056
F4 0.00097 -0.00021 -0.00104
F5 0.00491 0.00076 0.00011
F6 0.00156 -0.00056 -0.00248
F7 -0.00198 0.00112 0.00099
F8 -0.00017 0.00011 -0.00074
F9 0.00175 0.00039 -0.00028
F10 -0.00395 -0.02175 -0.00195
F11 -0.00273 0.00142 -0.00132
F12 -0.02218 0.08774 0.18025
F13 0.00096 -0.00199 -0.04903
F14 0.00256 0.00626 0.00273
F15 -0.00849 0.00522 -0.00178
F16 0.00050 0.00118 0.00348
F17 0.00269 -0.00155 -0.00648
F18 -0.00209 -0.00227 -0.00111
F19 0.00118 0.00071 0.00235
F20 -0.00063 0.00047 -0.00173
F21 -0.00245 -0.00024 -0.00297
F22 0.00036 -0.00247 -0.00088
F23 0.00131 -0.00610 -0.00067
F24 0.00077 -0.00106 0.00086
F25 0.00148 -0.00007 -0.00206
F26 -0.00061 0.00094 -0.00088
F27 -0.00003 0.00041 -0.00129
F28 -0.00247 -0.00648 -0.00246
F29 0.00038 -0.00036 -0.00147
F30 0.00016 0.00345 -0.00121
F31 -0.00027 -0.00069 -0.00364
F32 -0.00008 0.00054 0.00222
F33 -0.00032 0.00175 -0.00220
F34 0.01307 0.00485 0.00360
F35 0.00043 0.00158 0.00111
F36 -0.00871 0.01842 0.01533
Na1 0.00068 -0.00313 -0.00010
Na2 0.00053 0.00191 -0.00029
Na3 0.00110 -0.00054 0.00058
Na4 0.00089 -0.00024 0.00509
Si1 -0.00172 0.00508 0.00471
Mn1 0.00035 0.00070 0.00582
Se1 0.02305 -0.08154 -0.13778
Pt1 -0.00166 0.00446 -0.00282
Pt2 0.00092 0.00009 0.00354
Pb1 -0.00347 -0.00345 -0.00021
Pb2 -0.00151 -0.00426 0.00160
Pb3 0.00416 -0.00513 0.00079
Pb4 0.00114 0.00094 -0.00558

F13 moved by 0.01500 0.00001 0.00001
C1 -0.00393 -0.00759 0.00656
F1 0.00083 -0.00152 0.00119
F2 0.00665 0.00084 0.00343
F3 -0.00047 -0.00207 -0.00197
F4 0.00067 0.00021 0.00171
F5 0.00150 0.00079 -0.00078
F6 0.00102 -0.00079 -0.00149
F7 -0.00064 0.00092 -0.00082
F8 -0.00013 0.00130 -0.00074
F9 0.00161 0.00027 -0.00018
F10 -0.01644 0.00632 -0.00288
F11 -0.00224 0.00066 -0.00066
F12 -0.00742 0.00204 0.00051
F13 -0.07307 0.04212 -0.02999
F14 -0.00005 0.00300 0.00185
F15 -0.00106 0.00282 0.00054
F16 0.00050 0.00031 0.00254
F17 0.00441 0.00063 0.00417
F18 -0.00236 -0.00291 -0.00226
F19 0.00069 0.00051 0.00191
F20 0.00327 0.00038 -0.00251
F21 -0.00360 0.00432 -0.00150
F22 0.00010 -0.00210 0.00241
F23 0.00043 -0.00076 0.00122
F24 0.00009 -0.00163 -0.00051
F25 0.00104 -0.00019 -0.00021
F26 -0.00032 0.00136 -0.00227
F27 0.00100 0.00109 -0.00015
F28 -0.00182 -0.00576 -0.00018
F29 0.00162 0.00019 -0.00154
F30 0.00312 0.00510 -0.00641
F31 -0.00044 -0.00075 -0.00238
F32 0.00037 0.00116 0.00117
F33 -0.00144 -0.00101 0.00103
F34 0.01014 0.00039 0.00584
F35 0.00053 0.00120 0.00170
F36 0.00558 -0.00526 0.02553
Na1 0.00118 -0.00051 0.00150
Na2 0.00066 0.00156 -0.00131
Na3 0.00066 -0.00065 0.00062
Na4 0.00426 -0.00388 -0.00500
Si1 -0.00684 0.00159 -0.00555
Mn1 0.00188 -0.00263 0.00555
Se1 0.06547 -0.04025 0.01061
Pt1 -0.00132 0.00304 0.00185
Pt2 0.00163 0.00114 -0.00141
Pb1 -0.00341 -0.00091 -0.00246
Pb2 0.00110 -0.00244 0.00347
Pb3 0.00200 -0.00540 -0.00892
Pb4 0.00299 0.00401 -0.00283

F13 moved by -0.01500 -0.00001 -0.00001
C1 0.00284 -0.00134 -0.00096
F1 -0.00008 -0.00036 0.00189
F2 -0.00564 0.00074 -0.00075
F3 0.00159 0.00000 0.00023
F4 -0.00128 -0.00039 0.00057
F5 0.00128 0.00007 0.00029
F6 0.00056 -0.00061 -0.00109
F7 -0.00357 0.00084 0.00042
F8 -0.00020 -0.00111 0.00001
F9 0.00265 0.00033 0.00109
F10 0.02090 -0.00345 0.00226
F11 -0.00246 0.00129 -0.00098
F12 0.00778 -0.00256 -0.00046
F13 0.07228 -0.04079 0.02931
F14 0.00153 0.00316 0.00038
F15 -0.00168 0.00224 -0.00130
F16 -0.00021 0.00071 0.00127
F17 -0.00107 -0.00194 -0.00388
F18 -0.00250 -0.00076 -0.00051
F19 0.00211 0.00106 0.00192
F20 -0.00847 0.00068 0.00235
F21 -0.00061 0.00105 0.00038
F22 -0.00156 -0.00206 0.00017
F23 0.00057 -0.00058 0.00079
F24 0.00147 0.00371 0.00294
F25 0.00196 0.00065 -0.00359
F26 -0.00097 0.00285 -0.00239
F27 -0.00228 -0.00080 0.00059
F28 -0.00158 -0.00475 -0.00240
F29 -0.00170 0.00013 -0.00071
F30 0.00054 0.00210 -0.00066
F31 -0.00020 -0.00050 -0.00151
F32 -0.00092 -0.00171 0.00162
F33 0.00057 0.00323 -0.00330
F34 -0.00649 0.00117 -0.00438
F35 0.00064 0.00223 0.00150
F36 -0.00391 0.00432 -0.02465
Na1 -0.00166 -0.00252 0.00063
Na2 0.00091 0.00106 -0.00098
Na3 0.00116 -0.00100 -0.00014
Na4 -0.00316 0.00153 0.00628
Si1 0.01083 0.00625 0.00113
Mn1 0.00094 -0.00216 -0.00074
Se1 -0.07414 0.03430 -0.00873
Pt1 -0.00176 -0.00143 -0.00074
Pt2 -0.00099 -0.00157 0.00437
Pb1 -0.00315 -0.00155 -0.00113
Pb2 -0.00184 0.00164 0.00004
Pb3 0.00037 -0.00021 0.00439
Pb4 0.00056 -0.00299 -0.00085

F13 moved by 0.00528 0.01404 0.00000
C1 0.00015 -0.00142 0.00249
F1 -0.00065 0.00041 0.00307
F2 0.00068 -0.00176 0.00019
F3 0.00057 0.00481 0.00444
F4 0.00014 -0.00072 0.00043
F5 0.00122 0.00002 -0.00039
F6 0.00058 -0.00005 -0.00115
F7 -0.00219 0.00043 -0.00017
F8 0.00103 0.00309 -0.00078
F9 0.00157 0.00066 -0.00044
F10 0.00363 0.00703 -0.00477
F11 -0.00309 0.00180 -0.00122
F12 0.00038 -0.00934 0.00253
F13 0.01294 -0.06529 0.01102
F14 0.00162 0.00381 0.00001
F15 -0.00214 0.00239 -0.00117
F16 0.00215 0.00391 0.00758
F17 0.00230 -0.00163 -0.00038
F18 -0.00273 -0.00082 -0.00050
F19 0.00233 0.00159 0.00211
F20 0.00028 -0.00129 -0.00104
F21 -0.00340 0.01099 0.00192
F22 -0.00014 -0.00267 0.00010
F23 0.00053 -0.00089 0.00088
F24 0.00133 0.00449 0.00294
F25 0.00220 0.00086 -0.00444
F26 -0.00105 0.00344 -0.00249
F27 -0.00055 -0.00132 0.00130
F28 -0.00201 -0.00534 -0.00257
F29 0.00146 0.00531 -0.00248
F30 0.00172 0.00287 -0.00283
F31 -0.00011 0.00014 -0.00127
F32 -0.00065 -0.00157 0.00122
F33 0.00016 0.00437 -0.00470
F34 0.00043 -0.02044 0.00775
F35 0.00059 0.00256 0.00141
F36 -0.00533 0.00549 -0.02872
Na1 0.00059 0.00006 0.00022
Na2 0.00070 0.00113 -0.00072
Na3 0.00100 -0.00235 -0.00022
Na4 0.00012 0.00386 0.00628
Si1 -0.00011 0.00893 -0.00066
Mn1 0.00095 -0.01111 0.00033
Se1 -0.00801 0.06442 0.00223
Pt1 0.00010 -0.00297 -0.00374
Pt2 0.00026 -0.00200 0.00641
Pb1 -0.00321 -0.00274 -0.00097
Pb2 -0.00899 -0.00544 -0.00191
Pb3 0.00032 0.00036 0.00398
Pb4 0.00035 -0.00783 -0.00109

F13 moved by -0.00528 -0.01404 0.00000
C1 -0.00122 -0.00748 0.00299
F1 0.00142 -0.00231 -0.00002
F2 0.00015 0.00340 0.00244
F3 0.00056 -0.00709 -0.00635
F4 -0.00076 0.00052 0.00183
F5 0.00156 0.00083 -0.00007
F6 0.00098 -0.00135 -0.00142
F7 -0.00203 0.00134 -0.00020
F8 -0.00136 -0.00293 0.00006
F9 0.00270 -0.00007 0.00135
F10 0.00041 -0.00395 0.00397
F11 -0.00160 0.00013 -0.00042
F12 0.00000 0.00882 -0.00242
F13 -0.01358 0.06667 -0.01202
F14 -0.00014 0.00233 0.00221
F15 -0.00058 0.00265 0.00042
F16 -0.00189 -0.00293 -0.00385
F17 0.00099 0.00029 0.00060
F18 -0.00212 -0.00284 -0.00227
F19 0.00047 -0.00003 0.00171
F20 -0.00534 0.00237 0.00076
F21 -0.00086 -0.00536 -0.00294
F22 -0.00132 -0.00146 0.00245
F23 0.00048 -0.00043 0.00113
F24 0.00022 -0.00244 -0.00053
F25 0.00080 -0.00040 0.00066
F26 -0.00024 0.00075 -0.00216
F27 -0.00076 0.00160 -0.00087
F28 -0.00137 -0.00515 -0.00001
F29 -0.00159 -0.00502 0.00025
F30 0.00191 0.00430 -0.00418
F31 -0.00053 -0.00140 -0.00262
F32 0.00010 0.00101 0.00158
F33 -0.00101 -0.00222 0.00250
F34 0.00350 0.02161 -0.00592
F35 0.00058 0.00086 0.00179
F36 0.00701 -0.00642 0.02960
Na1 -0.00117 -0.00294 0.00194
Na2 0.00087 0.00148 -0.00158
Na3 0.00082 0.00073 0.00070
Na4 0.00086 -0.00626 -0.00493
Si1 0.00421 -0.00107 -0.00367
Mn1 0.00190 0.00635 0.00452
Se1 -0.00063 -0.07044 -0.00023
Pt1 -0.00324 0.00459 0.00494
Pt2 0.00037 0.00158 -0.00351
Pb1 -0.00334 0.00033 -0.00262
Pb2 0.00856 0.00475 0.00544
Pb3 0.00205 -0.00596 -0.00849
Pb4 0.00322 0.00887 -0.00256

F13 moved by 0.00423 0.00020 0.01439
C1 -0.00142 -0.00667 0.00217
F1 0.00088 -0.00144 0.00164
F2 0.00404 0.00098 0.00162
F3 0.00091 -0.00006 -0.00226
F4 0.00029 0.00149 0.00336
F5 0.00143 0.00073 0.00022
F6 0.00071 -0.00094 -0.00120
F7 -0.00184 0.00123 0.00007
F8 -0.00014 -0.00018 -0.00085
F9 0.00206 -0.00017 0.00027
F10 -0.00847 -0.00144 0.00036
F11 -0.00161 0.00019 -0.00019
F12 0.00854 -0.00900 0.04500
F13 -0.04775 0.03235 -0.11144
F14 -0.00051 0.00239 0.00276
F15 0.00044 0.00292 0.00230
F16 -0.00102 -0.00151 -0.00182
F17 0.00600 0.00127 0.00585
F18 -0.00234 -0.00233 -0.00207
F19 0.00086 0.00053 0.00226
F20 -0.00797 0.00140 0.00057
F21 -0.00433 0.00932 -0.00247
F22 -0.00089 -0.00260 0.00380
F23 0.00039 0.00011 0.00176
F24 -0.00027 -0.00280 -0.00218
F25 0.00065 -0.00049 0.00129
F26 -0.00035 0.00134 -0.00263
F27 0.00022 0.00223 -0.00151
F28 -0.00132 -0.00672 0.00146
F29 0.00010 -0.00044 -0.00129
F30 0.00190 0.00423 -0.00390
F31 -0.00061 -0.00088 -0.00212
F32 0.00012 0.00059 0.00178
F33 -0.00141 -0.00280 0.00194
F34 0.01169 0.00789 0.00089
F35 0.00052 0.00053 0.00186
F36 0.00690 -0.00735 0.02768
Na1 -0.00378 0.00364 0.00608
Na2 0.00080 0.00164 -0.00228
Na3 0.00060 -0.00029 0.00143
Na4 0.00062 -0.00152 0.00484
Si1 -0.00100 -0.00024 -0.00496
Mn1 0.00341 -0.00301 0.00755
Se1 0.02875 -0.03274 0.02884
Pt1 -0.00156 0.00168 0.00136
Pt2 0.00128 0.00359 -0.00435
Pb1 -0.00322 -0.00070 -0.00490
Pb2 0.00424 0.00214 0.01096
Pb3 0.00013 -0.00524 -0.01643
Pb4 0.00333 0.00739 -0.00311

F13 moved by -0.00423 -0.00020 -0.01439
C1 0.00034 -0.00222 0.00326
F1 -0.00013 -0.00043 0.00147
F2 -0.00312 0.00058 0.00096
F3 0.00022 -0.00201 0.00054
F4 -0.00088 -0.00167 -0.00110
F5 0.00138 0.00013 -0.00067
F6 0.00087 -0.00045 -0.00139
F7 -0.00239 0.00054 -0.00043
F8 -0.00018 0.00041 0.00011
F9 0.00219 0.00076 0.00061
F10 0.01273 0.00423 -0.00087
F11 -0.00309 0.00176 -0.00146
F12 -0.00860 0.00894 -0.04787
F13 0.04894 -0.03384 0.11319
F14 0.00200 0.00379 -0.00051
F15 -0.00320 0.00216 -0.00303
F16 0.00132 0.00255 0.00568
F17 -0.00257 -0.00257 -0.00556
F18 -0.00251 -0.00132 -0.00069
F19 0.00195 0.00105 0.00158
F20 0.00287 -0.00036 -0.00087
F21 0.00011 -0.00382 0.00136
F22 -0.00055 -0.00157 -0.00125
F23 0.00062 -0.00148 0.00026
F24 0.00182 0.00488 0.00460
F25 0.00235 0.00095 -0.00507
F26 -0.00094 0.00286 -0.00201
F27 -0.00151 -0.00194 0.00192
F28 -0.00207 -0.00383 -0.00401
F29 -0.00016 0.00084 -0.00099
F30 0.00173 0.00293 -0.00308
F31 -0.00002 -0.00036 -0.00178
F32 -0.00068 -0.00115 0.00104
F33 0.00056 0.00497 -0.00422
F34 -0.00784 -0.00646 0.00090
F35 0.00064 0.00287 0.00134
F36 -0.00526 0.00648 -0.02678
Na1 0.00305 -0.00633 -0.00382
Na2 0.00077 0.00099 -0.00001
Na3 0.00123 -0.00135 -0.00094
Na4 0.00021 -0.00048 -0.00249
Si1 0.00497 0.00815 0.00067
Mn1 -0.00061 -0.00189 -0.00270
Se1 -0.03871 0.02847 -0.02813
Pt1 -0.00154 -0.00009 -0.00031
Pt2 -0.00063 -0.00394 0.00729
Pb1 -0.00333 -0.00177 0.00130
Pb2 -0.00486 -0.00289 -0.00739
Pb3 0.00226 -0.00042 0.01196
Pb4 0.00022 -0.00640 -0.00060

F14 moved by 0.01500 0.00001 0.00001
C1 -0.00522 0.00161 0.00124
F1 0.00325 0.00202 0.00496
F2 0.00011 0.00097 0.00185
F3 0.00003 -0.00026 -0.00005
F4 -0.00413 -0.00588 -0.00552
F5 0.00323 -0.00159 0.00088
F6 0.00169 0.00140 -0.00866
F7 0.00075 -0.00062 -0.00093
F8 0.00110 0.00083 -0.00132
F9 0.00110 0.00095 -0.00009
F10 -0.00032 0.00003 0.00082
F11 -0.00579 0.00613 -0.00201
F12 -0.00043 -0.00048 -0.00185
F13 -0.00154 0.00236 -0.00213
F14 -0.04525 -0.01436 0.01650
F15 0.01359 -0.00770 0.00235
F16 -0.00228 -0.00449 -0.00220
F17 -0.00058 -0.00149 0.00333
F18 0.00015 -0.00204 -0.00118
F19 0.00493 0.00607 0.00555
F20 -0.00253 -0.00049 -0.00054
F21 -0.00167 0.00167 -0.00134
F22 -0.00309 -0.00235 0.00392
F23 -0.00014 0.00187 -0.00020
F24 0.00082 0.00114 -0.00302
F25 0.00110 0.00036 -0.00108
F26 -0.00037 0.00270 -0.00281
F27 -0.00138 -0.00052 -0.00013
F28 0.00105 -0.00048 0.00099
F29 0.00015 0.00127 -0.00184
F30 0.00206 0.00275 -0.00291
F31 0.00467 0.00238 -0.00892
F32 0.00065 -0.00299 0.00188
F33 -0.00073 0.00158 -0.00078
F34 0.00215 0.00099 0.00017
F35 -0.00117 0.00314 0.00210
F36 0.00442 0.00307 -0.01075
Na1 -0.00029 -0.00181 0.00107
Na2 0.00057 -0.00069 -0.00139
Na3 0.00139 -0.00086 0.00051
Na4 -0.00093 0.00007 0.00037
Si1 0.00705 0.00867 -0.00200
Mn1 -0.00140 -0.00298 0.01116
Se1 0.00124 -0.00467 0.00854
Pt1 -0.00465 -0.00365 -0.00112
Pt2 0.00347 -0.00533 0.00175
Pb1 0.00056 -0.00177 -0.00032
Pb2 0.00008 -0.00143 0.00387
Pb3 0.01284 0.01371 -0.00559
Pb4 0.00971 0.00144 -0.00313

F14 moved by -0.01500 -0.00001 -0.00001
C1 0.00415 -0.01044 0.00427
F1 -0.00245 -0.00385 -0.00180
F2 0.00077 0.00062 0.00076
F3 0.00109 -0.00182 -0.00169
F4 0.00343 0.00571 0.00783
F5 -0.00044 0.00241 -0.00134
F6 -0.00012 -0.00275 0.00594
F7 -0.00496 0.00237 0.00055
F8 -0.00140 -0.00061 0.00057
F9 0.00315 -0.00035 0.00097
F10 0.00467 0.00279 -0.00144
F11 0.00102 -0.00410 0.00035
F12 0.00069 0.00008 0.00156
F13 0.00004 -0.00010 0.00005
F14 0.04602 0.02128 -0.01365
F15 -0.01613 0.01258 -0.00305
F16 0.00251 0.00545 0.00597
F17 0.00390 0.00016 -0.00310
F18 -0.00490 -0.00167 -0.00160
F19 -0.00207 -0.00439 -0.00165
F20 -0.00257 0.00153 0.00027
F21 -0.00254 0.00377 0.00022
F22 0.00164 -0.00180 -0.00138
F23 0.00115 -0.00321 0.00222
F24 0.00073 0.00097 0.00533
F25 0.00189 0.00008 -0.00268
F26 -0.00091 0.00150 -0.00184
F27 0.00008 0.00079 0.00058
F28 -0.00444 -0.01004 -0.00357
F29 -0.00023 -0.00090 -0.00044
F30 0.00157 0.00442 -0.00410
F31 -0.00520 -0.00356 0.00488
F32 -0.00119 0.00239 0.00094
F33 -0.00013 0.00065 -0.00148
F34 0.00191 0.00022 0.00170
F35 0.00233 0.00022 0.00116
F36 -0.00281 -0.00411 0.01184
Na1 -0.00046 -0.00090 0.00110
Na2 0.00099 0.00328 -0.00090
Na3 0.00044 -0.00079 -0.00003
Na4 0.00193 -0.00237 0.00095
Si1 -0.00299 -0.00081 -0.00236
Mn1 0.00417 -0.00189 -0.00615
Se1 -0.00932 -0.00243 -0.00527
Pt1 0.00150 0.00523 0.00218
Pt2 -0.00277 0.00495 0.00120
Pb1 -0.00567 -0.00040 -0.00395
Pb2 -0.00060 0.00075 -0.00035
Pb3 -0.01132 -0.02053 0.00072
Pb4 -0.00616 -0.00016 -0.00028

F14 moved by 0.00528 0.01404 0.00000
C1 -0.00109 -0.00125 0.00802
F1 -0.00004 0.00031 0.00246
F2 -0.00010 0.00233 0.00312
F3 0.00012 0.00011 0.00029
F4 -0.00613 -0.00051 0.00785
F5 -0.00028 0.00084 -0.00182
F6 0.00030 -0.00007 -0.00436
F7 0.00031 0.00007 -0.00180
F8 0.00075 0.00060 -0.00057
F9 0.00151 0.00118 0.00059
F10 0.00077 -0.00106 -0.00086
F11 -0.00350 0.00217 -0.00108
F12 0.00035 -0.00137 -0.00390
F13 -0.00111 0.00234 -0.00210
F14 -0.03090 -0.05761 -0.00796
F15 0.01847 -0.01271 0.00411
F16 0.00424 0.00799 0.00714
F17 -0.00084 -0.00130 0.00606
F18 -0.00475 0.00266 -0.00013
F19 0.00838 0.00602 0.00467
F20 -0.00377 0.00139 0.00126
F21 -0.00153 0.00008 -0.00061
F22 -0.00349 -0.00087 0.00487
F23 -0.00050 0.00381 -0.00167
F24 0.00073 -0.00058 0.00583
F25 0.00190 0.00228 -0.00381
F26 -0.00117 0.00277 -0.00303
F27 -0.00131 -0.00111 0.00182
F28 0.00304 0.00487 0.00275
F29 0.00006 0.00121 -0.00101
F30 0.00244 0.00387 -0.00542
F31 0.00244 0.00102 -0.00391
F32 -0.00025 -0.00228 0.00103
F33 -0.00013 0.00179 -0.00192
F34 0.00245 0.00173 -0.00025
F35 0.00021 0.00805 -0.00378
F36 0.00381 -0.00128 -0.00867
Na1 -0.00020 -0.00317 0.00040
Na2 0.00136 -0.00159 -0.00104
Na3 0.00118 0.00022 0.00015
Na4 -0.00117 -0.00043 -0.00126
Si1 0.00657 0.00378 -0.00925
Mn1 -0.00116 -0.00141 0.00277
Se1 -0.00200 -0.00144 0.00985
Pt1 -0.00284 -0.00463 0.00138
Pt2 -0.00053 -0.01232 0.00445
Pb1 -0.00587 0.01024 0.00136
Pb2 -0.00097 -0.00531 -0.00099
Pb3 0.01295 0.03918 -0.00481
Pb4 0.00131 -0.00039 -0.00620

F14 moved by -0.00528 -0.01404 0.00000
C1 0.00011 -0.00776 -0.00253
F1 0.00077 -0.00222 0.00058
F2 0.00099 -0.00074 -0.00052
F3 0.00101 -0.00221 -0.00204
F4 0.00556 0.00044 -0.00554
F5 0.00306 0.00002 0.00135
F6 0.00126 -0.00133 0.00181
F7 -0.00460 0.00172 0.00145
F8 -0.00107 -0.00039 -0.00015
F9 0.00275 -0.00059 0.00030
F10 0.00360 0.00389 0.00024
F11 -0.00117 -0.00029 -0.00056
F12 -0.00011 0.00098 0.00366
F13 -0.00040 -0.00006 0.00001
F14 0.03450 0.06659 0.01098
F15 -0.02136 0.01794 -0.00489
F16 -0.00397 -0.00704 -0.00338
F17 0.00422 -0.00002 -0.00592
F18 -0.00005 -0.00630 -0.00264
F19 -0.00536 -0.00426 -0.00069
F20 -0.00133 -0.00033 -0.00152
F21 -0.00268 0.00538 -0.00050
F22 0.00207 -0.00326 -0.00236
F23 0.00152 -0.00518 0.00370
F24 0.00084 0.00267 -0.00337
F25 0.00108 -0.00181 0.00005
F26 -0.00012 0.00141 -0.00160
F27 0.00003 0.00139 -0.00137
F28 -0.00650 -0.01553 -0.00539
F29 -0.00014 -0.00085 -0.00125
F30 0.00119 0.00332 -0.00158
F31 -0.00309 -0.00227 0.00006
F32 -0.00033 0.00176 0.00178
F33 -0.00072 0.00044 -0.00037
F34 0.00161 -0.00051 0.00213
F35 0.00091 -0.00472 0.00689
F36 -0.00216 0.00038 0.00959
Na1 -0.00055 0.00047 0.00177
Na2 0.00020 0.00423 -0.00125
Na3 0.00065 -0.00186 0.00032
Na4 0.00221 -0.00190 0.00261
Si1 -0.00259 0.00403 0.00490
Mn1 0.00397 -0.00345 0.00201
Se1 -0.00605 -0.00575 -0.00660
Pt1 -0.00034 0.00628 -0.00025
Pt2 0.00118 0.01202 -0.00143
Pb1 0.00000 -0.01252 -0.00525
Pb2 0.00045 0.00464 0.00449
Pb3 -0.01315 -0.04848 -0.00058
Pb4 0.00210 0.00188 0.00289

F14 moved by 0.00423 0.00020 0.01439
C1 -0.00379 -0.00083 0.00537
F1 -0.00146 -0.00228 -0.00070
F2 0.00040 0.00186 0.00281
F3 0.00051 -0.00096 -0.00062
F4 -0.00587 0.00760 0.01406
F5 0.00198 -0.00066 -0.00089
F6 -0.00014 -0.00085 -0.00134
F7 0.00010 -0.00005 -0.00133
F8 0.00001 -0.00003 0.00041
F9 0.00245 0.00024 0.00115
F10 -0.00101 -0.00180 0.00564
F11 -0.00255 0.00113 -0.00095
F12 -0.00046 -0.00169 -0.00210
F13 -0.00027 0.00009 0.00010
F14 0.00219 -0.01775 -0.04326
F15 0.00088 0.00150 0.00061
F16 0.00384 0.00622 0.00723
F17 0.00168 -0.00022 0.00134
F18 -0.00548 0.00159 -0.00018
F19 0.00568 0.00399 0.00233
F20 -0.00394 0.00208 0.00188
F21 -0.00190 0.00214 0.00042
F22 -0.00144 -0.00071 0.00263
F23 -0.00010 0.00148 -0.00088
F24 0.00111 0.00066 0.00523
F25 0.00249 0.00100 -0.00539
F26 -0.00101 0.00274 -0.00256
F27 -0.00065 -0.00029 0.00238
F28 -0.00051 -0.00391 -0.00021
F29 -0.00016 0.00026 -0.00050
F30 0.00237 0.00357 -0.00442
F31 0.00019 -0.00071 0.00044
F32 0.00037 -0.00171 0.00089
F33 -0.00023 0.00085 -0.00117
F34 0.00089 -0.00087 0.00102
F35 0.00017 -0.00408 0.00683
F36 -0.00364 -0.00358 0.00249
Na1 -0.00032 -0.00175 -0.00006
Na2 0.00106 0.00064 -0.00069
Na3 0.00106 -0.00044 -0.00145
Na4 0.00007 -0.00118 -0.00100
Si1 0.00164 -0.00057 -0.01027
Mn1 0.00052 -0.00226 -0.00270
Se1 0.00074 0.00354 -0.00204
Pt1 -0.00203 -0.00065 0.00306
Pt2 0.00049 0.00172 0.00392
Pb1 -0.00395 0.00123 0.00765
Pb2 -0.00078 -0.00175 -0.00254
Pb3 0.00892 0.00953 0.00701
Pb4 -0.00012 -0.00383 0.00036

F14 moved by -0.00423 -0.00020 -0.01439
C1 0.00271 -0.00804 0.00020
F1 0.00218 0.00037 0.00374
F2 0.00048 -0.00027 -0.00019
F3 0.00062 -0.00114 -0.00114
F4 0.00549 -0.00806 -0.01216
F5 0.00080 0.00152 0.00039
F6 0.00170 -0.00055 -0.00119
F7 -0.00432 0.00181 0.00095
F8 -0.00035 0.00024 -0.00113
F9 0.00182 0.00035 -0.00024
F10 0.00527 0.00450 -0.00598
F11 -0.00213 0.00078 -0.00069
F12 0.00070 0.00127 0.00184
F13 -0.00123 0.00216 -0.00216
F14 -0.00061 0.02408 0.04547
F15 -0.00363 0.00357 -0.00137
F16 -0.00353 -0.00520 -0.00339
F17 0.00162 -0.00113 -0.00107
F18 0.00060 -0.00521 -0.00256
F19 -0.00281 -0.00233 0.00151
F20 -0.00114 -0.00105 -0.00215
F21 -0.00232 0.00331 -0.00151
F22 -0.00004 -0.00345 -0.00006
F23 0.00110 -0.00282 0.00288
F24 0.00045 0.00144 -0.00280
F25 0.00053 -0.00054 0.00156
F26 -0.00028 0.00146 -0.00209
F27 -0.00065 0.00057 -0.00195
F28 -0.00286 -0.00655 -0.00236
F29 0.00008 0.00010 -0.00175
F30 0.00127 0.00361 -0.00261
F31 -0.00086 -0.00055 -0.00427
F32 -0.00092 0.00113 0.00191
F33 -0.00062 0.00139 -0.00112
F34 0.00314 0.00205 0.00086
F35 0.00100 0.00768 -0.00377
F36 0.00526 0.00263 -0.00165
Na1 -0.00043 -0.00095 0.00221
Na2 0.00052 0.00199 -0.00159
Na3 0.00076 -0.00121 0.00192
Na4 0.00094 -0.00115 0.00229
Si1 0.00247 0.00852 0.00593
Mn1 0.00232 -0.00260 0.00744
Se1 -0.00861 -0.01056 0.00523
Pt1 -0.00108 0.00227 -0.00192
Pt2 0.00011 -0.00216 -0.00097
Pb1 -0.00256 -0.00367 -0.01118
Pb2 0.00026 0.00108 0.00600
Pb3 -0.00677 -0.01543 -0.01141
Pb4 0.00356 0.00499 -0.00391

F15 moved by 0.01500 0.00001 0.00001
C1 -0.00361 -0.01180 0.00554
F1 -0.00162 -0.00233 -0.00010
F2 0.00137 -0.00018 -0.00034
F3 0.00074 -0.00171 -0.00124
F4 0.00645 0.00500 0.00106
F5 0.00441 0.00192 0.00005
F6 -0.00105 -0.00145 0.00264
F7 -0.00237 0.00223 -0.00087
F8 -0.00107 -0.00034 0.00018
F9 0.00427 -0.00027 0.00118
F10 0.00298 0.00265 0.00005
F11 -0.00048 -0.01029 0.00268
F12 -0.00042 0.00151 0.00737
F13 -0.00044 0.00019 0.00080
F14 0.01557 0.01876 -0.00112
F15 -0.06789 0.03058 -0.00977
F16 0.00033 0.00053 0.00217
F17 0.00793 -0.00260 -0.00538
F18 -0.00319 -0.00227 -0.00155
F19 0.00159 -0.00218 -0.00281
F20 -0.00014 0.00125 0.00034
F21 -0.00329 0.00323 0.00076
F22 0.00312 -0.00349 -0.00443
F23 0.00111 -0.00495 0.00294
F24 0.00084 0.00142 0.00251
F25 0.00181 0.00018 -0.00243
F26 -0.00064 0.00109 -0.00135
F27 0.00063 0.00103 -0.00040
F28 -0.00422 -0.00846 -0.00235
F29 -0.00028 -0.00066 -0.00072
F30 0.00241 0.00471 -0.00435
F31 -0.00198 -0.00096 -0.00060
F32 0.00151 0.00316 -0.00203
F33 -0.00035 0.00066 -0.00068
F34 0.00097 -0.00025 0.00180
F35 0.00363 -0.00033 0.00316
F36 0.00091 0.00102 0.00428
Na1 -0.00046 -0.00049 0.00097
Na2 0.00091 0.00372 -0.00073
Na3 0.00046 -0.00138 -0.00037
Na4 0.00536 -0.00185 -0.00025
Si1 -0.00803 0.00076 0.00206
Mn1 0.00453 -0.00151 -0.00152
Se1 -0.00340 -0.00635 -0.00608
Pt1 0.00024 0.00575 0.00068
Pt2 -0.00408 0.00520 0.00024
Pb1 -0.00801 0.00171 -0.00158
Pb2 -0.00044 0.00154 0.00050
Pb3 0.04310 -0.03145 0.01099
Pb4 0.00026 -0.00206 -0.00189

F15 moved by -0.01500 -0.00001 -0.00001
C1 0.00229 0.00288 -0.00002
F1 0.00242 0.00042 0.00318
F2 -0.00049 0.00177 0.00295
F3 0.00039 -0.00039 -0.00052
F4 -0.00709 -0.00520 0.00117
F5 -0.00157 -0.00108 -0.00045
F6 0.00266 0.00006 -0.00526
F7 -0.00176 -0.00045 0.00043
F8 0.00074 0.00054 -0.00090
F9 -0.00004 0.00086 -0.00029
F10 0.00133 0.00014 -0.00059
F11 -0.00425 0.01241 -0.00439
F12 0.00066 -0.00189 -0.00754
F13 -0.00106 0.00208 -0.00284
F14 -0.01413 -0.01262 0.00334
F15 0.06190 -0.02430 0.00742
F16 -0.00004 0.00050 0.00167
F17 -0.00459 0.00122 0.00550
F18 -0.00165 -0.00139 -0.00121
F19 0.00121 0.00379 0.00671
F20 -0.00491 -0.00021 -0.00062
F21 -0.00091 0.00215 -0.00179
F22 -0.00457 -0.00067 0.00692
F23 -0.00010 0.00357 -0.00090
F24 0.00073 0.00067 -0.00004
F25 0.00118 0.00028 -0.00137
F26 -0.00065 0.00309 -0.00329
F27 -0.00193 -0.00075 0.00083
F28 0.00081 -0.00193 -0.00023
F29 0.00021 0.00098 -0.00153
F30 0.00126 0.00247 -0.00267
F31 0.00139 -0.00035 -0.00325
F32 -0.00203 -0.00371 0.00488
F33 -0.00050 0.00157 -0.00160
F34 0.00307 0.00145 0.00008
F35 -0.00250 0.00381 0.00001
F36 0.00076 -0.00194 -0.00343
Na1 -0.00029 -0.00222 0.00118
Na2 0.00064 -0.00108 -0.00154
Na3 0.00137 -0.00026 0.00085
Na4 -0.00436 -0.00049 0.00152
Si1 0.01211 0.00714 -0.00633
Mn1 -0.00180 -0.00326 0.00625
Se1 -0.00453 -0.00079 0.00921
Pt1 -0.00340 -0.00411 0.00041
Pt2 0.00477 -0.00575 0.00276
Pb1 0.00035 -0.00350 -0.00193
Pb2 -0.00009 -0.00222 0.00296
Pb3 -0.03633 0.02386 -0.01390
Pb4 0.00333 0.00305 -0.00181

F15 moved by 0.00528 0.01404 0.00000
C1 -0.00461 -0.00256 0.01025
F1 -0.00090 0.00094 0.00318
F2 0.00061 0.00113 0.00154
F3 0.00012 -0.00033 0.00027
F4 -0.00094 -0.00252 0.00059
F5 0.00199 0.00041 -0.00188
F6 0.00064 -0.00077 -0.00191
F7 0.00018 0.00241 -0.00452
F8 0.00035 0.00058 -0.00076
F9 0.00209 0.00100 0.00057
F10 0.00210 0.00103 -0.00021
F11 -0.00289 0.00256 -0.00128
F12 0.00036 -0.00043 -0.00024
F13 -0.00037 0.00057 -0.00011
F14 -0.00350 -0.00318 0.00227
F15 0.00173 -0.03042 -0.00373
F16 0.00037 0.00145 0.00232
F17 0.00105 -0.00153 0.00010
F18 -0.00208 -0.00137 -0.00126
F19 0.00162 0.00131 0.00251
F20 -0.00102 0.00083 0.00083
F21 -0.00239 0.00146 -0.00156
F22 -0.00018 -0.00196 0.00110
F23 0.00054 -0.00033 0.00093
F24 0.00048 0.00081 0.00007
F25 0.00162 0.00094 -0.00231
F26 -0.00073 0.00208 -0.00223
F27 -0.00050 -0.00049 0.00056
F28 -0.00253 0.00268 -0.00018
F29 -0.00014 0.00101 -0.00155
F30 0.00267 0.00379 -0.00536
F31 -0.00168 0.00362 -0.00670
F32 0.00038 -0.00189 -0.00035
F33 -0.00047 0.00145 -0.00090
F34 0.00149 0.00037 0.00068
F35 0.00065 0.00500 0.00137
F36 0.00146 -0.00150 0.00138
Na1 -0.00041 -0.00192 0.00102
Na2 0.00064 -0.00007 -0.00111
Na3 0.00086 -0.00070 0.00032
Na4 0.00245 0.00571 0.00579
Si1 0.00010 0.00460 -0.00289
Mn1 0.00244 -0.00226 0.00730
Se1 -0.00420 -0.00117 0.00050
Pt1 -0.00118 -0.00109 -0.00164
Pt2 -0.00051 -0.00734 0.00117
Pb1 -0.00093 0.00867 -0.00131
Pb2 -0.00039 -0.00221 0.00107
Pb3 0.00253 0.01086 -0.00111
Pb4 0.00100 -0.00100 -0.00255

F15 moved by -0.00528 -0.01404 0.00000
C1 0.00357 -0.00641 -0.00478
F1 0.00162 -0.00277 -0.00006
F2 0.00026 0.00047 0.00109
F3 0.00100 -0.00176 -0.00201
F4 0.00030 0.00231 0.00168
F5 0.00076 0.00044 0.00143
F6 0.00092 -0.00063 -0.00066
F7 -0.00445 -0.00069 0.00427
F8 -0.00068 -0.00037 0.00003
F9 0.00217 -0.00041 0.00032
F10 0.00221 0.00174 -0.00034
F11 -0.00179 -0.00067 -0.00034
F12 -0.00011 0.00000 -0.00008
F13 -0.00113 0.00170 -0.00198
F14 0.00502 0.00929 -0.00004
F15 -0.00400 0.03552 0.00353
F16 -0.00007 -0.00042 0.00151
F17 0.00223 0.00020 0.00014
F18 -0.00277 -0.00229 -0.00151
F19 0.00119 0.00025 0.00130
F20 -0.00408 0.00021 -0.00110
F21 -0.00183 0.00397 0.00048
F22 -0.00130 -0.00218 0.00149
F23 0.00045 -0.00099 0.00107
F24 0.00107 0.00128 0.00235
F25 0.00139 -0.00048 -0.00149
F26 -0.00057 0.00212 -0.00243
F27 -0.00081 0.00076 -0.00012
F28 -0.00083 -0.01336 -0.00244
F29 0.00006 -0.00065 -0.00071
F30 0.00095 0.00340 -0.00164
F31 0.00101 -0.00473 0.00268
F32 -0.00092 0.00136 0.00314
F33 -0.00038 0.00079 -0.00138
F34 0.00256 0.00084 0.00119
F35 0.00052 -0.00160 0.00183
F36 0.00024 0.00054 -0.00054
Na1 -0.00034 -0.00078 0.00114
Na2 0.00094 0.00267 -0.00118
Na3 0.00096 -0.00094 0.00016
Na4 -0.00144 -0.00820 -0.00490
Si1 0.00401 0.00331 -0.00148
Mn1 0.00040 -0.00255 -0.00244
Se1 -0.00378 -0.00589 0.00274
Pt1 -0.00190 0.00268 0.00275
Pt2 0.00114 0.00697 0.00180
Pb1 -0.00563 -0.01113 -0.00228
Pb2 -0.00013 0.00152 0.00241
Pb3 -0.00056 -0.01620 -0.00348
Pb4 0.00253 0.00199 -0.00113

F15 moved by 0.00423 0.00020 0.01439
C1 0.00361 -0.00114 -0.00014
F1 -0.00106 -0.00036 0.00124
F2 0.00060 0.00125 0.00137
F3 0.00028 -0.00099 -0.00019
F4 0.00255 0.00104 -0.00161
F5 0.00160 0.00030 -0.00021
F6 0.00119 -0.00102 -0.00146
F7 -0.00388 -0.00159 0.00254
F8 -0.00102 -0.00072 0.00032
F9 0.00273 0.00012 0.00063
F10 0.00240 0.00203 0.00046
F11 -0.00198 -0.00181 0.00003
F12 -0.00025 0.00062 0.00337
F13 0.00022 -0.00029 0.00189
F14 0.00740 0.01097 0.00068
F15 -0.02808 0.00976 -0.04519
F16 0.00054 0.00072 0.00300
F17 -0.00339 0.00121 -0.00128
F18 -0.00276 -0.00214 -0.00129
F19 0.00151 -0.00067 -0.00041
F20 0.00039 0.00145 0.00045
F21 -0.00196 -0.00112 0.00529
F22 0.00129 -0.00235 -0.00390
F23 0.00072 -0.00284 0.00198
F24 0.00129 0.00110 0.00350
F25 0.00178 0.00016 -0.00277
F26 -0.00061 0.00176 -0.00134
F27 -0.00061 0.00004 0.00066
F28 -0.00303 -0.00373 -0.00249
F29 0.00007 -0.00170 -0.00059
F30 0.00096 0.00261 -0.00181
F31 -0.00003 -0.00381 -0.00040
F32 -0.00347 -0.00176 0.00509
F33 -0.00029 0.00099 -0.00117
F34 0.00199 0.00009 0.00209
F35 0.00118 0.00161 0.00176
F36 0.00313 -0.00121 0.00524
Na1 -0.00044 -0.00093 0.00019
Na2 0.00066 0.00275 -0.00016
Na3 0.00099 -0.00078 -0.00055
Na4 0.00265 0.00370 0.01232
Si1 0.00067 0.00109 0.00131
Mn1 0.00006 0.00393 -0.00288
Se1 -0.00634 -0.00299 -0.00756
Pt1 -0.00029 0.00245 -0.00081
Pt2 -0.00134 0.00020 0.00201
Pb1 -0.00924 0.00180 0.00673
Pb2 -0.00005 0.00057 -0.00079
Pb3 0.02686 -0.01862 0.01789
Pb4 0.00077 -0.00153 -0.00305

F15 moved by -0.00423 -0.00020 -0.01439
C1 -0.00467 -0.00773 0.00572
F1 0.00181 -0.00151 0.00183
F2 0.00027 0.00034 0.00124
F3 0.00085 -0.00111 -0.00157
F4 -0.00315 -0.00119 0.00388
F5 0.00119 0.00055 -0.00028
F6 0.00036 -0.00036 -0.00109
F7 -0.00038 0.00328 -0.00288
F8 0.00070 0.00093 -0.00105
F9 0.00155 0.00047 0.00028
F10 0.00192 0.00076 -0.00102
F11 -0.00271 0.00370 -0.00166
F12 0.00051 -0.00105 -0.00369
F13 -0.00172 0.00254 -0.00398
F14 -0.00589 -0.00483 0.00152
F15 0.02417 -0.00325 0.04557
F16 -0.00026 0.00031 0.00082
F17 0.00670 -0.00255 0.00148
F18 -0.00209 -0.00153 -0.00147
F19 0.00129 0.00224 0.00423
F20 -0.00551 -0.00042 -0.00073
F21 -0.00225 0.00666 -0.00653
F22 -0.00274 -0.00183 0.00643
F23 0.00028 0.00151 0.00002
F24 0.00027 0.00100 -0.00107
F25 0.00122 0.00030 -0.00104
F26 -0.00069 0.00245 -0.00332
F27 -0.00069 0.00024 -0.00022
F28 -0.00036 -0.00675 -0.00007
F29 -0.00016 0.00208 -0.00166
F30 0.00268 0.00456 -0.00521
F31 -0.00059 0.00260 -0.00345
F32 0.00282 0.00116 -0.00219
F33 -0.00057 0.00124 -0.00110
F34 0.00205 0.00110 -0.00022
F35 0.00000 0.00181 0.00145
F36 -0.00138 0.00024 -0.00433
Na1 -0.00030 -0.00177 0.00197
Na2 0.00092 -0.00013 -0.00214
Na3 0.00083 -0.00087 0.00102
Na4 -0.00171 -0.00686 -0.01229
Si1 0.00344 0.00680 -0.00564
Mn1 0.00277 -0.00889 0.00767
Se1 -0.00165 -0.00404 0.01080
Pt1 -0.00281 -0.00084 0.00195
Pt2 0.00194 -0.00061 0.00094
Pb1 0.00272 -0.00433 -0.01041
Pb2 -0.00048 -0.00123 0.00428
Pb3 -0.02326 0.01253 -0.02221
Pb4 0.00276 0.00251 -0.00059

F16 moved by 0.01500 0.00001 0.00001
C1 0.00046 -0.00275 0.00047
F1 0.00230 -0.00205 0.00041
F2 -0.00204 0.00133 0.00066
F3 0.01406 -0.00105 -0.00033
F4 -0.00066 0.00090 0.00247
F5 0.00145 0.00038 0.00023
F6 0.00062 -0.00076 -0.00125
F7 -0.00261 0.00059 0.00027
F8 -0.00238 -0.00243 0.00199
F9 0.00432 -0.00150 0.00593
F10 0.00313 0.00291 -0.00144
F11 -0.00105 0.00025 -0.00050
F12 0.00030 0.00039 -0.00057
F13 -0.00041 0.00316 -0.00239
F14 -0.00168 0.00838 0.00560
F15 -0.00118 0.00270 -0.00002
F16 -0.05547 -0.03245 -0.04460
F17 0.00136 -0.00041 0.00060
F18 0.01799 0.00251 0.00486
F19 0.00672 -0.00082 -0.00081
F20 -0.00468 0.00537 0.00224
F21 -0.00235 0.00320 -0.00073
F22 -0.00144 -0.00184 0.00205
F23 0.00118 -0.00106 0.00121
F24 0.00113 0.00432 -0.00215
F25 0.00053 -0.00105 0.00063
F26 0.00003 0.00201 -0.00282
F27 -0.00111 0.00074 0.00001
F28 -0.00146 -0.00515 -0.00091
F29 -0.00157 -0.00016 -0.00457
F30 0.00182 0.00224 -0.00225
F31 -0.00082 -0.00093 -0.00243
F32 -0.00050 -0.00079 0.00166
F33 0.00085 0.00044 0.00045
F34 0.00363 0.00431 0.00011
F35 0.00063 0.00130 0.00203
F36 0.00096 0.00250 -0.00174
Na1 -0.00442 0.00014 0.00352
Na2 0.00103 0.00170 -0.00191
Na3 0.00023 -0.00035 0.00020
Na4 -0.00025 -0.00199 0.00009
Si1 0.00606 0.00167 -0.00375
Mn1 0.00571 -0.00278 0.00559
Se1 -0.00608 -0.00974 0.00584
Pt1 -0.01506 0.00016 0.00492
Pt2 -0.00214 0.00139 -0.00208
Pb1 -0.00239 -0.00064 -0.00307
Pb2 0.01998 0.00997 0.02575
Pb3 0.00025 -0.00500 -0.00365
Pb4 0.01496 0.01096 0.00419

F16 moved by -0.01500 -0.00001 -0.00001
C1 -0.00158 -0.00613 0.00506
F1 -0.00150 0.00014 0.00264
F2 0.00290 0.00027 0.00196
F3 -0.01241 -0.00098 -0.00130
F4 0.00004 -0.00110 -0.00021
F5 0.00135 0.00047 -0.00070
F6 0.00095 -0.00063 -0.00134
F7 -0.00159 0.00116 -0.00065
F8 0.00204 0.00265 -0.00272
F9 -0.00005 0.00209 -0.00505
F10 0.00117 -0.00014 0.00090
F11 -0.00366 0.00170 -0.00115
F12 -0.00006 -0.00079 0.00031
F13 -0.00111 -0.00091 0.00032
F14 0.00314 -0.00221 -0.00337
F15 -0.00155 0.00236 -0.00074
F16 0.05606 0.03340 0.04801
F17 0.00196 -0.00093 -0.00038
F18 -0.02371 -0.00628 -0.00792
F19 -0.00400 0.00226 0.00453
F20 -0.00039 -0.00432 -0.00251
F21 -0.00187 0.00225 -0.00037
F22 -0.00002 -0.00231 0.00050
F23 -0.00018 -0.00027 0.00078
F24 0.00044 -0.00227 0.00460
F25 0.00246 0.00150 -0.00441
F26 -0.00131 0.00217 -0.00182
F27 -0.00019 -0.00046 0.00043
F28 -0.00194 -0.00536 -0.00168
F29 0.00150 0.00050 0.00234
F30 0.00182 0.00496 -0.00478
F31 0.00019 -0.00032 -0.00147
F32 -0.00005 0.00023 0.00114
F33 -0.00173 0.00181 -0.00272
F34 0.00041 -0.00311 0.00177
F35 0.00053 0.00213 0.00117
F36 0.00074 -0.00341 0.00258
Na1 0.00368 -0.00287 -0.00140
Na2 0.00053 0.00092 -0.00037
Na3 0.00160 -0.00129 0.00026
Na4 0.00126 -0.00033 0.00122
Si1 -0.00200 0.00622 -0.00060
Mn1 -0.00293 -0.00209 -0.00075
Se1 -0.00186 0.00265 -0.00263
Pt1 0.01195 0.00163 -0.00368
Pt2 0.00280 -0.00182 0.00505
Pb1 -0.00415 -0.00180 -0.00049
Pb2 -0.02056 -0.01032 -0.02156
Pb3 0.00212 -0.00061 -0.00081
Pb4 -0.01123 -0.01019 -0.00799

F16 moved by 0.00528 0.01404 0.00000
C1 0.00241 -0.01008 0.00632
F1 0.00549 -0.00347 0.00049
F2 -0.00099 0.00264 0.00275
F3 0.00830 -0.00477 -0.00403
F4 -0.00038 0.00204 0.00360
F5 0.00018 0.00094 -0.00141
F6 0.00117 -0.00089 -0.00126
F7 -0.00341 0.00309 -0.00107
F8 -0.00304 -0.00247 -0.00342
F9 0.00539 -0.00260 0.01013
F10 0.00499 0.00514 -0.00285
F11 -0.00007 -0.00047 0.00005
F12 0.00034 0.00133 -0.00100
F13 -0.00082 0.00531 -0.00347
F14 -0.00472 0.01413 0.00945
F15 -0.00130 0.00352 -0.00007
F16 -0.04981 -0.07285 -0.05582
F17 0.00100 0.00016 0.00135
F18 0.00498 -0.00413 -0.00066
F19 -0.00192 0.00113 0.00371
F20 -0.00503 0.00620 0.00267
F21 -0.00224 0.00356 -0.00072
F22 -0.00169 -0.00154 0.00294
F23 0.00108 -0.00177 0.00144
F24 0.00267 0.00589 -0.00505
F25 -0.00050 -0.00363 0.00329
F26 0.00027 0.00137 -0.00264
F27 -0.00116 0.00176 0.00017
F28 -0.00131 -0.00548 -0.00072
F29 -0.00151 -0.00389 -0.00235
F30 0.00123 0.00545 -0.00542
F31 -0.00090 -0.00146 -0.00297
F32 -0.00031 0.00194 0.00111
F33 0.00241 -0.00069 0.00270
F34 0.00857 0.00976 0.00130
F35 0.00050 0.00059 0.00234
F36 0.00095 0.00754 -0.00505
Na1 0.00009 0.00024 0.00156
Na2 0.00122 0.00252 -0.00262
Na3 0.00065 -0.00035 0.00073
Na4 -0.00049 -0.00278 -0.00034
Si1 0.00615 -0.00177 -0.00692
Mn1 0.00348 -0.00006 0.00931
Se1 -0.00998 -0.01873 0.01105
Pt1 -0.00572 0.00797 0.00656
Pt2 -0.00366 0.00337 -0.00603
Pb1 -0.00137 -0.00185 -0.00511
Pb2 0.01469 0.01746 0.02127
Pb3 -0.00101 -0.00834 -0.00457
Pb4 0.02514 0.03925 0.01925

F16 moved by -0.00528 -0.01404 0.00000
C1 -0.00349 0.00124 -0.00083
F1 -0.00481 0.00162 0.00260
F2 0.00188 -0.00107 -0.00014
F3 -0.00719 0.00264 0.00233
F4 -0.00023 -0.00225 -0.00136
F5 0.00261 -0.00009 0.00095
F6 0.00040 -0.00050 -0.00132
F7 -0.00081 -0.00130 0.00067
F8 0.00274 0.00269 0.00267
F9 -0.00112 0.00319 -0.00921
F10 -0.00066 -0.00235 0.00230
F11 -0.00463 0.00242 -0.00170
F12 -0.00008 -0.00176 0.00073
F13 -0.00068 -0.00310 0.00143
F14 0.00630 -0.00812 -0.00733
F15 -0.00145 0.00154 -0.00069
F16 0.05095 0.07681 0.06078
F17 0.00233 -0.00151 -0.00115
F18 -0.00983 0.00058 -0.00209
F19 0.00475 0.00052 0.00016
F20 -0.00003 -0.00522 -0.00298
F21 -0.00198 0.00190 -0.00038
F22 0.00023 -0.00262 -0.00040
F23 -0.00008 0.00042 0.00057
F24 -0.00121 -0.00395 0.00759
F25 0.00353 0.00414 -0.00707
F26 -0.00157 0.00285 -0.00200
F27 -0.00013 -0.00150 0.00027
F28 -0.00208 -0.00503 -0.00187
F29 0.00143 0.00430 0.00002
F30 0.00240 0.00173 -0.00159
F31 0.00027 0.00023 -0.00092
F32 -0.00025 -0.00252 0.00169
F33 -0.00325 0.00292 -0.00501
F34 -0.00442 -0.00841 0.00066
F35 0.00068 0.00284 0.00085
F36 0.00075 -0.00855 0.00595
Na1 -0.00089 -0.00291 0.00063
Na2 0.00036 0.00009 0.00033
Na3 0.00118 -0.00130 -0.00024
Na4 0.00151 0.00046 0.00165
Si1 -0.00212 0.00971 0.00262
Mn1 -0.00071 -0.00492 -0.00450
Se1 0.00192 0.01173 -0.00792
Pt1 0.00268 -0.00645 -0.00556
Pt2 0.00429 -0.00379 0.00902
Pb1 -0.00520 -0.00063 0.00154
Pb2 -0.01464 -0.01771 -0.01637
Pb3 0.00340 0.00280 0.00016
Pb4 -0.02303 -0.04159 -0.02554

F16 moved by 0.00423 0.00020 0.01439
C1 -0.00344 -0.00195 0.00393
F1 0.00435 -0.00304 0.00065
F2 -0.00236 0.00288 0.00194
F3 0.00732 -0.00367 -0.00682
F4 -0.00069 0.00247 0.00457
F5 0.00203 0.00037 0.00000
F6 -0.00033 -0.00151 0.00018
F7 -0.00084 -0.00097 -0.00013
F8 -0.00185 -0.00569 0.00389
F9 0.00615 -0.00345 0.01242
F10 0.00400 0.00445 -0.00302
F11 0.00025 -0.00057 0.00074
F12 0.00046 0.00039 -0.00193
F13 -0.00003 0.00741 -0.00548
F14 -0.00393 0.01158 0.00884
F15 -0.00108 0.00291 0.00074
F16 -0.06138 -0.05317 -0.10324
F17 0.00089 0.00013 0.00196
F18 0.00914 -0.00084 -0.00078
F19 -0.00149 0.00411 0.00462
F20 -0.00730 0.01029 0.00501
F21 -0.00215 0.00176 -0.00065
F22 -0.00215 -0.00161 0.00380
F23 0.00029 -0.00095 0.00157
F24 -0.00097 -0.00087 -0.00419
F25 -0.00032 -0.00118 0.00767
F26 0.00010 0.00223 -0.00399
F27 -0.00155 0.00184 -0.00018
F28 -0.00115 -0.00511 0.00007
F29 -0.00243 -0.00438 0.00252
F30 0.00248 0.00312 -0.00428
F31 -0.00112 -0.00165 -0.00114
F32 0.00001 -0.00090 0.00124
F33 0.00279 -0.00136 0.00496
F34 0.00420 0.00655 -0.00312
F35 0.00075 0.00112 0.00289
F36 0.00079 0.00768 -0.00562
Na1 -0.00019 -0.00104 0.00387
Na2 0.00130 0.00199 -0.00417
Na3 0.00006 -0.00005 0.00102
Na4 -0.00108 -0.00287 -0.00119
Si1 0.00956 -0.00242 -0.00794
Mn1 0.00729 0.00570 0.00183
Se1 -0.00574 -0.01569 0.01526
Pt1 -0.00430 0.00312 0.00667
Pt2 -0.00383 0.00341 -0.01200
Pb1 -0.00132 -0.00148 -0.00795
Pb2 0.03493 0.02538 0.06787
Pb3 0.00005 -0.00643 -0.00664
Pb4 0.01386 0.01219 0.01372

F16 moved by -0.00423 -0.00020 -0.01439
C1 0.00235 -0.00688 0.00149
F1 -0.00358 0.00115 0.00243
F2 0.00320 -0.00131 0.00064
F3 -0.00626 0.00158 0.00503
F4 0.00008 -0.00264 -0.00229
F5 0.00077 0.00048 -0.00044
F6 0.00190 0.00012 -0.00276
F7 -0.00338 0.00275 -0.00025
F8 0.00155 0.00581 -0.00456
F9 -0.00187 0.00399 -0.01141
F10 0.00032 -0.00168 0.00248
F11 -0.00492 0.00250 -0.00237
F12 -0.00020 -0.00082 0.00164
F13 -0.00144 -0.00509 0.00335
F14 0.00542 -0.00539 -0.00662
F15 -0.00166 0.00215 -0.00149
F16 0.05963 0.05329 0.10257
F17 0.00243 -0.00146 -0.00174
F18 -0.01414 -0.00281 -0.00192
F19 0.00429 -0.00254 -0.00075
F20 0.00213 -0.00911 -0.00522
F21 -0.00207 0.00370 -0.00046
F22 0.00066 -0.00255 -0.00124
F23 0.00072 -0.00040 0.00045
F24 0.00255 0.00305 0.00655
F25 0.00331 0.00158 -0.01155
F26 -0.00140 0.00198 -0.00065
F27 0.00024 -0.00155 0.00061
F28 -0.00223 -0.00540 -0.00264
F29 0.00230 0.00473 -0.00474
F30 0.00116 0.00403 -0.00270
F31 0.00048 0.00041 -0.00274
F32 -0.00057 0.00032 0.00157
F33 -0.00358 0.00356 -0.00724
F34 -0.00021 -0.00539 0.00494
F35 0.00042 0.00229 0.00031
F36 0.00089 -0.00867 0.00647
Na1 -0.00064 -0.00163 -0.00164
Na2 0.00028 0.00063 0.00186
Na3 0.00177 -0.00160 -0.00052
Na4 0.00207 0.00051 0.00248
Si1 -0.00539 0.01029 0.00360
Mn1 -0.00446 -0.01059 0.00312
Se1 -0.00218 0.00862 -0.01201
Pt1 0.00126 -0.00154 -0.00559
Pt2 0.00437 -0.00380 0.01492
Pb1 -0.00523 -0.00099 0.00433
Pb2 -0.03258 -0.02331 -0.05907
Pb3 0.00232 0.00083 0.00216
Pb4 -0.01091 -0.01301 -0.01839

F17 moved by 0.01500 0.00001 0.00001
C1 -0.00265 -0.00453 0.00381
F1 0.00118 -0.00078 0.00175
F2 0.00662 -0.01514 -0.01395
F3 0.00094 -0.00108 -0.00127
F4 0.05265 0.02251 0.02853
F5 0.00183 0.00048 -0.00005
F6 0.00288 0.00013 -0.00159
F7 -0.00118 0.00067 -0.00064
F8 -0.00072 -0.00075 0.00001
F9 0.00357 -0.00030 0.00065
F10 0.00217 0.00122 -0.00028
F11 -0.00283 0.00125 -0.00098
F12 0.00029 -0.00032 -0.00126
F13 0.00197 0.00080 0.00260
F14 -0.00152 0.00120 0.00183
F15 0.00485 -0.00042 -0.00734
F16 -0.00015 -0.00008 0.00120
F17 -0.31594 0.04195 0.02794
F18 -0.00232 -0.00195 -0.00145
F19 0.00094 0.00097 0.00225
F20 0.00581 -0.00191 -0.00194
F21 0.00388 -0.00615 0.00301
F22 0.02497 -0.03725 0.01970
F23 0.00013 -0.00025 0.00111
F24 0.00124 0.00071 0.00170
F25 0.00167 0.00037 -0.00210
F26 -0.00054 0.00250 -0.00282
F27 0.02482 0.01563 -0.02826
F28 0.00148 0.00303 -0.00369
F29 0.00036 -0.00288 -0.00104
F30 0.00219 0.00376 -0.00403
F31 0.00029 -0.00134 -0.00234
F32 0.00008 -0.00017 0.00115
F33 -0.00023 0.00148 -0.00065
F34 0.00400 0.00156 0.00032
F35 0.00058 0.00407 0.00231
F36 0.00127 -0.00124 -0.00044
Na1 0.00122 -0.00144 0.00077
Na2 0.00076 0.00381 -0.00191
Na3 0.00195 -0.00349 -0.00003
Na4 0.01584 0.00112 -0.00017
Si1 0.16612 -0.02188 -0.03422
Mn1 -0.00172 0.00490 0.00215
Se1 -0.00852 -0.00254 0.00032
Pt1 -0.00148 0.00049 0.00095
Pt2 -0.00105 -0.00522 -0.00012
Pb1 -0.00965 -0.00558 -0.00527
Pb2 -0.00344 0.00282 0.00381
Pb3 0.01341 -0.00209 0.01131
Pb4 0.00196 0.00157 -0.00136

F17 moved by -0.01500 -0.00001 -0.00001
C1 0.00156 -0.00434 0.00170
F1 -0.00042 -0.00109 0.00134
F2 -0.00588 0.01668 0.01652
F3 0.00018 -0.00101 -0.00048
F4 -0.05152 -0.02187 -0.02530
F5 0.00096 0.00037 -0.00041
F6 -0.00131 -0.00152 -0.00100
F7 -0.00302 0.00109 0.00027
F8 0.00041 0.00096 -0.00074
F9 0.00069 0.00089 0.00024
F10 0.00214 0.00155 -0.00028
F11 -0.00188 0.00072 -0.00067
F12 -0.00005 -0.00010 0.00092
F13 -0.00350 0.00147 -0.00475
F14 0.00295 0.00491 0.00040
F15 -0.00767 0.00555 0.00678
F16 0.00044 0.00111 0.00262
F17 0.30116 -0.03867 -0.02305
F18 -0.00253 -0.00171 -0.00132
F19 0.00186 0.00061 0.00159
F20 -0.01092 0.00293 0.00165
F21 -0.00820 0.01178 -0.00420
F22 -0.02610 0.03227 -0.01676
F23 0.00087 -0.00108 0.00090
F24 0.00032 0.00139 0.00072
F25 0.00133 0.00009 -0.00169
F26 -0.00075 0.00171 -0.00183
F27 -0.02574 -0.01500 0.02800
F28 -0.00488 -0.01365 0.00115
F29 -0.00045 0.00328 -0.00122
F30 0.00145 0.00341 -0.00298
F31 -0.00092 0.00010 -0.00155
F32 -0.00064 -0.00040 0.00165
F33 -0.00062 0.00075 -0.00163
F34 0.00004 -0.00036 0.00154
F35 0.00058 -0.00068 0.00088
F36 0.00042 0.00027 0.00120
Na1 -0.00198 -0.00128 0.00139
Na2 0.00081 -0.00120 -0.00039
Na3 -0.00010 0.00186 0.00050
Na4 -0.01721 -0.00380 0.00146
Si1 -0.14344 0.02515 0.02458
Mn1 0.00452 -0.00983 0.00267
Se1 0.00057 -0.00455 0.00300
Pt1 -0.00162 0.00109 0.00017
Pt2 0.00169 0.00484 0.00310
Pb1 0.00311 0.00304 0.00163
Pb2 0.00293 -0.00351 -0.00031
Pb3 -0.01122 -0.00343 -0.01570
Pb4 0.00159 -0.00057 -0.00230

F17 moved by 0.00528 0.01404 0.00000
C1 -0.00055 -0.00328 0.00246
F1 0.00078 -0.00025 0.00211
F2 -0.01467 0.00856 0.01587
F3 0.00029 -0.00058 -0.00020
F4 0.04051 0.00651 0.01961
F5 0.00143 0.00022 -0.00007
F6 0.00184 0.00022 -0.00144
F7 -0.00203 0.00068 -0.00019
F8 -0.00015 0.00102 -0.00060
F9 0.00169 0.00072 0.00048
F10 0.00172 0.00106 -0.00023
F11 -0.00297 0.00231 -0.00131
F12 0.00023 -0.00036 0.00031
F13 0.00140 -0.00039 0.00177
F14 -0.00081 0.00207 0.00204
F15 -0.00096 0.00129 -0.00048
F16 0.00029 0.00105 0.00236
F17 -0.06922 -0.07439 0.01464
F18 -0.00229 -0.00158 -0.00124
F19 0.00134 0.00125 0.00235
F20 -0.00137 -0.00316 -0.00027
F21 -0.00436 0.00358 -0.00157
F22 -0.02642 0.00991 -0.00999
F23 0.00050 -0.00022 0.00045
F24 0.00085 0.00120 0.00082
F25 0.00167 0.00062 -0.00248
F26 -0.00063 0.00277 -0.00296
F27 0.02580 0.00495 -0.02561
F28 0.00284 0.00238 -0.00453
F29 -0.00032 0.00183 -0.00116
F30 0.00171 0.00331 -0.00315
F31 -0.00029 -0.00013 -0.00210
F32 -0.00033 -0.00086 0.00142
F33 -0.00021 0.00188 -0.00118
F34 0.00211 0.00001 0.00097
F35 0.00087 0.00513 0.00243
F36 0.00112 -0.00076 0.00056
Na1 -0.00074 -0.00269 -0.00047
Na2 0.00098 -0.00029 -0.00052
Na3 0.00061 -0.00398 0.00103
Na4 0.00967 0.00214 0.00092
Si1 0.03266 0.04484 -0.00657
Mn1 0.00121 -0.00526 0.00327
Se1 -0.00524 -0.00081 -0.00020
Pt1 -0.00156 -0.00084 0.00047
Pt2 -0.00008 -0.00676 0.00105
Pb1 -0.00610 -0.00570 -0.00453
Pb2 0.00106 -0.00200 0.00052
Pb3 0.00433 0.00340 -0.00310
Pb4 0.00180 -0.00040 -0.00176

F17 moved by -0.00528 -0.01404 0.00000
C1 -0.00052 -0.00561 0.00305
F1 -0.00003 -0.00163 0.00098
F2 0.01567 -0.00686 -0.01333
F3 0.00084 -0.00152 -0.00155
F4 -0.04033 -0.00678 -0.01697
F5 0.00135 0.00063 -0.00039
F6 -0.00027 -0.00161 -0.00115
F7 -0.00219 0.00109 -0.00018
F8 -0.00018 -0.00081 -0.00012
F9 0.00256 -0.00013 0.00041
F10 0.00259 0.00171 -0.00032
F11 -0.00172 -0.00036 -0.00033
F12 0.00002 -0.00006 -0.00060
F13 -0.00293 0.00267 -0.00389
F14 0.00230 0.00408 0.00019
F15 -0.00178 0.00378 -0.00025
F16 0.00001 -0.00001 0.00147
F17 0.07222 0.07315 -0.01421
F18 -0.00256 -0.00208 -0.00152
F19 0.00146 0.00032 0.00149
F20 -0.00378 0.00420 0.00001
F21 0.00013 0.00187 0.00046
F22 0.02516 -0.01386 0.01259
F23 0.00051 -0.00112 0.00156
F24 0.00071 0.00090 0.00161
F25 0.00133 -0.00017 -0.00131
F26 -0.00066 0.00144 -0.00170
F27 -0.02668 -0.00475 0.02549
F28 -0.00640 -0.01310 0.00208
F29 0.00024 -0.00145 -0.00110
F30 0.00193 0.00387 -0.00386
F31 -0.00035 -0.00112 -0.00180
F32 -0.00022 0.00030 0.00138
F33 -0.00065 0.00034 -0.00111
F34 0.00193 0.00118 0.00090
F35 0.00030 -0.00172 0.00076
F36 0.00058 -0.00019 0.00026
Na1 -0.00002 -0.00001 0.00264
Na2 0.00059 0.00288 -0.00176
Na3 0.00121 0.00234 -0.00054
Na4 -0.00903 -0.00436 0.00039
Si1 -0.02912 -0.03711 0.00231
Mn1 0.00162 0.00038 0.00154
Se1 -0.00271 -0.00628 0.00344
Pt1 -0.00154 0.00244 0.00065
Pt2 0.00072 0.00640 0.00195
Pb1 -0.00045 0.00324 0.00094
Pb2 -0.00156 0.00130 0.00295
Pb3 -0.00204 -0.00895 -0.00157
Pb4 0.00176 0.00138 -0.00192

F17 moved by 0.00423 0.00020 0.01439
C1 0.00028 -0.00461 -0.00245
F1 0.00057 -0.00021 0.00245
F2 -0.01933 0.02196 0.01517
F3 -0.00006 -0.00037 0.00064
F4 0.03699 0.01272 0.00649
F5 0.00227 0.00051 0.00122
F6 0.00131 -0.00064 -0.00289
F7 -0.00340 0.00112 0.00089
F8 0.00014 -0.00013 -0.00042
F9 0.00227 0.00016 -0.00027
F10 0.00273 0.00162 0.00093
F11 -0.00274 0.00168 -0.00137
F12 0.00027 0.00063 0.00609
F13 0.00387 -0.00096 0.00460
F14 0.00321 0.00756 0.00153
F15 -0.00486 0.00363 -0.00223
F16 0.00054 0.00146 0.00344
F17 -0.06061 0.01512 -0.09525
F18 -0.00227 -0.00152 -0.00088
F19 0.00157 0.00124 0.00256
F20 -0.00355 0.00088 -0.00364
F21 0.00232 -0.00265 0.00063
F22 0.02215 -0.02696 0.00203
F23 0.00082 -0.00247 0.00230
F24 0.00088 0.00086 0.00225
F25 0.00164 0.00016 -0.00247
F26 -0.00066 0.00116 -0.00092
F27 -0.02820 -0.01262 0.01263
F28 -0.00256 -0.00631 -0.00287
F29 -0.00012 0.00004 -0.00146
F30 0.00117 0.00294 -0.00124
F31 -0.00006 -0.00064 -0.00363
F32 -0.00035 -0.00017 0.00209
F33 -0.00017 0.00157 -0.00237
F34 0.00124 0.00021 0.00221
F35 0.00037 0.00170 0.00086
F36 0.00156 0.00106 0.00962
Na1 -0.00147 -0.00358 -0.00088
Na2 0.00066 0.00267 -0.00072
Na3 0.00139 0.00165 0.00036
Na4 0.00405 0.00000 0.00316
Si1 0.04210 -0.00190 0.04148
Mn1 0.00009 0.00093 0.00384
Se1 -0.00729 -0.00067 -0.01170
Pt1 -0.00189 0.00141 -0.00281
Pt2 0.00024 -0.00030 0.00382
Pb1 -0.00576 -0.00583 -0.00121
Pb2 0.00264 -0.00287 0.00017
Pb3 0.00412 -0.00950 0.01274
Pb4 0.00188 -0.00151 -0.00451

F17 moved by -0.00423 -0.00020 -0.01439
C1 -0.00133 -0.00429 0.00794
F1 0.00017 -0.00167 0.00063
F2 0.02043 -0.02055 -0.01251
F3 0.00118 -0.00172 -0.00238
F4 -0.03691 -0.01268 -0.00436
F5 0.00051 0.00034 -0.00169
F6 0.00024 -0.00076 0.00031
F7 -0.00085 0.00065 -0.00125
F8 -0.00046 0.00033 -0.00030
F9 0.00198 0.00043 0.00117
F10 0.00159 0.00118 -0.00147
F11 -0.00196 0.00027 -0.00028
F12 -0.00002 -0.00103 -0.00626
F13 -0.00543 0.00318 -0.00671
F14 -0.00167 -0.00135 0.00065
F15 0.00209 0.00144 0.00143
F16 -0.00024 -0.00042 0.00042
F17 0.06332 -0.01637 0.09397
F18 -0.00258 -0.00214 -0.00189
F19 0.00123 0.00033 0.00127
F20 -0.00162 0.00018 0.00338
F21 -0.00661 0.00819 -0.00173
F22 -0.02342 0.02249 0.00026
F23 0.00019 0.00110 -0.00029
F24 0.00068 0.00125 0.00021
F25 0.00136 0.00031 -0.00135
F26 -0.00064 0.00304 -0.00372
F27 0.02708 0.01298 -0.01200
F28 -0.00081 -0.00419 0.00026
F29 0.00004 0.00034 -0.00079
F30 0.00246 0.00423 -0.00576
F31 -0.00057 -0.00060 -0.00026
F32 -0.00021 -0.00039 0.00071
F33 -0.00067 0.00066 0.00009
F34 0.00278 0.00097 -0.00032
F35 0.00079 0.00172 0.00233
F36 0.00013 -0.00194 -0.00862
Na1 0.00070 0.00088 0.00302
Na2 0.00092 -0.00008 -0.00155
Na3 0.00043 -0.00326 0.00010
Na4 -0.00311 -0.00232 -0.00177
Si1 -0.03837 0.00986 -0.04602
Mn1 0.00273 -0.00582 0.00094
Se1 -0.00065 -0.00642 0.01477
Pt1 -0.00122 0.00021 0.00392
Pt2 0.00040 -0.00013 -0.00084
Pb1 -0.00075 0.00338 -0.00233
Pb2 -0.00313 0.00217 0.00325
Pb3 -0.00187 0.00380 -0.01544
Pb4 0.00166 0.00245 0.00084

F18 moved by 0.01500 0.00001 0.00001
C1 -0.00142 -0.00912 0.00580
F1 -0.00501 -0.00187 0.00197
F2 0.00082 0.00107 0.00184
F3 0.00916 -0.00067 -0.00334
F4 0.00037 0.00052 0.00147
F5 0.00112 0.00085 -0.00083
F6 0.00033 -0.00101 -0.00037
F7 -0.00201 0.00152 -0.00046
F8 0.00030 0.00000 -0.00028
F9 0.00249 0.00009 0.00069
F10 0.00212 -0.00002 0.00046
F11 -0.00160 0.00064 0.00022
F12 0.00021 -0.00070 -0.00051
F13 -0.00067 0.00077 -0.00097
F14 0.00326 -0.00042 -0.00279
F15 -0.00214 0.00319 -0.00051
F16 0.02143 0.00062 0.00808
F17 0.00176 -0.00057 0.00024
F18 -0.28187 -0.09662 -0.05891
F19 0.03063 0.02226 0.01480
F20 -0.00263 0.00070 0.00005
F21 -0.00207 0.00254 -0.00029
F22 -0.00076 -0.00218 0.00159
F23 0.00046 -0.00239 0.00265
F24 0.00071 0.00022 0.00270
F25 0.00300 0.00027 -0.00370
F26 -0.00375 0.00221 -0.00448
F27 -0.00063 0.00047 0.00020
F28 -0.00158 -0.00536 -0.00128
F29 0.00042 -0.00004 -0.00041
F30 0.00250 0.00761 -0.00492
F31 -0.00034 -0.00061 -0.00079
F32 0.00007 0.00150 0.00098
F33 -0.00030 0.00098 -0.00183
F34 0.00220 0.00050 0.00102
F35 0.00075 0.00158 0.00157
F36 0.00031 -0.00138 0.00059
Na1 0.00193 -0.00301 -0.00256
Na2 0.00169 0.00160 -0.00176
Na3 0.00086 -0.00095 0.00110
Na4 0.00053 -0.00127 0.00047
Si1 0.00188 0.00320 -0.00309
Mn1 0.00104 -0.00176 -0.00044
Se1 -0.00359 -0.00186 0.00130
Pt1 0.23302 0.08129 0.04566
Pt2 -0.00149 0.00040 0.00217
Pb1 -0.00347 -0.00505 -0.00652
Pb2 -0.00399 -0.00070 0.00001
Pb3 0.00166 -0.00189 -0.00167
Pb4 -0.00775 0.00308 0.00509

F18 moved by -0.01500 -0.00001 -0.00001
C1 0.00040 0.00029 -0.00036
F1 0.00600 0.00012 0.00116
F2 0.00004 0.00051 0.00076
F3 -0.00834 -0.00146 0.00169
F4 -0.00099 -0.00073 0.00078
F5 0.00166 -0.00001 0.00037
F6 0.00124 -0.00037 -0.00223
F7 -0.00223 0.00025 0.00010
F8 -0.00063 0.00021 -0.00045
F9 0.00177 0.00050 0.00021
F10 0.00216 0.00276 -0.00098
F11 -0.00311 0.00132 -0.00188
F12 0.00004 0.00027 0.00023
F13 -0.00081 0.00147 -0.00111
F14 -0.00180 0.00649 0.00494
F15 -0.00059 0.00186 -0.00025
F16 -0.02027 0.00047 -0.00393
F17 0.00156 -0.00078 -0.00003
F18 0.29464 0.10274 0.06169
F19 -0.02858 -0.02145 -0.01139
F20 -0.00246 0.00034 -0.00033
F21 -0.00215 0.00292 -0.00081
F22 -0.00070 -0.00199 0.00096
F23 0.00067 0.00110 -0.00061
F24 0.00083 0.00188 -0.00026
F25 0.00000 0.00020 -0.00015
F26 0.00266 0.00210 -0.00009
F27 -0.00067 -0.00020 0.00023
F28 -0.00182 -0.00515 -0.00130
F29 -0.00051 0.00042 -0.00186
F30 0.00108 -0.00047 -0.00205
F31 -0.00029 -0.00063 -0.00311
F32 -0.00063 -0.00210 0.00183
F33 -0.00054 0.00126 -0.00048
F34 0.00184 0.00069 0.00085
F35 0.00042 0.00185 0.00163
F36 0.00139 0.00042 0.00028
Na1 -0.00262 0.00033 0.00476
Na2 -0.00013 0.00101 -0.00055
Na3 0.00095 -0.00070 -0.00061
Na4 0.00048 -0.00105 0.00084
Si1 0.00220 0.00473 -0.00122
Mn1 0.00179 -0.00313 0.00528
Se1 -0.00437 -0.00513 0.00188
Pt1 -0.25464 -0.08863 -0.05007
Pt2 0.00213 -0.00084 0.00086
Pb1 -0.00313 0.00264 0.00303
Pb2 0.00346 0.00000 0.00346
Pb3 0.00072 -0.00367 -0.00278
Pb4 0.01188 -0.00245 -0.00893

F18 moved by 0.00528 0.01404 0.00000
C1 -0.00482 -0.01274 0.01016
F1 0.00122 -0.00126 0.00058
F2 0.00118 0.00161 0.00250
F3 -0.00390 -0.00507 -0.00274
F4 0.00021 0.00092 0.00193
F5 0.00130 0.00160 -0.00147
F6 0.00068 -0.00093 -0.00072
F7 -0.00093 0.00141 -0.00114
F8 -0.00024 -0.00044 -0.00034
F9 0.00264 -0.00002 0.00072
F10 0.00298 0.00312 -0.00095
F11 -0.00192 0.00042 -0.00009
F12 -0.00047 0.00101 0.00033
F13 -0.00174 0.00239 -0.00122
F14 0.00145 0.00642 0.00307
F15 -0.00205 0.00338 -0.00061
F16 0.01164 -0.00340 0.00385
F17 0.00159 -0.00035 0.00048
F18 -0.19151 -0.13844 -0.05975
F19 0.02497 -0.00055 0.01179
F20 -0.00246 0.00090 0.00017
F21 -0.00214 0.00292 -0.00049
F22 -0.00083 -0.00188 0.00162
F23 -0.00661 -0.00629 0.00061
F24 0.00025 0.00133 -0.00066
F25 0.00270 -0.00134 -0.00145
F26 0.00217 0.00202 -0.00057
F27 -0.00058 0.00074 0.00034
F28 -0.00162 -0.00555 -0.00128
F29 0.00043 -0.00113 -0.00039
F30 0.00619 0.01425 -0.00682
F31 -0.00053 -0.00089 -0.00176
F32 0.00058 0.00331 0.00034
F33 -0.00071 0.00078 -0.00033
F34 0.00280 0.00133 0.00126
F35 0.00064 0.00130 0.00179
F36 0.00071 0.00106 -0.00068
Na1 -0.00021 0.00063 0.00136
Na2 0.00145 0.00211 -0.00087
Na3 0.00089 -0.00077 0.00073
Na4 0.00051 -0.00149 0.00038
Si1 0.00166 0.00188 -0.00402
Mn1 0.00182 -0.00082 0.00266
Se1 -0.00405 -0.00841 0.00248
Pt1 0.17163 0.12632 0.04324
Pt2 -0.00060 0.00100 0.00036
Pb1 -0.00199 -0.00445 -0.00586
Pb2 -0.00190 0.00029 -0.00018
Pb3 0.00064 -0.00476 -0.00206
Pb4 -0.01309 0.01675 0.00369

F18 moved by -0.00528 -0.01404 0.00000
C1 0.00369 0.00378 -0.00452
F1 -0.00047 -0.00062 0.00250
F2 -0.00029 -0.00003 0.00012
F3 0.00529 0.00299 0.00097
F4 -0.00082 -0.00112 0.00033
F5 0.00148 -0.00073 0.00098
F6 0.00090 -0.00046 -0.00187
F7 -0.00327 0.00036 0.00075
F8 -0.00009 0.00064 -0.00038
F9 0.00161 0.00061 0.00018
F10 0.00132 -0.00033 0.00040
F11 -0.00278 0.00153 -0.00156
F12 0.00071 -0.00141 -0.00060
F13 0.00023 -0.00013 -0.00085
F14 0.00002 -0.00024 -0.00083
F15 -0.00068 0.00168 -0.00015
F16 -0.01126 0.00434 0.00002
F17 0.00173 -0.00099 -0.00026
F18 0.19750 0.13811 0.06036
F19 -0.02294 0.00212 -0.00826
F20 -0.00262 0.00014 -0.00044
F21 -0.00208 0.00254 -0.00061
F22 -0.00063 -0.00228 0.00094
F23 0.00777 0.00498 0.00141
F24 0.00131 0.00077 0.00309
F25 0.00029 0.00180 -0.00236
F26 -0.00363 0.00211 -0.00411
F27 -0.00071 -0.00046 0.00010
F28 -0.00177 -0.00496 -0.00131
F29 -0.00051 0.00149 -0.00187
F30 -0.00240 -0.00660 -0.00021
F31 -0.00010 -0.00035 -0.00214
F32 -0.00112 -0.00383 0.00244
F33 -0.00014 0.00145 -0.00196
F34 0.00125 -0.00014 0.00062
F35 0.00053 0.00213 0.00140
F36 0.00099 -0.00198 0.00152
Na1 -0.00056 -0.00327 0.00095
Na2 0.00012 0.00051 -0.00143
Na3 0.00093 -0.00088 -0.00025
Na4 0.00050 -0.00083 0.00093
Si1 0.00241 0.00602 -0.00032
Mn1 0.00101 -0.00406 0.00217
Se1 -0.00390 0.00130 0.00072
Pt1 -0.18567 -0.12830 -0.04531
Pt2 0.00124 -0.00142 0.00263
Pb1 -0.00458 0.00200 0.00232
Pb2 0.00135 -0.00095 0.00367
Pb3 0.00173 -0.00085 -0.00239
Pb4 0.01714 -0.01598 -0.00753

F18 moved by 0.00423 0.00020 0.01439
C1 -0.00113 -0.00644 0.00767
F1 0.00448 -0.00013 0.00125
F2 0.00121 0.00185 0.00254
F3 -0.00963 -0.00516 -0.00455
F4 0.00012 0.00057 0.00191
F5 0.00084 0.00033 -0.00125
F6 0.00048 -0.00109 -0.00027
F7 -0.00172 0.00103 -0.00080
F8 -0.00001 -0.00018 -0.00023
F9 0.00250 0.00010 0.00113
F10 0.00276 0.00216 -0.00082
F11 -0.00186 0.00073 0.00002
F12 0.00003 0.00008 -0.00048
F13 -0.00159 0.00228 -0.00149
F14 0.00165 0.00340 0.00120
F15 -0.00175 0.00291 -0.00028
F16 0.01235 -0.00109 0.00238
F17 0.00162 -0.00047 0.00068
F18 -0.14004 -0.07021 -0.08813
F19 0.02165 0.01213 -0.00686
F20 -0.00249 0.00085 0.00032
F21 -0.00197 0.00221 -0.00028
F22 -0.00072 -0.00221 0.00207
F23 0.00538 0.00161 0.00167
F24 0.00232 -0.00101 0.00152
F25 0.00089 0.00032 -0.00026
F26 -0.00666 0.00144 -0.00600
F27 -0.00061 0.00046 0.00043
F28 -0.00166 -0.00535 -0.00104
F29 0.00114 -0.00105 0.00027
F30 0.00291 0.00643 -0.00643
F31 -0.00033 -0.00066 -0.00069
F32 -0.00002 0.00094 0.00073
F33 -0.00106 0.00081 0.00096
F34 0.00240 0.00112 0.00082
F35 0.00065 0.00165 0.00192
F36 0.00067 0.00037 -0.00059
Na1 -0.00146 0.00212 0.00997
Na2 0.00063 0.00146 -0.00280
Na3 0.00129 -0.00034 0.00011
Na4 0.00056 -0.00126 0.00015
Si1 0.00168 0.00255 -0.00462
Mn1 0.00050 -0.00022 -0.00078
Se1 -0.00406 -0.00559 0.00368
Pt1 0.11892 0.05120 0.08914
Pt2 -0.00019 0.00046 -0.00205
Pb1 -0.00303 -0.00353 -0.00559
Pb2 -0.00202 -0.00103 -0.00006
Pb3 0.00095 -0.00308 -0.00243
Pb4 -0.00658 0.00677 0.00624

F18 moved by -0.00423 -0.00020 -0.01439
C1 0.00005 -0.00244 -0.00214
F1 -0.00388 -0.00188 0.00176
F2 -0.00032 -0.00025 0.00009
F3 0.01080 0.00316 0.00277
F4 -0.00074 -0.00076 0.00036
F5 0.00195 0.00053 0.00077
F6 0.00109 -0.00030 -0.00230
F7 -0.00250 0.00074 0.00042
F8 -0.00031 0.00038 -0.00049
F9 0.00176 0.00049 -0.00023
F10 0.00156 0.00064 0.00026
F11 -0.00284 0.00121 -0.00166
F12 0.00022 -0.00049 0.00020
F13 0.00008 0.00000 -0.00060
F14 -0.00017 0.00280 0.00106
F15 -0.00099 0.00215 -0.00047
F16 -0.01178 0.00211 0.00142
F17 0.00170 -0.00087 -0.00045
F18 0.14045 0.06845 0.08465
F19 -0.01926 -0.01082 0.01093
F20 -0.00260 0.00019 -0.00059
F21 -0.00224 0.00323 -0.00082
F22 -0.00074 -0.00195 0.00049
F23 -0.00466 -0.00298 0.00026
F24 -0.00072 0.00305 0.00093
F25 0.00213 0.00013 -0.00353
F26 0.00542 0.00273 0.00133
F27 -0.00068 -0.00017 0.00001
F28 -0.00173 -0.00516 -0.00154
F29 -0.00120 0.00139 -0.00250
F30 0.00072 0.00073 -0.00062
F31 -0.00030 -0.00058 -0.00319
F32 -0.00053 -0.00149 0.00207
F33 0.00019 0.00142 -0.00321
F34 0.00165 0.00009 0.00105
F35 0.00052 0.00178 0.00128
F36 0.00103 -0.00129 0.00142
Na1 0.00052 -0.00433 -0.00692
Na2 0.00095 0.00116 0.00051
Na3 0.00054 -0.00130 0.00037
Na4 0.00045 -0.00106 0.00115
Si1 0.00238 0.00534 0.00025
Mn1 0.00230 -0.00460 0.00556
Se1 -0.00391 -0.00152 -0.00043
Pt1 -0.12663 -0.05172 -0.08832
Pt2 0.00083 -0.00088 0.00498
Pb1 -0.00350 0.00108 0.00199
Pb2 0.00146 0.00035 0.00354
Pb3 0.00140 -0.00254 -0.00204
Pb4 0.01011 -0.00570 -0.00983

F19 moved by 0.01500 0.00001 0.00001
C1 -0.00233 -0.00656 0.00492
F1 0.01006 -0.00017 0.00233
F2 0.00043 0.00127 0.00178
F3 -0.00499 -0.00046 0.00203
F4 -0.00132 -0.00080 0.00082
F5 0.00148 0.00079 -0.00055
F6 0.00145 -0.00038 -0.00202
F7 -0.00139 0.00086 -0.00059
F8 -0.00051 -0.00027 -0.00038
F9 0.00261 0.00009 0.00085
F10 0.00310 0.00263 -0.00089
F11 -0.00345 0.00093 -0.00076
F12 -0.00037 0.00100 0.00023
F13 -0.00146 0.00238 -0.00141
F14 0.00422 0.00902 0.00438
F15 -0.00123 0.00272 -0.00033
F16 0.00553 -0.00502 -0.00255
F17 0.00120 -0.00056 0.00042
F18 0.02746 0.01302 0.01127
F19 -0.25090 -0.08887 -0.04734
F20 -0.00232 0.00072 -0.00003
F21 -0.00208 0.00286 -0.00066
F22 -0.00088 -0.00189 0.00132
F23 -0.00257 0.00051 -0.00226
F24 0.00067 0.00096 -0.00380
F25 0.00515 -0.00330 0.00305
F26 0.00170 0.00045 -0.00001
F27 -0.00068 0.00016 0.00038
F28 -0.00177 -0.00550 -0.00119
F29 0.00012 -0.00095 -0.00073
F30 0.00253 0.00484 -0.00466
F31 -0.00057 -0.00098 -0.00303
F32 -0.00002 0.00055 0.00106
F33 -0.00102 0.00109 0.00125
F34 0.00270 0.00157 0.00085
F35 0.00032 0.00180 0.00197
F36 0.00087 0.00317 -0.00125
Na1 -0.00015 -0.00282 -0.00238
Na2 0.00049 0.00156 0.00031
Na3 0.00135 -0.00065 -0.00085
Na4 0.00037 -0.00118 0.00055
Si1 0.00226 0.00341 -0.00266
Mn1 0.00141 -0.00111 0.00435
Se1 -0.00402 -0.00831 0.00386
Pt1 0.19038 0.06787 0.03868
Pt2 0.00128 0.00072 -0.00360
Pb1 0.00285 -0.00309 -0.00491
Pb2 0.00128 0.00014 0.00154
Pb3 0.00035 -0.00583 -0.00333
Pb4 0.01044 0.01186 0.00399

F19 moved by -0.01500 -0.00001 -0.00001
C1 0.00123 -0.00242 0.00063
F1 -0.00912 -0.00162 0.00067
F2 0.00045 0.00032 0.00085
F3 0.00595 -0.00168 -0.00374
F4 0.00075 0.00065 0.00147
F5 0.00130 0.00008 0.00008
F6 0.00010 -0.00104 -0.00049
F7 -0.00283 0.00092 0.00021
F8 0.00020 0.00048 -0.00035
F9 0.00167 0.00049 0.00004
F10 0.00123 0.00014 0.00035
F11 -0.00123 0.00098 -0.00080
F12 0.00063 -0.00142 -0.00050
F13 -0.00004 -0.00013 -0.00066
F14 -0.00278 -0.00304 -0.00225
F15 -0.00159 0.00239 -0.00044
F16 -0.00520 0.00612 0.00647
F17 0.00213 -0.00078 -0.00020
F18 -0.03176 -0.01591 -0.01357
F19 0.24150 0.08220 0.04609
F20 -0.00277 0.00033 -0.00024
F21 -0.00213 0.00258 -0.00043
F22 -0.00058 -0.00227 0.00124
F23 0.00340 -0.00194 0.00419
F24 0.00092 0.00113 0.00636
F25 -0.00221 0.00388 -0.00700
F26 -0.00312 0.00372 -0.00465
F27 -0.00062 0.00012 0.00006
F28 -0.00162 -0.00501 -0.00140
F29 -0.00019 0.00132 -0.00151
F30 0.00112 0.00237 -0.00238
F31 -0.00007 -0.00027 -0.00079
F32 -0.00052 -0.00107 0.00174
F33 0.00018 0.00113 -0.00356
F34 0.00134 -0.00038 0.00103
F35 0.00086 0.00162 0.00123
F36 0.00083 -0.00420 0.00213
Na1 -0.00057 0.00010 0.00450
Na2 0.00111 0.00106 -0.00260
Na3 0.00048 -0.00099 0.00134
Na4 0.00064 -0.00115 0.00074
Si1 0.00179 0.00446 -0.00172
Mn1 0.00140 -0.00375 0.00034
Se1 -0.00398 0.00128 -0.00071
Pt1 -0.17913 -0.05839 -0.03295
Pt2 -0.00075 -0.00111 0.00660
Pb1 -0.00939 0.00048 0.00107
Pb2 -0.00184 -0.00081 0.00192
Pb3 0.00205 0.00026 -0.00108
Pb4 -0.00924 -0.01103 -0.00735

F19 moved by 0.00528 0.01404 0.00000
C1 -0.00175 -0.00992 0.00489
F1 0.00031 -0.00526 -0.00093
F2 0.00040 0.00171 0.00209
F3 -0.00139 -0.00061 -0.00023
F4 0.00129 0.00213 0.00290
F5 0.00146 0.00125 -0.00058
F6 0.00022 -0.00196 0.00170
F7 -0.00213 0.00173 -0.00035
F8 -0.00097 -0.00077 0.00010
F9 0.00252 0.00010 0.00090
F10 0.00415 0.00283 -0.00104
F11 -0.00238 -0.00028 -0.00258
F12 -0.00016 0.00096 0.00009
F13 -0.00126 0.00248 -0.00136
F14 0.00676 0.00838 0.00379
F15 -0.00411 0.00417 -0.00098
F16 0.00061 -0.00060 0.00399
F17 0.00167 -0.00023 0.00061
F18 0.02880 -0.00584 0.00843
F19 -0.17022 -0.11014 -0.04532
F20 -0.00267 0.00147 0.00048
F21 -0.00215 0.00251 -0.00030
F22 -0.00084 -0.00111 0.00136
F23 0.00157 0.00016 0.00085
F24 0.00072 0.00066 -0.00044
F25 0.00039 -0.00085 -0.00195
F26 -0.00538 -0.00422 -0.00173
F27 -0.00063 0.00034 0.00070
F28 -0.00171 -0.00515 -0.00129
F29 0.00001 -0.00139 -0.00037
F30 0.00254 0.00520 -0.00502
F31 -0.00131 -0.00168 -0.00157
F32 0.00022 0.00212 0.00124
F33 -0.00051 0.00096 -0.00007
F34 0.00294 0.00212 0.00091
F35 0.00086 0.00093 0.00194
F36 0.00073 0.00109 -0.00076
Na1 -0.00019 -0.00299 -0.00215
Na2 0.00064 0.00165 0.00036
Na3 0.00112 -0.00019 -0.00075
Na4 0.00057 -0.00180 0.00018
Si1 0.00186 0.00111 -0.00465
Mn1 0.00301 0.00028 0.00088
Se1 -0.00554 -0.00824 0.00300
Pt1 0.13871 0.10833 0.03651
Pt2 0.00035 0.00099 0.00089
Pb1 0.00006 0.00067 -0.00600
Pb2 0.00031 -0.00148 -0.00146
Pb3 0.00048 -0.00646 -0.00227
Pb4 0.00002 0.01507 0.00537

F19 moved by -0.00528 -0.01404 0.00000
C1 0.00065 0.00104 0.00064
F1 0.00022 0.00329 0.00395
F2 0.00048 -0.00013 0.00053
F3 0.00246 -0.00150 -0.00155
F4 -0.00189 -0.00232 -0.00063
F5 0.00133 -0.00040 0.00011
F6 0.00135 0.00057 -0.00429
F7 -0.00209 0.00003 -0.00003
F8 0.00066 0.00098 -0.00083
F9 0.00175 0.00049 0.00000
F10 0.00013 -0.00008 0.00052
F11 -0.00233 0.00222 0.00095
F12 0.00040 -0.00137 -0.00036
F13 -0.00024 -0.00022 -0.00071
F14 -0.00549 -0.00246 -0.00174
F15 0.00135 0.00090 0.00022
F16 -0.00027 0.00162 -0.00015
F17 0.00165 -0.00111 -0.00039
F18 -0.03294 0.00203 -0.01092
F19 0.16284 0.10773 0.04580
F20 -0.00241 -0.00044 -0.00076
F21 -0.00207 0.00294 -0.00080
F22 -0.00062 -0.00305 0.00119
F23 -0.00051 -0.00151 0.00119
F24 0.00084 0.00143 0.00287
F25 0.00267 0.00127 -0.00182
F26 0.00386 0.00833 -0.00296
F27 -0.00067 -0.00006 -0.00026
F28 -0.00169 -0.00537 -0.00129
F29 -0.00009 0.00175 -0.00188
F30 0.00111 0.00198 -0.00200
F31 0.00068 0.00045 -0.00232
F32 -0.00077 -0.00270 0.00155
F33 -0.00034 0.00127 -0.00220
F34 0.00110 -0.00093 0.00096
F35 0.00031 0.00250 0.00126
F36 0.00097 -0.00201 0.00161
Na1 -0.00055 0.00028 0.00429
Na2 0.00095 0.00097 -0.00266
Na3 0.00071 -0.00146 0.00123
Na4 0.00044 -0.00052 0.00113
Si1 0.00220 0.00680 0.00031
Mn1 -0.00021 -0.00516 0.00393
Se1 -0.00239 0.00119 0.00020
Pt1 -0.13146 -0.10199 -0.03203
Pt2 0.00027 -0.00140 0.00203
Pb1 -0.00662 -0.00325 0.00233
Pb2 -0.00084 0.00082 0.00496
Pb3 0.00192 0.00090 -0.00217
Pb4 0.00320 -0.01412 -0.00900

F19 moved by 0.00423 0.00020 0.01439
C1 -0.00130 -0.00659 0.00598
F1 -0.00485 -0.00604 -0.00322
F2 0.00042 0.00157 0.00226
F3 0.00088 -0.00133 -0.00058
F4 0.00239 0.00300 0.00377
F5 0.00107 0.00080 -0.00111
F6 -0.00033 -0.00207 0.00244
F7 -0.00172 0.00103 -0.00070
F8 -0.00160 -0.00051 0.00090
F9 0.00355 -0.00021 0.00150
F10 0.00157 0.00106 -0.00021
F11 -0.00216 -0.00155 0.00489
F12 -0.00014 0.00014 -0.00042
F13 -0.00096 0.00170 -0.00082
F14 0.00520 0.00621 0.00143
F15 -0.00588 0.00492 -0.00137
F16 -0.00094 0.00176 0.00408
F17 0.00184 -0.00031 0.00075
F18 0.01895 0.00775 -0.01063
F19 -0.11620 -0.05543 -0.07319
F20 -0.00274 0.00140 0.00081
F21 -0.00227 0.00260 0.00006
F22 -0.00077 -0.00139 0.00159
F23 -0.00388 0.00102 -0.00326
F24 0.00106 0.00090 0.00075
F25 0.00616 -0.00209 -0.00024
F26 0.00572 0.00449 -0.00051
F27 -0.00055 0.00000 0.00126
F28 -0.00171 -0.00551 -0.00121
F29 -0.00026 -0.00086 -0.00017
F30 0.00239 0.00472 -0.00488
F31 -0.00134 -0.00143 -0.00065
F32 -0.00018 0.00053 0.00082
F33 -0.00052 0.00091 0.00068
F34 0.00224 0.00100 0.00095
F35 0.00097 0.00131 0.00206
F36 0.00081 0.00012 -0.00062
Na1 -0.00031 -0.00255 -0.00176
Na2 0.00126 0.00172 -0.00010
Na3 0.00064 -0.00044 -0.00185
Na4 0.00065 -0.00164 -0.00024
Si1 0.00167 0.00148 -0.00614
Mn1 0.00424 -0.00049 -0.00165
Se1 -0.00329 -0.00467 0.00202
Pt1 0.09472 0.04180 0.07805
Pt2 -0.00281 0.00237 -0.00273
Pb1 -0.00082 -0.00257 -0.00216
Pb2 0.00009 -0.00199 -0.00279
Pb3 0.00130 -0.00485 -0.00087
Pb4 -0.00229 0.00843 0.00706

F19 moved by -0.00423 -0.00020 -0.01439
C1 0.00021 -0.00231 -0.00050
F1 0.00556 0.00406 0.00629
F2 0.00046 0.00001 0.00034
F3 0.00030 -0.00078 -0.00121
F4 -0.00304 -0.00323 -0.00153
F5 0.00172 0.00005 0.00065
F6 0.00190 0.00070 -0.00506
F7 -0.00251 0.00074 0.00033
F8 0.00128 0.00072 -0.00163
F9 0.00070 0.00081 -0.00061
F10 0.00275 0.00173 -0.00035
F11 -0.00252 0.00359 -0.00676
F12 0.00038 -0.00055 0.00015
F13 -0.00055 0.00056 -0.00127
F14 -0.00382 -0.00017 0.00077
F15 0.00322 0.00010 0.00064
F16 0.00120 -0.00069 -0.00028
F17 0.00147 -0.00103 -0.00054
F18 -0.02346 -0.01126 0.00755
F19 0.11422 0.05464 0.07711
F20 -0.00234 -0.00037 -0.00109
F21 -0.00194 0.00285 -0.00116
F22 -0.00069 -0.00278 0.00096
F23 0.00483 -0.00236 0.00529
F24 0.00049 0.00119 0.00168
F25 -0.00328 0.00263 -0.00358
F26 -0.00671 -0.00024 -0.00404
F27 -0.00075 0.00028 -0.00083
F28 -0.00168 -0.00500 -0.00137
F29 0.00018 0.00123 -0.00210
F30 0.00125 0.00245 -0.00213
F31 0.00072 0.00019 -0.00326
F32 -0.00037 -0.00109 0.00199
F33 -0.00034 0.00133 -0.00296
F34 0.00181 0.00020 0.00092
F35 0.00019 0.00212 0.00114
F36 0.00088 -0.00104 0.00147
Na1 -0.00044 -0.00014 0.00394
Na2 0.00031 0.00090 -0.00221
Na3 0.00118 -0.00120 0.00234
Na4 0.00036 -0.00067 0.00156
Si1 0.00240 0.00646 0.00184
Mn1 -0.00145 -0.00438 0.00650
Se1 -0.00469 -0.00242 0.00121
Pt1 -0.09365 -0.03782 -0.07615
Pt2 0.00350 -0.00283 0.00573
Pb1 -0.00570 -0.00005 -0.00167
Pb2 -0.00062 0.00131 0.00632
Pb3 0.00106 -0.00073 -0.00361
Pb4 0.00598 -0.00746 -0.01083

F20 moved by 0.01500 0.00001 0.00001
C1 0.00095 -0.00442 0.00156
F1 0.00013 -0.00129 0.00097
F2 0.04108 0.02120 0.02179
F3 0.00114 -0.00139 -0.00133
F4 0.00670 -0.02082 -0.02190
F5 0.00113 0.00042 -0.00012
F6 -0.00069 -0.00072 -0.00092
F7 -0.00269 0.00111 0.00000
F8 -0.00005 -0.00159 0.00007
F9 0.00225 -0.00275 0.00180
F10 0.00440 0.00247 -0.00118
F11 -0.00106 0.00074 -0.00055
F12 0.00031 -0.00059 -0.00219
F13 0.00521 0.00194 -0.00855
F14 0.00077 0.00178 -0.00034
F15 0.00101 0.00328 0.00200
F16 -0.00196 -0.00133 -0.00230
F17 0.01004 -0.00252 -0.00332
F18 -0.00251 -0.00171 -0.00130
F19 0.00163 0.00056 0.00165
F20 -0.30429 0.03545 0.02372
F21 -0.00052 0.00741 -0.00121
F22 0.02555 0.01271 -0.02766
F23 0.00064 -0.00028 0.00035
F24 0.00056 0.00139 0.00110
F25 0.00153 0.00016 -0.00184
F26 -0.00078 0.00185 -0.00203
F27 0.02401 -0.02988 0.01365
F28 0.00052 -0.00707 -0.00005
F29 -0.00187 0.00192 -0.00054
F30 0.00146 0.00336 -0.00285
F31 -0.00052 -0.00045 -0.00128
F32 -0.00049 -0.00039 0.00153
F33 -0.00001 0.00084 -0.00127
F34 0.00055 0.00035 -0.00081
F35 0.00052 0.00012 0.00129
F36 0.00002 0.00010 -0.00337
Na1 -0.00299 -0.00280 -0.00012
Na2 0.00191 -0.00116 -0.00058
Na3 0.00088 0.00235 0.00012
Na4 0.02246 0.00243 0.00705
Si1 0.16168 -0.01857 -0.01622
Mn1 0.00336 -0.00678 0.00160
Se1 -0.00439 -0.00902 0.01339
Pt1 -0.00191 0.00115 0.00140
Pt2 -0.00241 0.00369 0.00061
Pb1 0.00091 0.00055 -0.00152
Pb2 0.00834 0.00569 0.00748
Pb3 -0.00434 -0.00074 0.00282
Pb4 0.00188 0.00150 -0.00060

F20 moved by -0.01500 -0.00001 -0.00001
C1 -0.00203 -0.00447 0.00397
F1 0.00061 -0.00058 0.00212
F2 -0.04158 -0.02029 -0.01992
F3 -0.00007 -0.00069 -0.00038
F4 -0.00714 0.02076 0.02429
F5 0.00166 0.00043 -0.00036
F6 0.00225 -0.00068 -0.00166
F7 -0.00152 0.00065 -0.00038
F8 -0.00025 0.00186 -0.00081
F9 0.00196 0.00335 -0.00092
F10 -0.00009 0.00032 0.00063
F11 -0.00364 0.00120 -0.00110
F12 -0.00007 0.00018 0.00190
F13 -0.00654 0.00035 0.00623
F14 0.00073 0.00439 0.00256
F15 -0.00376 0.00180 -0.00273
F16 0.00231 0.00239 0.00621
F17 -0.00670 0.00119 0.00357
F18 -0.00234 -0.00195 -0.00147
F19 0.00118 0.00101 0.00219
F20 0.31943 -0.03952 -0.02844
F21 -0.00368 -0.00188 0.00010
F22 -0.02745 -0.01726 0.03094
F23 0.00037 -0.00107 0.00166
F24 0.00100 0.00071 0.00133
F25 0.00147 0.00030 -0.00196
F26 -0.00052 0.00236 -0.00262
F27 -0.02563 0.03084 -0.01354
F28 -0.00390 -0.00349 -0.00251
F29 0.00180 -0.00155 -0.00172
F30 0.00219 0.00382 -0.00418
F31 -0.00011 -0.00079 -0.00261
F32 -0.00007 -0.00017 0.00127
F33 -0.00086 0.00138 -0.00101
F34 0.00343 0.00082 0.00277
F35 0.00065 0.00329 0.00190
F36 0.00167 -0.00103 0.00418
Na1 0.00224 0.00014 0.00230
Na2 -0.00034 0.00378 -0.00170
Na3 0.00095 -0.00399 0.00036
Na4 -0.01900 -0.00428 -0.00495
Si1 -0.17860 0.03125 0.01574
Mn1 -0.00055 0.00187 0.00322
Se1 -0.00342 0.00190 -0.01004
Pt1 -0.00119 0.00045 -0.00031
Pt2 0.00308 -0.00405 0.00235
Pb1 -0.00743 -0.00299 -0.00205
Pb2 -0.00884 -0.00640 -0.00405
Pb3 0.00667 -0.00489 -0.00730
Pb4 0.00166 -0.00055 -0.00308

F20 moved by 0.00528 0.01404 0.00000
C1 -0.00029 -0.00291 0.00164
F1 0.00042 0.00038 0.00299
F2 0.03244 0.00654 0.01535
F3 -0.00223 0.00034 0.00235
F4 -0.01957 0.00999 0.02233
F5 0.00150 0.00021 0.00013
F6 0.00236 0.00131 -0.00165
F7 -0.00216 0.00064 -0.00004
F8 0.00183 0.00445 -0.00182
F9 -0.00001 0.00311 -0.00112
F10 0.00289 0.00188 -0.00082
F11 -0.00317 0.00228 -0.00127
F12 0.00028 -0.00080 -0.00083
F13 0.00118 -0.00037 -0.00272
F14 -0.00019 0.00383 0.00238
F15 0.00016 0.00284 0.00117
F16 0.00389 0.00385 0.00845
F17 0.00238 -0.00415 -0.00007
F18 -0.00229 -0.00147 -0.00109
F19 0.00166 0.00159 0.00262
F20 -0.07687 -0.08212 -0.00583
F21 -0.00046 0.00773 -0.00149
F22 0.02508 0.00222 -0.02320
F23 0.00056 -0.00049 0.00062
F24 0.00101 0.00185 0.00069
F25 0.00152 0.00036 -0.00216
F26 -0.00075 0.00294 -0.00293
F27 -0.02408 0.00934 -0.00920
F28 -0.00112 -0.00612 -0.00109
F29 0.00050 0.00367 -0.00195
F30 0.00160 0.00309 -0.00279
F31 0.00000 0.00024 -0.00195
F32 -0.00040 -0.00096 0.00152
F33 -0.00096 0.00146 -0.00195
F34 0.00062 -0.00238 0.00080
F35 0.00038 0.00261 0.00169
F36 0.00049 0.00010 -0.00112
Na1 -0.00165 -0.00179 0.00043
Na2 0.00079 -0.00048 -0.00034
Na3 0.00155 -0.00337 0.00073
Na4 0.01133 0.00212 0.00406
Si1 0.04662 0.04519 -0.00573
Mn1 -0.00166 -0.01123 0.00433
Se1 -0.00427 -0.00251 0.00705
Pt1 -0.00150 -0.00193 -0.00120
Pt2 0.00231 -0.00091 0.00269
Pb1 -0.00451 -0.00660 -0.00562
Pb2 0.00073 0.00736 0.00151
Pb3 0.00077 0.00031 -0.00254
Pb4 0.00132 -0.00305 -0.00299

F20 moved by -0.00528 -0.01404 0.00000
C1 -0.00078 -0.00599 0.00388
F1 0.00033 -0.00228 0.00007
F2 -0.03226 -0.00488 -0.01307
F3 0.00341 -0.00246 -0.00416
F4 0.01880 -0.01043 -0.02004
F5 0.00128 0.00065 -0.00060
F6 -0.00081 -0.00269 -0.00092
F7 -0.00206 0.00113 -0.00034
F8 -0.00217 -0.00429 0.00111
F9 0.00431 -0.00261 0.00207
F10 0.00144 0.00090 0.00027
F11 -0.00152 -0.00034 -0.00038
F12 -0.00003 0.00039 0.00055
F13 -0.00267 0.00263 0.00063
F14 0.00169 0.00232 -0.00017
F15 -0.00289 0.00222 -0.00191
F16 -0.00367 -0.00286 -0.00471
F17 0.00102 0.00281 0.00026
F18 -0.00256 -0.00219 -0.00168
F19 0.00114 -0.00003 0.00121
F20 0.07213 0.08384 0.00570
F21 -0.00371 -0.00222 0.00038
F22 -0.02695 -0.00630 0.02624
F23 0.00045 -0.00085 0.00138
F24 0.00054 0.00024 0.00174
F25 0.00149 0.00010 -0.00165
F26 -0.00054 0.00126 -0.00172
F27 0.02271 -0.00931 0.00961
F28 -0.00227 -0.00439 -0.00149
F29 -0.00059 -0.00328 -0.00030
F30 0.00204 0.00408 -0.00422
F31 -0.00063 -0.00148 -0.00192
F32 -0.00016 0.00040 0.00128
F33 0.00012 0.00077 -0.00032
F34 0.00339 0.00358 0.00111
F35 0.00079 0.00080 0.00151
F36 0.00121 -0.00105 0.00195
Na1 0.00089 -0.00092 0.00172
Na2 0.00078 0.00307 -0.00194
Na3 0.00027 0.00176 -0.00026
Na4 -0.00983 -0.00452 -0.00261
Si1 -0.04236 -0.03686 0.00135
Mn1 0.00450 0.00632 0.00046
Se1 -0.00367 -0.00455 -0.00380
Pt1 -0.00161 0.00356 0.00236
Pt2 -0.00168 0.00047 0.00028
Pb1 -0.00198 0.00418 0.00204
Pb2 -0.00112 -0.00862 0.00159
Pb3 0.00156 -0.00590 -0.00187
Pb4 0.00223 0.00406 -0.00065

F20 moved by 0.00423 0.00020 0.01439
C1 -0.00147 -0.00428 -0.00239
F1 0.00049 -0.00002 0.00299
F2 0.03271 0.01452 0.00748
F3 -0.00105 -0.00003 0.00129
F4 -0.02200 0.02218 0.01676
F5 0.00243 0.00055 0.00145
F6 0.00140 -0.00012 -0.00253
F7 -0.00217 0.00092 0.00061
F8 0.00134 0.00275 -0.00154
F9 0.00295 -0.00328 0.00000
F10 0.00103 0.00077 0.00058
F11 -0.00191 0.00111 -0.00084
F12 -0.00058 0.00002 0.00109
F13 -0.00143 0.00129 -0.00171
F14 0.00035 0.00429 0.00283
F15 -0.00022 0.00357 0.00076
F16 0.00188 0.00209 0.00524
F17 0.00230 -0.00073 -0.00387
F18 -0.00227 -0.00155 -0.00096
F19 0.00157 0.00133 0.00276
F20 -0.06491 -0.00555 -0.08788
F21 -0.00170 0.00431 -0.00168
F22 -0.02272 -0.01138 0.00889
F23 0.00050 -0.00144 0.00213
F24 0.00068 0.00094 0.00093
F25 0.00151 -0.00012 -0.00145
F26 -0.00067 0.00152 -0.00158
F27 0.02262 -0.02371 0.00237
F28 -0.00092 -0.00675 -0.00095
F29 0.00060 0.00181 -0.00216
F30 0.00148 0.00301 -0.00158
F31 -0.00027 -0.00058 -0.00318
F32 -0.00013 -0.00024 0.00214
F33 -0.00075 0.00124 -0.00259
F34 -0.00093 0.00046 0.00779
F35 0.00036 0.00121 0.00108
F36 0.00109 -0.00085 0.00258
Na1 -0.00150 -0.00249 0.00072
Na2 0.00101 0.00289 -0.00151
Na3 0.00118 0.00057 0.00112
Na4 0.01359 0.00115 0.00666
Si1 0.03517 0.00100 0.04264
Mn1 -0.00026 -0.00497 0.00546
Se1 0.00139 -0.00027 -0.00113
Pt1 -0.00171 0.00024 -0.00272
Pt2 -0.00111 0.00244 0.00235
Pb1 -0.00501 -0.00631 -0.00433
Pb2 0.00161 0.00088 0.00608
Pb3 0.00261 -0.00342 -0.00584
Pb4 0.00181 -0.00070 -0.00437

F20 moved by -0.00423 -0.00020 -0.01439
C1 0.00040 -0.00462 0.00789
F1 0.00026 -0.00186 0.00009
F2 -0.03253 -0.01321 -0.00484
F3 0.00218 -0.00207 -0.00305
F4 0.02104 -0.02212 -0.01455
F5 0.00035 0.00031 -0.00192
F6 0.00016 -0.00128 -0.00005
F7 -0.00205 0.00085 -0.00099
F8 -0.00168 -0.00257 0.00082
F9 0.00131 0.00382 0.00091
F10 0.00329 0.00202 -0.00113
F11 -0.00278 0.00083 -0.00081
F12 0.00083 -0.00043 -0.00137
F13 -0.00007 0.00098 -0.00037
F14 0.00114 0.00186 -0.00062
F15 -0.00249 0.00151 -0.00149
F16 -0.00159 -0.00106 -0.00141
F17 0.00109 -0.00062 0.00407
F18 -0.00258 -0.00212 -0.00180
F19 0.00124 0.00024 0.00107
F20 0.05976 0.00659 0.08780
F21 -0.00252 0.00115 0.00058
F22 0.02117 0.00719 -0.00655
F23 0.00050 0.00010 -0.00013
F24 0.00087 0.00115 0.00151
F25 0.00149 0.00058 -0.00234
F26 -0.00062 0.00268 -0.00307
F27 -0.02418 0.02437 -0.00181
F28 -0.00245 -0.00378 -0.00162
F29 -0.00069 -0.00145 -0.00009
F30 0.00216 0.00416 -0.00542
F31 -0.00037 -0.00066 -0.00071
F32 -0.00043 -0.00032 0.00067
F33 -0.00009 0.00099 0.00031
F34 0.00503 0.00072 -0.00626
F35 0.00081 0.00220 0.00211
F36 0.00061 -0.00009 -0.00175
Na1 0.00074 -0.00021 0.00144
Na2 0.00057 -0.00029 -0.00078
Na3 0.00064 -0.00219 -0.00064
Na4 -0.01194 -0.00337 -0.00536
Si1 -0.03050 0.00678 -0.04669
Mn1 0.00310 0.00011 -0.00066
Se1 -0.00939 -0.00685 0.00431
Pt1 -0.00140 0.00138 0.00385
Pt2 0.00172 -0.00282 0.00061
Pb1 -0.00150 0.00386 0.00075
Pb2 -0.00206 -0.00174 -0.00264
Pb3 -0.00029 -0.00217 0.00142
Pb4 0.00173 0.00169 0.00070

F21 moved by 0.01500 0.00001 0.00001
C1 -0.00066 -0.00440 0.00295
F1 0.00031 -0.00100 0.00149
F2 0.00095 -0.00027 0.00090
F3 0.00055 -0.00101 -0.00083
F4 0.00097 0.00036 0.00151
F5 0.00138 0.00043 -0.00027
F6 0.01433 -0.01853 -0.00546
F7 -0.00208 0.00085 -0.00019
F8 -0.00130 0.01655 -0.00294
F9 0.00219 0.00032 0.00046
F10 -0.00056 -0.00053 -0.00304
F11 -0.00210 0.00074 -0.00111
F12 -0.00045 0.00003 0.00039
F13 -0.00225 0.00035 -0.00290
F14 0.00118 0.00353 0.00120
F15 -0.00256 0.00267 0.00011
F16 -0.00009 0.00047 0.00194
F17 0.00776 -0.00541 0.00309
F18 -0.00238 -0.00187 -0.00125
F19 0.00143 0.00073 0.00174
F20 -0.00096 0.00165 -0.00018
F21 -0.06839 0.07097 -0.00349
F22 0.00017 -0.00289 0.00150
F23 0.00050 -0.00078 0.00106
F24 0.00123 -0.00667 0.00735
F25 0.00152 0.00015 -0.00186
F26 -0.00035 0.00216 -0.00230
F27 0.00106 -0.00022 0.00024
F28 -0.00179 -0.00544 -0.00122
F29 -0.00538 -0.00388 -0.00062
F30 0.00186 0.00359 -0.00360
F31 -0.00380 0.00227 -0.00142
F32 -0.00027 -0.00023 0.00134
F33 -0.00006 0.00088 -0.00129
F34 0.00288 0.00149 0.00068
F35 0.00120 0.00205 0.00170
F36 0.00104 -0.00088 0.00172
Na1 -0.00077 -0.00058 0.00089
Na2 0.00092 0.00148 -0.00088
Na3 -0.00227 -0.00203 0.00032
Na4 0.00126 0.00334 -0.00197
Si1 -0.00440 0.00580 -0.00177
Mn1 0.05773 -0.06006 0.00322
Se1 0.00210 -0.00153 0.00517
Pt1 -0.00175 0.00086 0.00056
Pt2 -0.00041 -0.00009 0.00176
Pb1 -0.00377 -0.00154 0.00097
Pb2 0.00103 -0.00124 0.00145
Pb3 0.00078 -0.00265 -0.00446
Pb4 0.00250 0.00022 -0.00266

F21 moved by -0.01500 -0.00001 -0.00001
C1 -0.00043 -0.00448 0.00256
F1 0.00044 -0.00087 0.00159
F2 -0.00008 0.00184 0.00170
F3 0.00058 -0.00108 -0.00092
F4 -0.00157 -0.00055 0.00077
F5 0.00140 0.00043 -0.00020
F6 -0.01344 0.01780 0.00313
F7 -0.00214 0.00091 -0.00019
F8 0.00103 -0.01608 0.00211
F9 0.00207 0.00027 0.00044
F10 0.00485 0.00331 0.00247
F11 -0.00260 0.00121 -0.00054
F12 0.00070 -0.00045 -0.00066
F13 0.00073 0.00192 0.00083
F14 0.00031 0.00263 0.00103
F15 -0.00019 0.00239 -0.00089
F16 0.00038 0.00056 0.00189
F17 -0.00432 0.00392 -0.00278
F18 -0.00247 -0.00179 -0.00151
F19 0.00138 0.00084 0.00209
F20 -0.00413 -0.00064 -0.00008
F21 0.06366 -0.06644 0.00250
F22 -0.00163 -0.00128 0.00106
F23 0.00050 -0.00056 0.00094
F24 0.00039 0.00885 -0.00504
F25 0.00149 0.00031 -0.00194
F26 -0.00094 0.00204 -0.00236
F27 -0.00234 0.00047 0.00021
F28 -0.00160 -0.00507 -0.00137
F29 0.00533 0.00429 -0.00163
F30 0.00178 0.00358 -0.00342
F31 0.00316 -0.00362 -0.00249
F32 -0.00028 -0.00033 0.00146
F33 -0.00079 0.00135 -0.00099
F34 0.00117 -0.00028 0.00120
F35 -0.00003 0.00139 0.00150
F36 0.00066 -0.00007 -0.00085
Na1 0.00002 -0.00211 0.00126
Na2 0.00065 0.00114 -0.00140
Na3 0.00407 0.00035 0.00016
Na4 -0.00015 -0.00546 0.00315
Si1 0.00844 0.00216 -0.00258
Mn1 -0.05406 0.05515 0.00157
Se1 -0.01003 -0.00560 -0.00202
Pt1 -0.00135 0.00074 0.00056
Pt2 0.00104 -0.00035 0.00121
Pb1 -0.00281 -0.00092 -0.00456
Pb2 -0.00153 0.00056 0.00202
Pb3 0.00159 -0.00295 -0.00001
Pb4 0.00105 0.00076 -0.00101

F21 moved by 0.00528 0.01404 0.00000
C1 -0.00061 -0.00496 0.00245
F1 0.00002 -0.00126 0.00192
F2 0.00080 0.00509 0.00290
F3 0.00096 -0.00053 -0.00143
F4 -0.00119 -0.00160 -0.00023
F5 0.00137 0.00048 -0.00016
F6 -0.00365 -0.00899 0.00138
F7 -0.00207 0.00107 -0.00013
F8 0.00829 0.01888 -0.00576
F9 0.00269 0.00125 0.00058
F10 -0.00014 -0.00141 0.00151
F11 -0.00307 0.00036 0.00004
F12 -0.00092 0.00181 0.00314
F13 0.00026 0.00835 0.00409
F14 -0.00008 0.00095 0.00089
F15 -0.00128 0.00115 -0.00417
F16 0.00050 0.00115 0.00082
F17 -0.00464 0.00173 -0.00174
F18 -0.00259 -0.00159 -0.00178
F19 0.00154 0.00050 0.00169
F20 0.00232 0.00426 0.00007
F21 0.04187 -0.28437 0.02081
F22 -0.00092 0.00055 0.00055
F23 0.00036 0.00036 0.00089
F24 -0.00383 0.00025 -0.00751
F25 0.00153 0.00064 -0.00174
F26 -0.00093 0.00191 -0.00305
F27 -0.00065 -0.00067 0.00061
F28 -0.00164 -0.00214 -0.00178
F29 -0.00490 0.02099 -0.00433
F30 0.00179 0.00373 -0.00345
F31 -0.00266 0.00695 0.00786
F32 -0.00014 -0.00026 0.00154
F33 -0.00121 0.00188 -0.00041
F34 0.00723 0.00807 -0.00024
F35 0.00103 0.00254 0.00245
F36 0.00307 -0.00387 0.00767
Na1 0.00215 -0.00506 0.00268
Na2 0.00072 -0.00075 -0.00330
Na3 0.00039 0.00127 0.00061
Na4 0.00330 0.02144 -0.01160
Si1 0.00159 0.00024 -0.00274
Mn1 -0.03036 0.21532 -0.00099
Se1 -0.01034 -0.00412 -0.01408
Pt1 -0.00102 -0.00010 0.00143
Pt2 0.00011 -0.00379 -0.00038
Pb1 -0.00292 0.00529 -0.00305
Pb2 -0.00642 -0.01325 0.00559
Pb3 0.00313 -0.00283 -0.00138
Pb4 0.00115 0.00335 0.00125

F21 moved by -0.00528 -0.01404 0.00000
C1 -0.00048 -0.00395 0.00307
F1 0.00073 -0.00063 0.00116
F2 0.00006 -0.00345 -0.00027
F3 0.00018 -0.00157 -0.00035
F4 0.00056 0.00141 0.00248
F5 0.00141 0.00037 -0.00031
F6 0.00529 0.00718 -0.00392
F7 -0.00215 0.00070 -0.00025
F8 -0.00814 -0.01794 0.00476
F9 0.00159 -0.00065 0.00033
F10 0.00453 0.00426 -0.00198
F11 -0.00164 0.00158 -0.00168
F12 0.00120 -0.00224 -0.00346
F13 -0.00174 -0.00629 -0.00632
F14 0.00157 0.00520 0.00133
F15 -0.00146 0.00394 0.00334
F16 -0.00022 -0.00014 0.00298
F17 0.00790 -0.00300 0.00194
F18 -0.00226 -0.00208 -0.00099
F19 0.00126 0.00106 0.00213
F20 -0.00748 -0.00323 -0.00032
F21 -0.04078 0.27564 -0.02281
F22 -0.00056 -0.00467 0.00201
F23 0.00064 -0.00170 0.00112
F24 0.00535 0.00158 0.00978
F25 0.00147 -0.00018 -0.00205
F26 -0.00036 0.00229 -0.00160
F27 -0.00068 0.00098 -0.00018
F28 -0.00175 -0.00837 -0.00079
F29 0.00458 -0.01981 0.00199
F30 0.00185 0.00345 -0.00357
F31 0.00200 -0.00808 -0.01134
F32 -0.00041 -0.00030 0.00126
F33 0.00036 0.00034 -0.00185
F34 -0.00318 -0.00683 0.00211
F35 0.00014 0.00087 0.00074
F36 -0.00139 0.00295 -0.00688
Na1 -0.00288 0.00234 -0.00050
Na2 0.00086 0.00335 0.00098
Na3 0.00147 -0.00286 -0.00014
Na4 -0.00243 -0.02599 0.01432
Si1 0.00262 0.00754 -0.00161
Mn1 0.02789 -0.20450 0.00545
Se1 0.00223 -0.00314 0.01733
Pt1 -0.00208 0.00172 -0.00029
Pt2 0.00052 0.00340 0.00332
Pb1 -0.00366 -0.00768 -0.00050
Pb2 0.00582 0.01248 -0.00204
Pb3 -0.00073 -0.00280 -0.00302
Pb4 0.00239 -0.00233 -0.00490

F21 moved by 0.00423 0.00020 0.01439
C1 -0.00031 -0.00433 0.00078
F1 0.00053 -0.00058 0.00236
F2 0.00061 0.00002 0.00033
F3 0.00046 -0.00069 -0.00062
F4 -0.00003 -0.00012 0.00112
F5 0.00158 0.00042 0.00032
F6 -0.00020 0.00022 -0.00514
F7 -0.00227 0.00087 0.00025
F8 -0.00125 -0.00094 -0.00307
F9 0.00206 0.00050 -0.00001
F10 0.00091 0.00200 0.00417
F11 -0.00263 0.00140 -0.00092
F12 -0.00084 0.00189 0.00263
F13 -0.00204 0.00383 -0.00314
F14 0.00011 0.00341 0.00231
F15 -0.00048 0.00102 0.00535
F16 -0.00008 0.00040 0.00187
F17 0.00675 -0.00431 0.00110
F18 -0.00216 -0.00187 -0.00116
F19 0.00130 0.00106 0.00250
F20 -0.00267 0.00017 -0.00109
F21 -0.02274 0.04202 -0.06299
F22 -0.00024 -0.00278 0.00133
F23 0.00052 -0.00081 0.00157
F24 0.00803 -0.01768 0.00956
F25 0.00136 -0.00005 -0.00121
F26 -0.00040 0.00180 -0.00201
F27 -0.00010 0.00035 -0.00084
F28 -0.00162 -0.00569 -0.00109
F29 -0.00128 -0.00129 -0.00680
F30 0.00163 0.00342 -0.00285
F31 -0.00393 0.01716 0.00209
F32 -0.00032 -0.00036 0.00184
F33 -0.00044 0.00125 -0.00149
F34 0.00637 0.00562 0.00079
F35 0.00078 0.00210 0.00161
F36 0.00246 -0.00238 0.00616
Na1 -0.00027 -0.00141 0.00144
Na2 0.00087 0.00085 -0.00148
Na3 0.00029 -0.00107 0.00133
Na4 -0.00130 -0.01429 0.00881
Si1 -0.00077 0.00536 0.00065
Mn1 0.01770 -0.02363 0.04515
Se1 -0.00588 -0.00811 0.00129
Pt1 -0.00176 0.00061 -0.00096
Pt2 0.00056 -0.00058 0.00157
Pb1 0.00014 -0.00292 -0.00496
Pb2 -0.00024 -0.00138 0.00371
Pb3 -0.00128 -0.00199 -0.00704
Pb4 0.00254 0.00170 -0.00514

F21 moved by -0.00423 -0.00020 -0.01439
C1 -0.00076 -0.00455 0.00474
F1 0.00022 -0.00130 0.00073
F2 0.00027 0.00154 0.00228
F3 0.00066 -0.00141 -0.00112
F4 -0.00058 -0.00008 0.00114
F5 0.00121 0.00043 -0.00079
F6 0.00188 -0.00171 0.00252
F7 -0.00195 0.00089 -0.00062
F8 0.00089 0.00103 0.00238
F9 0.00220 0.00009 0.00090
F10 0.00347 0.00076 -0.00489
F11 -0.00207 0.00055 -0.00074
F12 0.00113 -0.00237 -0.00298
F13 0.00056 -0.00160 0.00112
F14 0.00139 0.00276 -0.00009
F15 -0.00227 0.00400 -0.00597
F16 0.00038 0.00063 0.00198
F17 -0.00334 0.00289 -0.00088
F18 -0.00269 -0.00179 -0.00161
F19 0.00150 0.00051 0.00133
F20 -0.00242 0.00087 0.00081
F21 0.01840 -0.03508 0.06224
F22 -0.00122 -0.00139 0.00121
F23 0.00049 -0.00055 0.00044
F24 -0.00680 0.02046 -0.00757
F25 0.00165 0.00051 -0.00260
F26 -0.00089 0.00240 -0.00264
F27 -0.00119 -0.00007 0.00128
F28 -0.00177 -0.00484 -0.00150
F29 0.00120 0.00156 0.00458
F30 0.00201 0.00375 -0.00416
F31 0.00326 -0.01792 -0.00575
F32 -0.00024 -0.00020 0.00096
F33 -0.00040 0.00097 -0.00080
F34 -0.00244 -0.00456 0.00111
F35 0.00039 0.00133 0.00158
F36 -0.00081 0.00150 -0.00543
Na1 -0.00049 -0.00127 0.00070
Na2 0.00071 0.00178 -0.00079
Na3 0.00154 -0.00059 -0.00085
Na4 0.00221 0.01156 -0.00751
Si1 0.00481 0.00256 -0.00496
Mn1 -0.01440 0.01720 -0.04010
Se1 -0.00212 0.00092 0.00165
Pt1 -0.00134 0.00100 0.00207
Pt2 0.00007 0.00018 0.00143
Pb1 -0.00666 0.00042 0.00141
Pb2 -0.00024 0.00079 -0.00030
Pb3 0.00361 -0.00359 0.00261
Pb4 0.00100 -0.00075 0.00147

F22 moved by 0.01500 0.00001 0.00001
C1 -0.00277 -0.00478 0.00114
F1 0.00052 -0.00108 0.00155
F2 -0.00770 0.00079 0.01255
F3 0.00097 -0.00122 -0.00130
F4 -0.00565 0.01913 0.00235
F5 0.00266 0.00078 0.00111
F6 0.00105 -0.00046 -0.00131
F7 -0.00131 0.00081 -0.00027
F8 -0.00032 -0.00051 -0.00025
F9 0.00917 -0.00427 0.00032
F10 0.00251 0.00147 -0.00050
F11 -0.00041 0.00117 -0.00046
F12 0.00011 -0.00022 -0.00125
F13 0.00008 0.00144 -0.00146
F14 -0.00160 0.00102 0.00110
F15 0.00246 0.00169 0.00060
F16 -0.00056 -0.00024 0.00067
F17 0.02698 -0.03733 0.01659
F18 -0.00245 -0.00193 -0.00136
F19 0.00125 0.00073 0.00192
F20 0.02423 0.01861 -0.03149
F21 -0.00121 0.00220 -0.00030
F22 -0.09080 0.00537 -0.00024
F23 0.00012 -0.00015 0.00064
F24 0.00079 0.00099 0.00114
F25 0.00170 0.00009 -0.00179
F26 -0.00063 0.00220 -0.00246
F27 -0.00408 0.00064 0.00009
F28 0.00188 -0.00363 -0.00151
F29 -0.00057 0.00008 -0.00103
F30 0.00198 0.00346 -0.00294
F31 -0.00034 -0.00099 -0.00199
F32 0.00010 0.00013 0.00159
F33 0.00004 0.00130 -0.00124
F34 0.00257 0.00124 0.00011
F35 0.00071 0.00232 0.00180
F36 0.00065 -0.00094 -0.00252
Na1 -0.00065 -0.00183 0.00034
Na2 0.00236 -0.00106 -0.00029
Na3 0.00114 -0.00071 0.00022
Na4 -0.00478 -0.00194 -0.00005
Si1 0.04990 0.00099 -0.00208
Mn1 0.00121 -0.00170 0.00247
Se1 -0.00513 -0.00501 0.00477
Pt1 -0.00144 0.00070 0.00093
Pt2 -0.00554 -0.00199 0.00004
Pb1 -0.00456 -0.00246 -0.00322
Pb2 0.00033 0.00280 0.00626
Pb3 0.00316 0.00083 0.00239
Pb4 0.00186 0.00169 -0.00139

F22 moved by -0.01500 -0.00001 -0.00001
C1 0.00169 -0.00411 0.00433
F1 0.00022 -0.00080 0.00154
F2 0.00874 0.00079 -0.00954
F3 0.00015 -0.00087 -0.00045
F4 0.00478 -0.01965 -0.00012
F5 0.00013 0.00008 -0.00156
F6 0.00052 -0.00094 -0.00127
F7 -0.00291 0.00096 -0.00010
F8 0.00000 0.00072 -0.00048
F9 -0.00475 0.00472 0.00055
F10 0.00181 0.00131 -0.00004
F11 -0.00427 0.00075 -0.00117
F12 0.00014 -0.00019 0.00098
F13 -0.00157 0.00081 -0.00061
F14 0.00313 0.00516 0.00111
F15 -0.00523 0.00338 -0.00136
F16 0.00085 0.00127 0.00316
F17 -0.02410 0.03699 -0.01690
F18 -0.00240 -0.00173 -0.00140
F19 0.00156 0.00084 0.00191
F20 -0.02876 -0.01705 0.03035
F21 -0.00301 0.00326 -0.00080
F22 0.08940 -0.01019 0.00314
F23 0.00088 -0.00121 0.00139
F24 0.00077 0.00111 0.00130
F25 0.00130 0.00037 -0.00200
F26 -0.00066 0.00200 -0.00219
F27 0.00278 -0.00040 0.00037
F28 -0.00537 -0.00690 -0.00106
F29 0.00049 0.00029 -0.00123
F30 0.00165 0.00371 -0.00405
F31 -0.00030 -0.00026 -0.00190
F32 -0.00065 -0.00069 0.00121
F33 -0.00089 0.00093 -0.00106
F34 0.00147 -0.00004 0.00177
F35 0.00046 0.00108 0.00139
F36 0.00106 0.00000 0.00341
Na1 -0.00012 -0.00089 0.00181
Na2 -0.00086 0.00384 -0.00204
Na3 0.00068 -0.00093 0.00026
Na4 0.00578 -0.00039 0.00137
Si1 -0.04589 0.00641 -0.00169
Mn1 0.00161 -0.00317 0.00234
Se1 -0.00284 -0.00205 -0.00159
Pt1 -0.00167 0.00092 0.00017
Pt2 0.00615 0.00161 0.00293
Pb1 -0.00195 0.00005 -0.00033
Pb2 -0.00081 -0.00351 -0.00279
Pb3 -0.00086 -0.00644 -0.00677
Pb4 0.00169 -0.00072 -0.00230

F22 moved by 0.00528 0.01404 0.00000
C1 -0.00035 -0.00330 0.00322
F1 0.00123 0.00056 0.00163
F2 -0.00193 -0.00831 0.00601
F3 0.00063 -0.00113 -0.00099
F4 0.01658 0.07158 0.00587
F5 0.00141 0.00026 -0.00020
F6 0.00219 0.00090 -0.00190
F7 -0.00215 0.00064 -0.00026
F8 -0.00016 0.00045 -0.00027
F9 -0.00252 0.00156 0.00138
F10 0.00234 0.00166 -0.00051
F11 -0.00187 0.00495 -0.00210
F12 0.00037 -0.00051 -0.00023
F13 -0.00047 0.00065 -0.00167
F14 -0.00037 0.00363 0.00251
F15 -0.00130 0.00282 0.00010
F16 0.00012 0.00071 0.00187
F17 -0.02194 0.01024 -0.00892
F18 -0.00252 -0.00163 -0.00147
F19 0.00152 0.00167 0.00253
F20 0.02097 0.00575 -0.02440
F21 -0.00254 0.00541 -0.00095
F22 -0.02553 -0.21953 0.10830
F23 0.00094 0.00155 -0.00283
F24 0.00086 0.00164 0.00134
F25 0.00154 0.00070 -0.00271
F26 -0.00083 0.00364 -0.00356
F27 -0.00152 0.00198 -0.00413
F28 0.00111 -0.00560 -0.00127
F29 -0.00084 0.00395 0.00094
F30 0.00180 0.00342 -0.00346
F31 0.00005 0.00122 -0.00137
F32 -0.00041 -0.00089 0.00132
F33 -0.00004 0.00135 -0.00065
F34 0.00202 -0.00033 0.00067
F35 0.00053 0.00424 0.00194
F36 0.00077 0.00002 0.00044
Na1 -0.00061 -0.00060 0.00013
Na2 -0.00100 0.01798 -0.00765
Na3 0.00094 -0.00283 0.00082
Na4 -0.00064 0.00018 -0.00004
Si1 0.02014 0.11350 -0.06710
Mn1 0.00113 -0.00917 0.00182
Se1 -0.00461 -0.00386 0.00346
Pt1 -0.00146 -0.00267 0.00301
Pt2 -0.00059 -0.00373 0.00187
Pb1 -0.00854 -0.01110 -0.00601
Pb2 0.00124 0.00347 -0.00038
Pb3 0.00228 0.00464 -0.00461
Pb4 0.00203 -0.00150 -0.00153

F22 moved by -0.00528 -0.01404 0.00000
C1 -0.00070 -0.00557 0.00231
F1 -0.00048 -0.00244 0.00148
F2 0.00291 0.00997 -0.00277
F3 0.00049 -0.00096 -0.00074
F4 -0.01655 -0.06875 -0.00347
F5 0.00136 0.00059 -0.00028
F6 -0.00061 -0.00229 -0.00069
F7 -0.00208 0.00113 -0.00012
F8 -0.00015 -0.00024 -0.00046
F9 0.00677 -0.00093 -0.00049
F10 0.00197 0.00111 -0.00003
F11 -0.00288 -0.00306 0.00047
F12 -0.00013 0.00010 -0.00005
F13 -0.00102 0.00162 -0.00040
F14 0.00182 0.00250 -0.00027
F15 -0.00137 0.00221 -0.00084
F16 0.00018 0.00033 0.00197
F17 0.02515 -0.01185 0.00908
F18 -0.00232 -0.00203 -0.00129
F19 0.00128 -0.00010 0.00131
F20 -0.02573 -0.00477 0.02369
F21 -0.00167 0.00000 -0.00014
F22 0.02317 0.20803 -0.09902
F23 0.00006 -0.00291 0.00489
F24 0.00070 0.00044 0.00109
F25 0.00146 -0.00024 -0.00108
F26 -0.00046 0.00055 -0.00108
F27 0.00020 -0.00175 0.00456
F28 -0.00454 -0.00488 -0.00130
F29 0.00077 -0.00364 -0.00325
F30 0.00184 0.00376 -0.00356
F31 -0.00068 -0.00249 -0.00254
F32 -0.00015 0.00031 0.00148
F33 -0.00082 0.00089 -0.00164
F34 0.00202 0.00153 0.00121
F35 0.00063 -0.00081 0.00126
F36 0.00092 -0.00098 0.00038
Na1 -0.00015 -0.00214 0.00204
Na2 0.00291 -0.01702 0.00611
Na3 0.00089 0.00120 -0.00033
Na4 0.00164 -0.00250 0.00135
Si1 -0.01631 -0.09922 0.05495
Mn1 0.00166 0.00439 0.00302
Se1 -0.00335 -0.00319 -0.00025
Pt1 -0.00165 0.00429 -0.00194
Pt2 0.00131 0.00329 0.00111
Pb1 0.00192 0.00865 0.00235
Pb2 -0.00174 -0.00423 0.00386
Pb3 -0.00003 -0.01015 0.00027
Pb4 0.00152 0.00249 -0.00215

F22 moved by 0.00423 0.00020 0.01439
C1 -0.00327 -0.00462 -0.00534
F1 0.00012 -0.00089 0.00252
F2 0.00778 -0.00073 0.06294
F3 -0.00046 -0.00001 0.00118
F4 -0.00123 0.00832 -0.00941
F5 0.00420 0.00103 0.00340
F6 0.00110 -0.00075 -0.00232
F7 -0.00201 0.00086 0.00085
F8 0.00014 0.00067 -0.00062
F9 0.00397 -0.00085 -0.00182
F10 0.00179 0.00108 0.00059
F11 -0.00284 0.00042 -0.00107
F12 -0.00023 0.00021 0.00180
F13 0.00056 -0.00039 0.00108
F14 0.00263 0.00526 0.00168
F15 -0.00579 0.00416 -0.00371
F16 0.00069 0.00174 0.00386
F17 0.02581 -0.02879 0.00072
F18 -0.00213 -0.00162 -0.00068
F19 0.00140 0.00085 0.00222
F20 -0.02295 -0.00922 0.00727
F21 -0.00165 0.00179 -0.00047
F22 -0.02768 0.10049 -0.16602
F23 -0.00003 -0.00391 0.00502
F24 0.00083 0.00097 0.00184
F25 0.00186 -0.00013 -0.00227
F26 -0.00041 0.00062 -0.00066
F27 -0.00164 -0.00511 0.00121
F28 -0.00181 -0.00516 -0.00259
F29 -0.00034 0.00222 -0.00150
F30 0.00134 0.00258 0.00000
F31 -0.00031 -0.00112 -0.00357
F32 0.00026 0.00048 0.00250
F33 -0.00015 0.00163 -0.00269
F34 0.00071 -0.00019 0.00206
F35 0.00042 0.00126 0.00105
F36 0.00157 -0.00053 0.00500
Na1 -0.00279 -0.00388 -0.00103
Na2 0.00200 -0.00512 0.00377
Na3 0.00112 0.00033 0.00015
Na4 -0.00055 -0.00134 0.00299
Si1 0.01243 -0.04374 0.09602
Mn1 0.00100 -0.00253 0.00418
Se1 -0.00387 -0.00041 -0.00549
Pt1 -0.00207 0.00305 -0.00419
Pt2 -0.00044 0.00029 0.00389
Pb1 -0.00314 -0.00194 -0.00006
Pb2 0.00524 -0.00672 -0.00159
Pb3 0.00718 -0.01005 0.00158
Pb4 0.00169 -0.00032 -0.00426

F22 moved by -0.00423 -0.00020 -0.01439
C1 0.00212 -0.00429 0.01081
F1 0.00062 -0.00100 0.00055
F2 -0.00724 0.00243 -0.06302
F3 0.00158 -0.00209 -0.00292
F4 0.00043 -0.00914 0.01149
F5 -0.00135 -0.00015 -0.00379
F6 0.00046 -0.00065 -0.00026
F7 -0.00219 0.00091 -0.00123
F8 -0.00047 -0.00046 -0.00010
F9 0.00024 0.00146 0.00270
F10 0.00252 0.00171 -0.00113
F11 -0.00187 0.00154 -0.00059
F12 0.00047 -0.00061 -0.00206
F13 -0.00206 0.00265 -0.00313
F14 -0.00111 0.00090 0.00053
F15 0.00296 0.00093 0.00291
F16 -0.00039 -0.00071 -0.00001
F17 -0.02269 0.02779 -0.00030
F18 -0.00272 -0.00204 -0.00209
F19 0.00140 0.00072 0.00160
F20 0.01791 0.01029 -0.00730
F21 -0.00256 0.00366 -0.00062
F22 0.02603 -0.11152 0.17631
F23 0.00102 0.00250 -0.00294
F24 0.00073 0.00113 0.00062
F25 0.00116 0.00059 -0.00154
F26 -0.00088 0.00357 -0.00397
F27 0.00036 0.00540 -0.00073
F28 -0.00156 -0.00535 -0.00001
F29 0.00026 -0.00186 -0.00074
F30 0.00230 0.00459 -0.00700
F31 -0.00033 -0.00012 -0.00032
F32 -0.00080 -0.00101 0.00030
F33 -0.00070 0.00060 0.00042
F34 0.00335 0.00139 -0.00017
F35 0.00075 0.00216 0.00214
F36 0.00014 -0.00041 -0.00412
Na1 0.00207 0.00121 0.00317
Na2 -0.00042 0.00748 -0.00602
Na3 0.00071 -0.00198 0.00031
Na4 0.00156 -0.00097 -0.00167
Si1 -0.00754 0.05886 -0.10592
Mn1 0.00182 -0.00235 0.00061
Se1 -0.00410 -0.00667 0.00863
Pt1 -0.00103 -0.00139 0.00528
Pt2 0.00107 -0.00073 -0.00089
Pb1 -0.00334 -0.00049 -0.00345
Pb2 -0.00580 0.00606 0.00498
Pb3 -0.00476 0.00439 -0.00590
Pb4 0.00186 0.00130 0.00058

F23 moved by 0.01500 0.00001 0.00001
C1 -0.00448 -0.00496 0.00156
F1 0.00009 -0.00497 0.00468
F2 0.00043 0.00081 0.00130
F3 -0.00023 0.00169 -0.00086
F4 -0.00046 0.00003 0.00132
F5 0.00355 0.00196 0.00062
F6 0.00068 -0.00063 -0.00108
F7 -0.00099 0.00056 -0.00042
F8 -0.00023 0.00018 -0.00033
F9 0.00350 0.00003 0.00021
F10 0.00180 0.00102 -0.00026
F11 -0.00059 0.00400 0.00338
F12 0.00003 -0.00114 -0.00092
F13 -0.00083 0.00119 -0.00114
F14 0.00011 0.00225 0.00069
F15 -0.00078 0.00236 -0.00032
F16 0.00083 0.00087 0.00149
F17 0.00130 -0.00054 0.00054
F18 -0.00246 -0.00960 0.00416
F19 -0.00158 0.00295 -0.00175
F20 -0.00241 0.00053 -0.00018
F21 -0.00211 0.00258 -0.00053
F22 -0.00111 -0.00147 0.00083
F23 -0.04430 0.02978 -0.01726
F24 0.00085 0.00095 0.00125
F25 0.00282 0.00054 -0.00186
F26 -0.01749 -0.00106 0.00129
F27 -0.00067 -0.00005 0.00046
F28 -0.00112 -0.00522 -0.00061
F29 -0.00004 0.00017 -0.00112
F30 0.00224 0.00367 -0.00349
F31 -0.00045 -0.00089 -0.00217
F32 0.00026 0.00008 0.00159
F33 -0.00045 0.00116 -0.00077
F34 0.00197 0.00034 0.00070
F35 0.00074 0.00212 0.00175
F36 0.00096 -0.00068 0.00026
Na1 -0.00027 -0.00151 0.00051
Na2 0.00640 -0.00150 -0.00872
Na3 0.00098 -0.00096 -0.00044
Na4 0.00035 -0.00104 0.00051
Si1 0.00236 0.00351 -0.00223
Mn1 0.00155 -0.00226 0.00233
Se1 -0.00385 -0.00244 0.00227
Pt1 0.05768 -0.02103 0.01662
Pt2 -0.00320 -0.00072 -0.00063
Pb1 -0.00243 -0.00204 -0.00151
Pb2 -0.00046 -0.00049 0.00249
Pb3 0.00205 -0.00045 -0.00291
Pb4 -0.00053 0.00059 -0.00127

F23 moved by -0.01500 -0.00001 -0.00001
C1 0.00340 -0.00398 0.00392
F1 0.00064 0.00296 -0.00157
F2 0.00045 0.00078 0.00131
F3 0.00139 -0.00380 -0.00087
F4 -0.00015 -0.00023 0.00094
F5 -0.00074 -0.00105 -0.00108
F6 0.00089 -0.00076 -0.00151
F7 -0.00325 0.00122 0.00005
F8 -0.00009 0.00003 -0.00040
F9 0.00076 0.00056 0.00068
F10 0.00251 0.00177 -0.00028
F11 -0.00408 -0.00209 -0.00507
F12 0.00023 0.00072 0.00064
F13 -0.00068 0.00108 -0.00094
F14 0.00140 0.00392 0.00154
F15 -0.00198 0.00271 -0.00044
F16 -0.00054 0.00015 0.00235
F17 0.00203 -0.00081 -0.00033
F18 -0.00225 0.00570 -0.00659
F19 0.00440 -0.00151 0.00564
F20 -0.00268 0.00052 -0.00010
F21 -0.00211 0.00288 -0.00057
F22 -0.00035 -0.00269 0.00172
F23 0.04563 -0.03169 0.02012
F24 0.00070 0.00114 0.00119
F25 0.00017 -0.00009 -0.00196
F26 0.01611 0.00525 -0.00596
F27 -0.00063 0.00034 -0.00004
F28 -0.00228 -0.00529 -0.00198
F29 -0.00004 0.00019 -0.00114
F30 0.00140 0.00351 -0.00352
F31 -0.00018 -0.00036 -0.00173
F32 -0.00082 -0.00062 0.00122
F33 -0.00040 0.00107 -0.00152
F34 0.00209 0.00087 0.00118
F35 0.00042 0.00130 0.00145
F36 0.00074 -0.00025 0.00059
Na1 -0.00048 -0.00118 0.00165
Na2 -0.00483 0.00403 0.00617
Na3 0.00083 -0.00068 0.00097
Na4 0.00066 -0.00129 0.00080
Si1 0.00171 0.00438 -0.00208
Mn1 0.00127 -0.00260 0.00250
Se1 -0.00413 -0.00466 0.00093
Pt1 -0.06123 0.02384 -0.01647
Pt2 0.00384 0.00033 0.00366
Pb1 -0.00413 -0.00042 -0.00207
Pb2 -0.00008 -0.00018 0.00098
Pb3 0.00032 -0.00520 -0.00154
Pb4 0.00411 0.00043 -0.00243

F23 moved by 0.00528 0.01404 0.00000
C1 -0.00531 -0.00853 -0.00240
F1 -0.00056 0.00143 0.00116
F2 0.00068 0.00043 0.00022
F3 0.00263 -0.00626 -0.00118
F4 0.00065 0.00122 0.00068
F5 0.00518 0.00293 0.00204
F6 0.00064 -0.00044 -0.00194
F7 -0.00142 0.00118 0.00035
F8 0.00046 -0.00017 -0.00085
F9 0.00307 -0.00026 -0.00008
F10 0.00319 0.00318 -0.00003
F11 0.00061 0.00272 0.00396
F12 -0.00211 0.00550 0.00544
F13 -0.00086 0.00095 -0.00026
F14 0.00291 0.00641 0.00232
F15 -0.00518 0.00431 -0.00134
F16 0.00002 -0.00031 0.00161
F17 0.00192 -0.00032 -0.00161
F18 -0.00409 -0.00947 0.00323
F19 0.00151 0.00194 0.00195
F20 -0.00213 0.00056 -0.00101
F21 -0.00221 0.00374 -0.00065
F22 -0.00036 0.00018 -0.00221
F23 0.01237 -0.17640 0.09972
F24 -0.00058 0.00126 0.00022
F25 0.00197 -0.00046 -0.00167
F26 -0.00905 0.00921 -0.02429
F27 -0.00048 0.00172 -0.00120
F28 -0.00250 -0.00646 -0.00202
F29 -0.00009 -0.00015 -0.00145
F30 0.00212 0.00369 -0.00251
F31 -0.00042 -0.00067 -0.00262
F32 0.00058 0.00224 0.00227
F33 -0.00028 0.00065 -0.00196
F34 0.00148 0.00038 0.00176
F35 0.00055 0.00108 0.00119
F36 -0.00013 0.00144 0.00104
Na1 -0.00015 0.00028 0.00107
Na2 -0.00129 0.00609 0.00421
Na3 -0.00012 -0.00103 0.00415
Na4 0.00070 -0.00137 0.00125
Si1 0.00099 0.00053 0.00263
Mn1 0.00199 -0.00303 0.00472
Se1 -0.00193 -0.00879 -0.00208
Pt1 -0.00550 0.17000 -0.09236
Pt2 -0.00107 0.00294 0.00240
Pb1 -0.00436 -0.00523 -0.00302
Pb2 -0.00112 0.00232 0.00287
Pb3 0.00450 -0.01086 -0.00006
Pb4 0.00257 -0.00007 -0.00362

F23 moved by -0.00528 -0.01404 0.00000
C1 0.00416 -0.00034 0.00787
F1 0.00136 -0.00336 0.00195
F2 0.00020 0.00114 0.00239
F3 -0.00156 0.00424 -0.00065
F4 -0.00125 -0.00141 0.00158
F5 -0.00229 -0.00200 -0.00248
F6 0.00093 -0.00094 -0.00063
F7 -0.00278 0.00057 -0.00073
F8 -0.00079 0.00038 0.00013
F9 0.00118 0.00085 0.00099
F10 0.00113 -0.00039 -0.00051
F11 -0.00535 -0.00077 -0.00573
F12 0.00232 -0.00579 -0.00558
F13 -0.00064 0.00130 -0.00180
F14 -0.00139 -0.00021 -0.00008
F15 0.00237 0.00077 0.00057
F16 0.00028 0.00134 0.00221
F17 0.00140 -0.00102 0.00181
F18 -0.00075 0.00595 -0.00613
F19 0.00131 -0.00044 0.00194
F20 -0.00295 0.00047 0.00074
F21 -0.00200 0.00172 -0.00044
F22 -0.00109 -0.00433 0.00472
F23 -0.01367 0.18261 -0.10547
F24 0.00215 0.00084 0.00222
F25 0.00103 0.00093 -0.00213
F26 0.00807 -0.00512 0.02021
F27 -0.00082 -0.00145 0.00164
F28 -0.00089 -0.00407 -0.00055
F29 0.00001 0.00052 -0.00080
F30 0.00152 0.00347 -0.00449
F31 -0.00021 -0.00056 -0.00125
F32 -0.00113 -0.00280 0.00054
F33 -0.00057 0.00158 -0.00031
F34 0.00255 0.00080 0.00012
F35 0.00062 0.00236 0.00201
F36 0.00183 -0.00238 -0.00018
Na1 -0.00060 -0.00297 0.00109
Na2 0.00286 -0.00336 -0.00647
Na3 0.00196 -0.00062 -0.00369
Na4 0.00031 -0.00094 0.00006
Si1 0.00307 0.00738 -0.00696
Mn1 0.00082 -0.00186 0.00006
Se1 -0.00603 0.00173 0.00525
Pt1 0.00435 -0.17614 0.10078
Pt2 0.00168 -0.00337 0.00052
Pb1 -0.00220 0.00270 -0.00057
Pb2 0.00058 -0.00297 0.00063
Pb3 -0.00207 0.00520 -0.00436
Pb4 0.00097 0.00098 -0.00004

F23 moved by 0.00423 0.00020 0.01439
C1 -0.00045 -0.00263 0.00680
F1 -0.00003 0.00420 -0.00651
F2 0.00033 0.00113 0.00293
F3 0.00038 -0.00174 0.00049
F4 -0.00080 -0.00104 0.00178
F5 0.00064 0.00029 -0.00183
F6 0.00056 -0.00059 -0.00011
F7 -0.00162 0.00040 -0.00088
F8 -0.00103 0.00020 0.00050
F9 0.00300 -0.00019 0.00206
F10 0.00186 0.00125 -0.00019
F11 0.00402 0.00761 0.00626
F12 -0.00046 0.00232 0.00150
F13 -0.00057 0.00094 -0.00037
F14 -0.00055 0.00059 -0.00049
F15 0.00058 0.00174 0.00007
F16 0.00054 0.00097 0.00228
F17 0.00166 -0.00123 0.00148
F18 -0.00087 -0.00513 0.00049
F19 -0.00253 0.00245 -0.00250
F20 -0.00313 0.00037 0.00115
F21 -0.00205 0.00256 0.00000
F22 -0.00118 -0.00567 0.00521
F23 -0.03035 0.12153 -0.16370
F24 0.00215 0.00119 0.00286
F25 0.00195 0.00122 -0.00285
F26 -0.00218 -0.02234 0.00404
F27 -0.00077 -0.00134 0.00196
F28 -0.00057 -0.00510 -0.00028
F29 -0.00030 0.00053 -0.00010
F30 0.00215 0.00383 -0.00471
F31 -0.00024 0.00028 -0.00018
F32 -0.00052 -0.00145 0.00069
F33 -0.00048 0.00134 0.00075
F34 0.00173 0.00014 0.00100
F35 0.00089 0.00279 0.00218
F36 0.00122 -0.00117 -0.00098
Na1 -0.00098 -0.00231 -0.00061
Na2 -0.00321 0.00376 0.01009
Na3 0.00176 -0.00093 -0.00425
Na4 0.00033 -0.00071 -0.00037
Si1 0.00285 0.00799 -0.00842
Mn1 0.00139 -0.00311 -0.00233
Se1 -0.00385 -0.00231 0.00091
Pt1 0.03548 -0.11180 0.14710
Pt2 -0.00483 -0.00117 -0.00190
Pb1 -0.00240 -0.00253 0.00000
Pb2 0.00119 -0.00161 -0.00210
Pb3 -0.00032 0.00407 -0.00074
Pb4 -0.00038 0.00064 0.00183

F23 moved by -0.00423 -0.00020 -0.01439
C1 -0.00060 -0.00623 -0.00127
F1 0.00080 -0.00592 0.00949
F2 0.00055 0.00046 -0.00032
F3 0.00076 -0.00044 -0.00218
F4 0.00020 0.00086 0.00049
F5 0.00212 0.00054 0.00135
F6 0.00102 -0.00081 -0.00247
F7 -0.00260 0.00137 0.00050
F8 0.00071 0.00001 -0.00123
F9 0.00125 0.00079 -0.00117
F10 0.00245 0.00153 -0.00036
F11 -0.00888 -0.00588 -0.00812
F12 0.00070 -0.00268 -0.00176
F13 -0.00093 0.00133 -0.00172
F14 0.00206 0.00559 0.00273
F15 -0.00333 0.00332 -0.00083
F16 -0.00025 0.00006 0.00153
F17 0.00166 -0.00011 -0.00126
F18 -0.00389 0.00133 -0.00314
F19 0.00530 -0.00079 0.00631
F20 -0.00195 0.00067 -0.00143
F21 -0.00217 0.00289 -0.00110
F22 -0.00026 0.00157 -0.00273
F23 0.02996 -0.11425 0.16178
F24 -0.00059 0.00091 -0.00043
F25 0.00105 -0.00076 -0.00093
F26 0.00085 0.02592 -0.00868
F27 -0.00052 0.00161 -0.00152
F28 -0.00284 -0.00541 -0.00232
F29 0.00022 -0.00017 -0.00217
F30 0.00149 0.00334 -0.00231
F31 -0.00040 -0.00153 -0.00371
F32 -0.00004 0.00087 0.00211
F33 -0.00038 0.00089 -0.00303
F34 0.00232 0.00106 0.00087
F35 0.00028 0.00063 0.00101
F36 0.00049 0.00023 0.00184
Na1 0.00024 -0.00039 0.00279
Na2 0.00534 -0.00148 -0.01330
Na3 0.00007 -0.00072 0.00472
Na4 0.00069 -0.00162 0.00168
Si1 0.00121 -0.00012 0.00411
Mn1 0.00142 -0.00174 0.00715
Se1 -0.00413 -0.00472 0.00231
Pt1 -0.03765 0.10587 -0.14089
Pt2 0.00553 0.00075 0.00486
Pb1 -0.00417 0.00007 -0.00362
Pb2 -0.00172 0.00094 0.00563
Pb3 0.00268 -0.00972 -0.00376
Pb4 0.00392 0.00032 -0.00549

F24 moved by 0.01500 0.00001 0.00001
C1 -0.00055 -0.00482 0.00249
F1 -0.00040 -0.00060 0.00253
F2 0.00036 0.00111 0.00127
F3 0.00112 -0.00125 -0.00105
F4 -0.00031 -0.00011 0.00093
F5 0.00145 0.00047 -0.00012
F6 -0.00196 -0.00039 -0.01772
F7 -0.00221 0.00100 -0.00012
F8 0.01254 0.00553 0.01229
F9 0.00248 0.00060 0.00052
F10 0.00239 -0.00436 -0.00186
F11 -0.00240 0.00088 -0.00074
F12 -0.00034 -0.00025 0.00001
F13 -0.00145 0.00200 -0.00195
F14 0.00078 0.00302 0.00145
F15 -0.00131 0.00219 0.00014
F16 0.00048 0.00247 -0.00007
F17 0.00212 -0.00077 0.00009
F18 -0.00248 -0.00237 0.00022
F19 0.00126 0.00076 0.00225
F20 -0.00277 0.00086 -0.00017
F21 -0.00173 -0.00239 0.00717
F22 -0.00072 -0.00199 0.00132
F23 0.00057 -0.00215 0.00242
F24 -0.07509 -0.00714 -0.06279
F25 0.00201 0.00075 -0.00257
F26 0.00846 0.00013 0.00397
F27 -0.00021 0.00084 -0.00050
F28 -0.00159 -0.00506 -0.00123
F29 -0.00402 0.00109 -0.00299
F30 0.00181 0.00358 -0.00347
F31 -0.00513 0.00024 0.00425
F32 -0.00023 -0.00008 0.00146
F33 0.00005 0.00095 -0.00188
F34 0.00236 0.00121 0.00056
F35 0.00108 0.00188 0.00178
F36 0.00022 0.00087 0.00095
Na1 -0.00032 0.00014 0.00160
Na2 0.00112 0.00032 -0.00188
Na3 -0.00358 -0.00072 0.00234
Na4 0.00066 -0.00064 0.00060
Si1 0.00164 0.00306 -0.00130
Mn1 0.06082 0.00444 0.06361
Se1 0.00163 -0.00491 0.00262
Pt1 -0.00272 0.00394 -0.00351
Pt2 -0.00064 -0.00063 0.00197
Pb1 -0.00168 -0.00073 -0.00233
Pb2 -0.00116 -0.00344 0.00241
Pb3 0.00089 -0.00252 -0.00314
Pb4 0.00669 0.00321 -0.01182

F24 moved by -0.01500 -0.00001 -0.00001
C1 -0.00053 -0.00406 0.00303
F1 0.00117 -0.00128 0.00054
F2 0.00051 0.00047 0.00135
F3 0.00001 -0.00085 -0.00071
F4 -0.00030 -0.00008 0.00134
F5 0.00133 0.00039 -0.00035
F6 0.00351 -0.00105 0.01533
F7 -0.00200 0.00077 -0.00026
F8 -0.01227 -0.00508 -0.01252
F9 0.00178 -0.00001 0.00038
F10 0.00196 0.00702 0.00126
F11 -0.00230 0.00107 -0.00091
F12 0.00058 -0.00016 -0.00028
F13 -0.00006 0.00028 -0.00014
F14 0.00070 0.00316 0.00078
F15 -0.00143 0.00287 -0.00090
F16 -0.00021 -0.00141 0.00388
F17 0.00120 -0.00058 0.00014
F18 -0.00236 -0.00128 -0.00300
F19 0.00152 0.00081 0.00157
F20 -0.00232 0.00019 -0.00010
F21 -0.00255 0.00774 -0.00818
F22 -0.00074 -0.00217 0.00123
F23 0.00043 0.00083 -0.00043
F24 0.07707 0.00909 0.06370
F25 0.00098 -0.00032 -0.00118
F26 -0.01008 0.00411 -0.00886
F27 -0.00109 -0.00059 0.00095
F28 -0.00180 -0.00546 -0.00135
F29 0.00392 -0.00080 0.00060
F30 0.00183 0.00360 -0.00354
F31 0.00445 -0.00147 -0.00803
F32 -0.00032 -0.00048 0.00134
F33 -0.00090 0.00129 -0.00037
F34 0.00170 0.00002 0.00132
F35 0.00009 0.00155 0.00143
F36 0.00149 -0.00183 -0.00010
Na1 -0.00043 -0.00285 0.00056
Na2 0.00045 0.00230 -0.00040
Na3 0.00545 -0.00092 -0.00189
Na4 0.00035 -0.00168 0.00070
Si1 0.00243 0.00486 -0.00307
Mn1 -0.05840 -0.00913 -0.05770
Se1 -0.00963 -0.00217 0.00057
Pt1 -0.00039 -0.00238 0.00469
Pt2 0.00127 0.00020 0.00097
Pb1 -0.00488 -0.00173 -0.00125
Pb2 0.00065 0.00274 0.00107
Pb3 0.00147 -0.00309 -0.00131
Pb4 -0.00328 -0.00221 0.00811

F24 moved by 0.00528 0.01404 0.00000
C1 -0.00047 -0.00548 0.00191
F1 -0.00014 -0.00094 0.00197
F2 0.00039 0.00184 0.00141
F3 0.00087 -0.00085 -0.00104
F4 -0.00054 -0.00035 0.00065
F5 0.00147 0.00055 0.00002
F6 -0.00045 -0.00356 -0.01043
F7 -0.00224 0.00115 0.00002
F8 0.00847 0.00092 0.00711
F9 0.00243 0.00055 0.00055
F10 -0.00100 0.00271 0.00146
F11 -0.00249 0.00067 -0.00061
F12 -0.00068 0.00161 0.00209
F13 -0.00345 0.00578 -0.00438
F14 0.00085 0.00141 0.00085
F15 -0.00101 0.00205 -0.00025
F16 0.00341 0.00505 -0.00171
F17 0.00150 -0.00043 0.00000
F18 -0.00323 -0.00146 -0.00258
F19 0.00127 0.00042 0.00192
F20 -0.00231 0.00132 -0.00035
F21 -0.00913 0.00299 -0.01427
F22 -0.00078 -0.00143 0.00123
F23 0.00044 -0.00096 0.00166
F24 -0.03362 -0.05517 -0.03524
F25 0.00167 0.00077 -0.00204
F26 0.00216 -0.00024 -0.00013
F27 -0.00031 0.00077 -0.00065
F28 -0.00159 -0.00467 -0.00127
F29 0.00321 0.00983 0.01463
F30 0.00176 0.00378 -0.00335
F31 -0.00164 -0.00552 0.00304
F32 -0.00021 0.00007 0.00162
F33 -0.00050 0.00128 -0.00113
F34 0.00635 0.00586 0.00076
F35 0.00091 0.00179 0.00173
F36 0.00118 0.00002 0.00363
Na1 0.00093 -0.00341 0.00128
Na2 0.00089 0.00047 -0.00205
Na3 -0.00093 0.00054 0.00129
Na4 0.00051 -0.00146 0.00143
Si1 0.00183 0.00208 -0.00081
Mn1 0.02879 0.04188 0.04217
Se1 -0.00427 -0.01207 0.00009
Pt1 -0.00058 0.00257 -0.00037
Pt2 -0.00011 -0.00091 0.00131
Pb1 -0.00231 0.00032 -0.00216
Pb2 -0.00358 -0.00676 0.00188
Pb3 0.00126 -0.00270 -0.00408
Pb4 0.00499 0.00754 -0.00879

F24 moved by -0.00528 -0.01404 0.00000
C1 -0.00061 -0.00342 0.00363
F1 0.00090 -0.00095 0.00109
F2 0.00049 -0.00025 0.00122
F3 0.00026 -0.00126 -0.00072
F4 -0.00006 0.00017 0.00162
F5 0.00131 0.00030 -0.00050
F6 0.00202 0.00225 0.00781
F7 -0.00198 0.00062 -0.00040
F8 -0.00861 -0.00078 -0.00769
F9 0.00184 0.00003 0.00036
F10 0.00541 0.00012 -0.00203
F11 -0.00221 0.00128 -0.00104
F12 0.00097 -0.00208 -0.00245
F13 0.00204 -0.00364 0.00241
F14 0.00066 0.00478 0.00137
F15 -0.00175 0.00302 -0.00052
F16 -0.00300 -0.00384 0.00543
F17 0.00181 -0.00091 0.00022
F18 -0.00163 -0.00220 -0.00020
F19 0.00152 0.00114 0.00191
F20 -0.00279 -0.00028 0.00009
F21 0.00509 0.00244 0.01332
F22 -0.00068 -0.00273 0.00133
F23 0.00057 -0.00039 0.00034
F24 0.03501 0.05767 0.03737
F25 0.00132 -0.00033 -0.00174
F26 -0.00346 0.00448 -0.00453
F27 -0.00100 -0.00049 0.00110
F28 -0.00181 -0.00585 -0.00131
F29 -0.00329 -0.00912 -0.01633
F30 0.00188 0.00340 -0.00368
F31 0.00100 0.00421 -0.00699
F32 -0.00035 -0.00063 0.00118
F33 -0.00035 0.00095 -0.00114
F34 -0.00242 -0.00477 0.00112
F35 0.00025 0.00163 0.00146
F36 0.00050 -0.00099 -0.00287
Na1 -0.00168 0.00074 0.00087
Na2 0.00068 0.00218 -0.00023
Na3 0.00275 -0.00221 -0.00083
Na4 0.00050 -0.00087 -0.00014
Si1 0.00225 0.00581 -0.00357
Mn1 -0.02624 -0.04729 -0.03755
Se1 -0.00373 0.00497 0.00311
Pt1 -0.00254 -0.00093 0.00152
Pt2 0.00075 0.00052 0.00165
Pb1 -0.00428 -0.00282 -0.00138
Pb2 0.00304 0.00614 0.00154
Pb3 0.00111 -0.00292 -0.00033
Pb4 -0.00146 -0.00668 0.00508

F24 moved by 0.00423 0.00020 0.01439
C1 -0.00088 -0.00380 0.00155
F1 0.00217 0.00011 0.00533
F2 0.00042 0.00129 0.00080
F3 0.00139 -0.00146 -0.00222
F4 -0.00084 -0.00047 0.00192
F5 0.00166 0.00035 0.00028
F6 -0.00833 -0.00290 0.01344
F7 -0.00201 0.00068 -0.00001
F8 0.01149 0.00511 -0.00114
F9 0.00342 0.00131 0.00045
F10 0.00083 0.00480 -0.00112
F11 -0.00407 0.00179 0.00030
F12 -0.00008 0.00081 0.00031
F13 -0.00267 0.00387 -0.00431
F14 -0.00328 0.00925 0.00634
F15 -0.00011 0.00078 0.00173
F16 -0.00298 -0.00421 -0.00302
F17 0.00227 -0.00128 0.00099
F18 -0.00102 -0.00442 -0.00104
F19 -0.00349 0.00092 0.00300
F20 -0.00271 0.00013 -0.00042
F21 0.00394 -0.01009 0.00839
F22 -0.00081 -0.00188 0.00192
F23 0.00055 -0.00214 0.00308
F24 -0.08503 -0.01775 -0.26905
F25 -0.00140 -0.00693 0.01074
F26 0.00829 0.00044 0.00073
F27 -0.00062 -0.00019 -0.00059
F28 -0.00152 -0.00467 -0.00060
F29 0.00057 0.01388 0.00123
F30 0.00172 0.00333 -0.00318
F31 0.00213 0.00358 0.02165
F32 -0.00017 -0.00064 0.00188
F33 -0.00152 0.00195 0.00205
F34 0.00391 0.00365 -0.00014
F35 0.00112 0.00336 0.00312
F36 -0.00005 0.00435 0.00104
Na1 0.00051 -0.00097 0.00370
Na2 0.00099 -0.00241 -0.00488
Na3 -0.00048 -0.00085 0.00347
Na4 0.00056 0.00147 0.00012
Si1 0.00182 0.00465 -0.00189
Mn1 0.06876 0.01424 0.20518
Se1 -0.00214 -0.01544 0.01000
Pt1 -0.00352 0.00446 -0.00292
Pt2 0.00191 -0.00439 -0.00699
Pb1 0.00478 0.00121 -0.01369
Pb2 -0.00270 -0.00496 0.01059
Pb3 -0.00083 -0.00347 -0.00760
Pb4 0.00806 0.00380 -0.00054

F24 moved by -0.00423 -0.00020 -0.01439
C1 -0.00020 -0.00508 0.00390
F1 -0.00141 -0.00197 -0.00217
F2 0.00046 0.00031 0.00179
F3 -0.00027 -0.00062 0.00048
F4 0.00022 0.00025 0.00033
F5 0.00114 0.00050 -0.00073
F6 0.00935 0.00139 -0.01575
F7 -0.00222 0.00108 -0.00035
F8 -0.01145 -0.00475 0.00010
F9 0.00085 -0.00068 0.00041
F10 0.00347 -0.00193 0.00062
F11 -0.00066 0.00017 -0.00194
F12 0.00032 -0.00118 -0.00053
F13 0.00111 -0.00153 0.00215
F14 0.00471 -0.00309 -0.00404
F15 -0.00260 0.00424 -0.00245
F16 0.00320 0.00511 0.00686
F17 0.00107 -0.00007 -0.00077
F18 -0.00380 0.00079 -0.00172
F19 0.00633 0.00068 0.00088
F20 -0.00237 0.00091 0.00012
F21 -0.00798 0.01490 -0.00941
F22 -0.00065 -0.00227 0.00063
F23 0.00045 0.00077 -0.00103
F24 0.07927 0.01718 0.25149
F25 0.00441 0.00744 -0.01457
F26 -0.00974 0.00374 -0.00532
F27 -0.00066 0.00049 0.00099
F28 -0.00187 -0.00581 -0.00198
F29 -0.00075 -0.01308 -0.00369
F30 0.00191 0.00384 -0.00382
F31 -0.00248 -0.00460 -0.02402
F32 -0.00038 0.00007 0.00094
F33 0.00068 0.00029 -0.00440
F34 0.00022 -0.00235 0.00201
F35 0.00006 0.00008 0.00008
F36 0.00175 -0.00541 -0.00024
Na1 -0.00126 -0.00169 -0.00149
Na2 0.00060 0.00494 0.00254
Na3 0.00219 -0.00079 -0.00289
Na4 0.00046 -0.00374 0.00120
Si1 0.00221 0.00325 -0.00236
Mn1 -0.05893 -0.01663 -0.18034
Se1 -0.00589 0.00804 -0.00686
Pt1 0.00038 -0.00285 0.00390
Pt2 -0.00128 0.00390 0.00999
Pb1 -0.01117 -0.00357 0.00992
Pb2 0.00218 0.00421 -0.00692
Pb3 0.00315 -0.00212 0.00305
Pb4 -0.00415 -0.00255 -0.00460

F25 moved by 0.01500 0.00001 0.00001
C1 -0.00001 -0.00309 0.00360
F1 0.00264 -0.00036 0.00033
F2 0.00052 0.00101 0.00134
F3 0.00061 -0.00154 -0.00257
F4 -0.00029 -0.00018 0.00123
F5 0.00118 0.00012 -0.00050
F6 0.00154 -0.00098 -0.00156
F7 -0.00251 0.00041 -0.00033
F8 -0.00067 -0.00009 -0.00051
F9 -0.00376 0.00043 0.00938
F10 0.00247 0.00257 -0.00088
F11 -0.00187 0.00101 -0.00607
F12 0.00013 0.00005 -0.00012
F13 -0.00121 0.00205 -0.00179
F14 0.00035 0.00366 0.00223
F15 -0.00106 0.00253 -0.00018
F16 -0.00081 -0.00128 0.00034
F17 0.00183 -0.00055 0.00020
F18 -0.00093 -0.00112 -0.00246
F19 0.00512 -0.00185 0.00584
F20 -0.00251 0.00053 -0.00014
F21 -0.00209 0.00275 -0.00070
F22 -0.00053 -0.00211 0.00158
F23 0.00183 -0.00067 0.00109
F24 0.00129 0.00104 -0.00198
F25 -0.05170 -0.00106 0.07092
F26 -0.00035 0.00197 -0.00255
F27 -0.00060 0.00013 0.00011
F28 -0.00142 -0.00430 -0.00267
F29 0.00048 -0.00049 -0.00128
F30 0.00177 0.00352 -0.00363
F31 -0.00007 -0.00062 -0.00203
F32 -0.00039 -0.00063 0.00138
F33 -0.01390 0.00158 -0.01347
F34 0.00228 0.00108 0.00075
F35 -0.00026 0.00004 0.00372
F36 0.00098 0.00071 0.00004
Na1 -0.00143 -0.00201 0.00262
Na2 -0.00302 0.00171 -0.00332
Na3 0.00112 0.00040 0.00083
Na4 0.00075 -0.00172 0.00075
Si1 0.00166 0.00386 -0.00234
Mn1 0.00121 -0.00144 0.00389
Se1 -0.00435 -0.00571 0.00318
Pt1 -0.00645 0.00074 0.00197
Pt2 0.07113 0.00079 -0.06234
Pb1 -0.00478 0.00064 -0.00232
Pb2 0.00150 -0.00054 0.00341
Pb3 0.00065 -0.00396 -0.00321
Pb4 0.00392 0.00117 -0.00180

F25 moved by -0.01500 -0.00001 -0.00001
C1 -0.00110 -0.00580 0.00191
F1 -0.00195 -0.00155 0.00279
F2 0.00035 0.00057 0.00127
F3 0.00051 -0.00054 0.00084
F4 -0.00033 -0.00002 0.00103
F5 0.00161 0.00074 0.00004
F6 0.00003 -0.00041 -0.00103
F7 -0.00169 0.00134 -0.00005
F8 0.00035 0.00030 -0.00021
F9 0.00801 0.00023 -0.00868
F10 0.00184 0.00020 0.00034
F11 -0.00270 0.00092 0.00414
F12 0.00011 -0.00046 -0.00015
F13 -0.00029 0.00021 -0.00027
F14 0.00113 0.00249 -0.00002
F15 -0.00168 0.00252 -0.00058
F16 0.00111 0.00230 0.00349
F17 0.00149 -0.00079 0.00001
F18 -0.00393 -0.00256 -0.00027
F19 -0.00223 0.00335 -0.00191
F20 -0.00257 0.00051 -0.00014
F21 -0.00212 0.00270 -0.00040
F22 -0.00093 -0.00204 0.00097
F23 -0.00082 -0.00068 0.00093
F24 0.00026 0.00106 0.00437
F25 0.05504 0.00135 -0.07357
F26 -0.00094 0.00222 -0.00208
F27 -0.00070 0.00015 0.00033
F28 -0.00198 -0.00620 0.00003
F29 -0.00057 0.00086 -0.00098
F30 0.00188 0.00366 -0.00338
F31 -0.00057 -0.00063 -0.00188
F32 -0.00017 0.00007 0.00142
F33 0.01281 0.00063 0.01114
F34 0.00177 0.00012 0.00112
F35 0.00145 0.00338 -0.00050
F36 0.00072 -0.00165 0.00081
Na1 0.00069 -0.00068 -0.00049
Na2 0.00465 0.00090 0.00108
Na3 0.00070 -0.00207 -0.00037
Na4 0.00026 -0.00059 0.00056
Si1 0.00241 0.00404 -0.00199
Mn1 0.00162 -0.00343 0.00094
Se1 -0.00361 -0.00136 0.00000
Pt1 0.00335 0.00087 -0.00092
Pt2 -0.07083 -0.00115 0.06479
Pb1 -0.00175 -0.00309 -0.00124
Pb2 -0.00204 -0.00013 0.00005
Pb3 0.00173 -0.00165 -0.00124
Pb4 -0.00037 0.00001 -0.00204

F25 moved by 0.00528 0.01404 0.00000
C1 0.00274 -0.00745 0.00024
F1 0.00200 -0.00106 0.00104
F2 0.00051 0.00087 0.00112
F3 0.00067 -0.00154 -0.00219
F4 -0.00013 0.00035 0.00133
F5 0.00093 0.00086 -0.00003
F6 0.00160 -0.00086 -0.00179
F7 -0.00388 0.00414 0.00168
F8 -0.00090 -0.00040 -0.00060
F9 0.00053 -0.00001 0.00004
F10 0.00269 0.00345 -0.00117
F11 -0.00092 -0.00001 -0.00032
F12 -0.00001 0.00050 0.00019
F13 -0.00130 0.00223 -0.00190
F14 0.00074 0.00527 0.00221
F15 -0.00131 0.00326 -0.00037
F16 -0.00137 -0.00353 0.00042
F17 0.00185 -0.00029 0.00002
F18 -0.00187 -0.00316 -0.00166
F19 -0.00067 0.00008 0.00195
F20 -0.00260 0.00068 -0.00046
F21 -0.00218 0.00317 -0.00086
F22 -0.00079 -0.00157 0.00107
F23 0.00127 -0.00148 0.00193
F24 0.00146 0.00140 -0.00703
F25 -0.01823 -0.05081 0.04193
F26 -0.00014 0.00153 -0.00226
F27 -0.00060 0.00043 -0.00003
F28 0.00050 -0.00580 -0.00959
F29 0.00036 -0.00092 -0.00139
F30 0.00123 0.00352 -0.00262
F31 -0.00052 -0.00105 -0.00319
F32 -0.00062 0.00123 0.00175
F33 -0.00412 -0.01459 -0.01094
F34 0.00286 0.00164 0.00096
F35 -0.00232 -0.00299 0.00772
F36 0.00121 0.00210 -0.00003
Na1 -0.00105 -0.00159 0.00222
Na2 0.00015 0.00253 -0.00168
Na3 0.00104 0.00010 0.00073
Na4 0.00060 -0.00228 0.00130
Si1 0.00183 0.00278 -0.00145
Mn1 0.00251 -0.00088 0.00644
Se1 -0.00503 -0.00799 0.00345
Pt1 -0.00298 0.00410 0.00068
Pt2 0.02145 0.05202 -0.01210
Pb1 -0.00293 -0.00134 -0.00301
Pb2 0.00129 0.00035 0.00446
Pb3 -0.00030 -0.00596 -0.00369
Pb4 0.00474 0.01918 -0.01454

F25 moved by -0.00528 -0.01404 0.00000
C1 -0.00379 -0.00144 0.00526
F1 -0.00128 -0.00082 0.00206
F2 0.00037 0.00071 0.00149
F3 0.00046 -0.00055 0.00046
F4 -0.00049 -0.00055 0.00092
F5 0.00185 0.00000 -0.00044
F6 -0.00004 -0.00052 -0.00079
F7 -0.00036 -0.00227 -0.00199
F8 0.00058 0.00061 -0.00013
F9 0.00371 0.00061 0.00087
F10 0.00161 -0.00069 0.00063
F11 -0.00377 0.00196 -0.00134
F12 0.00025 -0.00091 -0.00046
F13 -0.00019 0.00002 -0.00017
F14 0.00076 0.00087 0.00003
F15 -0.00144 0.00181 -0.00038
F16 0.00168 0.00460 0.00343
F17 0.00147 -0.00106 0.00019
F18 -0.00299 -0.00050 -0.00110
F19 0.00345 0.00152 0.00186
F20 -0.00249 0.00036 0.00018
F21 -0.00204 0.00228 -0.00024
F22 -0.00067 -0.00259 0.00148
F23 -0.00026 0.00013 0.00008
F24 0.00009 0.00069 0.00953
F25 0.02155 0.05152 -0.04750
F26 -0.00115 0.00268 -0.00239
F27 -0.00069 -0.00016 0.00047
F28 -0.00375 -0.00457 0.00660
F29 -0.00045 0.00130 -0.00086
F30 0.00240 0.00365 -0.00438
F31 -0.00011 -0.00019 -0.00070
F32 0.00006 -0.00178 0.00106
F33 0.00321 0.01667 0.00861
F34 0.00119 -0.00045 0.00092
F35 0.00355 0.00635 -0.00474
F36 0.00048 -0.00305 0.00088
Na1 0.00032 -0.00110 -0.00008
Na2 0.00141 0.00008 -0.00061
Na3 0.00078 -0.00177 -0.00026
Na4 0.00041 -0.00004 0.00001
Si1 0.00224 0.00513 -0.00288
Mn1 0.00031 -0.00401 -0.00165
Se1 -0.00294 0.00094 -0.00027
Pt1 -0.00010 -0.00250 0.00042
Pt2 -0.02116 -0.05232 0.01655
Pb1 -0.00362 -0.00114 -0.00057
Pb2 -0.00185 -0.00102 -0.00101
Pb3 0.00266 0.00036 -0.00076
Pb4 -0.00123 -0.01863 0.01172

F25 moved by 0.00423 0.00020 0.01439
C1 0.00185 -0.00609 0.00282
F1 -0.00092 -0.00049 0.00079
F2 0.00025 0.00020 0.00151
F3 0.00075 -0.00020 0.00279
F4 -0.00054 -0.00046 0.00046
F5 0.00074 0.00053 -0.00077
F6 -0.00108 0.00016 -0.00098
F7 -0.00308 0.00262 0.00028
F8 0.00135 0.00073 0.00058
F9 0.00281 -0.00028 0.00608
F10 0.00130 -0.00170 0.00145
F11 -0.00557 0.00393 -0.00811
F12 0.00017 -0.00089 0.00003
F13 0.00073 -0.00182 0.00148
F14 0.00141 0.00101 -0.00225
F15 -0.00180 0.00231 -0.00103
F16 0.00227 0.00435 0.01037
F17 0.00151 -0.00116 -0.00035
F18 -0.00372 -0.00054 0.00043
F19 0.00726 -0.00187 0.00328
F20 -0.00248 0.00025 0.00030
F21 -0.00207 0.00288 0.00009
F22 -0.00057 -0.00296 0.00099
F23 0.00093 -0.00046 0.00005
F24 0.00026 0.00115 0.01309
F25 0.05287 0.01905 -0.26508
F26 -0.00120 0.00240 -0.00108
F27 -0.00073 0.00000 0.00070
F28 -0.00227 -0.00933 -0.00511
F29 -0.00160 0.00218 -0.00045
F30 0.00157 0.00372 -0.00333
F31 0.00058 0.00046 0.00038
F32 -0.00063 0.00036 0.00130
F33 -0.01692 -0.00110 0.03150
F34 0.00118 -0.00126 0.00199
F35 0.00080 0.00392 0.00045
F36 0.00050 -0.00524 0.00207
Na1 0.00238 0.00058 -0.00357
Na2 0.00003 0.00126 0.00051
Na3 0.00050 -0.00441 -0.00226
Na4 0.00023 0.00074 0.00019
Si1 0.00235 0.00560 -0.00250
Mn1 0.00022 -0.00618 -0.00501
Se1 -0.00354 0.00320 -0.00446
Pt1 -0.00196 -0.00173 -0.00179
Pt2 -0.03137 -0.00527 0.22267
Pb1 -0.00267 -0.00277 0.00276
Pb2 -0.00567 -0.00031 -0.00826
Pb3 0.00214 -0.00089 0.00182
Pb4 0.00142 -0.00595 0.00322

F25 moved by -0.00423 -0.00020 -0.01439
C1 -0.00295 -0.00276 0.00277
F1 0.00170 -0.00139 0.00225
F2 0.00063 0.00140 0.00113
F3 0.00038 -0.00191 -0.00458
F4 -0.00007 0.00027 0.00182
F5 0.00204 0.00031 0.00029
F6 0.00264 -0.00156 -0.00157
F7 -0.00113 -0.00085 -0.00067
F8 -0.00168 -0.00052 -0.00130
F9 0.00144 0.00090 -0.00535
F10 0.00301 0.00445 -0.00198
F11 0.00078 -0.00199 0.00670
F12 0.00008 0.00047 -0.00031
F13 -0.00224 0.00408 -0.00356
F14 0.00009 0.00516 0.00444
F15 -0.00095 0.00275 0.00028
F16 -0.00197 -0.00334 -0.00639
F17 0.00181 -0.00019 0.00059
F18 -0.00115 -0.00312 -0.00320
F19 -0.00435 0.00336 0.00057
F20 -0.00261 0.00080 -0.00055
F21 -0.00215 0.00256 -0.00118
F22 -0.00089 -0.00121 0.00159
F23 0.00007 -0.00087 0.00193
F24 0.00131 0.00095 -0.01061
F25 -0.05618 -0.01847 0.27766
F26 -0.00010 0.00182 -0.00360
F27 -0.00057 0.00027 -0.00025
F28 -0.00121 -0.00122 0.00277
F29 0.00153 -0.00183 -0.00179
F30 0.00208 0.00346 -0.00372
F31 -0.00120 -0.00168 -0.00420
F32 0.00008 -0.00094 0.00150
F33 0.01659 0.00336 -0.03461
F34 0.00286 0.00245 -0.00012
F35 0.00033 -0.00047 0.00289
F36 0.00118 0.00424 -0.00123
Na1 -0.00315 -0.00330 0.00575
Na2 0.00149 0.00136 -0.00284
Na3 0.00133 0.00280 0.00273
Na4 0.00078 -0.00305 0.00109
Si1 0.00172 0.00230 -0.00190
Mn1 0.00258 0.00133 0.00973
Se1 -0.00442 -0.01023 0.00766
Pt1 -0.00116 0.00331 0.00303
Pt2 0.03810 0.00549 -0.23667
Pb1 -0.00383 0.00027 -0.00635
Pb2 0.00517 -0.00040 0.01172
Pb3 0.00024 -0.00469 -0.00625
Pb4 0.00193 0.00629 -0.00609

F26 moved by 0.01500 0.00001 0.00001
C1 -0.00036 -0.00519 0.00305
F1 -0.00065 0.00249 0.00118
F2 0.00056 0.00087 0.00137
F3 0.00044 -0.00478 0.00135
F4 -0.00028 -0.00014 0.00109
F5 0.00131 0.00045 -0.00030
F6 0.00073 -0.00080 -0.00079
F7 -0.00232 0.00111 -0.00016
F8 0.00231 0.00023 -0.00134
F9 0.00214 0.00032 0.00046
F10 0.00336 0.00174 -0.00047
F11 -0.00223 0.00103 -0.00054
F12 0.00054 -0.00068 -0.00029
F13 -0.00043 0.00058 -0.00082
F14 0.00102 0.00240 0.00065
F15 -0.00136 0.00244 -0.00033
F16 0.00082 0.00126 0.00250
F17 0.00176 -0.00070 0.00007
F18 -0.00562 0.00259 -0.00684
F19 0.00375 -0.00496 0.00759
F20 -0.00268 0.00045 -0.00012
F21 -0.00182 0.00231 -0.00037
F22 -0.00071 -0.00229 0.00152
F23 -0.01625 -0.00350 0.00440
F24 0.01021 0.00055 0.00802
F25 0.00180 0.00067 -0.00258
F26 -0.04829 0.03755 -0.03078
F27 -0.00086 0.00031 0.00014
F28 -0.00167 -0.00526 -0.00126
F29 0.00034 0.00067 -0.00096
F30 0.00187 0.00378 -0.00366
F31 -0.00014 -0.00040 -0.00064
F32 -0.00012 0.00024 0.00144
F33 -0.00059 0.00103 -0.00127
F34 0.00192 0.00032 0.00104
F35 0.00059 0.00168 0.00148
F36 0.00250 -0.00243 0.00064
Na1 -0.00014 -0.00222 0.00096
Na2 0.00107 0.00081 -0.00169
Na3 0.00363 -0.00076 -0.00296
Na4 0.00050 -0.00105 0.00055
Si1 0.00207 0.00398 -0.00221
Mn1 -0.00144 -0.00334 -0.00191
Se1 -0.00645 -0.00149 0.00050
Pt1 0.05757 -0.02733 0.02235
Pt2 -0.00001 -0.00007 0.00160
Pb1 -0.00300 -0.00142 -0.00284
Pb2 -0.00134 0.00038 0.00220
Pb3 0.00087 -0.00193 -0.00180
Pb4 -0.00493 -0.00124 0.00080

F26 moved by -0.01500 -0.00001 -0.00001
C1 -0.00072 -0.00370 0.00248
F1 0.00136 -0.00435 0.00185
F2 0.00032 0.00072 0.00125
F3 0.00072 0.00279 -0.00312
F4 -0.00033 -0.00006 0.00118
F5 0.00147 0.00041 -0.00017
F6 0.00082 -0.00059 -0.00179
F7 -0.00190 0.00066 -0.00022
F8 -0.00265 -0.00002 0.00063
F9 0.00212 0.00027 0.00045
F10 0.00094 0.00103 -0.00007
F11 -0.00247 0.00092 -0.00110
F12 -0.00029 0.00025 0.00001
F13 -0.00107 0.00168 -0.00126
F14 0.00047 0.00373 0.00155
F15 -0.00137 0.00261 -0.00042
F16 -0.00052 -0.00020 0.00135
F17 0.00156 -0.00065 0.00015
F18 0.00079 -0.00602 0.00399
F19 -0.00107 0.00673 -0.00411
F20 -0.00242 0.00059 -0.00014
F21 -0.00240 0.00313 -0.00073
F22 -0.00075 -0.00188 0.00104
F23 0.01735 0.00218 -0.00237
F24 -0.00833 0.00152 -0.00534
F25 0.00121 -0.00019 -0.00124
F26 0.04611 -0.03260 0.02550
F27 -0.00044 -0.00004 0.00031
F28 -0.00172 -0.00525 -0.00132
F29 -0.00042 -0.00030 -0.00129
F30 0.00177 0.00339 -0.00336
F31 -0.00050 -0.00083 -0.00322
F32 -0.00043 -0.00081 0.00136
F33 -0.00026 0.00120 -0.00102
F34 0.00212 0.00087 0.00084
F35 0.00058 0.00175 0.00172
F36 -0.00077 0.00145 0.00019
Na1 -0.00060 -0.00048 0.00120
Na2 0.00052 0.00179 -0.00064
Na3 -0.00175 -0.00090 0.00344
Na4 0.00051 -0.00127 0.00075
Si1 0.00200 0.00394 -0.00215
Mn1 0.00429 -0.00154 0.00664
Se1 -0.00152 -0.00553 0.00270
Pt1 -0.06014 0.02774 -0.02036
Pt2 0.00062 -0.00036 0.00138
Pb1 -0.00356 -0.00103 -0.00074
Pb2 0.00080 -0.00108 0.00127
Pb3 0.00149 -0.00362 -0.00266
Pb4 0.00842 0.00218 -0.00441

F26 moved by 0.00528 0.01404 0.00000
C1 -0.00242 -0.01170 0.00056
F1 0.00210 -0.00588 0.00291
F2 0.00041 0.00187 0.00108
F3 -0.00153 0.00275 -0.00189
F4 -0.00036 0.00015 0.00009
F5 0.00285 0.00176 0.00114
F6 0.00030 -0.00100 -0.00207
F7 -0.00272 0.00220 0.00038
F8 0.00116 -0.00072 -0.00109
F9 0.00204 0.00033 0.00007
F10 0.00363 0.00230 -0.00030
F11 -0.00315 -0.00014 -0.00153
F12 -0.00058 0.00161 0.00116
F13 -0.00134 0.00254 -0.00152
F14 0.00140 0.00333 0.00141
F15 -0.00231 0.00284 -0.00043
F16 0.00031 0.00005 0.00227
F17 0.00207 -0.00016 -0.00094
F18 -0.00350 -0.00029 -0.00400
F19 0.00071 -0.00701 0.00686
F20 -0.00283 0.00143 -0.00064
F21 -0.00195 0.00238 -0.00079
F22 -0.00063 -0.00064 -0.00013
F23 -0.00850 0.00671 -0.02090
F24 0.00215 -0.00079 0.00252
F25 0.00149 -0.00015 -0.00181
F26 0.01692 -0.18779 0.12319
F27 -0.00064 0.00292 -0.00252
F28 -0.00209 -0.00533 -0.00170
F29 0.00014 -0.00078 -0.00110
F30 0.00223 0.00474 -0.00371
F31 -0.00043 -0.00106 -0.00286
F32 0.00054 0.00391 0.00224
F33 -0.00053 0.00082 -0.00120
F34 0.00219 0.00207 0.00099
F35 0.00052 0.00094 0.00102
F36 -0.00117 0.00118 0.00081
Na1 -0.00090 -0.00263 0.00016
Na2 -0.00054 0.00263 0.00182
Na3 0.00129 0.00164 0.00217
Na4 0.00055 -0.00155 0.00111
Si1 0.00183 -0.00051 0.00218
Mn1 0.00091 -0.00080 0.00389
Se1 -0.00243 -0.00922 0.00204
Pt1 -0.00927 0.18687 -0.10684
Pt2 0.00144 0.00082 0.00286
Pb1 -0.00339 0.00050 -0.00229
Pb2 0.00077 -0.00079 0.00088
Pb3 0.00227 -0.00626 -0.00236
Pb4 0.00096 0.00415 -0.00321

F26 moved by -0.00528 -0.01404 0.00000
C1 0.00134 0.00286 0.00495
F1 -0.00129 0.00392 0.00026
F2 0.00047 -0.00030 0.00153
F3 0.00257 -0.00471 0.00009
F4 -0.00025 -0.00033 0.00218
F5 -0.00008 -0.00092 -0.00161
F6 0.00127 -0.00039 -0.00052
F7 -0.00148 -0.00045 -0.00076
F8 -0.00148 0.00092 0.00035
F9 0.00222 0.00026 0.00083
F10 0.00067 0.00048 -0.00025
F11 -0.00156 0.00209 -0.00012
F12 0.00083 -0.00202 -0.00143
F13 -0.00016 -0.00029 -0.00055
F14 0.00009 0.00285 0.00082
F15 -0.00044 0.00223 -0.00033
F16 -0.00002 0.00096 0.00156
F17 0.00125 -0.00119 0.00116
F18 -0.00135 -0.00320 0.00110
F19 0.00208 0.00850 -0.00292
F20 -0.00225 -0.00039 0.00037
F21 -0.00227 0.00309 -0.00031
F22 -0.00083 -0.00351 0.00267
F23 0.00921 -0.00785 0.02230
F24 -0.00065 0.00287 -0.00010
F25 0.00152 0.00061 -0.00199
F26 -0.01565 0.18435 -0.11988
F27 -0.00066 -0.00267 0.00299
F28 -0.00131 -0.00519 -0.00089
F29 -0.00023 0.00113 -0.00116
F30 0.00140 0.00243 -0.00330
F31 -0.00021 -0.00019 -0.00104
F32 -0.00111 -0.00455 0.00053
F33 -0.00032 0.00140 -0.00110
F34 0.00185 -0.00088 0.00089
F35 0.00064 0.00248 0.00217
F36 0.00288 -0.00212 0.00003
Na1 0.00016 -0.00005 0.00200
Na2 0.00210 0.00001 -0.00409
Na3 0.00055 -0.00331 -0.00173
Na4 0.00046 -0.00077 0.00020
Si1 0.00224 0.00842 -0.00653
Mn1 0.00192 -0.00407 0.00097
Se1 -0.00555 0.00214 0.00114
Pt1 0.00394 -0.17785 0.10066
Pt2 -0.00080 -0.00122 0.00013
Pb1 -0.00317 -0.00299 -0.00129
Pb2 -0.00132 0.00015 0.00261
Pb3 0.00011 0.00062 -0.00208
Pb4 0.00265 -0.00317 -0.00050

F26 moved by 0.00423 0.00020 0.01439
C1 0.00042 -0.00343 0.00510
F1 0.00113 -0.00202 0.00188
F2 0.00045 0.00011 0.00168
F3 -0.00040 0.00491 -0.00963
F4 -0.00004 -0.00005 0.00281
F5 0.00071 0.00005 -0.00092
F6 0.00164 -0.00114 0.00133
F7 -0.00221 0.00083 -0.00047
F8 -0.00167 0.00109 0.00036
F9 0.00228 0.00033 0.00101
F10 0.00184 0.00082 -0.00086
F11 -0.00118 0.00148 0.00049
F12 0.00079 -0.00153 -0.00175
F13 -0.00061 0.00081 -0.00131
F14 0.00036 0.00235 0.00091
F15 -0.00045 0.00227 0.00036
F16 -0.00015 0.00056 0.00054
F17 0.00122 -0.00114 0.00163
F18 -0.00541 0.00193 -0.00598
F19 0.00422 -0.00108 0.00466
F20 -0.00230 -0.00022 0.00054
F21 -0.00200 0.00185 -0.00019
F22 -0.00086 -0.00333 0.00304
F23 -0.00076 -0.02516 0.00732
F24 0.00961 0.00083 0.00430
F25 0.00135 0.00049 -0.00075
F26 -0.03971 0.13960 -0.16645
F27 -0.00075 -0.00326 0.00295
F28 -0.00121 -0.00460 -0.00062
F29 0.00054 0.00142 -0.00075
F30 0.00187 0.00365 -0.00425
F31 -0.00015 -0.00012 0.00099
F32 -0.00036 -0.00032 0.00118
F33 -0.00101 0.00234 0.00147
F34 0.00197 0.00011 0.00038
F35 0.00078 0.00261 0.00292
F36 0.00092 -0.00059 -0.00120
Na1 -0.00060 -0.00338 0.00195
Na2 0.00216 -0.00001 -0.00506
Na3 -0.00136 -0.00135 0.01034
Na4 0.00046 -0.00079 -0.00009
Si1 0.00233 0.00821 -0.00749
Mn1 -0.00043 -0.00313 -0.00412
Se1 -0.00517 0.00011 0.00479
Pt1 0.03684 -0.11520 0.15422
Pt2 -0.00072 -0.00154 -0.00316
Pb1 -0.00409 -0.00239 -0.00628
Pb2 -0.00035 -0.00203 0.00297
Pb3 0.00029 0.00032 -0.00355
Pb4 -0.00026 -0.00102 0.00279

F26 moved by -0.00423 -0.00020 -0.01439
C1 -0.00152 -0.00550 0.00040
F1 -0.00039 0.00023 0.00114
F2 0.00043 0.00147 0.00093
F3 0.00150 -0.00715 0.00797
F4 -0.00057 -0.00015 -0.00053
F5 0.00209 0.00081 0.00046
F6 -0.00005 -0.00026 -0.00389
F7 -0.00201 0.00094 0.00009
F8 0.00135 -0.00087 -0.00109
F9 0.00197 0.00026 -0.00012
F10 0.00248 0.00198 0.00031
F11 -0.00352 0.00046 -0.00214
F12 -0.00055 0.00112 0.00148
F13 -0.00089 0.00146 -0.00077
F14 0.00113 0.00382 0.00133
F15 -0.00229 0.00280 -0.00111
F16 0.00043 0.00046 0.00327
F17 0.00210 -0.00020 -0.00140
F18 0.00060 -0.00571 0.00326
F19 -0.00155 0.00279 -0.00094
F20 -0.00278 0.00125 -0.00081
F21 -0.00222 0.00359 -0.00091
F22 -0.00061 -0.00082 -0.00048
F23 0.00182 0.02444 -0.00529
F24 -0.00786 0.00126 -0.00186
F25 0.00164 -0.00004 -0.00303
F26 0.03991 -0.14408 0.16629
F27 -0.00055 0.00349 -0.00248
F28 -0.00218 -0.00591 -0.00196
F29 -0.00061 -0.00105 -0.00151
F30 0.00177 0.00353 -0.00276
F31 -0.00048 -0.00112 -0.00487
F32 -0.00020 -0.00024 0.00163
F33 0.00015 -0.00009 -0.00373
F34 0.00207 0.00109 0.00149
F35 0.00039 0.00082 0.00029
F36 0.00076 -0.00033 0.00204
Na1 -0.00014 0.00067 0.00023
Na2 -0.00059 0.00263 0.00277
Na3 0.00280 -0.00042 -0.00864
Na4 0.00055 -0.00153 0.00140
Si1 0.00173 -0.00027 0.00313
Mn1 0.00320 -0.00174 0.00891
Se1 -0.00280 -0.00720 -0.00155
Pt1 -0.04119 0.12507 -0.15885
Pt2 0.00136 0.00111 0.00610
Pb1 -0.00246 -0.00006 0.00264
Pb2 -0.00019 0.00135 0.00055
Pb3 0.00209 -0.00595 -0.00092
Pb4 0.00385 0.00201 -0.00648

F27 moved by 0.01500 0.00001 0.00001
C1 -0.00029 -0.00431 0.00186
F1 0.00050 -0.00090 0.00155
F2 -0.00698 0.01573 0.00154
F3 0.00076 -0.00111 -0.00097
F4 -0.00677 -0.00080 0.01437
F5 0.00151 0.00041 0.00004
F6 0.00480 0.00320 0.00017
F7 -0.00221 0.00092 -0.00012
F8 0.00120 -0.00076 -0.00053
F9 0.00248 -0.00032 0.00073
F10 0.00458 0.00220 -0.00060
F11 -0.00230 0.00113 -0.00075
F12 0.00059 -0.00032 -0.00091
F13 0.00090 0.00062 -0.00060
F14 0.00002 0.00263 0.00133
F15 -0.00009 0.00221 -0.00071
F16 -0.00031 0.00014 0.00112
F17 0.02670 0.01763 -0.03595
F18 -0.00240 -0.00177 -0.00135
F19 0.00137 0.00082 0.00203
F20 0.02251 -0.03426 0.01766
F21 -0.00041 0.00211 -0.00047
F22 -0.00416 -0.00169 0.00122
F23 0.00048 -0.00048 0.00087
F24 0.00123 0.00125 0.00111
F25 0.00155 0.00026 -0.00200
F26 -0.00086 0.00220 -0.00238
F27 -0.08212 0.00113 0.00247
F28 -0.00100 -0.00465 -0.00136
F29 -0.00015 0.00054 -0.00113
F30 0.00167 0.00344 -0.00308
F31 0.00014 -0.00066 -0.00172
F32 -0.00029 -0.00037 0.00150
F33 -0.00035 0.00117 -0.00114
F34 0.00353 0.00013 -0.00013
F35 0.00033 0.00147 0.00143
F36 0.00094 -0.00052 -0.00066
Na1 -0.00083 -0.00218 0.00066
Na2 0.00095 0.00125 -0.00118
Na3 0.00235 -0.00391 0.00020
Na4 -0.00435 -0.00173 -0.00003
Si1 0.04908 0.00525 -0.00445
Mn1 -0.00331 -0.00261 0.00300
Se1 -0.01034 -0.00456 0.00406
Pt1 -0.00162 0.00069 0.00070
Pt2 -0.00028 -0.00016 0.00122
Pb1 -0.00392 -0.00212 -0.00361
Pb2 0.00109 0.00289 0.00352
Pb3 0.00246 -0.00178 0.00294
Pb4 0.00161 0.00074 -0.00145

F27 moved by -0.01500 -0.00001 -0.00001
C1 -0.00078 -0.00456 0.00367
F1 0.00024 -0.00098 0.00153
F2 0.00804 -0.01382 0.00108
F3 0.00036 -0.00099 -0.00078
F4 0.00597 0.00062 -0.01244
F5 0.00127 0.00044 -0.00052
F6 -0.00318 -0.00450 -0.00270
F7 -0.00201 0.00085 -0.00025
F8 -0.00153 0.00098 -0.00019
F9 0.00178 0.00091 0.00017
F10 -0.00027 0.00058 0.00005
F11 -0.00240 0.00081 -0.00090
F12 -0.00034 -0.00010 0.00063
F13 -0.00239 0.00163 -0.00146
F14 0.00148 0.00352 0.00088
F15 -0.00265 0.00285 -0.00005
F16 0.00060 0.00089 0.00271
F17 -0.02387 -0.01943 0.03707
F18 -0.00245 -0.00189 -0.00141
F19 0.00144 0.00075 0.00180
F20 -0.02713 0.03441 -0.01746
F21 -0.00381 0.00335 -0.00062
F22 0.00270 -0.00244 0.00130
F23 0.00053 -0.00086 0.00113
F24 0.00034 0.00085 0.00133
F25 0.00145 0.00020 -0.00181
F26 -0.00043 0.00202 -0.00229
F27 0.08063 -0.00096 -0.00188
F28 -0.00239 -0.00587 -0.00122
F29 0.00006 -0.00015 -0.00112
F30 0.00197 0.00373 -0.00393
F31 -0.00078 -0.00058 -0.00216
F32 -0.00027 -0.00020 0.00130
F33 -0.00050 0.00107 -0.00114
F34 0.00051 0.00104 0.00200
F35 0.00084 0.00195 0.00177
F36 0.00076 -0.00042 0.00149
Na1 0.00006 -0.00053 0.00148
Na2 0.00062 0.00136 -0.00110
Na3 -0.00045 0.00203 0.00025
Na4 0.00536 -0.00058 0.00133
Si1 -0.04493 0.00388 -0.00107
Mn1 0.00612 -0.00230 0.00179
Se1 0.00237 -0.00249 -0.00083
Pt1 -0.00148 0.00090 0.00043
Pt2 0.00091 -0.00027 0.00176
Pb1 -0.00258 -0.00028 0.00004
Pb2 -0.00158 -0.00359 -0.00006
Pb3 -0.00014 -0.00383 -0.00738
Pb4 0.00194 0.00023 -0.00221

F27 moved by 0.00528 0.01404 0.00000
C1 0.00028 -0.00193 0.00218
F1 0.00030 -0.00067 0.00169
F2 0.00835 0.06274 0.00190
F3 -0.00025 0.00004 0.00034
F4 -0.00294 -0.00859 0.00480
F5 0.00119 0.00007 -0.00021
F6 0.00884 0.00442 0.00180
F7 -0.00211 0.00059 -0.00016
F8 -0.00064 0.00251 -0.00078
F9 0.00142 0.00112 0.00006
F10 0.00143 0.00063 -0.00031
F11 -0.00268 0.00151 -0.00079
F12 0.00014 -0.00085 -0.00061
F13 0.00071 -0.00083 0.00091
F14 -0.00012 0.00189 0.00095
F15 -0.00009 0.00148 -0.00083
F16 0.00055 0.00181 0.00311
F17 0.02475 0.00537 -0.02920
F18 -0.00211 -0.00132 -0.00117
F19 0.00141 0.00099 0.00181
F20 -0.02222 0.00860 -0.00933
F21 -0.00182 0.00178 -0.00021
F22 -0.00144 -0.00024 -0.00403
F23 0.00031 0.00106 -0.00046
F24 0.00161 0.00150 0.00064
F25 0.00151 0.00054 -0.00207
F26 -0.00056 0.00488 -0.00574
F27 -0.02812 -0.25146 0.13276
F28 -0.00097 -0.00282 -0.00165
F29 -0.00031 0.00419 -0.00153
F30 0.00144 0.00296 -0.00275
F31 0.00006 -0.00022 -0.00097
F32 -0.00049 -0.00149 0.00135
F33 -0.00044 0.00272 -0.00108
F34 0.00061 -0.00083 0.00149
F35 0.00077 0.00435 0.00335
F36 0.00117 -0.00120 -0.00010
Na1 -0.00265 -0.00409 -0.00061
Na2 0.00088 -0.00018 -0.00048
Na3 -0.00157 0.02715 -0.00163
Na4 -0.00053 -0.00004 0.00061
Si1 0.01926 0.15280 -0.09665
Mn1 -0.00303 -0.00626 0.00283
Se1 -0.00495 0.00230 0.00071
Pt1 -0.00128 -0.00332 0.00258
Pt2 0.00049 -0.00507 0.00120
Pb1 -0.00358 0.00034 -0.00432
Pb2 0.00471 -0.00784 -0.00178
Pb3 0.00135 -0.00055 0.00324
Pb4 0.00138 -0.00041 -0.00087

F27 moved by -0.00528 -0.01404 0.00000
C1 -0.00136 -0.00696 0.00332
F1 0.00044 -0.00122 0.00139
F2 -0.00783 -0.06378 0.00068
F3 0.00138 -0.00213 -0.00210
F4 0.00219 0.00837 -0.00317
F5 0.00159 0.00078 -0.00026
F6 -0.00707 -0.00567 -0.00427
F7 -0.00211 0.00117 -0.00022
F8 0.00033 -0.00229 0.00004
F9 0.00284 -0.00052 0.00084
F10 0.00288 0.00215 -0.00023
F11 -0.00202 0.00043 -0.00085
F12 0.00011 0.00044 0.00034
F13 -0.00221 0.00310 -0.00298
F14 0.00162 0.00424 0.00125
F15 -0.00265 0.00358 0.00007
F16 -0.00025 -0.00077 0.00072
F17 -0.02173 -0.00660 0.02988
F18 -0.00274 -0.00234 -0.00160
F19 0.00139 0.00058 0.00201
F20 0.01714 -0.00725 0.00907
F21 -0.00238 0.00362 -0.00088
F22 -0.00001 -0.00387 0.00659
F23 0.00069 -0.00238 0.00245
F24 -0.00004 0.00060 0.00179
F25 0.00149 -0.00008 -0.00173
F26 -0.00073 -0.00064 0.00104
F27 0.02702 0.25967 -0.14251
F28 -0.00241 -0.00767 -0.00093
F29 0.00025 -0.00384 -0.00073
F30 0.00220 0.00422 -0.00427
F31 -0.00069 -0.00102 -0.00290
F32 -0.00007 0.00092 0.00146
F33 -0.00042 -0.00047 -0.00118
F34 0.00341 0.00205 0.00039
F35 0.00040 -0.00091 -0.00013
F36 0.00054 0.00024 0.00095
Na1 0.00192 0.00138 0.00279
Na2 0.00069 0.00279 -0.00181
Na3 0.00299 -0.02643 0.00193
Na4 0.00156 -0.00228 0.00070
Si1 -0.01435 -0.15354 0.10270
Mn1 0.00576 0.00145 0.00199
Se1 -0.00301 -0.00933 0.00248
Pt1 -0.00182 0.00490 -0.00142
Pt2 0.00015 0.00461 0.00175
Pb1 -0.00291 -0.00269 0.00074
Pb2 -0.00531 0.00710 0.00526
Pb3 0.00097 -0.00506 -0.00766
Pb4 0.00216 0.00140 -0.00277

F27 moved by 0.00423 0.00020 0.01439
C1 -0.00119 -0.00634 -0.00372
F1 0.00091 -0.00023 0.00263
F2 -0.00045 0.01117 -0.00668
F3 0.00071 -0.00107 -0.00082
F4 0.01045 -0.00379 0.05924
F5 0.00272 0.00070 0.00181
F6 0.00287 0.00142 -0.00281
F7 -0.00274 0.00131 0.00075
F8 0.00141 -0.00073 -0.00106
F9 0.00221 -0.00024 0.00012
F10 0.00365 0.00164 0.00038
F11 -0.00245 0.00157 -0.00100
F12 -0.00014 0.00044 0.00123
F13 -0.00063 0.00220 -0.00251
F14 0.00018 0.00471 0.00342
F15 -0.00159 0.00300 0.00012
F16 -0.00017 0.00046 0.00139
F17 -0.01805 -0.01153 0.00993
F18 -0.00243 -0.00168 -0.00116
F19 0.00154 0.00124 0.00294
F20 0.01720 -0.02358 0.00298
F21 -0.00162 0.00294 -0.00159
F22 -0.00183 -0.00636 0.00223
F23 0.00073 -0.00213 0.00263
F24 0.00022 0.00048 0.00062
F25 0.00141 0.00002 -0.00143
F26 -0.00079 -0.00060 0.00038
F27 -0.02128 0.14207 -0.20877
F28 -0.00187 -0.00614 -0.00111
F29 0.00004 0.00007 -0.00150
F30 0.00145 0.00338 -0.00144
F31 -0.00016 -0.00059 -0.00324
F32 -0.00003 0.00045 0.00248
F33 -0.00040 0.00081 -0.00192
F34 0.00008 0.00248 0.00124
F35 0.00042 0.00197 0.00101
F36 0.00077 -0.00039 0.00247
Na1 -0.00060 -0.00196 0.00158
Na2 0.00075 0.00211 -0.00156
Na3 0.00107 0.00097 0.00240
Na4 -0.00046 -0.00146 0.00175
Si1 0.01340 -0.10564 0.14413
Mn1 -0.00032 -0.00187 0.00612
Se1 -0.00234 -0.00560 0.00063
Pt1 -0.00220 0.00301 -0.00308
Pt2 0.00023 0.00059 0.00200
Pb1 -0.00791 -0.00780 -0.00554
Pb2 0.00036 0.00078 0.00553
Pb3 0.00464 -0.00270 -0.00908
Pb4 0.00220 0.00063 -0.00413

F27 moved by -0.00423 -0.00020 -0.01439
C1 0.00009 -0.00251 0.00928
F1 -0.00015 -0.00164 0.00046
F2 0.00144 -0.00903 0.00939
F3 0.00041 -0.00102 -0.00092
F4 -0.01066 0.00342 -0.05458
F5 0.00006 0.00015 -0.00229
F6 -0.00132 -0.00281 0.00021
F7 -0.00147 0.00044 -0.00113
F8 -0.00175 0.00094 0.00034
F9 0.00205 0.00084 0.00078
F10 0.00062 0.00113 -0.00092
F11 -0.00226 0.00039 -0.00065
F12 0.00039 -0.00086 -0.00150
F13 -0.00086 0.00004 0.00046
F14 0.00130 0.00146 -0.00118
F15 -0.00115 0.00206 -0.00089
F16 0.00047 0.00058 0.00246
F17 0.02125 0.01013 -0.00994
F18 -0.00242 -0.00198 -0.00160
F19 0.00126 0.00034 0.00089
F20 -0.02209 0.02430 -0.00340
F21 -0.00260 0.00252 0.00050
F22 0.00035 0.00219 0.00027
F23 0.00027 0.00080 -0.00064
F24 0.00134 0.00162 0.00184
F25 0.00159 0.00044 -0.00238
F26 -0.00050 0.00485 -0.00505
F27 0.02026 -0.13189 0.20089
F28 -0.00152 -0.00438 -0.00148
F29 -0.00012 0.00030 -0.00075
F30 0.00219 0.00378 -0.00558
F31 -0.00048 -0.00065 -0.00066
F32 -0.00053 -0.00103 0.00031
F33 -0.00044 0.00142 -0.00037
F34 0.00398 -0.00132 0.00064
F35 0.00075 0.00144 0.00217
F36 0.00093 -0.00056 -0.00162
Na1 -0.00017 -0.00075 0.00055
Na2 0.00083 0.00051 -0.00072
Na3 0.00077 -0.00282 -0.00198
Na4 0.00146 -0.00087 -0.00044
Si1 -0.01022 0.10391 -0.14215
Mn1 0.00317 -0.00299 -0.00134
Se1 -0.00562 -0.00143 0.00252
Pt1 -0.00090 -0.00145 0.00421
Pt2 0.00041 -0.00101 0.00100
Pb1 0.00131 0.00526 0.00199
Pb2 -0.00084 -0.00149 -0.00211
Pb3 -0.00221 -0.00288 0.00468
Pb4 0.00135 0.00033 0.00045

F28 moved by 0.01500 0.00001 0.00001
C1 -0.00130 -0.00358 0.00382
F1 0.00045 -0.00096 0.00143
F2 0.00133 0.00064 0.00050
F3 0.00045 -0.00102 -0.00060
F4 0.00085 0.00110 0.00092
F5 0.00157 0.00027 -0.00041
F6 0.00038 -0.00066 -0.00132
F7 -0.00161 0.00026 -0.00123
F8 0.00014 0.00012 -0.00010
F9 0.00286 0.00868 0.00154
F10 0.00218 0.00155 -0.00016
F11 -0.00738 -0.00481 -0.00238
F12 0.00009 -0.00012 0.00068
F13 -0.00086 0.00083 -0.00060
F14 0.00351 0.00718 0.00147
F15 -0.00391 0.00257 -0.00104
F16 0.00038 0.00084 0.00240
F17 0.00486 0.00311 -0.00182
F18 -0.00231 -0.00180 -0.00138
F19 0.00133 0.00080 0.00192
F20 -0.00034 0.00031 0.00000
F21 -0.00220 0.00282 -0.00045
F22 0.00294 -0.00039 0.00004
F23 0.00108 -0.00176 0.00205
F24 0.00088 0.00113 0.00137
F25 0.00179 0.00236 -0.00257
F26 -0.00062 0.00167 -0.00182
F27 0.00004 0.00066 -0.00018
F28 -0.05710 -0.06039 -0.01495
F29 0.00025 -0.00024 -0.00120
F30 0.00200 0.00362 -0.00379
F31 0.00013 -0.00039 -0.00190
F32 -0.00025 -0.00058 0.00133
F33 -0.00132 -0.00119 -0.00003
F34 0.00177 0.00017 0.00118
F35 -0.01540 0.01083 0.00253
F36 0.00085 -0.00009 0.00202
Na1 -0.00018 -0.00091 0.00159
Na2 -0.00163 0.00258 -0.00115
Na3 0.00111 -0.00122 -0.00093
Na4 0.00484 -0.00871 0.00669
Si1 -0.00383 0.00155 0.00078
Mn1 0.00097 -0.00237 0.00192
Se1 -0.00402 -0.00331 -0.00001
Pt1 -0.00171 0.00195 -0.00034
Pt2 0.06818 0.04819 0.01048
Pb1 -0.00245 -0.00192 -0.00049
Pb2 -0.00127 0.00002 -0.00002
Pb3 0.00070 -0.00830 -0.00437
Pb4 0.00175 -0.00084 -0.00142

F28 moved by -0.01500 -0.00001 -0.00001
C1 0.00019 -0.00531 0.00168
F1 0.00030 -0.00092 0.00165
F2 -0.00045 0.00094 0.00210
F3 0.00068 -0.00108 -0.00115
F4 -0.00146 -0.00126 0.00134
F5 0.00122 0.00059 -0.00005
F6 0.00117 -0.00073 -0.00126
F7 -0.00259 0.00150 0.00086
F8 -0.00046 0.00008 -0.00062
F9 0.00118 -0.00849 -0.00076
F10 0.00213 0.00124 -0.00038
F11 0.00269 0.00659 0.00076
F12 0.00015 -0.00029 -0.00094
F13 -0.00063 0.00143 -0.00146
F14 -0.00198 -0.00096 0.00075
F15 0.00113 0.00249 0.00027
F16 -0.00009 0.00019 0.00143
F17 -0.00150 -0.00437 0.00199
F18 -0.00254 -0.00186 -0.00139
F19 0.00147 0.00077 0.00191
F20 -0.00475 0.00074 -0.00029
F21 -0.00202 0.00263 -0.00065
F22 -0.00431 -0.00371 0.00248
F23 -0.00007 0.00039 -0.00002
F24 0.00068 0.00097 0.00107
F25 0.00122 -0.00195 -0.00123
F26 -0.00067 0.00253 -0.00282
F27 -0.00134 -0.00036 0.00061
F28 0.05314 0.05009 0.01250
F29 -0.00033 0.00059 -0.00106
F30 0.00165 0.00355 -0.00322
F31 -0.00076 -0.00086 -0.00199
F32 -0.00030 0.00001 0.00147
F33 0.00045 0.00343 -0.00225
F34 0.00228 0.00103 0.00070
F35 0.01676 -0.00744 0.00066
F36 0.00085 -0.00085 -0.00115
Na1 -0.00056 -0.00178 0.00057
Na2 0.00318 0.00007 -0.00114
Na3 0.00072 -0.00044 0.00137
Na4 -0.00368 0.00644 -0.00541
Si1 0.00790 0.00628 -0.00507
Mn1 0.00184 -0.00247 0.00288
Se1 -0.00396 -0.00377 0.00319
Pt1 -0.00139 -0.00032 0.00145
Pt2 -0.06724 -0.04834 -0.00746
Pb1 -0.00407 -0.00055 -0.00307
Pb2 0.00073 -0.00067 0.00351
Pb3 0.00166 0.00265 -0.00010
Pb4 0.00179 0.00181 -0.00224

F28 moved by 0.00528 0.01404 0.00000
C1 0.00128 -0.00565 0.00017
F1 0.00048 -0.00079 0.00105
F2 0.00135 -0.00038 -0.00022
F3 0.00064 -0.00139 -0.00051
F4 0.00154 0.00341 0.00122
F5 0.00148 0.00058 0.00029
F6 -0.00110 0.00001 -0.00107
F7 -0.00333 0.00144 0.00083
F8 0.00096 -0.00036 0.00072
F9 0.00490 -0.00239 0.00173
F10 0.00257 0.00227 -0.00027
F11 -0.00660 0.00058 -0.00242
F12 0.00001 0.00006 0.00137
F13 -0.00126 0.00109 -0.00214
F14 0.00622 0.01309 0.00112
F15 -0.00536 0.01180 0.00167
F16 0.00033 0.00038 0.00221
F17 0.01069 0.00553 -0.00404
F18 -0.00248 -0.00207 -0.00144
F19 0.00115 0.00100 0.00174
F20 -0.00342 0.00020 -0.00104
F21 -0.00232 0.00594 -0.00093
F22 0.00209 -0.00246 0.00051
F23 0.00073 -0.00225 0.00151
F24 0.00100 0.00160 0.00176
F25 0.00252 0.00012 -0.00636
F26 -0.00064 0.00189 -0.00152
F27 0.00018 0.00251 -0.00099
F28 -0.06967 -0.30279 -0.01760
F29 -0.00028 -0.00013 -0.00081
F30 0.00132 0.00342 -0.00252
F31 0.00090 0.00031 -0.00145
F32 -0.00048 0.00049 0.00158
F33 -0.00196 -0.00365 0.00178
F34 0.00165 -0.00048 0.00163
F35 0.00213 0.03593 0.00877
F36 0.00088 0.00082 0.00303
Na1 0.00003 0.00049 0.00106
Na2 -0.00061 0.00353 -0.00069
Na3 0.00170 -0.00263 -0.00453
Na4 -0.00397 0.01262 -0.00844
Si1 -0.00495 0.00096 0.00151
Mn1 0.00125 -0.00533 0.00011
Se1 -0.00378 -0.00524 0.00031
Pt1 -0.00139 0.00230 0.00018
Pt2 0.06873 0.24891 0.02779
Pb1 0.00356 -0.01018 0.00245
Pb2 -0.00150 0.00396 -0.00044
Pb3 -0.00855 -0.01608 -0.00919
Pb4 0.00140 -0.00275 0.00051

F28 moved by -0.00528 -0.01404 0.00000
C1 -0.00241 -0.00317 0.00537
F1 0.00027 -0.00106 0.00205
F2 -0.00047 0.00194 0.00283
F3 0.00048 -0.00069 -0.00123
F4 -0.00212 -0.00365 0.00102
F5 0.00133 0.00026 -0.00076
F6 0.00270 -0.00139 -0.00152
F7 -0.00086 0.00030 -0.00122
F8 -0.00128 0.00059 -0.00147
F9 -0.00054 0.00320 -0.00078
F10 0.00173 0.00051 -0.00027
F11 0.00193 0.00165 0.00079
F12 0.00024 -0.00048 -0.00161
F13 -0.00023 0.00113 0.00011
F14 -0.00465 -0.00682 0.00116
F15 0.00254 -0.00657 -0.00237
F16 -0.00003 0.00068 0.00164
F17 -0.00715 -0.00672 0.00409
F18 -0.00237 -0.00158 -0.00133
F19 0.00166 0.00059 0.00210
F20 -0.00163 0.00081 0.00077
F21 -0.00190 -0.00049 -0.00018
F22 -0.00353 -0.00176 0.00205
F23 0.00026 0.00092 0.00047
F24 0.00055 0.00050 0.00066
F25 0.00053 0.00052 0.00253
F26 -0.00065 0.00233 -0.00315
F27 -0.00145 -0.00227 0.00141
F28 0.07229 0.31542 0.01931
F29 0.00019 0.00053 -0.00145
F30 0.00233 0.00375 -0.00450
F31 -0.00155 -0.00153 -0.00246
F32 -0.00007 -0.00109 0.00122
F33 0.00118 0.00617 -0.00401
F34 0.00238 0.00166 0.00025
F35 -0.00096 -0.03363 -0.00585
F36 0.00082 -0.00176 -0.00211
Na1 -0.00076 -0.00319 0.00106
Na2 0.00220 -0.00095 -0.00160
Na3 0.00010 0.00097 0.00509
Na4 0.00454 -0.01409 0.00902
Si1 0.00891 0.00713 -0.00581
Mn1 0.00158 0.00040 0.00474
Se1 -0.00419 -0.00177 0.00281
Pt1 -0.00170 -0.00075 0.00095
Pt2 -0.07400 -0.27351 -0.02808
Pb1 -0.01022 0.00768 -0.00608
Pb2 0.00094 -0.00467 0.00385
Pb3 0.01090 0.01054 0.00469
Pb4 0.00214 0.00363 -0.00419

F28 moved by 0.00423 0.00020 0.01439
C1 0.00289 -0.00643 0.00059
F1 0.00028 -0.00089 0.00158
F2 0.00032 0.00064 0.00120
F3 0.00035 -0.00078 -0.00004
F4 -0.00003 0.00005 -0.00016
F5 0.00097 0.00062 -0.00013
F6 0.00051 -0.00053 -0.00161
F7 -0.00450 0.00246 0.00183
F8 0.00011 0.00020 -0.00013
F9 0.00243 0.00494 0.00045
F10 0.00196 0.00132 0.00014
F11 -0.00531 -0.00208 -0.00199
F12 0.00000 0.00004 0.00131
F13 0.00027 -0.00065 0.00150
F14 0.00379 0.00773 0.00160
F15 -0.00316 0.00423 -0.00147
F16 0.00058 0.00105 0.00330
F17 0.00035 -0.00207 -0.00132
F18 -0.00238 -0.00182 -0.00113
F19 0.00148 0.00076 0.00196
F20 -0.00077 0.00022 -0.00011
F21 -0.00206 0.00227 -0.00033
F22 0.00009 -0.00153 -0.00030
F23 0.00134 -0.00201 0.00215
F24 0.00087 0.00108 0.00195
F25 0.00025 -0.00706 -0.00558
F26 -0.00061 0.00155 -0.00150
F27 -0.00051 -0.00002 0.00030
F28 -0.03099 -0.03931 -0.05497
F29 -0.00010 0.00033 -0.00111
F30 0.00097 0.00343 -0.00228
F31 0.00006 -0.00038 -0.00221
F32 -0.00059 0.00065 0.00162
F33 0.00167 0.00612 -0.00317
F34 0.00209 0.00031 0.00162
F35 -0.00338 0.01025 -0.01413
F36 0.00119 -0.00050 0.00287
Na1 0.00015 -0.00157 -0.00050
Na2 -0.00021 0.00201 -0.00024
Na3 0.00104 -0.00137 -0.00086
Na4 0.00707 -0.01638 0.01392
Si1 0.00124 0.00411 0.00013
Mn1 0.00098 -0.00255 0.00202
Se1 -0.00520 -0.00198 -0.00310
Pt1 -0.00168 0.00208 -0.00130
Pt2 0.02929 0.04360 0.06261
Pb1 -0.00239 -0.00248 0.00038
Pb2 -0.00145 -0.00084 -0.00127
Pb3 -0.00128 -0.00849 -0.00114
Pb4 0.00201 -0.00009 -0.00291

F28 moved by -0.00423 -0.00020 -0.01439
C1 -0.00393 -0.00249 0.00492
F1 0.00046 -0.00099 0.00149
F2 0.00056 0.00095 0.00142
F3 0.00077 -0.00131 -0.00171
F4 -0.00058 -0.00023 0.00242
F5 0.00181 0.00024 -0.00035
F6 0.00104 -0.00086 -0.00096
F7 0.00022 -0.00065 -0.00214
F8 -0.00043 0.00000 -0.00058
F9 0.00176 -0.00449 0.00048
F10 0.00235 0.00147 -0.00069
F11 0.00062 0.00399 0.00030
F12 0.00024 -0.00045 -0.00158
F13 -0.00178 0.00294 -0.00360
F14 -0.00225 -0.00150 0.00063
F15 0.00038 0.00087 0.00070
F16 -0.00029 -0.00003 0.00054
F17 0.00297 0.00072 0.00154
F18 -0.00247 -0.00185 -0.00163
F19 0.00132 0.00081 0.00187
F20 -0.00433 0.00083 -0.00016
F21 -0.00215 0.00319 -0.00076
F22 -0.00156 -0.00263 0.00285
F23 -0.00031 0.00064 -0.00012
F24 0.00069 0.00102 0.00050
F25 0.00264 0.00736 0.00182
F26 -0.00068 0.00264 -0.00314
F27 -0.00079 0.00031 0.00014
F28 0.02778 0.02772 0.05213
F29 0.00002 0.00002 -0.00114
F30 0.00266 0.00375 -0.00473
F31 -0.00069 -0.00086 -0.00168
F32 0.00003 -0.00120 0.00118
F33 -0.00255 -0.00415 0.00084
F34 0.00195 0.00088 0.00026
F35 0.00458 -0.00681 0.01752
F36 0.00051 -0.00044 -0.00202
Na1 -0.00091 -0.00112 0.00266
Na2 0.00177 0.00061 -0.00203
Na3 0.00079 -0.00027 0.00130
Na4 -0.00629 0.01494 -0.01295
Si1 0.00284 0.00377 -0.00449
Mn1 0.00183 -0.00232 0.00276
Se1 -0.00277 -0.00512 0.00631
Pt1 -0.00142 -0.00044 0.00241
Pt2 -0.02843 -0.04334 -0.05930
Pb1 -0.00411 -0.00001 -0.00392
Pb2 0.00094 0.00020 0.00474
Pb3 0.00362 0.00285 -0.00331
Pb4 0.00154 0.00107 -0.00075

F29 moved by 0.01500 0.00001 0.00001
C1 -0.00002 -0.00428 0.00276
F1 0.00060 -0.00158 0.00040
F2 -0.00160 -0.00246 0.00080
F3 0.00386 -0.00360 -0.00423
F4 -0.00034 0.00013 0.00129
F5 0.00131 0.00040 -0.00028
F6 -0.00059 0.01222 -0.00428
F7 -0.00230 0.00090 -0.00022
F8 0.01318 -0.01721 -0.00353
F9 0.00477 -0.00011 0.00189
F10 0.00277 0.00187 -0.00073
F11 -0.00028 0.00155 -0.00309
F12 0.00047 -0.00024 -0.00067
F13 0.00092 0.00217 -0.00141
F14 0.00094 0.00312 0.00093
F15 -0.00162 0.00252 -0.00019
F16 -0.00140 -0.00050 -0.00009
F17 0.00206 -0.00112 -0.00009
F18 -0.00196 -0.00151 -0.00031
F19 0.00155 0.00078 0.00164
F20 -0.00439 0.00181 0.00107
F21 -0.00749 -0.00026 -0.00023
F22 -0.00126 -0.00274 0.00113
F23 0.00050 -0.00072 0.00073
F24 -0.00318 0.00610 0.00306
F25 0.00202 0.00046 -0.00367
F26 -0.00027 0.00216 -0.00183
F27 -0.00076 -0.00012 0.00034
F28 -0.00140 -0.00561 -0.00143
F29 -0.08421 0.05072 0.00393
F30 0.00168 0.00350 -0.00335
F31 -0.00141 -0.00686 0.00236
F32 -0.00038 -0.00034 0.00134
F33 0.00986 -0.00042 -0.00355
F34 0.00256 0.00567 -0.00165
F35 0.00097 0.00205 0.00165
F36 0.00076 0.00005 -0.00047
Na1 -0.00049 0.00053 -0.00015
Na2 0.00256 0.00108 -0.00071
Na3 -0.00169 -0.00188 -0.00018
Na4 0.00013 -0.00080 -0.00007
Si1 0.00438 0.00575 -0.00174
Mn1 0.05682 -0.04811 0.00459
Se1 -0.00630 -0.00664 0.00351
Pt1 -0.00284 0.00174 0.00184
Pt2 -0.00528 0.00083 0.00530
Pb1 -0.00245 -0.00247 -0.00030
Pb2 0.01560 0.00361 0.00089
Pb3 0.00103 -0.00240 -0.00143
Pb4 0.00261 0.00049 -0.00157

F29 moved by -0.01500 -0.00001 -0.00001
C1 -0.00106 -0.00462 0.00277
F1 0.00016 -0.00032 0.00265
F2 0.00250 0.00402 0.00183
F3 -0.00271 0.00146 0.00242
F4 -0.00027 -0.00032 0.00097
F5 0.00147 0.00045 -0.00019
F6 0.00215 -0.01381 0.00178
F7 -0.00192 0.00087 -0.00016
F8 -0.01289 0.01673 0.00260
F9 -0.00048 0.00070 -0.00097
F10 0.00155 0.00092 0.00018
F11 -0.00441 0.00039 0.00147
F12 -0.00022 -0.00016 0.00040
F13 -0.00240 0.00015 -0.00068
F14 0.00056 0.00305 0.00129
F15 -0.00112 0.00255 -0.00058
F16 0.00167 0.00150 0.00392
F17 0.00125 -0.00021 0.00031
F18 -0.00289 -0.00216 -0.00247
F19 0.00124 0.00079 0.00219
F20 -0.00071 -0.00074 -0.00132
F21 0.00322 0.00581 -0.00087
F22 -0.00020 -0.00142 0.00143
F23 0.00050 -0.00062 0.00127
F24 0.00478 -0.00388 -0.00054
F25 0.00097 -0.00001 -0.00009
F26 -0.00102 0.00204 -0.00282
F27 -0.00054 0.00040 0.00010
F28 -0.00199 -0.00489 -0.00115
F29 0.08362 -0.05031 -0.00563
F30 0.00196 0.00368 -0.00367
F31 0.00070 0.00561 -0.00623
F32 -0.00018 -0.00022 0.00146
F33 -0.01104 0.00270 0.00137
F34 0.00151 -0.00436 0.00347
F35 0.00020 0.00136 0.00155
F36 0.00094 -0.00099 0.00132
Na1 -0.00044 -0.00306 0.00215
Na2 -0.00099 0.00156 -0.00153
Na3 0.00353 0.00026 0.00065
Na4 0.00088 -0.00156 0.00139
Si1 -0.00030 0.00213 -0.00263
Mn1 -0.05449 0.04302 0.00018
Se1 -0.00173 -0.00055 -0.00032
Pt1 -0.00027 -0.00010 -0.00066
Pt2 0.00593 -0.00123 -0.00243
Pb1 -0.00413 0.00002 -0.00325
Pb2 -0.01517 -0.00370 0.00221
Pb3 0.00135 -0.00322 -0.00301
Pb4 0.00095 0.00051 -0.00214

F29 moved by 0.00528 0.01404 0.00000
C1 -0.00076 -0.00657 0.00454
F1 0.00126 -0.00312 -0.00159
F2 0.00193 0.01781 0.00295
F3 0.00513 -0.00582 -0.00790
F4 0.00023 0.00204 0.00168
F5 0.00124 0.00072 -0.00066
F6 0.00755 0.01218 -0.00748
F7 -0.00209 0.00119 -0.00046
F8 -0.00726 -0.00755 0.00203
F9 0.00472 -0.00096 0.00249
F10 0.00356 0.00296 0.00002
F11 -0.00090 -0.00110 -0.00091
F12 0.00018 0.00108 0.00020
F13 -0.00013 0.00664 -0.00187
F14 0.00182 0.00375 0.00082
F15 -0.00223 0.00364 -0.00193
F16 -0.00072 -0.00383 -0.00307
F17 -0.00108 0.00189 0.00071
F18 -0.00247 -0.00294 -0.00210
F19 0.00040 -0.00038 0.00113
F20 -0.00158 0.00382 0.00136
F21 -0.00770 0.02312 -0.00100
F22 -0.00102 0.00152 0.00321
F23 0.00049 -0.00102 0.00125
F24 0.00026 0.01184 0.01440
F25 0.00106 -0.00056 -0.00040
F26 -0.00006 0.00100 -0.00107
F27 -0.00036 0.00394 0.00000
F28 -0.00198 -0.00557 -0.00107
F29 0.01579 -0.19915 0.00869
F30 0.00212 0.00420 -0.00454
F31 -0.00359 -0.00001 -0.01042
F32 -0.00018 0.00078 0.00107
F33 0.00142 -0.00181 0.00096
F34 0.00496 0.00894 -0.00186
F35 0.00063 0.00003 0.00090
F36 0.00109 -0.00003 0.00073
Na1 0.00208 -0.00037 0.00303
Na2 0.00037 0.00394 -0.00442
Na3 0.00008 -0.00010 -0.00063
Na4 -0.00016 -0.00601 0.00192
Si1 0.00167 -0.00924 -0.00757
Mn1 -0.01003 0.14032 -0.00317
Se1 -0.01016 -0.01528 -0.00053
Pt1 -0.00186 0.00629 0.00447
Pt2 -0.00134 0.00411 -0.00132
Pb1 -0.00597 -0.00149 0.00437
Pb2 -0.00230 0.00495 0.00897
Pb3 0.00236 -0.00518 -0.00187
Pb4 0.00352 0.00556 -0.00405

F29 moved by -0.00528 -0.01404 0.00000
C1 -0.00032 -0.00230 0.00097
F1 -0.00050 0.00123 0.00464
F2 -0.00111 -0.01568 -0.00040
F3 -0.00395 0.00368 0.00609
F4 -0.00084 -0.00224 0.00060
F5 0.00155 0.00013 0.00019
F6 -0.00631 -0.01412 0.00515
F7 -0.00213 0.00057 0.00008
F8 0.00684 0.00813 -0.00277
F9 -0.00044 0.00154 -0.00158
F10 0.00076 -0.00017 -0.00058
F11 -0.00376 0.00309 -0.00079
F12 0.00008 -0.00150 -0.00049
F13 -0.00135 -0.00438 -0.00021
F14 -0.00034 0.00242 0.00141
F15 -0.00052 0.00142 0.00119
F16 0.00096 0.00483 0.00694
F17 0.00441 -0.00324 -0.00048
F18 -0.00236 -0.00071 -0.00063
F19 0.00241 0.00196 0.00270
F20 -0.00352 -0.00280 -0.00163
F21 0.00375 -0.01842 -0.00010
F22 -0.00045 -0.00568 -0.00062
F23 0.00051 -0.00032 0.00074
F24 0.00130 -0.00995 -0.01241
F25 0.00195 0.00102 -0.00344
F26 -0.00123 0.00321 -0.00358
F27 -0.00094 -0.00366 0.00044
F28 -0.00141 -0.00496 -0.00151
F29 -0.02011 0.21170 -0.01123
F30 0.00152 0.00297 -0.00248
F31 0.00299 -0.00098 0.00667
F32 -0.00038 -0.00135 0.00173
F33 -0.00213 0.00403 -0.00327
F34 -0.00095 -0.00774 0.00373
F35 0.00054 0.00341 0.00230
F36 0.00060 -0.00090 0.00009
Na1 -0.00295 -0.00217 -0.00098
Na2 0.00124 -0.00129 0.00224
Na3 0.00174 -0.00158 0.00111
Na4 0.00117 0.00373 -0.00064
Si1 0.00239 0.01718 0.00318
Mn1 0.01649 -0.15763 0.00867
Se1 0.00222 0.00823 0.00383
Pt1 -0.00126 -0.00468 -0.00333
Pt2 0.00189 -0.00453 0.00437
Pb1 -0.00055 -0.00103 -0.00800
Pb2 0.00245 -0.00516 -0.00569
Pb3 0.00000 -0.00041 -0.00259
Pb4 0.00002 -0.00465 0.00038

F29 moved by 0.00423 0.00020 0.01439
C1 -0.00047 -0.00363 0.00110
F1 0.00033 -0.00053 0.00280
F2 -0.00056 -0.00209 -0.00104
F3 0.00069 -0.00064 -0.00010
F4 -0.00034 -0.00005 0.00088
F5 0.00164 0.00036 0.00024
F6 -0.00102 -0.00210 -0.00304
F7 -0.00220 0.00079 0.00006
F8 0.00026 0.00052 -0.00452
F9 0.00449 0.00085 -0.00002
F10 0.00197 0.00151 -0.00031
F11 -0.00455 0.00010 0.00151
F12 0.00015 -0.00027 0.00008
F13 -0.00069 0.00024 -0.00116
F14 0.00014 0.00347 0.00187
F15 -0.00106 0.00196 0.00008
F16 -0.00356 0.00021 0.00583
F17 0.00181 -0.00082 -0.00030
F18 -0.00161 -0.00127 0.00007
F19 0.00180 0.00140 0.00267
F20 -0.00246 -0.00013 -0.00097
F21 -0.00319 -0.00118 -0.00627
F22 -0.00079 -0.00008 0.00083
F23 0.00051 -0.00103 0.00197
F24 -0.00205 0.01886 0.00455
F25 0.00150 0.00007 -0.00166
F26 -0.00037 0.00207 -0.00184
F27 -0.00068 -0.00028 -0.00012
F28 -0.00169 -0.00501 -0.00129
F29 -0.01822 0.01959 -0.05065
F30 0.00160 0.00322 -0.00274
F31 0.00528 -0.02021 0.00634
F32 -0.00030 -0.00065 0.00168
F33 0.00105 0.00128 -0.00384
F34 0.00200 0.00067 0.00086
F35 0.00072 0.00184 0.00157
F36 0.00087 -0.00021 0.00075
Na1 0.00010 -0.00081 0.00347
Na2 0.00005 -0.00018 -0.00629
Na3 0.00016 -0.00143 0.00108
Na4 0.00055 -0.00049 0.00083
Si1 0.00217 0.00411 0.00145
Mn1 0.01691 -0.01194 0.04666
Se1 -0.00371 -0.00332 0.00184
Pt1 -0.00276 -0.00012 -0.00253
Pt2 0.00088 -0.00064 0.00296
Pb1 -0.00168 0.00026 -0.00402
Pb2 0.00319 0.00078 0.00799
Pb3 0.00096 -0.00283 -0.00339
Pb4 0.00219 -0.00200 -0.00590

F29 moved by -0.00423 -0.00020 -0.01439
C1 -0.00062 -0.00527 0.00442
F1 0.00042 -0.00135 0.00028
F2 0.00145 0.00370 0.00368
F3 0.00041 -0.00143 -0.00163
F4 -0.00027 -0.00014 0.00138
F5 0.00115 0.00049 -0.00071
F6 0.00263 0.00077 0.00041
F7 -0.00202 0.00098 -0.00044
F8 -0.00070 -0.00024 0.00381
F9 -0.00016 -0.00025 0.00094
F10 0.00234 0.00127 -0.00022
F11 -0.00020 0.00182 -0.00310
F12 0.00010 -0.00014 -0.00034
F13 -0.00082 0.00203 -0.00091
F14 0.00135 0.00268 0.00035
F15 -0.00168 0.00310 -0.00085
F16 0.00395 0.00082 -0.00213
F17 0.00149 -0.00051 0.00051
F18 -0.00325 -0.00241 -0.00286
F19 0.00100 0.00017 0.00115
F20 -0.00260 0.00118 0.00069
F21 -0.00104 0.00676 0.00513
F22 -0.00067 -0.00404 0.00173
F23 0.00049 -0.00032 0.00004
F24 0.00363 -0.01723 -0.00231
F25 0.00151 0.00039 -0.00213
F26 -0.00092 0.00213 -0.00281
F27 -0.00062 0.00057 0.00056
F28 -0.00171 -0.00550 -0.00129
F29 0.01858 -0.01963 0.04841
F30 0.00205 0.00396 -0.00428
F31 -0.00567 0.01830 -0.00984
F32 -0.00025 0.00010 0.00112
F33 -0.00190 0.00095 0.00157
F34 0.00206 0.00051 0.00103
F35 0.00045 0.00157 0.00162
F36 0.00083 -0.00074 0.00012
Na1 -0.00104 -0.00170 -0.00146
Na2 0.00153 0.00280 0.00401
Na3 0.00168 -0.00021 -0.00061
Na4 0.00046 -0.00186 0.00050
Si1 0.00189 0.00373 -0.00578
Mn1 -0.01444 0.00816 -0.04191
Se1 -0.00427 -0.00376 0.00130
Pt1 -0.00032 0.00174 0.00364
Pt2 -0.00025 0.00024 0.00003
Pb1 -0.00486 -0.00269 0.00047
Pb2 -0.00391 -0.00150 -0.00450
Pb3 0.00141 -0.00278 -0.00106
Pb4 0.00136 0.00303 0.00225

F30 moved by 0.01500 0.00001 0.00001
C1 0.13340 0.02713 -0.07270
F1 0.00035 -0.00050 0.00190
F2 -0.00045 0.00024 -0.00017
F3 0.00075 -0.00072 -0.00067
F4 -0.00027 -0.00046 0.00073
F5 -0.01415 -0.00896 0.04214
F6 0.00095 -0.00060 -0.00175
F7 0.05070 0.00154 -0.08379
F8 -0.00009 0.00014 -0.00046
F9 0.00190 0.00033 0.00026
F10 0.00473 -0.00001 -0.00092
F11 -0.00232 0.00125 -0.00090
F12 0.00778 -0.00271 -0.00071
F13 0.00051 0.00056 -0.00131
F14 0.00099 0.00365 0.00160
F15 -0.00080 0.00323 -0.00144
F16 0.00015 -0.00012 0.00260
F17 0.00203 -0.00092 -0.00066
F18 -0.00171 0.00247 -0.00052
F19 0.00210 0.00128 0.00229
F20 -0.00291 0.00042 -0.00037
F21 -0.00207 0.00268 -0.00076
F22 -0.00056 -0.00216 0.00074
F23 0.00092 -0.00050 0.00122
F24 0.00077 0.00099 0.00112
F25 0.00145 -0.00037 -0.00214
F26 -0.00060 0.00252 -0.00230
F27 -0.00079 -0.00021 -0.00011
F28 -0.00152 -0.00586 -0.00221
F29 -0.00017 0.00054 -0.00132
F30 -0.17065 -0.05513 0.13414
F31 -0.00027 -0.00052 -0.00230
F32 -0.00887 0.03641 -0.02325
F33 -0.00027 0.00125 -0.00179
F34 0.00873 0.00248 0.00274
F35 0.00046 0.00142 0.00143
F36 0.00207 -0.00105 0.00183
Na1 -0.00129 -0.00230 0.00227
Na2 0.00077 0.00112 -0.00124
Na3 0.00094 -0.00073 0.00040
Na4 0.00050 -0.00115 0.00144
Si1 0.00243 0.00530 0.00008
Mn1 0.00127 -0.00267 0.00311
Se1 -0.01108 -0.00220 0.00277
Pt1 -0.00343 -0.00119 -0.00048
Pt2 0.00046 0.00069 0.00281
Pb1 -0.00238 -0.00222 -0.00038
Pb2 0.00037 -0.00076 0.00158
Pb3 -0.00321 -0.00386 -0.00172
Pb4 0.00236 0.00046 -0.00280

F30 moved by -0.01500 -0.00001 -0.00001
C1 -0.13486 -0.03472 0.07549
F1 0.00039 -0.00139 0.00117
F2 0.00137 0.00136 0.00282
F3 0.00037 -0.00138 -0.00109
F4 -0.00033 0.00027 0.00156
F5 0.01730 0.00962 -0.04210
F6 0.00061 -0.00080 -0.00082
F7 -0.05373 0.00006 0.08073
F8 -0.00024 0.00006 -0.00026
F9 0.00236 0.00026 0.00065
F10 -0.00047 0.00285 0.00038
F11 -0.00238 0.00069 -0.00075
F12 -0.00792 0.00239 0.00042
F13 -0.00206 0.00172 -0.00075
F14 0.00051 0.00250 0.00062
F15 -0.00196 0.00183 0.00071
F16 0.00015 0.00114 0.00122
F17 0.00129 -0.00042 0.00089
F18 -0.00312 -0.00618 -0.00227
F19 0.00070 0.00028 0.00153
F20 -0.00218 0.00063 0.00012
F21 -0.00215 0.00277 -0.00033
F22 -0.00090 -0.00200 0.00184
F23 0.00009 -0.00084 0.00078
F24 0.00079 0.00111 0.00132
F25 0.00156 0.00084 -0.00165
F26 -0.00069 0.00167 -0.00236
F27 -0.00050 0.00049 0.00056
F28 -0.00187 -0.00465 -0.00037
F29 0.00010 -0.00020 -0.00093
F30 0.17387 0.06142 -0.13638
F31 -0.00037 -0.00073 -0.00158
F32 0.00765 -0.03720 0.02617
F33 -0.00058 0.00098 -0.00047
F34 -0.00448 -0.00126 -0.00080
F35 0.00071 0.00201 0.00177
F36 -0.00041 0.00012 -0.00102
Na1 0.00060 -0.00033 -0.00016
Na2 0.00080 0.00149 -0.00105
Na3 0.00088 -0.00091 0.00007
Na4 0.00052 -0.00118 -0.00015
Si1 0.00160 0.00257 -0.00450
Mn1 0.00155 -0.00218 0.00167
Se1 0.00321 -0.00496 0.00044
Pt1 0.00035 0.00284 0.00164
Pt2 0.00018 -0.00111 0.00015
Pb1 -0.00417 -0.00018 -0.00325
Pb2 -0.00089 0.00009 0.00191
Pb3 0.00557 -0.00175 -0.00273
Pb4 0.00117 0.00052 -0.00085

F30 moved by 0.00528 0.01404 0.00000
C1 0.07672 0.14228 -0.10837
F1 0.00046 0.00012 0.00228
F2 -0.00084 -0.00029 -0.00186
F3 0.00060 -0.00051 -0.00047
F4 -0.00067 -0.00071 0.00029
F5 -0.00837 -0.02041 0.00003
F6 0.00119 -0.00037 -0.00234
F7 0.00681 -0.02099 -0.01668
F8 0.00005 0.00047 -0.00061
F9 0.00184 0.00036 0.00003
F10 0.00089 0.00123 0.00036
F11 -0.00262 0.00195 -0.00105
F12 0.00310 -0.00231 -0.00026
F13 0.00108 -0.00029 -0.00090
F14 0.00005 0.00383 0.00148
F15 -0.00011 0.00256 -0.00201
F16 -0.00111 0.00261 0.00206
F17 0.00195 -0.00110 -0.00082
F18 0.00152 0.00845 0.00044
F19 0.00278 0.00213 0.00279
F20 -0.00288 0.00008 -0.00071
F21 -0.00209 0.00284 -0.00079
F22 -0.00079 -0.00223 0.00016
F23 0.00072 -0.00052 0.00129
F24 0.00077 0.00122 0.00094
F25 0.00142 -0.00002 -0.00184
F26 -0.00045 0.00333 -0.00232
F27 -0.00084 -0.00056 -0.00005
F28 -0.00160 -0.00564 -0.00177
F29 -0.00017 0.00095 -0.00154
F30 -0.11484 -0.19996 0.20009
F31 -0.00011 -0.00036 -0.00262
F32 0.03461 0.09261 -0.07846
F33 -0.00035 0.00134 -0.00174
F34 0.00385 -0.00020 0.00181
F35 0.00034 0.00181 0.00138
F36 0.00256 -0.00121 0.00246
Na1 -0.00105 -0.00249 0.00238
Na2 0.00075 0.00126 -0.00120
Na3 0.00095 -0.00102 0.00028
Na4 0.00038 -0.00088 0.00158
Si1 0.00293 0.00659 0.00161
Mn1 0.00096 -0.00345 0.00371
Se1 -0.00717 0.00130 -0.00028
Pt1 -0.00527 -0.00305 -0.00155
Pt2 0.00079 -0.00007 0.00229
Pb1 -0.00169 -0.00483 0.00228
Pb2 0.00136 -0.00100 0.00349
Pb3 -0.00095 -0.00222 -0.00174
Pb4 0.00251 -0.00243 -0.00351

F30 moved by -0.00528 -0.01404 0.00000
C1 -0.07541 -0.14960 0.10534
F1 0.00029 -0.00201 0.00079
F2 0.00175 0.00194 0.00453
F3 0.00052 -0.00159 -0.00128
F4 0.00005 0.00050 0.00199
F5 0.01127 0.02094 0.00067
F6 0.00037 -0.00103 -0.00024
F7 -0.01179 0.02242 0.01699
F8 -0.00038 -0.00027 -0.00011
F9 0.00242 0.00023 0.00088
F10 0.00343 0.00156 -0.00091
F11 -0.00209 0.00000 -0.00059
F12 -0.00286 0.00193 -0.00002
F13 -0.00263 0.00259 -0.00118
F14 0.00144 0.00229 0.00073
F15 -0.00262 0.00247 0.00126
F16 0.00144 -0.00162 0.00177
F17 0.00137 -0.00024 0.00106
F18 -0.00652 -0.01260 -0.00327
F19 -0.00002 -0.00058 0.00102
F20 -0.00220 0.00098 0.00045
F21 -0.00213 0.00260 -0.00031
F22 -0.00067 -0.00192 0.00243
F23 0.00028 -0.00080 0.00070
F24 0.00079 0.00087 0.00150
F25 0.00158 0.00049 -0.00196
F26 -0.00085 0.00086 -0.00233
F27 -0.00046 0.00084 0.00048
F28 -0.00179 -0.00485 -0.00079
F29 0.00009 -0.00061 -0.00071
F30 0.11546 0.20295 -0.19709
F31 -0.00052 -0.00088 -0.00127
F32 -0.03381 -0.08945 0.07788
F33 -0.00051 0.00089 -0.00052
F34 0.00019 0.00139 0.00006
F35 0.00083 0.00163 0.00182
F36 -0.00088 0.00026 -0.00162
Na1 0.00031 -0.00020 -0.00018
Na2 0.00082 0.00135 -0.00109
Na3 0.00088 -0.00062 0.00020
Na4 0.00064 -0.00144 -0.00029
Si1 0.00112 0.00125 -0.00601
Mn1 0.00185 -0.00138 0.00108
Se1 -0.00076 -0.00841 0.00353
Pt1 0.00225 0.00467 0.00272
Pt2 -0.00015 -0.00038 0.00066
Pb1 -0.00484 0.00241 -0.00583
Pb2 -0.00192 0.00031 -0.00004
Pb3 0.00333 -0.00335 -0.00274
Pb4 0.00102 0.00346 -0.00013

F30 moved by 0.00423 0.00020 0.01439
C1 -0.03038 -0.07396 0.27293
F1 0.00032 -0.00182 0.00046
F2 0.00278 0.00180 0.00977
F3 0.00057 -0.00202 -0.00182
F4 0.00040 0.00006 0.00363
F5 0.02072 -0.02539 0.11639
F6 0.00028 -0.00100 -0.00009
F7 -0.05351 0.00243 0.02856
F8 -0.00052 -0.00039 0.00007
F9 0.00236 0.00043 0.00154
F10 0.00149 0.00269 -0.00117
F11 -0.00213 0.00015 -0.00049
F12 0.00118 -0.00018 -0.00224
F13 -0.00315 0.00269 -0.00074
F14 0.00138 0.00107 0.00021
F15 -0.00200 0.00112 0.00127
F16 0.00135 -0.00206 0.00098
F17 0.00126 -0.00019 0.00229
F18 -0.00353 -0.00331 -0.00357
F19 0.00053 -0.00019 0.00100
F20 -0.00201 0.00098 0.00151
F21 -0.00218 0.00281 0.00007
F22 -0.00016 -0.00226 0.00446
F23 0.00064 0.00039 -0.00014
F24 0.00081 0.00119 0.00149
F25 0.00137 0.00101 -0.00174
F26 -0.00077 0.00208 -0.00302
F27 -0.00029 0.00067 0.00207
F28 -0.00192 -0.00431 -0.00026
F29 0.00007 -0.00083 -0.00045
F30 0.07716 0.13321 -0.42156
F31 -0.00047 -0.00081 -0.00077
F32 -0.02033 -0.04054 0.00540
F33 -0.00062 0.00075 0.00028
F34 0.00785 0.00230 0.00117
F35 0.00084 0.00198 0.00203
F36 -0.00068 0.00019 -0.00296
Na1 0.00148 0.00205 -0.00281
Na2 0.00043 0.00039 -0.00179
Na3 0.00080 -0.00112 -0.00026
Na4 0.00094 -0.00130 -0.00148
Si1 0.00015 0.00112 -0.01240
Mn1 0.00201 -0.00157 0.00013
Se1 -0.00174 -0.00865 0.00644
Pt1 0.00065 0.00264 0.00423
Pt2 0.00021 -0.00139 -0.00083
Pb1 -0.00352 0.00387 -0.00456
Pb2 -0.00290 0.00222 -0.00137
Pb3 0.00148 -0.00118 -0.00314
Pb4 0.00132 0.00239 0.00131

F30 moved by -0.00423 -0.00020 -0.01439
C1 0.04007 0.07642 -0.29089
F1 0.00043 -0.00006 0.00263
F2 -0.00184 -0.00022 -0.00688
F3 0.00056 -0.00008 0.00005
F4 -0.00101 -0.00024 -0.00136
F5 -0.01892 0.02759 -0.12268
F6 0.00129 -0.00039 -0.00248
F7 0.05011 -0.00066 -0.02865
F8 0.00019 0.00059 -0.00080
F9 0.00190 0.00015 -0.00063
F10 0.00286 0.00008 0.00060
F11 -0.00257 0.00179 -0.00115
F12 -0.00087 -0.00027 0.00194
F13 0.00160 -0.00040 -0.00134
F14 0.00011 0.00510 0.00202
F15 -0.00075 0.00394 -0.00201
F16 -0.00105 0.00307 0.00282
F17 0.00205 -0.00114 -0.00205
F18 -0.00129 -0.00026 0.00081
F19 0.00229 0.00177 0.00284
F20 -0.00307 0.00006 -0.00178
F21 -0.00204 0.00264 -0.00117
F22 -0.00131 -0.00191 -0.00190
F23 0.00037 -0.00172 0.00216
F24 0.00075 0.00091 0.00094
F25 0.00163 -0.00054 -0.00204
F26 -0.00052 0.00213 -0.00164
F27 -0.00101 -0.00037 -0.00162
F28 -0.00147 -0.00620 -0.00231
F29 -0.00015 0.00117 -0.00181
F30 -0.08445 -0.13865 0.44240
F31 -0.00016 -0.00043 -0.00312
F32 0.01992 0.03984 -0.00173
F33 -0.00024 0.00148 -0.00254
F34 -0.00366 -0.00105 0.00070
F35 0.00033 0.00145 0.00117
F36 0.00237 -0.00114 0.00379
Na1 -0.00222 -0.00475 0.00500
Na2 0.00115 0.00224 -0.00051
Na3 0.00103 -0.00054 0.00074
Na4 0.00007 -0.00103 0.00278
Si1 0.00390 0.00674 0.00801
Mn1 0.00081 -0.00328 0.00467
Se1 -0.00630 0.00154 -0.00310
Pt1 -0.00380 -0.00106 -0.00311
Pt2 0.00042 0.00098 0.00377
Pb1 -0.00305 -0.00635 0.00094
Pb2 0.00232 -0.00286 0.00485
Pb3 0.00095 -0.00443 -0.00135
Pb4 0.00224 -0.00142 -0.00497

F31 moved by 0.01500 0.00001 0.00001
C1 -0.00028 -0.00562 0.00289
F1 -0.00090 -0.00084 0.00245
F2 0.00036 0.00082 0.00123
F3 0.00057 -0.00081 -0.00068
F4 0.00097 0.00126 0.00253
F5 0.00135 0.00068 -0.00031
F6 0.01779 0.00560 0.01783
F7 -0.00233 0.00110 -0.00010
F8 -0.00139 0.00045 -0.01367
F9 0.00689 0.00435 0.00062
F10 0.00219 0.00151 -0.00044
F11 0.00523 -0.00242 -0.00139
F12 0.00016 -0.00017 -0.00019
F13 -0.00087 0.00140 -0.00132
F14 0.00564 0.00418 0.00021
F15 -0.00306 0.00174 0.00041
F16 -0.00036 0.00007 0.00124
F17 0.00226 -0.00087 0.00020
F18 -0.00244 -0.00205 -0.00139
F19 0.00115 -0.00018 0.00094
F20 -0.00275 0.00093 -0.00003
F21 -0.00559 0.00158 -0.00319
F22 -0.00075 -0.00169 0.00129
F23 0.00037 -0.00074 0.00113
F24 -0.00398 0.00144 0.00503
F25 0.00175 -0.00009 -0.00103
F26 -0.00046 0.00192 -0.00220
F27 -0.00019 0.00036 0.00024
F28 -0.00125 -0.00410 -0.00104
F29 -0.00106 -0.00293 0.00493
F30 0.00186 0.00379 -0.00368
F31 -0.08259 -0.00962 -0.06760
F32 -0.00039 0.00049 0.00113
F33 -0.00004 0.00111 -0.00130
F34 0.00220 0.00111 0.00071
F35 0.00628 0.00267 0.00238
F36 0.00083 -0.00025 0.00018
Na1 -0.00059 -0.00116 0.00113
Na2 0.00338 -0.00224 -0.00277
Na3 -0.00126 -0.00050 0.00085
Na4 0.00084 -0.00113 0.00076
Si1 0.00107 0.00295 -0.00259
Mn1 0.06142 0.00571 0.05809
Se1 -0.00393 -0.00452 0.00227
Pt1 -0.00077 0.00100 0.00011
Pt2 -0.00733 -0.00234 -0.00109
Pb1 -0.00192 -0.00057 -0.00182
Pb2 0.00044 -0.00211 0.00369
Pb3 -0.00031 -0.00276 -0.00368
Pb4 0.00175 0.00173 -0.00294

F31 moved by -0.01500 -0.00001 -0.00001
C1 -0.00080 -0.00325 0.00261
F1 0.00164 -0.00104 0.00060
F2 0.00052 0.00076 0.00138
F3 0.00055 -0.00128 -0.00107
F4 -0.00159 -0.00148 -0.00028
F5 0.00144 0.00017 -0.00015
F6 -0.01708 -0.00734 -0.02118
F7 -0.00189 0.00067 -0.00028
F8 0.00110 -0.00020 0.01273
F9 -0.00261 -0.00366 0.00027
F10 0.00211 0.00128 -0.00010
F11 -0.01011 0.00448 -0.00020
F12 0.00009 -0.00024 -0.00007
F13 -0.00063 0.00087 -0.00076
F14 -0.00422 0.00198 0.00205
F15 0.00032 0.00335 -0.00118
F16 0.00065 0.00095 0.00259
F17 0.00105 -0.00047 0.00001
F18 -0.00240 -0.00161 -0.00138
F19 0.00165 0.00176 0.00291
F20 -0.00234 0.00011 -0.00024
F21 0.00136 0.00393 0.00221
F22 -0.00071 -0.00248 0.00126
F23 0.00064 -0.00061 0.00088
F24 0.00559 0.00066 -0.00259
F25 0.00125 0.00054 -0.00275
F26 -0.00082 0.00229 -0.00245
F27 -0.00111 -0.00010 0.00019
F28 -0.00214 -0.00639 -0.00154
F29 0.00106 0.00330 -0.00719
F30 0.00177 0.00338 -0.00332
F31 0.08231 0.00881 0.06463
F32 -0.00016 -0.00106 0.00168
F33 -0.00081 0.00113 -0.00098
F34 0.00185 0.00010 0.00116
F35 -0.00492 0.00078 0.00083
F36 0.00086 -0.00069 0.00069
Na1 -0.00017 -0.00154 0.00102
Na2 -0.00174 0.00480 0.00048
Na3 0.00308 -0.00115 -0.00035
Na4 0.00017 -0.00121 0.00056
Si1 0.00299 0.00499 -0.00173
Mn1 -0.05795 -0.01069 -0.05366
Se1 -0.00405 -0.00258 0.00092
Pt1 -0.00235 0.00060 0.00100
Pt2 0.00793 0.00185 0.00407
Pb1 -0.00496 -0.00212 -0.00148
Pb2 -0.00094 0.00144 -0.00020
Pb3 0.00269 -0.00282 -0.00079
Pb4 0.00182 -0.00075 -0.00080

F31 moved by 0.00528 0.01404 0.00000
C1 -0.00069 -0.00606 0.00307
F1 -0.00054 -0.00174 0.00442
F2 0.00034 0.00151 0.00138
F3 0.00059 -0.00085 -0.00078
F4 0.00045 0.00133 0.00225
F5 0.00143 0.00076 -0.00028
F6 0.01319 -0.00057 0.01078
F7 -0.00219 0.00121 -0.00022
F8 -0.00115 -0.00249 -0.00786
F9 0.00859 0.00630 -0.00026
F10 0.00232 0.00157 -0.00019
F11 -0.00365 -0.00068 0.00027
F12 0.00007 0.00013 -0.00007
F13 -0.00092 0.00204 -0.00137
F14 0.00522 0.00407 -0.00010
F15 -0.00224 0.00647 -0.00315
F16 -0.00032 -0.00039 0.00076
F17 0.00119 0.00001 0.00031
F18 -0.00242 -0.00218 -0.00142
F19 0.00098 -0.00049 0.00090
F20 -0.00245 0.00147 -0.00012
F21 -0.00057 0.00865 0.01446
F22 -0.00108 0.00005 0.00086
F23 0.00021 -0.00066 0.00202
F24 -0.00009 -0.00395 0.00643
F25 0.00159 -0.00032 -0.00054
F26 -0.00038 0.00152 -0.00184
F27 -0.00053 0.00063 0.00026
F28 -0.00131 -0.00402 -0.00104
F29 -0.00632 0.00178 -0.01620
F30 0.00193 0.00388 -0.00379
F31 -0.03769 -0.07016 -0.05339
F32 -0.00026 0.00061 0.00113
F33 -0.00031 0.00102 -0.00144
F34 0.00278 0.00205 0.00055
F35 0.00323 0.00078 0.00192
F36 0.00092 -0.00049 0.00037
Na1 -0.00017 -0.00181 0.00157
Na2 0.00060 0.01042 0.00158
Na3 -0.00008 0.00000 0.00044
Na4 0.00043 -0.00314 0.00059
Si1 0.00216 0.00041 -0.00219
Mn1 0.02918 0.04638 0.04063
Se1 -0.00494 -0.00591 0.00115
Pt1 -0.00053 0.00162 -0.00100
Pt2 -0.00459 -0.00053 0.00043
Pb1 -0.00483 0.00459 -0.00116
Pb2 -0.00097 -0.00265 0.00563
Pb3 0.00193 -0.00499 -0.00247
Pb4 0.00187 0.00303 -0.00326

F31 moved by -0.00528 -0.01404 0.00000
C1 -0.00039 -0.00283 0.00243
F1 0.00129 -0.00015 -0.00134
F2 0.00054 0.00007 0.00123
F3 0.00053 -0.00124 -0.00096
F4 -0.00107 -0.00152 0.00001
F5 0.00136 0.00010 -0.00018
F6 -0.01195 -0.00072 -0.01363
F7 -0.00203 0.00055 -0.00015
F8 0.00083 0.00262 0.00713
F9 -0.00411 -0.00548 0.00115
F10 0.00198 0.00121 -0.00035
F11 -0.00099 0.00259 -0.00192
F12 0.00018 -0.00053 -0.00019
F13 -0.00059 0.00023 -0.00071
F14 -0.00380 0.00209 0.00235
F15 -0.00048 -0.00153 0.00249
F16 0.00060 0.00140 0.00306
F17 0.00212 -0.00135 -0.00009
F18 -0.00242 -0.00148 -0.00134
F19 0.00181 0.00208 0.00295
F20 -0.00263 -0.00042 -0.00016
F21 -0.00360 -0.00350 -0.01607
F22 -0.00038 -0.00419 0.00168
F23 0.00080 -0.00069 0.00001
F24 0.00168 0.00610 -0.00391
F25 0.00141 0.00076 -0.00324
F26 -0.00090 0.00267 -0.00279
F27 -0.00077 -0.00035 0.00017
F28 -0.00207 -0.00650 -0.00154
F29 0.00607 -0.00137 0.01375
F30 0.00171 0.00329 -0.00322
F31 0.03743 0.06774 0.04922
F32 -0.00029 -0.00118 0.00168
F33 -0.00054 0.00121 -0.00085
F34 0.00127 -0.00085 0.00133
F35 -0.00205 0.00263 0.00127
F36 0.00078 -0.00044 0.00048
Na1 -0.00058 -0.00088 0.00059
Na2 0.00081 -0.00694 -0.00339
Na3 0.00190 -0.00165 0.00004
Na4 0.00057 0.00081 0.00072
Si1 0.00191 0.00747 -0.00212
Mn1 -0.02611 -0.05073 -0.03541
Se1 -0.00303 -0.00121 0.00205
Pt1 -0.00258 0.00000 0.00207
Pt2 0.00514 0.00014 0.00252
Pb1 -0.00193 -0.00716 -0.00223
Pb2 0.00045 0.00200 -0.00211
Pb3 0.00043 -0.00062 -0.00199
Pb4 0.00171 -0.00204 -0.00049

F31 moved by 0.00423 0.00020 0.01439
C1 -0.00059 -0.00329 -0.00030
F1 -0.00239 0.00262 0.01751
F2 0.00033 -0.00014 0.00023
F3 -0.00110 0.00118 0.00286
F4 -0.00169 -0.00222 -0.00209
F5 0.00181 0.00026 0.00066
F6 0.01504 0.00415 0.00072
F7 -0.00217 0.00071 0.00032
F8 -0.00680 -0.00213 0.00542
F9 0.00354 0.00315 -0.00231
F10 0.00202 0.00233 0.00063
F11 -0.00561 0.00218 -0.00208
F12 -0.00029 0.00085 0.00162
F13 -0.00120 0.00205 -0.00117
F14 -0.00441 0.00386 0.00512
F15 -0.00060 -0.00292 0.00101
F16 -0.00046 -0.00050 0.00264
F17 0.00144 -0.00073 -0.00142
F18 -0.00132 -0.00212 -0.00047
F19 0.00024 0.00127 0.00322
F20 -0.00196 0.00039 -0.00151
F21 -0.00248 0.01191 0.00263
F22 -0.00078 -0.00133 -0.00033
F23 0.00025 -0.00130 0.00287
F24 0.00513 0.00394 0.02259
F25 0.00150 -0.00111 0.00067
F26 0.00063 0.00066 0.00028
F27 -0.00032 0.00111 -0.00112
F28 -0.00153 -0.00443 -0.00150
F29 0.00365 -0.01069 0.00732
F30 0.00149 0.00309 -0.00229
F31 -0.08383 -0.03156 -0.25700
F32 -0.00021 -0.00093 0.00212
F33 0.00011 0.00097 -0.00277
F34 0.00308 0.00135 0.00156
F35 0.00360 0.00251 -0.00003
F36 0.00132 -0.00038 0.00320
Na1 -0.00147 -0.00031 0.00049
Na2 0.00180 0.00032 0.00114
Na3 0.00005 -0.00081 0.00127
Na4 0.00055 -0.00198 0.00325
Si1 0.00167 0.00404 0.00396
Mn1 0.05961 0.01860 0.20621
Se1 -0.00511 -0.00905 -0.00293
Pt1 0.00016 -0.00165 -0.00895
Pt2 -0.00141 -0.00361 0.00403
Pb1 0.01228 0.00484 -0.00128
Pb2 0.00308 0.00363 0.00268
Pb3 -0.00081 -0.00034 -0.00431
Pb4 0.00415 0.00175 -0.01434

F31 moved by -0.00423 -0.00020 -0.01439
C1 -0.00050 -0.00562 0.00588
F1 0.00308 -0.00443 -0.01401
F2 0.00055 0.00175 0.00241
F3 0.00221 -0.00325 -0.00458
F4 0.00109 0.00204 0.00440
F5 0.00097 0.00059 -0.00115
F6 -0.01399 -0.00570 -0.00301
F7 -0.00204 0.00106 -0.00070
F8 0.00691 0.00248 -0.00623
F9 0.00066 -0.00264 0.00322
F10 0.00230 0.00043 -0.00120
F11 0.00104 -0.00026 0.00041
F12 0.00055 -0.00128 -0.00193
F13 -0.00029 0.00018 -0.00089
F14 0.00597 0.00232 -0.00293
F15 -0.00218 0.00799 -0.00180
F16 0.00076 0.00153 0.00115
F17 0.00188 -0.00062 0.00167
F18 -0.00353 -0.00155 -0.00232
F19 0.00255 0.00027 0.00057
F20 -0.00313 0.00064 0.00127
F21 -0.00161 -0.00690 -0.00358
F22 -0.00068 -0.00285 0.00292
F23 0.00075 -0.00002 -0.00091
F24 -0.00396 -0.00198 -0.02180
F25 0.00150 0.00158 -0.00450
F26 -0.00195 0.00357 -0.00497
F27 -0.00099 -0.00085 0.00159
F28 -0.00187 -0.00610 -0.00108
F29 -0.00384 0.01161 -0.00966
F30 0.00216 0.00410 -0.00475
F31 0.08954 0.03302 0.27487
F32 -0.00035 0.00038 0.00066
F33 -0.00097 0.00126 0.00054
F34 0.00093 -0.00019 0.00031
F35 -0.00248 0.00091 0.00323
F36 0.00038 -0.00057 -0.00242
Na1 0.00074 -0.00241 0.00167
Na2 -0.00028 0.00266 -0.00327
Na3 0.00181 -0.00084 -0.00083
Na4 0.00046 -0.00033 -0.00200
Si1 0.00240 0.00388 -0.00842
Mn1 -0.06231 -0.02626 -0.22263
Se1 -0.00282 0.00212 0.00622
Pt1 -0.00320 0.00320 0.01017
Pt2 0.00206 0.00323 -0.00110
Pb1 -0.01907 -0.00744 -0.00212
Pb2 -0.00366 -0.00438 0.00071
Pb3 0.00319 -0.00529 -0.00010
Pb4 -0.00071 -0.00082 0.01102

F32 moved by 0.01500 0.00001 0.00001
C1 0.11880 0.04294 0.00889
F1 0.00031 -0.00076 0.00151
F2 0.00024 0.00060 0.00105
F3 0.00065 -0.00095 -0.00083
F4 -0.00012 -0.00031 0.00134
F5 0.02216 0.06332 0.03717
F6 0.00073 -0.00073 -0.00107
F7 -0.00330 -0.06237 -0.01516
F8 -0.00022 0.00008 -0.00032
F9 0.00198 0.00040 0.00060
F10 0.00543 0.00137 -0.00178
F11 -0.00222 0.00079 -0.00079
F12 0.00098 -0.00091 -0.00058
F13 -0.00009 0.00047 -0.00080
F14 0.00165 0.00277 0.00151
F15 0.00041 0.00255 -0.00421
F16 -0.00008 0.00057 0.00228
F17 0.00202 -0.00087 -0.00007
F18 -0.00206 -0.00104 -0.00123
F19 0.00165 0.00123 0.00194
F20 -0.00276 0.00047 0.00009
F21 -0.00210 0.00287 -0.00059
F22 -0.00036 -0.00236 0.00172
F23 0.00104 0.00005 0.00058
F24 0.00083 0.00111 0.00131
F25 0.00139 -0.00008 -0.00223
F26 -0.00048 0.00295 -0.00246
F27 -0.00066 -0.00009 0.00049
F28 -0.00167 -0.00548 -0.00161
F29 -0.00014 0.00033 -0.00113
F30 -0.00611 0.04331 -0.02268
F31 -0.00043 -0.00056 -0.00184
F32 -0.13967 -0.08647 -0.00757
F33 -0.00036 0.00115 -0.00131
F34 0.00352 0.00037 0.00198
F35 0.00059 0.00158 0.00160
F36 0.00802 0.00007 0.00309
Na1 -0.00086 -0.00198 0.00192
Na2 0.00058 0.00071 -0.00146
Na3 0.00090 -0.00090 0.00009
Na4 0.00065 -0.00101 0.00084
Si1 0.00183 0.00483 -0.00290
Mn1 0.00157 -0.00270 0.00225
Se1 -0.00900 -0.00258 -0.00025
Pt1 -0.00238 -0.00092 0.00095
Pt2 0.00039 0.00008 0.00199
Pb1 -0.00142 -0.00142 -0.00018
Pb2 0.00007 -0.00016 0.00129
Pb3 -0.00376 -0.00239 -0.00152
Pb4 0.00183 0.00030 -0.00187

F32 moved by -0.01500 -0.00001 -0.00001
C1 -0.11903 -0.05106 -0.00318
F1 0.00044 -0.00110 0.00158
F2 0.00063 0.00098 0.00156
F3 0.00047 -0.00113 -0.00092
F4 -0.00050 0.00011 0.00092
F5 -0.01929 -0.06376 -0.03855
F6 0.00084 -0.00066 -0.00152
F7 -0.00127 0.06370 0.01461
F8 -0.00011 0.00013 -0.00040
F9 0.00228 0.00019 0.00030
F10 -0.00121 0.00142 0.00130
F11 -0.00249 0.00117 -0.00086
F12 -0.00071 0.00047 0.00030
F13 -0.00139 0.00177 -0.00127
F14 -0.00018 0.00338 0.00070
F15 -0.00313 0.00249 0.00338
F16 0.00037 0.00048 0.00155
F17 0.00130 -0.00048 0.00029
F18 -0.00277 -0.00259 -0.00153
F19 0.00115 0.00036 0.00189
F20 -0.00233 0.00057 -0.00036
F21 -0.00211 0.00258 -0.00051
F22 -0.00111 -0.00180 0.00083
F23 -0.00004 -0.00137 0.00142
F24 0.00073 0.00100 0.00113
F25 0.00161 0.00055 -0.00156
F26 -0.00080 0.00131 -0.00219
F27 -0.00064 0.00035 -0.00004
F28 -0.00172 -0.00503 -0.00096
F29 0.00006 0.00004 -0.00113
F30 0.01042 -0.03597 0.01555
F31 -0.00020 -0.00068 -0.00206
F32 0.13756 0.08661 0.01121
F33 -0.00049 0.00109 -0.00096
F34 0.00053 0.00079 -0.00010
F35 0.00058 0.00186 0.00160
F36 -0.00599 -0.00096 -0.00215
Na1 0.00010 -0.00074 0.00027
Na2 0.00099 0.00190 -0.00083
Na3 0.00092 -0.00075 0.00038
Na4 0.00036 -0.00130 0.00047
Si1 0.00224 0.00310 -0.00145
Mn1 0.00124 -0.00218 0.00256
Se1 0.00099 -0.00440 0.00342
Pt1 -0.00074 0.00243 0.00018
Pt2 0.00025 -0.00052 0.00097
Pb1 -0.00506 -0.00106 -0.00331
Pb2 -0.00059 -0.00052 0.00220
Pb3 0.00611 -0.00317 -0.00294
Pb4 0.00171 0.00064 -0.00180

F32 moved by 0.00528 0.01404 0.00000
C1 0.07622 0.31908 0.02455
F1 0.00049 0.00073 0.00217
F2 -0.00025 -0.00009 0.00000
F3 0.00036 -0.00010 -0.00019
F4 -0.00121 -0.00221 0.00081
F5 0.05367 0.06336 0.05391
F6 0.00156 0.00008 -0.00377
F7 -0.04231 0.06244 0.02162
F8 0.00018 0.00079 -0.00055
F9 0.00139 0.00083 0.00060
F10 0.00020 -0.00055 0.00061
F11 -0.00337 0.00373 -0.00139
F12 0.00158 -0.00276 -0.00139
F13 0.00081 -0.00088 -0.00048
F14 -0.00144 0.00189 0.00063
F15 0.00245 -0.00031 -0.00403
F16 -0.00041 0.00294 0.00156
F17 0.00189 -0.00136 0.00013
F18 -0.00061 0.00138 -0.00068
F19 0.00224 0.00308 0.00246
F20 -0.00272 -0.00013 0.00002
F21 -0.00206 0.00278 -0.00066
F22 -0.00022 -0.00292 0.00205
F23 0.00102 0.00198 -0.00041
F24 0.00098 0.00134 0.00085
F25 0.00113 0.00175 -0.00131
F26 -0.00009 0.00647 -0.00259
F27 -0.00073 -0.00111 0.00106
F28 -0.00196 -0.00444 -0.00044
F29 -0.00013 0.00132 -0.00149
F30 0.03279 0.09385 -0.05942
F31 0.00037 0.00002 -0.00277
F32 -0.12526 -0.53777 -0.04494
F33 -0.00054 0.00141 -0.00080
F34 0.00053 -0.00205 0.00030
F35 0.00005 0.00294 0.00145
F36 0.00726 -0.00207 0.00374
Na1 -0.00195 -0.00366 0.00400
Na2 0.00002 -0.00041 -0.00185
Na3 0.00102 -0.00146 -0.00048
Na4 0.00064 -0.00020 0.00059
Si1 0.00237 0.00818 -0.00253
Mn1 0.00020 -0.00409 0.00370
Se1 -0.00586 0.00607 -0.00136
Pt1 -0.00415 -0.00799 0.00097
Pt2 0.00226 -0.00316 -0.00003
Pb1 0.00045 -0.00557 0.00741
Pb2 0.00108 -0.00130 0.00320
Pb3 -0.00222 0.00313 -0.00259
Pb4 0.00228 -0.00470 -0.00221

F32 moved by -0.00528 -0.01404 0.00000
C1 -0.08482 -0.37558 -0.02427
F1 0.00026 -0.00259 0.00091
F2 0.00114 0.00169 0.00263
F3 0.00076 -0.00199 -0.00156
F4 0.00058 0.00201 0.00144
F5 -0.05287 -0.06460 -0.05665
F6 0.00002 -0.00146 0.00117
F7 0.03948 -0.06192 -0.02262
F8 -0.00050 -0.00058 -0.00017
F9 0.00287 -0.00024 0.00029
F10 0.00419 0.00334 -0.00119
F11 -0.00133 -0.00178 -0.00026
F12 -0.00133 0.00236 0.00113
F13 -0.00233 0.00316 -0.00160
F14 0.00294 0.00425 0.00161
F15 -0.00523 0.00533 0.00331
F16 0.00070 -0.00192 0.00227
F17 0.00142 0.00002 0.00009
F18 -0.00423 -0.00504 -0.00209
F19 0.00055 -0.00148 0.00137
F20 -0.00236 0.00118 -0.00029
F21 -0.00215 0.00266 -0.00044
F22 -0.00125 -0.00123 0.00050
F23 -0.00002 -0.00332 0.00242
F24 0.00058 0.00075 0.00159
F25 0.00187 -0.00129 -0.00249
F26 -0.00118 -0.00220 -0.00202
F27 -0.00057 0.00140 -0.00064
F28 -0.00143 -0.00606 -0.00214
F29 0.00006 -0.00097 -0.00077
F30 -0.03029 -0.09019 0.05490
F31 -0.00100 -0.00127 -0.00113
F32 0.13380 0.59162 0.05329
F33 -0.00031 0.00083 -0.00148
F34 0.00350 0.00328 0.00155
F35 0.00111 0.00048 0.00174
F36 -0.00550 0.00109 -0.00286
Na1 0.00122 0.00097 -0.00187
Na2 0.00156 0.00304 -0.00043
Na3 0.00080 -0.00018 0.00096
Na4 0.00037 -0.00212 0.00072
Si1 0.00170 -0.00030 -0.00178
Mn1 0.00260 -0.00075 0.00112
Se1 -0.00213 -0.01318 0.00459
Pt1 0.00105 0.00957 0.00014
Pt2 -0.00162 0.00274 0.00301
Pb1 -0.00695 0.00316 -0.01091
Pb2 -0.00162 0.00060 0.00028
Pb3 0.00462 -0.00877 -0.00189
Pb4 0.00127 0.00572 -0.00146

F32 moved by 0.00423 0.00020 0.01439
C1 0.04087 0.04780 0.11715
F1 0.00026 -0.00082 0.00093
F2 0.00077 0.00096 0.00251
F3 0.00056 -0.00124 -0.00104
F4 0.00012 0.00013 0.00211
F5 0.04364 0.07353 0.02242
F6 0.00038 -0.00095 0.00001
F7 -0.01270 0.01368 -0.01701
F8 -0.00049 -0.00008 -0.00006
F9 0.00232 0.00034 0.00098
F10 0.00088 0.00144 -0.00006
F11 -0.00199 -0.00026 -0.00052
F12 0.00033 -0.00070 -0.00106
F13 -0.00075 0.00081 -0.00053
F14 0.00141 0.00242 0.00058
F15 -0.00409 0.00195 0.00308
F16 0.00033 0.00018 0.00178
F17 0.00152 -0.00062 0.00082
F18 -0.00270 -0.00248 -0.00187
F19 0.00116 0.00091 0.00144
F20 -0.00248 0.00057 0.00063
F21 -0.00217 0.00293 -0.00011
F22 -0.00044 -0.00232 0.00246
F23 0.00084 0.00039 0.00009
F24 0.00086 0.00127 0.00169
F25 0.00145 0.00053 -0.00208
F26 -0.00055 0.00328 -0.00261
F27 -0.00056 -0.00004 0.00137
F28 -0.00176 -0.00509 -0.00112
F29 -0.00013 -0.00008 -0.00083
F30 -0.02386 -0.05538 0.00168
F31 -0.00060 -0.00078 -0.00112
F32 -0.04879 -0.07881 -0.13153
F33 -0.00044 0.00099 -0.00066
F34 0.00362 -0.00040 0.00176
F35 0.00086 0.00169 0.00185
F36 0.00409 -0.00008 0.00026
Na1 0.00016 -0.00025 -0.00010
Na2 0.00061 0.00072 -0.00145
Na3 0.00081 -0.00119 -0.00036
Na4 0.00066 -0.00130 -0.00030
Si1 0.00159 0.00409 -0.00626
Mn1 0.00206 -0.00237 0.00068
Se1 -0.00542 -0.00283 0.00110
Pt1 -0.00110 -0.00045 0.00232
Pt2 -0.00008 -0.00030 0.00077
Pb1 -0.00213 -0.00047 0.00164
Pb2 -0.00059 0.00085 0.00036
Pb3 0.00008 -0.00213 -0.00114
Pb4 0.00158 0.00017 -0.00063

F32 moved by -0.00423 -0.00020 -0.01439
C1 -0.04145 -0.05583 -0.11072
F1 0.00049 -0.00104 0.00216
F2 0.00010 0.00062 0.00009
F3 0.00056 -0.00085 -0.00070
F4 -0.00073 -0.00033 0.00016
F5 -0.04207 -0.07466 -0.02309
F6 0.00120 -0.00044 -0.00261
F7 0.00820 -0.01109 0.01707
F8 0.00016 0.00030 -0.00067
F9 0.00194 0.00025 -0.00008
F10 0.00341 0.00132 -0.00049
F11 -0.00273 0.00224 -0.00113
F12 -0.00007 0.00026 0.00078
F13 -0.00073 0.00143 -0.00154
F14 0.00006 0.00373 0.00164
F15 0.00145 0.00310 -0.00395
F16 -0.00004 0.00087 0.00205
F17 0.00180 -0.00072 -0.00060
F18 -0.00213 -0.00116 -0.00089
F19 0.00164 0.00068 0.00240
F20 -0.00261 0.00047 -0.00089
F21 -0.00205 0.00252 -0.00099
F22 -0.00102 -0.00184 0.00010
F23 0.00017 -0.00171 0.00191
F24 0.00071 0.00083 0.00075
F25 0.00155 -0.00005 -0.00171
F26 -0.00073 0.00097 -0.00203
F27 -0.00074 0.00030 -0.00092
F28 -0.00163 -0.00541 -0.00145
F29 0.00005 0.00045 -0.00142
F30 0.02718 0.06241 -0.00914
F31 -0.00002 -0.00046 -0.00278
F32 0.04943 0.07853 0.13388
F33 -0.00041 0.00124 -0.00162
F34 0.00046 0.00155 0.00014
F35 0.00031 0.00175 0.00135
F36 -0.00232 -0.00087 0.00060
Na1 -0.00092 -0.00247 0.00229
Na2 0.00095 0.00189 -0.00084
Na3 0.00101 -0.00046 0.00082
Na4 0.00035 -0.00101 0.00161
Si1 0.00248 0.00384 0.00191
Mn1 0.00075 -0.00250 0.00413
Se1 -0.00258 -0.00417 0.00207
Pt1 -0.00203 0.00195 -0.00120
Pt2 0.00073 -0.00016 0.00218
Pb1 -0.00445 -0.00184 -0.00537
Pb2 0.00008 -0.00154 0.00313
Pb3 0.00230 -0.00342 -0.00332
Pb4 0.00197 0.00076 -0.00304

F33 moved by 0.01500 0.00001 0.00001
C1 -0.00115 -0.00403 0.00321
F1 0.00072 -0.00096 0.00151
F2 0.00309 0.00044 0.00069
F3 -0.00051 -0.00131 -0.00046
F4 -0.00022 -0.00007 0.00122
F5 0.00147 0.00037 -0.00028
F6 0.00323 -0.00318 -0.00059
F7 -0.00182 0.00066 -0.00030
F8 0.00324 0.00123 -0.00081
F9 0.00270 0.00100 -0.00860
F10 0.00193 0.00145 -0.00031
F11 -0.00715 0.00148 0.00410
F12 -0.00010 -0.00014 -0.00019
F13 -0.00175 0.00213 -0.00178
F14 0.00044 0.00351 0.00140
F15 -0.00129 0.00246 -0.00025
F16 0.00142 0.00302 0.00478
F17 0.00185 -0.00051 0.00032
F18 -0.00230 -0.00218 -0.00207
F19 0.00080 0.00092 0.00200
F20 -0.00211 -0.00021 -0.00059
F21 -0.00174 0.00174 -0.00066
F22 -0.00026 -0.00184 0.00143
F23 0.00047 -0.00051 0.00096
F24 0.00126 0.00079 -0.00008
F25 -0.01178 0.00133 -0.01541
F26 -0.00081 0.00205 -0.00288
F27 -0.00057 0.00011 0.00022
F28 -0.00260 -0.00661 0.00119
F29 0.01056 -0.00190 -0.00265
F30 0.00198 0.00362 -0.00376
F31 0.00007 -0.00064 -0.00149
F32 -0.00021 -0.00043 0.00137
F33 -0.06884 -0.00499 0.06850
F34 0.00071 -0.00184 0.00186
F35 0.00031 0.00185 -0.00058
F36 0.00073 -0.00012 0.00004
Na1 0.00482 0.00246 -0.00416
Na2 -0.00040 0.00127 -0.00183
Na3 0.00354 0.00067 0.00046
Na4 0.00106 -0.00118 0.00041
Si1 0.00049 0.00356 -0.00209
Mn1 -0.00421 0.00136 0.00362
Se1 -0.00190 -0.00330 0.00296
Pt1 -0.00094 0.00088 0.00169
Pt2 0.06831 0.00259 -0.04584
Pb1 -0.00280 -0.00085 -0.00308
Pb2 -0.00156 -0.00088 -0.00042
Pb3 0.00113 -0.00310 -0.00282
Pb4 0.00069 -0.00190 0.00008

F33 moved by -0.01500 -0.00001 -0.00001
C1 0.00005 -0.00485 0.00233
F1 0.00004 -0.00092 0.00157
F2 -0.00223 0.00119 0.00195
F3 0.00164 -0.00079 -0.00128
F4 -0.00039 -0.00011 0.00106
F5 0.00132 0.00048 -0.00020
F6 -0.00167 0.00174 -0.00197
F7 -0.00239 0.00110 -0.00008
F8 -0.00360 -0.00106 0.00007
F9 0.00132 -0.00035 0.00998
F10 0.00238 0.00134 -0.00024
F11 0.00243 0.00043 -0.00560
F12 0.00035 -0.00027 -0.00009
F13 0.00026 0.00012 -0.00029
F14 0.00104 0.00265 0.00083
F15 -0.00145 0.00260 -0.00050
F16 -0.00115 -0.00206 -0.00105
F17 0.00146 -0.00083 -0.00008
F18 -0.00255 -0.00149 -0.00071
F19 0.00199 0.00065 0.00183
F20 -0.00297 0.00127 0.00033
F21 -0.00247 0.00369 -0.00043
F22 -0.00120 -0.00232 0.00114
F23 0.00053 -0.00083 0.00105
F24 0.00030 0.00131 0.00248
F25 0.01494 -0.00085 0.01164
F26 -0.00048 0.00216 -0.00177
F27 -0.00073 0.00018 0.00022
F28 -0.00083 -0.00391 -0.00377
F29 -0.01033 0.00216 0.00036
F30 0.00167 0.00356 -0.00327
F31 -0.00070 -0.00061 -0.00239
F32 -0.00035 -0.00014 0.00143
F33 0.06749 0.00692 -0.07044
F34 0.00336 0.00310 -0.00001
F35 0.00088 0.00156 0.00382
F36 0.00097 -0.00081 0.00080
Na1 -0.00539 -0.00490 0.00591
Na2 0.00196 0.00135 -0.00049
Na3 -0.00171 -0.00234 0.00000
Na4 -0.00005 -0.00113 0.00089
Si1 0.00357 0.00429 -0.00229
Mn1 0.00703 -0.00611 0.00117
Se1 -0.00611 -0.00379 0.00026
Pt1 -0.00215 0.00073 -0.00054
Pt2 -0.06723 -0.00292 0.04830
Pb1 -0.00373 -0.00161 -0.00053
Pb2 0.00078 0.00027 0.00389
Pb3 0.00124 -0.00250 -0.00163
Pb4 0.00286 0.00286 -0.00364

F33 moved by 0.00528 0.01404 0.00000
C1 -0.00093 -0.00476 0.00365
F1 0.00053 -0.00113 0.00121
F2 0.00200 0.00189 0.00168
F3 0.00031 -0.00253 -0.00141
F4 0.00001 0.00063 0.00138
F5 0.00138 0.00046 -0.00042
F6 -0.00197 0.00119 -0.00204
F7 -0.00196 0.00079 -0.00035
F8 0.00304 0.00012 -0.00010
F9 0.00257 -0.00038 0.00020
F10 0.00260 0.00195 -0.00050
F11 -0.00311 0.00117 -0.00016
F12 0.00001 -0.00011 -0.00077
F13 -0.00311 0.00557 -0.00460
F14 0.00107 0.00375 0.00082
F15 -0.00177 0.00300 -0.00033
F16 -0.00004 -0.00015 0.00075
F17 0.00207 0.00003 0.00052
F18 -0.00251 -0.00224 -0.00188
F19 0.00116 0.00069 0.00175
F20 -0.00264 0.00070 -0.00011
F21 -0.00220 0.00324 -0.00040
F22 -0.00039 -0.00183 0.00178
F23 0.00053 -0.00110 0.00120
F24 0.00079 0.00118 0.00160
F25 -0.00273 -0.01513 -0.00880
F26 -0.00078 0.00183 -0.00131
F27 -0.00058 0.00170 -0.00011
F28 -0.00419 -0.00980 0.00541
F29 0.00217 -0.00291 -0.00103
F30 0.00200 0.00378 -0.00399
F31 -0.00019 -0.00072 -0.00192
F32 -0.00022 -0.00005 0.00125
F33 -0.03022 -0.04598 0.03984
F34 0.00170 0.00003 0.00115
F35 0.00230 0.00020 -0.01021
F36 0.00044 0.00010 -0.00097
Na1 0.00585 0.00528 -0.00550
Na2 0.00027 0.00182 -0.00153
Na3 0.00170 0.00002 -0.00037
Na4 0.00121 -0.00338 -0.00040
Si1 0.00061 0.00062 -0.00311
Mn1 0.00139 -0.00060 0.00196
Se1 -0.00207 -0.00664 0.00536
Pt1 -0.00148 0.00236 0.00068
Pt2 0.02555 0.05786 -0.01823
Pb1 -0.00259 -0.00223 -0.00077
Pb2 0.00008 0.00398 0.00218
Pb3 0.00095 -0.00369 -0.00242
Pb4 0.00142 -0.00031 -0.00062

F33 moved by -0.00528 -0.01404 0.00000
C1 -0.00017 -0.00412 0.00188
F1 0.00023 -0.00075 0.00187
F2 -0.00109 -0.00030 0.00093
F3 0.00081 0.00042 -0.00035
F4 -0.00061 -0.00082 0.00090
F5 0.00141 0.00039 -0.00006
F6 0.00359 -0.00261 -0.00053
F7 -0.00225 0.00097 -0.00003
F8 -0.00344 0.00006 -0.00063
F9 0.00169 0.00098 0.00071
F10 0.00171 0.00084 -0.00005
F11 -0.00161 0.00077 -0.00147
F12 0.00023 -0.00030 0.00049
F13 0.00157 -0.00321 0.00245
F14 0.00041 0.00242 0.00142
F15 -0.00098 0.00207 -0.00042
F16 0.00033 0.00119 0.00308
F17 0.00125 -0.00137 -0.00029
F18 -0.00233 -0.00142 -0.00090
F19 0.00162 0.00089 0.00208
F20 -0.00244 0.00034 -0.00016
F21 -0.00202 0.00222 -0.00070
F22 -0.00106 -0.00233 0.00078
F23 0.00047 -0.00025 0.00080
F24 0.00077 0.00092 0.00080
F25 0.00576 0.01570 0.00490
F26 -0.00051 0.00238 -0.00335
F27 -0.00072 -0.00143 0.00056
F28 0.00076 -0.00067 -0.00774
F29 -0.00226 0.00326 -0.00122
F30 0.00164 0.00340 -0.00303
F31 -0.00045 -0.00052 -0.00196
F32 -0.00033 -0.00051 0.00155
F33 0.02885 0.04862 -0.04062
F34 0.00234 0.00115 0.00072
F35 -0.00126 0.00303 0.01392
F36 0.00125 -0.00102 0.00180
Na1 -0.00628 -0.00783 0.00717
Na2 0.00129 0.00081 -0.00077
Na3 0.00002 -0.00219 0.00071
Na4 -0.00019 0.00102 0.00169
Si1 0.00343 0.00728 -0.00126
Mn1 0.00146 -0.00427 0.00284
Se1 -0.00586 -0.00048 -0.00208
Pt1 -0.00162 -0.00075 0.00047
Pt2 -0.02444 -0.05815 0.01966
Pb1 -0.00395 -0.00025 -0.00284
Pb2 -0.00057 -0.00465 0.00132
Pb3 0.00142 -0.00192 -0.00205
Pb4 0.00211 0.00122 -0.00296

F33 moved by 0.00423 0.00020 0.01439
C1 0.00118 -0.00566 -0.00088
F1 -0.00139 0.00041 0.00424
F2 0.00124 -0.00176 -0.00095
F3 0.00283 -0.00001 0.01332
F4 -0.00038 -0.00081 -0.00012
F5 0.00144 0.00066 0.00050
F6 0.00129 -0.00049 -0.00319
F7 -0.00308 0.00168 0.00064
F8 0.00328 0.00162 -0.00123
F9 0.00012 0.00121 -0.00725
F10 0.00136 0.00010 0.00073
F11 -0.00082 -0.00011 -0.00086
F12 0.00003 -0.00051 0.00092
F13 0.00102 -0.00300 0.00126
F14 0.00100 0.00228 0.00107
F15 -0.00092 0.00259 -0.00051
F16 0.00201 0.00459 0.00832
F17 0.00219 -0.00083 -0.00120
F18 -0.00304 -0.00085 0.00069
F19 0.00354 0.00104 0.00307
F20 -0.00255 -0.00047 -0.00166
F21 -0.00215 0.00325 -0.00089
F22 -0.00069 -0.00148 -0.00022
F23 0.00085 -0.00161 0.00279
F24 0.00018 0.00126 0.00432
F25 -0.01440 -0.00535 0.03129
F26 -0.00082 0.00207 0.00017
F27 -0.00062 0.00020 -0.00056
F28 -0.00090 -0.00314 -0.00294
F29 0.00048 0.00264 -0.00359
F30 0.00123 0.00321 -0.00198
F31 -0.00036 -0.00087 -0.00342
F32 -0.00043 0.00010 0.00191
F33 0.04969 0.01521 -0.27022
F34 0.00103 -0.00172 0.00224
F35 0.00076 -0.00099 -0.00255
F36 0.00112 -0.00221 0.00299
Na1 -0.00307 -0.00335 0.00594
Na2 0.00164 0.00118 -0.00047
Na3 0.00055 -0.00511 0.00221
Na4 0.00069 -0.00125 0.00259
Si1 0.00171 0.00579 0.00335
Mn1 0.00012 -0.00586 0.00523
Se1 -0.00397 0.00133 -0.00375
Pt1 -0.00013 -0.00238 -0.00970
Pt2 -0.03309 -0.00767 0.23759
Pb1 -0.00543 0.00116 -0.00098
Pb2 -0.00831 0.00168 -0.00072
Pb3 0.00050 -0.00322 -0.00286
Pb4 0.00345 0.00569 -0.01467

F33 moved by -0.00423 -0.00020 -0.01439
C1 -0.00225 -0.00326 0.00639
F1 0.00214 -0.00231 -0.00119
F2 -0.00040 0.00336 0.00359
F3 -0.00182 -0.00206 -0.01558
F4 -0.00023 0.00061 0.00237
F5 0.00134 0.00019 -0.00097
F6 0.00023 -0.00087 0.00060
F7 -0.00115 0.00009 -0.00102
F8 -0.00363 -0.00142 0.00052
F9 0.00424 -0.00060 0.00783
F10 0.00295 0.00268 -0.00127
F11 -0.00390 0.00208 -0.00083
F12 0.00022 0.00010 -0.00118
F13 -0.00251 0.00526 -0.00330
F14 0.00049 0.00387 0.00114
F15 -0.00183 0.00247 -0.00025
F16 -0.00172 -0.00356 -0.00447
F17 0.00112 -0.00052 0.00142
F18 -0.00181 -0.00281 -0.00344
F19 -0.00073 0.00052 0.00075
F20 -0.00254 0.00152 0.00140
F21 -0.00207 0.00221 -0.00020
F22 -0.00078 -0.00269 0.00276
F23 0.00015 0.00028 -0.00079
F24 0.00138 0.00084 -0.00184
F25 0.01678 0.00564 -0.03422
F26 -0.00047 0.00212 -0.00482
F27 -0.00068 0.00008 0.00100
F28 -0.00246 -0.00741 0.00021
F29 -0.00065 -0.00226 0.00134
F30 0.00241 0.00397 -0.00503
F31 -0.00027 -0.00037 -0.00047
F32 -0.00013 -0.00065 0.00089
F33 -0.04552 -0.01260 0.25073
F34 0.00303 0.00293 -0.00036
F35 0.00049 0.00447 0.00548
F36 0.00058 0.00125 -0.00213
Na1 0.00267 0.00090 -0.00413
Na2 -0.00004 0.00143 -0.00178
Na3 0.00125 0.00336 -0.00182
Na4 0.00031 -0.00103 -0.00128
Si1 0.00238 0.00212 -0.00770
Mn1 0.00276 0.00095 -0.00047
Se1 -0.00401 -0.00839 0.00690
Pt1 -0.00302 0.00404 0.01087
Pt2 0.02905 0.00660 -0.21645
Pb1 -0.00110 -0.00362 -0.00254
Pb2 0.00779 -0.00237 0.00407
Pb3 0.00187 -0.00237 -0.00156
Pb4 0.00013 -0.00454 0.01083

F34 moved by 0.01500 0.00001 0.00001
C1 -0.01185 0.00087 -0.00554
F1 -0.00002 -0.00036 0.00208
F2 0.00397 0.00119 -0.00383
F3 -0.00094 -0.00103 0.00083
F4 -0.00007 -0.00082 -0.00019
F5 0.00464 0.00010 0.00202
F6 0.00029 -0.00047 -0.00089
F7 0.00292 0.00009 0.00576
F8 0.00196 0.00468 -0.00079
F9 0.00127 0.00078 -0.00214
F10 0.03041 0.01321 -0.01389
F11 -0.00310 0.00144 -0.00103
F12 0.03606 0.00517 -0.02251
F13 0.00776 -0.00351 0.00687
F14 0.00086 0.00349 -0.00010
F15 -0.00243 0.00236 -0.00010
F16 0.00177 0.00683 0.00367
F17 0.00364 -0.00132 -0.00126
F18 -0.00224 -0.00108 -0.00106
F19 0.00208 0.00152 0.00193
F20 -0.00396 -0.00043 -0.00283
F21 -0.00126 0.00799 0.00373
F22 -0.00017 -0.00229 -0.00026
F23 0.00044 -0.00122 0.00072
F24 0.00111 0.00563 0.00299
F25 0.00176 0.00103 -0.00286
F26 -0.00075 0.00233 -0.00235
F27 0.00086 -0.00191 -0.00221
F28 -0.00195 -0.00556 -0.00114
F29 0.00052 0.00317 -0.00136
F30 0.00829 0.00305 0.00046
F31 -0.00014 0.00012 -0.00089
F32 0.00121 -0.00242 0.00262
F33 -0.00176 0.00127 -0.00180
F34 -0.13619 -0.05691 -0.00621
F35 0.00055 0.00201 0.00149
F36 -0.00733 0.00044 -0.01156
Na1 -0.00278 -0.00083 0.00109
Na2 0.00051 0.00087 -0.00082
Na3 0.00087 -0.00088 -0.00007
Na4 0.00141 -0.00029 -0.00129
Si1 -0.00130 0.00735 0.00640
Mn1 0.00024 -0.01097 -0.00103
Se1 0.05817 0.04927 0.02978
Pt1 -0.00171 -0.00045 -0.00048
Pt2 0.00190 -0.00094 0.00254
Pb1 -0.00331 -0.00111 -0.00175
Pb2 0.00336 -0.02194 0.01539
Pb3 0.00316 -0.00121 0.00248
Pb4 0.00125 -0.00807 -0.00061

F34 moved by -0.01500 -0.00001 -0.00001
C1 0.01070 -0.00979 0.01126
F1 0.00076 -0.00151 0.00101
F2 -0.00317 0.00037 0.00662
F3 0.00204 -0.00105 -0.00258
F4 -0.00054 0.00062 0.00245
F5 -0.00185 0.00075 -0.00253
F6 0.00130 -0.00091 -0.00170
F7 -0.00710 0.00165 -0.00627
F8 -0.00226 -0.00437 0.00005
F9 0.00296 -0.00018 0.00298
F10 -0.02584 -0.01030 0.01327
F11 -0.00161 0.00052 -0.00062
F12 -0.03412 -0.00536 0.02108
F13 -0.00887 0.00603 -0.00875
F14 0.00063 0.00268 0.00232
F15 -0.00032 0.00271 -0.00066
F16 -0.00144 -0.00584 0.00019
F17 -0.00032 -0.00002 0.00149
F18 -0.00261 -0.00260 -0.00171
F19 0.00072 0.00006 0.00190
F20 -0.00107 0.00145 0.00250
F21 -0.00295 -0.00250 -0.00482
F22 -0.00128 -0.00187 0.00282
F23 0.00056 -0.00013 0.00129
F24 0.00046 -0.00350 -0.00054
F25 0.00125 -0.00057 -0.00095
F26 -0.00054 0.00189 -0.00230
F27 -0.00216 0.00221 0.00269
F28 -0.00144 -0.00497 -0.00145
F29 -0.00053 -0.00276 -0.00091
F30 -0.00492 0.00411 -0.00767
F31 -0.00049 -0.00136 -0.00301
F32 -0.00178 0.00188 0.00014
F33 0.00089 0.00096 -0.00049
F34 0.13415 0.05329 0.00885
F35 0.00062 0.00142 0.00170
F36 0.00892 -0.00148 0.01237
Na1 0.00205 -0.00182 0.00106
Na2 0.00106 0.00176 -0.00146
Na3 0.00096 -0.00079 0.00054
Na4 -0.00038 -0.00203 0.00260
Si1 0.00527 0.00054 -0.01083
Mn1 0.00251 0.00602 0.00584
Se1 -0.06166 -0.05210 -0.02604
Pt1 -0.00136 0.00204 0.00158
Pt2 -0.00123 0.00051 0.00046
Pb1 -0.00324 -0.00137 -0.00181
Pb2 -0.00422 0.02129 -0.01199
Pb3 -0.00076 -0.00440 -0.00692
Pb4 0.00230 0.00903 -0.00306

F34 moved by 0.00528 0.01404 0.00000
C1 -0.00889 0.00514 -0.00088
F1 -0.00048 0.00065 0.00302
F2 0.00399 -0.00147 -0.00316
F3 -0.00270 0.00078 0.00224
F4 0.00025 -0.00081 0.00041
F5 0.00357 -0.00048 0.00090
F6 0.00133 0.00051 -0.00129
F7 0.00253 -0.00173 0.00344
F8 0.00427 0.01253 -0.00154
F9 -0.00088 0.00122 -0.00726
F10 0.04756 0.02032 -0.02340
F11 -0.00424 0.00236 -0.00149
F12 0.01024 -0.01030 -0.01115
F13 0.00176 -0.02160 0.00913
F14 0.00115 0.00419 -0.00087
F15 -0.00253 0.00253 -0.00054
F16 0.00414 0.01041 0.00721
F17 0.00327 -0.00182 -0.00100
F18 -0.00245 -0.00079 -0.00075
F19 0.00255 0.00222 0.00202
F20 -0.00326 -0.00269 -0.00116
F21 -0.00099 0.01170 0.00560
F22 0.00007 -0.00329 -0.00020
F23 0.00024 -0.00097 0.00053
F24 0.00144 0.00776 0.00453
F25 0.00204 0.00139 -0.00418
F26 -0.00093 0.00374 -0.00276
F27 -0.00053 -0.00188 0.00132
F28 -0.00218 -0.00627 -0.00138
F29 0.00481 0.00779 -0.00260
F30 0.00588 0.00197 -0.00095
F31 0.00021 0.00091 -0.00097
F32 0.00007 -0.00363 0.00099
F33 -0.00318 0.00147 -0.00295
F34 -0.10070 -0.11071 0.00550
F35 0.00035 0.00239 0.00126
F36 0.00172 0.01104 -0.01698
Na1 -0.00243 0.00020 0.00075
Na2 0.00016 0.00103 -0.00008
Na3 0.00144 -0.00291 -0.00065
Na4 0.00139 0.00044 -0.00160
Si1 -0.00102 0.01173 0.00256
Mn1 -0.00323 -0.01960 -0.00153
Se1 0.03285 0.09320 0.03141
Pt1 -0.00056 -0.00391 -0.00228
Pt2 0.00453 -0.00144 0.00495
Pb1 -0.00359 -0.00323 -0.00053
Pb2 -0.00179 -0.00582 0.00284
Pb3 0.00236 0.00062 0.00449
Pb4 0.00037 -0.01466 -0.00095

F34 moved by -0.00528 -0.01404 0.00000
C1 0.00761 -0.01408 0.00632
F1 0.00123 -0.00255 0.00005
F2 -0.00314 0.00313 0.00583
F3 0.00385 -0.00288 -0.00401
F4 -0.00087 0.00059 0.00182
F5 -0.00075 0.00133 -0.00135
F6 0.00020 -0.00192 -0.00127
F7 -0.00667 0.00353 -0.00380
F8 -0.00464 -0.01243 0.00083
F9 0.00518 -0.00062 0.00826
F10 -0.04247 -0.01718 0.02246
F11 -0.00044 -0.00042 -0.00014
F12 -0.01027 0.00953 0.01087
F13 -0.00337 0.02354 -0.01116
F14 0.00034 0.00193 0.00307
F15 -0.00020 0.00252 -0.00020
F16 -0.00391 -0.00961 -0.00341
F17 0.00007 0.00049 0.00121
F18 -0.00241 -0.00286 -0.00202
F19 0.00026 -0.00065 0.00180
F20 -0.00181 0.00377 0.00077
F21 -0.00322 -0.00627 -0.00666
F22 -0.00152 -0.00084 0.00275
F23 0.00077 -0.00035 0.00148
F24 0.00010 -0.00566 -0.00210
F25 0.00096 -0.00092 0.00039
F26 -0.00035 0.00045 -0.00189
F27 -0.00074 0.00213 -0.00094
F28 -0.00120 -0.00422 -0.00120
F29 -0.00493 -0.00744 0.00034
F30 -0.00227 0.00524 -0.00609
F31 -0.00085 -0.00216 -0.00290
F32 -0.00059 0.00307 0.00183
F33 0.00237 0.00075 0.00069
F34 0.09746 0.10720 -0.00424
F35 0.00083 0.00103 0.00194
F36 0.00024 -0.01151 0.01751
Na1 0.00170 -0.00294 0.00142
Na2 0.00142 0.00158 -0.00222
Na3 0.00037 0.00131 0.00113
Na4 -0.00037 -0.00276 0.00292
Si1 0.00496 -0.00390 -0.00676
Mn1 0.00613 0.01480 0.00628
Se1 -0.03410 -0.09450 -0.02754
Pt1 -0.00256 0.00552 0.00342
Pt2 -0.00395 0.00101 -0.00203
Pb1 -0.00296 0.00084 -0.00307
Pb2 0.00128 0.00414 0.00126
Pb3 0.00003 -0.00617 -0.00901
Pb4 0.00320 0.01565 -0.00266

F34 moved by 0.00423 0.00020 0.01439
C1 -0.01073 -0.00067 -0.00005
F1 0.00043 -0.00110 0.00154
F2 -0.00045 0.00064 0.00090
F3 0.00081 -0.00057 -0.00209
F4 -0.00071 0.00040 0.00216
F5 0.00396 0.00012 0.00143
F6 -0.00008 -0.00101 -0.00046
F7 0.00681 0.00091 0.00895
F8 -0.00124 -0.00393 0.00028
F9 0.00309 0.00020 0.00250
F10 0.01596 0.00518 -0.00785
F11 -0.00187 0.00061 -0.00042
F12 -0.01877 -0.00553 -0.00048
F13 0.00668 0.00477 -0.00023
F14 0.00005 0.00227 0.00106
F15 -0.00085 0.00192 0.00061
F16 -0.00015 0.00302 -0.00135
F17 0.00165 -0.00061 0.00114
F18 -0.00230 -0.00132 -0.00142
F19 0.00152 0.00101 0.00196
F20 -0.00471 0.00071 0.00679
F21 -0.00212 0.00316 0.00062
F22 -0.00137 -0.00213 0.00217
F23 0.00025 0.00010 0.00104
F24 0.00052 0.00234 0.00079
F25 0.00140 0.00055 -0.00109
F26 -0.00058 0.00220 -0.00292
F27 -0.00125 0.00049 0.00014
F28 -0.00154 -0.00473 -0.00065
F29 -0.00229 -0.00085 -0.00054
F30 0.00535 0.00368 -0.00261
F31 -0.00048 -0.00072 -0.00096
F32 0.00112 -0.00192 0.00225
F33 0.00007 0.00105 -0.00031
F34 -0.04401 -0.00831 -0.06733
F35 0.00075 0.00188 0.00196
F36 -0.01297 -0.01367 -0.00580
Na1 -0.00083 -0.00161 0.00237
Na2 0.00092 0.00102 -0.00204
Na3 0.00048 -0.00061 0.00046
Na4 0.00008 -0.00119 -0.00070
Si1 0.00570 0.00326 -0.00320
Mn1 0.00378 -0.00200 0.00046
Se1 0.04612 0.03419 0.04811
Pt1 -0.00155 -0.00038 0.00123
Pt2 -0.00079 -0.00055 -0.00079
Pb1 -0.00338 -0.00003 -0.00384
Pb2 0.00264 -0.02017 0.02314
Pb3 0.00253 -0.00146 -0.00655
Pb4 0.00235 -0.00039 -0.00039

F34 moved by -0.00423 -0.00020 -0.01439
C1 0.00986 -0.00831 0.00554
F1 0.00032 -0.00078 0.00154
F2 0.00133 0.00095 0.00172
F3 0.00031 -0.00151 0.00034
F4 0.00009 -0.00059 0.00010
F5 -0.00124 0.00074 -0.00192
F6 0.00165 -0.00039 -0.00213
F7 -0.01144 0.00078 -0.00985
F8 0.00090 0.00408 -0.00099
F9 0.00117 0.00039 -0.00160
F10 -0.01183 -0.00248 0.00745
F11 -0.00283 0.00134 -0.00123
F12 0.01896 0.00502 0.00044
F13 -0.00780 -0.00228 -0.00181
F14 0.00144 0.00389 0.00117
F15 -0.00188 0.00315 -0.00138
F16 0.00043 -0.00203 0.00516
F17 0.00167 -0.00073 -0.00093
F18 -0.00256 -0.00235 -0.00134
F19 0.00128 0.00056 0.00187
F20 -0.00044 0.00035 -0.00675
F21 -0.00212 0.00222 -0.00178
F22 -0.00011 -0.00203 0.00038
F23 0.00075 -0.00144 0.00097
F24 0.00104 -0.00028 0.00165
F25 0.00160 -0.00009 -0.00271
F26 -0.00071 0.00200 -0.00172
F27 -0.00005 -0.00020 0.00028
F28 -0.00185 -0.00579 -0.00194
F29 0.00219 0.00118 -0.00170
F30 -0.00182 0.00349 -0.00441
F31 -0.00015 -0.00053 -0.00295
F32 -0.00172 0.00140 0.00052
F33 -0.00092 0.00119 -0.00197
F34 0.04801 0.00983 0.06980
F35 0.00042 0.00154 0.00124
F36 0.01479 0.01309 0.00647
Na1 0.00010 -0.00109 -0.00021
Na2 0.00065 0.00160 -0.00025
Na3 0.00135 -0.00103 0.00002
Na4 0.00092 -0.00114 0.00203
Si1 -0.00159 0.00462 -0.00109
Mn1 -0.00095 -0.00277 0.00437
Se1 -0.05364 -0.04112 -0.04566
Pt1 -0.00155 0.00200 -0.00012
Pt2 0.00142 0.00014 0.00377
Pb1 -0.00317 -0.00244 0.00027
Pb2 -0.00328 0.01879 -0.01949
Pb3 -0.00020 -0.00416 0.00211
Pb4 0.00120 0.00142 -0.00330

F35 moved by 0.01500 0.00001 0.00001
C1 -0.00037 -0.00360 0.00222
F1 0.00133 -0.00019 0.00178
F2 0.00051 0.00076 0.00122
F3 0.00042 -0.00104 -0.00072
F4 -0.00099 -0.00079 0.00061
F5 0.00138 0.00029 -0.00011
F6 0.01059 -0.00114 -0.00587
F7 -0.00210 0.00076 -0.00011
F8 0.00383 0.00014 0.00174
F9 -0.00255 -0.00469 -0.00114
F10 0.00219 0.00151 -0.00021
F11 -0.00045 0.01230 0.00041
F12 0.00007 -0.00012 0.00004
F13 -0.00080 0.00115 -0.00108
F14 -0.00101 0.00337 0.00117
F15 0.00173 0.00142 -0.00065
F16 0.00020 0.00040 0.00208
F17 0.00166 -0.00038 -0.00011
F18 -0.00226 -0.00183 -0.00136
F19 0.00113 0.00119 0.00240
F20 -0.00261 0.00032 -0.00034
F21 -0.00149 0.00296 -0.00053
F22 -0.00061 -0.00218 0.00107
F23 0.00066 -0.00077 0.00128
F24 0.00127 0.00122 0.00161
F25 0.00067 -0.00257 -0.00136
F26 -0.00065 0.00204 -0.00212
F27 -0.00091 0.00043 0.00012
F28 -0.01784 0.00247 -0.00083
F29 0.00034 0.00009 -0.00110
F30 0.00170 0.00337 -0.00320
F31 0.00519 0.00009 -0.00046
F32 -0.00028 -0.00086 0.00169
F33 -0.00072 0.00313 -0.00096
F34 0.00198 0.00036 0.00113
F35 -0.06048 -0.06305 -0.00262
F36 0.00091 -0.00042 0.00062
Na1 -0.00041 -0.00128 0.00112
Na2 -0.00060 0.00204 -0.00083
Na3 0.00344 -0.00130 -0.00239
Na4 0.00047 -0.00148 0.00134
Si1 0.00257 0.00373 -0.00133
Mn1 -0.00648 -0.00476 0.00078
Se1 -0.00400 -0.00374 0.00128
Pt1 -0.00186 0.00076 -0.00003
Pt2 0.07071 0.05224 0.00900
Pb1 -0.00738 0.00084 -0.00318
Pb2 -0.00041 0.00100 0.00087
Pb3 0.00010 -0.00435 -0.00202
Pb4 0.00220 0.00039 -0.00093

F35 moved by -0.01500 -0.00001 -0.00001
C1 -0.00073 -0.00526 0.00330
F1 -0.00057 -0.00167 0.00132
F2 0.00036 0.00083 0.00140
F3 0.00070 -0.00105 -0.00102
F4 0.00037 0.00059 0.00164
F5 0.00141 0.00056 -0.00036
F6 -0.00876 -0.00032 0.00312
F7 -0.00211 0.00099 -0.00027
F8 -0.00415 0.00009 -0.00252
F9 0.00683 0.00546 0.00203
F10 0.00212 0.00126 -0.00034
F11 -0.00393 -0.00982 -0.00190
F12 0.00018 -0.00029 -0.00031
F13 -0.00069 0.00110 -0.00098
F14 0.00248 0.00281 0.00102
F15 -0.00441 0.00358 -0.00011
F16 0.00010 0.00063 0.00175
F17 0.00165 -0.00098 0.00033
F18 -0.00259 -0.00183 -0.00141
F19 0.00167 0.00039 0.00144
F20 -0.00248 0.00072 0.00008
F21 -0.00272 0.00247 -0.00057
F22 -0.00085 -0.00198 0.00148
F23 0.00034 -0.00057 0.00073
F24 0.00028 0.00088 0.00079
F25 0.00237 0.00305 -0.00243
F26 -0.00065 0.00217 -0.00253
F27 -0.00039 -0.00016 0.00032
F28 0.01432 -0.01297 -0.00176
F29 -0.00043 0.00029 -0.00116
F30 0.00195 0.00380 -0.00381
F31 -0.00601 -0.00135 -0.00348
F32 -0.00028 0.00028 0.00111
F33 -0.00015 -0.00086 -0.00134
F34 0.00206 0.00084 0.00075
F35 0.06187 0.06664 0.00583
F36 0.00079 -0.00053 0.00022
Na1 -0.00033 -0.00142 0.00103
Na2 0.00218 0.00055 -0.00146
Na3 -0.00165 -0.00035 0.00287
Na4 0.00053 -0.00080 -0.00005
Si1 0.00150 0.00419 -0.00302
Mn1 0.00929 -0.00012 0.00411
Se1 -0.00396 -0.00332 0.00192
Pt1 -0.00124 0.00083 0.00112
Pt2 -0.07074 -0.05352 -0.00599
Pb1 0.00098 -0.00330 -0.00033
Pb2 -0.00013 -0.00171 0.00260
Pb3 0.00228 -0.00118 -0.00242
Pb4 0.00134 0.00058 -0.00273

F35 moved by 0.00528 0.01404 0.00000
C1 0.00119 -0.00675 0.00127
F1 0.00023 -0.00202 0.00066
F2 0.00075 0.00172 0.00120
F3 0.00066 -0.00150 -0.00156
F4 -0.00157 0.00631 0.00116
F5 0.00113 0.00082 -0.00006
F6 -0.00073 -0.00187 -0.00113
F7 -0.00310 0.00168 0.00038
F8 0.00126 -0.00175 0.00142
F9 -0.00158 -0.00352 -0.00138
F10 0.00267 0.00180 -0.00034
F11 -0.00010 -0.00133 0.00015
F12 0.00004 0.00012 0.00007
F13 -0.00126 0.00217 -0.00208
F14 0.00153 0.00908 -0.00503
F15 -0.00226 0.00622 -0.00005
F16 -0.00022 -0.00051 0.00153
F17 0.00390 0.00202 -0.00067
F18 -0.00250 -0.00220 -0.00140
F19 0.00138 0.00011 0.00168
F20 -0.00405 0.00191 -0.00029
F21 -0.00159 0.00355 -0.00027
F22 -0.00010 0.00018 0.00056
F23 0.00094 -0.00150 0.00206
F24 0.00110 0.00113 0.00293
F25 -0.00038 -0.00497 0.00092
F26 -0.00068 0.00132 -0.00136
F27 -0.00096 0.00296 0.00046
F28 0.00127 0.02967 0.00439
F29 0.00042 -0.00167 -0.00105
F30 0.00150 0.00370 -0.00306
F31 0.00253 -0.00161 -0.00088
F32 -0.00041 0.00081 0.00150
F33 -0.00041 0.00027 -0.00377
F34 0.00229 0.00109 0.00108
F35 -0.08397 -0.32633 -0.03280
F36 0.00084 -0.00022 0.00055
Na1 -0.00095 -0.00124 0.00201
Na2 0.00006 0.00279 -0.00124
Na3 0.00262 0.00103 -0.00437
Na4 0.00173 -0.00607 0.00380
Si1 0.00094 -0.00525 -0.00241
Mn1 -0.00109 -0.00053 -0.00111
Se1 -0.00421 -0.00579 0.00188
Pt1 -0.00185 0.00333 0.00015
Pt2 0.07918 0.30042 0.03320
Pb1 0.00588 -0.00066 0.00303
Pb2 0.00100 0.00154 0.00337
Pb3 -0.00510 -0.01391 -0.00341
Pb4 0.00202 0.00368 -0.00170

F35 moved by -0.00528 -0.01404 0.00000
C1 -0.00225 -0.00217 0.00421
F1 0.00052 0.00013 0.00242
F2 0.00014 -0.00015 0.00140
F3 0.00046 -0.00060 -0.00020
F4 0.00105 -0.00663 0.00111
F5 0.00165 0.00004 -0.00041
F6 0.00218 0.00050 -0.00142
F7 -0.00113 0.00009 -0.00075
F8 -0.00155 0.00196 -0.00212
F9 0.00580 0.00386 0.00224
F10 0.00164 0.00099 -0.00020
F11 -0.00464 0.00315 -0.00181
F12 0.00021 -0.00053 -0.00033
F13 -0.00025 0.00010 -0.00001
F14 0.00003 -0.00286 0.00736
F15 -0.00054 -0.00108 -0.00069
F16 0.00052 0.00153 0.00230
F17 -0.00054 -0.00337 0.00087
F18 -0.00236 -0.00147 -0.00137
F19 0.00141 0.00146 0.00215
F20 -0.00103 -0.00088 0.00000
F21 -0.00264 0.00194 -0.00084
F22 -0.00134 -0.00436 0.00199
F23 0.00007 0.00013 -0.00004
F24 0.00046 0.00097 -0.00048
F25 0.00334 0.00517 -0.00477
F26 -0.00062 0.00288 -0.00328
F27 -0.00032 -0.00267 -0.00005
F28 -0.00447 -0.03890 -0.00670
F29 -0.00050 0.00202 -0.00120
F30 0.00214 0.00347 -0.00394
F31 -0.00317 0.00039 -0.00301
F32 -0.00015 -0.00135 0.00131
F33 -0.00048 0.00179 0.00147
F34 0.00176 0.00010 0.00080
F35 0.08016 0.30430 0.03213
F36 0.00086 -0.00071 0.00031
Na1 0.00021 -0.00144 0.00015
Na2 0.00148 -0.00013 -0.00105
Na3 -0.00081 -0.00276 0.00480
Na4 -0.00068 0.00368 -0.00243
Si1 0.00307 0.01319 -0.00186
Mn1 0.00395 -0.00437 0.00588
Se1 -0.00375 -0.00131 0.00132
Pt1 -0.00125 -0.00169 0.00097
Pt2 -0.07364 -0.27554 -0.02665
Pb1 -0.01233 -0.00201 -0.00655
Pb2 -0.00155 -0.00214 0.00009
Pb3 0.00737 0.00820 -0.00119
Pb4 0.00151 -0.00273 -0.00193

F35 moved by 0.00423 0.00020 0.01439
C1 -0.00021 -0.00407 0.00142
F1 0.00058 -0.00016 0.00229
F2 0.00060 0.00095 0.00106
F3 0.00029 -0.00088 -0.00007
F4 -0.00098 0.00016 -0.00037
F5 0.00148 0.00034 0.00007
F6 -0.00196 -0.00006 -0.00211
F7 -0.00229 0.00094 0.00005
F8 0.00469 -0.00086 0.00285
F9 -0.00107 -0.00263 -0.00057
F10 0.00216 0.00144 0.00017
F11 -0.00098 0.00711 -0.00102
F12 -0.00001 -0.00003 0.00043
F13 -0.00068 0.00092 -0.00083
F14 0.00071 -0.00250 0.00635
F15 0.00100 0.00146 -0.00073
F16 0.00057 0.00108 0.00311
F17 0.00237 0.00004 -0.00090
F18 -0.00241 -0.00162 -0.00105
F19 0.00168 0.00111 0.00240
F20 -0.00287 0.00069 -0.00062
F21 -0.00184 0.00364 -0.00056
F22 -0.00050 -0.00180 0.00061
F23 0.00070 -0.00118 0.00164
F24 0.00108 0.00117 0.00283
F25 0.00326 0.00514 -0.00358
F26 -0.00076 0.00154 -0.00091
F27 -0.00089 0.00210 -0.00036
F28 -0.00522 0.00449 -0.01735
F29 0.00012 -0.00060 -0.00115
F30 0.00162 0.00336 -0.00294
F31 0.00202 -0.00038 -0.00335
F32 -0.00028 -0.00058 0.00174
F33 -0.00253 -0.00978 -0.00440
F34 0.00192 0.00023 0.00139
F35 -0.02153 -0.05209 -0.05290
F36 0.00096 -0.00073 0.00147
Na1 -0.00033 -0.00101 0.00065
Na2 0.00036 0.00164 -0.00052
Na3 0.00133 -0.00083 0.00419
Na4 0.00073 -0.00191 0.00190
Si1 0.00196 0.00149 0.00054
Mn1 -0.00233 -0.00280 0.00219
Se1 -0.00402 -0.00361 -0.00035
Pt1 -0.00180 0.00100 -0.00195
Pt2 0.02897 0.04858 0.06505
Pb1 -0.00827 0.00060 0.00170
Pb2 -0.00062 0.00212 0.00032
Pb3 0.00074 -0.00254 -0.00161
Pb4 0.00247 -0.00043 -0.00622

F35 moved by -0.00423 -0.00020 -0.01439
C1 -0.00088 -0.00480 0.00410
F1 0.00017 -0.00171 0.00080
F2 0.00028 0.00064 0.00156
F3 0.00083 -0.00121 -0.00169
F4 0.00037 -0.00036 0.00264
F5 0.00130 0.00051 -0.00055
F6 0.00347 -0.00133 -0.00042
F7 -0.00192 0.00082 -0.00043
F8 -0.00517 0.00107 -0.00368
F9 0.00533 0.00327 0.00152
F10 0.00214 0.00134 -0.00072
F11 -0.00359 -0.00496 -0.00066
F12 0.00025 -0.00039 -0.00071
F13 -0.00082 0.00134 -0.00124
F14 0.00075 0.00845 -0.00401
F15 -0.00370 0.00356 -0.00003
F16 -0.00027 -0.00004 0.00072
F17 0.00093 -0.00140 0.00113
F18 -0.00244 -0.00203 -0.00171
F19 0.00112 0.00047 0.00143
F20 -0.00221 0.00035 0.00036
F21 -0.00239 0.00180 -0.00054
F22 -0.00097 -0.00236 0.00195
F23 0.00031 -0.00015 0.00036
F24 0.00047 0.00092 -0.00039
F25 -0.00025 -0.00442 -0.00018
F26 -0.00053 0.00268 -0.00376
F27 -0.00040 -0.00185 0.00080
F28 0.00180 -0.01505 0.01462
F29 -0.00020 0.00097 -0.00110
F30 0.00203 0.00381 -0.00408
F31 -0.00265 -0.00086 -0.00052
F32 -0.00027 0.00000 0.00106
F33 0.00182 0.01227 0.00205
F34 0.00213 0.00097 0.00049
F35 0.02263 0.05601 0.05751
F36 0.00074 -0.00022 -0.00063
Na1 -0.00041 -0.00170 0.00151
Na2 0.00121 0.00098 -0.00176
Na3 0.00065 -0.00097 -0.00451
Na4 0.00027 -0.00037 -0.00062
Si1 0.00211 0.00646 -0.00491
Mn1 0.00523 -0.00204 0.00257
Se1 -0.00394 -0.00345 0.00355
Pt1 -0.00130 0.00058 0.00309
Pt2 -0.02864 -0.04990 -0.06264
Pb1 0.00178 -0.00306 -0.00520
Pb2 0.00009 -0.00284 0.00315
Pb3 0.00166 -0.00300 -0.00281
Pb4 0.00108 0.00140 0.00254

F36 moved by 0.01500 0.00001 0.00001
C1 -0.00675 -0.01145 0.00405
F1 0.00088 -0.00217 0.00138
F2 0.00078 0.00091 0.00156
F3 0.00076 -0.00224 -0.00172
F4 -0.00033 0.00010 0.00180
F5 0.00305 0.00150 0.00065
F6 0.00044 -0.00071 -0.00090
F7 -0.00058 0.00197 -0.00036
F8 -0.00013 0.00040 -0.00028
F9 0.00219 0.00025 0.00055
F10 0.01340 -0.00114 0.01409
F11 -0.00217 0.00066 -0.00063
F12 0.01070 -0.02311 0.00716
F13 0.00394 -0.00716 0.00399
F14 0.00440 0.00494 -0.00470
F15 -0.00129 0.00315 0.00191
F16 0.00025 0.00058 0.00183
F17 0.00208 -0.00054 0.00075
F18 -0.00296 -0.00178 -0.00141
F19 0.00142 0.00065 0.00187
F20 -0.00337 0.00045 0.00036
F21 -0.00193 0.00501 0.00105
F22 -0.00094 -0.00208 0.00209
F23 0.00061 -0.00175 0.00136
F24 0.00015 0.00165 0.00046
F25 0.00163 0.00057 -0.00230
F26 0.00097 -0.00065 -0.00268
F27 -0.00056 0.00043 0.00012
F28 -0.00169 -0.00522 -0.00094
F29 -0.00013 0.00048 -0.00108
F30 0.00306 0.00494 -0.00547
F31 -0.00033 -0.00054 -0.00146
F32 0.00655 0.00384 0.00259
F33 -0.00054 0.00073 -0.00082
F34 -0.00608 0.00439 -0.01118
F35 0.00064 0.00168 0.00169
F36 -0.08871 0.03036 -0.03974
Na1 -0.00131 -0.00009 0.00127
Na2 0.00080 0.00135 -0.00148
Na3 0.00050 -0.00082 0.00069
Na4 0.00061 -0.00146 -0.00128
Si1 0.00218 0.00345 -0.00367
Mn1 0.00242 -0.00475 0.00202
Se1 0.04697 -0.00887 0.03932
Pt1 -0.00242 0.00484 0.00071
Pt2 0.00016 0.00001 0.00083
Pb1 -0.00551 -0.00033 -0.00333
Pb2 0.00055 0.00010 0.00231
Pb3 0.00885 -0.00859 -0.01143
Pb4 0.00679 0.00628 -0.00160

F36 moved by -0.01500 -0.00001 -0.00001
C1 0.00574 0.00274 0.00148
F1 -0.00015 0.00032 0.00170
F2 0.00009 0.00067 0.00106
F3 0.00036 0.00016 -0.00001
F4 -0.00029 -0.00031 0.00046
F5 -0.00030 -0.00067 -0.00115
F6 0.00114 -0.00068 -0.00169
F7 -0.00366 -0.00025 -0.00003
F8 -0.00020 -0.00019 -0.00044
F9 0.00206 0.00034 0.00034
F10 -0.00835 0.00378 -0.01380
F11 -0.00254 0.00130 -0.00102
F12 -0.01028 0.02198 -0.00726
F13 -0.00558 0.00965 -0.00614
F14 -0.00283 0.00129 0.00676
F15 -0.00145 0.00190 -0.00273
F16 0.00004 0.00045 0.00200
F17 0.00123 -0.00080 -0.00051
F18 -0.00188 -0.00188 -0.00135
F19 0.00137 0.00093 0.00196
F20 -0.00170 0.00059 -0.00064
F21 -0.00231 0.00039 -0.00218
F22 -0.00053 -0.00207 0.00047
F23 0.00039 0.00042 0.00063
F24 0.00141 0.00044 0.00198
F25 0.00137 -0.00011 -0.00150
F26 -0.00230 0.00491 -0.00196
F27 -0.00074 -0.00017 0.00034
F28 -0.00170 -0.00529 -0.00165
F29 0.00005 -0.00012 -0.00117
F30 0.00057 0.00220 -0.00152
F31 -0.00030 -0.00070 -0.00245
F32 -0.00745 -0.00454 0.00014
F33 -0.00031 0.00151 -0.00146
F34 0.01018 -0.00330 0.01311
F35 0.00052 0.00175 0.00150
F36 0.08961 -0.02997 0.03880
Na1 0.00058 -0.00264 0.00087
Na2 0.00077 0.00127 -0.00080
Na3 0.00133 -0.00084 -0.00023
Na4 0.00039 -0.00086 0.00263
Si1 0.00190 0.00448 -0.00068
Mn1 0.00039 -0.00007 0.00279
Se1 -0.05448 0.00112 -0.03503
Pt1 -0.00066 -0.00329 0.00041
Pt2 0.00048 -0.00044 0.00216
Pb1 -0.00100 -0.00214 -0.00021
Pb2 -0.00110 -0.00082 0.00115
Pb3 -0.00664 0.00301 0.00695
Pb4 -0.00327 -0.00518 -0.00208

F36 moved by 0.00528 0.01404 0.00000
C1 -0.00259 -0.00396 0.00194
F1 -0.00055 -0.00034 0.00163
F2 0.00027 0.00126 0.00131
F3 0.00018 0.00040 0.00023
F4 -0.00140 -0.00127 0.00079
F5 0.00174 0.00032 0.00022
F6 0.00072 -0.00091 -0.00138
F7 -0.00078 0.00135 0.00009
F8 0.00010 0.00079 -0.00019
F9 0.00169 0.00057 -0.00001
F10 0.00469 -0.00729 0.01234
F11 -0.00235 0.00100 -0.00096
F12 -0.01989 0.01762 -0.00929
F13 -0.00369 0.00605 -0.00489
F14 0.00543 0.00161 -0.00493
F15 0.00005 0.00120 -0.00066
F16 0.00298 0.00763 0.00906
F17 0.00109 -0.00065 0.00200
F18 -0.00347 0.00004 -0.00035
F19 0.00490 0.00099 0.00144
F20 -0.00230 0.00088 -0.00050
F21 -0.00242 0.00022 -0.00175
F22 -0.00125 -0.00141 0.00162
F23 0.00034 0.00094 0.00048
F24 0.00183 0.00131 0.00541
F25 0.00267 0.00254 -0.00710
F26 -0.00190 0.00346 -0.00206
F27 -0.00066 -0.00046 0.00028
F28 -0.00134 -0.00408 -0.00132
F29 0.00042 0.00053 -0.00100
F30 0.00170 0.00354 -0.00337
F31 -0.00011 -0.00070 -0.00174
F32 0.00264 -0.00056 0.00210
F33 -0.00013 0.00142 -0.00285
F34 0.00006 0.01260 -0.01640
F35 0.00066 0.00193 0.00136
F36 -0.00274 -0.07477 0.02632
Na1 0.00024 -0.00306 0.00094
Na2 0.00096 0.00058 -0.00074
Na3 0.00107 -0.00035 -0.00012
Na4 0.00028 -0.00107 0.00156
Si1 0.00302 0.00444 -0.00191
Mn1 0.00006 -0.00027 0.00004
Se1 0.01465 0.03423 -0.00865
Pt1 -0.00093 -0.00341 -0.00020
Pt2 -0.00044 -0.00111 0.00462
Pb1 -0.00431 0.00065 -0.00003
Pb2 -0.00184 -0.00685 0.00125
Pb3 0.00029 0.00509 -0.00020
Pb4 0.00032 -0.00245 -0.00442

F36 moved by -0.00528 -0.01404 0.00000
C1 0.00154 -0.00497 0.00353
F1 0.00127 -0.00152 0.00145
F2 0.00059 0.00034 0.00131
F3 0.00094 -0.00246 -0.00195
F4 0.00078 0.00106 0.00145
F5 0.00105 0.00054 -0.00069
F6 0.00085 -0.00049 -0.00121
F7 -0.00351 0.00039 -0.00047
F8 -0.00043 -0.00060 -0.00053
F9 0.00256 0.00003 0.00090
F10 -0.00030 0.00987 -0.01274
F11 -0.00235 0.00095 -0.00069
F12 0.02073 -0.01832 0.00918
F13 0.00193 -0.00332 0.00260
F14 -0.00385 0.00451 0.00707
F15 -0.00278 0.00384 -0.00010
F16 -0.00261 -0.00642 -0.00502
F17 0.00221 -0.00070 -0.00179
F18 -0.00140 -0.00366 -0.00239
F19 -0.00201 0.00058 0.00238
F20 -0.00277 0.00018 0.00022
F21 -0.00181 0.00512 0.00058
F22 -0.00022 -0.00273 0.00093
F23 0.00066 -0.00226 0.00153
F24 -0.00024 0.00082 -0.00284
F25 0.00037 -0.00202 0.00314
F26 0.00058 0.00075 -0.00257
F27 -0.00063 0.00073 0.00015
F28 -0.00205 -0.00641 -0.00127
F29 -0.00049 -0.00019 -0.00125
F30 0.00193 0.00364 -0.00362
F31 -0.00052 -0.00055 -0.00216
F32 -0.00325 0.00002 0.00070
F33 -0.00070 0.00082 0.00051
F34 0.00397 -0.01198 0.01909
F35 0.00051 0.00150 0.00183
F36 0.00350 0.07430 -0.02619
Na1 -0.00095 0.00030 0.00120
Na2 0.00062 0.00203 -0.00154
Na3 0.00075 -0.00127 0.00059
Na4 0.00072 -0.00125 -0.00019
Si1 0.00105 0.00346 -0.00238
Mn1 0.00273 -0.00447 0.00472
Se1 -0.02228 -0.04165 0.01190
Pt1 -0.00217 0.00495 0.00128
Pt2 0.00104 0.00067 -0.00154
Pb1 -0.00226 -0.00306 -0.00351
Pb2 0.00126 0.00609 0.00214
Pb3 0.00211 -0.01062 -0.00435
Pb4 0.00332 0.00370 0.00062

F36 moved by 0.00423 0.00020 0.01439
C1 -0.00679 -0.01125 0.01039
F1 0.00152 -0.00367 0.00014
F2 0.00091 0.00176 0.00400
F3 0.00132 -0.00387 -0.00390
F4 -0.00229 0.00033 0.00535
F5 0.00196 0.00132 -0.00112
F6 -0.00056 -0.00090 0.00101
F7 0.00003 0.00177 -0.00167
F8 -0.00021 -0.00031 0.00006
F9 0.00289 0.00006 0.00179
F10 0.01767 0.01031 -0.00784
F11 -0.00179 0.00000 -0.00011
F12 0.00307 -0.00826 -0.01341
F13 0.02485 -0.04047 0.02124
F14 -0.00895 -0.00168 0.00480
F15 0.00233 0.00228 0.00392
F16 -0.00187 -0.00427 -0.00343
F17 0.00099 -0.00018 0.00960
F18 -0.00243 -0.00298 -0.00242
F19 -0.00019 0.00015 0.00135
F20 -0.00640 0.00029 0.00322
F21 -0.00084 0.01035 0.00522
F22 -0.00362 -0.00099 0.00686
F23 0.00037 -0.00029 -0.00025
F24 0.00111 0.00437 0.00150
F25 0.00117 0.00001 -0.00027
F26 0.00003 0.00163 -0.00410
F27 -0.00165 0.00008 0.00251
F28 -0.00019 -0.00319 0.00078
F29 -0.00092 0.00092 -0.00056
F30 0.00353 0.00554 -0.00784
F31 -0.00057 -0.00056 0.00106
F32 0.00420 0.00332 0.00083
F33 -0.00082 -0.00028 0.00163
F34 -0.01179 -0.01150 -0.00534
F35 0.00079 0.00175 0.00261
F36 -0.06400 0.05044 -0.13217
Na1 -0.00325 0.00273 0.00213
Na2 0.00108 0.00069 -0.00211
Na3 0.00061 -0.00117 -0.00012
Na4 -0.00035 -0.00219 -0.00729
Si1 0.00799 0.00229 -0.01536
Mn1 0.00387 -0.00916 -0.00210
Se1 0.02546 -0.01331 0.13335
Pt1 -0.00284 0.00540 0.00626
Pt2 -0.00023 -0.00050 -0.00293
Pb1 -0.00243 0.00246 -0.00655
Pb2 0.00371 0.00787 0.00122
Pb3 0.00586 -0.00929 -0.01806
Pb4 0.00766 0.01238 0.00614

F36 moved by -0.00423 -0.00020 -0.01439
C1 0.00568 0.00231 -0.00496
F1 -0.00077 0.00183 0.00296
F2 -0.00001 -0.00018 -0.00141
F3 -0.00019 0.00177 0.00214
F4 0.00172 -0.00049 -0.00311
F5 0.00085 -0.00046 0.00068
F6 0.00213 -0.00048 -0.00360
F7 -0.00427 -0.00001 0.00130
F8 -0.00011 0.00051 -0.00080
F9 0.00137 0.00053 -0.00090
F10 -0.01310 -0.00746 0.00729
F11 -0.00291 0.00196 -0.00154
F12 -0.00303 0.00805 0.01274
F13 -0.02586 0.04193 -0.02284
F14 0.01058 0.00792 -0.00251
F15 -0.00514 0.00278 -0.00476
F16 0.00212 0.00522 0.00715
F17 0.00236 -0.00115 -0.00948
F18 -0.00240 -0.00071 -0.00036
F19 0.00295 0.00143 0.00250
F20 0.00130 0.00074 -0.00351
F21 -0.00338 -0.00484 -0.00632
F22 0.00221 -0.00321 -0.00437
F23 0.00063 -0.00110 0.00231
F24 0.00043 -0.00225 0.00091
F25 0.00181 0.00041 -0.00343
F26 -0.00127 0.00250 -0.00053
F27 0.00037 0.00023 -0.00212
F28 -0.00323 -0.00737 -0.00336
F29 0.00084 -0.00056 -0.00171
F30 0.00011 0.00163 0.00084
F31 -0.00007 -0.00068 -0.00498
F32 -0.00479 -0.00387 0.00202
F33 -0.00004 0.00250 -0.00388
F34 0.01570 0.01274 0.00705
F35 0.00038 0.00166 0.00058
F36 0.06080 -0.04646 0.12495
Na1 0.00249 -0.00539 0.00007
Na2 0.00049 0.00195 -0.00020
Na3 0.00120 -0.00048 0.00062
Na4 0.00138 -0.00014 0.00858
Si1 -0.00399 0.00558 0.01114
Mn1 -0.00103 0.00428 0.00703
Se1 -0.02908 0.00177 -0.12149
Pt1 -0.00027 -0.00372 -0.00522
Pt2 0.00089 0.00011 0.00584
Pb1 -0.00409 -0.00498 0.00294
Pb2 -0.00421 -0.00851 0.00236
Pb3 -0.00353 0.00356 0.01332
Pb4 -0.00400 -0.01115 -0.00993

Na1 moved by 0.01500 0.00001 0.00001
C1 0.00145 -0.00175 -0.00312
F1 0.00157 -0.00236 -0.00070
F2 0.01092 0.01063 0.00717
F3 0.00549 -0.00079 -0.00005
F4 -0.00056 -0.00076 0.00043
F5 0.00200 0.00023 0.00131
F6 0.00167 -0.00051 -0.00172
F7 -0.00301 0.00086 0.00064
F8 -0.00160 0.00020 -0.00015
F9 0.00134 0.00044 0.00003
F10 0.00287 0.00231 -0.00039
F11 -0.00179 0.00073 -0.00096
F12 -0.00086 0.00123 -0.00094
F13 0.00052 0.00173 -0.00499
F14 0.00083 0.00324 0.00115
F15 -0.00145 0.00252 -0.00043
F16 -0.00392 0.00259 0.00334
F17 0.00326 -0.00166 -0.00148
F18 -0.00018 -0.00250 -0.00305
F19 0.00160 0.00090 0.00191
F20 -0.00515 0.00014 -0.00053
F21 -0.00251 0.00556 -0.00036
F22 -0.00099 -0.00223 -0.00118
F23 0.00060 -0.00047 0.00034
F24 0.00084 0.00242 0.00211
F25 0.00044 -0.00010 0.00130
F26 -0.00042 0.00145 -0.00263
F27 -0.00109 -0.00214 0.00016
F28 -0.00151 -0.00491 -0.00080
F29 0.00003 0.00280 -0.00047
F30 0.00087 0.00323 -0.00132
F31 -0.00053 -0.00032 -0.00304
F32 -0.00076 -0.00179 0.00212
F33 0.00457 0.00555 -0.00547
F34 -0.00040 -0.00072 0.00118
F35 0.00054 0.00111 0.00166
F36 -0.00009 0.00052 -0.00230
Na1 -0.04673 -0.01667 -0.00410
Na2 0.00095 0.00099 0.00008
Na3 0.00116 0.00124 -0.00030
Na4 0.00084 -0.00255 -0.00043
Si1 0.00540 0.01162 0.00544
Mn1 0.00337 -0.01077 0.00361
Se1 0.00246 -0.01139 0.00765
Pt1 -0.00539 0.00581 0.00931
Pt2 0.00222 0.00023 -0.00469
Pb1 -0.00335 -0.00023 -0.00092
Pb2 0.02173 -0.00067 0.00121
Pb3 0.00091 -0.00276 -0.00056
Pb4 0.00179 -0.00200 -0.00508

Na1 moved by -0.01500 -0.00001 -0.00001
C1 -0.00256 -0.00715 0.00868
F1 -0.00083 0.00049 0.00381
F2 -0.00937 -0.00826 -0.00394
F3 -0.00506 -0.00157 -0.00203
F4 -0.00005 0.00057 0.00184
F5 0.00079 0.00062 -0.00179
F6 -0.00009 -0.00088 -0.00086
F7 -0.00119 0.00090 -0.00103
F8 0.00128 0.00003 -0.00058
F9 0.00291 0.00015 0.00085
F10 0.00142 0.00046 -0.00015
F11 -0.00292 0.00121 -0.00069
F12 0.00110 -0.00165 0.00068
F13 -0.00232 0.00092 0.00296
F14 0.00066 0.00293 0.00108
F15 -0.00129 0.00254 -0.00033
F16 0.00418 -0.00150 0.00055
F17 0.00006 0.00032 0.00170
F18 -0.00472 -0.00117 0.00031
F19 0.00118 0.00067 0.00191
F20 0.00009 0.00089 0.00025
F21 -0.00171 -0.00011 -0.00075
F22 -0.00047 -0.00193 0.00373
F23 0.00040 -0.00087 0.00167
F24 0.00073 -0.00032 0.00033
F25 0.00256 0.00056 -0.00509
F26 -0.00088 0.00276 -0.00203
F27 -0.00020 0.00242 0.00028
F28 -0.00189 -0.00561 -0.00178
F29 0.00010 -0.00260 -0.00161
F30 0.00277 0.00397 -0.00574
F31 -0.00011 -0.00092 -0.00086
F32 0.00021 0.00124 0.00067
F33 -0.00563 -0.00357 0.00363
F34 0.00443 0.00188 0.00070
F35 0.00063 0.00231 0.00154
F36 0.00179 -0.00146 0.00315
Na1 0.04626 0.01346 0.00525
Na2 0.00062 0.00163 -0.00237
Na3 0.00068 -0.00289 0.00078
Na4 0.00018 0.00023 0.00174
Si1 -0.00136 -0.00371 -0.00979
Mn1 -0.00058 0.00589 0.00120
Se1 -0.01040 0.00437 -0.00445
Pt1 0.00239 -0.00422 -0.00822
Pt2 -0.00157 -0.00067 0.00764
Pb1 -0.00320 -0.00222 -0.00266
Pb2 -0.02220 -0.00002 0.00234
Pb3 0.00146 -0.00285 -0.00390
Pb4 0.00172 0.00296 0.00139

Na1 moved by 0.00528 0.01404 0.00000
C1 0.00369 -0.00004 -0.00920
F1 0.00090 -0.00229 -0.00024
F2 0.01188 0.01365 0.00851
F3 0.00321 0.00156 0.00001
F4 -0.00134 -0.00162 -0.00026
F5 0.00230 0.00009 0.00267
F6 0.00114 -0.00193 -0.00037
F7 -0.00442 0.00125 0.00195
F8 -0.00004 0.00040 -0.00044
F9 0.00139 0.00084 0.00014
F10 0.00219 -0.00033 0.00031
F11 -0.00219 0.00052 -0.00057
F12 0.00095 -0.00080 0.00097
F13 0.00059 0.00252 0.00213
F14 0.00035 0.00147 0.00088
F15 -0.00059 0.00165 -0.00021
F16 0.00014 0.00227 0.00226
F17 0.00215 -0.00233 -0.00260
F18 -0.00318 0.00045 0.00151
F19 0.00010 -0.00030 0.00116
F20 -0.00484 0.00048 -0.00098
F21 -0.00153 -0.00026 -0.00071
F22 -0.00126 -0.00119 -0.00196
F23 0.00038 0.00107 -0.00014
F24 0.00219 -0.00106 0.00150
F25 0.00051 0.00010 0.00130
F26 -0.00137 0.00089 -0.00413
F27 -0.00159 -0.00310 -0.00014
F28 -0.00122 -0.00345 -0.00148
F29 0.00165 0.00137 -0.00097
F30 0.00058 0.00268 0.00083
F31 -0.00021 -0.00105 -0.00135
F32 -0.00103 -0.00291 0.00294
F33 0.00463 0.00787 -0.00562
F34 0.00163 0.00154 0.00062
F35 0.00063 0.00157 0.00194
F36 0.00171 -0.00225 0.00309
Na1 -0.03099 -0.03983 -0.01018
Na2 0.00078 0.00011 -0.00074
Na3 0.00268 0.00342 -0.00087
Na4 -0.00048 -0.00060 0.00219
Si1 0.00853 0.01279 0.00869
Mn1 -0.00227 0.00389 -0.00010
Se1 -0.00899 0.00476 -0.00485
Pt1 0.00185 0.00449 0.01194
Pt2 0.00222 -0.00193 -0.00528
Pb1 -0.00279 0.00237 -0.00211
Pb2 0.00840 -0.01017 0.00068
Pb3 0.00090 -0.00205 -0.00190
Pb4 0.00005 0.00367 -0.00081

Na1 moved by -0.00528 -0.01404 0.00000
C1 -0.00475 -0.00882 0.01464
F1 -0.00015 0.00041 0.00332
F2 -0.00986 -0.01119 -0.00504
F3 -0.00242 -0.00376 -0.00194
F4 0.00072 0.00143 0.00252
F5 0.00050 0.00076 -0.00311
F6 0.00041 0.00055 -0.00222
F7 0.00018 0.00053 -0.00231
F8 -0.00028 -0.00020 -0.00029
F9 0.00287 -0.00025 0.00076
F10 0.00215 0.00311 -0.00085
F11 -0.00251 0.00143 -0.00107
F12 -0.00071 0.00040 -0.00124
F13 -0.00229 -0.00006 -0.00421
F14 0.00114 0.00468 0.00134
F15 -0.00215 0.00341 -0.00054
F16 0.00017 -0.00125 0.00156
F17 0.00117 0.00098 0.00279
F18 -0.00165 -0.00415 -0.00444
F19 0.00269 0.00186 0.00267
F20 -0.00025 0.00058 0.00071
F21 -0.00269 0.00569 -0.00039
F22 -0.00020 -0.00296 0.00450
F23 0.00062 -0.00243 0.00216
F24 -0.00066 0.00317 0.00093
F25 0.00250 0.00036 -0.00510
F26 0.00009 0.00332 -0.00047
F27 0.00028 0.00339 0.00056
F28 -0.00217 -0.00706 -0.00109
F29 -0.00169 -0.00108 -0.00125
F30 0.00309 0.00454 -0.00793
F31 -0.00042 -0.00020 -0.00255
F32 0.00047 0.00235 -0.00013
F33 -0.00584 -0.00585 0.00390
F34 0.00240 -0.00034 0.00126
F35 0.00054 0.00185 0.00126
F36 -0.00002 0.00131 -0.00226
Na1 0.02987 0.03640 0.01136
Na2 0.00079 0.00251 -0.00155
Na3 -0.00088 -0.00510 0.00137
Na4 0.00149 -0.00173 -0.00088
Si1 -0.00439 -0.00491 -0.01298
Mn1 0.00512 -0.00868 0.00493
Se1 0.00100 -0.01187 0.00808
Pt1 -0.00495 -0.00281 -0.01091
Pt2 -0.00160 0.00151 0.00822
Pb1 -0.00376 -0.00481 -0.00147
Pb2 -0.00895 0.00947 0.00279
Pb3 0.00146 -0.00355 -0.00254
Pb4 0.00350 -0.00265 -0.00287

Na1 moved by 0.00423 0.00020 0.01439
C1 -0.00418 -0.00853 0.01154
F1 0.00081 -0.00251 -0.00110
F2 0.00944 0.01002 0.00830
F3 0.00295 -0.00046 0.00267
F4 -0.00108 -0.00127 -0.00024
F5 0.00096 0.00085 -0.00208
F6 0.00087 0.00015 -0.00204
F7 -0.00034 0.00070 -0.00173
F8 -0.00125 0.00023 0.00055
F9 0.00240 0.00024 0.00050
F10 0.00167 0.00184 0.00043
F11 -0.00275 0.00195 -0.00213
F12 -0.00177 0.00244 0.00130
F13 0.00007 0.00023 0.00272
F14 0.00075 0.00240 -0.00001
F15 -0.00148 0.00249 -0.00125
F16 0.00139 0.00069 0.00436
F17 0.00181 -0.00245 -0.00221
F18 -0.00524 -0.00070 0.00720
F19 -0.00185 -0.00125 0.00006
F20 -0.00446 0.00020 -0.00026
F21 -0.00239 0.00517 -0.00010
F22 -0.00152 -0.00283 -0.00133
F23 -0.00001 -0.00039 -0.00074
F24 0.00132 0.00142 0.00392
F25 0.00269 0.00076 -0.00606
F26 -0.00071 0.00101 -0.00154
F27 -0.00118 -0.00213 0.00085
F28 -0.00114 -0.00531 -0.00288
F29 -0.00102 0.00332 0.00188
F30 0.00272 0.00437 -0.00712
F31 -0.00032 -0.00007 -0.00285
F32 0.00037 0.00197 0.00016
F33 -0.00393 -0.00231 0.00420
F34 0.00136 -0.00010 0.00229
F35 0.00062 0.00248 0.00117
F36 0.00079 -0.00043 0.00067
Na1 -0.01834 -0.01513 -0.03929
Na2 0.00136 0.00089 0.00183
Na3 0.00072 -0.00112 -0.00170
Na4 -0.00070 0.00015 0.00122
Si1 0.00765 0.01278 0.00388
Mn1 0.00361 -0.01129 0.00063
Se1 -0.00108 -0.00711 -0.00405
Pt1 0.00638 0.01139 0.01184
Pt2 -0.00277 -0.00242 0.01061
Pb1 -0.00259 -0.00148 0.00235
Pb2 0.00813 -0.00162 -0.00831
Pb3 0.00164 -0.00221 0.00225
Pb4 -0.00039 0.00321 -0.00037

Na1 moved by -0.00423 -0.00020 -0.01439
C1 0.00312 -0.00034 -0.00602
F1 -0.00007 0.00063 0.00419
F2 -0.00789 -0.00779 -0.00537
F3 -0.00221 -0.00180 -0.00459
F4 0.00047 0.00108 0.00251
F5 0.00182 0.00000 0.00160
F6 0.00070 -0.00154 -0.00053
F7 -0.00388 0.00107 0.00135
F8 0.00091 -0.00003 -0.00127
F9 0.00186 0.00035 0.00041
F10 0.00264 0.00094 -0.00098
F11 -0.00194 0.00001 0.00048
F12 0.00204 -0.00289 -0.00161
F13 -0.00159 0.00205 -0.00485
F14 0.00074 0.00375 0.00223
F15 -0.00125 0.00257 0.00050
F16 -0.00108 0.00032 -0.00056
F17 0.00150 0.00110 0.00243
F18 0.00056 -0.00346 -0.01087
F19 0.00467 0.00283 0.00378
F20 -0.00062 0.00085 0.00001
F21 -0.00183 0.00029 -0.00100
F22 0.00004 -0.00135 0.00389
F23 0.00102 -0.00094 0.00275
F24 0.00025 0.00067 -0.00148
F25 0.00031 -0.00029 0.00229
F26 -0.00058 0.00320 -0.00313
F27 -0.00012 0.00241 -0.00041
F28 -0.00224 -0.00519 0.00029
F29 0.00116 -0.00315 -0.00395
F30 0.00095 0.00285 0.00006
F31 -0.00031 -0.00118 -0.00104
F32 -0.00092 -0.00254 0.00264
F33 0.00276 0.00432 -0.00618
F34 0.00269 0.00130 -0.00042
F35 0.00055 0.00095 0.00204
F36 0.00090 -0.00052 0.00015
Na1 0.01717 0.01299 0.04194
Na2 0.00022 0.00172 -0.00411
Na3 0.00112 -0.00051 0.00217
Na4 0.00170 -0.00246 0.00008
Si1 -0.00353 -0.00485 -0.00830
Mn1 -0.00078 0.00641 0.00415
Se1 -0.00687 0.00001 0.00740
Pt1 -0.00957 -0.00993 -0.01080
Pt2 0.00335 0.00195 -0.00768
Pb1 -0.00395 -0.00098 -0.00594
Pb2 -0.00865 0.00096 0.01175
Pb3 0.00072 -0.00337 -0.00670
Pb4 0.00394 -0.00223 -0.00328

Na2 moved by 0.01500 0.00001 0.00001
C1 0.00041 -0.00293 0.00445
F1 0.00297 -0.00104 0.00138
F2 0.00092 0.00088 0.00074
F3 0.00036 -0.00105 -0.00061
F4 -0.00028 0.00005 0.00086
F5 0.00089 -0.00013 -0.00100
F6 0.00149 -0.00104 -0.00188
F7 -0.00223 0.00058 -0.00038
F8 0.00035 0.00042 -0.00008
F9 0.02100 0.00660 -0.01470
F10 0.00213 0.00153 -0.00026
F11 0.01210 0.00999 -0.00106
F12 0.00004 -0.00004 0.00015
F13 -0.00088 0.00108 -0.00099
F14 0.00053 0.00378 0.00145
F15 -0.00124 0.00232 -0.00055
F16 0.00039 0.00088 0.00236
F17 0.00162 -0.00045 -0.00002
F18 -0.00151 -0.00146 -0.00183
F19 0.00108 0.00074 0.00250
F20 -0.00141 0.00011 -0.00023
F21 -0.00197 0.00259 -0.00051
F22 0.00091 -0.00482 0.00212
F23 0.00610 -0.00496 -0.00489
F24 0.00111 0.00103 0.00131
F25 -0.00236 0.00101 -0.00155
F26 -0.00037 0.00059 -0.00095
F27 -0.00049 0.00018 0.00013
F28 -0.00409 -0.00586 -0.00160
F29 0.00173 -0.00096 -0.00242
F30 0.00180 0.00356 -0.00388
F31 0.00222 -0.00165 -0.00160
F32 -0.00048 -0.00103 0.00129
F33 -0.00160 0.00101 0.00010
F34 0.00175 0.00003 0.00117
F35 -0.00081 0.00149 0.00157
F36 0.00086 -0.00029 0.00072
Na1 -0.00021 -0.00142 0.00162
Na2 -0.06383 -0.00702 0.02415
Na3 0.00130 -0.00098 -0.00005
Na4 0.00113 -0.00079 0.00059
Si1 0.00009 0.00271 -0.00064
Mn1 -0.00204 -0.00100 0.00142
Se1 -0.00367 -0.00353 0.00124
Pt1 -0.00478 0.00452 -0.00394
Pt2 0.02849 -0.00315 0.00164
Pb1 -0.00305 0.00464 -0.00239
Pb2 -0.00109 0.00006 -0.00207
Pb3 0.00168 -0.00531 -0.00305
Pb4 0.00292 -0.00124 0.00017

Na2 moved by -0.01500 -0.00001 -0.00001
C1 -0.00152 -0.00595 0.00108
F1 -0.00224 -0.00082 0.00171
F2 -0.00005 0.00070 0.00186
F3 0.00076 -0.00103 -0.00112
F4 -0.00033 -0.00022 0.00141
F5 0.00191 0.00098 0.00053
F6 0.00006 -0.00035 -0.00069
F7 -0.00198 0.00118 0.00000
F8 -0.00067 -0.00021 -0.00064
F9 -0.01478 -0.00565 0.01434
F10 0.00218 0.00126 -0.00029
F11 -0.01890 -0.00889 -0.00071
F12 0.00021 -0.00037 -0.00042
F13 -0.00062 0.00118 -0.00108
F14 0.00096 0.00238 0.00077
F15 -0.00152 0.00274 -0.00021
F16 -0.00010 0.00015 0.00146
F17 0.00167 -0.00089 0.00024
F18 -0.00334 -0.00220 -0.00094
F19 0.00171 0.00083 0.00132
F20 -0.00366 0.00094 -0.00004
F21 -0.00224 0.00285 -0.00059
F22 -0.00230 0.00055 0.00047
F23 -0.00513 0.00368 0.00717
F24 0.00045 0.00106 0.00110
F25 0.00531 -0.00053 -0.00226
F26 -0.00092 0.00360 -0.00369
F27 -0.00081 0.00010 0.00031
F28 0.00072 -0.00466 -0.00097
F29 -0.00183 0.00130 0.00014
F30 0.00184 0.00361 -0.00314
F31 -0.00289 0.00047 -0.00229
F32 -0.00007 0.00047 0.00151
F33 0.00076 0.00122 -0.00235
F34 0.00230 0.00117 0.00071
F35 0.00197 0.00196 0.00163
F36 0.00084 -0.00065 0.00013
Na1 -0.00053 -0.00128 0.00053
Na2 0.06550 0.01020 -0.02526
Na3 0.00053 -0.00067 0.00051
Na4 -0.00012 -0.00151 0.00071
Si1 0.00398 0.00512 -0.00365
Mn1 0.00488 -0.00381 0.00345
Se1 -0.00430 -0.00354 0.00197
Pt1 0.00173 -0.00290 0.00498
Pt2 -0.02782 0.00265 0.00118
Pb1 -0.00345 -0.00715 -0.00119
Pb2 0.00053 -0.00074 0.00554
Pb3 0.00072 -0.00029 -0.00141
Pb4 0.00061 0.00219 -0.00378

Na2 moved by 0.00528 0.01404 0.00000
C1 0.00289 -0.00185 0.00691
F1 -0.00044 0.00290 0.00331
F2 0.00084 0.00151 0.00463
F3 -0.00051 0.00067 0.00151
F4 -0.00209 -0.00475 -0.00036
F5 -0.00045 -0.00049 -0.00228
F6 -0.00026 -0.00156 -0.00177
F7 -0.00269 0.00065 -0.00058
F8 0.00128 0.00103 -0.00126
F9 0.00984 0.00440 -0.00744
F10 0.00189 0.00079 -0.00027
F11 0.00853 0.00868 -0.00119
F12 0.00028 -0.00063 -0.00066
F13 -0.00056 0.00085 -0.00077
F14 -0.00118 0.00111 0.00114
F15 0.00092 0.00024 0.00034
F16 0.00060 0.00172 0.00261
F17 0.00400 -0.00306 0.00075
F18 -0.00183 -0.00101 -0.00148
F19 0.00152 0.00102 0.00245
F20 -0.00446 -0.00053 0.00208
F21 -0.00190 0.00056 -0.00100
F22 -0.00264 0.01618 -0.00456
F23 -0.00010 0.00346 0.00209
F24 -0.00002 0.00053 -0.00205
F25 0.00054 0.00158 -0.00195
F26 -0.00101 0.00304 -0.00301
F27 -0.00064 -0.00131 0.00101
F28 -0.00137 -0.00366 -0.00109
F29 0.00036 0.00246 -0.00301
F30 0.00164 0.00360 -0.00450
F31 -0.00264 0.00847 -0.00236
F32 -0.00091 -0.00206 0.00097
F33 -0.00088 0.00160 -0.00083
F34 0.00151 0.00029 0.00086
F35 0.00079 0.00283 0.00169
F36 0.00089 -0.00115 -0.00009
Na1 -0.00062 -0.00246 0.00098
Na2 -0.02947 -0.05663 0.01277
Na3 0.00104 -0.00033 0.00038
Na4 0.00093 0.00004 0.00016
Si1 0.00144 0.01696 -0.01206
Mn1 0.00255 0.00151 0.01513
Se1 -0.00337 -0.00128 0.00209
Pt1 0.00000 -0.00626 -0.00595
Pt2 0.01336 -0.00786 0.00303
Pb1 0.00361 0.01026 -0.00332
Pb2 0.00018 -0.00425 -0.00173
Pb3 -0.00229 0.00282 0.00021
Pb4 0.00089 -0.00039 -0.00150

Na2 moved by -0.00528 -0.01404 0.00000
C1 -0.00392 -0.00704 -0.00133
F1 0.00119 -0.00504 0.00000
F2 0.00005 0.00009 -0.00199
F3 0.00163 -0.00276 -0.00327
F4 0.00150 0.00457 0.00265
F5 0.00321 0.00133 0.00178
F6 0.00183 0.00017 -0.00079
F7 -0.00154 0.00112 0.00020
F8 -0.00162 -0.00083 0.00054
F9 -0.00524 -0.00392 0.00812
F10 0.00242 0.00198 -0.00028
F11 -0.01424 -0.00693 -0.00052
F12 -0.00003 0.00022 0.00039
F13 -0.00094 0.00142 -0.00131
F14 0.00269 0.00504 0.00107
F15 -0.00367 0.00482 -0.00109
F16 -0.00031 -0.00069 0.00121
F17 -0.00068 0.00172 -0.00053
F18 -0.00302 -0.00266 -0.00128
F19 0.00128 0.00054 0.00137
F20 -0.00063 0.00157 -0.00233
F21 -0.00232 0.00488 -0.00010
F22 0.00084 -0.01865 0.00632
F23 0.00113 -0.00489 -0.00014
F24 0.00159 0.00156 0.00450
F25 0.00248 -0.00112 -0.00185
F26 -0.00028 0.00114 -0.00162
F27 -0.00065 0.00159 -0.00056
F28 -0.00203 -0.00684 -0.00149
F29 -0.00044 -0.00214 0.00074
F30 0.00200 0.00358 -0.00254
F31 0.00217 -0.01062 -0.00200
F32 0.00034 0.00149 0.00182
F33 0.00003 0.00063 -0.00145
F34 0.00254 0.00092 0.00102
F35 0.00038 0.00059 0.00151
F36 0.00081 0.00020 0.00093
Na1 -0.00013 -0.00025 0.00119
Na2 0.03200 0.05920 -0.01359
Na3 0.00078 -0.00131 0.00010
Na4 0.00009 -0.00236 0.00114
Si1 0.00258 -0.00903 0.00768
Mn1 0.00028 -0.00635 -0.01040
Se1 -0.00460 -0.00580 0.00112
Pt1 -0.00308 0.00797 0.00701
Pt2 -0.01276 0.00741 -0.00006
Pb1 -0.01027 -0.01282 -0.00024
Pb2 -0.00072 0.00355 0.00522
Pb3 0.00464 -0.00842 -0.00465
Pb4 0.00265 0.00140 -0.00218

Na2 moved by 0.00423 0.00020 0.01439
C1 0.00165 -0.00284 0.00539
F1 0.00305 -0.00244 0.00204
F2 0.00070 0.00167 0.00011
F3 0.00249 -0.00322 -0.00519
F4 0.00038 0.00176 0.00232
F5 0.00034 -0.00034 -0.00135
F6 -0.00014 -0.00176 -0.00078
F7 -0.00261 0.00074 -0.00039
F8 0.00110 -0.00002 -0.00144
F9 -0.00441 -0.00076 0.00431
F10 0.00249 0.00151 -0.00087
F11 0.00614 0.00262 0.00082
F12 0.00061 -0.00092 -0.00105
F13 -0.00094 0.00161 -0.00211
F14 0.00042 0.00345 0.00173
F15 -0.00091 0.00233 0.00046
F16 -0.00052 -0.00060 -0.00073
F17 0.00095 0.00027 0.00070
F18 -0.00274 -0.00120 -0.00301
F19 0.00272 0.00180 0.00272
F20 -0.00172 0.00101 -0.00067
F21 -0.00182 0.00039 -0.00093
F22 0.00053 -0.00979 0.00617
F23 -0.00540 0.00652 0.01349
F24 0.00015 0.00038 -0.00230
F25 -0.00170 0.00071 0.00050
F26 -0.00107 0.00492 -0.00577
F27 -0.00064 0.00082 -0.00022
F28 -0.00236 -0.00493 -0.00049
F29 0.00085 -0.00363 -0.00672
F30 0.00172 0.00356 -0.00423
F31 -0.00120 0.00226 0.00073
F32 -0.00064 -0.00113 0.00116
F33 -0.00139 0.00095 0.00004
F34 0.00225 0.00141 0.00000
F35 0.00050 0.00145 0.00213
F36 0.00053 0.00010 -0.00036
Na1 0.00083 -0.00141 0.00385
Na2 0.00652 0.00271 -0.03968
Na3 0.00080 -0.00077 0.00158
Na4 0.00061 -0.00114 0.00027
Si1 0.00160 -0.00289 -0.00008
Mn1 0.00102 0.00918 0.01051
Se1 -0.00434 -0.00352 0.00519
Pt1 -0.00685 -0.00498 0.01850
Pt2 0.00500 0.00049 -0.00469
Pb1 -0.00435 -0.00050 -0.00788
Pb2 -0.00485 -0.00146 0.01018
Pb3 0.00086 -0.00258 -0.00550
Pb4 0.00379 -0.00155 0.00158

Na2 moved by -0.00423 -0.00020 -0.01439
C1 -0.00272 -0.00602 0.00012
F1 -0.00229 0.00030 0.00128
F2 0.00017 -0.00011 0.00248
F3 -0.00137 0.00113 0.00344
F4 -0.00099 -0.00193 -0.00006
F5 0.00244 0.00119 0.00088
F6 0.00171 0.00037 -0.00181
F7 -0.00162 0.00103 0.00002
F8 -0.00143 0.00023 0.00071
F9 0.00864 0.00134 -0.00329
F10 0.00182 0.00127 0.00033
F11 -0.01092 -0.00073 -0.00236
F12 -0.00036 0.00051 0.00079
F13 -0.00056 0.00065 0.00004
F14 0.00107 0.00272 0.00051
F15 -0.00183 0.00273 -0.00122
F16 0.00080 0.00163 0.00456
F17 0.00236 -0.00161 -0.00049
F18 -0.00210 -0.00244 0.00023
F19 0.00010 -0.00022 0.00112
F20 -0.00336 0.00003 0.00038
F21 -0.00240 0.00509 -0.00018
F22 -0.00199 0.00592 -0.00363
F23 0.00583 -0.00753 -0.01057
F24 0.00140 0.00173 0.00472
F25 0.00467 -0.00025 -0.00428
F26 -0.00021 -0.00071 0.00112
F27 -0.00066 -0.00055 0.00065
F28 -0.00103 -0.00558 -0.00210
F29 -0.00096 0.00406 0.00448
F30 0.00192 0.00361 -0.00278
F31 0.00058 -0.00367 -0.00470
F32 0.00008 0.00056 0.00165
F33 0.00056 0.00128 -0.00234
F34 0.00180 -0.00022 0.00187
F35 0.00067 0.00197 0.00107
F36 0.00117 -0.00104 0.00122
Na1 -0.00159 -0.00128 -0.00170
Na2 -0.00424 -0.00013 0.03594
Na3 0.00102 -0.00088 -0.00109
Na4 0.00040 -0.00119 0.00105
Si1 0.00248 0.01078 -0.00414
Mn1 0.00185 -0.01423 -0.00565
Se1 -0.00363 -0.00355 -0.00199
Pt1 0.00363 0.00652 -0.01725
Pt2 -0.00442 -0.00092 0.00767
Pb1 -0.00219 -0.00190 0.00428
Pb2 0.00438 0.00081 -0.00672
Pb3 0.00152 -0.00305 0.00101
Pb4 -0.00022 0.00249 -0.00526

Na3 moved by 0.01500 0.00001 0.00001
C1 -0.00053 -0.00457 0.00305
F1 0.00024 -0.00111 0.00145
F2 0.00036 0.00111 0.00140
F3 0.00159 -0.00091 -0.00151
F4 0.00046 0.00050 0.00093
F5 0.00135 0.00045 -0.00031
F6 0.00611 -0.00304 0.00599
F7 -0.00213 0.00091 -0.00021
F8 0.00629 -0.00476 0.00306
F9 0.00268 0.00051 0.00087
F10 -0.00002 0.00030 -0.00031
F11 -0.00167 0.00056 -0.00105
F12 -0.00005 -0.00043 -0.00027
F13 -0.00101 0.00133 -0.00130
F14 0.00122 0.00318 0.00113
F15 -0.00183 0.00265 -0.00017
F16 -0.00054 0.00049 0.00123
F17 0.00267 -0.00138 0.00032
F18 -0.00247 -0.00183 -0.00098
F19 0.00184 0.00084 0.00150
F20 -0.00256 0.00121 0.00014
F21 -0.00526 0.00334 -0.00028
F22 -0.00050 -0.00214 0.00143
F23 0.00057 -0.00180 0.00186
F24 -0.00376 0.00078 0.00118
F25 0.00171 0.00029 -0.00239
F26 0.00202 0.00151 -0.00529
F27 0.00073 -0.00272 0.00002
F28 -0.00150 -0.00447 -0.00123
F29 -0.00266 0.00026 -0.00116
F30 0.00185 0.00361 -0.00364
F31 -0.00248 -0.00087 -0.00224
F32 -0.00029 -0.00016 0.00130
F33 0.00220 0.00103 -0.00226
F34 0.00198 0.00119 0.00049
F35 0.00314 0.00260 0.00120
F36 0.00043 -0.00015 0.00024
Na1 -0.00014 0.00047 0.00078
Na2 0.00117 0.00131 -0.00137
Na3 -0.03991 0.01007 -0.00459
Na4 0.00110 -0.00107 0.00054
Si1 -0.00078 0.00289 -0.00189
Mn1 0.03285 0.00050 -0.00057
Se1 -0.00065 -0.00357 0.00169
Pt1 -0.00315 0.00287 -0.00054
Pt2 -0.00314 -0.00185 0.00258
Pb1 -0.00320 -0.00171 0.00160
Pb2 0.00112 -0.00592 0.00257
Pb3 0.00097 -0.00262 -0.00295
Pb4 0.00354 0.00060 -0.00206

Na3 moved by -0.01500 -0.00001 -0.00001
C1 -0.00055 -0.00431 0.00247
F1 0.00051 -0.00078 0.00162
F2 0.00052 0.00045 0.00121
F3 -0.00047 -0.00117 -0.00025
F4 -0.00105 -0.00070 0.00135
F5 0.00143 0.00041 -0.00016
F6 -0.00334 0.00155 -0.00789
F7 -0.00208 0.00086 -0.00016
F8 -0.00834 0.00553 -0.00385
F9 0.00157 0.00007 0.00002
F10 0.00434 0.00249 -0.00022
F11 -0.00303 0.00138 -0.00060
F12 0.00029 0.00003 0.00001
F13 -0.00050 0.00095 -0.00079
F14 0.00027 0.00298 0.00110
F15 -0.00092 0.00241 -0.00060
F16 0.00083 0.00053 0.00261
F17 0.00062 0.00004 -0.00009
F18 -0.00238 -0.00183 -0.00179
F19 0.00096 0.00073 0.00233
F20 -0.00250 -0.00018 -0.00041
F21 0.00107 0.00212 -0.00083
F22 -0.00096 -0.00203 0.00113
F23 0.00043 0.00048 0.00012
F24 0.00527 0.00131 0.00129
F25 0.00129 0.00017 -0.00138
F26 -0.00336 0.00273 0.00059
F27 -0.00208 0.00316 0.00044
F28 -0.00189 -0.00602 -0.00135
F29 0.00256 0.00007 -0.00110
F30 0.00179 0.00356 -0.00337
F31 0.00186 -0.00038 -0.00169
F32 -0.00027 -0.00040 0.00150
F33 -0.00305 0.00121 0.00001
F34 0.00208 0.00002 0.00139
F35 -0.00195 0.00085 0.00199
F36 0.00127 -0.00080 0.00062
Na1 -0.00062 -0.00316 0.00138
Na2 0.00040 0.00132 -0.00091
Na3 0.04237 -0.01249 0.00446
Na4 -0.00009 -0.00127 0.00077
Si1 0.00484 0.00512 -0.00252
Mn1 -0.03002 -0.00528 0.00548
Se1 -0.00734 -0.00356 0.00148
Pt1 0.00005 -0.00131 0.00172
Pt2 0.00377 0.00136 0.00033
Pb1 -0.00338 -0.00076 -0.00515
Pb2 -0.00162 0.00531 0.00090
Pb3 0.00140 -0.00299 -0.00151
Pb4 0.00001 0.00040 -0.00167

Na3 moved by 0.00528 0.01404 0.00000
C1 -0.00091 -0.00284 0.00412
F1 0.00016 -0.00008 0.00251
F2 0.00036 -0.00414 0.00017
F3 0.00130 -0.00237 0.00171
F4 0.00146 0.00003 0.00570
F5 0.00128 0.00020 -0.00051
F6 0.00350 0.00104 -0.00005
F7 -0.00173 0.00047 -0.00044
F8 0.00029 0.00188 -0.00025
F9 0.00293 -0.00017 0.00048
F10 0.00015 0.00084 -0.00070
F11 -0.00301 0.00179 -0.00146
F12 0.00021 -0.00093 -0.00049
F13 -0.00067 -0.00041 -0.00063
F14 0.00088 0.00416 0.00149
F15 -0.00205 0.00289 -0.00011
F16 0.00034 0.00082 0.00230
F17 -0.00048 -0.00313 0.00333
F18 -0.00255 -0.00173 -0.00073
F19 0.00172 0.00138 0.00208
F20 0.00042 -0.00291 0.00049
F21 -0.00432 0.00541 -0.00040
F22 -0.00055 -0.00415 0.00245
F23 0.00040 -0.00121 0.00124
F24 -0.00071 0.00230 0.00112
F25 0.00274 0.00075 -0.00596
F26 0.00036 0.00434 -0.00386
F27 -0.00274 0.02551 0.00255
F28 -0.00199 -0.00663 -0.00168
F29 -0.00198 0.00134 -0.00145
F30 0.00192 0.00336 -0.00385
F31 -0.00078 0.00000 -0.00212
F32 -0.00035 -0.00085 0.00104
F33 0.00197 0.00194 -0.00603
F34 0.00196 -0.00129 0.00103
F35 0.00104 0.00409 0.00163
F36 0.00071 0.00010 0.00001
Na1 0.00165 0.00284 0.00005
Na2 0.00078 0.00185 -0.00113
Na3 -0.00330 -0.04761 0.00025
Na4 0.00083 0.00001 0.00017
Si1 -0.00022 0.02282 -0.01329
Mn1 0.00998 -0.00875 0.00314
Se1 -0.00284 -0.00126 0.00255
Pt1 -0.00101 -0.00018 -0.00462
Pt2 -0.00221 0.00290 0.01474
Pb1 -0.00416 -0.00544 -0.00196
Pb2 -0.00516 0.00539 0.00122
Pb3 0.00204 -0.00223 -0.00447
Pb4 0.00235 -0.00216 -0.00135

Na3 moved by -0.00528 -0.01404 0.00000
C1 -0.00017 -0.00605 0.00138
F1 0.00058 -0.00179 0.00058
F2 0.00050 0.00571 0.00245
F3 -0.00016 0.00028 -0.00342
F4 -0.00209 -0.00023 -0.00347
F5 0.00150 0.00065 0.00004
F6 -0.00193 -0.00248 -0.00252
F7 -0.00249 0.00130 0.00007
F8 -0.00054 -0.00170 -0.00046
F9 0.00133 0.00076 0.00042
F10 0.00418 0.00194 0.00016
F11 -0.00169 0.00016 -0.00019
F12 0.00004 0.00052 0.00022
F13 -0.00082 0.00266 -0.00143
F14 0.00061 0.00199 0.00074
F15 -0.00068 0.00216 -0.00065
F16 -0.00005 0.00022 0.00154
F17 0.00380 0.00181 -0.00314
F18 -0.00229 -0.00193 -0.00202
F19 0.00109 0.00019 0.00174
F20 -0.00550 0.00395 -0.00076
F21 0.00014 0.00001 -0.00071
F22 -0.00092 0.00000 0.00010
F23 0.00060 -0.00010 0.00075
F24 0.00227 -0.00019 0.00131
F25 0.00028 -0.00029 0.00212
F26 -0.00166 -0.00013 -0.00078
F27 0.00188 -0.02806 -0.00188
F28 -0.00140 -0.00385 -0.00091
F29 0.00187 -0.00096 -0.00081
F30 0.00172 0.00381 -0.00315
F31 0.00014 -0.00124 -0.00176
F32 -0.00021 0.00029 0.00176
F33 -0.00270 0.00084 0.00387
F34 0.00208 0.00249 0.00085
F35 0.00014 -0.00064 0.00157
F36 0.00099 -0.00105 0.00084
Na1 -0.00237 -0.00550 0.00209
Na2 0.00080 0.00076 -0.00115
Na3 0.00446 0.04788 -0.00019
Na4 0.00017 -0.00232 0.00114
Si1 0.00437 -0.01502 0.00896
Mn1 -0.00713 0.00389 0.00166
Se1 -0.00516 -0.00580 0.00063
Pt1 -0.00209 0.00169 0.00573
Pt2 0.00280 -0.00337 -0.01165
Pb1 -0.00240 0.00300 -0.00165
Pb2 0.00460 -0.00610 0.00225
Pb3 0.00033 -0.00337 0.00003
Pb4 0.00120 0.00313 -0.00231

Na3 moved by 0.00423 0.00020 0.01439
C1 -0.00067 -0.00284 0.00495
F1 0.00048 -0.00202 -0.00070
F2 0.00028 0.00129 0.00216
F3 0.00028 0.00088 -0.00130
F4 -0.00050 0.00180 0.00076
F5 0.00097 0.00023 -0.00099
F6 0.00525 -0.00264 0.00639
F7 -0.00163 0.00046 -0.00064
F8 0.00005 -0.00244 0.00373
F9 0.00328 -0.00024 0.00122
F10 -0.00007 0.00020 -0.00010
F11 -0.00322 0.00092 -0.00185
F12 -0.00006 -0.00046 -0.00047
F13 -0.00045 0.00056 -0.00002
F14 0.00114 0.00294 -0.00064
F15 -0.00209 0.00287 -0.00093
F16 -0.00007 0.00102 0.00249
F17 0.00165 -0.00001 0.00042
F18 -0.00162 -0.00164 -0.00163
F19 0.00048 0.00018 0.00003
F20 -0.00262 0.00121 0.00087
F21 -0.00295 0.00328 0.00059
F22 -0.00068 -0.00153 0.00126
F23 -0.00016 0.00328 -0.00309
F24 0.00154 0.00131 0.00377
F25 0.00215 0.00055 -0.00476
F26 -0.00278 0.00518 0.00657
F27 -0.00033 -0.00202 0.00242
F28 -0.00275 -0.00959 -0.00197
F29 -0.00119 -0.00052 -0.00017
F30 0.00199 0.00358 -0.00409
F31 -0.00035 -0.00069 -0.00113
F32 -0.00042 -0.00094 0.00083
F33 0.00056 0.00049 0.00046
F34 0.00172 -0.00006 0.00112
F35 -0.00130 -0.00168 0.00704
F36 0.00117 -0.00090 -0.00013
Na1 -0.00079 -0.00175 -0.00078
Na2 0.00062 0.00156 0.00020
Na3 -0.01531 0.00318 -0.03614
Na4 0.00045 -0.00099 -0.00007
Si1 0.00193 -0.00076 -0.00611
Mn1 0.01436 0.00016 -0.00703
Se1 -0.00251 -0.00130 0.00001
Pt1 -0.00156 -0.00720 0.01299
Pt2 0.00066 0.01304 0.00889
Pb1 0.00086 -0.00186 0.00589
Pb2 0.00140 -0.00281 -0.00307
Pb3 0.00122 -0.00340 0.00100
Pb4 0.00158 0.00039 0.00176

Na3 moved by -0.00423 -0.00020 -0.01439
C1 -0.00041 -0.00607 0.00057
F1 0.00027 0.00014 0.00378
F2 0.00060 0.00027 0.00045
F3 0.00085 -0.00299 -0.00046
F4 -0.00010 -0.00196 0.00153
F5 0.00182 0.00063 0.00052
F6 -0.00295 0.00118 -0.00865
F7 -0.00259 0.00132 0.00026
F8 -0.00049 0.00268 -0.00439
F9 0.00099 0.00083 -0.00032
F10 0.00441 0.00260 -0.00046
F11 -0.00148 0.00102 0.00021
F12 0.00031 0.00005 0.00020
F13 -0.00105 0.00171 -0.00206
F14 0.00035 0.00322 0.00286
F15 -0.00066 0.00220 0.00018
F16 0.00036 0.00000 0.00133
F17 0.00166 -0.00134 -0.00017
F18 -0.00323 -0.00203 -0.00114
F19 0.00232 0.00138 0.00381
F20 -0.00245 -0.00018 -0.00112
F21 -0.00128 0.00216 -0.00169
F22 -0.00078 -0.00263 0.00130
F23 0.00116 -0.00462 0.00511
F24 0.00003 0.00078 -0.00136
F25 0.00085 -0.00009 0.00097
F26 0.00186 -0.00085 -0.01245
F27 -0.00099 0.00248 -0.00197
F28 -0.00065 -0.00095 -0.00061
F29 0.00111 0.00089 -0.00208
F30 0.00165 0.00360 -0.00293
F31 -0.00029 -0.00055 -0.00273
F32 -0.00013 0.00039 0.00197
F33 -0.00141 0.00181 -0.00269
F34 0.00233 0.00127 0.00074
F35 0.00233 0.00526 -0.00303
F36 0.00052 -0.00004 0.00097
Na1 0.00005 -0.00096 0.00295
Na2 0.00095 0.00106 -0.00250
Na3 0.01619 -0.00545 0.03670
Na4 0.00057 -0.00133 0.00136
Si1 0.00212 0.00873 0.00162
Mn1 -0.01147 -0.00501 0.01179
Se1 -0.00549 -0.00580 0.00324
Pt1 -0.00149 0.00884 -0.01197
Pt2 -0.00004 -0.01333 -0.00591
Pb1 -0.00735 -0.00061 -0.00945
Pb2 -0.00193 0.00211 0.00659
Pb3 0.00114 -0.00220 -0.00546
Pb4 0.00195 0.00059 -0.00542

Na4 moved by 0.01500 0.00001 0.00001
C1 -0.00132 -0.00450 0.00122
F1 0.00062 -0.00091 0.00152
F2 -0.00468 0.00125 0.00169
F3 0.00101 -0.00112 -0.00115
F4 -0.00665 0.00041 0.00169
F5 0.00172 0.00051 0.00050
F6 0.00131 0.00046 -0.00160
F7 -0.00183 0.00086 -0.00012
F8 -0.00009 -0.00067 -0.00017
F9 0.00302 -0.00158 0.00085
F10 0.00312 0.00163 -0.00044
F11 -0.00200 0.00131 -0.00085
F12 0.00035 -0.00037 -0.00060
F13 0.00293 -0.00063 -0.00188
F14 -0.00068 0.00180 0.00109
F15 0.00350 0.00276 0.00044
F16 -0.00061 -0.00027 0.00051
F17 0.01939 0.00329 -0.00106
F18 -0.00240 -0.00183 -0.00134
F19 0.00127 0.00090 0.00210
F20 0.01695 0.00383 0.00665
F21 -0.00144 0.00544 -0.00256
F22 -0.00601 -0.00130 0.00171
F23 0.00035 -0.00041 0.00086
F24 0.00094 0.00100 0.00122
F25 0.00174 0.00024 -0.00225
F26 -0.00065 0.00216 -0.00237
F27 -0.00550 0.00084 0.00065
F28 0.00251 -0.01144 0.00451
F29 -0.00042 -0.00037 -0.00096
F30 0.00181 0.00345 -0.00305
F31 0.00002 -0.00082 -0.00199
F32 -0.00013 -0.00019 0.00152
F33 0.00013 0.00165 -0.00111
F34 0.00291 0.00120 0.00023
F35 0.00055 0.00300 0.00182
F36 0.00096 -0.00075 -0.00053
Na1 -0.00005 -0.00253 -0.00025
Na2 0.00141 0.00152 -0.00122
Na3 0.00151 -0.00069 0.00000
Na4 -0.06703 -0.00342 -0.01805
Si1 0.03818 0.00106 -0.00438
Mn1 -0.00049 -0.00186 0.00273
Se1 -0.00837 -0.00348 0.00344
Pt1 -0.00163 0.00070 0.00078
Pt2 -0.00306 -0.00223 0.00097
Pb1 -0.00252 -0.00517 -0.00488
Pb2 0.00107 0.00453 0.00602
Pb3 0.00640 -0.00027 0.00939
Pb4 0.00189 0.00125 -0.00130

Na4 moved by -0.01500 -0.00001 -0.00001
C1 0.00027 -0.00439 0.00429
F1 0.00012 -0.00097 0.00156
F2 0.00551 0.00036 0.00095
F3 0.00011 -0.00097 -0.00060
F4 0.00608 -0.00064 0.00055
F5 0.00105 0.00034 -0.00098
F6 0.00024 -0.00187 -0.00097
F7 -0.00240 0.00091 -0.00026
F8 -0.00023 0.00088 -0.00056
F9 0.00123 0.00219 0.00005
F10 0.00120 0.00115 -0.00011
F11 -0.00270 0.00064 -0.00080
F12 -0.00010 -0.00005 0.00031
F13 -0.00448 0.00293 -0.00018
F14 0.00217 0.00434 0.00113
F15 -0.00622 0.00225 -0.00126
F16 0.00090 0.00131 0.00333
F17 -0.01367 -0.00430 0.00128
F18 -0.00245 -0.00183 -0.00143
F19 0.00154 0.00067 0.00173
F20 -0.02452 -0.00324 -0.00772
F21 -0.00285 -0.00017 0.00158
F22 0.00455 -0.00283 0.00083
F23 0.00066 -0.00093 0.00115
F24 0.00062 0.00110 0.00121
F25 0.00126 0.00022 -0.00155
F26 -0.00064 0.00205 -0.00228
F27 0.00420 -0.00057 -0.00019
F28 -0.00601 0.00085 -0.00707
F29 0.00033 0.00077 -0.00129
F30 0.00183 0.00372 -0.00396
F31 -0.00065 -0.00042 -0.00190
F32 -0.00043 -0.00038 0.00128
F33 -0.00098 0.00057 -0.00117
F34 0.00112 -0.00001 0.00165
F35 0.00061 0.00040 0.00137
F36 0.00074 -0.00020 0.00135
Na1 -0.00071 -0.00018 0.00241
Na2 0.00016 0.00108 -0.00106
Na3 0.00032 -0.00094 0.00048
Na4 0.06826 0.00153 0.01995
Si1 -0.03410 0.00682 -0.00004
Mn1 0.00334 -0.00309 0.00208
Se1 0.00047 -0.00362 -0.00014
Pt1 -0.00148 0.00091 0.00034
Pt2 0.00372 0.00189 0.00200
Pb1 -0.00397 0.00275 0.00132
Pb2 -0.00157 -0.00525 -0.00257
Pb3 -0.00409 -0.00529 -0.01369
Pb4 0.00166 -0.00027 -0.00237

Na4 moved by 0.00528 0.01404 0.00000
C1 -0.00067 -0.00647 0.00218
F1 0.00041 -0.00173 0.00085
F2 -0.00130 0.00177 0.00170
F3 0.00098 -0.00161 -0.00182
F4 -0.00201 0.00128 0.00176
F5 0.00148 0.00081 0.00007
F6 0.00235 -0.00189 -0.00158
F7 -0.00228 0.00146 -0.00010
F8 -0.00211 -0.00243 0.00051
F9 0.00210 -0.00256 0.00064
F10 0.00306 0.00212 -0.00013
F11 -0.00018 -0.00117 -0.00010
F12 -0.00004 0.00023 -0.00115
F13 -0.00199 0.00654 -0.00120
F14 0.00139 0.00295 0.00075
F15 -0.00030 0.00991 0.00537
F16 -0.00089 -0.00109 0.00003
F17 0.00997 0.00302 0.00012
F18 -0.00251 -0.00213 -0.00143
F19 0.00134 0.00020 0.00153
F20 0.00759 0.00394 0.00356
F21 0.00230 0.02692 -0.01608
F22 -0.00332 -0.00021 0.00145
F23 0.00057 -0.00084 0.00136
F24 0.00132 0.00056 0.00364
F25 0.00106 -0.00069 -0.00001
F26 -0.00054 0.00169 -0.00201
F27 -0.00290 0.00172 0.00021
F28 -0.00706 0.00822 -0.01231
F29 0.00018 -0.00502 -0.00043
F30 0.00183 0.00382 -0.00349
F31 -0.00015 -0.00269 -0.00274
F32 -0.00009 0.00066 0.00125
F33 -0.00026 -0.00088 -0.00120
F34 0.00314 0.00210 0.00041
F35 0.00025 -0.00259 0.00108
F36 0.00061 -0.00037 -0.00083
Na1 -0.00155 -0.00070 0.00225
Na2 0.00134 0.00246 -0.00126
Na3 0.00122 0.00035 0.00027
Na4 -0.02578 -0.06818 0.01013
Si1 0.01784 -0.00328 -0.00403
Mn1 -0.00087 0.01447 -0.00138
Se1 -0.00522 -0.01068 0.00356
Pt1 -0.00175 0.00245 0.00110
Pt2 -0.00207 0.01393 -0.00207
Pb1 -0.00863 0.00277 0.00142
Pb2 0.00401 0.00559 0.00755
Pb3 0.00584 -0.00726 0.00377
Pb4 0.00228 0.00279 -0.00315

Na4 moved by -0.00528 -0.01404 0.00000
C1 -0.00041 -0.00241 0.00333
F1 0.00034 -0.00015 0.00224
F2 0.00218 -0.00020 0.00091
F3 0.00014 -0.00048 0.00007
F4 0.00139 -0.00145 0.00052
F5 0.00131 0.00005 -0.00054
F6 -0.00077 0.00050 -0.00100
F7 -0.00194 0.00031 -0.00028
F8 0.00179 0.00263 -0.00123
F9 0.00216 0.00320 0.00025
F10 0.00126 0.00067 -0.00042
F11 -0.00454 0.00313 -0.00156
F12 0.00028 -0.00064 0.00086
F13 0.00047 -0.00422 -0.00091
F14 0.00011 0.00323 0.00148
F15 -0.00243 -0.00466 -0.00570
F16 0.00119 0.00213 0.00383
F17 -0.00622 -0.00442 0.00010
F18 -0.00234 -0.00153 -0.00134
F19 0.00147 0.00138 0.00231
F20 -0.01325 -0.00282 -0.00400
F21 -0.00642 -0.01938 0.01366
F22 0.00186 -0.00397 0.00112
F23 0.00044 -0.00051 0.00064
F24 0.00024 0.00155 -0.00119
F25 0.00195 0.00115 -0.00380
F26 -0.00075 0.00252 -0.00264
F27 0.00159 -0.00142 0.00021
F28 0.00413 -0.01949 0.01045
F29 -0.00027 0.00539 -0.00182
F30 0.00181 0.00336 -0.00353
F31 -0.00047 0.00143 -0.00114
F32 -0.00047 -0.00122 0.00155
F33 -0.00060 0.00313 -0.00108
F34 0.00089 -0.00091 0.00147
F35 0.00091 0.00600 0.00211
F36 0.00109 -0.00056 0.00167
Na1 0.00081 -0.00198 -0.00010
Na2 0.00022 0.00016 -0.00103
Na3 0.00061 -0.00200 0.00020
Na4 0.02633 0.06434 -0.00843
Si1 -0.01374 0.01120 -0.00032
Mn1 0.00367 -0.01927 0.00607
Se1 -0.00272 0.00353 -0.00026
Pt1 -0.00136 -0.00084 0.00002
Pt2 0.00281 -0.01441 0.00515
Pb1 0.00206 -0.00527 -0.00498
Pb2 -0.00458 -0.00626 -0.00415
Pb3 -0.00351 0.00161 -0.00824
Pb4 0.00126 -0.00183 -0.00052

Na4 moved by 0.00423 0.00020 0.01439
C1 -0.00222 -0.00439 0.00898
F1 0.00042 -0.00175 0.00038
F2 -0.00084 0.00122 0.00252
F3 0.00112 -0.00212 -0.00222
F4 -0.00142 0.00098 0.00392
F5 0.00108 0.00036 -0.00181
F6 -0.00038 -0.00040 0.00042
F7 -0.00110 0.00058 -0.00159
F8 0.00019 -0.00015 -0.00004
F9 0.00323 0.00005 0.00196
F10 0.00391 0.00283 -0.00195
F11 -0.00250 0.00045 -0.00045
F12 0.00037 -0.00102 -0.00475
F13 -0.00506 0.00832 0.00334
F14 0.00007 0.00083 -0.00044
F15 -0.00083 0.00893 0.01306
F16 -0.00062 -0.00054 -0.00017
F17 0.00559 0.00100 0.00244
F18 -0.00259 -0.00205 -0.00181
F19 0.00127 0.00036 0.00110
F20 0.00872 0.00275 0.00620
F21 -0.00426 -0.00829 0.00771
F22 -0.00291 -0.00231 0.00394
F23 0.00032 0.00006 -0.00002
F24 0.00078 0.00185 0.00071
F25 0.00165 0.00085 -0.00245
F26 -0.00074 0.00261 -0.00306
F27 -0.00267 0.00056 0.00161
F28 0.00534 -0.01837 0.01224
F29 -0.00084 0.00154 -0.00073
F30 0.00258 0.00423 -0.00574
F31 -0.00013 -0.00081 0.00063
F32 -0.00005 -0.00038 0.00043
F33 -0.00050 0.00025 0.00088
F34 0.00043 -0.00081 -0.00007
F35 0.00124 0.00495 0.00267
F36 -0.00099 0.00104 -0.00724
Na1 -0.00134 0.00029 0.00159
Na2 0.00091 0.00091 -0.00154
Na3 0.00097 -0.00123 -0.00050
Na4 -0.03683 0.01359 -0.06845
Si1 0.01535 0.00150 -0.01124
Mn1 0.00274 -0.00901 -0.00063
Se1 0.00200 -0.01197 0.02482
Pt1 -0.00152 0.00123 0.00374
Pt2 -0.00193 -0.00762 -0.00216
Pb1 -0.00702 0.00378 -0.00258
Pb2 0.00214 0.00567 0.00364
Pb3 0.01549 -0.00058 0.01095
Pb4 0.00133 0.00044 0.00176

Na4 moved by -0.00423 -0.00020 -0.01439
C1 0.00111 -0.00449 -0.00345
F1 0.00033 -0.00013 0.00271
F2 0.00171 0.00035 0.00007
F3 0.00000 0.00003 0.00046
F4 0.00081 -0.00116 -0.00163
F5 0.00171 0.00050 0.00134
F6 0.00195 -0.00099 -0.00300
F7 -0.00311 0.00119 0.00120
F8 -0.00051 0.00037 -0.00069
F9 0.00102 0.00052 -0.00107
F10 0.00038 -0.00007 0.00141
F11 -0.00220 0.00149 -0.00119
F12 -0.00013 0.00061 0.00447
F13 0.00375 -0.00640 -0.00648
F14 0.00139 0.00529 0.00267
F15 -0.00183 -0.00303 -0.01251
F16 0.00091 0.00157 0.00399
F17 -0.00220 -0.00234 -0.00229
F18 -0.00226 -0.00161 -0.00095
F19 0.00153 0.00122 0.00274
F20 -0.01453 -0.00183 -0.00649
F21 0.00014 0.01420 -0.00883
F22 0.00145 -0.00186 -0.00137
F23 0.00068 -0.00140 0.00203
F24 0.00077 0.00024 0.00171
F25 0.00135 -0.00039 -0.00133
F26 -0.00055 0.00159 -0.00159
F27 0.00138 -0.00027 -0.00119
F28 -0.00847 0.00692 -0.01441
F29 0.00077 -0.00116 -0.00154
F30 0.00106 0.00295 -0.00128
F31 -0.00050 -0.00044 -0.00452
F32 -0.00050 -0.00019 0.00238
F33 -0.00036 0.00198 -0.00316
F34 0.00363 0.00204 0.00194
F35 -0.00007 -0.00153 0.00052
F36 0.00270 -0.00200 0.00812
Na1 0.00060 -0.00300 0.00059
Na2 0.00066 0.00171 -0.00076
Na3 0.00085 -0.00042 0.00099
Na4 0.03771 -0.01585 0.06926
Si1 -0.01131 0.00640 0.00692
Mn1 0.00010 0.00409 0.00546
Se1 -0.00998 0.00494 -0.02185
Pt1 -0.00159 0.00037 -0.00262
Pt2 0.00258 0.00723 0.00513
Pb1 0.00047 -0.00623 -0.00105
Pb2 -0.00270 -0.00640 -0.00013
Pb3 -0.01291 -0.00496 -0.01528
Pb4 0.00221 0.00056 -0.00543

Si1 moved by 0.01500 0.00001 0.00001
C1 0.00073 -0.00553 0.00698
F1 -0.00058 -0.00107 0.00170
F2 0.06384 0.02307 0.02743
F3 -0.00139 -0.00062 0.00046
F4 0.05243 0.01782 0.01782
F5 0.00031 0.00043 -0.00212
F6 -0.00182 -0.00363 -0.00047
F7 -0.00267 0.00098 -0.00025
F8 -0.00019 0.00400 -0.00139
F9 -0.00084 0.00445 -0.00129
F10 -0.00188 0.00035 0.00075
F11 -0.00372 0.00021 -0.00084
F12 -0.00090 0.00053 0.00402
F13 -0.00954 0.00214 -0.00152
F14 0.00576 0.00609 -0.00083
F15 -0.01148 0.00422 0.00109
F16 0.00418 0.00341 0.00849
F17 0.14686 -0.02352 -0.00054
F18 -0.00258 -0.00217 -0.00169
F19 0.00163 0.00051 0.00146
F20 0.17835 -0.01818 -0.01757
F21 -0.00851 0.00451 -0.00158
F22 0.04722 0.00019 -0.00307
F23 0.00083 -0.00191 0.00178
F24 0.00039 0.00096 0.00113
F25 0.00113 0.00015 -0.00146
F26 -0.00061 0.00187 -0.00202
F27 0.04633 -0.00062 -0.00021
F28 -0.00754 -0.01041 -0.00036
F29 0.00231 -0.00113 -0.00165
F30 0.00224 0.00440 -0.00561
F31 -0.00127 -0.00014 -0.00205
F32 -0.00048 0.00016 0.00098
F33 -0.00196 0.00019 -0.00102
F34 -0.00124 -0.00134 0.00574
F35 0.00112 0.00039 0.00139
F36 0.00099 0.00052 0.00664
Na1 0.00302 0.00427 0.00582
Na2 -0.00117 0.00145 -0.00104
Na3 -0.00189 -0.00223 0.00098
Na4 0.03666 0.00212 0.00390
Si1 -0.54904 0.01184 0.01519
Mn1 0.00595 -0.00330 0.00266
Se1 0.01050 0.00126 -0.00974
Pt1 -0.00092 0.00133 -0.00073
Pt2 0.00757 0.00226 0.00298
Pb1 0.00366 0.00874 0.00712
Pb2 -0.00899 -0.02570 -0.01862
Pb3 -0.00394 -0.01125 -0.04545
Pb4 0.00115 -0.00188 -0.00338

Si1 moved by -0.01500 -0.00001 -0.00001
C1 -0.00184 -0.00336 -0.00145
F1 0.00135 -0.00081 0.00139
F2 -0.06243 -0.02150 -0.02478
F3 0.00251 -0.00146 -0.00220
F4 -0.05331 -0.01799 -0.01552
F5 0.00248 0.00042 0.00165
F6 0.00342 0.00222 -0.00211
F7 -0.00154 0.00078 -0.00013
F8 -0.00015 -0.00380 0.00067
F9 0.00510 -0.00383 0.00218
F10 0.00618 0.00242 -0.00127
F11 -0.00100 0.00174 -0.00082
F12 0.00115 -0.00094 -0.00426
F13 0.00814 0.00010 -0.00046
F14 -0.00429 0.00009 0.00310
F15 0.00866 0.00083 -0.00190
F16 -0.00387 -0.00238 -0.00464
F17 -0.16268 0.02670 0.00587
F18 -0.00226 -0.00149 -0.00107
F19 0.00116 0.00106 0.00237
F20 -0.16193 0.01449 0.01344
F21 0.00433 0.00079 0.00051
F22 -0.04858 -0.00282 0.00419
F23 0.00017 0.00056 0.00024
F24 0.00117 0.00112 0.00131
F25 0.00188 0.00031 -0.00235
F26 -0.00068 0.00233 -0.00263
F27 -0.04768 -0.00129 0.00269
F28 0.00418 -0.00001 -0.00228
F29 -0.00237 0.00143 -0.00061
F30 0.00140 0.00278 -0.00141
F31 0.00065 -0.00112 -0.00185
F32 -0.00007 -0.00072 0.00182
F33 0.00112 0.00205 -0.00126
F34 0.00531 0.00257 -0.00384
F35 0.00005 0.00308 0.00182
F36 0.00072 -0.00148 -0.00573
Na1 -0.00373 -0.00702 -0.00370
Na2 0.00272 0.00120 -0.00126
Na3 0.00373 0.00055 -0.00050
Na4 -0.03561 -0.00444 -0.00253
Si1 0.55035 -0.00305 -0.02160
Mn1 -0.00317 -0.00137 0.00213
Se1 -0.01853 -0.00827 0.01277
Pt1 -0.00218 0.00027 0.00183
Pt2 -0.00692 -0.00280 0.00000
Pb1 -0.01033 -0.01125 -0.01070
Pb2 0.00831 0.02498 0.02206
Pb3 0.00649 0.00566 0.04113
Pb4 0.00240 0.00286 -0.00030

Si1 moved by 0.00528 0.01404 0.00000
C1 -0.00288 -0.01253 0.00705
F1 -0.00153 -0.00505 -0.00157
F2 0.05177 0.10167 0.06610
F3 0.00317 -0.00420 -0.00580
F4 0.03327 0.08360 0.04342
F5 0.00131 0.00189 -0.00175
F6 -0.00944 -0.00827 0.00029
F7 -0.00177 0.00184 -0.00072
F8 -0.00110 -0.00518 0.00089
F9 0.00785 -0.00169 0.00097
F10 0.00373 0.00259 -0.00012
F11 -0.00054 -0.00603 0.00154
F12 -0.00022 0.00134 0.00022
F13 -0.00602 0.00730 -0.00476
F14 0.00696 0.00237 -0.00528
F15 -0.00793 0.00491 -0.00178
F16 -0.00056 -0.00341 -0.00128
F17 0.03482 0.03968 -0.00108
F18 -0.00319 -0.00375 -0.00262
F19 0.00100 -0.00197 -0.00049
F20 0.03315 0.04459 -0.00211
F21 -0.00268 -0.00089 0.00000
F22 0.01354 0.10262 -0.04720
F23 0.00021 -0.00438 0.00539
F24 -0.00021 -0.00052 0.00215
F25 0.00129 -0.00094 -0.00011
F26 -0.00062 -0.00246 0.00199
F27 0.01616 0.15745 -0.10976
F28 -0.00596 -0.00936 -0.00012
F29 0.00246 -0.01406 -0.00141
F30 0.00324 0.00606 -0.00739
F31 -0.00161 -0.00362 -0.00158
F32 0.00046 0.00381 0.00108
F33 -0.00129 -0.00241 0.00083
F34 0.00406 0.00652 0.00093
F35 0.00057 -0.00794 -0.00073
F36 0.00042 0.00056 0.00114
Na1 0.00795 0.00677 0.00910
Na2 -0.00102 0.01473 -0.00757
Na3 -0.00115 0.01807 -0.00415
Na4 0.01053 -0.00624 0.00027
Si1 -0.18346 -0.55249 0.04394
Mn1 0.00884 0.01699 -0.00155
Se1 -0.00046 -0.01428 0.00176
Pt1 -0.00099 0.01180 0.00058
Pt2 0.00001 0.01425 -0.00186
Pb1 0.01570 0.02509 0.01643
Pb2 -0.02501 0.01440 0.01489
Pb3 -0.00420 -0.02592 -0.00785
Pb4 0.00135 0.00691 -0.00034

Si1 moved by -0.00528 -0.01404 0.00000
C1 0.00179 0.00364 -0.00155
F1 0.00229 0.00317 0.00465
F2 -0.05384 -0.10745 -0.07226
F3 -0.00205 0.00211 0.00407
F4 -0.03142 -0.07842 -0.03418
F5 0.00148 -0.00103 0.00129
F6 0.01085 0.00677 -0.00288
F7 -0.00245 -0.00008 0.00035
F8 0.00076 0.00538 -0.00160
F9 -0.00362 0.00228 -0.00006
F10 0.00058 0.00020 -0.00043
F11 -0.00415 0.00800 -0.00321
F12 0.00048 -0.00175 -0.00047
F13 0.00456 -0.00506 0.00268
F14 -0.00546 0.00385 0.00752
F15 0.00513 0.00018 0.00103
F16 0.00085 0.00443 0.00511
F17 -0.02994 -0.04116 0.00101
F18 -0.00166 0.00009 -0.00014
F19 0.00180 0.00354 0.00432
F20 -0.03978 -0.04350 0.00208
F21 -0.00157 0.00639 -0.00110
F22 -0.01500 -0.11307 0.05691
F23 0.00079 0.00303 -0.00339
F24 0.00175 0.00263 0.00031
F25 0.00172 0.00140 -0.00372
F26 -0.00067 0.00665 -0.00662
F27 -0.01812 -0.14864 0.10031
F28 0.00260 -0.00119 -0.00249
F29 -0.00259 0.01454 -0.00080
F30 0.00040 0.00111 0.00038
F31 0.00097 0.00239 -0.00232
F32 -0.00101 -0.00437 0.00172
F33 0.00047 0.00465 -0.00312
F34 0.00000 -0.00533 0.00094
F35 0.00060 0.01128 0.00389
F36 0.00129 -0.00149 -0.00026
Na1 -0.00876 -0.00951 -0.00706
Na2 0.00262 -0.01219 0.00539
Na3 0.00292 -0.01957 0.00451
Na4 -0.00951 0.00391 0.00104
Si1 0.18863 0.56021 -0.04347
Mn1 -0.00587 -0.02193 0.00631
Se1 -0.00755 0.00717 0.00143
Pt1 -0.00212 -0.01018 0.00051
Pt2 0.00060 -0.01462 0.00489
Pb1 -0.02222 -0.02760 -0.01985
Pb2 0.02456 -0.01494 -0.01149
Pb3 0.00666 0.02026 0.00317
Pb4 0.00220 -0.00595 -0.00335

Si1 moved by 0.00423 0.00020 0.01439
C1 0.00307 -0.00558 0.03028
F1 -0.00154 -0.00472 -0.00411
F2 0.04931 0.05701 0.11141
F3 0.00321 -0.00431 -0.00685
F4 0.03207 0.04985 0.09941
F5 -0.00466 -0.00005 -0.00959
F6 -0.00074 -0.00200 0.00582
F7 -0.00085 0.00059 -0.00403
F8 -0.00347 -0.00089 0.00142
F9 -0.00022 0.00221 0.00458
F10 0.00192 0.00271 -0.00344
F11 -0.00089 -0.00089 0.00050
F12 0.00148 -0.00151 -0.00625
F13 -0.00644 0.00425 -0.00316
F14 0.00240 -0.00343 -0.00756
F15 -0.00021 0.00078 0.00237
F16 -0.00026 -0.00306 -0.00160
F17 0.01773 -0.00123 0.05097
F18 -0.00337 -0.00351 -0.00364
F19 0.00101 -0.00170 -0.00207
F20 0.02883 -0.00109 0.04473
F21 -0.00350 0.00245 0.00186
F22 0.01219 -0.06587 0.10412
F23 0.00052 0.00389 -0.00503
F24 0.00150 0.00209 0.00116
F25 0.00122 0.00099 -0.00200
F26 -0.00067 0.00644 -0.00754
F27 0.01129 -0.09468 0.14020
F28 -0.00059 -0.00406 0.00045
F29 0.00107 -0.00603 0.00229
F30 0.00415 0.00693 -0.01500
F31 -0.00102 -0.00041 0.00435
F32 -0.00103 -0.00024 -0.00259
F33 -0.00077 -0.00017 0.00443
F34 0.00936 0.00182 -0.00124
F35 0.00155 0.00062 0.00400
F36 -0.00055 0.00060 -0.01070
Na1 0.00795 0.00863 0.00633
Na2 0.00166 -0.00916 0.00055
Na3 0.00042 -0.01243 -0.00340
Na4 0.00860 -0.00144 -0.00693
Si1 -0.13492 0.03560 -0.57680
Mn1 0.00462 -0.00058 -0.00771
Se1 -0.00823 -0.01126 0.01752
Pt1 0.00042 -0.00005 0.01504
Pt2 0.00085 -0.00175 -0.00461
Pb1 0.01702 0.02751 0.01081
Pb2 -0.02227 0.01829 -0.00007
Pb3 -0.02973 0.00497 0.02324
Pb4 0.00053 0.00412 0.00810

Si1 moved by -0.00423 -0.00020 -0.01439
C1 -0.00404 -0.00327 -0.02481
F1 0.00230 0.00284 0.00719
F2 -0.05168 -0.06455 -0.11689
F3 -0.00208 0.00222 0.00509
F4 -0.02924 -0.04179 -0.08852
F5 0.00740 0.00090 0.00908
F6 0.00229 0.00060 -0.00838
F7 -0.00340 0.00119 0.00367
F8 0.00316 0.00110 -0.00216
F9 0.00446 -0.00160 -0.00368
F10 0.00243 0.00007 0.00290
F11 -0.00381 0.00283 -0.00214
F12 -0.00123 0.00109 0.00597
F13 0.00501 -0.00198 0.00106
F14 -0.00093 0.00957 0.00980
F15 -0.00250 0.00425 -0.00307
F16 0.00054 0.00408 0.00538
F17 -0.01249 -0.00051 -0.05115
F18 -0.00148 -0.00014 0.00087
F19 0.00179 0.00327 0.00590
F20 -0.03571 0.00247 -0.04491
F21 -0.00070 0.00297 -0.00298
F22 -0.01427 0.05520 -0.09617
F23 0.00049 -0.00521 0.00703
F24 0.00005 -0.00001 0.00124
F25 0.00177 -0.00053 -0.00178
F26 -0.00063 -0.00226 0.00290
F27 -0.01188 0.10391 -0.14607
F28 -0.00282 -0.00645 -0.00301
F29 -0.00116 0.00642 -0.00455
F30 -0.00053 0.00024 0.00805
F31 0.00038 -0.00084 -0.00823
F32 0.00046 -0.00035 0.00540
F33 -0.00008 0.00241 -0.00671
F34 -0.00541 -0.00060 0.00311
F35 -0.00037 0.00280 -0.00080
F36 0.00224 -0.00155 0.01153
Na1 -0.00875 -0.01144 -0.00419
Na2 -0.00010 0.01171 -0.00283
Na3 0.00141 0.01084 0.00390
Na4 -0.00756 -0.00088 0.00821
Si1 0.13892 -0.02925 0.57291
Mn1 -0.00180 -0.00428 0.01254
Se1 0.00027 0.00423 -0.01426
Pt1 -0.00353 0.00164 -0.01392
Pt2 -0.00020 0.00133 0.00756
Pb1 -0.02354 -0.02987 -0.01441
Pb2 0.02173 -0.01895 0.00373
Pb3 0.03179 -0.01053 -0.02766
Pb4 0.00302 -0.00312 -0.01176

Mn1 moved by 0.01500 0.00001 0.00001
C1 -0.00097 -0.00260 0.00149
F1 0.00171 0.00049 0.00107
F2 0.00215 0.00070 0.00051
F3 -0.00149 -0.00169 0.00050
F4 -0.00342 -0.00387 0.00159
F5 0.00161 0.00013 0.00017
F6 0.17321 0.03059 -0.03300
F7 -0.00178 0.00057 -0.00011
F8 0.17270 0.01910 -0.04585
F9 -0.00289 -0.00145 -0.00250
F10 0.00571 0.00280 0.00098
F11 -0.00597 0.00453 0.00215
F12 0.00011 0.00038 0.00095
F13 -0.00028 0.00042 0.00093
F14 -0.00203 0.00138 0.00100
F15 0.00180 0.00243 -0.00271
F16 0.00448 0.00114 0.00676
F17 -0.00144 0.00029 -0.00037
F18 -0.00281 -0.00125 -0.00222
F19 0.00141 0.00251 0.00485
F20 -0.00059 -0.00350 -0.00241
F21 0.05338 -0.04917 0.00046
F22 -0.00093 -0.00228 0.00091
F23 0.00064 -0.00011 0.00094
F24 0.06055 0.00801 0.04949
F25 0.00131 0.00150 -0.00313
F26 -0.00352 0.00263 -0.00335
F27 -0.00535 -0.00274 -0.00019
F28 -0.00214 -0.00529 -0.00160
F29 0.05586 -0.03468 -0.00068
F30 0.00168 0.00317 -0.00283
F31 0.05904 0.00653 0.04419
F32 -0.00011 -0.00163 0.00205
F33 -0.00602 0.00316 -0.00092
F34 0.00086 -0.00401 0.00381
F35 -0.00734 0.00196 -0.00007
F36 0.00186 -0.00228 0.00268
Na1 0.00162 -0.00602 0.00284
Na2 -0.00268 0.00381 -0.00061
Na3 0.03233 -0.00351 0.00446
Na4 -0.00140 -0.00284 0.00260
Si1 0.00658 0.01003 -0.00023
Mn1 -0.57387 -0.00521 0.00154
Se1 -0.01046 0.00085 -0.00387
Pt1 0.00095 -0.00123 -0.00165
Pt2 0.01493 -0.00248 0.00246
Pb1 -0.00997 0.00169 -0.03036
Pb2 -0.00671 0.03392 -0.00351
Pb3 0.00342 -0.00282 -0.00114
Pb4 -0.00573 -0.00382 0.00190

Mn1 moved by -0.01500 -0.00001 -0.00001
C1 -0.00011 -0.00630 0.00402
F1 -0.00098 -0.00236 0.00206
F2 -0.00126 0.00097 0.00212
F3 0.00261 -0.00039 -0.00223
F4 0.00279 0.00368 0.00064
F5 0.00118 0.00072 -0.00064
F6 -0.18838 -0.03684 0.03703
F7 -0.00244 0.00120 -0.00027
F8 -0.15697 -0.01438 0.03887
F9 0.00717 0.00202 0.00338
F10 -0.00136 -0.00001 -0.00152
F11 0.00125 -0.00259 -0.00383
F12 0.00015 -0.00080 -0.00124
F13 -0.00122 0.00181 -0.00301
F14 0.00353 0.00477 0.00121
F15 -0.00454 0.00261 0.00198
F16 -0.00416 -0.00009 -0.00293
F17 0.00478 -0.00161 0.00057
F18 -0.00205 -0.00241 -0.00055
F19 0.00140 -0.00093 -0.00102
F20 -0.00451 0.00456 0.00214
F21 -0.05840 0.05460 -0.00161
F22 -0.00053 -0.00186 0.00164
F23 0.00037 -0.00126 0.00108
F24 -0.05869 -0.00606 -0.04843
F25 0.00171 -0.00101 -0.00074
F26 0.00222 0.00155 -0.00122
F27 0.00406 0.00312 0.00059
F28 -0.00126 -0.00527 -0.00098
F29 -0.05544 0.03514 -0.00165
F30 0.00196 0.00401 -0.00418
F31 -0.06036 -0.00775 -0.04777
F32 -0.00044 0.00107 0.00075
F33 0.00522 -0.00100 -0.00141
F34 0.00315 0.00517 -0.00192
F35 0.00843 0.00142 0.00319
F36 -0.00017 0.00133 -0.00186
Na1 -0.00232 0.00335 -0.00069
Na2 0.00425 -0.00124 -0.00173
Na3 -0.03055 0.00185 -0.00405
Na4 0.00242 0.00056 -0.00131
Si1 -0.00253 -0.00229 -0.00406
Mn1 0.57808 0.00069 0.00402
Se1 0.00253 -0.00783 0.00717
Pt1 -0.00403 0.00286 0.00270
Pt2 -0.01431 0.00219 0.00065
Pb1 0.00358 -0.00417 0.02685
Pb2 0.00601 -0.03452 0.00696
Pb3 -0.00108 -0.00277 -0.00329
Pb4 0.00921 0.00476 -0.00544

Mn1 moved by 0.00528 0.01404 0.00000
C1 -0.00057 -0.00007 0.00129
F1 0.00088 0.00195 0.00299
F2 -0.00002 -0.01034 -0.00257
F3 -0.00285 0.00072 0.00444
F4 -0.00088 -0.00222 0.00292
F5 0.00161 -0.00020 0.00015
F6 0.09276 0.05837 -0.02224
F7 -0.00189 0.00000 -0.00004
F8 0.08778 0.05299 -0.02646
F9 -0.00373 -0.00136 -0.00288
F10 0.00201 0.00083 -0.00347
F11 -0.00244 0.00681 -0.00271
F12 0.00080 -0.00349 -0.00295
F13 -0.00081 -0.00777 -0.00070
F14 -0.00076 0.00368 0.00138
F15 0.00056 0.00232 0.00479
F16 0.00134 0.00331 0.01166
F17 0.00745 -0.00574 0.00128
F18 -0.00192 -0.00024 0.00026
F19 0.00264 0.00365 0.00445
F20 -0.00586 -0.00814 -0.00214
F21 -0.03376 0.20632 -0.00722
F22 -0.00010 -0.00920 0.00095
F23 0.00071 -0.00111 0.00027
F24 0.02820 0.04594 0.03108
F25 0.00237 0.00190 -0.00629
F26 -0.00251 0.00425 -0.00317
F27 -0.00243 -0.00469 0.00072
F28 -0.00180 -0.00813 -0.00149
F29 -0.02530 0.15973 -0.00085
F30 0.00154 0.00249 -0.00235
F31 0.02815 0.04729 0.03301
F32 -0.00046 -0.00234 0.00179
F33 0.00110 0.00238 -0.00541
F34 -0.00633 -0.01525 0.00488
F35 -0.00437 0.00456 0.00126
F36 -0.00098 0.00179 -0.00470
Na1 -0.00749 0.00621 -0.00477
Na2 0.00087 0.00562 0.01009
Na3 0.01467 -0.00908 0.00356
Na4 0.00043 0.01482 -0.00541
Si1 0.00267 0.02592 0.00032
Mn1 -0.20397 -0.61014 0.00372
Se1 0.00920 0.01963 0.02159
Pt1 -0.00141 -0.00475 -0.00408
Pt2 0.00617 -0.00249 0.00993
Pb1 -0.00318 -0.01070 -0.02365
Pb2 0.02646 0.04641 -0.01898
Pb3 -0.00108 0.00073 -0.00385
Pb4 -0.00349 -0.01296 -0.00033

Mn1 moved by -0.00528 -0.01404 0.00000
C1 -0.00052 -0.00880 0.00421
F1 -0.00015 -0.00381 0.00013
F2 0.00091 0.01198 0.00520
F3 0.00393 -0.00276 -0.00614
F4 0.00026 0.00198 -0.00070
F5 0.00118 0.00105 -0.00062
F6 -0.09660 -0.06027 0.02175
F7 -0.00233 0.00176 -0.00033
F8 -0.08293 -0.05226 0.02379
F9 0.00791 0.00195 0.00373
F10 0.00226 0.00190 0.00295
F11 -0.00230 -0.00483 0.00106
F12 -0.00055 0.00307 0.00269
F13 -0.00071 0.01002 -0.00136
F14 0.00223 0.00244 0.00085
F15 -0.00330 0.00271 -0.00560
F16 -0.00104 -0.00223 -0.00776
F17 -0.00415 0.00441 -0.00107
F18 -0.00293 -0.00341 -0.00302
F19 0.00017 -0.00207 -0.00062
F20 0.00085 0.00920 0.00185
F21 0.03522 -0.21754 0.00645
F22 -0.00135 0.00504 0.00159
F23 0.00029 -0.00022 0.00173
F24 -0.02638 -0.04340 -0.02851
F25 0.00064 -0.00142 0.00246
F26 0.00120 -0.00004 -0.00150
F27 0.00117 0.00496 -0.00029
F28 -0.00159 -0.00235 -0.00110
F29 0.02118 -0.14571 -0.00215
F30 0.00210 0.00468 -0.00466
F31 -0.02911 -0.04908 -0.03728
F32 -0.00009 0.00177 0.00102
F33 -0.00194 -0.00012 0.00312
F34 0.01037 0.01640 -0.00295
F35 0.00553 -0.00110 0.00195
F36 0.00269 -0.00277 0.00560
Na1 0.00672 -0.00892 0.00692
Na2 0.00069 -0.00303 -0.01228
Na3 -0.01287 0.00748 -0.00309
Na4 0.00063 -0.01730 0.00679
Si1 0.00130 -0.01802 -0.00463
Mn1 0.20526 0.60814 0.00163
Se1 -0.01710 -0.02664 -0.01853
Pt1 -0.00167 0.00629 0.00519
Pt2 -0.00547 0.00197 -0.00692
Pb1 -0.00331 0.00841 0.02003
Pb2 -0.02678 -0.04685 0.02223
Pb3 0.00346 -0.00631 -0.00059
Pb4 0.00698 0.01388 -0.00320

Mn1 moved by 0.00423 0.00020 0.01439
C1 -0.00054 -0.00617 0.00894
F1 0.00030 -0.00375 -0.00826
F2 0.00049 0.00239 0.00352
F3 0.00126 -0.00254 -0.00323
F4 0.00120 0.00235 0.00398
F5 0.00052 0.00064 -0.00214
F6 0.01035 -0.00322 0.04569
F7 -0.00186 0.00115 -0.00128
F8 0.00383 -0.00197 0.04300
F9 -0.00059 -0.00427 0.00346
F10 0.00207 -0.00391 -0.00116
F11 0.00355 -0.00120 -0.00157
F12 0.00072 -0.00289 -0.00341
F13 0.00238 -0.00245 0.00377
F14 0.00828 -0.00011 -0.00640
F15 -0.00420 0.00893 -0.00523
F16 0.00437 0.00663 0.00177
F17 0.00062 0.00051 0.00152
F18 -0.00525 -0.00037 -0.00396
F19 0.00335 -0.00098 -0.00185
F20 -0.00284 0.00155 0.00247
F21 0.01340 -0.01144 0.04194
F22 -0.00072 -0.00288 0.00297
F23 0.00047 0.00190 -0.00378
F24 0.07199 0.02122 0.17979
F25 0.00287 0.00421 -0.01012
F26 -0.00554 0.00531 -0.00797
F27 -0.00140 -0.00053 0.00367
F28 -0.00228 -0.00750 -0.00158
F29 0.01729 -0.01470 0.04285
F30 0.00247 0.00454 -0.00580
F31 0.07312 0.02238 0.22106
F32 -0.00038 0.00070 -0.00011
F33 -0.00079 0.00082 0.00140
F34 -0.00169 -0.00362 0.00082
F35 -0.00331 -0.00116 0.00147
F36 0.00074 -0.00319 -0.00347
Na1 0.00124 -0.00554 -0.00055
Na2 -0.00118 0.01561 0.00739
Na3 0.00689 0.00017 -0.00710
Na4 0.00028 -0.00533 -0.00201
Si1 0.00358 0.00184 -0.01179
Mn1 -0.16111 -0.01070 -0.60882
Se1 -0.00294 0.02098 0.00169
Pt1 0.00105 -0.00072 0.01596
Pt2 0.00123 0.00818 0.00203
Pb1 -0.03309 -0.01355 0.02128
Pb2 -0.00612 -0.00545 -0.01142
Pb3 0.00571 -0.00584 0.00641
Pb4 -0.00982 -0.00580 0.04415

Mn1 moved by -0.00423 -0.00020 -0.01439
C1 -0.00055 -0.00274 -0.00340
F1 0.00047 0.00185 0.01128
F2 0.00038 -0.00075 -0.00089
F3 -0.00011 0.00043 0.00143
F4 -0.00181 -0.00254 -0.00166
F5 0.00227 0.00022 0.00166
F6 -0.00751 0.00218 -0.04874
F7 -0.00235 0.00062 0.00090
F8 -0.00511 0.00196 -0.04326
F9 0.00480 0.00481 -0.00254
F10 0.00225 0.00675 0.00060
F11 -0.00818 0.00313 -0.00007
F12 -0.00046 0.00247 0.00310
F13 -0.00391 0.00474 -0.00590
F14 -0.00675 0.00628 0.00861
F15 0.00145 -0.00380 0.00445
F16 -0.00413 -0.00566 0.00206
F17 0.00269 -0.00184 -0.00126
F18 0.00043 -0.00330 0.00122
F19 -0.00054 0.00255 0.00567
F20 -0.00227 -0.00051 -0.00272
F21 -0.01815 0.01859 -0.04334
F22 -0.00074 -0.00129 -0.00038
F23 0.00054 -0.00324 0.00578
F24 -0.07812 -0.02198 -0.19896
F25 0.00012 -0.00376 0.00634
F26 0.00430 -0.00112 0.00335
F27 0.00010 0.00080 -0.00324
F28 -0.00111 -0.00302 -0.00099
F29 -0.01709 0.01409 -0.04494
F30 0.00117 0.00264 -0.00123
F31 -0.06782 -0.02066 -0.20222
F32 -0.00017 -0.00125 0.00291
F33 -0.00007 0.00142 -0.00365
F34 0.00576 0.00489 0.00102
F35 0.00439 0.00458 0.00175
F36 0.00095 0.00227 0.00427
Na1 -0.00198 0.00287 0.00276
Na2 0.00272 -0.01281 -0.00960
Na3 -0.00513 -0.00181 0.00761
Na4 0.00071 0.00302 0.00325
Si1 0.00051 0.00606 0.00736
Mn1 0.16595 0.00494 0.61260
Se1 -0.00505 -0.02819 0.00166
Pt1 -0.00420 0.00236 -0.01479
Pt2 -0.00055 -0.00856 0.00087
Pb1 0.02628 0.01099 -0.02484
Pb2 0.00551 0.00457 0.01508
Pb3 -0.00331 0.00019 -0.01088
Pb4 0.01339 0.00678 -0.04811

Se1 moved by 0.01500 0.00001 0.00001
C1 0.03037 -0.00667 -0.00103
F1 0.00051 -0.00019 0.00136
F2 -0.00586 0.00020 0.00305
F3 0.00370 0.00011 -0.00151
F4 -0.00088 0.00129 0.00276
F5 -0.00406 0.00037 -0.00161
F6 0.00269 -0.00033 -0.00130
F7 -0.01196 0.00338 0.00022
F8 -0.00143 -0.00927 -0.00115
F9 0.00396 -0.00051 0.00460
F10 0.18093 0.05122 -0.04165
F11 -0.00139 0.00055 -0.00058
F12 0.08615 -0.05547 -0.05545
F13 0.06955 -0.02986 0.01474
F14 0.00606 0.00326 0.00444
F15 -0.00083 0.00210 -0.00299
F16 -0.00196 -0.00505 0.00076
F17 -0.00287 -0.00031 -0.00208
F18 -0.00203 -0.00205 -0.00157
F19 0.00139 -0.00089 0.00268
F20 -0.00306 0.00039 0.00562
F21 0.00401 -0.00629 -0.00420
F22 -0.00187 -0.00231 0.00171
F23 0.00065 0.00144 0.00108
F24 0.00643 -0.00136 0.00156
F25 0.00113 -0.00074 -0.00132
F26 -0.00311 0.00466 -0.00285
F27 -0.00701 0.00151 0.00371
F28 -0.00173 -0.00503 -0.00255
F29 -0.00233 -0.00557 -0.00008
F30 -0.00537 0.00286 0.00105
F31 -0.00026 -0.00167 -0.00314
F32 -0.00527 -0.00037 0.00144
F33 0.00169 0.00234 -0.00175
F34 0.05939 0.01156 0.03497
F35 0.00056 0.00147 0.00156
F36 0.05123 0.00057 0.01314
Na1 0.00605 -0.00915 0.00232
Na2 0.00110 0.00185 -0.00161
Na3 0.00427 -0.00081 0.00082
Na4 -0.00393 -0.00084 0.00820
Si1 0.01655 0.00223 -0.01072
Mn1 -0.00513 0.01408 0.00518
Se1 -0.43308 -0.01297 0.04617
Pt1 -0.00024 -0.00207 0.00176
Pt2 -0.00268 0.00024 0.00198
Pb1 -0.00162 -0.00191 -0.00288
Pb2 -0.00538 0.04006 -0.02366
Pb3 -0.01157 0.00357 0.00757
Pb4 -0.01147 0.01061 -0.00876

Se1 moved by -0.01500 -0.00001 -0.00001
C1 -0.03141 -0.00233 0.00621
F1 0.00023 -0.00169 0.00171
F2 0.00670 0.00144 -0.00047
F3 -0.00256 -0.00223 -0.00024
F4 0.00027 -0.00149 -0.00054
F5 0.00689 0.00050 0.00121
F6 -0.00114 -0.00107 -0.00127
F7 0.00770 -0.00158 -0.00053
F8 0.00113 0.00945 0.00040
F9 0.00030 0.00111 -0.00370
F10 -0.16543 -0.04137 0.03781
F11 -0.00331 0.00139 -0.00106
F12 -0.08594 0.05355 0.05349
F13 -0.07005 0.03042 -0.01535
F14 -0.00450 0.00290 -0.00220
F15 -0.00196 0.00296 0.00223
F16 0.00225 0.00608 0.00307
F17 0.00622 -0.00103 0.00220
F18 -0.00282 -0.00159 -0.00119
F19 0.00143 0.00246 0.00116
F20 -0.00209 0.00067 -0.00591
F21 -0.00815 0.01173 0.00306
F22 0.00042 -0.00184 0.00080
F23 0.00037 -0.00282 0.00093
F24 -0.00483 0.00347 0.00090
F25 0.00187 0.00121 -0.00249
F26 0.00181 -0.00052 -0.00176
F27 0.00570 -0.00120 -0.00340
F28 -0.00167 -0.00549 -0.00003
F29 0.00224 0.00595 -0.00217
F30 0.00893 0.00434 -0.00793
F31 -0.00038 0.00042 -0.00073
F32 0.00473 -0.00015 0.00145
F33 -0.00253 -0.00012 -0.00052
F34 -0.06048 -0.01502 -0.03358
F35 0.00061 0.00195 0.00163
F36 -0.05024 -0.00076 -0.01395
Na1 -0.00682 0.00636 -0.00013
Na2 0.00047 0.00076 -0.00068
Na3 -0.00242 -0.00078 -0.00032
Na4 0.00492 -0.00148 -0.00692
Si1 -0.01248 0.00557 0.00661
Mn1 0.00789 -0.01896 -0.00042
Se1 0.41880 0.00609 -0.03739
Pt1 -0.00288 0.00374 -0.00068
Pt2 0.00331 -0.00065 0.00098
Pb1 -0.00491 -0.00051 -0.00074
Pb2 0.00494 -0.04071 0.02708
Pb3 0.01393 -0.00914 -0.01174
Pb4 0.01494 -0.00978 0.00513

Se1 moved by 0.00528 0.01404 0.00000
C1 0.01009 -0.02598 0.00887
F1 0.00378 -0.00456 -0.00176
F2 -0.00178 0.00253 0.00624
F3 0.00381 -0.01015 -0.00648
F4 -0.00014 0.00380 0.00448
F5 0.00049 0.00300 -0.00207
F6 0.00330 -0.00125 -0.00362
F7 -0.00705 0.00484 -0.00159
F8 -0.00450 -0.01293 -0.00090
F9 0.00449 -0.00156 0.00528
F10 0.10758 0.07078 -0.02997
F11 -0.00049 -0.00088 -0.00038
F12 -0.02203 0.12535 0.07132
F13 -0.01055 0.07028 -0.01568
F14 0.00157 0.00573 0.00943
F15 -0.00381 0.00573 -0.00008
F16 -0.00636 -0.01447 -0.00845
F17 0.00101 0.00183 0.00182
F18 -0.00074 -0.00734 -0.00380
F19 -0.00309 -0.00282 0.00245
F20 -0.00782 0.00339 0.00654
F21 0.00198 -0.00161 -0.00678
F22 -0.00251 -0.00199 0.00488
F23 0.00159 -0.00559 0.00198
F24 0.00150 -0.00780 -0.00970
F25 -0.00067 -0.00382 0.00552
F26 0.00038 -0.00336 0.00059
F27 -0.00385 0.00678 -0.00037
F28 -0.00150 -0.00701 -0.00024
F29 -0.00367 -0.01252 0.00042
F30 0.00061 0.00769 -0.00733
F31 -0.00119 -0.00300 -0.00756
F32 -0.00119 0.00896 0.00168
F33 0.00054 -0.00162 0.00335
F34 0.06681 0.07825 0.03440
F35 0.00038 -0.00054 0.00159
F36 0.01386 0.03954 -0.00156
Na1 -0.00549 0.00704 0.00006
Na2 0.00090 0.00377 -0.00132
Na3 0.00208 0.00143 0.00260
Na4 -0.00097 -0.00818 -0.00488
Si1 0.01156 -0.00900 -0.01386
Mn1 0.00315 0.02501 0.02606
Se1 -0.16505 -0.43269 -0.02212
Pt1 -0.00420 0.02052 0.00598
Pt2 -0.00136 0.00554 -0.00543
Pb1 -0.00246 -0.00230 -0.00398
Pb2 0.01456 0.05808 -0.02365
Pb3 0.00372 -0.02107 -0.00436
Pb4 0.00274 0.04441 -0.01758

Se1 moved by -0.00528 -0.01404 0.00000
C1 -0.01136 0.01723 -0.00338
F1 -0.00304 0.00271 0.00486
F2 0.00270 -0.00099 -0.00366
F3 -0.00273 0.00816 0.00478
F4 -0.00045 -0.00399 -0.00224
F5 0.00235 -0.00216 0.00161
F6 -0.00169 -0.00012 0.00100
F7 0.00292 -0.00312 0.00123
F8 0.00417 0.01319 0.00014
F9 -0.00026 0.00216 -0.00443
F10 -0.09396 -0.06331 0.02692
F11 -0.00422 0.00284 -0.00128
F12 0.02471 -0.12856 -0.07578
F13 0.01018 -0.06961 0.01509
F14 -0.00003 0.00051 -0.00722
F15 0.00100 -0.00065 -0.00071
F16 0.00668 0.01555 0.01233
F17 0.00233 -0.00318 -0.00167
F18 -0.00409 0.00368 0.00105
F19 0.00590 0.00442 0.00139
F20 0.00274 -0.00239 -0.00686
F21 -0.00612 0.00714 0.00567
F22 0.00107 -0.00219 -0.00236
F23 -0.00059 0.00422 0.00004
F24 0.00008 0.00997 0.01202
F25 0.00367 0.00426 -0.00929
F26 -0.00167 0.00760 -0.00522
F27 0.00256 -0.00652 0.00079
F28 -0.00191 -0.00354 -0.00234
F29 0.00363 0.01291 -0.00271
F30 0.00306 -0.00053 0.00033
F31 0.00056 0.00176 0.00360
F32 0.00064 -0.00957 0.00113
F33 -0.00140 0.00385 -0.00565
F34 -0.07015 -0.08314 -0.03329
F35 0.00079 0.00396 0.00159
F36 -0.01245 -0.04032 0.00182
Na1 0.00474 -0.00969 0.00211
Na2 0.00067 -0.00113 -0.00095
Na3 -0.00025 -0.00311 -0.00213
Na4 0.00199 0.00586 0.00615
Si1 -0.00759 0.01698 0.00963
Mn1 -0.00033 -0.02984 -0.02091
Se1 0.15185 0.43121 0.03150
Pt1 0.00112 -0.01900 -0.00497
Pt2 0.00203 -0.00594 0.00841
Pb1 -0.00411 -0.00023 0.00047
Pb2 -0.01524 -0.05913 0.02742
Pb3 -0.00134 0.01557 0.00031
Pb4 0.00084 -0.04353 0.01368

Se1 moved by 0.00423 0.00020 0.01439
C1 0.00739 0.00169 -0.00443
F1 -0.00134 0.00145 0.00210
F2 -0.00265 0.00042 -0.00004
F3 -0.00042 0.00166 0.00641
F4 0.00095 -0.00287 -0.00648
F5 0.00137 -0.00041 -0.00045
F6 0.00378 -0.00119 -0.00541
F7 -0.00557 0.00063 0.00161
F8 -0.00222 -0.00245 0.00029
F9 0.00119 0.00088 -0.00034
F10 0.00034 -0.01241 0.05164
F11 -0.00337 0.00237 -0.00264
F12 -0.03322 0.08602 0.14075
F13 0.02890 -0.01023 0.03025
F14 0.00881 0.00907 -0.00352
F15 -0.00855 0.00405 -0.00815
F16 0.00351 0.00692 0.01375
F17 -0.00093 -0.00190 -0.01326
F18 -0.00257 -0.00097 0.00065
F19 0.00352 0.00088 0.00187
F20 0.00853 0.00187 -0.00446
F21 0.00321 -0.01739 -0.00250
F22 0.00197 -0.00137 -0.00650
F23 0.00120 -0.00415 0.00019
F24 0.00333 -0.00166 0.00937
F25 0.00290 0.00123 -0.00815
F26 -0.00236 0.00359 0.00103
F27 -0.00012 -0.00119 -0.00038
F28 -0.00323 -0.00590 -0.00586
F29 0.00111 -0.00457 -0.00103
F30 0.00096 0.00108 0.00211
F31 0.00035 -0.00167 -0.00710
F32 -0.00340 -0.00255 0.00146
F33 0.00147 0.00473 -0.00698
F34 0.04592 0.02523 0.04978
F35 0.00027 0.00201 -0.00027
F36 0.04841 -0.02135 0.11672
Na1 0.00714 -0.01217 -0.00591
Na2 0.00052 0.00212 0.00241
Na3 0.00196 0.00015 -0.00125
Na4 0.00096 0.00007 0.02557
Si1 -0.00460 0.00751 0.01417
Mn1 -0.00573 0.02534 0.00468
Se1 -0.08401 -0.05202 -0.42716
Pt1 0.00002 0.00019 -0.00651
Pt2 -0.00014 -0.00174 0.01290
Pb1 -0.00543 -0.00533 0.01040
Pb2 -0.01082 -0.00755 -0.01514
Pb3 0.00039 0.00599 0.05422
Pb4 -0.00969 -0.02389 -0.01043

Se1 moved by -0.00423 -0.00020 -0.01439
C1 -0.00868 -0.01063 0.01016
F1 0.00210 -0.00336 0.00093
F2 0.00352 0.00120 0.00273
F3 0.00155 -0.00380 -0.00820
F4 -0.00158 0.00267 0.00877
F5 0.00143 0.00127 -0.00006
F6 -0.00220 -0.00023 0.00285
F7 0.00144 0.00113 -0.00203
F8 0.00185 0.00259 -0.00098
F9 0.00308 -0.00029 0.00127
F10 0.00342 0.01514 -0.05198
F11 -0.00132 -0.00044 0.00099
F12 0.03709 -0.09230 -0.14601
F13 -0.02805 0.00903 -0.02923
F14 -0.00738 -0.00299 0.00574
F15 0.00587 0.00099 0.00738
F16 -0.00324 -0.00596 -0.00997
F17 0.00416 0.00059 0.01356
F18 -0.00228 -0.00271 -0.00342
F19 -0.00073 0.00068 0.00193
F20 -0.01354 -0.00080 0.00424
F21 -0.00719 0.02251 0.00159
F22 -0.00345 -0.00276 0.00909
F23 -0.00021 0.00281 0.00179
F24 -0.00177 0.00376 -0.00685
F25 0.00011 -0.00078 0.00437
F26 0.00109 0.00059 -0.00569
F27 -0.00120 0.00145 0.00089
F28 -0.00015 -0.00457 0.00330
F29 -0.00120 0.00482 -0.00119
F30 0.00272 0.00612 -0.00922
F31 -0.00097 0.00039 0.00323
F32 0.00291 0.00203 0.00133
F33 -0.00232 -0.00253 0.00474
F34 -0.04263 -0.02462 -0.04764
F35 0.00090 0.00141 0.00348
F36 -0.05136 0.02519 -0.12526
Na1 -0.00791 0.00950 0.00805
Na2 0.00105 0.00049 -0.00469
Na3 -0.00013 -0.00179 0.00169
Na4 0.00006 -0.00252 -0.02409
Si1 0.00871 0.00035 -0.01871
Mn1 0.00845 -0.02967 -0.00006
Se1 0.07569 0.05014 0.44118
Pt1 -0.00315 0.00149 0.00772
Pt2 0.00076 0.00132 -0.00998
Pb1 -0.00113 0.00294 -0.01395
Pb2 0.01043 0.00717 0.01842
Pb3 0.00203 -0.01169 -0.05910
Pb4 0.01333 0.02489 0.00692

Pt1 moved by 0.01500 0.00001 0.00001
C1 0.00386 0.00232 -0.00253
F1 0.09555 -0.04434 -0.07010
F2 -0.00042 0.00040 0.00043
F3 0.07953 -0.04223 -0.06458
F4 -0.00098 -0.00062 0.00063
F5 0.00134 -0.00057 0.00067
F6 0.00096 -0.00015 -0.00333
F7 -0.00345 0.00042 0.00066
F8 -0.00253 -0.00063 0.00123
F9 0.00054 0.00051 0.00078
F10 0.00117 0.00162 -0.00031
F11 -0.00297 0.00147 -0.00421
F12 0.00010 0.00076 -0.00004
F13 -0.00053 0.00283 -0.00114
F14 -0.00235 0.00289 0.00152
F15 0.00045 0.00222 0.00040
F16 -0.01322 0.00109 0.00298
F17 0.00173 -0.00071 -0.00026
F18 0.25127 0.10282 0.05695
F19 0.17869 0.07110 0.04218
F20 -0.00290 0.00071 -0.00020
F21 -0.00231 0.00337 -0.00072
F22 -0.00062 -0.00202 0.00070
F23 0.06023 -0.02829 0.02217
F24 -0.00040 0.00254 -0.00051
F25 -0.00340 0.00055 -0.00087
F26 0.05788 -0.02692 0.02137
F27 -0.00072 0.00045 -0.00044
F28 -0.00186 -0.00503 -0.00138
F29 -0.00133 0.00034 -0.00202
F30 -0.00007 0.00029 -0.00059
F31 0.00047 0.00017 -0.00046
F32 -0.00110 -0.00275 0.00215
F33 0.00018 0.00096 0.00019
F34 0.00185 0.00173 0.00097
F35 0.00028 0.00151 0.00143
F36 -0.00003 0.00052 -0.00066
Na1 -0.00424 0.00377 0.01049
Na2 -0.00247 0.00416 -0.00569
Na3 -0.00068 0.00035 0.00067
Na4 0.00043 -0.00134 0.00072
Si1 0.00266 0.00432 -0.00030
Mn1 0.00388 -0.00322 0.00446
Se1 -0.00267 -0.00687 0.00291
Pt1 -0.75790 -0.03405 -0.00891
Pt2 0.00509 -0.00169 0.00288
Pb1 -0.01454 0.00587 0.00994
Pb2 0.00901 -0.00464 -0.00642
Pb3 0.00231 -0.00369 -0.00220
Pb4 0.06424 -0.01208 -0.01160

Pt1 moved by -0.01500 -0.00001 -0.00001
C1 -0.00495 -0.01122 0.00810
F1 -0.09400 0.04016 0.06955
F2 0.00129 0.00120 0.00219
F3 -0.07777 0.04142 0.06471
F4 0.00037 0.00042 0.00163
F5 0.00144 0.00141 -0.00115
F6 0.00061 -0.00124 0.00075
F7 -0.00076 0.00135 -0.00104
F8 0.00223 0.00083 -0.00198
F9 0.00373 0.00008 0.00013
F10 0.00315 0.00117 -0.00023
F11 -0.00173 0.00050 0.00258
F12 0.00014 -0.00118 -0.00023
F13 -0.00097 -0.00056 -0.00094
F14 0.00381 0.00325 0.00069
F15 -0.00320 0.00283 -0.00116
F16 0.01378 -0.00011 0.00084
F17 0.00159 -0.00063 0.00048
F18 -0.23632 -0.09606 -0.05337
F19 -0.19075 -0.07896 -0.04384
F20 -0.00218 0.00033 -0.00007
F21 -0.00191 0.00208 -0.00038
F22 -0.00084 -0.00214 0.00186
F23 -0.05865 0.02679 -0.01992
F24 0.00193 -0.00044 0.00291
F25 0.00640 -0.00006 -0.00291
F26 -0.05982 0.03129 -0.02623
F27 -0.00058 -0.00017 0.00088
F28 -0.00153 -0.00549 -0.00120
F29 0.00124 0.00000 -0.00023
F30 0.00372 0.00690 -0.00644
F31 -0.00111 -0.00141 -0.00345
F32 0.00054 0.00219 0.00064
F33 -0.00103 0.00127 -0.00245
F34 0.00220 -0.00053 0.00090
F35 0.00089 0.00193 0.00177
F36 0.00173 -0.00146 0.00152
Na1 0.00353 -0.00645 -0.00832
Na2 0.00403 -0.00156 0.00339
Na3 0.00251 -0.00199 -0.00018
Na4 0.00058 -0.00098 0.00059
Si1 0.00140 0.00357 -0.00405
Mn1 -0.00108 -0.00162 0.00040
Se1 -0.00531 -0.00022 0.00030
Pt1 0.74803 0.03569 0.01088
Pt2 -0.00447 0.00126 0.00005
Pb1 0.00797 -0.00834 -0.01347
Pb2 -0.00951 0.00401 0.00995
Pb3 0.00006 -0.00189 -0.00225
Pb4 -0.06044 0.01302 0.00784

Pt1 moved by 0.00528 0.01404 0.00000
C1 0.00725 0.01535 0.00155
F1 -0.00934 0.09047 0.05431
F2 0.00093 -0.00247 -0.00017
F3 -0.00080 0.09040 0.05996
F4 -0.00312 -0.00469 -0.00086
F5 -0.00134 -0.00324 -0.00142
F6 0.00193 0.00048 -0.00293
F7 -0.00233 -0.00186 -0.00031
F8 -0.00093 0.00275 0.00045
F9 0.00024 0.00143 -0.00036
F10 -0.00215 -0.00296 0.00042
F11 -0.00258 0.00602 -0.00192
F12 0.00316 -0.00750 -0.00447
F13 0.00143 -0.00284 -0.00077
F14 -0.00449 -0.00092 0.00109
F15 0.00387 -0.00119 0.00020
F16 -0.00525 0.00821 0.00469
F17 0.00141 -0.00222 0.00066
F18 0.16888 0.13225 0.04544
F19 0.11949 0.10755 0.03544
F20 -0.00234 -0.00228 -0.00077
F21 -0.00212 0.00201 -0.00081
F22 -0.00079 -0.00549 0.00331
F23 -0.00088 0.17475 -0.09832
F24 0.00332 0.00220 0.00332
F25 -0.00029 0.00367 -0.00404
F26 -0.00441 0.17996 -0.10189
F27 -0.00077 -0.00383 0.00225
F28 -0.00069 -0.00405 -0.00042
F29 0.00036 0.00540 -0.00267
F30 -0.00074 -0.00073 -0.00008
F31 0.00015 0.00040 -0.00384
F32 -0.00212 -0.00931 0.00107
F33 -0.00014 0.00259 -0.00385
F34 0.00081 -0.00328 0.00018
F35 0.00045 0.00416 0.00172
F36 0.00434 -0.00574 0.00345
Na1 0.00298 0.00233 0.01343
Na2 0.00312 -0.00611 -0.00928
Na3 0.00232 -0.00209 -0.00798
Na4 0.00038 0.00046 0.00110
Si1 0.00274 0.01488 -0.00263
Mn1 0.00037 -0.00750 0.00222
Se1 -0.00629 0.01613 0.00199
Pt1 -0.29889 -0.77512 -0.00274
Pt2 0.00074 -0.00645 0.00344
Pb1 0.00129 0.01180 0.01886
Pb2 -0.00845 -0.00097 0.00955
Pb3 -0.00163 0.00938 -0.00430
Pb4 0.03095 -0.02194 -0.01327

Pt1 moved by -0.00528 -0.01404 0.00000
C1 -0.00827 -0.02431 0.00394
F1 0.01145 -0.09241 -0.05306
F2 -0.00006 0.00407 0.00278
F3 0.00053 -0.09154 -0.05876
F4 0.00254 0.00452 0.00315
F5 0.00411 0.00408 0.00096
F6 -0.00037 -0.00188 0.00039
F7 -0.00192 0.00365 -0.00006
F8 0.00062 -0.00255 -0.00119
F9 0.00402 -0.00083 0.00126
F10 0.00648 0.00572 -0.00097
F11 -0.00211 -0.00408 0.00027
F12 -0.00286 0.00698 0.00414
F13 -0.00292 0.00510 -0.00133
F14 0.00598 0.00700 0.00109
F15 -0.00665 0.00625 -0.00095
F16 0.00564 -0.00715 -0.00081
F17 0.00192 0.00088 -0.00044
F18 -0.16134 -0.13252 -0.04444
F19 -0.12845 -0.11111 -0.03558
F20 -0.00275 0.00333 0.00050
F21 -0.00209 0.00342 -0.00029
F22 -0.00066 0.00135 -0.00076
F23 -0.00055 -0.16777 0.09185
F24 -0.00177 -0.00012 -0.00085
F25 0.00328 -0.00319 0.00022
F26 0.00587 -0.18364 0.10588
F27 -0.00053 0.00410 -0.00181
F28 -0.00270 -0.00646 -0.00216
F29 -0.00045 -0.00505 0.00042
F30 0.00436 0.00791 -0.00694
F31 -0.00078 -0.00164 -0.00004
F32 0.00157 0.00881 0.00174
F33 -0.00071 -0.00036 0.00157
F34 0.00325 0.00448 0.00168
F35 0.00073 -0.00074 0.00148
F36 -0.00265 0.00478 -0.00259
Na1 -0.00366 -0.00505 -0.01118
Na2 -0.00156 0.00872 0.00695
Na3 -0.00048 0.00043 0.00847
Na4 0.00063 -0.00278 0.00021
Si1 0.00132 -0.00699 -0.00172
Mn1 0.00244 0.00267 0.00255
Se1 -0.00174 -0.02310 0.00130
Pt1 0.29476 0.77720 0.00283
Pt2 -0.00011 0.00602 -0.00046
Pb1 -0.00793 -0.01424 -0.02254
Pb2 0.00795 0.00026 -0.00610
Pb3 0.00402 -0.01501 -0.00017
Pb4 -0.02741 0.02303 0.00957

Pt1 moved by 0.00423 0.00020 0.01439
C1 -0.00070 -0.00210 -0.00958
F1 -0.04003 0.06261 0.15710
F2 0.00158 -0.00253 -0.00282
F3 -0.02379 0.07549 0.16349
F4 -0.00282 -0.00367 -0.00429
F5 0.00390 0.00093 0.00341
F6 0.00212 0.00096 -0.00761
F7 -0.00297 0.00092 0.00167
F8 0.00483 0.00196 -0.00379
F9 -0.00121 0.00210 -0.00478
F10 0.00143 0.00100 0.00108
F11 -0.01020 0.00160 -0.00764
F12 -0.00042 -0.00036 0.00333
F13 0.00059 -0.00337 -0.00052
F14 -0.00177 0.00439 0.00415
F15 -0.00069 0.00009 -0.00155
F16 0.00046 0.00545 0.00711
F17 0.00206 -0.00093 -0.00346
F18 0.11609 0.05714 0.08940
F19 0.08585 0.04368 0.08071
F20 -0.00182 -0.00159 -0.00365
F21 -0.00217 0.00378 -0.00212
F22 -0.00034 0.00029 -0.00373
F23 0.03240 -0.10635 0.14360
F24 -0.00347 0.00200 -0.00150
F25 0.00153 -0.00002 -0.00447
F26 0.03658 -0.12231 0.15791
F27 -0.00054 0.00217 -0.00364
F28 -0.00259 -0.00525 -0.00291
F29 0.00078 0.00383 -0.00488
F30 0.00024 0.00081 0.00135
F31 -0.00052 -0.00179 -0.01098
F32 -0.00017 -0.00081 0.00325
F33 0.00084 0.00078 -0.01144
F34 0.00098 -0.00169 0.00194
F35 -0.00005 0.00148 -0.00080
F36 0.00080 -0.00108 0.00587
Na1 0.00702 0.00874 0.01263
Na2 -0.00433 -0.00300 0.01662
Na3 -0.00061 -0.00546 0.01314
Na4 0.00069 -0.00071 0.00379
Si1 0.00098 0.00469 0.01316
Mn1 0.00001 -0.00670 0.01902
Se1 -0.00249 0.00098 -0.00556
Pt1 -0.22377 -0.01931 -0.82486
Pt2 0.00794 -0.00319 0.01669
Pb1 0.00686 0.01697 0.01753
Pb2 -0.01776 0.00698 0.01860
Pb3 0.00213 -0.00670 -0.00243
Pb4 0.02648 -0.01268 -0.02752

Pt1 moved by -0.00423 -0.00020 -0.01439
C1 -0.00039 -0.00679 0.01510
F1 0.04615 -0.07014 -0.16066
F2 -0.00074 0.00413 0.00544
F3 0.02015 -0.07040 -0.15590
F4 0.00223 0.00350 0.00657
F5 -0.00112 -0.00008 -0.00389
F6 -0.00058 -0.00235 0.00505
F7 -0.00125 0.00084 -0.00205
F8 -0.00513 -0.00176 0.00305
F9 0.00551 -0.00152 0.00570
F10 0.00288 0.00178 -0.00162
F11 0.00561 0.00037 0.00611
F12 0.00068 -0.00007 -0.00362
F13 -0.00208 0.00564 -0.00154
F14 0.00326 0.00173 -0.00195
F15 -0.00211 0.00497 0.00077
F16 -0.00013 -0.00442 -0.00328
F17 0.00127 -0.00041 0.00368
F18 -0.11510 -0.05785 -0.09209
F19 -0.08841 -0.04531 -0.07748
F20 -0.00327 0.00265 0.00340
F21 -0.00205 0.00167 0.00103
F22 -0.00112 -0.00445 0.00628
F23 -0.03220 0.11403 -0.14689
F24 0.00497 0.00013 0.00391
F25 0.00151 0.00050 0.00065
F26 -0.03678 0.11685 -0.15650
F27 -0.00076 -0.00189 0.00409
F28 -0.00081 -0.00528 0.00032
F29 -0.00092 -0.00350 0.00263
F30 0.00340 0.00637 -0.00836
F31 -0.00013 0.00056 0.00707
F32 -0.00039 0.00025 -0.00045
F33 -0.00166 0.00142 0.00910
F34 0.00308 0.00290 -0.00006
F35 0.00122 0.00195 0.00399
F36 0.00091 0.00013 -0.00502
Na1 -0.00771 -0.01129 -0.01039
Na2 0.00598 0.00569 -0.01904
Na3 0.00241 0.00372 -0.01259
Na4 0.00032 -0.00161 -0.00249
Si1 0.00309 0.00319 -0.01754
Mn1 0.00285 0.00182 -0.01418
Se1 -0.00550 -0.00806 0.00876
Pt1 0.21902 0.02027 0.82313
Pt2 -0.00743 0.00281 -0.01371
Pb1 -0.01339 -0.01959 -0.02114
Pb2 0.01735 -0.00763 -0.01519
Pb3 0.00026 0.00108 -0.00199
Pb4 -0.02294 0.01365 0.02377

Pt2 moved by 0.01500 0.00001 0.00001
C1 -0.00089 -0.00841 0.00194
F1 -0.00332 -0.00141 0.00005
F2 -0.00195 0.00061 0.00170
F3 0.00295 -0.00219 -0.00089
F4 0.00176 0.00156 0.00401
F5 0.00165 0.00139 0.00021
F6 -0.00387 0.00228 0.00276
F7 -0.00228 0.00184 0.00000
F8 -0.00439 -0.00257 -0.00168
F9 0.25906 -0.06337 0.04362
F10 0.00273 0.00112 -0.00045
F11 0.25172 -0.04845 0.05147
F12 0.00058 -0.00060 -0.00089
F13 0.00056 0.00059 -0.00042
F14 0.00385 0.00099 0.00043
F15 -0.00578 0.00331 -0.00080
F16 -0.00233 -0.00282 -0.00160
F17 0.00028 -0.00059 0.00043
F18 -0.00424 -0.00213 -0.00138
F19 0.00241 0.00046 -0.00166
F20 -0.00529 0.00369 -0.00085
F21 -0.00283 0.00278 -0.00008
F22 -0.00661 -0.00090 0.00221
F23 -0.00303 -0.00080 -0.00337
F24 -0.00018 0.00095 0.00317
F25 0.07253 -0.00369 -0.05772
F26 -0.00096 0.00342 -0.00334
F27 -0.00124 0.00054 0.00030
F28 0.06583 0.04616 0.00835
F29 -0.00568 0.00057 0.00112
F30 0.00196 0.00404 -0.00367
F31 -0.00789 -0.00295 -0.00148
F32 -0.00021 0.00175 0.00093
F33 0.06695 0.00240 -0.05355
F34 0.00359 0.00455 -0.00073
F35 0.07177 0.05673 0.01015
F36 0.00069 -0.00120 -0.00010
Na1 0.00151 -0.00002 -0.00269
Na2 0.02891 0.00467 -0.00458
Na3 -0.00254 -0.00218 0.00165
Na4 -0.00288 -0.00248 -0.00070
Si1 0.00930 0.00092 -0.00372
Mn1 0.01603 -0.00172 -0.00099
Se1 -0.00698 -0.00423 0.00202
Pt1 0.00322 -0.00055 0.00721
Pt2 -0.80174 0.02812 -0.01427
Pb1 -0.00218 -0.03007 0.00199
Pb2 0.00265 -0.00135 0.02508
Pb3 0.00480 0.00088 -0.00010
Pb4 0.00200 0.00862 -0.00906

Pt2 moved by -0.01500 -0.00001 -0.00001
C1 -0.00019 -0.00046 0.00358
F1 0.00412 -0.00047 0.00303
F2 0.00282 0.00097 0.00092
F3 -0.00183 0.00009 -0.00089
F4 -0.00238 -0.00177 -0.00177
F5 0.00114 -0.00054 -0.00068
F6 0.00542 -0.00364 -0.00534
F7 -0.00194 -0.00008 -0.00038
F8 0.00407 0.00277 0.00098
F9 -0.27789 0.07236 -0.04964
F10 0.00159 0.00165 -0.00009
F11 -0.23510 0.04265 -0.04646
F12 -0.00033 0.00018 0.00062
F13 -0.00206 0.00168 -0.00165
F14 -0.00239 0.00517 0.00180
F15 0.00306 0.00175 0.00005
F16 0.00260 0.00383 0.00542
F17 0.00304 -0.00076 -0.00022
F18 -0.00062 -0.00153 -0.00139
F19 0.00038 0.00113 0.00550
F20 0.00020 -0.00263 0.00057
F21 -0.00139 0.00269 -0.00101
F22 0.00508 -0.00326 0.00037
F23 0.00401 -0.00052 0.00535
F24 0.00174 0.00115 -0.00070
F25 -0.06940 0.00406 0.05577
F26 -0.00033 0.00079 -0.00132
F27 -0.00005 -0.00026 0.00014
F28 -0.06956 -0.05562 -0.01074
F29 0.00552 -0.00020 -0.00334
F30 0.00168 0.00313 -0.00335
F31 0.00737 0.00172 -0.00241
F32 -0.00035 -0.00233 0.00187
F33 -0.06859 -0.00014 0.05058
F34 0.00046 -0.00333 0.00260
F35 -0.06965 -0.05363 -0.00696
F36 0.00101 0.00025 0.00095
Na1 -0.00227 -0.00267 0.00482
Na2 -0.02740 -0.00207 0.00226
Na3 0.00437 0.00055 -0.00118
Na4 0.00390 0.00017 0.00199
Si1 -0.00520 0.00700 -0.00062
Mn1 -0.01321 -0.00318 0.00576
Se1 -0.00100 -0.00285 0.00117
Pt1 -0.00633 0.00214 -0.00607
Pt2 0.80422 -0.03009 0.01609
Pb1 -0.00429 0.02773 -0.00551
Pb2 -0.00317 0.00072 -0.02149
Pb3 -0.00245 -0.00647 -0.00436
Pb4 0.00155 -0.00760 0.00538

Pt2 moved by 0.00528 0.01404 0.00000
C1 -0.00459 -0.00002 0.00708
F1 -0.00056 0.00040 0.00383
F2 -0.00108 0.00040 0.00285
F3 0.00047 -0.00015 0.00078
F4 -0.00112 -0.00644 0.00056
F5 0.00185 -0.00032 -0.00099
F6 0.00633 -0.00096 -0.00292
F7 0.00045 -0.00063 -0.00175
F8 -0.00325 0.00196 -0.00390
F9 0.03582 0.04806 0.00354
F10 0.00116 0.00019 -0.00009
F11 0.03333 0.05191 0.00252
F12 0.00036 -0.00087 -0.00068
F13 0.00098 -0.00134 0.00252
F14 -0.00294 -0.00797 0.00434
F15 0.00217 -0.00624 -0.00151
F16 0.00077 0.00235 0.00372
F17 -0.00351 -0.00546 0.00158
F18 -0.00249 -0.00095 -0.00091
F19 0.00261 0.00154 0.00294
F20 0.00013 -0.00044 0.00114
F21 -0.00224 -0.00090 -0.00075
F22 -0.00448 -0.00455 0.00263
F23 -0.00123 0.00262 -0.00138
F24 0.00006 0.00044 -0.00204
F25 0.02742 0.05085 -0.02818
F26 -0.00062 0.00354 -0.00403
F27 -0.00080 -0.00459 0.00107
F28 0.07026 0.26978 0.02988
F29 -0.00105 0.00428 -0.00111
F30 0.00272 0.00359 -0.00497
F31 -0.00492 -0.00102 -0.00454
F32 0.00003 -0.00262 0.00112
F33 0.02584 0.05836 -0.02780
F34 0.00190 0.00101 0.00023
F35 0.07256 0.27699 0.03242
F36 0.00100 -0.00169 -0.00009
Na1 0.00072 -0.00277 -0.00249
Na2 0.00798 -0.00412 -0.00076
Na3 -0.00182 0.00236 0.01399
Na4 -0.00260 0.01331 -0.00668
Si1 0.00691 0.01648 -0.00508
Mn1 0.00435 -0.00360 0.01004
Se1 -0.00463 0.00181 0.00004
Pt1 -0.00125 -0.00539 0.00045
Pt2 -0.25546 -0.77334 -0.01215
Pb1 -0.02326 0.01068 -0.01135
Pb2 -0.00171 -0.00823 0.00122
Pb3 0.01422 0.01983 0.00556
Pb4 0.00320 0.00213 -0.00989

Pt2 moved by -0.00528 -0.01404 0.00000
C1 0.00350 -0.00886 -0.00157
F1 0.00134 -0.00228 -0.00074
F2 0.00196 0.00117 -0.00024
F3 0.00064 -0.00194 -0.00255
F4 0.00055 0.00621 0.00170
F5 0.00095 0.00118 0.00052
F6 -0.00478 -0.00042 0.00035
F7 -0.00466 0.00238 0.00137
F8 0.00297 -0.00173 0.00318
F9 -0.03078 -0.04746 -0.00246
F10 0.00315 0.00260 -0.00045
F11 -0.03866 -0.05001 -0.00431
F12 -0.00011 0.00046 0.00043
F13 -0.00247 0.00358 -0.00457
F14 0.00448 0.01423 -0.00208
F15 -0.00499 0.01138 0.00076
F16 -0.00048 -0.00134 0.00012
F17 0.00687 0.00411 -0.00139
F18 -0.00237 -0.00272 -0.00185
F19 0.00019 0.00003 0.00091
F20 -0.00519 0.00145 -0.00141
F21 -0.00198 0.00635 -0.00036
F22 0.00301 0.00036 -0.00007
F23 0.00223 -0.00396 0.00337
F24 0.00150 0.00166 0.00444
F25 -0.02426 -0.05008 0.02413
F26 -0.00067 0.00067 -0.00063
F27 -0.00049 0.00485 -0.00065
F28 -0.06753 -0.25449 -0.02861
F29 0.00097 -0.00391 -0.00115
F30 0.00092 0.00359 -0.00205
F31 0.00436 -0.00019 0.00067
F32 -0.00059 0.00206 0.00168
F33 -0.02693 -0.05660 0.02577
F34 0.00215 0.00018 0.00165
F35 -0.07592 -0.30060 -0.03341
F36 0.00069 0.00076 0.00098
Na1 -0.00145 0.00006 0.00461
Na2 -0.00640 0.00674 -0.00151
Na3 0.00364 -0.00408 -0.01353
Na4 0.00365 -0.01555 0.00803
Si1 -0.00291 -0.00847 0.00078
Mn1 -0.00156 -0.00129 -0.00524
Se1 -0.00335 -0.00887 0.00312
Pt1 -0.00186 0.00699 0.00067
Pt2 0.25441 0.77433 0.01549
Pb1 0.01669 -0.01319 0.00775
Pb2 0.00120 0.00755 0.00228
Pb3 -0.01197 -0.02556 -0.01015
Pb4 0.00036 -0.00108 0.00625

Pt2 moved by 0.00423 0.00020 0.01439
C1 -0.00606 -0.00067 0.00912
F1 0.00270 -0.00169 -0.00145
F2 -0.00012 0.00374 0.00302
F3 0.00150 -0.00374 -0.00971
F4 0.00117 0.00143 0.00477
F5 0.00212 -0.00015 -0.00097
F6 0.00291 -0.00284 0.00295
F7 0.00061 -0.00127 -0.00193
F8 -0.00647 -0.00293 -0.00211
F9 0.12692 -0.03390 0.08131
F10 0.00369 0.00357 -0.00239
F11 0.11873 -0.02535 0.07561
F12 0.00064 -0.00044 -0.00252
F13 -0.00314 0.00707 -0.00590
F14 0.00181 0.00526 0.00327
F15 -0.00376 0.00276 0.00038
F16 -0.00391 -0.00677 -0.01134
F17 -0.00034 -0.00060 0.00300
F18 -0.00231 -0.00330 -0.00505
F19 -0.00321 0.00198 -0.00192
F20 -0.00410 0.00293 0.00078
F21 -0.00205 0.00069 -0.00040
F22 -0.00380 -0.00087 0.00434
F23 -0.00259 0.00108 -0.00306
F24 0.00099 0.00066 -0.00689
F25 -0.04345 0.00773 0.23855
F26 -0.00063 0.00385 -0.00731
F27 -0.00108 0.00000 0.00083
F28 0.02661 0.03805 0.05963
F29 0.00211 -0.00397 -0.00008
F30 0.00315 0.00407 -0.00626
F31 -0.00497 -0.00142 0.00145
F32 0.00024 -0.00149 0.00044
F33 -0.02402 0.00012 0.21454
F34 0.00344 0.00488 -0.00214
F35 0.02843 0.04881 0.06609
F36 0.00017 0.00269 -0.00397
Na1 -0.00577 -0.00572 0.01094
Na2 0.00893 0.00366 -0.00836
Na3 0.00100 0.01194 0.00768
Na4 -0.00097 -0.00483 -0.00327
Si1 0.00555 -0.00072 -0.00909
Mn1 0.00632 0.00606 0.00177
Se1 -0.00433 -0.01089 0.01309
Pt1 0.00116 0.00183 0.01721
Pt2 -0.23835 -0.01173 -0.76987
Pb1 -0.00073 -0.01811 -0.00915
Pb2 0.01559 -0.00586 0.02997
Pb3 0.00370 -0.00008 -0.00404
Pb4 -0.00407 -0.01527 0.02842

Pt2 moved by -0.00423 -0.00020 -0.01439
C1 0.00493 -0.00821 -0.00359
F1 -0.00195 -0.00021 0.00454
F2 0.00102 -0.00216 -0.00041
F3 -0.00041 0.00165 0.00791
F4 -0.00178 -0.00164 -0.00251
F5 0.00068 0.00100 0.00051
F6 -0.00137 0.00145 -0.00553
F7 -0.00480 0.00302 0.00154
F8 0.00624 0.00316 0.00141
F9 -0.12884 0.03662 -0.08044
F10 0.00061 -0.00082 0.00185
F11 -0.11725 0.02526 -0.07703
F12 -0.00039 0.00002 0.00224
F13 0.00163 -0.00481 0.00384
F14 -0.00033 0.00090 -0.00110
F15 0.00101 0.00231 -0.00113
F16 0.00426 0.00788 0.01529
F17 0.00366 -0.00075 -0.00279
F18 -0.00257 -0.00036 0.00229
F19 0.00598 -0.00037 0.00566
F20 -0.00098 -0.00189 -0.00106
F21 -0.00216 0.00475 -0.00070
F22 0.00232 -0.00327 -0.00178
F23 0.00352 -0.00241 0.00502
F24 0.00057 0.00144 0.00939
F25 0.03902 -0.00795 -0.22422
F26 -0.00067 0.00036 0.00265
F27 -0.00022 0.00028 -0.00040
F28 -0.02993 -0.04812 -0.06263
F29 -0.00218 0.00433 -0.00219
F30 0.00050 0.00311 -0.00077
F31 0.00435 0.00017 -0.00533
F32 -0.00079 0.00092 0.00236
F33 0.02853 0.00274 -0.23651
F34 0.00058 -0.00374 0.00404
F35 -0.02709 -0.04561 -0.06225
F36 0.00152 -0.00367 0.00482
Na1 0.00499 0.00298 -0.00878
Na2 -0.00732 -0.00106 0.00606
Na3 0.00086 -0.01363 -0.00730
Na4 0.00197 0.00253 0.00458
Si1 -0.00148 0.00861 0.00477
Mn1 -0.00359 -0.01092 0.00300
Se1 -0.00360 0.00389 -0.00991
Pt1 -0.00418 -0.00023 -0.01603
Pt2 0.24081 0.01091 0.77432
Pb1 -0.00574 0.01567 0.00555
Pb2 -0.01616 0.00519 -0.02662
Pb3 -0.00134 -0.00549 -0.00043
Pb4 0.00755 0.01639 -0.03222

Pb1 moved by 0.01500 0.00001 0.00001
C1 -0.00715 -0.01164 0.00209
F1 0.00567 -0.00568 -0.00590
F2 0.00028 -0.00094 -0.00004
F3 0.00316 -0.00462 -0.00687
F4 0.00734 0.00270 0.00159
F5 0.00419 0.00090 0.00153
F6 0.00974 -0.00050 0.00099
F7 -0.00143 0.00203 -0.00053
F8 -0.00271 -0.00084 0.00097
F9 -0.00045 0.00029 -0.00015
F10 0.00089 0.00060 0.00149
F11 0.00379 -0.00030 -0.00049
F12 -0.00016 -0.00030 0.00015
F13 -0.00088 0.00126 -0.00095
F14 0.00299 -0.00140 -0.00008
F15 -0.00494 0.00618 -0.00546
F16 0.00101 0.00221 0.00365
F17 -0.00476 -0.00128 -0.00061
F18 -0.00257 -0.00038 -0.00111
F19 0.00749 0.00211 0.00275
F20 0.00163 -0.00241 -0.00316
F21 -0.00257 0.00328 0.00314
F22 -0.00205 -0.00718 0.00184
F23 0.00136 -0.00214 0.00170
F24 0.00239 0.00150 0.00903
F25 -0.00003 0.00116 -0.00085
F26 -0.00036 0.00188 -0.00326
F27 -0.00133 0.00003 -0.00439
F28 -0.00090 0.00179 -0.00073
F29 0.00082 -0.00303 0.00032
F30 0.00271 0.00492 -0.00403
F31 0.00139 -0.00268 0.01401
F32 0.00154 0.00296 0.00203
F33 0.00003 0.00167 -0.00353
F34 0.00200 0.00029 0.00084
F35 -0.00368 0.01293 -0.00256
F36 -0.00141 -0.00071 0.00193
Na1 -0.00044 -0.00081 0.00181
Na2 0.00095 0.00867 -0.00244
Na3 0.00103 -0.00180 0.00450
Na4 0.00121 -0.00716 -0.00341
Si1 0.00905 0.02159 0.01668
Mn1 -0.00561 0.00015 -0.02665
Se1 -0.00233 -0.00329 -0.00108
Pt1 -0.01294 0.00997 0.01434
Pt2 0.00159 -0.02185 0.00410
Pb1 -0.06789 -0.00888 -0.00303
Pb2 -0.00023 0.00234 0.00292
Pb3 0.04000 0.00593 0.00275
Pb4 0.01256 -0.00933 -0.01583

Pb1 moved by -0.01500 -0.00001 -0.00001
C1 0.00602 0.00287 0.00342
F1 -0.00447 0.00398 0.00910
F2 0.00059 0.00253 0.00267
F3 -0.00202 0.00251 0.00508
F4 -0.00843 -0.00359 0.00021
F5 -0.00141 -0.00006 -0.00199
F6 -0.00798 -0.00081 -0.00384
F7 -0.00275 -0.00029 0.00014
F8 0.00246 0.00106 -0.00170
F9 0.00458 0.00031 0.00102
F10 0.00341 0.00218 -0.00205
F11 -0.00869 0.00258 -0.00128
F12 0.00041 -0.00011 -0.00044
F13 -0.00062 0.00102 -0.00114
F14 -0.00326 0.00718 0.00307
F15 0.00341 -0.00198 0.00465
F16 -0.00075 -0.00121 0.00015
F17 0.00801 -0.00004 0.00085
F18 -0.00222 -0.00327 -0.00165
F19 -0.00474 -0.00042 0.00129
F20 -0.00673 0.00345 0.00289
F21 -0.00161 0.00213 -0.00421
F22 0.00057 0.00303 0.00072
F23 -0.00034 0.00081 0.00032
F24 -0.00080 0.00060 -0.00663
F25 0.00301 -0.00072 -0.00293
F26 -0.00092 0.00232 -0.00139
F27 0.00001 0.00024 0.00484
F28 -0.00251 -0.01233 -0.00186
F29 -0.00086 0.00339 -0.00258
F30 0.00092 0.00223 -0.00297
F31 -0.00163 0.00154 -0.01784
F32 -0.00209 -0.00359 0.00077
F33 -0.00090 0.00057 0.00127
F34 0.00206 0.00093 0.00103
F35 0.00469 -0.00967 0.00577
F36 0.00310 -0.00022 -0.00114
Na1 -0.00030 -0.00190 0.00036
Na2 0.00055 -0.00602 0.00014
Na3 0.00084 0.00016 -0.00405
Na4 -0.00025 0.00480 0.00466
Si1 -0.00492 -0.01372 -0.02106
Mn1 0.00794 -0.00505 0.03129
Se1 -0.00563 -0.00382 0.00436
Pt1 0.00958 -0.00839 -0.01319
Pt2 -0.00051 0.02161 -0.00107
Pb1 0.06206 0.00778 -0.00078
Pb2 -0.00030 -0.00303 0.00058
Pb3 -0.03763 -0.01184 -0.00719
Pb4 -0.00896 0.01050 0.01235

Pb1 moved by 0.00528 0.01404 0.00000
C1 -0.00802 0.00767 -0.01182
F1 0.00481 -0.00031 -0.00455
F2 0.00013 -0.00368 -0.00177
F3 0.00318 -0.00534 -0.00685
F4 0.00698 0.00562 0.00078
F5 0.00515 -0.00180 0.00537
F6 0.00360 0.00554 -0.00353
F7 0.00052 -0.00142 0.00056
F8 -0.00183 -0.00051 0.00117
F9 0.01072 -0.00408 0.00364
F10 0.00138 0.00240 0.00089
F11 0.00961 0.02337 -0.00288
F12 -0.00028 0.00002 0.00220
F13 -0.00049 -0.00048 -0.00054
F14 0.00087 0.01314 0.00311
F15 -0.00009 0.01277 0.00001
F16 0.00101 0.00032 0.00216
F17 -0.00458 -0.00385 -0.00342
F18 -0.00608 -0.00318 -0.00246
F19 0.00186 0.00391 0.00149
F20 0.00058 -0.00650 -0.00654
F21 -0.00256 0.00953 -0.00090
F22 -0.00234 -0.01331 0.00125
F23 0.00004 -0.00487 0.00022
F24 0.00182 0.00260 0.00614
F25 0.00272 -0.00018 -0.00353
F26 -0.00073 0.00385 -0.00377
F27 -0.00174 0.00193 -0.00751
F28 -0.00204 -0.01146 -0.00199
F29 -0.00091 -0.00071 0.00117
F30 0.00117 0.00078 0.00161
F31 0.00105 0.00435 0.00934
F32 0.00018 -0.00350 0.00242
F33 0.00009 0.00019 0.00026
F34 0.00213 -0.00161 0.00207
F35 0.00102 0.00567 0.00134
F36 0.00091 0.00097 0.00434
Na1 0.00053 0.00208 0.00077
Na2 0.00643 0.01344 -0.00268
Na3 0.00051 -0.00522 0.00133
Na4 -0.00294 0.00218 0.00515
Si1 0.01371 0.03289 0.02924
Mn1 0.00167 -0.01221 -0.02046
Se1 -0.00406 -0.00420 -0.00320
Pt1 0.00109 0.01455 0.02127
Pt2 -0.02652 0.01427 -0.00649
Pb1 -0.03327 -0.10166 -0.00375
Pb2 -0.00223 0.00907 0.00154
Pb3 0.01301 0.00905 -0.00730
Pb4 0.00225 -0.01183 -0.00490

Pb1 moved by -0.00528 -0.01404 0.00000
C1 0.00714 -0.01639 0.01751
F1 -0.00360 -0.00124 0.00781
F2 0.00076 0.00527 0.00440
F3 -0.00206 0.00324 0.00507
F4 -0.00873 -0.00696 0.00049
F5 -0.00246 0.00262 -0.00593
F6 -0.00194 -0.00686 0.00083
F7 -0.00476 0.00316 -0.00095
F8 0.00155 0.00074 -0.00191
F9 -0.00642 0.00466 -0.00271
F10 0.00292 0.00037 -0.00143
F11 -0.01443 -0.01950 0.00077
F12 0.00053 -0.00045 -0.00247
F13 -0.00100 0.00272 -0.00152
F14 -0.00001 -0.00709 -0.00062
F15 -0.00203 -0.00807 -0.00074
F16 -0.00070 0.00074 0.00170
F17 0.00798 0.00250 0.00362
F18 0.00124 -0.00046 -0.00031
F19 0.00090 -0.00215 0.00253
F20 -0.00570 0.00758 0.00633
F21 -0.00164 -0.00407 -0.00023
F22 0.00092 0.00916 0.00131
F23 0.00096 0.00353 0.00173
F24 -0.00024 -0.00050 -0.00372
F25 0.00029 0.00066 -0.00029
F26 -0.00056 0.00038 -0.00090
F27 0.00045 -0.00168 0.00802
F28 -0.00134 0.00096 -0.00059
F29 0.00083 0.00112 -0.00341
F30 0.00244 0.00636 -0.00864
F31 -0.00144 -0.00537 -0.01326
F32 -0.00076 0.00279 0.00042
F33 -0.00094 0.00205 -0.00253
F34 0.00190 0.00279 -0.00019
F35 0.00009 -0.00218 0.00183
F36 0.00080 -0.00193 -0.00346
Na1 -0.00128 -0.00478 0.00138
Na2 -0.00474 -0.01066 0.00036
Na3 0.00133 0.00358 -0.00084
Na4 0.00398 -0.00444 -0.00382
Si1 -0.00985 -0.02519 -0.03390
Mn1 0.00093 0.00713 0.02519
Se1 -0.00391 -0.00281 0.00637
Pt1 -0.00425 -0.01295 -0.01989
Pt2 0.02684 -0.01465 0.00935
Pb1 0.02791 0.09811 0.00124
Pb2 0.00170 -0.00978 0.00189
Pb3 -0.01101 -0.01458 0.00289
Pb4 0.00137 0.01271 0.00119

Pb1 moved by 0.00423 0.00020 0.01439
C1 -0.00269 -0.02785 0.00397
F1 0.00402 -0.00453 -0.00015
F2 -0.00024 -0.00132 -0.00096
F3 0.00368 -0.00528 -0.00888
F4 0.00741 0.00704 0.00965
F5 0.00314 0.00346 0.00116
F6 0.01662 0.00205 0.00685
F7 -0.00457 0.00468 0.00084
F8 0.00697 0.00356 -0.00447
F9 0.00086 0.00135 -0.00020
F10 0.00478 0.00248 -0.00284
F11 -0.00070 -0.00729 0.00504
F12 0.00095 -0.00082 -0.00185
F13 -0.00142 0.00222 -0.00393
F14 0.00326 0.00476 0.00959
F15 -0.00225 0.00419 0.00676
F16 -0.00083 -0.00195 -0.00333
F17 -0.00350 -0.00245 0.00139
F18 -0.00712 -0.00393 -0.00373
F19 0.00018 -0.00188 0.00296
F20 -0.00108 -0.00440 -0.00363
F21 0.00038 0.00069 -0.00347
F22 -0.00249 -0.00741 0.00357
F23 0.00100 -0.00252 0.00296
F24 0.00071 0.00099 -0.00820
F25 0.00058 -0.00057 0.00309
F26 -0.00158 0.00191 -0.00676
F27 -0.00259 -0.00177 -0.00441
F28 -0.00025 0.00050 0.00058
F29 0.00158 0.00507 -0.00344
F30 0.00344 0.00757 -0.00678
F31 -0.00003 -0.00052 0.00300
F32 0.00177 0.00941 0.00465
F33 -0.00151 0.00276 -0.00069
F34 0.00204 0.00177 -0.00115
F35 -0.00198 0.01029 0.00415
F36 -0.00128 0.00182 -0.00341
Na1 0.00045 -0.00178 0.00519
Na2 0.00033 0.00214 -0.00743
Na3 0.00413 -0.00252 0.00814
Na4 -0.00231 0.00163 -0.00031
Si1 0.01261 0.02455 0.01344
Mn1 -0.02766 -0.01383 0.02532
Se1 -0.00456 -0.00539 0.01325
Pt1 0.00662 0.02068 0.02051
Pt2 0.00393 -0.01712 -0.00609
Pb1 -0.02252 -0.00714 -0.07391
Pb2 -0.00304 -0.00130 0.01236
Pb3 0.00894 -0.00692 -0.01355
Pb4 -0.00420 0.00312 0.00516

Pb1 moved by -0.00423 -0.00020 -0.01439
C1 0.00153 0.01870 0.00137
F1 -0.00293 0.00288 0.00343
F2 0.00112 0.00291 0.00356
F3 -0.00256 0.00317 0.00712
F4 -0.00873 -0.00810 -0.00789
F5 -0.00030 -0.00259 -0.00155
F6 -0.01532 -0.00315 -0.01104
F7 0.00032 -0.00288 -0.00118
F8 -0.00733 -0.00337 0.00374
F9 0.00334 -0.00074 0.00106
F10 -0.00045 0.00031 0.00230
F11 -0.00409 0.00934 -0.00667
F12 -0.00071 0.00042 0.00162
F13 -0.00008 0.00004 0.00186
F14 -0.00196 0.00140 -0.00733
F15 -0.00027 0.00076 -0.00749
F16 0.00113 0.00300 0.00717
F17 0.00684 0.00110 -0.00122
F18 0.00224 0.00026 0.00097
F19 0.00252 0.00371 0.00128
F20 -0.00400 0.00547 0.00334
F21 -0.00465 0.00477 0.00236
F22 0.00105 0.00325 -0.00105
F23 0.00001 0.00113 -0.00090
F24 0.00082 0.00110 0.01062
F25 0.00242 0.00103 -0.00688
F26 0.00028 0.00225 0.00212
F27 0.00132 0.00211 0.00482
F28 -0.00315 -0.01106 -0.00318
F29 -0.00168 -0.00474 0.00117
F30 0.00021 -0.00037 -0.00022
F31 -0.00057 -0.00069 -0.00707
F32 -0.00224 -0.00996 -0.00162
F33 0.00067 -0.00055 -0.00163
F34 0.00200 -0.00057 0.00303
F35 0.00307 -0.00692 -0.00109
F36 0.00296 -0.00276 0.00431
Na1 -0.00120 -0.00090 -0.00303
Na2 0.00121 0.00045 0.00512
Na3 -0.00238 0.00090 -0.00772
Na4 0.00334 -0.00395 0.00170
Si1 -0.00865 -0.01679 -0.01766
Mn1 0.03098 0.00915 -0.02057
Se1 -0.00341 -0.00172 -0.01011
Pt1 -0.00963 -0.01878 -0.01929
Pt2 -0.00313 0.01679 0.00921
Pb1 0.01641 0.00455 0.07188
Pb2 0.00251 0.00064 -0.00886
Pb3 -0.00660 0.00145 0.00906
Pb4 0.00774 -0.00223 -0.00896

Pb2 moved by 0.01500 0.00001 0.00001
C1 -0.00130 -0.00770 0.00803
F1 -0.00297 0.00362 0.00842
F2 0.01066 0.00574 0.00941
F3 0.01883 -0.00155 -0.00844
F4 0.00082 0.00133 0.00241
F5 0.00077 0.00058 -0.00156
F6 -0.00134 -0.00178 0.00008
F7 -0.00167 0.00127 -0.00083
F8 0.00870 0.00191 -0.00161
F9 0.00239 0.00091 0.00012
F10 0.00095 -0.00045 0.00004
F11 -0.00515 0.00191 -0.00066
F12 0.00111 -0.00248 0.00091
F13 0.00083 -0.00887 0.00347
F14 0.00109 0.00218 0.00047
F15 -0.00155 0.00246 -0.00010
F16 0.02041 0.00829 0.03051
F17 -0.00153 0.00191 0.00400
F18 -0.00614 -0.00215 -0.00207
F19 0.00298 0.00081 0.00182
F20 0.00601 -0.00168 -0.00070
F21 -0.00083 -0.00429 -0.00082
F22 -0.00019 -0.00071 0.00683
F23 0.00031 -0.00151 0.00259
F24 -0.00013 -0.00214 -0.00101
F25 0.00329 0.00125 -0.00815
F26 -0.00172 0.00363 -0.00210
F27 0.00066 0.00497 0.00039
F28 -0.00270 -0.00618 -0.00224
F29 0.01477 -0.00838 -0.00163
F30 0.00244 0.00509 -0.00641
F31 0.00036 -0.00163 0.00139
F32 0.00005 0.00103 0.00094
F33 -0.00146 0.00189 -0.00926
F34 0.00593 -0.00240 0.00298
F35 0.00045 0.00314 0.00125
F36 0.00168 -0.00244 0.00435
Na1 0.02157 -0.00033 0.00331
Na2 -0.00001 0.00209 -0.00572
Na3 0.00227 -0.00658 0.00165
Na4 0.00180 0.00295 0.00275
Si1 -0.00643 -0.01917 -0.02216
Mn1 -0.00482 0.02828 -0.00224
Se1 -0.00940 0.01433 -0.00829
Pt1 0.00776 -0.01149 -0.02038
Pt2 0.00313 -0.00287 0.01737
Pb1 -0.00324 -0.00335 -0.00466
Pb2 -0.09618 -0.00874 -0.00804
Pb3 0.00216 -0.00259 -0.00559
Pb4 0.00456 0.01011 0.00921

Pb2 moved by -0.01500 -0.00001 -0.00001
C1 0.00029 -0.00117 -0.00258
F1 0.00370 -0.00549 -0.00534
F2 -0.01070 -0.00372 -0.00671
F3 -0.01646 -0.00105 0.00552
F4 -0.00146 -0.00150 -0.00012
F5 0.00202 0.00027 0.00110
F6 0.00287 0.00040 -0.00266
F7 -0.00258 0.00050 0.00047
F8 -0.00911 -0.00163 0.00092
F9 0.00198 -0.00035 0.00075
F10 0.00344 0.00325 -0.00061
F11 0.00050 0.00003 -0.00099
F12 -0.00080 0.00203 -0.00119
F13 -0.00212 0.01100 -0.00545
F14 0.00041 0.00396 0.00174
F15 -0.00119 0.00261 -0.00066
F16 -0.02013 -0.00784 -0.02778
F17 0.00484 -0.00328 -0.00381
F18 0.00131 -0.00147 -0.00064
F19 -0.00015 0.00076 0.00201
F20 -0.01119 0.00278 0.00046
F21 -0.00339 0.00976 -0.00027
F22 -0.00133 -0.00347 -0.00430
F23 0.00070 0.00016 -0.00057
F24 0.00167 0.00426 0.00345
F25 -0.00026 -0.00078 0.00424
F26 0.00042 0.00059 -0.00253
F27 -0.00200 -0.00472 0.00004
F28 -0.00069 -0.00433 -0.00036
F29 -0.01603 0.00824 -0.00021
F30 0.00118 0.00206 -0.00056
F31 -0.00102 0.00040 -0.00527
F32 -0.00061 -0.00160 0.00187
F33 0.00088 0.00030 0.00686
F34 -0.00164 0.00373 -0.00105
F35 0.00073 0.00030 0.00194
F36 0.00004 0.00150 -0.00348
Na1 -0.02235 -0.00233 -0.00122
Na2 0.00161 0.00053 0.00343
Na3 -0.00048 0.00487 -0.00116
Na4 -0.00084 -0.00525 -0.00142
Si1 0.01087 0.02723 0.01796
Mn1 0.00789 -0.03340 0.00703
Se1 0.00091 -0.02143 0.01137
Pt1 -0.01079 0.01298 0.02129
Pt2 -0.00270 0.00245 -0.01412
Pb1 -0.00332 0.00087 0.00108
Pb2 0.09581 0.00924 0.01319
Pb3 0.00021 -0.00300 0.00116
Pb4 -0.00095 -0.00905 -0.01281

Pb2 moved by 0.00528 0.01404 0.00000
C1 -0.00167 -0.00449 -0.00188
F1 -0.00092 -0.00084 0.00247
F2 0.00550 0.00471 0.00024
F3 0.00226 0.00359 0.00108
F4 0.00039 -0.00586 -0.00441
F5 0.00185 0.00039 0.00083
F6 -0.00759 -0.00513 0.00323
F7 -0.00181 0.00133 0.00085
F8 -0.01016 0.00890 0.00448
F9 0.00175 0.00483 -0.00430
F10 -0.00935 -0.00753 0.00469
F11 -0.00379 0.00084 0.00000
F12 -0.00409 -0.00142 0.00540
F13 -0.00210 -0.00672 0.00364
F14 -0.00015 -0.00184 -0.00014
F15 0.00033 -0.00002 0.00011
F16 0.01641 0.01716 0.03204
F17 0.00349 -0.00250 -0.00181
F18 -0.00405 -0.00121 -0.00222
F19 0.00238 -0.00054 0.00015
F20 0.00618 0.00591 -0.00063
F21 -0.00249 -0.01232 -0.00130
F22 0.00244 0.00118 -0.00392
F23 0.00029 0.00174 0.00032
F24 -0.00240 -0.00543 -0.00310
F25 0.00192 0.00133 -0.00396
F26 -0.00033 0.00188 -0.00407
F27 0.00288 -0.00676 0.00061
F28 -0.00173 -0.00137 -0.00228
F29 0.00838 0.00076 -0.00116
F30 0.00164 0.00362 -0.00194
F31 -0.00173 -0.00269 0.00361
F32 0.00001 -0.00082 0.00237
F33 -0.00132 0.00590 -0.00186
F34 -0.01696 0.00278 -0.01197
F35 0.00180 0.00355 0.00349
F36 0.00158 -0.00782 0.00982
Na1 0.00705 -0.01072 0.00084
Na2 0.00090 -0.00245 -0.00392
Na3 -0.00383 0.00491 -0.00023
Na4 0.00557 0.00449 0.00593
Si1 -0.02496 0.01929 0.01564
Mn1 0.03092 0.04281 -0.01383
Se1 0.03211 0.04742 -0.02098
Pt1 -0.00237 -0.00248 0.00164
Pt2 0.00029 -0.00863 0.00195
Pb1 -0.00075 0.00655 -0.00456
Pb2 -0.04150 -0.11452 -0.01942
Pb3 0.00065 -0.00025 -0.00492
Pb4 0.00708 0.01871 0.01336

Pb2 moved by -0.00528 -0.01404 0.00000
C1 0.00058 -0.00446 0.00737
F1 0.00170 -0.00113 0.00049
F2 -0.00459 -0.00298 0.00247
F3 -0.00114 -0.00578 -0.00296
F4 -0.00099 0.00564 0.00662
F5 0.00094 0.00047 -0.00129
F6 0.00921 0.00373 -0.00585
F7 -0.00240 0.00045 -0.00122
F8 0.00990 -0.01030 -0.00506
F9 0.00262 -0.00421 0.00537
F10 0.01360 0.01028 -0.00518
F11 -0.00082 0.00105 -0.00163
F12 0.00430 0.00102 -0.00560
F13 0.00068 0.00903 -0.00565
F14 0.00164 0.00797 0.00235
F15 -0.00307 0.00508 -0.00088
F16 -0.01680 -0.01654 -0.02995
F17 -0.00019 0.00119 0.00203
F18 -0.00078 -0.00246 -0.00054
F19 0.00039 0.00208 0.00366
F20 -0.01118 -0.00424 0.00070
F21 -0.00172 0.01772 0.00017
F22 -0.00388 -0.00527 0.00645
F23 0.00072 -0.00307 0.00168
F24 0.00400 0.00754 0.00557
F25 0.00107 -0.00089 0.00022
F26 -0.00096 0.00227 -0.00054
F27 -0.00413 0.00704 -0.00018
F28 -0.00166 -0.00911 -0.00030
F29 -0.00928 -0.00094 -0.00078
F30 0.00200 0.00357 -0.00508
F31 0.00111 0.00143 -0.00757
F32 -0.00056 0.00028 0.00044
F33 0.00058 -0.00369 -0.00033
F34 0.02082 -0.00032 0.01282
F35 -0.00064 -0.00017 -0.00031
F36 0.00014 0.00683 -0.00885
Na1 -0.00780 0.00799 0.00131
Na2 0.00071 0.00508 0.00163
Na3 0.00572 -0.00650 0.00070
Na4 -0.00450 -0.00681 -0.00451
Si1 0.02862 -0.01155 -0.01989
Mn1 -0.02864 -0.04808 0.01899
Se1 -0.03984 -0.05395 0.02375
Pt1 -0.00078 0.00432 -0.00030
Pt2 0.00015 0.00830 0.00087
Pb1 -0.00580 -0.00892 0.00106
Pb2 0.04270 0.11417 0.02448
Pb3 0.00172 -0.00538 0.00043
Pb4 -0.00352 -0.01754 -0.01714

Pb2 moved by 0.00423 0.00020 0.01439
C1 0.00402 -0.01024 0.01288
F1 -0.00004 -0.00257 -0.00381
F2 0.00851 0.00004 0.00827
F3 -0.00579 0.00113 0.00840
F4 0.00081 -0.00439 -0.00318
F5 -0.00111 0.00058 -0.00370
F6 0.00069 0.00036 -0.00162
F7 -0.00336 0.00232 -0.00152
F8 0.00328 0.00299 0.00551
F9 -0.00790 0.00241 0.00791
F10 0.00663 0.00308 -0.00116
F11 -0.01181 0.00595 -0.00503
F12 0.00220 0.00145 -0.00018
F13 0.00130 -0.00608 0.00901
F14 0.00285 -0.00080 -0.00390
F15 -0.00258 0.00223 -0.00247
F16 0.02722 0.01232 0.06418
F17 0.00277 -0.00196 -0.00090
F18 -0.00510 -0.00326 -0.00289
F19 0.00165 -0.00245 -0.00259
F20 0.00551 -0.00204 0.00257
F21 -0.00203 0.00455 0.00140
F22 0.00384 -0.00550 -0.00173
F23 0.00116 0.00002 -0.00267
F24 0.00112 0.00001 0.00907
F25 0.00362 0.00274 -0.01415
F26 -0.00049 0.00147 -0.00121
F27 0.00149 -0.00285 0.00366
F28 -0.00368 -0.00703 -0.00406
F29 0.00372 0.00559 0.00503
F30 0.00184 0.00587 -0.00739
F31 0.00173 0.00235 -0.00051
F32 -0.00062 0.00172 0.00001
F33 -0.00281 0.00261 -0.00514
F34 0.01597 -0.00390 0.01861
F35 -0.00027 0.00415 0.00034
F36 0.00164 -0.00176 0.00087
Na1 0.00528 -0.00206 -0.00813
Na2 -0.00314 -0.00073 0.00713
Na3 0.00202 -0.00316 -0.00445
Na4 0.00507 0.00454 0.00189
Si1 -0.02033 0.01854 -0.00412
Mn1 -0.00486 -0.01236 -0.01070
Se1 -0.02926 -0.01497 -0.01072
Pt1 -0.00683 0.00834 0.01396
Pt2 0.02372 -0.01012 0.02783
Pb1 -0.00209 -0.00233 0.00765
Pb2 -0.03643 -0.02200 -0.13667
Pb3 0.00137 -0.00022 0.00812
Pb4 0.00949 0.02564 0.02032

Pb2 moved by -0.00423 -0.00020 -0.01439
C1 -0.00517 0.00146 -0.00733
F1 0.00083 0.00064 0.00678
F2 -0.00767 0.00169 -0.00546
F3 0.00722 -0.00340 -0.01035
F4 -0.00142 0.00420 0.00548
F5 0.00390 0.00026 0.00322
F6 0.00081 -0.00177 -0.00091
F7 -0.00082 -0.00060 0.00113
F8 -0.00368 -0.00282 -0.00616
F9 0.01207 -0.00191 -0.00602
F10 -0.00228 -0.00028 0.00058
F11 0.00696 -0.00394 0.00335
F12 -0.00193 -0.00188 -0.00015
F13 -0.00277 0.00842 -0.01109
F14 -0.00137 0.00696 0.00612
F15 -0.00017 0.00282 0.00172
F16 -0.02983 -0.01420 -0.06614
F17 0.00053 0.00063 0.00118
F18 0.00031 -0.00039 0.00012
F19 0.00111 0.00403 0.00642
F20 -0.01056 0.00331 -0.00262
F21 -0.00219 0.00084 -0.00248
F22 -0.00525 0.00126 0.00435
F23 -0.00017 -0.00133 0.00464
F24 0.00044 0.00210 -0.00671
F25 -0.00062 -0.00225 0.01034
F26 -0.00079 0.00274 -0.00347
F27 -0.00278 0.00317 -0.00319
F28 0.00026 -0.00350 0.00147
F29 -0.00378 -0.00533 -0.00721
F30 0.00182 0.00128 0.00037
F31 -0.00234 -0.00356 -0.00329
F32 0.00006 -0.00232 0.00279
F33 0.00200 -0.00040 0.00296
F34 -0.01185 0.00600 -0.01718
F35 0.00143 -0.00068 0.00287
F36 0.00005 0.00086 -0.00011
Na1 -0.00603 -0.00060 0.01034
Na2 0.00462 0.00332 -0.00936
Na3 -0.00022 0.00151 0.00489
Na4 -0.00403 -0.00678 -0.00064
Si1 0.02427 -0.01073 -0.00060
Mn1 0.00783 0.00773 0.01535
Se1 0.02122 0.00775 0.01414
Pt1 0.00379 -0.00671 -0.01263
Pt2 -0.02255 0.00948 -0.02462
Pb1 -0.00442 -0.00017 -0.01125
Pb2 0.03818 0.02355 0.14500
Pb3 0.00101 -0.00534 -0.01256
Pb4 -0.00605 -0.02490 -0.02406

Pb3 moved by 0.01500 0.00001 0.00001
C1 0.03429 -0.00447 0.00469
F1 -0.00068 0.00054 0.00242
F2 0.00136 0.00132 0.00403
F3 0.00046 -0.00068 -0.00063
F4 -0.00333 -0.00066 0.00818
F5 -0.00864 -0.00111 -0.00743
F6 -0.00011 -0.00130 -0.00107
F7 -0.01371 0.00551 0.00216
F8 0.00009 0.00044 -0.00079
F9 0.00047 0.00063 0.00006
F10 0.00456 0.00173 -0.00272
F11 -0.00145 0.00228 -0.00102
F12 0.00395 -0.00441 -0.00422
F13 0.00007 -0.00012 -0.00235
F14 0.01325 0.01318 0.00579
F15 0.03610 -0.00975 0.01348
F16 -0.00078 -0.00148 0.00103
F17 0.01404 -0.00191 -0.00036
F18 -0.00195 -0.00258 -0.00174
F19 0.00056 0.00033 0.00229
F20 -0.00804 0.00219 0.00299
F21 -0.00252 0.00494 -0.00300
F22 0.00139 -0.00164 0.00682
F23 0.00139 0.00246 -0.00083
F24 0.00049 0.00124 -0.00076
F25 0.00096 -0.00114 -0.00073
F26 -0.00096 0.00336 -0.00318
F27 0.00068 -0.00014 0.00342
F28 -0.00222 -0.01546 -0.00358
F29 -0.00020 0.00149 -0.00134
F30 -0.00255 0.00297 -0.00200
F31 -0.00182 0.00073 -0.00359
F32 -0.00520 -0.00209 0.00169
F33 -0.00048 0.00088 -0.00183
F34 0.00396 0.00109 0.00178
F35 -0.00050 -0.00455 0.00153
F36 0.00860 -0.00432 0.00318
Na1 -0.00065 -0.00154 0.00165
Na2 0.00125 -0.00256 -0.00158
Na3 0.00069 0.00017 0.00033
Na4 0.00576 0.00184 0.01378
Si1 -0.00339 0.00003 -0.03272
Mn1 0.00366 -0.00569 0.00646
Se1 -0.01675 0.00393 0.00428
Pt1 -0.00044 -0.00259 0.00124
Pt2 0.00393 0.01240 0.00286
Pb1 0.03551 -0.00285 -0.00509
Pb2 0.00071 -0.00127 0.00165
Pb3 -0.10008 -0.00006 -0.01940
Pb4 -0.00174 0.00887 0.00415

Pb3 moved by -0.01500 -0.00001 -0.00001
C1 -0.03542 -0.00441 0.00123
F1 0.00143 -0.00245 0.00063
F2 -0.00046 0.00024 -0.00144
F3 0.00066 -0.00143 -0.00112
F4 0.00302 0.00060 -0.00595
F5 0.01143 0.00193 0.00685
F6 0.00166 -0.00010 -0.00148
F7 0.00943 -0.00379 -0.00255
F8 -0.00042 -0.00023 0.00007
F9 0.00379 -0.00003 0.00085
F10 -0.00020 0.00108 0.00217
F11 -0.00325 -0.00037 -0.00062
F12 -0.00370 0.00403 0.00410
F13 -0.00155 0.00233 0.00034
F14 -0.01091 -0.00562 -0.00323
F15 -0.04332 0.01680 -0.01586
F16 0.00108 0.00253 0.00281
F17 -0.01061 0.00055 0.00059
F18 -0.00289 -0.00107 -0.00102
F19 0.00226 0.00123 0.00153
F20 0.00297 -0.00111 -0.00322
F21 -0.00171 0.00051 0.00193
F22 -0.00264 -0.00259 -0.00442
F23 -0.00034 -0.00390 0.00289
F24 0.00107 0.00087 0.00323
F25 0.00204 0.00162 -0.00308
F26 -0.00033 0.00082 -0.00145
F27 -0.00193 0.00043 -0.00296
F28 -0.00127 0.00498 0.00097
F29 0.00012 -0.00114 -0.00092
F30 0.00623 0.00424 -0.00515
F31 0.00118 -0.00199 -0.00027
F32 0.00466 0.00150 0.00106
F33 -0.00037 0.00134 -0.00044
F34 0.00003 0.00007 0.00011
F35 0.00168 0.00797 0.00167
F36 -0.00688 0.00343 -0.00213
Na1 -0.00011 -0.00115 0.00052
Na2 0.00029 0.00519 -0.00071
Na3 0.00113 -0.00182 0.00014
Na4 -0.00473 -0.00421 -0.01268
Si1 0.00706 0.00772 0.02818
Mn1 -0.00084 0.00085 -0.00172
Se1 0.00874 -0.01102 -0.00139
Pt1 -0.00269 0.00428 -0.00015
Pt2 -0.00331 -0.01288 0.00009
Pb1 -0.04215 0.00067 0.00151
Pb2 -0.00123 0.00060 0.00180
Pb3 0.10599 -0.00891 0.01654
Pb4 0.00527 -0.00798 -0.00784

Pb3 moved by 0.00528 0.01404 0.00000
C1 0.01569 -0.01734 -0.00234
F1 0.00140 -0.00413 -0.00050
F2 0.00091 0.00082 -0.00096
F3 0.00100 -0.00204 -0.00190
F4 0.00177 0.00895 0.00656
F5 -0.00235 0.00236 -0.00140
F6 0.00059 -0.00175 0.00055
F7 -0.00941 0.00663 0.00209
F8 -0.00099 -0.00086 -0.00006
F9 0.00204 -0.00074 -0.00037
F10 0.00414 0.00397 -0.00278
F11 -0.00108 -0.00301 -0.00028
F12 -0.00147 0.00468 0.00145
F13 -0.00289 0.00475 -0.00319
F14 0.02245 0.04617 0.01026
F15 -0.01341 0.02113 -0.00313
F16 -0.00224 -0.00501 -0.00130
F17 0.00670 0.00478 -0.00686
F18 -0.00142 -0.00437 -0.00199
F19 -0.00175 -0.00197 0.00092
F20 -0.00253 0.00347 -0.00026
F21 -0.00212 0.00346 -0.00069
F22 0.00340 0.00415 -0.00487
F23 0.00301 -0.00840 0.00652
F24 0.00095 0.00113 -0.00024
F25 0.00023 -0.00300 0.00073
F26 0.00003 -0.00117 0.00023
F27 0.00079 0.00195 0.00111
F28 -0.00699 -0.02025 -0.00596
F29 0.00028 -0.00188 -0.00130
F30 -0.00071 0.00429 -0.00109
F31 -0.00082 -0.00232 -0.00009
F32 -0.00166 0.00488 0.00196
F33 -0.00073 0.00026 -0.00169
F34 0.00419 0.00360 0.00207
F35 -0.00129 -0.01099 0.00239
F36 -0.00184 0.00809 -0.00334
Na1 -0.00042 -0.00067 0.00182
Na2 -0.00139 0.00645 -0.00048
Na3 0.00101 0.00001 -0.00038
Na4 0.00474 -0.00535 0.00685
Si1 -0.00790 -0.01747 -0.00263
Mn1 0.00218 -0.00009 0.00087
Se1 -0.00255 -0.02147 0.00968
Pt1 -0.00200 0.01207 -0.00287
Pt2 0.00499 0.02555 0.00327
Pb1 0.01893 0.00675 -0.00965
Pb2 0.00026 0.00186 0.00413
Pb3 -0.03243 -0.07979 -0.01158
Pb4 0.00072 0.02211 0.01071

Pb3 moved by -0.00528 -0.01404 0.00000
C1 -0.01687 0.00858 0.00784
F1 -0.00064 0.00226 0.00358
F2 0.00000 0.00070 0.00352
F3 0.00013 -0.00007 0.00013
F4 -0.00216 -0.00900 -0.00437
F5 0.00515 -0.00150 0.00095
F6 0.00098 0.00037 -0.00313
F7 0.00520 -0.00495 -0.00245
F8 0.00068 0.00107 -0.00067
F9 0.00224 0.00132 0.00129
F10 0.00021 -0.00115 0.00220
F11 -0.00363 0.00502 -0.00138
F12 0.00171 -0.00506 -0.00173
F13 0.00140 -0.00253 0.00114
F14 -0.01809 -0.03606 -0.00684
F15 0.01042 -0.01605 0.00238
F16 0.00251 0.00600 0.00508
F17 -0.00323 -0.00624 0.00698
F18 -0.00342 0.00070 -0.00078
F19 0.00454 0.00356 0.00293
F20 -0.00254 -0.00244 -0.00002
F21 -0.00211 0.00205 -0.00044
F22 -0.00483 -0.00841 0.00744
F23 -0.00204 0.00709 -0.00456
F24 0.00061 0.00098 0.00264
F25 0.00278 0.00347 -0.00452
F26 -0.00133 0.00541 -0.00491
F27 -0.00204 -0.00164 -0.00070
F28 0.00357 0.00971 0.00337
F29 -0.00037 0.00225 -0.00095
F30 0.00436 0.00287 -0.00593
F31 0.00019 0.00111 -0.00380
F32 0.00109 -0.00548 0.00085
F33 -0.00012 0.00197 -0.00055
F34 -0.00017 -0.00243 -0.00019
F35 0.00243 0.01441 0.00084
F36 0.00357 -0.00898 0.00440
Na1 -0.00032 -0.00200 0.00034
Na2 0.00299 -0.00383 -0.00184
Na3 0.00082 -0.00169 0.00084
Na4 -0.00366 0.00315 -0.00549
Si1 0.01159 0.02546 -0.00154
Mn1 0.00065 -0.00486 0.00395
Se1 -0.00549 0.01438 -0.00663
Pt1 -0.00110 -0.01054 0.00408
Pt2 -0.00441 -0.02615 -0.00038
Pb1 -0.02503 -0.00938 0.00597
Pb2 -0.00080 -0.00247 -0.00063
Pb3 0.03176 0.07024 0.00586
Pb4 0.00280 -0.02101 -0.01419

Pb3 moved by 0.00423 0.00020 0.01439
C1 0.00519 -0.00367 0.00363
F1 0.00118 -0.00013 0.00371
F2 0.00371 -0.00547 -0.00685
F3 0.00110 -0.00021 -0.00221
F4 0.00719 0.00418 0.00846
F5 -0.00073 -0.00013 -0.00117
F6 0.00206 -0.00013 -0.00168
F7 -0.00416 0.00082 0.00070
F8 0.00024 0.00128 -0.00198
F9 0.00169 -0.00014 -0.00082
F10 -0.00024 -0.00224 -0.00417
F11 -0.00141 0.00104 -0.00013
F12 0.00533 -0.00750 -0.00534
F13 -0.00693 0.00965 -0.01390
F14 0.00154 0.00547 0.01265
F15 0.02053 -0.00383 0.02010
F16 -0.00150 -0.00202 -0.00233
F17 0.01799 -0.00656 0.00925
F18 -0.00174 -0.00210 -0.00184
F19 0.00005 0.00099 0.00370
F20 0.00081 -0.00115 -0.00433
F21 -0.00433 0.00495 -0.00546
F22 0.00430 -0.00602 0.00510
F23 0.00012 0.00253 0.00228
F24 -0.00017 -0.00050 -0.00441
F25 0.00039 -0.00135 0.00279
F26 -0.00031 0.00210 -0.00394
F27 0.00465 0.00380 -0.00727
F28 -0.00397 -0.01464 -0.00026
F29 0.00068 0.00059 -0.00258
F30 0.00103 0.00374 -0.00405
F31 -0.00211 0.00000 -0.00411
F32 -0.00099 -0.00131 0.00241
F33 -0.00101 0.00107 -0.00184
F34 0.00714 0.00604 -0.00456
F35 0.00045 -0.00140 0.00214
F36 -0.00594 0.00417 -0.01181
Na1 0.00115 -0.00169 0.00525
Na2 0.00010 0.00311 -0.00431
Na3 0.00017 -0.00257 0.00372
Na4 0.01295 0.00160 0.01418
Si1 -0.04076 0.01249 0.02695
Mn1 0.00304 -0.00532 0.01192
Se1 0.00169 -0.00752 0.05687
Pt1 -0.00122 -0.00212 0.00045
Pt2 0.00343 0.01089 -0.00059
Pb1 0.01254 -0.00869 -0.01539
Pb2 -0.00324 -0.00213 0.01309
Pb3 -0.04443 -0.00561 -0.09330
Pb4 0.00277 0.01586 0.00129

Pb3 moved by -0.00423 -0.00020 -0.01439
C1 -0.00609 -0.00526 0.00173
F1 -0.00043 -0.00172 -0.00059
F2 -0.00289 0.00710 0.00946
F3 0.00002 -0.00185 0.00049
F4 -0.00776 -0.00440 -0.00649
F5 0.00349 0.00099 0.00071
F6 -0.00047 -0.00125 -0.00095
F7 -0.00016 0.00098 -0.00104
F8 -0.00056 -0.00107 0.00124
F9 0.00256 0.00074 0.00170
F10 0.00452 0.00495 0.00359
F11 -0.00331 0.00094 -0.00154
F12 -0.00487 0.00685 0.00546
F13 0.00543 -0.00735 0.01178
F14 0.00035 0.00121 -0.01032
F15 -0.02495 0.00954 -0.02112
F16 0.00180 0.00307 0.00619
F17 -0.01487 0.00528 -0.01101
F18 -0.00310 -0.00154 -0.00092
F19 0.00277 0.00061 0.00016
F20 -0.00586 0.00219 0.00400
F21 0.00015 0.00041 0.00435
F22 -0.00572 0.00184 -0.00285
F23 0.00090 -0.00392 -0.00019
F24 0.00173 0.00257 0.00683
F25 0.00261 0.00180 -0.00658
F26 -0.00098 0.00208 -0.00068
F27 -0.00602 -0.00354 0.00771
F28 0.00053 0.00413 -0.00242
F29 -0.00075 -0.00024 0.00032
F30 0.00256 0.00342 -0.00289
F31 0.00150 -0.00125 0.00016
F32 0.00042 0.00076 0.00042
F33 0.00017 0.00117 -0.00047
F34 -0.00302 -0.00478 0.00639
F35 0.00071 0.00484 0.00104
F36 0.00747 -0.00481 0.01317
Na1 -0.00189 -0.00105 -0.00310
Na2 0.00146 -0.00046 0.00204
Na3 0.00167 0.00095 -0.00324
Na4 -0.01220 -0.00395 -0.01298
Si1 0.04552 -0.00470 -0.03121
Mn1 -0.00028 0.00055 -0.00704
Se1 -0.00974 0.00060 -0.05297
Pt1 -0.00189 0.00372 0.00055
Pt2 -0.00279 -0.01141 0.00360
Pb1 -0.01916 0.00609 0.01188
Pb2 0.00270 0.00138 -0.00957
Pb3 0.04786 -0.00107 0.09029
Pb4 0.00082 -0.01487 -0.00510

Pb4 moved by 0.01500 0.00001 0.00001
C1 -0.00180 -0.00572 0.00399
F1 -0.00729 0.00076 0.00369
F2 0.00080 0.00078 0.00136
F3 -0.00321 0.00075 0.00267
F4 0.00024 0.00073 0.00207
F5 0.00154 0.00078 -0.00041
F6 0.00007 -0.00118 0.00114
F7 -0.00162 0.00078 -0.00044
F8 0.00261 0.00092 -0.00308
F9 0.00307 0.00042 0.00006
F10 0.00986 0.00442 -0.00182
F11 -0.00290 0.00058 0.00052
F12 0.00161 -0.00084 0.00010
F13 0.00047 -0.00087 0.00026
F14 0.00870 -0.00045 -0.00321
F15 -0.00292 0.00231 -0.00096
F16 0.01317 0.02161 0.01089
F17 0.00186 -0.00072 0.00017
F18 -0.01246 -0.01397 -0.00692
F19 0.01268 -0.00446 -0.00546
F20 -0.00244 0.00000 -0.00012
F21 -0.00139 0.00179 0.00006
F22 -0.00064 -0.00184 0.00116
F23 -0.00181 0.00102 -0.00055
F24 0.00577 0.00262 0.00618
F25 0.00365 0.00254 -0.00280
F26 -0.00731 0.00369 -0.00254
F27 -0.00082 -0.00021 0.00071
F28 -0.00171 -0.00564 -0.00103
F29 0.00079 0.00175 -0.00096
F30 0.00241 0.00416 -0.00416
F31 -0.00035 -0.00052 0.00063
F32 -0.00022 0.00026 0.00118
F33 -0.00150 0.00115 0.00086
F34 0.00149 -0.00073 0.00171
F35 0.00102 0.00182 0.00219
F36 0.00586 -0.00402 0.00508
Na1 -0.00033 -0.00319 -0.00113
Na2 0.00195 -0.00005 0.00059
Na3 0.00268 -0.00087 -0.00044
Na4 0.00062 -0.00066 0.00015
Si1 0.00141 0.00373 -0.00328
Mn1 -0.00607 -0.00523 -0.00754
Se1 -0.01715 0.00254 -0.00663
Pt1 0.06075 0.00874 0.00789
Pt2 0.00048 0.00123 -0.00458
Pb1 0.00744 -0.00489 -0.01125
Pb2 0.00243 0.00430 0.00896
Pb3 -0.00228 -0.00253 -0.00016
Pb4 -0.07923 -0.01736 0.00521

Pb4 moved by -0.01500 -0.00001 -0.00001
C1 0.00075 -0.00326 0.00151
F1 0.00789 -0.00265 -0.00072
F2 0.00008 0.00081 0.00126
F3 0.00439 -0.00291 -0.00453
F4 -0.00082 -0.00091 0.00020
F5 0.00125 0.00008 -0.00006
F6 0.00147 -0.00023 -0.00366
F7 -0.00262 0.00101 0.00007
F8 -0.00289 -0.00072 0.00235
F9 0.00120 0.00017 0.00086
F10 -0.00553 -0.00178 0.00134
F11 -0.00175 0.00134 -0.00212
F12 -0.00136 0.00040 -0.00040
F13 -0.00196 0.00311 -0.00233
F14 -0.00717 0.00636 0.00519
F15 0.00014 0.00279 0.00021
F16 -0.01300 -0.02006 -0.00670
F17 0.00148 -0.00062 0.00005
F18 0.00713 0.01094 0.00436
F19 -0.00704 0.00628 0.00878
F20 -0.00267 0.00106 -0.00014
F21 -0.00283 0.00365 -0.00115
F22 -0.00082 -0.00232 0.00140
F23 0.00283 -0.00244 0.00261
F24 -0.00418 -0.00053 -0.00360
F25 -0.00064 -0.00222 -0.00095
F26 0.00604 0.00047 -0.00214
F27 -0.00048 0.00050 -0.00029
F28 -0.00167 -0.00487 -0.00155
F29 -0.00087 -0.00137 -0.00128
F30 0.00122 0.00302 -0.00286
F31 -0.00028 -0.00072 -0.00444
F32 -0.00034 -0.00078 0.00163
F33 0.00068 0.00107 -0.00323
F34 0.00254 0.00192 0.00016
F35 0.00016 0.00160 0.00100
F36 -0.00421 0.00299 -0.00423
Na1 -0.00039 0.00051 0.00335
Na2 -0.00036 0.00269 -0.00295
Na3 -0.00085 -0.00078 0.00098
Na4 0.00039 -0.00166 0.00115
Si1 0.00266 0.00416 -0.00107
Mn1 0.00885 0.00036 0.01212
Se1 0.00926 -0.00945 0.00982
Pt1 -0.06387 -0.00671 -0.00671
Pt2 0.00002 -0.00163 0.00768
Pb1 -0.01406 0.00226 0.00741
Pb2 -0.00309 -0.00500 -0.00556
Pb3 0.00471 -0.00299 -0.00426
Pb4 0.08063 0.01728 -0.00857

Pb4 moved by 0.00528 0.01404 0.00000
C1 -0.00441 0.00906 0.00138
F1 -0.00542 0.00560 0.00469
F2 0.00129 -0.00227 -0.00066
F3 -0.00302 0.00012 0.00160
F4 0.00109 -0.00166 -0.00168
F5 0.00282 -0.00149 0.00050
F6 0.00051 0.00040 -0.00106
F7 -0.00025 -0.00254 -0.00060
F8 0.00294 0.00414 -0.00311
F9 0.00211 0.00094 -0.00101
F10 -0.00331 -0.00673 0.00588
F11 -0.00495 0.00400 -0.00082
F12 0.00149 -0.00636 -0.00065
F13 0.00292 -0.00909 0.00527
F14 0.00432 0.00024 -0.00498
F15 -0.00428 0.00184 -0.00183
F16 0.01533 0.04643 0.01530
F17 0.00272 -0.00195 -0.00207
F18 -0.00341 0.00936 0.00184
F19 0.01583 0.00946 0.00384
F20 -0.00154 -0.00357 -0.00153
F21 -0.00210 0.00529 0.00088
F22 0.00042 -0.00440 0.00015
F23 -0.00026 -0.00059 0.00058
F24 0.00506 0.00774 0.00533
F25 0.00288 0.02014 -0.00918
F26 -0.00459 0.00690 -0.00346
F27 -0.00047 -0.00099 0.00048
F28 -0.00293 -0.00808 -0.00136
F29 0.00025 0.00585 -0.00360
F30 0.00201 0.00086 -0.00183
F31 0.00083 0.00151 -0.00015
F32 -0.00040 -0.00526 0.00115
F33 -0.00303 0.00120 0.00517
F34 -0.00614 -0.01198 0.00282
F35 0.00065 0.00499 0.00089
F36 0.00782 -0.00694 0.01193
Na1 -0.00269 0.00200 0.00357
Na2 -0.00041 0.00052 -0.00201
Na3 0.00163 -0.00350 -0.00010
Na4 0.00125 0.00106 0.00019
Si1 -0.00040 0.01114 0.00154
Mn1 -0.00526 -0.01532 -0.00593
Se1 0.00101 0.03871 -0.02815
Pt1 0.00875 -0.01464 -0.00608
Pt2 0.00800 -0.00094 -0.01832
Pb1 -0.00877 -0.01119 0.00040
Pb2 0.00969 0.01604 0.02622
Pb3 0.00783 0.01581 0.01080
Pb4 -0.04342 -0.11160 -0.01227

Pb4 moved by -0.00528 -0.01404 0.00000
C1 0.00323 -0.01791 0.00411
F1 0.00609 -0.00753 -0.00161
F2 -0.00042 0.00386 0.00327
F3 0.00408 -0.00217 -0.00330
F4 -0.00173 0.00144 0.00393
F5 -0.00001 0.00235 -0.00095
F6 0.00105 -0.00180 -0.00150
F7 -0.00393 0.00428 0.00022
F8 -0.00324 -0.00390 0.00238
F9 0.00213 -0.00033 0.00189
F10 0.00761 0.00947 -0.00647
F11 0.00026 -0.00206 -0.00082
F12 -0.00127 0.00601 0.00037
F13 -0.00449 0.01147 -0.00743
F14 -0.00276 0.00546 0.00698
F15 0.00158 0.00320 0.00110
F16 -0.01364 -0.04163 -0.00870
F17 0.00059 0.00061 0.00231
F18 -0.00167 -0.01267 -0.00442
F19 -0.01249 -0.00790 -0.00008
F20 -0.00354 0.00462 0.00125
F21 -0.00210 0.00008 -0.00200
F22 -0.00190 0.00026 0.00241
F23 0.00123 -0.00070 0.00141
F24 -0.00350 -0.00568 -0.00266
F25 0.00029 -0.01894 0.00425
F26 0.00331 -0.00275 -0.00119
F27 -0.00083 0.00125 -0.00005
F28 -0.00044 -0.00237 -0.00121
F29 -0.00031 -0.00546 0.00133
F30 0.00165 0.00632 -0.00518
F31 -0.00146 -0.00275 -0.00370
F32 -0.00014 0.00468 0.00166
F33 0.00220 0.00103 -0.00755
F34 0.01021 0.01325 -0.00099
F35 0.00053 -0.00157 0.00230
F36 -0.00646 0.00571 -0.01129
Na1 0.00194 -0.00476 -0.00142
Na2 0.00199 0.00207 -0.00027
Na3 0.00020 0.00188 0.00057
Na4 -0.00025 -0.00338 0.00113
Si1 0.00448 -0.00323 -0.00586
Mn1 0.00800 0.01047 0.01057
Se1 -0.00878 -0.04628 0.03196
Pt1 -0.01164 0.01606 0.00707
Pt2 -0.00737 0.00055 0.02130
Pb1 0.00222 0.00888 -0.00396
Pb2 -0.01014 -0.01674 -0.02253
Pb3 -0.00545 -0.02154 -0.01549
Pb4 0.04510 0.10903 0.00686

Pb4 moved by 0.00423 0.00020 0.01439
C1 -0.00028 -0.00363 -0.00547
F1 -0.00592 0.00223 0.00814
F2 0.00088 -0.00102 -0.00112
F3 -0.00379 0.00148 0.00389
F4 -0.00011 -0.00237 -0.00321
F5 0.00265 0.00041 0.00197
F6 0.00540 0.00071 -0.00802
F7 -0.00286 0.00113 0.00138
F8 -0.00091 -0.00008 -0.00680
F9 -0.00077 0.00154 -0.00503
F10 0.00756 0.00649 0.00091
F11 -0.00099 0.00081 -0.00170
F12 0.00030 0.00164 0.00369
F13 -0.00130 0.00153 -0.00156
F14 0.00168 -0.00219 0.00231
F15 -0.00187 0.00175 -0.00177
F16 0.01007 0.02863 0.01903
F17 0.00218 -0.00078 -0.00271
F18 0.00161 -0.00192 0.00315
F19 0.00979 0.00475 0.00721
F20 -0.00131 -0.00133 -0.00301
F21 -0.00270 0.00597 -0.00349
F22 -0.00025 -0.00190 -0.00133
F23 0.00041 -0.00223 0.00407
F24 -0.00762 -0.00210 0.00828
F25 0.00239 -0.01185 0.00205
F26 -0.00006 0.00029 0.00156
F27 -0.00033 0.00086 -0.00204
F28 -0.00133 -0.00317 -0.00245
F29 0.00047 -0.00170 -0.00526
F30 0.00105 0.00233 -0.00024
F31 -0.00130 -0.00159 -0.01356
F32 -0.00030 -0.00058 0.00256
F33 0.00103 0.00165 -0.01377
F34 0.00293 0.00047 0.00230
F35 0.00155 0.00157 -0.00285
F36 0.00257 -0.00426 0.00991
Na1 -0.00351 0.00042 0.00281
Na2 0.00296 0.00057 0.00220
Na3 0.00123 -0.00032 0.00366
Na4 0.00106 -0.00254 0.00397
Si1 0.00034 0.00608 0.00791
Mn1 0.00269 -0.00327 0.04484
Se1 -0.01425 -0.01475 -0.00776
Pt1 0.00655 -0.00550 -0.02029
Pt2 -0.00641 -0.00540 0.03188
Pb1 -0.01390 -0.00041 0.00673
Pb2 0.01121 0.01292 0.02300
Pb3 0.00606 0.00810 -0.00007
Pb4 -0.01453 -0.01924 -0.09590

Pb4 moved by -0.00423 -0.00020 -0.01439
C1 -0.00081 -0.00525 0.01102
F1 0.00661 -0.00413 -0.00521
F2 0.00000 0.00260 0.00374
F3 0.00488 -0.00358 -0.00562
F4 -0.00050 0.00217 0.00546
F5 0.00013 0.00044 -0.00245
F6 -0.00382 -0.00209 0.00541
F7 -0.00135 0.00063 -0.00176
F8 0.00059 0.00027 0.00598
F9 0.00502 -0.00096 0.00595
F10 -0.00322 -0.00382 -0.00134
F11 -0.00372 0.00115 0.00003
F12 -0.00004 -0.00207 -0.00395
F13 -0.00018 0.00070 -0.00048
F14 -0.00009 0.00806 -0.00037
F15 -0.00087 0.00333 0.00100
F16 -0.00923 -0.02562 -0.01429
F17 0.00114 -0.00055 0.00292
F18 -0.00638 -0.00177 -0.00585
F19 -0.00692 -0.00314 -0.00345
F20 -0.00378 0.00237 0.00275
F21 -0.00152 -0.00049 0.00238
F22 -0.00121 -0.00227 0.00387
F23 0.00060 0.00090 -0.00209
F24 0.00864 0.00388 -0.00433
F25 0.00093 0.01329 -0.00686
F26 -0.00125 0.00391 -0.00616
F27 -0.00097 -0.00058 0.00249
F28 -0.00207 -0.00739 -0.00014
F29 -0.00056 0.00203 0.00297
F30 0.00259 0.00485 -0.00679
F31 0.00071 0.00036 0.00972
F32 -0.00026 0.00001 0.00024
F33 -0.00187 0.00056 0.01148
F34 0.00111 0.00069 -0.00039
F35 -0.00042 0.00182 0.00609
F36 -0.00086 0.00318 -0.00900
Na1 0.00275 -0.00310 -0.00070
Na2 -0.00143 0.00208 -0.00448
Na3 0.00061 -0.00134 -0.00321
Na4 -0.00005 0.00021 -0.00267
Si1 0.00373 0.00181 -0.01225
Mn1 0.00004 -0.00166 -0.03965
Se1 0.00623 0.00776 0.01070
Pt1 -0.00968 0.00705 0.02143
Pt2 0.00714 0.00518 -0.02903
Pb1 0.00734 -0.00205 -0.01018
Pb2 -0.01167 -0.01344 -0.01955
Pb3 -0.00368 -0.01374 -0.00429
Pb4 0.01762 0.01794 0.09092
```

### The stretched cell

Its vectors, as rows in Å, are:

```
 7.6169  -0.0083   0.0062
 3.4825   9.3218  -0.0086
 2.9194   0.1195   9.9224
```

It returned this stress in GPa, positive in tension:

```
 0.3950  -0.0037  -0.0005
-0.0037   0.3897  -0.0004
-0.0005  -0.0004   0.3932
```

So its pressure is -0.3908 GPa from the relaxed cell's -0.0018, at a volume +1.20% from it. The largest force left on an atom is 5.5 meV/Å. Its displaced cells returned these forces in eV/Å, with the shifts in Å:

```
at rest
C1 -0.00060 -0.00423 0.00253
F1 0.00044 -0.00088 0.00144
F2 0.00036 0.00083 0.00132
F3 0.00056 -0.00104 -0.00089
F4 -0.00031 -0.00008 0.00104
F5 0.00149 0.00046 -0.00010
F6 0.00072 -0.00078 -0.00122
F7 -0.00216 0.00085 -0.00015
F8 -0.00022 0.00010 -0.00037
F9 0.00221 0.00028 0.00036
F10 0.00204 0.00140 -0.00027
F11 -0.00231 0.00093 -0.00078
F12 0.00014 -0.00023 -0.00022
F13 -0.00071 0.00111 -0.00102
F14 0.00067 0.00287 0.00112
F15 -0.00129 0.00254 -0.00036
F16 0.00016 0.00044 0.00191
F17 0.00156 -0.00061 0.00008
F18 -0.00242 -0.00157 -0.00138
F19 0.00151 0.00054 0.00191
F20 -0.00258 0.00056 -0.00008
F21 -0.00192 0.00246 -0.00052
F22 -0.00081 -0.00205 0.00138
F23 0.00041 -0.00046 0.00094
F24 0.00056 0.00105 0.00115
F25 0.00134 0.00029 -0.00165
F26 -0.00048 0.00193 -0.00222
F27 -0.00060 -0.00013 0.00015
F28 -0.00124 -0.00471 -0.00094
F29 -0.00012 0.00034 -0.00114
F30 0.00174 0.00353 -0.00344
F31 -0.00012 -0.00056 -0.00175
F32 -0.00022 -0.00041 0.00132
F33 -0.00035 0.00106 -0.00140
F34 0.00203 0.00067 0.00085
F35 0.00028 0.00120 0.00149
F36 0.00077 -0.00044 0.00045
Na1 -0.00033 -0.00128 0.00107
Na2 0.00076 0.00125 -0.00097
Na3 0.00088 -0.00086 0.00022
Na4 0.00044 -0.00114 0.00065
Si1 0.00217 0.00389 -0.00231
Mn1 0.00146 -0.00237 0.00227
Se1 -0.00390 -0.00349 0.00160
Pt1 -0.00175 0.00106 0.00039
Pt2 0.00034 -0.00001 0.00152
Pb1 -0.00315 -0.00139 -0.00155
Pb2 -0.00021 -0.00023 0.00167
Pb3 0.00107 -0.00311 -0.00233
Pb4 0.00172 0.00047 -0.00180

C1 moved by 0.01500 -0.00002 0.00001
C1 -0.78922 0.01712 0.04071
F1 0.00087 -0.00167 0.00144
F2 0.00158 0.00120 0.00286
F3 -0.00048 -0.00132 -0.00076
F4 -0.00215 0.00141 -0.00082
F5 0.21680 0.02368 0.10110
F6 0.00085 -0.00060 -0.00129
F7 0.30852 -0.11609 -0.07008
F8 -0.00007 0.00058 -0.00050
F9 0.00333 -0.00021 -0.00021
F10 -0.00606 0.00151 0.00317
F11 -0.00317 0.00149 -0.00098
F12 -0.00737 0.00411 0.00492
F13 -0.00405 0.00309 -0.00100
F14 -0.00396 0.00350 -0.00081
F15 -0.00425 -0.00060 0.00454
F16 0.00109 0.00299 -0.00124
F17 -0.00062 0.00021 0.00155
F18 -0.00318 -0.00535 -0.00171
F19 -0.00019 0.00003 0.00165
F20 -0.00108 0.00026 -0.00150
F21 -0.00201 0.00242 -0.00025
F22 -0.00295 -0.00107 -0.00106
F23 -0.00332 -0.00416 0.00232
F24 0.00054 0.00112 0.00077
F25 0.00189 0.00330 0.00047
F26 -0.00029 -0.00014 -0.00117
F27 -0.00040 0.00063 -0.00064
F28 -0.00180 -0.00226 0.00284
F29 0.00039 -0.00009 -0.00120
F30 0.13497 0.03345 -0.07550
F31 0.00015 -0.00080 -0.00190
F32 0.11865 0.03908 0.00847
F33 -0.00092 0.00089 0.00048
F34 -0.00890 -0.00370 -0.00625
F35 0.00042 0.00304 0.00176
F36 -0.00553 -0.00026 -0.00424
Na1 0.00160 0.00224 -0.00317
Na2 0.00174 0.00456 0.00097
Na3 0.00089 -0.00127 0.00008
Na4 -0.00033 -0.00095 -0.00089
Si1 0.00364 0.00099 0.00146
Mn1 0.00103 -0.00221 0.00244
Se1 0.02633 -0.00370 0.00112
Pt1 0.00225 0.00749 -0.00125
Pt2 -0.00001 -0.00432 -0.00377
Pb1 -0.00901 -0.00679 -0.00156
Pb2 -0.00101 -0.00110 0.00646
Pb3 0.03438 0.00127 -0.00686
Pb4 0.00046 -0.00291 -0.00102

C1 moved by -0.01500 0.00002 -0.00001
C1 0.77462 -0.00168 -0.00859
F1 0.00000 -0.00008 0.00144
F2 -0.00084 0.00046 -0.00018
F3 0.00160 -0.00074 -0.00103
F4 0.00150 -0.00157 0.00289
F5 -0.22937 -0.02620 -0.11824
F6 0.00061 -0.00095 -0.00116
F7 -0.28374 0.10013 0.05827
F8 -0.00038 -0.00038 -0.00024
F9 0.00109 0.00077 0.00091
F10 0.01010 0.00124 -0.00374
F11 -0.00146 0.00040 -0.00059
F12 0.00775 -0.00465 -0.00548
F13 0.00259 -0.00083 -0.00108
F14 0.00527 0.00218 0.00307
F15 0.00175 0.00564 -0.00524
F16 -0.00076 -0.00211 0.00504
F17 0.00372 -0.00142 -0.00135
F18 -0.00167 0.00220 -0.00107
F19 0.00319 0.00107 0.00217
F20 -0.00406 0.00086 0.00133
F21 -0.00182 0.00247 -0.00081
F22 0.00131 -0.00301 0.00381
F23 0.00414 0.00331 -0.00044
F24 0.00058 0.00096 0.00152
F25 0.00080 -0.00272 -0.00376
F26 -0.00066 0.00403 -0.00327
F27 -0.00079 -0.00089 0.00095
F28 -0.00068 -0.00715 -0.00472
F29 -0.00063 0.00075 -0.00108
F30 -0.13134 -0.02769 0.07062
F31 -0.00039 -0.00032 -0.00160
F32 -0.11956 -0.04129 -0.00633
F33 0.00023 0.00124 -0.00327
F34 0.01289 0.00503 0.00779
F35 0.00015 -0.00064 0.00121
F36 0.00701 -0.00067 0.00510
Na1 -0.00221 -0.00477 0.00527
Na2 -0.00021 -0.00205 -0.00291
Na3 0.00088 -0.00046 0.00036
Na4 0.00120 -0.00132 0.00220
Si1 0.00069 0.00677 -0.00611
Mn1 0.00188 -0.00250 0.00212
Se1 -0.03402 -0.00312 0.00233
Pt1 -0.00573 -0.00545 0.00206
Pt2 0.00069 0.00428 0.00680
Pb1 0.00275 0.00392 -0.00142
Pb2 0.00054 0.00060 -0.00308
Pb3 -0.03217 -0.00751 0.00207
Pb4 0.00297 0.00392 -0.00258

C1 moved by 0.00525 0.01405 -0.00001
C1 -0.26685 -0.77363 0.01497
F1 0.00011 -0.00496 0.00013
F2 0.00204 0.00274 0.00486
F3 0.00076 -0.00299 -0.00222
F4 0.00045 0.00336 0.00079
F5 0.09824 0.11979 0.05637
F6 -0.00037 -0.00193 0.00199
F7 0.00616 0.12619 0.00952
F8 -0.00067 -0.00118 -0.00008
F9 0.00354 -0.00071 -0.00009
F10 0.00704 0.00555 -0.00267
F11 -0.00064 -0.00331 0.00012
F12 -0.00426 0.00610 0.00334
F13 -0.00475 0.00588 -0.00237
F14 0.00449 0.00413 0.00224
F15 -0.00910 0.00558 0.00648
F16 0.00198 -0.00473 0.00265
F17 0.00067 0.00085 0.00055
F18 -0.00678 -0.00906 -0.00210
F19 -0.00080 -0.00412 0.00045
F20 -0.00204 0.00194 -0.00045
F21 -0.00190 0.00191 -0.00029
F22 -0.00188 -0.00045 0.00043
F23 -0.00152 -0.00586 0.00350
F24 0.00020 0.00020 0.00170
F25 0.00273 -0.00199 -0.00274
F26 -0.00108 -0.00583 -0.00053
F27 -0.00043 0.00257 -0.00196
F28 -0.00068 -0.00554 -0.00179
F29 0.00022 -0.00200 -0.00038
F30 0.07607 0.15071 -0.10957
F31 -0.00113 -0.00183 -0.00032
F32 0.08803 0.37132 0.04054
F33 -0.00019 0.00055 -0.00195
F34 0.00325 0.00673 0.00045
F35 0.00113 -0.00079 0.00174
F36 -0.00783 0.00275 -0.00570
Na1 0.00283 0.00337 -0.00510
Na2 0.00251 0.00446 0.00079
Na3 0.00076 0.00059 0.00184
Na4 0.00010 -0.00307 0.00018
Si1 0.00178 -0.00465 -0.00178
Mn1 0.00291 0.00131 0.00023
Se1 0.00440 -0.02436 0.00814
Pt1 0.00558 0.02054 -0.00018
Pt2 -0.00329 0.00426 0.00412
Pb1 -0.01145 0.01032 -0.02067
Pb2 -0.00347 0.00073 -0.00125
Pb3 0.01305 -0.01404 -0.00341
Pb4 0.00011 0.01268 -0.00059

C1 moved by -0.00525 -0.01405 0.00001
C1 0.26493 0.71652 -0.02134
F1 0.00077 0.00319 0.00275
F2 -0.00131 -0.00108 -0.00219
F3 0.00038 0.00089 0.00042
F4 -0.00107 -0.00348 0.00127
F5 -0.09847 -0.11832 -0.05981
F6 0.00181 0.00037 -0.00442
F7 -0.01169 -0.12274 -0.00920
F8 0.00022 0.00136 -0.00066
F9 0.00088 0.00127 0.00080
F10 -0.00291 -0.00270 0.00210
F11 -0.00398 0.00516 -0.00167
F12 0.00454 -0.00654 -0.00377
F13 0.00330 -0.00364 0.00034
F14 -0.00313 0.00167 0.00004
F15 0.00646 -0.00044 -0.00713
F16 -0.00169 0.00559 0.00113
F17 0.00246 -0.00206 -0.00039
F18 0.00200 0.00603 -0.00069
F19 0.00384 0.00521 0.00339
F20 -0.00312 -0.00081 0.00027
F21 -0.00194 0.00301 -0.00075
F22 0.00026 -0.00364 0.00231
F23 0.00238 0.00494 -0.00160
F24 0.00091 0.00190 0.00059
F25 -0.00007 0.00257 -0.00052
F26 0.00013 0.00965 -0.00390
F27 -0.00077 -0.00280 0.00223
F28 -0.00180 -0.00392 -0.00013
F29 -0.00047 0.00266 -0.00190
F30 -0.07512 -0.14560 0.11124
F31 0.00088 0.00071 -0.00317
F32 -0.08079 -0.32392 -0.03246
F33 -0.00050 0.00157 -0.00084
F34 0.00087 -0.00532 0.00128
F35 -0.00057 0.00318 0.00123
F36 0.00923 -0.00358 0.00653
Na1 -0.00347 -0.00588 0.00725
Na2 -0.00099 -0.00194 -0.00276
Na3 0.00100 -0.00231 -0.00138
Na4 0.00077 0.00078 0.00114
Si1 0.00255 0.01238 -0.00281
Mn1 0.00003 -0.00604 0.00431
Se1 -0.01215 0.01718 -0.00486
Pt1 -0.00917 -0.01841 0.00094
Pt2 0.00396 -0.00421 -0.00111
Pb1 0.00509 -0.01314 0.01753
Pb2 0.00302 -0.00111 0.00459
Pb3 -0.01083 0.00766 -0.00123
Pb4 0.00335 -0.01176 -0.00303

C1 moved by 0.00423 0.00017 0.01439
C1 -0.17686 0.00631 -0.75169
F1 0.00070 0.00000 0.00430
F2 -0.00253 -0.00124 -0.00837
F3 0.00028 0.00075 0.00087
F4 -0.00238 0.00083 -0.00559
F5 0.15773 0.03002 0.22882
F6 0.00178 -0.00029 -0.00350
F7 0.01358 0.00964 0.10951
F8 0.00073 0.00117 -0.00163
F9 0.00229 -0.00059 -0.00296
F10 0.00422 -0.00066 0.00139
F11 -0.00267 0.00227 -0.00144
F12 -0.00013 0.00100 0.00625
F13 0.00182 0.00011 -0.00256
F14 -0.00167 0.00878 0.00346
F15 0.00032 0.00810 -0.00256
F16 -0.00164 0.00547 0.00272
F17 0.00188 -0.00106 -0.00484
F18 0.00012 0.00341 0.00212
F19 0.00300 0.00159 0.00431
F20 -0.00327 -0.00023 -0.00523
F21 -0.00176 0.00216 -0.00241
F22 -0.00294 -0.00075 -0.00681
F23 -0.00169 -0.00614 0.00579
F24 0.00030 0.00028 -0.00007
F25 0.00227 -0.00163 -0.00118
F26 -0.00020 -0.00111 0.00034
F27 -0.00139 -0.00001 -0.00628
F28 -0.00032 -0.00715 -0.00237
F29 0.00000 0.00204 -0.00278
F30 -0.03418 -0.07563 0.28722
F31 0.00013 -0.00039 -0.00489
F32 0.03937 0.03903 0.11630
F33 -0.00008 0.00175 -0.00453
F34 -0.00881 -0.00103 -0.00162
F35 -0.00015 0.00035 0.00040
F36 0.00012 -0.00159 0.00651
Na1 -0.00520 -0.00985 0.01017
Na2 0.00267 0.00582 0.00160
Na3 0.00115 0.00036 0.00233
Na4 -0.00123 -0.00115 0.00672
Si1 0.00659 0.00573 0.02460
Mn1 0.00021 -0.00336 0.00870
Se1 0.00095 0.00338 -0.00492
Pt1 -0.00546 0.00369 -0.01067
Pt2 -0.00054 0.00357 0.00637
Pb1 -0.00563 -0.01636 -0.00019
Pb2 0.00437 -0.00687 0.01151
Pb3 0.01165 -0.00814 -0.00334
Pb4 0.00253 -0.00230 -0.00993

C1 moved by -0.00423 -0.00017 -0.01439
C1 0.21596 0.00216 0.75715
F1 0.00016 -0.00175 -0.00144
F2 0.00325 0.00291 0.01095
F3 0.00083 -0.00282 -0.00264
F4 0.00178 -0.00101 0.00766
F5 -0.18116 -0.03420 -0.25340
F6 -0.00034 -0.00127 0.00106
F7 -0.02062 -0.00681 -0.10884
F8 -0.00117 -0.00096 0.00090
F9 0.00211 0.00117 0.00367
F10 -0.00018 0.00344 -0.00189
F11 -0.00196 -0.00040 -0.00013
F12 0.00042 -0.00148 -0.00668
F13 -0.00324 0.00210 0.00054
F14 0.00303 -0.00303 -0.00122
F15 -0.00298 -0.00304 0.00177
F16 0.00197 -0.00457 0.00114
F17 0.00127 -0.00016 0.00497
F18 -0.00494 -0.00654 -0.00488
F19 0.00002 -0.00049 -0.00050
F20 -0.00189 0.00136 0.00507
F21 -0.00207 0.00274 0.00136
F22 0.00134 -0.00335 0.00954
F23 0.00253 0.00525 -0.00393
F24 0.00082 0.00180 0.00239
F25 0.00041 0.00219 -0.00215
F26 -0.00075 0.00497 -0.00475
F27 0.00019 -0.00026 0.00654
F28 -0.00219 -0.00226 0.00047
F29 -0.00024 -0.00136 0.00051
F30 0.02747 0.07129 -0.27054
F31 -0.00037 -0.00072 0.00140
F32 -0.04066 -0.04138 -0.11427
F33 -0.00061 0.00038 0.00172
F34 0.01266 0.00231 0.00329
F35 0.00072 0.00205 0.00256
F36 0.00145 0.00070 -0.00555
Na1 0.00452 0.00727 -0.00804
Na2 -0.00115 -0.00334 -0.00353
Na3 0.00062 -0.00206 -0.00189
Na4 0.00214 -0.00112 -0.00543
Si1 -0.00230 0.00206 -0.02914
Mn1 0.00271 -0.00137 -0.00417
Se1 -0.00859 -0.01019 0.00800
Pt1 0.00195 -0.00161 0.01143
Pt2 0.00123 -0.00361 -0.00329
Pb1 -0.00063 0.01362 -0.00279
Pb2 -0.00477 0.00632 -0.00817
Pb3 -0.00959 0.00184 -0.00120
Pb4 0.00090 0.00326 0.00630

F1 moved by 0.01500 -0.00002 0.00001
C1 -0.00017 -0.00474 0.00269
F1 -0.08909 0.04985 0.07924
F2 0.00069 0.00068 0.00127
F3 -0.01101 -0.00759 -0.01224
F4 0.00289 0.00383 0.00378
F5 0.00135 0.00061 -0.00028
F6 -0.00061 -0.00178 0.00129
F7 -0.00234 0.00101 -0.00010
F8 0.00013 0.00045 -0.00040
F9 0.00306 0.00041 -0.00029
F10 0.00167 0.00027 0.00026
F11 0.00000 -0.00029 0.00026
F12 0.00033 -0.00097 -0.00035
F13 -0.00026 -0.00011 -0.00061
F14 0.00334 0.00148 -0.00139
F15 -0.00314 0.00186 -0.00128
F16 0.00202 0.00504 0.00533
F17 0.00234 -0.00050 0.00002
F18 -0.00798 0.00139 0.00438
F19 0.01140 -0.00328 -0.00660
F20 -0.00282 0.00073 0.00010
F21 -0.00199 0.00214 -0.00035
F22 -0.00066 -0.00121 0.00107
F23 0.00002 -0.00151 0.00056
F24 -0.00014 0.00080 0.00321
F25 0.00356 0.00116 -0.00372
F26 -0.00139 0.00405 -0.00123
F27 -0.00047 -0.00023 0.00063
F28 -0.00118 -0.00467 -0.00107
F29 0.00006 0.00111 -0.00124
F30 0.00171 0.00362 -0.00348
F31 -0.00128 -0.00102 -0.00379
F32 -0.00027 -0.00027 0.00125
F33 -0.00001 0.00111 -0.00331
F34 0.00168 -0.00005 0.00103
F35 0.00126 0.00063 0.00146
F36 0.00131 -0.00161 0.00154
Na1 0.00083 -0.00117 0.00118
Na2 0.00341 -0.00048 0.00094
Na3 0.00073 -0.00102 0.00036
Na4 0.00068 -0.00119 0.00065
Si1 0.00122 0.00225 -0.00393
Mn1 0.00278 -0.00230 0.00168
Se1 -0.00391 -0.00011 -0.00028
Pt1 0.09200 -0.04430 -0.06799
Pt2 -0.00316 0.00036 0.00494
Pb1 0.00131 0.00042 0.00001
Pb2 -0.00347 -0.00032 0.00220
Pb3 -0.00006 -0.00150 -0.00118
Pb4 -0.00635 -0.00298 -0.00628

F1 moved by -0.01500 0.00002 -0.00001
C1 -0.00103 -0.00372 0.00236
F1 0.09117 -0.05309 -0.07897
F2 0.00004 0.00097 0.00136
F3 0.01244 0.00554 0.01049
F4 -0.00355 -0.00402 -0.00173
F5 0.00163 0.00031 0.00008
F6 0.00206 0.00024 -0.00374
F7 -0.00198 0.00070 -0.00019
F8 -0.00057 -0.00025 -0.00034
F9 0.00134 0.00016 0.00099
F10 0.00239 0.00250 -0.00079
F11 -0.00467 0.00217 -0.00186
F12 -0.00005 0.00049 -0.00009
F13 -0.00115 0.00232 -0.00142
F14 -0.00198 0.00425 0.00362
F15 0.00058 0.00321 0.00056
F16 -0.00168 -0.00405 -0.00143
F17 0.00079 -0.00072 0.00014
F18 0.00316 -0.00443 -0.00707
F19 -0.00882 0.00456 0.01085
F20 -0.00234 0.00039 -0.00027
F21 -0.00184 0.00277 -0.00070
F22 -0.00096 -0.00289 0.00168
F23 0.00082 0.00059 0.00132
F24 0.00125 0.00129 -0.00086
F25 -0.00083 -0.00057 0.00039
F26 0.00042 -0.00022 -0.00324
F27 -0.00073 -0.00003 -0.00034
F28 -0.00131 -0.00475 -0.00082
F29 -0.00030 -0.00041 -0.00104
F30 0.00176 0.00344 -0.00339
F31 0.00103 -0.00008 0.00036
F32 -0.00017 -0.00055 0.00138
F33 -0.00068 0.00102 0.00048
F34 0.00237 0.00137 0.00068
F35 -0.00069 0.00178 0.00151
F36 0.00023 0.00072 -0.00063
Na1 -0.00148 -0.00139 0.00098
Na2 -0.00185 0.00299 -0.00290
Na3 0.00103 -0.00071 0.00011
Na4 0.00020 -0.00108 0.00065
Si1 0.00311 0.00556 -0.00066
Mn1 0.00012 -0.00246 0.00283
Se1 -0.00387 -0.00681 0.00347
Pt1 -0.09618 0.04789 0.07115
Pt2 0.00382 -0.00040 -0.00186
Pb1 -0.00798 -0.00351 -0.00339
Pb2 0.00299 -0.00014 0.00115
Pb3 0.00220 -0.00469 -0.00349
Pb4 0.00977 0.00384 0.00261

F1 moved by 0.00525 0.01405 -0.00001
C1 -0.00120 -0.00817 0.00369
F1 0.01773 -0.08754 -0.06774
F2 -0.00014 0.00209 0.00214
F3 -0.01346 -0.00623 0.01654
F4 0.00340 0.00538 0.00509
F5 0.00163 0.00115 -0.00028
F6 -0.00080 -0.00228 0.00238
F7 -0.00230 0.00148 -0.00023
F8 -0.00127 -0.00076 0.00029
F9 0.00324 0.00009 0.00059
F10 0.00221 0.00133 -0.00033
F11 -0.00216 -0.00116 -0.00071
F12 -0.00014 0.00052 -0.00032
F13 -0.00110 0.00222 -0.00123
F14 0.00399 0.00254 -0.00170
F15 -0.00316 0.00469 0.00035
F16 -0.00020 -0.00003 0.00144
F17 0.00192 0.00005 0.00073
F18 -0.00507 -0.00051 0.00159
F19 0.00572 -0.00533 -0.00609
F20 -0.00298 0.00200 0.00091
F21 -0.00200 0.00203 -0.00008
F22 -0.00087 -0.00028 0.00133
F23 -0.00385 0.00360 0.00735
F24 0.00058 0.00084 0.00275
F25 0.00261 0.00025 -0.00211
F26 0.00226 -0.00347 -0.00355
F27 -0.00052 0.00010 0.00096
F28 -0.00124 -0.00460 -0.00094
F29 -0.00060 -0.00128 -0.00057
F30 0.00215 0.00448 -0.00444
F31 -0.00050 -0.00152 0.00050
F32 -0.00006 0.00128 0.00136
F33 -0.00025 0.00089 -0.00071
F34 0.00244 0.00179 0.00059
F35 0.00137 -0.00036 0.00206
F36 -0.00019 0.00021 -0.00149
Na1 -0.00125 -0.00210 -0.00003
Na2 0.00168 0.00339 -0.00039
Na3 0.00069 -0.00005 -0.00074
Na4 0.00054 -0.00193 -0.00013
Si1 0.00175 -0.00058 -0.00632
Mn1 0.00331 -0.00004 -0.00102
Se1 -0.00317 -0.00617 0.00312
Pt1 -0.00845 0.09186 0.05055
Pt2 -0.00129 0.00163 0.00206
Pb1 -0.00651 0.00125 -0.00381
Pb2 0.00294 -0.00173 -0.00101
Pb3 0.00219 -0.00606 -0.00158
Pb4 0.00043 0.00506 -0.00084

F1 moved by -0.00525 -0.01405 0.00001
C1 0.00000 -0.00023 0.00135
F1 -0.01540 0.08536 0.06959
F2 0.00086 -0.00045 0.00048
F3 0.01442 0.00400 -0.01820
F4 -0.00409 -0.00563 -0.00308
F5 0.00136 -0.00023 0.00008
F6 0.00228 0.00075 -0.00488
F7 -0.00201 0.00021 -0.00006
F8 0.00084 0.00097 -0.00104
F9 0.00117 0.00048 0.00010
F10 0.00186 0.00148 -0.00021
F11 -0.00244 0.00305 -0.00084
F12 0.00043 -0.00099 -0.00011
F13 -0.00032 -0.00002 -0.00080
F14 -0.00269 0.00321 0.00399
F15 0.00060 0.00034 -0.00110
F16 0.00053 0.00090 0.00238
F17 0.00120 -0.00127 -0.00058
F18 0.00018 -0.00254 -0.00416
F19 -0.00283 0.00649 0.00992
F20 -0.00217 -0.00089 -0.00110
F21 -0.00184 0.00289 -0.00098
F22 -0.00075 -0.00383 0.00142
F23 0.00443 -0.00427 -0.00527
F24 0.00054 0.00125 -0.00047
F25 0.00010 0.00032 -0.00119
F26 -0.00318 0.00735 -0.00083
F27 -0.00068 -0.00036 -0.00068
F28 -0.00124 -0.00482 -0.00095
F29 0.00036 0.00198 -0.00172
F30 0.00132 0.00256 -0.00242
F31 0.00026 0.00042 -0.00399
F32 -0.00039 -0.00213 0.00128
F33 -0.00044 0.00125 -0.00210
F34 0.00162 -0.00047 0.00112
F35 -0.00083 0.00279 0.00090
F36 0.00173 -0.00109 0.00241
Na1 0.00060 -0.00046 0.00218
Na2 -0.00017 -0.00072 -0.00171
Na3 0.00108 -0.00169 0.00121
Na4 0.00034 -0.00033 0.00144
Si1 0.00259 0.00841 0.00178
Mn1 -0.00042 -0.00473 0.00560
Se1 -0.00462 -0.00078 0.00005
Pt1 0.00427 -0.08961 -0.04892
Pt2 0.00197 -0.00168 0.00099
Pb1 0.00003 -0.00421 0.00056
Pb2 -0.00341 0.00130 0.00440
Pb3 -0.00005 -0.00014 -0.00311
Pb4 0.00302 -0.00412 -0.00279

F1 moved by 0.00423 0.00017 0.01439
C1 -0.00050 -0.00576 0.00547
F1 0.05391 -0.08913 -0.17180
F2 -0.00042 0.00250 0.00287
F3 -0.01905 0.01843 0.01494
F4 0.00341 0.00523 0.00542
F5 0.00103 0.00072 -0.00103
F6 -0.00031 -0.00183 0.00185
F7 -0.00210 0.00104 -0.00057
F8 -0.00212 -0.00132 0.00114
F9 0.00340 -0.00071 0.00252
F10 0.00224 0.00127 -0.00021
F11 0.00197 -0.00107 0.00072
F12 0.00006 0.00035 -0.00064
F13 -0.00094 0.00248 -0.00076
F14 0.00451 0.00224 -0.00272
F15 -0.00341 0.00478 -0.00040
F16 -0.00043 0.00096 0.00225
F17 0.00198 -0.00006 0.00093
F18 -0.00353 -0.00183 -0.00013
F19 0.00507 -0.00350 -0.00574
F20 -0.00320 0.00228 0.00155
F21 -0.00199 0.00268 0.00035
F22 -0.00077 -0.00163 0.00224
F23 0.00341 -0.00254 -0.00823
F24 0.00121 0.00108 0.00507
F25 0.00080 0.00041 -0.00256
F26 -0.00097 0.00376 -0.00155
F27 -0.00055 0.00000 0.00139
F28 -0.00132 -0.00517 -0.00088
F29 -0.00108 -0.00221 0.00041
F30 0.00208 0.00419 -0.00465
F31 0.00045 0.00151 0.01129
F32 -0.00024 0.00026 0.00074
F33 -0.00030 0.00073 0.00084
F34 0.00244 0.00182 0.00073
F35 0.00091 -0.00005 0.00221
F36 0.00074 -0.00058 -0.00072
Na1 -0.00219 -0.00230 -0.00095
Na2 0.00124 0.00401 -0.00124
Na3 0.00077 0.00010 -0.00200
Na4 0.00050 -0.00189 -0.00052
Si1 0.00199 0.00007 -0.00849
Mn1 0.00175 -0.00067 -0.00740
Se1 -0.00404 -0.00592 0.00186
Pt1 -0.04335 0.07191 0.16051
Pt2 -0.00197 0.00294 -0.00019
Pb1 -0.00964 -0.00469 -0.00122
Pb2 0.00565 -0.00179 -0.00547
Pb3 0.00169 -0.00513 -0.00008
Pb4 0.00121 0.00211 0.00281

F1 moved by -0.00423 -0.00017 -0.01439
C1 -0.00071 -0.00270 -0.00042
F1 -0.04834 0.08222 0.16898
F2 0.00114 -0.00085 -0.00024
F3 0.01968 -0.02005 -0.01648
F4 -0.00409 -0.00546 -0.00340
F5 0.00195 0.00021 0.00084
F6 0.00175 0.00027 -0.00429
F7 -0.00222 0.00067 0.00028
F8 0.00168 0.00153 -0.00189
F9 0.00100 0.00128 -0.00182
F10 0.00183 0.00153 -0.00033
F11 -0.00670 0.00297 -0.00233
F12 0.00023 -0.00082 0.00020
F13 -0.00049 -0.00026 -0.00128
F14 -0.00324 0.00349 0.00500
F15 0.00086 0.00028 -0.00032
F16 0.00075 -0.00008 0.00157
F17 0.00115 -0.00116 -0.00077
F18 -0.00136 -0.00124 -0.00256
F19 -0.00186 0.00450 0.00946
F20 -0.00196 -0.00116 -0.00173
F21 -0.00184 0.00222 -0.00140
F22 -0.00086 -0.00247 0.00052
F23 -0.00247 0.00155 0.00999
F24 -0.00011 0.00101 -0.00283
F25 0.00186 0.00016 -0.00071
F26 -0.00003 0.00017 -0.00283
F27 -0.00066 -0.00025 -0.00110
F28 -0.00117 -0.00425 -0.00101
F29 0.00083 0.00290 -0.00270
F30 0.00139 0.00287 -0.00222
F31 -0.00067 -0.00269 -0.01519
F32 -0.00019 -0.00108 0.00191
F33 -0.00039 0.00140 -0.00363
F34 0.00162 -0.00048 0.00097
F35 -0.00035 0.00247 0.00075
F36 0.00079 -0.00028 0.00161
Na1 0.00152 -0.00026 0.00310
Na2 0.00026 -0.00135 -0.00088
Na3 0.00099 -0.00183 0.00246
Na4 0.00038 -0.00038 0.00182
Si1 0.00234 0.00774 0.00391
Mn1 0.00120 -0.00407 0.01202
Se1 -0.00373 -0.00106 0.00137
Pt1 0.03555 -0.06501 -0.15338
Pt2 0.00269 -0.00299 0.00320
Pb1 0.00320 0.00179 -0.00205
Pb2 -0.00603 0.00132 0.00878
Pb3 0.00047 -0.00109 -0.00462
Pb4 0.00236 -0.00120 -0.00631

F2 moved by 0.01500 -0.00002 0.00001
C1 0.00062 -0.00290 -0.00085
F1 0.00076 -0.00155 0.00052
F2 -0.11461 -0.05085 -0.05352
F3 0.00422 -0.00258 -0.00467
F4 -0.00296 0.00130 0.00280
F5 0.00186 0.00035 0.00091
F6 0.00074 -0.00051 -0.00114
F7 -0.00279 0.00093 0.00040
F8 -0.00194 -0.00268 0.00050
F9 0.00277 -0.00027 0.00170
F10 0.00309 0.00144 -0.00046
F11 -0.00182 0.00096 -0.00080
F12 0.00088 -0.00038 -0.00044
F13 0.00494 -0.00083 0.00083
F14 0.00031 0.00239 0.00118
F15 -0.00034 0.00237 -0.00044
F16 -0.00228 -0.00024 -0.00034
F17 0.00779 -0.01889 -0.02187
F18 -0.00204 -0.00094 -0.00073
F19 0.00151 0.00051 0.00189
F20 0.03957 0.01987 0.02214
F21 -0.00143 0.00270 -0.00052
F22 -0.00917 -0.00156 0.01129
F23 0.00041 -0.00022 0.00084
F24 0.00049 0.00102 0.00115
F25 0.00143 0.00033 -0.00188
F26 -0.00036 0.00184 -0.00223
F27 -0.00813 0.01124 0.00123
F28 -0.00032 -0.00412 -0.00130
F29 -0.00214 0.00275 -0.00159
F30 0.00093 0.00255 -0.00105
F31 -0.00020 -0.00063 -0.00183
F32 -0.00040 -0.00102 0.00171
F33 0.00222 0.00171 -0.00138
F34 0.00536 0.00309 -0.00106
F35 0.00034 0.00148 0.00162
F36 0.00109 -0.00075 0.00072
Na1 0.00817 0.00459 0.00565
Na2 0.00125 0.00149 -0.00084
Na3 0.00085 -0.00091 0.00010
Na4 -0.00469 -0.00111 0.00082
Si1 0.06521 0.03565 0.03095
Mn1 0.00313 -0.00355 0.00191
Se1 -0.00998 -0.00362 0.00037
Pt1 -0.00260 0.00191 0.00178
Pt2 -0.00200 -0.00069 0.00168
Pb1 -0.00329 -0.00173 -0.00218
Pb2 0.00958 0.00159 0.00693
Pb3 0.00188 -0.00276 0.00088
Pb4 0.00209 0.00127 -0.00143

F2 moved by -0.01500 0.00002 -0.00001
C1 -0.00182 -0.00556 0.00594
F1 0.00012 -0.00023 0.00232
F2 0.11457 0.05220 0.05544
F3 -0.00305 0.00046 0.00280
F4 0.00229 -0.00150 -0.00077
F5 0.00112 0.00057 -0.00112
F6 0.00068 -0.00105 -0.00129
F7 -0.00152 0.00077 -0.00070
F8 0.00147 0.00283 -0.00122
F9 0.00163 0.00084 -0.00097
F10 0.00100 0.00137 -0.00009
F11 -0.00280 0.00091 -0.00076
F12 -0.00060 -0.00008 -0.00001
F13 -0.00647 0.00313 -0.00292
F14 0.00103 0.00333 0.00106
F15 -0.00221 0.00270 -0.00029
F16 0.00258 0.00111 0.00413
F17 -0.00453 0.01785 0.02218
F18 -0.00280 -0.00221 -0.00205
F19 0.00150 0.00057 0.00192
F20 -0.04329 -0.01796 -0.02144
F21 -0.00240 0.00221 -0.00052
F22 0.00736 -0.00252 -0.00901
F23 0.00041 -0.00068 0.00103
F24 0.00063 0.00107 0.00116
F25 0.00125 0.00024 -0.00140
F26 -0.00059 0.00200 -0.00219
F27 0.00670 -0.01193 -0.00097
F28 -0.00216 -0.00531 -0.00057
F29 0.00190 -0.00201 -0.00068
F30 0.00255 0.00451 -0.00583
F31 -0.00005 -0.00049 -0.00165
F32 -0.00004 0.00020 0.00092
F33 -0.00291 0.00039 -0.00138
F34 -0.00127 -0.00173 0.00272
F35 0.00022 0.00091 0.00135
F36 0.00043 -0.00012 0.00013
Na1 -0.00943 -0.00783 -0.00402
Na2 0.00028 0.00096 -0.00108
Na3 0.00090 -0.00076 0.00034
Na4 0.00555 -0.00120 0.00045
Si1 -0.06128 -0.02702 -0.03462
Mn1 -0.00016 -0.00119 0.00260
Se1 0.00224 -0.00344 0.00292
Pt1 -0.00091 0.00025 -0.00094
Pt2 0.00268 0.00068 0.00131
Pb1 -0.00299 -0.00102 -0.00090
Pb2 -0.00937 -0.00247 -0.00372
Pb3 0.00022 -0.00343 -0.00547
Pb4 0.00134 -0.00030 -0.00216

F2 moved by 0.00525 0.01405 -0.00001
C1 0.00018 -0.00197 -0.00080
F1 0.00041 0.00021 0.00278
F2 -0.08943 -0.19750 -0.11351
F3 -0.00088 0.00082 0.00245
F4 0.00127 0.00273 0.00771
F5 0.00196 0.00024 0.00099
F6 0.00331 0.00114 -0.00170
F7 -0.00255 0.00065 0.00039
F8 -0.00029 0.00174 -0.00071
F9 0.00231 -0.00018 -0.00062
F10 0.00191 0.00144 -0.00042
F11 -0.00237 0.00174 -0.00119
F12 0.00058 -0.00069 0.00011
F13 0.00139 -0.00205 -0.00016
F14 0.00075 0.00421 0.00212
F15 -0.00186 0.00317 0.00027
F16 -0.00011 0.00187 0.00306
F17 -0.01120 0.00612 0.01707
F18 -0.00201 -0.00062 -0.00023
F19 0.00196 0.00124 0.00251
F20 0.03128 0.00529 0.01544
F21 -0.00270 0.00707 -0.00109
F22 -0.00377 -0.01106 0.00296
F23 0.00041 -0.00066 0.00119
F24 0.00082 0.00195 0.00151
F25 0.00158 0.00032 -0.00237
F26 -0.00038 0.00297 -0.00294
F27 0.01074 0.06238 0.00594
F28 -0.00102 -0.00557 -0.00116
F29 -0.00366 0.01793 -0.00321
F30 0.00096 0.00231 -0.00142
F31 -0.00008 0.00011 -0.00273
F32 -0.00045 -0.00141 0.00167
F33 0.00026 0.00248 -0.00375
F34 0.00343 -0.00099 0.00004
F35 0.00028 0.00229 0.00169
F36 0.00099 -0.00015 0.00157
Na1 0.00946 0.00837 0.00731
Na2 0.00103 0.00198 -0.00008
Na3 0.00126 -0.00592 0.00072
Na4 -0.00096 -0.00036 0.00102
Si1 0.04592 0.11288 0.06324
Mn1 0.00183 -0.01364 0.00406
Se1 -0.00650 -0.00147 0.00085
Pt1 -0.00242 -0.00176 -0.00214
Pt2 -0.00063 -0.00065 0.00445
Pb1 -0.00484 -0.00541 -0.00324
Pb2 0.00811 0.00211 0.00119
Pb3 0.00192 -0.00342 -0.00746
Pb4 0.00183 -0.00225 -0.00344

F2 moved by -0.00525 -0.01405 0.00001
C1 -0.00137 -0.00646 0.00584
F1 0.00046 -0.00197 0.00009
F2 0.08752 0.19120 0.10794
F3 0.00197 -0.00289 -0.00422
F4 -0.00192 -0.00293 -0.00560
F5 0.00102 0.00068 -0.00119
F6 -0.00187 -0.00270 -0.00072
F7 -0.00177 0.00105 -0.00068
F8 -0.00012 -0.00150 -0.00004
F9 0.00210 0.00075 0.00133
F10 0.00216 0.00135 -0.00011
F11 -0.00227 0.00013 -0.00037
F12 -0.00030 0.00022 -0.00055
F13 -0.00280 0.00427 -0.00186
F14 0.00058 0.00150 0.00013
F15 -0.00069 0.00189 -0.00099
F16 0.00046 -0.00100 0.00076
F17 0.01426 -0.00750 -0.01688
F18 -0.00283 -0.00253 -0.00256
F19 0.00106 -0.00016 0.00131
F20 -0.03587 -0.00423 -0.01527
F21 -0.00111 -0.00225 0.00005
F22 0.00205 0.00698 -0.00086
F23 0.00040 -0.00023 0.00067
F24 0.00030 0.00013 0.00076
F25 0.00111 0.00026 -0.00093
F26 -0.00058 0.00090 -0.00151
F27 -0.01152 -0.06010 -0.00548
F28 -0.00146 -0.00384 -0.00072
F29 0.00350 -0.01787 0.00102
F30 0.00251 0.00473 -0.00542
F31 -0.00017 -0.00123 -0.00073
F32 0.00001 0.00058 0.00096
F33 -0.00098 -0.00036 0.00097
F34 0.00061 0.00231 0.00165
F35 0.00029 0.00012 0.00129
F36 0.00054 -0.00073 -0.00068
Na1 -0.01116 -0.01171 -0.00591
Na2 0.00050 0.00048 -0.00186
Na3 0.00051 0.00418 -0.00027
Na4 0.00183 -0.00191 0.00028
Si1 -0.03870 -0.09806 -0.05894
Mn1 0.00103 0.00904 0.00047
Se1 -0.00127 -0.00544 0.00235
Pt1 -0.00107 0.00386 0.00294
Pt2 0.00132 0.00060 -0.00144
Pb1 -0.00144 0.00266 0.00011
Pb2 -0.00863 -0.00270 0.00211
Pb3 0.00020 -0.00276 0.00284
Pb4 0.00159 0.00321 -0.00014

F2 moved by 0.00423 0.00017 0.01439
C1 0.00117 -0.00081 -0.00852
F1 0.00048 -0.00018 0.00277
F2 -0.08645 -0.11437 -0.20188
F3 0.00040 0.00009 0.00079
F4 0.00151 0.00578 0.00426
F5 0.00324 0.00025 0.00350
F6 0.00172 0.00001 -0.00194
F7 -0.00348 0.00090 0.00157
F8 0.00026 0.00122 -0.00092
F9 0.00298 -0.00034 -0.00117
F10 0.00196 0.00091 0.00014
F11 -0.00247 0.00082 -0.00079
F12 0.00001 -0.00046 0.00114
F13 0.00282 -0.00136 -0.00068
F14 0.00113 0.00446 0.00246
F15 -0.00256 0.00333 0.00010
F16 -0.00102 0.00196 0.00217
F17 -0.01163 0.01481 0.01180
F18 -0.00180 -0.00036 -0.00014
F19 0.00197 0.00114 0.00272
F20 0.02979 0.01304 0.00633
F21 -0.00216 0.00441 -0.00140
F22 0.00760 -0.00166 0.06487
F23 0.00038 -0.00145 0.00253
F24 0.00052 0.00116 0.00070
F25 0.00142 0.00011 -0.00155
F26 -0.00040 0.00168 -0.00187
F27 -0.00231 0.00452 -0.00755
F28 -0.00168 -0.00584 -0.00094
F29 -0.00129 0.00360 -0.00350
F30 0.00010 0.00073 0.00473
F31 -0.00018 -0.00049 -0.00291
F32 -0.00047 -0.00172 0.00267
F33 -0.00019 0.00188 -0.00353
F34 -0.00174 -0.00133 0.00134
F35 0.00022 0.00123 0.00129
F36 0.00111 -0.00063 0.00331
Na1 0.00605 0.00408 0.00708
Na2 0.00038 0.00500 -0.00203
Na3 0.00098 -0.00212 0.00106
Na4 -0.00070 -0.00090 0.00187
Si1 0.04643 0.07739 0.11630
Mn1 0.00117 -0.00661 0.00472
Se1 -0.00400 0.00090 -0.00088
Pt1 -0.00280 0.00004 -0.00314
Pt2 0.00003 0.00119 0.00323
Pb1 -0.00454 -0.00428 -0.00341
Pb2 0.01032 -0.00388 0.00756
Pb3 0.00383 -0.00641 -0.01015
Pb4 0.00187 -0.00138 -0.00418

F2 moved by -0.00423 -0.00017 -0.01439
C1 -0.00245 -0.00771 0.01370
F1 0.00039 -0.00158 0.00012
F2 0.08394 0.10723 0.19486
F3 0.00067 -0.00215 -0.00253
F4 -0.00214 -0.00590 -0.00222
F5 -0.00026 0.00069 -0.00374
F6 -0.00028 -0.00157 -0.00051
F7 -0.00080 0.00080 -0.00189
F8 -0.00069 -0.00100 0.00017
F9 0.00144 0.00091 0.00187
F10 0.00211 0.00190 -0.00068
F11 -0.00216 0.00105 -0.00079
F12 0.00027 0.00000 -0.00158
F13 -0.00428 0.00358 -0.00134
F14 0.00022 0.00128 -0.00021
F15 -0.00003 0.00175 -0.00084
F16 0.00139 -0.00111 0.00166
F17 0.01461 -0.01588 -0.01174
F18 -0.00305 -0.00279 -0.00264
F19 0.00105 -0.00005 0.00110
F20 -0.03439 -0.01161 -0.00654
F21 -0.00167 0.00052 0.00036
F22 -0.00889 -0.00249 -0.05948
F23 0.00043 0.00052 -0.00064
F24 0.00060 0.00094 0.00162
F25 0.00127 0.00046 -0.00176
F26 -0.00056 0.00217 -0.00254
F27 0.00097 -0.00538 0.00778
F28 -0.00080 -0.00359 -0.00096
F29 0.00102 -0.00282 0.00123
F30 0.00339 0.00639 -0.01186
F31 -0.00007 -0.00063 -0.00059
F32 0.00005 0.00093 -0.00005
F33 -0.00051 0.00025 0.00073
F34 0.00584 0.00268 0.00037
F35 0.00034 0.00116 0.00167
F36 0.00042 -0.00024 -0.00241
Na1 -0.00732 -0.00722 -0.00525
Na2 0.00116 -0.00247 0.00011
Na3 0.00078 0.00043 -0.00062
Na4 0.00156 -0.00137 -0.00056
Si1 -0.03880 -0.06021 -0.11304
Mn1 0.00175 0.00184 -0.00018
Se1 -0.00378 -0.00791 0.00405
Pt1 -0.00069 0.00210 0.00389
Pt2 0.00064 -0.00121 -0.00016
Pb1 -0.00176 0.00148 0.00034
Pb2 -0.01083 0.00342 -0.00444
Pb3 -0.00165 0.00014 0.00551
Pb4 0.00156 0.00234 0.00057

F3 moved by 0.01500 -0.00002 0.00001
C1 -0.00164 -0.00365 0.00256
F1 -0.01137 -0.01144 -0.01528
F2 0.00397 -0.00203 0.00015
F3 -0.10513 0.05054 0.08100
F4 -0.00064 -0.00134 -0.00022
F5 0.00170 0.00044 -0.00002
F6 0.00155 -0.00046 -0.00188
F7 -0.00170 0.00058 -0.00024
F8 0.00133 0.00167 -0.00134
F9 0.00029 0.00132 -0.00256
F10 0.00127 0.00100 0.00028
F11 -0.00346 0.00145 -0.00137
F12 -0.00074 0.00029 0.00041
F13 -0.00171 0.00142 -0.00041
F14 0.00014 0.00257 0.00122
F15 -0.00108 0.00196 -0.00072
F16 0.01286 0.00377 0.00524
F17 0.00195 -0.00105 -0.00067
F18 0.00691 -0.01006 -0.01462
F19 -0.00410 0.00063 0.00375
F20 -0.00194 -0.00256 -0.00190
F21 -0.00193 0.00288 -0.00065
F22 -0.00041 -0.00211 0.00021
F23 -0.00032 0.00201 0.00086
F24 0.00110 0.00116 0.00185
F25 0.00141 0.00038 -0.00151
F26 -0.00075 -0.00018 -0.00281
F27 -0.00040 -0.00107 0.00024
F28 -0.00136 -0.00457 -0.00113
F29 0.00309 0.00387 -0.00196
F30 0.00192 0.00350 -0.00348
F31 -0.00008 -0.00052 -0.00341
F32 -0.00013 -0.00067 0.00129
F33 -0.00146 0.00120 0.00112
F34 0.00050 -0.00235 0.00166
F35 0.00013 0.00138 0.00124
F36 0.00097 -0.00092 0.00120
Na1 0.00423 -0.00054 0.00181
Na2 0.00056 0.00021 0.00109
Na3 0.00188 -0.00052 -0.00037
Na4 0.00088 -0.00085 0.00110
Si1 0.00024 0.00737 0.00101
Mn1 -0.00065 -0.00518 0.00363
Se1 -0.00073 -0.00112 -0.00038
Pt1 0.07668 -0.02900 -0.04390
Pt2 0.00268 -0.00097 0.00189
Pb1 -0.00053 0.00040 0.00103
Pb2 0.01523 -0.00432 -0.00809
Pb3 0.00093 -0.00256 -0.00179
Pb4 -0.00212 -0.00194 -0.00517

F3 moved by -0.01500 0.00002 -0.00001
C1 0.00044 -0.00483 0.00253
F1 0.01208 0.00955 0.01795
F2 -0.00329 0.00373 0.00250
F3 0.10652 -0.05227 -0.08224
F4 0.00002 0.00120 0.00231
F5 0.00128 0.00048 -0.00019
F6 -0.00012 -0.00110 -0.00055
F7 -0.00262 0.00113 -0.00006
F8 -0.00179 -0.00149 0.00062
F9 0.00415 -0.00077 0.00329
F10 0.00281 0.00180 -0.00083
F11 -0.00116 0.00042 -0.00019
F12 0.00103 -0.00079 -0.00085
F13 0.00030 0.00077 -0.00163
F14 0.00121 0.00315 0.00102
F15 -0.00149 0.00312 -0.00001
F16 -0.01306 -0.00296 -0.00149
F17 0.00117 -0.00016 0.00084
F18 -0.01106 0.00661 0.01120
F19 0.00712 0.00042 0.00004
F20 -0.00321 0.00372 0.00176
F21 -0.00190 0.00203 -0.00039
F22 -0.00121 -0.00198 0.00256
F23 0.00115 -0.00290 0.00103
F24 0.00001 0.00092 0.00045
F25 0.00128 0.00020 -0.00180
F26 -0.00023 0.00402 -0.00162
F27 -0.00081 0.00083 0.00006
F28 -0.00113 -0.00486 -0.00076
F29 -0.00336 -0.00324 -0.00030
F30 0.00155 0.00355 -0.00340
F31 -0.00016 -0.00060 -0.00006
F32 -0.00031 -0.00015 0.00134
F33 0.00076 0.00093 -0.00397
F34 0.00358 0.00372 0.00005
F35 0.00044 0.00102 0.00173
F36 0.00056 0.00004 -0.00030
Na1 -0.00428 -0.00178 0.00065
Na2 0.00098 0.00230 -0.00305
Na3 -0.00012 -0.00122 0.00083
Na4 0.00000 -0.00142 0.00020
Si1 0.00411 0.00036 -0.00566
Mn1 0.00358 0.00047 0.00088
Se1 -0.00709 -0.00584 0.00360
Pt1 -0.08010 0.03060 0.04382
Pt2 -0.00204 0.00096 0.00116
Pb1 -0.00580 -0.00320 -0.00416
Pb2 -0.01653 0.00425 0.01230
Pb3 0.00122 -0.00367 -0.00289
Pb4 0.00556 0.00298 0.00164

F3 moved by 0.00525 0.01405 -0.00001
C1 -0.00124 -0.00585 0.00440
F1 -0.00972 -0.00727 0.01617
F2 0.00023 0.00219 0.00239
F3 0.01067 -0.08780 -0.07639
F4 0.00024 0.00085 0.00179
F5 0.00147 0.00066 -0.00048
F6 0.00081 -0.00090 -0.00089
F7 -0.00202 0.00099 -0.00042
F8 0.00155 -0.00052 -0.00135
F9 0.00282 -0.00011 0.00133
F10 0.00322 0.00292 -0.00061
F11 -0.00151 0.00049 -0.00031
F12 -0.00067 0.00498 -0.00091
F13 -0.00208 0.00730 0.00014
F14 0.00123 0.00366 0.00104
F15 -0.00186 0.00333 -0.00023
F16 0.00451 -0.00212 0.00047
F17 0.00166 -0.00028 0.00049
F18 0.00087 -0.00865 -0.00980
F19 0.00035 0.00083 0.00210
F20 -0.00270 0.00097 0.00037
F21 -0.00190 0.00307 -0.00024
F22 -0.00083 -0.00210 0.00204
F23 0.00261 -0.00589 -0.00037
F24 0.00056 0.00135 0.00102
F25 0.00088 -0.00002 -0.00055
F26 -0.00395 0.00619 0.00407
F27 -0.00059 0.00064 0.00017
F28 -0.00126 -0.00503 -0.00075
F29 -0.00131 -0.00227 -0.00034
F30 0.00211 0.00398 -0.00450
F31 0.00007 -0.00045 -0.00029
F32 -0.00010 0.00043 0.00109
F33 -0.00098 -0.00029 0.00072
F34 0.00151 0.00150 0.00152
F35 0.00026 0.00078 0.00157
F36 -0.00028 0.00125 -0.00178
Na1 0.00121 0.00145 0.00164
Na2 0.00070 0.00258 -0.00238
Na3 0.00130 -0.00207 0.00183
Na4 0.00052 -0.00159 -0.00022
Si1 0.00188 0.00182 -0.00446
Mn1 0.00024 -0.00136 0.00143
Se1 -0.00176 -0.01221 0.00351
Pt1 -0.01258 0.09605 0.06344
Pt2 0.00012 0.00096 -0.00077
Pb1 -0.00565 -0.00373 -0.00392
Pb2 0.00595 0.00324 -0.00030
Pb3 0.00140 -0.00414 -0.00146
Pb4 0.00202 0.00025 -0.00103

F3 moved by -0.00525 -0.01405 0.00001
C1 0.00003 -0.00261 0.00069
F1 0.01081 0.00571 -0.01344
F2 0.00052 -0.00055 0.00025
F3 -0.01139 0.08611 0.07676
F4 -0.00085 -0.00100 0.00029
F5 0.00152 0.00027 0.00027
F6 0.00062 -0.00066 -0.00153
F7 -0.00229 0.00071 0.00012
F8 -0.00205 0.00069 0.00065
F9 0.00160 0.00068 -0.00062
F10 0.00086 -0.00010 0.00007
F11 -0.00312 0.00138 -0.00126
F12 0.00094 -0.00528 0.00043
F13 0.00065 -0.00492 -0.00210
F14 0.00012 0.00208 0.00120
F15 -0.00072 0.00175 -0.00049
F16 -0.00425 0.00304 0.00332
F17 0.00148 -0.00094 -0.00033
F18 -0.00566 0.00548 0.00710
F19 0.00273 0.00025 0.00168
F20 -0.00246 0.00013 -0.00054
F21 -0.00194 0.00185 -0.00080
F22 -0.00078 -0.00200 0.00072
F23 -0.00183 0.00497 0.00222
F24 0.00056 0.00074 0.00128
F25 0.00181 0.00059 -0.00275
F26 0.00321 -0.00261 -0.00873
F27 -0.00061 -0.00091 0.00013
F28 -0.00123 -0.00439 -0.00114
F29 0.00105 0.00294 -0.00193
F30 0.00137 0.00307 -0.00239
F31 -0.00031 -0.00067 -0.00318
F32 -0.00034 -0.00125 0.00154
F33 0.00028 0.00241 -0.00356
F34 0.00252 -0.00016 0.00020
F35 0.00031 0.00162 0.00140
F36 0.00180 -0.00210 0.00265
Na1 -0.00160 -0.00393 0.00065
Na2 0.00083 -0.00008 0.00043
Na3 0.00045 0.00035 -0.00139
Na4 0.00036 -0.00068 0.00151
Si1 0.00243 0.00597 -0.00016
Mn1 0.00272 -0.00338 0.00309
Se1 -0.00598 0.00515 -0.00031
Pt1 0.00996 -0.09456 -0.06441
Pt2 0.00055 -0.00099 0.00381
Pb1 -0.00067 0.00094 0.00080
Pb2 -0.00612 -0.00364 0.00347
Pb3 0.00075 -0.00209 -0.00318
Pb4 0.00142 0.00069 -0.00255

F3 moved by 0.00423 0.00017 0.01439
C1 -0.00077 -0.00547 0.00428
F1 -0.01361 0.01777 0.01557
F2 -0.00222 0.00481 0.00367
F3 0.04736 -0.09279 -0.17529
F4 0.00048 0.00171 0.00296
F5 0.00134 0.00056 -0.00047
F6 0.00030 -0.00156 0.00023
F7 -0.00214 0.00101 -0.00041
F8 -0.00194 -0.00144 0.00019
F9 0.00338 -0.00047 0.00242
F10 0.00287 0.00212 -0.00116
F11 -0.00028 -0.00009 0.00062
F12 0.00039 -0.00148 -0.00161
F13 -0.00207 0.00689 -0.00211
F14 0.00130 0.00369 0.00120
F15 -0.00161 0.00373 0.00035
F16 0.00415 -0.00217 -0.00323
F17 0.00129 0.00011 0.00146
F18 -0.00240 -0.00502 -0.00812
F19 0.00275 0.00022 0.00199
F20 -0.00289 0.00306 0.00164
F21 -0.00187 0.00199 -0.00029
F22 -0.00109 -0.00204 0.00317
F23 0.00014 -0.00001 0.00229
F24 0.00052 0.00099 0.00003
F25 -0.00028 -0.00049 0.00266
F26 0.00154 -0.00028 -0.01168
F27 -0.00064 0.00090 0.00025
F28 -0.00104 -0.00443 -0.00026
F29 -0.00229 -0.00455 0.00032
F30 0.00199 0.00390 -0.00443
F31 0.00000 -0.00056 0.00130
F32 -0.00015 0.00024 0.00113
F33 -0.00031 0.00033 0.01357
F34 0.00324 0.00250 -0.00068
F35 0.00044 0.00044 0.00219
F36 0.00000 0.00086 -0.00213
Na1 0.00145 -0.00053 0.00448
Na2 0.00097 0.00323 -0.00472
Na3 0.00058 0.00193 -0.00007
Na4 0.00030 -0.00194 -0.00046
Si1 0.00287 -0.00061 -0.00762
Mn1 0.00226 0.00172 -0.00005
Se1 -0.00366 -0.00840 0.00850
Pt1 -0.03800 0.07312 0.15643
Pt2 0.00106 0.00152 -0.00725
Pb1 -0.00816 -0.00466 -0.00730
Pb2 -0.00080 0.00284 0.00906
Pb3 0.00136 -0.00422 -0.00349
Pb4 0.00392 0.00110 0.00083

F3 moved by -0.00423 -0.00017 -0.01439
C1 -0.00043 -0.00297 0.00077
F1 0.01496 -0.01998 -0.01286
F2 0.00292 -0.00313 -0.00102
F3 -0.05086 0.09664 0.18047
F4 -0.00111 -0.00187 -0.00089
F5 0.00165 0.00036 0.00027
F6 0.00115 0.00000 -0.00267
F7 -0.00218 0.00069 0.00012
F8 0.00150 0.00164 -0.00093
F9 0.00101 0.00104 -0.00174
F10 0.00120 0.00068 0.00061
F11 -0.00435 0.00196 -0.00218
F12 -0.00009 0.00099 0.00117
F13 0.00065 -0.00461 0.00007
F14 0.00004 0.00205 0.00106
F15 -0.00095 0.00134 -0.00108
F16 -0.00384 0.00304 0.00706
F17 0.00184 -0.00132 -0.00130
F18 -0.00258 0.00206 0.00557
F19 0.00028 0.00091 0.00186
F20 -0.00226 -0.00194 -0.00181
F21 -0.00196 0.00292 -0.00076
F22 -0.00053 -0.00204 -0.00042
F23 0.00070 -0.00096 -0.00044
F24 0.00060 0.00110 0.00226
F25 0.00294 0.00105 -0.00588
F26 -0.00261 0.00425 0.00741
F27 -0.00056 -0.00115 0.00005
F28 -0.00144 -0.00498 -0.00162
F29 0.00204 0.00521 -0.00259
F30 0.00149 0.00315 -0.00243
F31 -0.00025 -0.00057 -0.00480
F32 -0.00029 -0.00107 0.00151
F33 -0.00031 0.00177 -0.01587
F34 0.00083 -0.00119 0.00237
F35 0.00013 0.00195 0.00078
F36 0.00154 -0.00174 0.00303
Na1 -0.00174 -0.00188 -0.00216
Na2 0.00056 -0.00075 0.00279
Na3 0.00119 -0.00364 0.00054
Na4 0.00058 -0.00034 0.00177
Si1 0.00144 0.00837 0.00300
Mn1 0.00065 -0.00645 0.00462
Se1 -0.00412 0.00148 -0.00525
Pt1 0.03853 -0.07699 -0.16365
Pt2 -0.00031 -0.00155 0.01020
Pb1 0.00190 0.00192 0.00421
Pb2 0.00022 -0.00322 -0.00555
Pb3 0.00077 -0.00200 -0.00120
Pb4 -0.00052 -0.00019 -0.00450

F4 moved by 0.01500 -0.00002 0.00001
C1 -0.00241 -0.00273 0.00086
F1 0.00368 0.00194 0.00438
F2 -0.00225 0.00355 0.00398
F3 0.00022 -0.00033 0.00003
F4 -0.10198 -0.04485 -0.03729
F5 0.00236 0.00002 0.00132
F6 0.00288 0.00172 -0.00374
F7 -0.00107 0.00046 -0.00034
F8 0.00062 -0.00012 -0.00053
F9 0.00122 0.00044 0.00019
F10 0.00199 0.00105 -0.00020
F11 -0.00455 0.00558 -0.00276
F12 0.00000 -0.00034 -0.00134
F13 0.00018 0.00128 -0.00075
F14 -0.00305 -0.00200 -0.00338
F15 0.00567 -0.00057 0.00092
F16 -0.00019 0.00046 0.00159
F17 0.05128 0.02151 0.02185
F18 -0.00176 -0.00129 -0.00114
F19 0.00059 0.00238 0.00478
F20 0.00384 -0.02209 -0.02367
F21 -0.00068 0.00117 -0.00062
F22 -0.00578 0.01775 0.00195
F23 0.00030 0.00049 0.00053
F24 0.00055 0.00079 0.00057
F25 0.00135 0.00045 -0.00187
F26 -0.00045 0.00181 -0.00192
F27 -0.00701 -0.00051 0.01327
F28 -0.00013 -0.00328 -0.00103
F29 -0.00016 0.00093 -0.00119
F30 0.00179 0.00315 -0.00271
F31 0.00121 -0.00021 -0.00372
F32 -0.00002 -0.00126 0.00167
F33 -0.00026 0.00136 -0.00152
F34 0.00228 0.00121 0.00037
F35 -0.00044 0.00024 0.00100
F36 0.00071 -0.00156 -0.00194
Na1 -0.00060 -0.00230 0.00037
Na2 0.00078 -0.00070 -0.00024
Na3 0.00160 0.00077 -0.00023
Na4 -0.00591 -0.00054 0.00137
Si1 0.05500 0.01733 0.01229
Mn1 -0.00138 -0.00191 0.00478
Se1 -0.00432 -0.00331 0.00317
Pt1 -0.00236 -0.00147 -0.00199
Pt2 0.00243 -0.00159 0.00247
Pb1 0.00356 0.00272 0.00328
Pb2 0.00090 0.00002 0.00252
Pb3 -0.00242 0.00069 0.00631
Pb4 0.00223 0.00178 -0.00172

F4 moved by -0.01500 0.00002 -0.00001
C1 0.00124 -0.00570 0.00417
F1 -0.00276 -0.00366 -0.00146
F2 0.00301 -0.00183 -0.00130
F3 0.00088 -0.00174 -0.00180
F4 0.10300 0.04606 0.04076
F5 0.00061 0.00090 -0.00151
F6 -0.00143 -0.00323 0.00125
F7 -0.00326 0.00124 0.00005
F8 -0.00105 0.00032 -0.00022
F9 0.00317 0.00014 0.00052
F10 0.00208 0.00175 -0.00033
F11 -0.00012 -0.00364 0.00115
F12 0.00028 -0.00012 0.00093
F13 -0.00160 0.00094 -0.00127
F14 0.00439 0.00771 0.00562
F15 -0.00820 0.00566 -0.00164
F16 0.00052 0.00043 0.00225
F17 -0.04993 -0.02361 -0.02274
F18 -0.00307 -0.00184 -0.00162
F19 0.00242 -0.00126 -0.00091
F20 -0.00924 0.02305 0.02331
F21 -0.00315 0.00375 -0.00043
F22 0.00447 -0.02145 0.00080
F23 0.00052 -0.00140 0.00134
F24 0.00057 0.00130 0.00173
F25 0.00134 0.00012 -0.00143
F26 -0.00050 0.00204 -0.00249
F27 0.00605 0.00024 -0.01254
F28 -0.00236 -0.00616 -0.00086
F29 -0.00008 -0.00023 -0.00109
F30 0.00167 0.00389 -0.00415
F31 -0.00144 -0.00091 0.00020
F32 -0.00042 0.00042 0.00097
F33 -0.00044 0.00077 -0.00128
F34 0.00177 0.00012 0.00135
F35 0.00099 0.00214 0.00196
F36 0.00083 0.00069 0.00288
Na1 -0.00008 -0.00028 0.00177
Na2 0.00075 0.00315 -0.00167
Na3 0.00016 -0.00244 0.00066
Na4 0.00679 -0.00170 -0.00003
Si1 -0.05079 -0.01062 -0.01799
Mn1 0.00429 -0.00285 -0.00020
Se1 -0.00345 -0.00364 -0.00003
Pt1 -0.00116 0.00356 0.00271
Pt2 -0.00170 0.00157 0.00060
Pb1 -0.00971 -0.00523 -0.00611
Pb2 -0.00131 -0.00053 0.00076
Pb3 0.00427 -0.00699 -0.01078
Pb4 0.00121 -0.00084 -0.00190

F4 moved by 0.00525 0.01405 -0.00001
C1 0.00019 -0.00077 0.00243
F1 0.00530 0.00428 0.00661
F2 0.00076 0.00416 0.00753
F3 -0.00075 0.00059 0.00153
F4 -0.07737 -0.17717 -0.09858
F5 0.00096 -0.00021 -0.00045
F6 0.00553 0.00294 -0.00539
F7 -0.00180 0.00038 -0.00030
F8 0.00120 0.00119 -0.00111
F9 -0.00071 0.00185 -0.00024
F10 0.00114 0.00041 0.00042
F11 -0.00545 0.00736 -0.00356
F12 -0.00011 -0.00038 -0.00036
F13 -0.00011 0.00044 0.00054
F14 -0.00635 0.00286 0.00861
F15 0.00583 -0.00260 -0.00008
F16 0.00099 0.00228 0.00404
F17 0.03941 0.00593 0.01375
F18 -0.00160 -0.00068 -0.00082
F19 0.00059 0.00350 0.00604
F20 -0.01944 0.01017 0.01844
F21 -0.00106 0.00038 -0.00070
F22 0.01517 0.06603 0.00421
F23 0.00051 0.00113 -0.00014
F24 0.00054 0.00069 0.00058
F25 0.00126 0.00084 -0.00209
F26 -0.00050 0.00210 -0.00203
F27 -0.00345 -0.00873 0.00186
F28 0.00009 -0.00110 -0.00123
F29 0.00007 0.00258 -0.00123
F30 0.00143 0.00295 -0.00298
F31 0.00181 0.00057 -0.00519
F32 -0.00036 -0.00259 0.00166
F33 -0.00029 0.00189 -0.00216
F34 0.00145 0.00042 0.00137
F35 -0.00058 0.00702 0.00158
F36 0.00093 -0.00203 -0.00007
Na1 -0.00107 -0.00296 -0.00013
Na2 0.00084 -0.00423 0.00114
Na3 0.00170 -0.00025 0.00168
Na4 -0.00129 0.00031 0.00175
Si1 0.03451 0.07799 0.03387
Mn1 -0.00290 -0.00296 0.00665
Se1 -0.00278 -0.00012 -0.00096
Pt1 -0.00241 -0.00414 -0.00383
Pt2 0.00296 -0.00742 0.00308
Pb1 0.00157 0.00504 0.00621
Pb2 0.00148 -0.00637 -0.00254
Pb3 -0.00046 0.00744 0.00476
Pb4 0.00264 -0.00096 -0.00421

F4 moved by -0.00525 -0.01405 0.00001
C1 -0.00133 -0.00762 0.00267
F1 -0.00431 -0.00593 -0.00361
F2 -0.00002 -0.00241 -0.00489
F3 0.00185 -0.00264 -0.00327
F4 0.07974 0.18390 0.10710
F5 0.00199 0.00113 0.00021
F6 -0.00396 -0.00437 0.00282
F7 -0.00252 0.00132 0.00000
F8 -0.00161 -0.00099 0.00035
F9 0.00511 -0.00126 0.00093
F10 0.00292 0.00238 -0.00095
F11 0.00077 -0.00543 0.00195
F12 0.00039 -0.00009 -0.00008
F13 -0.00131 0.00178 -0.00256
F14 0.00758 0.00275 -0.00634
F15 -0.00831 0.00757 -0.00065
F16 -0.00067 -0.00139 -0.00019
F17 -0.03683 -0.00699 -0.01392
F18 -0.00322 -0.00244 -0.00194
F19 0.00240 -0.00236 -0.00214
F20 0.01426 -0.00868 -0.01851
F21 -0.00276 0.00448 -0.00035
F22 -0.01739 -0.07302 -0.00161
F23 0.00031 -0.00203 0.00203
F24 0.00058 0.00139 0.00170
F25 0.00142 -0.00026 -0.00121
F26 -0.00045 0.00174 -0.00237
F27 0.00239 0.00842 -0.00086
F28 -0.00257 -0.00828 -0.00066
F29 -0.00031 -0.00190 -0.00106
F30 0.00204 0.00409 -0.00390
F31 -0.00203 -0.00169 0.00163
F32 -0.00008 0.00173 0.00098
F33 -0.00041 0.00024 -0.00065
F34 0.00261 0.00092 0.00034
F35 0.00110 -0.00451 0.00138
F36 0.00061 0.00114 0.00097
Na1 0.00040 0.00037 0.00226
Na2 0.00067 0.00671 -0.00307
Na3 0.00007 -0.00140 -0.00123
Na4 0.00220 -0.00258 -0.00045
Si1 -0.03277 -0.07582 -0.04613
Mn1 0.00575 -0.00173 -0.00203
Se1 -0.00499 -0.00682 0.00412
Pt1 -0.00111 0.00618 0.00449
Pt2 -0.00224 0.00733 -0.00003
Pb1 -0.00709 -0.00693 -0.00855
Pb2 -0.00190 0.00580 0.00585
Pb3 0.00226 -0.01369 -0.00919
Pb4 0.00080 0.00193 0.00059

F4 moved by 0.00423 0.00017 0.01439
C1 -0.00290 -0.00336 -0.00405
F1 0.00405 0.00318 0.00593
F2 0.00135 0.00778 0.00481
F3 -0.00077 0.00040 0.00167
F4 -0.06528 -0.10280 -0.18061
F5 0.00379 -0.00014 0.00350
F6 -0.00066 -0.00219 -0.00356
F7 -0.00188 0.00061 0.00059
F8 0.00059 0.00035 -0.00072
F9 0.00024 0.00124 -0.00069
F10 0.00144 0.00073 0.00106
F11 -0.00552 0.00690 -0.00356
F12 -0.00030 0.00024 0.00164
F13 0.00012 0.00020 0.00114
F14 -0.00690 0.01065 0.01378
F15 0.00035 0.00135 -0.00277
F16 0.00135 0.00252 0.00484
F17 0.04107 0.01410 0.00417
F18 -0.00193 -0.00082 -0.00065
F19 0.00105 0.00279 0.00524
F20 -0.02234 0.02363 0.01485
F21 -0.00125 0.00057 -0.00068
F22 -0.00068 0.00908 -0.00896
F23 0.00052 -0.00063 0.00138
F24 0.00035 0.00056 0.00176
F25 0.00143 0.00055 -0.00243
F26 -0.00051 0.00086 -0.00049
F27 0.01042 -0.00128 0.05644
F28 -0.00107 -0.00396 -0.00211
F29 0.00002 0.00108 -0.00144
F30 0.00139 0.00269 -0.00061
F31 0.00174 0.00024 -0.00612
F32 0.00005 -0.00094 0.00230
F33 -0.00024 0.00140 -0.00267
F34 0.00085 0.00055 0.00211
F35 -0.00044 0.00119 0.00001
F36 0.00141 -0.00133 0.00392
Na1 -0.00110 -0.00276 -0.00027
Na2 0.00050 -0.00084 0.00052
Na3 0.00081 0.00431 -0.00028
Na4 -0.00078 -0.00046 0.00341
Si1 0.03009 0.03582 0.08411
Mn1 0.00108 -0.00062 0.00573
Se1 -0.00256 -0.00053 -0.00594
Pt1 -0.00233 -0.00144 -0.00539
Pt2 0.00373 -0.00222 0.00464
Pb1 -0.00151 -0.00141 0.00787
Pb2 0.00131 -0.00622 -0.00270
Pb3 0.00717 0.00079 0.00548
Pb4 0.00269 -0.00235 -0.00624

F4 moved by -0.00423 -0.00017 -0.01439
C1 0.00165 -0.00509 0.00909
F1 -0.00314 -0.00490 -0.00301
F2 -0.00063 -0.00615 -0.00213
F3 0.00187 -0.00247 -0.00343
F4 0.06849 0.11004 0.19231
F5 -0.00075 0.00103 -0.00361
F6 0.00206 0.00060 0.00114
F7 -0.00242 0.00109 -0.00089
F8 -0.00105 -0.00015 -0.00001
F9 0.00415 -0.00066 0.00140
F10 0.00262 0.00206 -0.00159
F11 0.00085 -0.00494 0.00195
F12 0.00058 -0.00071 -0.00208
F13 -0.00154 0.00202 -0.00316
F14 0.00799 -0.00465 -0.01121
F15 -0.00291 0.00371 0.00203
F16 -0.00102 -0.00163 -0.00099
F17 -0.03860 -0.01558 -0.00392
F18 -0.00290 -0.00231 -0.00211
F19 0.00197 -0.00169 -0.00140
F20 0.01739 -0.02269 -0.01489
F21 -0.00259 0.00433 -0.00036
F22 -0.00075 -0.01250 0.01179
F23 0.00029 -0.00027 0.00049
F24 0.00077 0.00153 0.00055
F25 0.00125 0.00003 -0.00088
F26 -0.00044 0.00300 -0.00394
F27 -0.01204 0.00113 -0.05852
F28 -0.00142 -0.00547 0.00022
F29 -0.00027 -0.00040 -0.00083
F30 0.00208 0.00435 -0.00624
F31 -0.00196 -0.00135 0.00258
F32 -0.00048 0.00011 0.00033
F33 -0.00045 0.00073 -0.00013
F34 0.00322 0.00078 -0.00039
F35 0.00100 0.00115 0.00294
F36 0.00013 0.00045 -0.00303
Na1 0.00043 0.00019 0.00240
Na2 0.00103 0.00329 -0.00243
Na3 0.00095 -0.00604 0.00068
Na4 0.00168 -0.00182 -0.00210
Si1 -0.02903 -0.03635 -0.09712
Mn1 0.00189 -0.00411 -0.00119
Se1 -0.00523 -0.00643 0.00911
Pt1 -0.00117 0.00352 0.00614
Pt2 -0.00300 0.00222 -0.00157
Pb1 -0.00443 -0.00093 -0.01064
Pb2 -0.00173 0.00574 0.00598
Pb3 -0.00512 -0.00700 -0.00995
Pb4 0.00075 0.00327 0.00261

F5 moved by 0.01500 -0.00002 0.00001
C1 0.22998 0.01928 0.12193
F1 0.00029 -0.00069 0.00099
F2 0.00072 0.00119 0.00302
F3 0.00077 -0.00115 -0.00111
F4 0.00057 -0.00094 0.00314
F5 -0.35742 -0.04415 -0.22829
F6 0.00057 -0.00088 -0.00098
F7 0.11792 -0.02278 0.04466
F8 -0.00041 -0.00009 -0.00014
F9 0.00186 0.00054 0.00092
F10 0.00243 0.00137 -0.00092
F11 -0.00211 0.00078 -0.00068
F12 0.00386 -0.00214 -0.00463
F13 -0.00059 0.00089 -0.00101
F14 0.00231 0.00086 0.00121
F15 0.00140 0.00211 -0.00098
F16 0.00022 -0.00080 0.00254
F17 0.00204 -0.00073 0.00080
F18 -0.00268 -0.00161 -0.00182
F19 0.00160 0.00059 0.00157
F20 -0.00286 0.00079 0.00108
F21 -0.00193 0.00243 -0.00033
F22 0.00040 -0.00247 0.00389
F23 0.00230 0.00254 -0.00053
F24 0.00062 0.00111 0.00143
F25 0.00112 -0.00009 -0.00223
F26 -0.00055 0.00350 -0.00294
F27 -0.00047 -0.00040 0.00150
F28 -0.00116 -0.00479 -0.00148
F29 -0.00020 0.00020 -0.00087
F30 -0.01409 -0.00132 0.02220
F31 -0.00019 -0.00051 -0.00129
F32 0.02011 0.04893 0.03978
F33 -0.00027 0.00102 -0.00136
F34 0.00517 0.00170 0.00251
F35 0.00028 0.00090 0.00158
F36 0.00242 -0.00069 0.00054
Na1 0.00024 -0.00060 0.00044
Na2 0.00024 -0.00052 -0.00187
Na3 0.00084 -0.00096 -0.00021
Na4 0.00077 -0.00118 0.00025
Si1 0.00102 0.00421 -0.00826
Mn1 0.00168 -0.00222 0.00129
Se1 -0.00931 -0.00245 0.00311
Pt1 -0.00178 -0.00174 0.00301
Pt2 0.00059 0.00043 0.00214
Pb1 -0.00061 0.00153 -0.00078
Pb2 -0.00080 0.00046 -0.00070
Pb3 -0.00878 -0.00327 -0.00154
Pb4 0.00186 0.00186 -0.00064

F5 moved by -0.01500 0.00002 -0.00001
C1 -0.21618 -0.02427 -0.09949
F1 0.00058 -0.00108 0.00188
F2 -0.00001 0.00046 -0.00042
F3 0.00035 -0.00094 -0.00067
F4 -0.00118 0.00080 -0.00110
F5 0.34147 0.04202 0.20851
F6 0.00088 -0.00068 -0.00145
F7 -0.11704 0.02318 -0.04275
F8 -0.00004 0.00029 -0.00060
F9 0.00256 0.00003 -0.00020
F10 0.00165 0.00145 0.00038
F11 -0.00253 0.00107 -0.00089
F12 -0.00370 0.00172 0.00435
F13 -0.00082 0.00132 -0.00101
F14 -0.00098 0.00494 0.00104
F15 -0.00409 0.00299 0.00023
F16 0.00009 0.00168 0.00129
F17 0.00109 -0.00048 -0.00066
F18 -0.00215 -0.00152 -0.00095
F19 0.00143 0.00050 0.00225
F20 -0.00229 0.00034 -0.00125
F21 -0.00191 0.00249 -0.00071
F22 -0.00203 -0.00162 -0.00120
F23 -0.00151 -0.00352 0.00244
F24 0.00050 0.00099 0.00088
F25 0.00155 0.00067 -0.00107
F26 -0.00040 0.00034 -0.00148
F27 -0.00073 0.00014 -0.00121
F28 -0.00135 -0.00463 -0.00041
F29 -0.00005 0.00048 -0.00141
F30 0.01679 0.00842 -0.02988
F31 -0.00006 -0.00061 -0.00220
F32 -0.02081 -0.04893 -0.03642
F33 -0.00042 0.00111 -0.00143
F34 -0.00114 -0.00037 -0.00079
F35 0.00029 0.00150 0.00139
F36 -0.00090 -0.00017 0.00037
Na1 -0.00092 -0.00199 0.00172
Na2 0.00127 0.00303 -0.00006
Na3 0.00092 -0.00076 0.00066
Na4 0.00012 -0.00109 0.00103
Si1 0.00330 0.00356 0.00372
Mn1 0.00125 -0.00252 0.00324
Se1 0.00153 -0.00457 0.00001
Pt1 -0.00176 0.00389 -0.00226
Pt2 0.00010 -0.00047 0.00088
Pb1 -0.00572 -0.00426 -0.00234
Pb2 0.00038 -0.00092 0.00403
Pb3 0.01105 -0.00302 -0.00306
Pb4 0.00158 -0.00094 -0.00298

F5 moved by 0.00525 0.01405 -0.00001
C1 0.10243 0.11336 0.06585
F1 0.00053 -0.00017 0.00148
F2 0.00038 0.00077 0.00171
F3 0.00061 -0.00087 -0.00086
F4 -0.00042 -0.00089 0.00134
F5 -0.16323 -0.13496 -0.12105
F6 0.00082 -0.00063 -0.00164
F7 0.00500 -0.02332 0.00339
F8 -0.00020 0.00021 -0.00032
F9 0.00182 0.00057 0.00075
F10 0.00136 0.00091 -0.00011
F11 -0.00261 0.00176 -0.00092
F12 0.00155 -0.00184 -0.00210
F13 -0.00033 0.00051 -0.00081
F14 -0.00036 0.00298 0.00068
F15 0.00095 0.00190 -0.00109
F16 0.00014 0.00053 0.00208
F17 0.00179 -0.00087 0.00037
F18 -0.00214 -0.00073 -0.00166
F19 0.00184 0.00121 0.00202
F20 -0.00268 0.00043 0.00044
F21 -0.00193 0.00251 -0.00046
F22 -0.00009 -0.00247 0.00271
F23 0.00231 0.00244 -0.00018
F24 0.00062 0.00118 0.00117
F25 0.00100 0.00066 -0.00168
F26 -0.00048 0.00380 -0.00286
F27 -0.00056 -0.00057 0.00087
F28 -0.00136 -0.00451 -0.00090
F29 -0.00018 0.00059 -0.00111
F30 -0.01307 -0.01533 -0.01913
F31 0.00008 -0.00031 -0.00181
F32 0.06792 0.05928 0.07090
F33 -0.00037 0.00110 -0.00115
F34 0.00280 0.00024 0.00124
F35 0.00015 0.00153 0.00148
F36 0.00231 -0.00102 0.00103
Na1 -0.00033 -0.00132 0.00132
Na2 0.00007 -0.00006 -0.00185
Na3 0.00089 -0.00113 -0.00014
Na4 0.00063 -0.00081 0.00043
Si1 0.00176 0.00544 -0.00481
Mn1 0.00129 -0.00283 0.00219
Se1 -0.00579 -0.00053 0.00131
Pt1 -0.00259 -0.00312 0.00212
Pt2 0.00126 -0.00091 0.00096
Pb1 -0.00185 -0.00272 0.00140
Pb2 -0.00026 -0.00009 0.00097
Pb3 -0.00355 -0.00086 -0.00212
Pb4 0.00207 -0.00097 -0.00146

F5 moved by -0.00525 -0.01405 0.00001
C1 -0.10021 -0.12256 -0.05708
F1 0.00034 -0.00159 0.00139
F2 0.00033 0.00088 0.00088
F3 0.00050 -0.00120 -0.00091
F4 -0.00020 0.00075 0.00075
F5 0.16164 0.13436 0.11556
F6 0.00062 -0.00092 -0.00079
F7 -0.01036 0.02493 -0.00396
F8 -0.00025 -0.00001 -0.00042
F9 0.00261 -0.00001 -0.00005
F10 0.00272 0.00188 -0.00043
F11 -0.00202 0.00010 -0.00064
F12 -0.00127 0.00139 0.00168
F13 -0.00108 0.00171 -0.00122
F14 0.00170 0.00275 0.00157
F15 -0.00355 0.00318 0.00036
F16 0.00018 0.00036 0.00174
F17 0.00134 -0.00034 -0.00022
F18 -0.00269 -0.00241 -0.00109
F19 0.00118 -0.00012 0.00180
F20 -0.00248 0.00071 -0.00061
F21 -0.00191 0.00240 -0.00059
F22 -0.00156 -0.00160 -0.00002
F23 -0.00158 -0.00343 0.00208
F24 0.00050 0.00091 0.00113
F25 0.00169 -0.00010 -0.00162
F26 -0.00047 0.00004 -0.00155
F27 -0.00064 0.00031 -0.00058
F28 -0.00113 -0.00491 -0.00099
F29 -0.00007 0.00009 -0.00117
F30 0.01617 0.02261 0.01125
F31 -0.00033 -0.00082 -0.00169
F32 -0.06581 -0.05794 -0.06537
F33 -0.00032 0.00103 -0.00165
F34 0.00123 0.00108 0.00045
F35 0.00041 0.00087 0.00149
F36 -0.00077 0.00014 -0.00012
Na1 -0.00036 -0.00127 0.00084
Na2 0.00147 0.00259 -0.00007
Na3 0.00088 -0.00059 0.00058
Na4 0.00025 -0.00147 0.00087
Si1 0.00258 0.00231 0.00028
Mn1 0.00164 -0.00191 0.00236
Se1 -0.00199 -0.00643 0.00188
Pt1 -0.00091 0.00528 -0.00139
Pt2 -0.00060 0.00089 0.00208
Pb1 -0.00443 0.00001 -0.00452
Pb2 -0.00015 -0.00038 0.00241
Pb3 0.00581 -0.00542 -0.00255
Pb4 0.00135 0.00193 -0.00216

F5 moved by 0.00423 0.00017 0.01439
C1 0.18104 0.02646 0.25581
F1 0.00023 -0.00093 0.00043
F2 0.00144 0.00169 0.00513
F3 0.00070 -0.00148 -0.00134
F4 0.00126 -0.00115 0.00475
F5 -0.32186 -0.05930 -0.39166
F6 0.00035 -0.00097 -0.00051
F7 0.05886 -0.01180 -0.00364
F8 -0.00056 -0.00022 0.00008
F9 0.00194 0.00068 0.00147
F10 0.00160 0.00174 -0.00071
F11 -0.00213 0.00045 -0.00058
F12 -0.00013 -0.00092 -0.00150
F13 -0.00118 0.00108 -0.00045
F14 0.00206 0.00048 0.00030
F15 -0.00023 0.00078 -0.00057
F16 0.00061 -0.00123 0.00219
F17 0.00191 -0.00055 0.00162
F18 -0.00304 -0.00255 -0.00229
F19 0.00125 0.00036 0.00109
F20 -0.00256 0.00096 0.00187
F21 -0.00196 0.00250 0.00007
F22 0.00074 -0.00259 0.00523
F23 0.00171 0.00235 -0.00131
F24 0.00068 0.00128 0.00170
F25 0.00103 0.00048 -0.00225
F26 -0.00055 0.00380 -0.00311
F27 -0.00029 -0.00031 0.00249
F28 -0.00144 -0.00416 -0.00095
F29 -0.00018 -0.00013 -0.00058
F30 0.03922 -0.01505 0.11382
F31 -0.00023 -0.00056 -0.00070
F32 0.04340 0.05770 0.02462
F33 -0.00037 0.00089 -0.00066
F34 0.00504 0.00126 0.00227
F35 0.00039 0.00125 0.00178
F36 0.00207 -0.00039 -0.00071
Na1 0.00126 0.00119 -0.00137
Na2 -0.00012 -0.00106 -0.00208
Na3 0.00080 -0.00115 -0.00063
Na4 0.00123 -0.00110 -0.00119
Si1 0.00002 0.00317 -0.01263
Mn1 0.00189 -0.00208 0.00004
Se1 -0.00673 -0.00439 0.00236
Pt1 -0.00094 -0.00132 0.00445
Pt2 0.00083 -0.00080 0.00084
Pb1 -0.00084 0.00426 -0.00068
Pb2 -0.00159 0.00147 -0.00202
Pb3 -0.00820 -0.00171 -0.00101
Pb4 0.00160 0.00165 0.00068

F5 moved by -0.00423 -0.00017 -0.01439
C1 -0.15591 -0.02982 -0.22709
F1 0.00065 -0.00082 0.00245
F2 -0.00071 -0.00003 -0.00249
F3 0.00042 -0.00060 -0.00045
F4 -0.00193 0.00104 -0.00276
F5 0.29527 0.05480 0.36327
F6 0.00110 -0.00058 -0.00192
F7 -0.06266 0.01334 0.00263
F8 0.00011 0.00042 -0.00082
F9 0.00249 -0.00012 -0.00076
F10 0.00249 0.00106 0.00015
F11 -0.00250 0.00142 -0.00098
F12 0.00045 0.00041 0.00099
F13 -0.00026 0.00115 -0.00161
F14 -0.00071 0.00527 0.00198
F15 -0.00237 0.00432 -0.00016
F16 -0.00029 0.00210 0.00161
F17 0.00120 -0.00066 -0.00146
F18 -0.00179 -0.00058 -0.00049
F19 0.00178 0.00073 0.00274
F20 -0.00259 0.00017 -0.00205
F21 -0.00188 0.00241 -0.00112
F22 -0.00240 -0.00151 -0.00255
F23 -0.00087 -0.00324 0.00321
F24 0.00044 0.00080 0.00060
F25 0.00165 0.00009 -0.00104
F26 -0.00040 0.00005 -0.00132
F27 -0.00091 0.00007 -0.00220
F28 -0.00104 -0.00527 -0.00094
F29 -0.00007 0.00079 -0.00170
F30 -0.03398 0.02113 -0.11524
F31 -0.00002 -0.00057 -0.00279
F32 -0.04289 -0.05709 -0.02199
F33 -0.00032 0.00124 -0.00214
F34 -0.00096 0.00010 -0.00060
F35 0.00017 0.00115 0.00119
F36 -0.00054 -0.00049 0.00162
Na1 -0.00190 -0.00374 0.00351
Na2 0.00165 0.00358 0.00013
Na3 0.00096 -0.00058 0.00109
Na4 -0.00036 -0.00118 0.00250
Si1 0.00432 0.00459 0.00807
Mn1 0.00103 -0.00266 0.00451
Se1 -0.00111 -0.00255 0.00093
Pt1 -0.00258 0.00341 -0.00367
Pt2 -0.00016 0.00079 0.00217
Pb1 -0.00546 -0.00709 -0.00245
Pb2 0.00114 -0.00191 0.00539
Pb3 0.01044 -0.00456 -0.00371
Pb4 0.00183 -0.00071 -0.00429

F6 moved by 0.01500 -0.00002 0.00001
C1 -0.00048 -0.00545 0.00363
F1 -0.00091 -0.00205 0.00076
F2 0.00040 0.00359 0.00233
F3 0.00140 -0.00125 -0.00160
F4 0.00186 0.00416 -0.00104
F5 0.00133 0.00063 -0.00045
F6 -0.25814 -0.04521 0.04414
F7 -0.00228 0.00104 -0.00028
F8 0.01957 0.00886 -0.00870
F9 0.00444 0.00048 0.00138
F10 0.00175 0.00072 -0.00078
F11 -0.00234 -0.00157 -0.00262
F12 0.00030 -0.00069 -0.00102
F13 -0.00049 0.00082 -0.00116
F14 0.00164 0.00210 -0.00009
F15 -0.00309 0.00304 0.00061
F16 0.00000 0.00088 0.00076
F17 0.00359 -0.00026 -0.00004
F18 -0.00292 -0.00152 -0.00157
F19 0.00218 -0.00029 0.00057
F20 -0.00403 0.00274 0.00091
F21 0.01212 -0.00775 -0.00514
F22 -0.00058 -0.00072 0.00160
F23 0.00030 -0.00062 0.00080
F24 -0.00207 0.00065 -0.00733
F25 0.00210 0.00086 -0.00384
F26 -0.00041 0.00136 -0.00118
F27 0.00319 0.00694 0.00080
F28 -0.00160 -0.00665 -0.00106
F29 -0.00162 0.00828 -0.00282
F30 0.00190 0.00389 -0.00400
F31 0.01771 0.00664 0.00911
F32 -0.00026 0.00036 0.00095
F33 0.00206 -0.00259 -0.00154
F34 0.00157 0.00149 0.00009
F35 0.00989 -0.00404 -0.00418
F36 0.00042 -0.00037 -0.00087
Na1 0.00056 -0.00121 0.00090
Na2 0.00149 -0.00014 -0.00212
Na3 0.00387 0.00060 0.00205
Na4 0.00095 0.00036 -0.00075
Si1 -0.00024 -0.00576 -0.00269
Mn1 0.18831 0.03191 -0.04265
Se1 -0.00207 -0.00161 0.00403
Pt1 -0.00159 0.00236 0.00167
Pt2 -0.00445 0.00765 0.00488
Pb1 0.00589 -0.00157 0.01254
Pb2 -0.00236 -0.00844 0.00244
Pb3 0.00016 -0.00298 -0.00082
Pb4 0.00101 0.00043 0.00332

F6 moved by -0.01500 0.00002 -0.00001
C1 -0.00072 -0.00305 0.00147
F1 0.00175 0.00024 0.00209
F2 0.00032 -0.00191 0.00032
F3 -0.00027 -0.00083 -0.00022
F4 -0.00245 -0.00433 0.00316
F5 0.00164 0.00031 0.00024
F6 0.24432 0.03924 -0.04026
F7 -0.00204 0.00067 -0.00002
F8 -0.01914 -0.00827 0.00758
F9 0.00003 0.00010 -0.00065
F10 0.00231 0.00207 0.00023
F11 -0.00222 0.00334 0.00100
F12 -0.00001 0.00021 0.00056
F13 -0.00093 0.00140 -0.00088
F14 -0.00019 0.00365 0.00231
F15 0.00045 0.00206 -0.00132
F16 0.00031 -0.00001 0.00302
F17 -0.00044 -0.00096 0.00022
F18 -0.00193 -0.00162 -0.00121
F19 0.00085 0.00133 0.00319
F20 -0.00112 -0.00157 -0.00105
F21 -0.01555 0.01213 0.00395
F22 -0.00104 -0.00336 0.00116
F23 0.00051 -0.00028 0.00107
F24 0.00291 0.00138 0.00947
F25 0.00059 -0.00028 0.00055
F26 -0.00053 0.00250 -0.00328
F27 -0.00440 -0.00729 -0.00052
F28 -0.00088 -0.00276 -0.00082
F29 0.00113 -0.00746 0.00058
F30 0.00158 0.00317 -0.00289
F31 -0.01737 -0.00747 -0.01198
F32 -0.00018 -0.00114 0.00167
F33 -0.00274 0.00476 -0.00124
F34 0.00249 -0.00013 0.00159
F35 -0.00956 0.00656 0.00735
F36 0.00110 -0.00049 0.00173
Na1 -0.00122 -0.00136 0.00125
Na2 0.00007 0.00261 0.00016
Na3 -0.00342 -0.00224 -0.00230
Na4 -0.00004 -0.00264 0.00202
Si1 0.00449 0.01350 -0.00199
Mn1 -0.16985 -0.03232 0.04123
Se1 -0.00568 -0.00535 -0.00078
Pt1 -0.00190 -0.00021 -0.00082
Pt2 0.00497 -0.00769 -0.00190
Pb1 -0.01233 -0.00121 -0.01532
Pb2 0.00192 0.00779 0.00093
Pb3 0.00198 -0.00327 -0.00386
Pb4 0.00240 0.00055 -0.00683

F6 moved by 0.00525 0.01405 -0.00001
C1 -0.00040 -0.00586 0.00336
F1 -0.00098 -0.00245 0.00047
F2 0.00062 0.00362 0.00234
F3 0.00116 -0.00135 -0.00199
F4 0.00271 0.00413 -0.00172
F5 0.00134 0.00070 -0.00039
F6 -0.12928 -0.07184 0.02225
F7 -0.00235 0.00116 -0.00020
F8 0.01281 0.00022 -0.00523
F9 0.00270 0.00074 0.00076
F10 0.00187 0.00088 -0.00038
F11 -0.00349 0.00232 0.00368
F12 0.00017 -0.00030 -0.00060
F13 -0.00072 0.00168 -0.00128
F14 0.00285 0.00250 0.00001
F15 -0.00260 0.00289 -0.00013
F16 0.00004 0.00041 0.00073
F17 0.00302 0.00012 -0.00017
F18 -0.00290 -0.00168 -0.00177
F19 0.00201 -0.00101 0.00009
F20 -0.00317 0.00320 0.00075
F21 -0.01404 -0.00265 0.00354
F22 -0.00051 -0.00013 0.00131
F23 0.00042 -0.00033 0.00098
F24 -0.00030 -0.00206 -0.00360
F25 0.00135 0.00040 -0.00152
F26 -0.00054 0.00144 -0.00222
F27 0.00421 0.00617 0.00115
F28 -0.00136 -0.00476 -0.00086
F29 0.01180 0.01178 -0.00690
F30 0.00188 0.00393 -0.00394
F31 0.01254 -0.00035 0.00537
F32 -0.00026 0.00054 0.00099
F33 -0.00168 0.00231 -0.00059
F34 0.00209 0.00210 0.00021
F35 0.00332 -0.00176 0.00020
F36 0.00063 -0.00060 -0.00021
Na1 0.00017 -0.00258 0.00179
Na2 0.00072 0.00005 -0.00229
Na3 0.00024 0.00224 -0.00012
Na4 0.00162 -0.00210 0.00015
Si1 -0.00120 -0.00590 -0.00258
Mn1 0.09685 0.05614 -0.02514
Se1 -0.00293 -0.00354 0.00193
Pt1 -0.00120 0.00250 0.00231
Pt2 0.00129 0.00155 -0.00014
Pb1 0.00027 0.00477 0.00590
Pb2 -0.00203 -0.00703 0.00333
Pb3 0.00022 -0.00378 -0.00110
Pb4 0.00105 0.00168 0.00144

F6 moved by -0.00525 -0.01405 0.00001
C1 -0.00080 -0.00260 0.00171
F1 0.00185 0.00068 0.00240
F2 0.00009 -0.00196 0.00029
F3 -0.00003 -0.00074 0.00019
F4 -0.00345 -0.00442 0.00391
F5 0.00164 0.00023 0.00018
F6 0.12571 0.06979 -0.02288
F7 -0.00196 0.00054 -0.00010
F8 -0.01295 -0.00004 0.00437
F9 0.00175 -0.00018 -0.00004
F10 0.00221 0.00192 -0.00016
F11 -0.00116 -0.00042 -0.00518
F12 0.00012 -0.00017 0.00016
F13 -0.00070 0.00055 -0.00076
F14 -0.00147 0.00326 0.00223
F15 0.00001 0.00220 -0.00058
F16 0.00027 0.00045 0.00307
F17 0.00009 -0.00134 0.00034
F18 -0.00194 -0.00146 -0.00101
F19 0.00101 0.00209 0.00371
F20 -0.00200 -0.00209 -0.00092
F21 0.01009 0.00753 -0.00453
F22 -0.00111 -0.00397 0.00145
F23 0.00039 -0.00058 0.00090
F24 0.00128 0.00410 0.00594
F25 0.00134 0.00018 -0.00178
F26 -0.00040 0.00241 -0.00220
F27 -0.00557 -0.00658 -0.00091
F28 -0.00112 -0.00468 -0.00103
F29 -0.01158 -0.01053 0.00436
F30 0.00160 0.00312 -0.00293
F31 -0.01255 -0.00086 -0.00865
F32 -0.00018 -0.00135 0.00164
F33 0.00098 -0.00019 -0.00220
F34 0.00198 -0.00075 0.00148
F35 -0.00271 0.00418 0.00276
F36 0.00090 -0.00026 0.00110
Na1 -0.00082 0.00001 0.00036
Na2 0.00081 0.00245 0.00034
Na3 0.00145 -0.00395 0.00055
Na4 -0.00076 -0.00016 0.00114
Si1 0.00557 0.01374 -0.00205
Mn1 -0.08924 -0.06053 0.02790
Se1 -0.00487 -0.00344 0.00130
Pt1 -0.00230 -0.00036 -0.00152
Pt2 -0.00069 -0.00150 0.00321
Pb1 -0.00662 -0.00765 -0.00903
Pb2 0.00156 0.00655 0.00003
Pb3 0.00193 -0.00245 -0.00359
Pb4 0.00239 -0.00072 -0.00503

F6 moved by 0.00423 0.00017 0.01439
C1 -0.00062 -0.00124 0.00052
F1 0.00248 0.00162 0.00357
F2 0.00045 0.00109 0.00088
F3 0.00015 -0.00053 0.00055
F4 -0.00208 -0.00217 -0.00121
F5 0.00167 -0.00002 0.00045
F6 -0.02974 -0.00546 -0.07350
F7 -0.00192 0.00039 0.00001
F8 -0.00514 -0.00144 -0.00448
F9 0.00129 0.00071 -0.00049
F10 0.00156 0.00157 0.00040
F11 -0.00458 0.00629 0.00201
F12 -0.00012 0.00020 0.00077
F13 -0.00083 0.00123 -0.00093
F14 -0.00583 0.00207 0.00274
F15 0.00189 0.00069 -0.00127
F16 0.00016 0.00061 0.00302
F17 0.00190 -0.00057 -0.00143
F18 -0.00165 -0.00131 -0.00066
F19 0.00106 0.00343 0.00533
F20 -0.00265 0.00069 -0.00110
F21 -0.00196 0.00378 -0.00470
F22 -0.00076 -0.00224 0.00046
F23 0.00056 -0.00123 0.00203
F24 -0.01539 -0.00213 0.01649
F25 0.00130 0.00010 -0.00185
F26 0.00003 0.00075 0.00061
F27 0.00172 0.00434 -0.00167
F28 -0.00136 -0.00495 -0.00128
F29 -0.00345 -0.00280 -0.00236
F30 0.00137 0.00278 -0.00233
F31 0.02469 0.00724 -0.00195
F32 -0.00006 -0.00245 0.00229
F33 0.00090 -0.00086 -0.00345
F34 0.00225 0.00076 0.00133
F35 -0.00141 0.00154 0.00030
F36 0.00102 -0.00065 0.00226
Na1 -0.00050 -0.00018 0.00042
Na2 0.00041 0.00052 -0.00067
Na3 0.00744 -0.00150 0.00589
Na4 0.00031 -0.00095 0.00202
Si1 0.00222 0.00250 0.00424
Mn1 0.02050 -0.00206 0.04665
Se1 -0.00337 -0.00520 -0.00160
Pt1 -0.00356 0.00054 -0.00509
Pt2 0.00284 -0.00102 0.00551
Pb1 0.00154 -0.00449 0.01014
Pb2 0.00052 0.00154 0.00110
Pb3 0.00105 -0.00134 -0.00239
Pb4 0.00374 -0.00013 -0.00764

F6 moved by -0.00423 -0.00017 -0.01439
C1 -0.00058 -0.00713 0.00451
F1 -0.00157 -0.00334 -0.00068
F2 0.00027 0.00055 0.00175
F3 0.00095 -0.00154 -0.00231
F4 0.00144 0.00199 0.00324
F5 0.00131 0.00093 -0.00064
F6 0.03201 0.00397 0.06978
F7 -0.00238 0.00130 -0.00031
F8 0.00447 0.00155 0.00383
F9 0.00312 -0.00014 0.00118
F10 0.00251 0.00123 -0.00093
F11 -0.00009 -0.00427 -0.00351
F12 0.00040 -0.00066 -0.00119
F13 -0.00058 0.00098 -0.00109
F14 0.00702 0.00365 -0.00047
F15 -0.00442 0.00437 0.00051
F16 0.00017 0.00028 0.00084
F17 0.00122 -0.00065 0.00157
F18 -0.00316 -0.00182 -0.00210
F19 0.00195 -0.00228 -0.00144
F20 -0.00250 0.00043 0.00092
F21 -0.00203 0.00124 0.00367
F22 -0.00086 -0.00185 0.00228
F23 0.00026 0.00033 -0.00015
F24 0.01699 0.00432 -0.01467
F25 0.00138 0.00048 -0.00146
F26 -0.00098 0.00311 -0.00504
F27 -0.00294 -0.00464 0.00198
F28 -0.00113 -0.00449 -0.00062
F29 0.00316 0.00334 0.00016
F30 0.00209 0.00425 -0.00452
F31 -0.02416 -0.00809 -0.00141
F32 -0.00037 0.00157 0.00037
F33 -0.00159 0.00298 0.00065
F34 0.00181 0.00057 0.00039
F35 0.00197 0.00087 0.00264
F36 0.00052 -0.00023 -0.00133
Na1 -0.00017 -0.00239 0.00170
Na2 0.00112 0.00198 -0.00124
Na3 -0.00632 -0.00021 -0.00567
Na4 0.00057 -0.00135 -0.00069
Si1 0.00211 0.00531 -0.00880
Mn1 -0.01850 -0.00288 -0.04192
Se1 -0.00444 -0.00176 0.00472
Pt1 0.00002 0.00153 0.00581
Pt2 -0.00215 0.00102 -0.00240
Pb1 -0.00779 0.00137 -0.01187
Pb2 -0.00092 -0.00190 0.00219
Pb3 0.00111 -0.00485 -0.00226
Pb4 -0.00029 0.00104 0.00398

F7 moved by 0.01500 -0.00002 0.00001
C1 0.28119 -0.09667 -0.05974
F1 0.00025 -0.00097 0.00155
F2 -0.00027 0.00065 0.00011
F3 0.00102 -0.00107 -0.00101
F4 0.00080 -0.00010 0.00098
F5 0.11638 -0.03429 0.02841
F6 0.00060 -0.00094 -0.00094
F7 -0.44670 0.17961 0.10878
F8 -0.00025 -0.00014 -0.00040
F9 0.00189 0.00032 0.00032
F10 0.00542 0.00176 -0.00132
F11 -0.00181 0.00028 -0.00063
F12 0.00230 -0.00107 -0.00098
F13 0.00074 0.00046 -0.00113
F14 0.00351 0.00456 0.00256
F15 -0.00157 0.00495 -0.00194
F16 -0.00031 -0.00063 0.00328
F17 0.00251 -0.00092 -0.00150
F18 -0.00234 -0.00044 -0.00103
F19 0.00222 0.00025 0.00212
F20 -0.00317 0.00072 0.00002
F21 -0.00189 0.00249 -0.00071
F22 -0.00008 -0.00235 0.00140
F23 0.00148 -0.00012 0.00110
F24 0.00046 0.00094 0.00129
F25 0.00098 -0.00127 -0.00243
F26 -0.00068 0.00135 -0.00227
F27 -0.00068 -0.00008 -0.00045
F28 -0.00087 -0.00631 -0.00348
F29 -0.00031 0.00044 -0.00118
F30 0.05300 -0.00479 -0.07169
F31 -0.00033 -0.00057 -0.00175
F32 -0.00028 -0.04418 -0.00947
F33 -0.00007 0.00111 -0.00245
F34 0.00666 0.00339 0.00794
F35 0.00031 0.00012 0.00130
F36 0.00239 0.00043 0.00234
Na1 -0.00123 -0.00329 0.00317
Na2 0.00063 0.00065 -0.00145
Na3 0.00086 -0.00045 0.00075
Na4 0.00071 -0.00143 0.00164
Si1 0.00155 0.00451 -0.00100
Mn1 0.00177 -0.00229 0.00245
Se1 -0.01363 -0.00502 0.00070
Pt1 -0.00303 0.00135 -0.00009
Pt2 0.00022 0.00280 0.00421
Pb1 -0.00261 0.00101 -0.00409
Pb2 0.00024 -0.00008 0.00030
Pb3 -0.01019 -0.00677 -0.00083
Pb4 0.00222 0.00212 -0.00280

F7 moved by -0.01500 0.00002 -0.00001
C1 -0.31110 0.10638 0.07648
F1 0.00062 -0.00079 0.00132
F2 0.00100 0.00100 0.00252
F3 0.00010 -0.00102 -0.00078
F4 -0.00140 -0.00004 0.00106
F5 -0.11857 0.03696 -0.03009
F6 0.00084 -0.00061 -0.00149
F7 0.47638 -0.19815 -0.12148
F8 -0.00020 0.00034 -0.00034
F9 0.00253 0.00024 0.00040
F10 -0.00132 0.00105 0.00077
F11 -0.00283 0.00159 -0.00094
F12 -0.00200 0.00061 0.00056
F13 -0.00216 0.00175 -0.00090
F14 -0.00213 0.00126 -0.00027
F15 -0.00109 0.00012 0.00123
F16 0.00061 0.00152 0.00052
F17 0.00062 -0.00031 0.00162
F18 -0.00248 -0.00268 -0.00174
F19 0.00081 0.00084 0.00170
F20 -0.00198 0.00040 -0.00019
F21 -0.00195 0.00243 -0.00034
F22 -0.00153 -0.00175 0.00134
F23 -0.00065 -0.00081 0.00079
F24 0.00066 0.00115 0.00101
F25 0.00168 0.00188 -0.00084
F26 -0.00027 0.00249 -0.00215
F27 -0.00051 -0.00017 0.00074
F28 -0.00165 -0.00313 0.00157
F29 0.00007 0.00023 -0.00110
F30 -0.05045 0.01217 0.06691
F31 0.00009 -0.00055 -0.00174
F32 0.00069 0.04334 0.01209
F33 -0.00062 0.00102 -0.00034
F34 -0.00261 -0.00204 -0.00612
F35 0.00026 0.00228 0.00167
F36 -0.00083 -0.00125 -0.00140
Na1 0.00055 0.00073 -0.00102
Na2 0.00089 0.00185 -0.00050
Na3 0.00091 -0.00128 -0.00030
Na4 0.00018 -0.00084 -0.00034
Si1 0.00275 0.00329 -0.00357
Mn1 0.00115 -0.00246 0.00210
Se1 0.00581 -0.00198 0.00243
Pt1 -0.00051 0.00080 0.00086
Pt2 0.00049 -0.00282 -0.00121
Pb1 -0.00372 -0.00380 0.00096
Pb2 -0.00066 -0.00035 0.00305
Pb3 0.01233 0.00043 -0.00376
Pb4 0.00122 -0.00124 -0.00082

F7 moved by 0.00525 0.01405 -0.00001
C1 0.00253 0.12180 0.01415
F1 0.00052 -0.00034 0.00161
F2 0.00021 0.00054 0.00092
F3 0.00046 -0.00081 -0.00070
F4 -0.00029 -0.00042 0.00090
F5 0.02148 -0.02805 0.00447
F6 0.00085 -0.00059 -0.00162
F7 0.01252 -0.14663 -0.01970
F8 -0.00015 0.00029 -0.00043
F9 0.00209 0.00042 0.00048
F10 0.00140 0.00091 0.00007
F11 -0.00264 0.00155 -0.00093
F12 0.00046 -0.00092 -0.00057
F13 -0.00016 0.00041 -0.00073
F14 0.00032 0.00316 0.00115
F15 -0.00016 0.00431 -0.00341
F16 -0.00023 0.00203 0.00092
F17 0.00171 -0.00084 -0.00022
F18 -0.00184 -0.00087 -0.00128
F19 0.00172 0.00125 0.00211
F20 -0.00257 0.00031 -0.00006
F21 -0.00194 0.00266 -0.00059
F22 -0.00060 -0.00238 0.00137
F23 0.00053 0.00010 0.00059
F24 0.00063 0.00122 0.00099
F25 0.00083 0.00243 -0.00051
F26 -0.00035 0.00297 -0.00237
F27 -0.00060 -0.00042 0.00034
F28 -0.00163 -0.00443 -0.00021
F29 -0.00017 0.00067 -0.00126
F30 0.02214 -0.02155 -0.02751
F31 0.00000 -0.00031 -0.00198
F32 -0.06110 0.06898 0.02758
F33 -0.00044 0.00108 -0.00099
F34 0.00275 -0.00063 0.00333
F35 0.00017 0.00167 0.00149
F36 0.00235 -0.00009 0.00165
Na1 -0.00068 -0.00168 0.00165
Na2 0.00044 0.00090 -0.00119
Na3 0.00089 -0.00112 -0.00002
Na4 0.00052 -0.00067 0.00070
Si1 0.00203 0.00502 -0.00213
Mn1 0.00130 -0.00308 0.00265
Se1 -0.00498 -0.00088 0.00033
Pt1 -0.00261 -0.00140 0.00044
Pt2 0.00113 -0.00089 0.00028
Pb1 -0.00194 -0.00307 0.00068
Pb2 0.00029 0.00005 0.00241
Pb3 0.00102 -0.00043 -0.00304
Pb4 0.00181 -0.00217 -0.00183

F7 moved by -0.00525 -0.01405 0.00001
C1 -0.00295 -0.13177 -0.00952
F1 0.00035 -0.00143 0.00126
F2 0.00050 0.00112 0.00170
F3 0.00066 -0.00127 -0.00108
F4 -0.00033 0.00026 0.00118
F5 -0.01753 0.02904 -0.00453
F6 0.00059 -0.00096 -0.00081
F7 -0.01748 0.14765 0.01937
F8 -0.00030 -0.00010 -0.00030
F9 0.00232 0.00015 0.00023
F10 0.00270 0.00189 -0.00062
F11 -0.00198 0.00030 -0.00063
F12 -0.00015 0.00045 0.00012
F13 -0.00125 0.00180 -0.00131
F14 0.00104 0.00258 0.00111
F15 -0.00240 0.00083 0.00261
F16 0.00056 -0.00120 0.00294
F17 0.00142 -0.00038 0.00037
F18 -0.00300 -0.00225 -0.00148
F19 0.00131 -0.00017 0.00171
F20 -0.00259 0.00083 -0.00010
F21 -0.00190 0.00225 -0.00045
F22 -0.00101 -0.00171 0.00139
F23 0.00030 -0.00101 0.00129
F24 0.00049 0.00087 0.00132
F25 0.00187 -0.00194 -0.00284
F26 -0.00061 0.00088 -0.00206
F27 -0.00061 0.00016 -0.00004
F28 -0.00086 -0.00501 -0.00172
F29 -0.00008 0.00000 -0.00102
F30 -0.01802 0.02890 0.02023
F31 -0.00025 -0.00081 -0.00152
F32 0.05882 -0.06795 -0.02409
F33 -0.00024 0.00105 -0.00183
F34 0.00131 0.00197 -0.00161
F35 0.00039 0.00072 0.00147
F36 -0.00078 -0.00075 -0.00073
Na1 0.00000 -0.00092 0.00051
Na2 0.00109 0.00159 -0.00074
Na3 0.00087 -0.00059 0.00047
Na4 0.00036 -0.00161 0.00061
Si1 0.00230 0.00276 -0.00248
Mn1 0.00163 -0.00166 0.00189
Se1 -0.00287 -0.00608 0.00288
Pt1 -0.00090 0.00353 0.00033
Pt2 -0.00046 0.00090 0.00280
Pb1 -0.00435 0.00033 -0.00379
Pb2 -0.00071 -0.00053 0.00091
Pb3 0.00112 -0.00580 -0.00169
Pb4 0.00163 0.00316 -0.00179

F7 moved by 0.00423 0.00017 0.01439
C1 0.02126 0.00136 0.11017
F1 0.00043 -0.00100 0.00104
F2 0.00070 0.00113 0.00254
F3 0.00060 -0.00129 -0.00116
F4 -0.00019 -0.00017 0.00182
F5 0.07568 -0.02158 -0.00700
F6 0.00057 -0.00083 -0.00095
F7 -0.01995 -0.00921 -0.12911
F8 -0.00036 -0.00012 -0.00016
F9 0.00227 0.00037 0.00086
F10 0.00229 0.00188 -0.00066
F11 -0.00234 0.00084 -0.00072
F12 0.00012 -0.00048 -0.00135
F13 -0.00089 0.00117 -0.00064
F14 0.00071 0.00195 0.00063
F15 -0.00193 -0.00055 0.00170
F16 0.00043 -0.00073 0.00214
F17 0.00140 -0.00052 0.00080
F18 -0.00264 -0.00209 -0.00177
F19 0.00133 0.00046 0.00158
F20 -0.00255 0.00069 0.00067
F21 -0.00192 0.00251 -0.00016
F22 -0.00066 -0.00218 0.00239
F23 0.00050 0.00023 0.00035
F24 0.00060 0.00120 0.00135
F25 0.00113 0.00144 -0.00149
F26 -0.00050 0.00235 -0.00251
F27 -0.00056 -0.00013 0.00089
F28 -0.00205 -0.00370 0.00053
F29 -0.00020 0.00009 -0.00090
F30 -0.06336 0.01210 0.02923
F31 -0.00011 -0.00061 -0.00127
F32 -0.01597 0.01673 -0.01439
F33 -0.00038 0.00096 -0.00085
F34 0.00841 0.00256 0.00945
F35 0.00036 0.00148 0.00165
F36 0.00108 0.00015 -0.00047
Na1 0.00020 -0.00005 -0.00012
Na2 0.00054 0.00075 -0.00123
Na3 0.00085 -0.00100 -0.00008
Na4 0.00060 -0.00113 -0.00047
Si1 0.00191 0.00356 -0.00566
Mn1 0.00162 -0.00222 0.00123
Se1 -0.00611 -0.00536 0.00299
Pt1 -0.00134 0.00072 0.00184
Pt2 0.00047 -0.00094 0.00059
Pb1 -0.00323 0.00010 -0.00125
Pb2 -0.00068 0.00106 0.00013
Pb3 0.00027 -0.00250 -0.00171
Pb4 0.00162 0.00064 -0.00048

F7 moved by -0.00423 -0.00017 -0.01439
C1 -0.02035 -0.01092 -0.10605
F1 0.00044 -0.00076 0.00184
F2 0.00001 0.00053 0.00008
F3 0.00052 -0.00079 -0.00063
F4 -0.00042 0.00002 0.00025
F5 -0.07385 0.02274 0.00728
F6 0.00088 -0.00073 -0.00148
F7 0.01533 0.01245 0.12924
F8 -0.00009 0.00032 -0.00058
F9 0.00215 0.00020 -0.00014
F10 0.00183 0.00093 0.00010
F11 -0.00229 0.00101 -0.00084
F12 0.00017 0.00001 0.00091
F13 -0.00052 0.00105 -0.00140
F14 0.00066 0.00380 0.00163
F15 -0.00063 0.00572 -0.00247
F16 -0.00011 0.00159 0.00170
F17 0.00174 -0.00070 -0.00066
F18 -0.00219 -0.00104 -0.00099
F19 0.00170 0.00062 0.00224
F20 -0.00262 0.00044 -0.00084
F21 -0.00192 0.00241 -0.00089
F22 -0.00095 -0.00191 0.00037
F23 0.00033 -0.00115 0.00154
F24 0.00052 0.00089 0.00096
F25 0.00156 -0.00090 -0.00182
F26 -0.00046 0.00149 -0.00192
F27 -0.00064 -0.00013 -0.00060
F28 -0.00041 -0.00575 -0.00247
F29 -0.00005 0.00058 -0.00138
F30 0.06566 -0.00504 -0.03602
F31 -0.00014 -0.00051 -0.00222
F32 0.01584 -0.01828 0.01659
F33 -0.00031 0.00117 -0.00196
F34 -0.00407 -0.00113 -0.00733
F35 0.00021 0.00091 0.00132
F36 0.00046 -0.00101 0.00138
Na1 -0.00087 -0.00253 0.00228
Na2 0.00099 0.00175 -0.00071
Na3 0.00091 -0.00071 0.00054
Na4 0.00028 -0.00114 0.00179
Si1 0.00241 0.00422 0.00107
Mn1 0.00131 -0.00252 0.00331
Se1 -0.00176 -0.00166 0.00023
Pt1 -0.00217 0.00143 -0.00108
Pt2 0.00020 0.00094 0.00249
Pb1 -0.00306 -0.00285 -0.00188
Pb2 0.00026 -0.00151 0.00321
Pb3 0.00174 -0.00381 -0.00290
Pb4 0.00182 0.00033 -0.00314

F8 moved by 0.01500 -0.00002 0.00001
C1 -0.00045 -0.00475 0.00347
F1 0.00079 -0.00213 -0.00062
F2 -0.00133 0.00136 0.00230
F3 0.00212 0.00032 -0.00317
F4 0.00052 0.00109 0.00163
F5 0.00131 0.00056 -0.00040
F6 0.01968 0.00560 -0.01177
F7 -0.00218 0.00094 -0.00028
F8 -0.21946 -0.02157 0.04686
F9 0.00275 0.00088 0.00209
F10 0.00107 0.00117 -0.00016
F11 -0.00027 -0.00032 -0.00119
F12 0.00011 0.00006 -0.00020
F13 -0.00070 0.00229 -0.00103
F14 0.00190 0.00334 0.00096
F15 -0.00219 0.00339 -0.00101
F16 -0.00201 -0.00172 0.00072
F17 0.00108 -0.00041 0.00054
F18 -0.00192 -0.00182 -0.00133
F19 0.00114 -0.00014 0.00059
F20 -0.00252 0.00253 0.00133
F21 -0.00316 0.01135 -0.00153
F22 -0.00096 -0.00199 0.00171
F23 0.00036 0.00024 0.00003
F24 0.01241 0.00548 0.00943
F25 0.00084 -0.00031 0.00014
F26 0.00200 0.00242 -0.00460
F27 0.00072 -0.00099 0.00132
F28 -0.00097 -0.00365 -0.00077
F29 0.01327 -0.01201 -0.00394
F30 0.00181 0.00371 -0.00381
F31 -0.00093 -0.00110 -0.00858
F32 -0.00027 -0.00009 0.00103
F33 0.00302 0.00321 0.00114
F34 0.00408 0.00450 -0.00087
F35 0.00439 0.00117 0.00534
F36 0.00079 -0.00016 0.00037
Na1 -0.00180 -0.00060 0.00037
Na2 0.00127 0.00259 0.00015
Na3 0.00649 -0.00285 -0.00171
Na4 0.00053 -0.00322 0.00103
Si1 0.00214 0.00286 -0.00543
Mn1 0.15896 0.02449 -0.03672
Se1 -0.00507 -0.00748 0.00010
Pt1 -0.00412 0.00106 0.00619
Pt2 -0.00390 -0.00182 -0.00398
Pb1 -0.00584 -0.00219 0.00661
Pb2 0.00875 -0.01397 0.00309
Pb3 0.00133 -0.00401 -0.00202
Pb4 0.00442 0.00275 -0.00347

F8 moved by -0.01500 0.00002 -0.00001
C1 -0.00076 -0.00368 0.00157
F1 0.00009 0.00038 0.00351
F2 0.00208 0.00028 0.00032
F3 -0.00100 -0.00235 0.00136
F4 -0.00115 -0.00128 0.00044
F5 0.00167 0.00037 0.00020
F6 -0.01903 -0.00743 0.00978
F7 -0.00213 0.00075 -0.00001
F8 0.23323 0.02638 -0.05334
F9 0.00163 -0.00032 -0.00142
F10 0.00301 0.00165 -0.00037
F11 -0.00439 0.00221 -0.00037
F12 0.00017 -0.00053 -0.00022
F13 -0.00074 -0.00010 -0.00100
F14 -0.00058 0.00240 0.00131
F15 -0.00036 0.00167 0.00030
F16 0.00238 0.00257 0.00318
F17 0.00205 -0.00081 -0.00038
F18 -0.00291 -0.00132 -0.00144
F19 0.00187 0.00124 0.00325
F20 -0.00260 -0.00147 -0.00154
F21 -0.00043 -0.00659 0.00043
F22 -0.00065 -0.00210 0.00103
F23 0.00045 -0.00114 0.00185
F24 -0.01167 -0.00355 -0.00754
F25 0.00184 0.00089 -0.00341
F26 -0.00295 0.00145 0.00012
F27 -0.00193 0.00068 -0.00101
F28 -0.00152 -0.00577 -0.00112
F29 -0.01393 0.01317 0.00179
F30 0.00167 0.00333 -0.00305
F31 0.00093 0.00005 0.00522
F32 -0.00017 -0.00075 0.00161
F33 -0.00368 -0.00101 -0.00388
F34 -0.00007 -0.00330 0.00265
F35 -0.00383 0.00125 -0.00231
F36 0.00075 -0.00072 0.00054
Na1 0.00113 -0.00199 0.00179
Na2 0.00024 -0.00011 -0.00209
Na3 -0.00308 0.00055 0.00225
Na4 0.00035 0.00097 0.00027
Si1 0.00215 0.00501 0.00085
Mn1 -0.17095 -0.03339 0.04673
Se1 -0.00269 0.00059 0.00310
Pt1 0.00063 0.00102 -0.00540
Pt2 0.00467 0.00173 0.00696
Pb1 -0.00044 -0.00056 -0.00987
Pb2 -0.00907 0.01381 0.00020
Pb3 0.00080 -0.00220 -0.00267
Pb4 -0.00107 -0.00186 -0.00020

F8 moved by 0.00525 0.01405 -0.00001
C1 -0.00009 -0.00586 0.00380
F1 0.00089 -0.00232 -0.00078
F2 -0.00285 0.00363 0.00350
F3 0.00260 -0.00174 -0.00364
F4 -0.00023 0.00152 0.00154
F5 0.00125 0.00067 -0.00047
F6 0.01541 -0.00134 -0.00872
F7 -0.00239 0.00117 -0.00035
F8 -0.09923 -0.08165 0.02999
F9 0.00382 0.00090 0.00340
F10 0.00483 0.00362 -0.00044
F11 -0.00046 -0.00050 -0.00082
F12 0.00080 0.00070 -0.00043
F13 0.00034 0.00396 -0.00163
F14 0.00177 0.00326 0.00071
F15 -0.00202 0.00346 -0.00131
F16 -0.00293 -0.00216 -0.00331
F17 0.00061 0.00065 0.00024
F18 -0.00234 -0.00216 -0.00160
F19 0.00105 -0.00041 0.00097
F20 -0.00413 0.00594 0.00328
F21 0.01238 0.01743 -0.00619
F22 -0.00142 -0.00147 0.00218
F23 0.00046 -0.00054 0.00072
F24 0.00982 0.00167 0.00752
F25 0.00099 -0.00035 -0.00033
F26 0.00048 0.00121 -0.00209
F27 -0.00090 0.00223 -0.00004
F28 -0.00111 -0.00485 -0.00077
F29 -0.01172 -0.00582 0.00269
F30 0.00180 0.00395 -0.00405
F31 -0.00013 -0.00339 -0.00638
F32 -0.00025 0.00037 0.00105
F33 0.00191 0.00145 0.00067
F34 0.00699 0.01273 -0.00496
F35 0.00173 -0.00071 0.00184
F36 0.00102 0.00024 -0.00009
Na1 -0.00078 -0.00079 0.00092
Na2 0.00126 0.00253 -0.00080
Na3 -0.00179 0.00228 -0.00156
Na4 -0.00023 -0.00412 0.00080
Si1 0.00565 -0.00296 -0.00532
Mn1 0.07264 0.05473 -0.01855
Se1 -0.01288 -0.01437 0.00146
Pt1 -0.00326 0.00398 0.00434
Pt2 -0.00377 0.00223 -0.00273
Pb1 -0.00501 -0.00193 0.00498
Pb2 0.00449 0.00247 0.00463
Pb3 0.00148 -0.00447 -0.00114
Pb4 0.00347 0.00501 -0.00277

F8 moved by -0.00525 -0.01405 0.00001
C1 -0.00110 -0.00261 0.00128
F1 -0.00001 0.00054 0.00362
F2 0.00350 -0.00192 -0.00082
F3 -0.00145 -0.00035 0.00181
F4 -0.00040 -0.00165 0.00055
F5 0.00173 0.00025 0.00026
F6 -0.01419 -0.00016 0.00639
F7 -0.00192 0.00054 0.00005
F8 0.10423 0.08157 -0.03235
F9 0.00062 -0.00031 -0.00263
F10 -0.00069 -0.00077 -0.00013
F11 -0.00416 0.00236 -0.00075
F12 -0.00049 -0.00116 -0.00002
F13 -0.00173 -0.00171 -0.00042
F14 -0.00042 0.00250 0.00154
F15 -0.00056 0.00163 0.00059
F16 0.00321 0.00294 0.00707
F17 0.00252 -0.00185 -0.00008
F18 -0.00249 -0.00099 -0.00117
F19 0.00196 0.00148 0.00285
F20 -0.00108 -0.00471 -0.00337
F21 -0.01682 -0.01322 0.00546
F22 -0.00021 -0.00262 0.00059
F23 0.00035 -0.00038 0.00117
F24 -0.00882 0.00050 -0.00533
F25 0.00169 0.00092 -0.00296
F26 -0.00144 0.00263 -0.00231
F27 -0.00032 -0.00244 0.00034
F28 -0.00138 -0.00461 -0.00111
F29 0.01158 0.00646 -0.00501
F30 0.00168 0.00311 -0.00283
F31 0.00004 0.00232 0.00287
F32 -0.00019 -0.00118 0.00158
F33 -0.00255 0.00069 -0.00343
F34 -0.00284 -0.01115 0.00653
F35 -0.00120 0.00308 0.00108
F36 0.00051 -0.00109 0.00095
Na1 0.00011 -0.00175 0.00121
Na2 0.00027 -0.00002 -0.00113
Na3 0.00356 -0.00394 0.00199
Na4 0.00109 0.00184 0.00048
Si1 -0.00125 0.01063 0.00065
Mn1 -0.07449 -0.06016 0.02474
Se1 0.00493 0.00724 0.00182
Pt1 -0.00025 -0.00179 -0.00353
Pt2 0.00444 -0.00217 0.00573
Pb1 -0.00129 -0.00088 -0.00807
Pb2 -0.00485 -0.00177 -0.00141
Pb3 0.00066 -0.00177 -0.00351
Pb4 -0.00006 -0.00404 -0.00087

F8 moved by 0.00423 0.00017 0.01439
C1 -0.00067 -0.00406 0.00158
F1 0.00051 -0.00055 0.00235
F2 0.00068 0.00036 0.00084
F3 0.00008 -0.00135 -0.00071
F4 -0.00023 -0.00042 0.00090
F5 0.00166 0.00046 0.00020
F6 -0.00149 -0.00097 -0.00616
F7 -0.00220 0.00083 0.00003
F8 -0.01668 0.00627 -0.04521
F9 0.00290 0.00262 0.00133
F10 0.00302 0.00250 -0.00024
F11 -0.00181 0.00081 -0.00043
F12 0.00020 0.00005 0.00012
F13 -0.00104 0.00120 -0.00138
F14 0.00015 0.00311 0.00209
F15 -0.00103 0.00220 -0.00001
F16 0.00158 -0.00372 0.00487
F17 0.00176 -0.00090 0.00005
F18 -0.00220 -0.00166 -0.00127
F19 0.00140 0.00078 0.00273
F20 -0.00216 -0.00039 -0.00089
F21 -0.00459 0.00080 -0.00275
F22 -0.00076 -0.00195 0.00118
F23 0.00041 -0.00076 0.00154
F24 0.01605 0.00550 -0.00025
F25 0.00107 -0.00007 -0.00015
F26 -0.00072 0.00168 -0.00188
F27 -0.00038 -0.00073 -0.00012
F28 -0.00095 -0.00340 -0.00078
F29 0.00101 0.00009 -0.00548
F30 0.00167 0.00337 -0.00309
F31 -0.01313 -0.00359 0.00557
F32 -0.00020 -0.00048 0.00150
F33 0.00022 0.00207 -0.00144
F34 0.00222 0.00072 0.00111
F35 0.00347 0.00217 0.00507
F36 0.00085 -0.00023 0.00087
Na1 -0.00054 -0.00125 0.00168
Na2 0.00119 0.00064 -0.00178
Na3 0.00522 -0.00238 0.00280
Na4 0.00064 -0.00096 0.00103
Si1 0.00124 0.00512 -0.00123
Mn1 0.01047 -0.00350 0.04390
Se1 -0.00493 -0.00490 0.00188
Pt1 -0.00094 0.00136 -0.00174
Pt2 -0.00233 -0.00353 -0.00136
Pb1 -0.00263 -0.00049 -0.00351
Pb2 0.00119 0.00110 0.00808
Pb3 0.00075 -0.00292 -0.00369
Pb4 0.00002 -0.00058 -0.00776

F8 moved by -0.00423 -0.00017 -0.01439
C1 -0.00053 -0.00440 0.00349
F1 0.00036 -0.00121 0.00052
F2 0.00005 0.00129 0.00180
F3 0.00104 -0.00072 -0.00107
F4 -0.00039 0.00027 0.00116
F5 0.00132 0.00046 -0.00040
F6 0.00301 -0.00057 0.00368
F7 -0.00211 0.00088 -0.00033
F8 0.01547 -0.00617 0.04480
F9 0.00154 -0.00200 -0.00056
F10 0.00103 0.00028 -0.00030
F11 -0.00281 0.00105 -0.00114
F12 0.00009 -0.00052 -0.00055
F13 -0.00038 0.00102 -0.00064
F14 0.00119 0.00261 0.00015
F15 -0.00154 0.00288 -0.00072
F16 -0.00132 0.00473 -0.00117
F17 0.00138 -0.00031 0.00011
F18 -0.00264 -0.00148 -0.00149
F19 0.00163 0.00030 0.00108
F20 -0.00300 0.00151 0.00072
F21 0.00080 0.00419 0.00164
F22 -0.00086 -0.00213 0.00157
F23 0.00040 -0.00014 0.00034
F24 -0.01541 -0.00356 0.00251
F25 0.00162 0.00065 -0.00315
F26 -0.00022 0.00218 -0.00256
F27 -0.00082 0.00048 0.00042
F28 -0.00154 -0.00601 -0.00111
F29 -0.00113 0.00052 0.00321
F30 0.00181 0.00368 -0.00377
F31 0.01255 0.00240 -0.00873
F32 -0.00024 -0.00034 0.00113
F33 -0.00089 0.00006 -0.00135
F34 0.00183 0.00058 0.00062
F35 -0.00280 0.00023 -0.00200
F36 0.00068 -0.00064 0.00004
Na1 -0.00013 -0.00132 0.00045
Na2 0.00034 0.00185 -0.00016
Na3 -0.00345 0.00066 -0.00244
Na4 0.00024 -0.00132 0.00028
Si1 0.00307 0.00266 -0.00337
Mn1 -0.00633 -0.00096 -0.03987
Se1 -0.00284 -0.00204 0.00129
Pt1 -0.00257 0.00076 0.00253
Pt2 0.00296 0.00348 0.00439
Pb1 -0.00367 -0.00227 0.00047
Pb2 -0.00160 -0.00172 -0.00477
Pb3 0.00139 -0.00330 -0.00097
Pb4 0.00345 0.00156 0.00420

F9 moved by 0.01500 -0.00002 0.00001
C1 0.00051 -0.00321 0.00229
F1 0.00130 -0.00010 0.00244
F2 0.00094 0.00073 0.00195
F3 -0.00138 0.00034 0.00091
F4 -0.00129 -0.00283 -0.00069
F5 0.00115 0.00017 -0.00028
F6 0.00293 -0.00110 -0.00283
F7 -0.00247 0.00085 0.00001
F8 0.00037 0.00161 0.00016
F9 -0.32452 0.07483 -0.05404
F10 0.00145 0.00102 0.00016
F11 0.03067 -0.01919 0.01341
F12 -0.00010 -0.00022 0.00024
F13 -0.00121 0.00075 -0.00095
F14 -0.00031 0.00257 0.00175
F15 0.00077 0.00176 -0.00037
F16 0.00230 0.00308 0.00540
F17 0.00297 -0.00159 -0.00019
F18 -0.00205 -0.00117 -0.00111
F19 0.00196 0.00075 0.00325
F20 -0.00242 -0.00171 0.00066
F21 -0.00186 0.00306 -0.00063
F22 0.00528 -0.00898 0.00145
F23 0.00176 0.00002 0.00144
F24 0.00090 0.00124 0.00244
F25 -0.00471 0.00078 0.00085
F26 -0.00047 0.00182 -0.00206
F27 -0.00025 -0.00102 0.00013
F28 -0.00065 -0.00192 -0.00094
F29 0.00241 0.00202 0.00041
F30 0.00151 0.00331 -0.00313
F31 0.00505 0.00474 -0.00174
F32 -0.00037 -0.00108 0.00153
F33 0.00049 0.00126 -0.00377
F34 0.00117 -0.00223 0.00214
F35 -0.00427 -0.00108 -0.00048
F36 0.00083 -0.00090 0.00124
Na1 -0.00114 -0.00179 0.00162
Na2 0.01482 0.00139 -0.01104
Na3 0.00145 -0.00021 0.00124
Na4 0.00131 -0.00152 0.00156
Si1 -0.00077 0.01105 -0.00379
Mn1 -0.00367 -0.00680 0.00080
Se1 -0.00208 -0.00171 0.00008
Pt1 -0.00328 -0.00027 -0.00254
Pt2 0.27837 -0.06418 0.05963
Pb1 -0.00585 0.00880 -0.00213
Pb2 0.00022 -0.00058 -0.00898
Pb3 -0.00036 -0.00261 -0.00237
Pb4 0.00263 0.00010 -0.00515

F9 moved by -0.01500 0.00002 -0.00001
C1 -0.00173 -0.00521 0.00278
F1 -0.00042 -0.00167 0.00046
F2 -0.00020 0.00093 0.00066
F3 0.00248 -0.00241 -0.00267
F4 0.00066 0.00267 0.00275
F5 0.00184 0.00075 0.00008
F6 -0.00147 -0.00046 0.00037
F7 -0.00183 0.00085 -0.00031
F8 -0.00077 -0.00140 -0.00089
F9 0.30893 -0.06680 0.04701
F10 0.00262 0.00178 -0.00070
F11 -0.03444 0.02041 -0.01449
F12 0.00038 -0.00024 -0.00067
F13 -0.00021 0.00146 -0.00108
F14 0.00163 0.00318 0.00050
F15 -0.00332 0.00330 -0.00036
F16 -0.00194 -0.00214 -0.00150
F17 0.00014 0.00038 0.00034
F18 -0.00277 -0.00197 -0.00166
F19 0.00105 0.00034 0.00059
F20 -0.00268 0.00282 -0.00082
F21 -0.00197 0.00183 -0.00042
F22 -0.00703 0.00509 0.00132
F23 -0.00094 -0.00093 0.00048
F24 0.00022 0.00085 -0.00016
F25 0.00712 -0.00010 -0.00427
F26 -0.00048 0.00202 -0.00236
F27 -0.00094 0.00076 0.00017
F28 -0.00194 -0.00748 -0.00097
F29 -0.00271 -0.00140 -0.00278
F30 0.00196 0.00374 -0.00374
F31 -0.00529 -0.00598 -0.00177
F32 -0.00007 0.00024 0.00111
F33 -0.00124 0.00087 0.00098
F34 0.00288 0.00352 -0.00042
F35 0.00461 0.00353 0.00337
F36 0.00070 0.00002 -0.00033
Na1 0.00048 -0.00078 0.00052
Na2 -0.01517 0.00081 0.01026
Na3 0.00033 -0.00152 -0.00080
Na4 -0.00041 -0.00070 -0.00027
Si1 0.00505 -0.00333 -0.00075
Mn1 0.00653 0.00213 0.00382
Se1 -0.00568 -0.00524 0.00310
Pt1 -0.00024 0.00239 0.00325
Pt2 -0.25583 0.05725 -0.05040
Pb1 -0.00043 -0.01138 -0.00099
Pb2 -0.00077 0.00008 0.01235
Pb3 0.00252 -0.00363 -0.00231
Pb4 0.00080 0.00081 0.00156

F9 moved by 0.00525 0.01405 -0.00001
C1 -0.00067 -0.00470 0.00173
F1 0.00085 -0.00084 0.00078
F2 0.00003 0.00053 0.00108
F3 0.00086 -0.00132 -0.00129
F4 -0.00051 0.00047 0.00131
F5 0.00161 0.00056 0.00016
F6 0.00166 -0.00049 -0.00141
F7 -0.00223 0.00097 -0.00002
F8 0.00052 0.00100 0.00187
F9 -0.04137 -0.03279 0.00509
F10 0.00219 0.00163 -0.00026
F11 -0.00476 -0.01686 0.00045
F12 0.00012 -0.00014 -0.00018
F13 -0.00090 0.00135 -0.00141
F14 0.00093 0.00341 0.00108
F15 -0.00108 0.00312 -0.00042
F16 -0.00080 -0.00099 -0.00004
F17 0.00151 -0.00032 0.00002
F18 -0.00248 -0.00167 -0.00142
F19 0.00149 0.00048 0.00193
F20 -0.00516 0.00344 -0.00218
F21 -0.00187 0.00357 -0.00039
F22 -0.00240 -0.00190 0.00145
F23 0.00063 -0.00071 0.00072
F24 0.00096 0.00127 0.00250
F25 -0.00071 0.00015 -0.00135
F26 -0.00046 0.00191 -0.00212
F27 -0.00103 0.00059 -0.00021
F28 0.00749 -0.00940 0.00152
F29 0.00037 -0.00023 0.00002
F30 0.00169 0.00350 -0.00322
F31 0.00557 0.00573 -0.00012
F32 -0.00018 -0.00017 0.00141
F33 0.00063 0.00016 -0.00151
F34 0.00222 0.00054 0.00102
F35 -0.00590 -0.00155 -0.00064
F36 0.00075 -0.00032 0.00050
Na1 -0.00048 -0.00097 0.00116
Na2 0.01052 0.00333 -0.00681
Na3 0.00131 -0.00119 0.00000
Na4 -0.00083 -0.00326 0.00120
Si1 0.00490 0.00293 -0.00212
Mn1 -0.00202 -0.00486 -0.00208
Se1 -0.00408 -0.00444 0.00186
Pt1 -0.00210 0.00163 0.00100
Pt2 0.03378 0.04803 0.00469
Pb1 -0.00411 -0.00207 -0.00065
Pb2 0.00051 0.00404 -0.00020
Pb3 0.00085 -0.00407 -0.00276
Pb4 0.00216 0.00101 -0.00178

F9 moved by -0.00525 -0.01405 0.00001
C1 -0.00053 -0.00376 0.00332
F1 0.00001 -0.00092 0.00210
F2 0.00068 0.00113 0.00154
F3 0.00025 -0.00076 -0.00050
F4 -0.00011 -0.00062 0.00078
F5 0.00137 0.00037 -0.00036
F6 -0.00023 -0.00106 -0.00101
F7 -0.00208 0.00073 -0.00027
F8 -0.00099 -0.00085 -0.00267
F9 0.04763 0.03305 -0.00425
F10 0.00188 0.00117 -0.00028
F11 0.00012 0.01870 -0.00200
F12 0.00016 -0.00033 -0.00026
F13 -0.00053 0.00087 -0.00063
F14 0.00042 0.00234 0.00117
F15 -0.00150 0.00196 -0.00031
F16 0.00113 0.00189 0.00389
F17 0.00163 -0.00089 0.00014
F18 -0.00236 -0.00147 -0.00135
F19 0.00153 0.00061 0.00188
F20 -0.00008 -0.00221 0.00196
F21 -0.00197 0.00134 -0.00066
F22 0.00077 -0.00219 0.00131
F23 0.00018 -0.00020 0.00115
F24 0.00016 0.00083 -0.00021
F25 0.00340 0.00045 -0.00192
F26 -0.00050 0.00195 -0.00232
F27 -0.00018 -0.00084 0.00051
F28 -0.00951 -0.00002 -0.00324
F29 -0.00064 0.00090 -0.00231
F30 0.00178 0.00355 -0.00365
F31 -0.00603 -0.00706 -0.00338
F32 -0.00026 -0.00065 0.00123
F33 -0.00131 0.00194 -0.00130
F34 0.00183 0.00077 0.00070
F35 0.00665 0.00386 0.00364
F36 0.00079 -0.00055 0.00040
Na1 -0.00019 -0.00160 0.00099
Na2 -0.00919 -0.00068 0.00502
Na3 0.00045 -0.00053 0.00045
Na4 0.00169 0.00094 0.00010
Si1 -0.00054 0.00485 -0.00251
Mn1 0.00500 0.00012 0.00666
Se1 -0.00369 -0.00253 0.00135
Pt1 -0.00140 0.00049 -0.00020
Pt2 -0.03511 -0.04748 -0.00221
Pb1 -0.00217 -0.00078 -0.00246
Pb2 -0.00094 -0.00455 0.00367
Pb3 0.00128 -0.00216 -0.00191
Pb4 0.00126 -0.00007 -0.00182

F9 moved by 0.00423 0.00017 0.01439
C1 -0.00082 -0.00422 -0.00068
F1 0.00007 -0.00019 0.00402
F2 0.00178 -0.00066 -0.00037
F3 -0.00275 0.00137 0.00246
F4 -0.00074 -0.00137 -0.00042
F5 0.00193 0.00060 0.00080
F6 0.00231 -0.00082 -0.00277
F7 -0.00229 0.00099 0.00040
F8 0.00162 0.00295 0.00021
F9 -0.13744 0.04308 -0.08931
F10 0.00077 0.00071 0.00050
F11 0.02124 -0.01069 -0.00922
F12 -0.00046 -0.00015 0.00074
F13 -0.00142 0.00037 -0.00097
F14 -0.00008 0.00306 0.00211
F15 -0.00004 0.00217 -0.00039
F16 0.00569 0.00873 0.01262
F17 0.00215 -0.00091 -0.00074
F18 -0.00207 -0.00126 -0.00072
F19 0.00199 0.00089 0.00318
F20 -0.00137 -0.00195 -0.00080
F21 -0.00188 0.00280 -0.00100
F22 0.00079 -0.00299 -0.00074
F23 0.00053 -0.00079 0.00275
F24 0.00075 0.00116 0.00154
F25 0.00826 -0.00303 0.00222
F26 -0.00048 0.00150 -0.00159
F27 -0.00025 -0.00085 -0.00026
F28 0.00012 -0.00311 -0.00135
F29 0.00191 0.00234 -0.00154
F30 0.00150 0.00311 -0.00226
F31 0.00158 0.00020 -0.00462
F32 -0.00013 -0.00047 0.00183
F33 -0.00925 0.00410 -0.00710
F34 -0.00063 -0.00691 0.00400
F35 -0.00255 -0.00079 0.00033
F36 0.00090 -0.00105 0.00198
Na1 -0.00093 -0.00159 0.00138
Na2 -0.00756 -0.00083 0.00364
Na3 0.00147 -0.00082 0.00112
Na4 0.00103 -0.00125 0.00224
Si1 -0.00023 0.00700 0.00176
Mn1 -0.00299 -0.00602 0.00561
Se1 0.00045 0.00034 -0.00083
Pt1 -0.00188 -0.00018 -0.00555
Pt2 0.12262 -0.03018 0.08563
Pb1 -0.00450 0.00491 -0.00214
Pb2 -0.00067 -0.00475 0.00371
Pb3 0.00034 -0.00357 -0.00342
Pb4 0.00159 -0.00092 -0.00804

F9 moved by -0.00423 -0.00017 -0.01439
C1 -0.00037 -0.00424 0.00579
F1 0.00081 -0.00159 -0.00120
F2 -0.00108 0.00235 0.00305
F3 0.00393 -0.00349 -0.00429
F4 0.00012 0.00122 0.00251
F5 0.00104 0.00033 -0.00102
F6 -0.00089 -0.00074 0.00036
F7 -0.00203 0.00071 -0.00071
F8 -0.00209 -0.00282 -0.00098
F9 0.13616 -0.04091 0.09076
F10 0.00333 0.00210 -0.00105
F11 -0.02563 0.01245 0.00734
F12 0.00075 -0.00032 -0.00120
F13 0.00002 0.00186 -0.00104
F14 0.00143 0.00266 0.00012
F15 -0.00255 0.00291 -0.00034
F16 -0.00549 -0.00804 -0.00900
F17 0.00098 -0.00031 0.00091
F18 -0.00277 -0.00188 -0.00205
F19 0.00102 0.00018 0.00062
F20 -0.00379 0.00312 0.00067
F21 -0.00196 0.00211 -0.00003
F22 -0.00239 -0.00112 0.00355
F23 0.00028 -0.00011 -0.00090
F24 0.00037 0.00093 0.00078
F25 -0.00520 0.00346 -0.00531
F26 -0.00047 0.00236 -0.00285
F27 -0.00095 0.00059 0.00057
F28 -0.00261 -0.00633 -0.00055
F29 -0.00221 -0.00171 -0.00075
F30 0.00198 0.00394 -0.00463
F31 -0.00179 -0.00128 0.00118
F32 -0.00030 -0.00035 0.00079
F33 0.00862 -0.00196 0.00426
F34 0.00475 0.00842 -0.00236
F35 0.00304 0.00321 0.00266
F36 0.00064 0.00019 -0.00110
Na1 0.00027 -0.00097 0.00075
Na2 0.00910 0.00334 -0.00574
Na3 0.00029 -0.00091 -0.00070
Na4 -0.00015 -0.00100 -0.00096
Si1 0.00456 0.00077 -0.00647
Mn1 0.00594 0.00132 -0.00118
Se1 -0.00834 -0.00738 0.00404
Pt1 -0.00163 0.00233 0.00641
Pt2 -0.11675 0.02857 -0.08195
Pb1 -0.00178 -0.00773 -0.00094
Pb2 0.00014 0.00453 -0.00116
Pb3 0.00181 -0.00264 -0.00121
Pb4 0.00186 0.00193 0.00451

F10 moved by 0.01500 -0.00002 0.00001
C1 -0.00867 0.00415 0.00715
F1 0.00009 -0.00056 0.00174
F2 0.00140 0.00030 0.00095
F3 -0.00020 0.00050 0.00018
F4 -0.00036 -0.00100 0.00047
F5 0.00187 -0.00041 -0.00069
F6 0.00045 -0.00085 -0.00164
F7 0.00122 -0.00111 -0.00089
F8 -0.00121 0.00339 0.00091
F9 0.00163 0.00066 -0.00080
F10 -0.19353 -0.07899 0.03006
F11 -0.00273 0.00142 -0.00107
F12 -0.00374 0.01179 0.00726
F13 -0.01926 0.00942 -0.00662
F14 -0.00173 0.00230 -0.00119
F15 -0.00049 0.00220 -0.00036
F16 0.00116 0.00310 0.00355
F17 0.00160 -0.00105 0.00073
F18 -0.00244 -0.00072 -0.00077
F19 0.00235 0.00223 0.00110
F20 -0.00044 0.00044 -0.00184
F21 -0.00446 0.00114 -0.00090
F22 -0.00047 -0.00199 0.00090
F23 0.00006 0.00078 0.00066
F24 0.00065 -0.00223 -0.00012
F25 0.00165 0.00074 -0.00267
F26 0.00078 0.00316 -0.00297
F27 0.00171 -0.00178 0.00099
F28 -0.00122 -0.00427 -0.00116
F29 0.00049 0.00162 -0.00152
F30 0.00425 0.00127 -0.00488
F31 -0.00008 -0.00038 -0.00190
F32 0.00300 -0.00379 -0.00090
F33 -0.00057 0.00161 -0.00216
F34 0.02982 0.03826 0.00596
F35 0.00031 0.00174 0.00149
F36 0.01122 -0.00212 0.01362
Na1 0.00039 -0.00152 0.00038
Na2 0.00074 0.00099 -0.00061
Na3 -0.00133 -0.00225 -0.00154
Na4 0.00140 -0.00052 0.00213
Si1 -0.00170 0.00697 -0.00143
Mn1 0.00482 -0.00389 0.00123
Se1 0.16706 0.03676 -0.04962
Pt1 -0.00271 -0.00316 0.00010
Pt2 0.00090 -0.00127 0.00294
Pb1 -0.00426 -0.00176 0.00136
Pb2 -0.00147 -0.01191 0.00687
Pb3 0.00346 -0.00194 -0.00562
Pb4 0.00859 -0.00739 0.00110

F10 moved by -0.01500 0.00002 -0.00001
C1 0.00748 -0.01250 -0.00199
F1 0.00080 -0.00120 0.00112
F2 -0.00069 0.00135 0.00170
F3 0.00133 -0.00258 -0.00197
F4 -0.00026 0.00086 0.00163
F5 0.00109 0.00133 0.00046
F6 0.00101 -0.00070 -0.00081
F7 -0.00552 0.00279 0.00057
F8 0.00073 -0.00322 -0.00165
F9 0.00279 -0.00010 0.00152
F10 0.20905 0.08940 -0.03326
F11 -0.00190 0.00044 -0.00050
F12 0.00434 -0.01229 -0.00780
F13 0.01815 -0.00728 0.00465
F14 0.00306 0.00344 0.00350
F15 -0.00208 0.00288 -0.00038
F16 -0.00087 -0.00228 0.00023
F17 0.00152 -0.00016 -0.00055
F18 -0.00237 -0.00244 -0.00201
F19 0.00066 -0.00113 0.00271
F20 -0.00472 0.00068 0.00170
F21 0.00066 0.00375 -0.00022
F22 -0.00116 -0.00211 0.00187
F23 0.00076 -0.00169 0.00122
F24 0.00048 0.00434 0.00240
F25 0.00101 -0.00019 -0.00057
F26 -0.00172 0.00072 -0.00147
F27 -0.00291 0.00151 -0.00065
F28 -0.00127 -0.00516 -0.00073
F29 -0.00075 -0.00099 -0.00076
F30 -0.00075 0.00572 -0.00203
F31 -0.00017 -0.00075 -0.00162
F32 -0.00335 0.00290 0.00345
F33 -0.00012 0.00051 -0.00062
F34 -0.02634 -0.03756 -0.00437
F35 0.00026 0.00066 0.00148
F36 -0.01034 0.00111 -0.01291
Na1 -0.00105 -0.00103 0.00176
Na2 0.00079 0.00152 -0.00132
Na3 0.00308 0.00050 0.00196
Na4 -0.00054 -0.00177 -0.00083
Si1 0.00605 0.00083 -0.00327
Mn1 -0.00191 -0.00074 0.00342
Se1 -0.18577 -0.05071 0.05602
Pt1 -0.00082 0.00526 0.00070
Pt2 -0.00022 0.00125 0.00007
Pb1 -0.00202 -0.00104 -0.00443
Pb2 0.00104 0.01156 -0.00358
Pb3 -0.00137 -0.00432 0.00092
Pb4 -0.00516 0.00864 -0.00483

F10 moved by 0.00525 0.01405 -0.00001
C1 -0.00326 0.00276 0.00198
F1 -0.00074 -0.00046 0.00172
F2 0.00075 0.00068 0.00068
F3 -0.00008 0.00116 0.00029
F4 -0.00066 -0.00127 0.00028
F5 0.00159 -0.00031 0.00006
F6 -0.00001 -0.00109 -0.00100
F7 -0.00065 -0.00044 -0.00002
F8 -0.00080 0.00356 0.00122
F9 0.00165 0.00078 -0.00064
F10 -0.14226 -0.11703 0.01206
F11 -0.00260 0.00128 -0.00095
F12 0.02386 0.03679 0.01662
F13 -0.00244 0.00792 -0.00729
F14 -0.00147 0.00083 -0.00217
F15 0.00011 0.00166 -0.00008
F16 0.00189 0.00450 0.00493
F17 0.00142 -0.00102 0.00056
F18 -0.00361 0.00074 -0.00014
F19 0.00292 0.00211 0.00101
F20 -0.00087 0.00059 -0.00156
F21 -0.00448 0.00004 0.00050
F22 -0.00061 -0.00180 0.00088
F23 -0.00004 0.00182 0.00070
F24 -0.00463 0.00335 0.00552
F25 0.00243 0.00191 -0.00510
F26 0.00037 0.00320 -0.00319
F27 0.00094 -0.00173 0.00050
F28 -0.00111 -0.00376 -0.00115
F29 0.00052 0.00223 -0.00130
F30 0.00137 0.00294 -0.00235
F31 -0.00001 -0.00033 -0.00086
F32 0.00089 -0.00353 0.00060
F33 -0.00037 0.00180 -0.00286
F34 0.02245 0.02815 0.00272
F35 0.00039 0.00176 0.00152
F36 0.00198 -0.00874 0.01440
Na1 0.00078 -0.00337 0.00106
Na2 0.00086 0.00053 -0.00079
Na3 -0.00096 -0.00155 -0.00131
Na4 0.00100 -0.00024 0.00248
Si1 -0.00012 0.00649 -0.00052
Mn1 0.00394 -0.00412 -0.00369
Se1 0.09857 0.06202 -0.04253
Pt1 -0.00202 -0.00472 0.00004
Pt2 0.00031 -0.00159 0.00408
Pb1 -0.00419 -0.00035 0.00061
Pb2 -0.00239 -0.01239 0.00573
Pb3 0.00232 -0.00022 -0.00682
Pb4 0.00711 -0.01145 0.00350

F10 moved by -0.00525 -0.01405 0.00001
C1 0.00213 -0.01122 0.00296
F1 0.00159 -0.00131 0.00114
F2 -0.00005 0.00099 0.00194
F3 0.00120 -0.00323 -0.00205
F4 0.00003 0.00110 0.00178
F5 0.00139 0.00124 -0.00024
F6 0.00145 -0.00047 -0.00143
F7 -0.00368 0.00215 -0.00026
F8 0.00033 -0.00332 -0.00191
F9 0.00277 -0.00021 0.00134
F10 0.15666 0.12633 -0.01414
F11 -0.00203 0.00058 -0.00062
F12 -0.02475 -0.03925 -0.01807
F13 0.00068 -0.00574 0.00537
F14 0.00281 0.00486 0.00443
F15 -0.00268 0.00341 -0.00065
F16 -0.00156 -0.00358 -0.00108
F17 0.00170 -0.00020 -0.00041
F18 -0.00124 -0.00383 -0.00261
F19 0.00013 -0.00099 0.00277
F20 -0.00429 0.00055 0.00139
F21 0.00066 0.00480 -0.00159
F22 -0.00101 -0.00228 0.00187
F23 0.00086 -0.00273 0.00116
F24 0.00567 -0.00124 -0.00315
F25 0.00027 -0.00131 0.00175
F26 -0.00131 0.00066 -0.00124
F27 -0.00214 0.00146 -0.00020
F28 -0.00137 -0.00565 -0.00074
F29 -0.00076 -0.00155 -0.00097
F30 0.00209 0.00411 -0.00449
F31 -0.00024 -0.00079 -0.00263
F32 -0.00134 0.00269 0.00206
F33 -0.00032 0.00033 0.00005
F34 -0.01840 -0.02672 -0.00098
F35 0.00018 0.00064 0.00145
F36 -0.00036 0.00790 -0.01343
Na1 -0.00146 0.00076 0.00108
Na2 0.00067 0.00196 -0.00114
Na3 0.00271 -0.00017 0.00173
Na4 -0.00013 -0.00205 -0.00116
Si1 0.00446 0.00129 -0.00405
Mn1 -0.00099 -0.00055 0.00815
Se1 -0.11529 -0.07339 0.04801
Pt1 -0.00151 0.00681 0.00073
Pt2 0.00036 0.00156 -0.00101
Pb1 -0.00210 -0.00239 -0.00369
Pb2 0.00197 0.01181 -0.00238
Pb3 -0.00018 -0.00603 0.00212
Pb4 -0.00355 0.01228 -0.00700

F10 moved by 0.00423 0.00017 0.01439
C1 0.00041 -0.00547 0.00449
F1 0.00082 -0.00103 0.00145
F2 0.00048 0.00059 0.00166
F3 0.00087 -0.00113 -0.00161
F4 -0.00027 0.00032 0.00216
F5 0.00098 0.00060 -0.00051
F6 0.00015 -0.00073 -0.00053
F7 -0.00219 0.00101 -0.00044
F8 -0.00040 0.00089 0.00002
F9 0.00245 0.00025 0.00067
F10 -0.02558 -0.02152 -0.04261
F11 -0.00223 0.00080 -0.00056
F12 0.01503 0.02372 -0.00097
F13 -0.00902 -0.00021 -0.00122
F14 0.00095 0.00182 0.00494
F15 -0.00067 0.00233 0.00030
F16 -0.00059 -0.00087 0.00013
F17 0.00156 -0.00067 0.00145
F18 -0.00185 -0.00212 -0.00188
F19 0.00121 0.00049 0.00188
F20 -0.00277 0.00034 0.00045
F21 -0.00505 0.00471 0.00397
F22 -0.00091 -0.00218 0.00211
F23 0.00031 0.00017 0.00094
F24 -0.00088 0.00235 0.00032
F25 0.00094 -0.00017 -0.00025
F26 -0.00033 0.00231 -0.00293
F27 -0.00023 -0.00054 0.00109
F28 -0.00115 -0.00464 -0.00064
F29 -0.00037 0.00115 -0.00119
F30 0.00181 0.00378 -0.00448
F31 -0.00029 -0.00038 -0.00085
F32 -0.00074 0.00006 0.00131
F33 -0.00043 0.00100 -0.00069
F34 -0.00246 -0.00665 -0.00087
F35 0.00036 0.00126 0.00189
F36 0.01698 0.00687 -0.00730
Na1 -0.00024 -0.00076 0.00158
Na2 0.00077 0.00115 -0.00144
Na3 0.00017 -0.00166 -0.00008
Na4 0.00058 -0.00078 -0.00051
Si1 0.00196 0.00457 -0.00533
Mn1 0.00362 -0.00632 0.00085
Se1 0.00852 -0.00572 0.04912
Pt1 -0.00198 0.00050 0.00159
Pt2 0.00032 -0.00011 0.00001
Pb1 -0.00194 -0.00089 -0.00363
Pb2 -0.00027 0.00111 0.00217
Pb3 -0.00056 -0.00424 -0.00648
Pb4 0.00216 0.00470 0.00042

F10 moved by -0.00423 -0.00017 -0.01439
C1 -0.00166 -0.00292 0.00055
F1 0.00004 -0.00072 0.00143
F2 0.00025 0.00107 0.00096
F3 0.00024 -0.00094 -0.00016
F4 -0.00035 -0.00049 -0.00010
F5 0.00201 0.00032 0.00031
F6 0.00129 -0.00082 -0.00191
F7 -0.00210 0.00068 0.00015
F8 -0.00005 -0.00065 -0.00074
F9 0.00196 0.00032 0.00003
F10 0.02924 0.02428 0.04234
F11 -0.00240 0.00108 -0.00100
F12 -0.01483 -0.02467 0.00070
F13 0.00733 0.00232 -0.00081
F14 0.00037 0.00395 -0.00284
F15 -0.00190 0.00274 -0.00103
F16 0.00093 0.00179 0.00372
F17 0.00158 -0.00055 -0.00129
F18 -0.00300 -0.00100 -0.00087
F19 0.00182 0.00061 0.00193
F20 -0.00237 0.00079 -0.00064
F21 0.00109 0.00026 -0.00482
F22 -0.00070 -0.00191 0.00064
F23 0.00050 -0.00106 0.00094
F24 0.00199 -0.00029 0.00196
F25 0.00176 0.00075 -0.00307
F26 -0.00062 0.00156 -0.00150
F27 -0.00094 0.00027 -0.00079
F28 -0.00134 -0.00478 -0.00125
F29 0.00013 -0.00045 -0.00109
F30 0.00166 0.00327 -0.00238
F31 0.00004 -0.00073 -0.00264
F32 0.00031 -0.00091 0.00133
F33 -0.00026 0.00113 -0.00212
F34 0.00684 0.00845 0.00266
F35 0.00021 0.00115 0.00108
F36 -0.01618 -0.00783 0.00812
Na1 -0.00042 -0.00182 0.00056
Na2 0.00075 0.00134 -0.00049
Na3 0.00157 -0.00007 0.00052
Na4 0.00032 -0.00149 0.00183
Si1 0.00231 0.00325 0.00075
Mn1 -0.00065 0.00151 0.00371
Se1 -0.01506 -0.00099 -0.04649
Pt1 -0.00152 0.00158 -0.00082
Pt2 0.00036 0.00007 0.00304
Pb1 -0.00437 -0.00189 0.00055
Pb2 -0.00017 -0.00172 0.00124
Pb3 0.00272 -0.00195 0.00182
Pb4 0.00129 -0.00382 -0.00404

F11 moved by 0.01500 -0.00002 0.00001
C1 -0.00146 -0.00214 0.00239
F1 0.00280 -0.00163 0.00533
F2 0.00085 0.00059 0.00101
F3 -0.00059 0.00025 0.00155
F4 -0.00252 -0.00256 -0.00159
F5 0.00170 0.00008 0.00004
F6 0.00063 -0.00198 -0.00349
F7 -0.00164 0.00030 -0.00032
F8 0.00183 0.00130 -0.00047
F9 0.03432 -0.01418 0.01512
F10 0.00162 0.00126 -0.00006
F11 -0.28496 0.04803 -0.06135
F12 -0.00007 -0.00011 0.00024
F13 -0.00060 0.00029 -0.00029
F14 -0.00258 0.00299 0.00187
F15 0.00058 0.00125 -0.00050
F16 0.00142 0.00233 0.00415
F17 0.00105 -0.00106 -0.00021
F18 -0.00166 -0.00141 -0.00109
F19 0.00039 0.00088 0.00254
F20 -0.00128 -0.00079 -0.00007
F21 -0.00166 0.00165 -0.00088
F22 0.00102 -0.00209 0.00027
F23 0.00219 0.00167 0.00694
F24 0.00052 0.00092 -0.00066
F25 0.00193 0.00158 -0.00521
F26 -0.00038 0.00101 -0.00099
F27 -0.00056 -0.00047 0.00001
F28 -0.00599 -0.00755 -0.00242
F29 0.00180 0.00109 -0.00368
F30 0.00177 0.00324 -0.00322
F31 0.00778 -0.00507 -0.00770
F32 -0.00010 -0.00147 0.00161
F33 -0.00504 0.00192 0.00162
F34 0.00128 -0.00108 0.00159
F35 0.00215 0.00324 0.00244
F36 0.00094 -0.00051 0.00099
Na1 0.00026 -0.00131 0.00048
Na2 0.01417 0.00670 0.00335
Na3 0.00155 -0.00183 -0.00089
Na4 0.00073 0.00099 0.00037
Si1 0.00085 0.00621 -0.00018
Mn1 -0.00215 -0.00125 0.00946
Se1 -0.00295 -0.00190 0.00022
Pt1 -0.00235 0.00118 -0.00744
Pt2 0.22880 -0.04503 0.04968
Pb1 0.00346 0.00929 -0.00160
Pb2 -0.00295 -0.00057 -0.00716
Pb3 0.00188 -0.00219 -0.00176
Pb4 0.00122 -0.00203 -0.00009

F11 moved by -0.01500 0.00002 -0.00001
C1 0.00024 -0.00635 0.00268
F1 -0.00187 -0.00019 -0.00236
F2 -0.00014 0.00107 0.00162
F3 0.00171 -0.00233 -0.00333
F4 0.00193 0.00244 0.00370
F5 0.00128 0.00086 -0.00024
F6 0.00074 0.00046 0.00113
F7 -0.00267 0.00140 0.00002
F8 -0.00229 -0.00112 -0.00027
F9 -0.03080 0.01528 -0.01495
F10 0.00246 0.00155 -0.00048
F11 0.29804 -0.05342 0.06580
F12 0.00035 -0.00036 -0.00069
F13 -0.00082 0.00193 -0.00175
F14 0.00393 0.00274 0.00037
F15 -0.00326 0.00387 -0.00023
F16 -0.00111 -0.00149 -0.00037
F17 0.00207 -0.00015 0.00038
F18 -0.00318 -0.00174 -0.00168
F19 0.00262 0.00022 0.00122
F20 -0.00390 0.00195 -0.00010
F21 -0.00218 0.00324 -0.00017
F22 -0.00267 -0.00194 0.00248
F23 -0.00142 -0.00254 -0.00501
F24 0.00059 0.00117 0.00294
F25 0.00085 -0.00104 0.00193
F26 -0.00057 0.00284 -0.00344
F27 -0.00065 0.00022 0.00030
F28 0.00373 -0.00196 0.00061
F29 -0.00207 -0.00043 0.00137
F30 0.00171 0.00382 -0.00366
F31 -0.00780 0.00374 0.00403
F32 -0.00034 0.00067 0.00101
F33 0.00458 0.00013 -0.00439
F34 0.00279 0.00244 0.00010
F35 -0.00155 -0.00083 0.00053
F36 0.00059 -0.00036 -0.00011
Na1 -0.00092 -0.00126 0.00165
Na2 -0.01066 -0.00341 -0.00517
Na3 0.00019 0.00010 0.00132
Na4 0.00014 -0.00328 0.00091
Si1 0.00351 0.00148 -0.00445
Mn1 0.00520 -0.00341 -0.00483
Se1 -0.00486 -0.00509 0.00300
Pt1 -0.00109 0.00095 0.00820
Pt2 -0.24786 0.05114 -0.05245
Pb1 -0.00958 -0.01202 -0.00153
Pb2 0.00253 0.00010 0.01069
Pb3 0.00029 -0.00404 -0.00290
Pb4 0.00218 0.00299 -0.00347

F11 moved by 0.00525 0.01405 -0.00001
C1 -0.00040 -0.00789 0.00368
F1 0.00011 -0.00280 0.00118
F2 0.00056 0.00154 0.00107
F3 0.00064 -0.00121 -0.00117
F4 0.00322 0.00384 0.00456
F5 0.00143 0.00120 -0.00050
F6 -0.00158 0.00100 0.00373
F7 -0.00259 0.00151 -0.00012
F8 -0.00068 -0.00046 -0.00016
F9 -0.00490 -0.01573 -0.00005
F10 0.00235 0.00153 -0.00047
F11 -0.05785 -0.06327 -0.01029
F12 0.00012 -0.00004 -0.00049
F13 -0.00097 0.00174 -0.00144
F14 0.00407 0.00240 0.00018
F15 -0.01058 0.00728 -0.00022
F16 -0.00004 -0.00006 0.00147
F17 0.00165 0.00049 0.00059
F18 -0.00247 -0.00194 -0.00143
F19 0.00107 -0.00053 -0.00022
F20 -0.00233 0.00148 0.00011
F21 -0.00204 0.00166 -0.00014
F22 0.00017 0.00187 0.00024
F23 0.00353 0.00041 0.00810
F24 0.00046 0.00075 0.00136
F25 0.00157 -0.00032 0.00004
F26 -0.00041 0.00051 -0.00129
F27 -0.00043 0.00025 0.00065
F28 -0.00831 -0.00459 -0.00297
F29 0.00102 -0.00164 -0.00284
F30 0.00197 0.00424 -0.00417
F31 -0.00072 -0.00253 -0.00156
F32 -0.00031 0.00172 0.00046
F33 -0.00167 0.00141 -0.00152
F34 0.00221 0.00125 0.00064
F35 0.01156 -0.00410 0.00482
F36 0.00056 -0.00031 -0.00023
Na1 -0.00035 -0.00164 0.00190
Na2 0.01295 0.00722 -0.00049
Na3 0.00075 -0.00029 -0.00015
Na4 0.00087 -0.00261 0.00002
Si1 0.00091 -0.00215 -0.00314
Mn1 0.00344 0.00241 0.00156
Se1 -0.00395 -0.00463 0.00259
Pt1 -0.00146 0.00578 -0.00186
Pt2 0.04570 0.04880 0.00726
Pb1 -0.00220 0.02155 -0.00871
Pb2 -0.00034 -0.00077 0.00296
Pb3 0.00251 -0.00690 -0.00226
Pb4 0.00120 0.00264 -0.00133

F11 moved by -0.00525 -0.01405 0.00001
C1 -0.00081 -0.00051 0.00136
F1 0.00078 0.00106 0.00172
F2 0.00016 0.00011 0.00155
F3 0.00047 -0.00086 -0.00060
F4 -0.00387 -0.00400 -0.00251
F5 0.00155 -0.00028 0.00030
F6 0.00307 -0.00260 -0.00627
F7 -0.00172 0.00018 -0.00018
F8 0.00024 0.00066 -0.00058
F9 0.00947 0.01628 0.00082
F10 0.00172 0.00128 -0.00007
F11 0.05114 0.06686 0.00811
F12 0.00016 -0.00043 0.00006
F13 -0.00045 0.00047 -0.00059
F14 -0.00274 0.00337 0.00207
F15 0.00816 -0.00228 -0.00052
F16 0.00037 0.00095 0.00238
F17 0.00147 -0.00171 -0.00044
F18 -0.00236 -0.00120 -0.00134
F19 0.00194 0.00164 0.00404
F20 -0.00282 -0.00036 -0.00028
F21 -0.00179 0.00327 -0.00091
F22 -0.00175 -0.00594 0.00249
F23 -0.00266 -0.00132 -0.00610
F24 0.00066 0.00134 0.00094
F25 0.00110 0.00092 -0.00336
F26 -0.00054 0.00334 -0.00313
F27 -0.00077 -0.00050 -0.00035
F28 0.00560 -0.00474 0.00104
F29 -0.00128 0.00232 0.00057
F30 0.00150 0.00280 -0.00269
F31 0.00048 0.00144 -0.00195
F32 -0.00013 -0.00258 0.00219
F33 0.00095 0.00071 -0.00127
F34 0.00185 0.00007 0.00108
F35 -0.01156 0.00641 -0.00208
F36 0.00098 -0.00056 0.00114
Na1 -0.00031 -0.00092 0.00023
Na2 -0.01063 -0.00459 -0.00136
Na3 0.00102 -0.00145 0.00059
Na4 0.00002 0.00035 0.00130
Si1 0.00340 0.00994 -0.00142
Mn1 -0.00052 -0.00721 0.00296
Se1 -0.00384 -0.00234 0.00059
Pt1 -0.00202 -0.00365 0.00262
Pt2 -0.04356 -0.04897 -0.00387
Pb1 -0.00384 -0.02600 0.00609
Pb2 -0.00012 0.00034 0.00028
Pb3 -0.00040 0.00067 -0.00242
Pb4 0.00223 -0.00173 -0.00226

F11 moved by 0.00423 0.00017 0.01439
C1 -0.00102 -0.00271 0.00190
F1 0.00213 -0.00144 0.00376
F2 0.00048 0.00036 0.00124
F3 -0.00033 0.00002 0.00134
F4 -0.00277 -0.00285 -0.00183
F5 0.00165 0.00019 0.00011
F6 -0.00103 0.00403 0.00137
F7 -0.00187 0.00050 -0.00018
F8 -0.00005 0.00053 0.00008
F9 0.02435 -0.00769 -0.00750
F10 0.00165 0.00129 0.00009
F11 -0.14230 0.02658 -0.07638
F12 -0.00010 0.00003 0.00043
F13 -0.00052 0.00043 -0.00024
F14 -0.00125 0.00302 0.00149
F15 0.00223 0.00065 -0.00050
F16 0.00081 0.00174 0.00398
F17 0.00127 -0.00117 -0.00048
F18 -0.00120 -0.00116 -0.00076
F19 0.00124 -0.00105 0.00751
F20 -0.00195 -0.00037 -0.00017
F21 -0.00210 0.00318 -0.00068
F22 0.00000 -0.00342 0.00074
F23 0.00479 0.00300 0.00825
F24 0.00062 0.00119 0.00171
F25 -0.00356 0.00296 -0.00853
F26 -0.00022 0.00083 -0.00061
F27 -0.00053 -0.00022 -0.00010
F28 -0.00410 -0.00657 -0.00203
F29 -0.00148 0.00130 0.00064
F30 0.00168 0.00326 -0.00306
F31 0.00144 -0.00041 -0.00451
F32 -0.00016 -0.00121 0.00164
F33 0.00288 0.00035 -0.00195
F34 0.00162 -0.00042 0.00152
F35 0.00219 0.00236 0.00126
F36 0.00099 -0.00066 0.00124
Na1 -0.00029 -0.00099 -0.00035
Na2 0.00418 0.00247 0.00214
Na3 0.00087 -0.00171 -0.00102
Na4 0.00049 0.00017 0.00091
Si1 0.00181 0.00693 -0.00038
Mn1 0.00316 -0.00497 0.00275
Se1 -0.00340 -0.00269 -0.00058
Pt1 -0.00504 0.00133 -0.00763
Pt2 0.11050 -0.02510 0.07819
Pb1 -0.00088 0.00065 0.00419
Pb2 -0.00085 0.00044 -0.00499
Pb3 0.00114 -0.00233 -0.00151
Pb4 0.00285 -0.00062 -0.00256

F11 moved by -0.00423 -0.00017 -0.01439
C1 -0.00018 -0.00576 0.00317
F1 -0.00119 -0.00036 -0.00082
F2 0.00024 0.00131 0.00140
F3 0.00144 -0.00209 -0.00311
F4 0.00213 0.00268 0.00390
F5 0.00134 0.00074 -0.00031
F6 0.00252 -0.00571 -0.00389
F7 -0.00244 0.00120 -0.00012
F8 -0.00040 -0.00034 -0.00081
F9 -0.02032 0.00841 0.00850
F10 0.00242 0.00151 -0.00063
F11 0.14259 -0.02643 0.07487
F12 0.00038 -0.00050 -0.00087
F13 -0.00089 0.00179 -0.00179
F14 0.00260 0.00271 0.00075
F15 -0.00485 0.00445 -0.00023
F16 -0.00049 -0.00086 -0.00015
F17 0.00186 -0.00005 0.00065
F18 -0.00362 -0.00197 -0.00201
F19 0.00176 0.00206 -0.00350
F20 -0.00321 0.00150 0.00002
F21 -0.00173 0.00174 -0.00037
F22 -0.00162 -0.00068 0.00202
F23 -0.00384 -0.00375 -0.00616
F24 0.00050 0.00090 0.00060
F25 0.00622 -0.00241 0.00529
F26 -0.00073 0.00302 -0.00381
F27 -0.00068 -0.00004 0.00040
F28 0.00169 -0.00287 0.00013
F29 0.00126 -0.00063 -0.00295
F30 0.00179 0.00379 -0.00382
F31 -0.00175 -0.00067 0.00103
F32 -0.00027 0.00039 0.00099
F33 -0.00377 0.00184 -0.00090
F34 0.00244 0.00175 0.00018
F35 -0.00167 0.00002 0.00174
F36 0.00054 -0.00022 -0.00034
Na1 -0.00038 -0.00158 0.00249
Na2 -0.00254 0.00006 -0.00414
Na3 0.00089 -0.00002 0.00146
Na4 0.00039 -0.00244 0.00039
Si1 0.00253 0.00086 -0.00425
Mn1 -0.00023 0.00021 0.00172
Se1 -0.00439 -0.00429 0.00378
Pt1 0.00149 0.00079 0.00833
Pt2 -0.11449 0.02651 -0.07570
Pb1 -0.00538 -0.00330 -0.00729
Pb2 0.00043 -0.00090 0.00831
Pb3 0.00102 -0.00389 -0.00314
Pb4 0.00060 0.00158 -0.00105

F12 moved by 0.01500 -0.00002 0.00001
C1 -0.00822 -0.00613 0.00454
F1 0.00063 -0.00126 0.00129
F2 0.00110 0.00102 0.00097
F3 -0.00033 -0.00157 -0.00037
F4 -0.00046 -0.00029 0.00062
F5 0.00533 0.00056 -0.00156
F6 0.00088 -0.00081 -0.00154
F7 0.00001 0.00037 -0.00081
F8 -0.00026 0.00079 -0.00031
F9 0.00197 0.00035 -0.00020
F10 -0.00203 0.02896 0.01613
F11 -0.00252 0.00099 -0.00097
F12 -0.12782 0.06062 0.06176
F13 -0.00831 0.00440 0.00990
F14 0.00012 0.00324 0.00077
F15 -0.00182 0.00297 -0.00060
F16 0.00034 0.00061 0.00221
F17 0.00174 -0.00056 0.00016
F18 -0.00232 -0.00219 -0.00149
F19 0.00102 0.00044 0.00179
F20 -0.00238 0.00064 -0.00086
F21 -0.00244 0.00164 -0.00127
F22 -0.00080 -0.00179 0.00097
F23 0.00035 -0.00271 0.00048
F24 0.00010 0.00037 0.00108
F25 0.00135 0.00015 -0.00160
F26 -0.00009 0.00105 -0.00161
F27 -0.00015 -0.00028 -0.00026
F28 -0.00127 -0.00482 -0.00105
F29 0.00023 0.00028 -0.00121
F30 0.00892 0.00379 -0.00470
F31 -0.00008 -0.00063 -0.00219
F32 0.00061 0.00078 0.00128
F33 -0.00057 0.00104 -0.00143
F34 0.03582 -0.00132 -0.02846
F35 0.00023 0.00113 0.00137
F36 0.01083 -0.02538 0.00095
Na1 -0.00127 -0.00007 -0.00062
Na2 0.00068 0.00146 -0.00044
Na3 0.00071 -0.00072 0.00007
Na4 0.00067 -0.00138 0.00085
Si1 0.00115 0.00389 -0.00058
Mn1 0.00144 -0.00170 0.00289
Se1 0.08281 -0.06062 -0.05945
Pt1 -0.00177 0.00417 -0.00025
Pt2 0.00078 0.00007 0.00191
Pb1 -0.00339 -0.00169 -0.00063
Pb2 0.00068 -0.00505 0.00360
Pb3 0.00473 -0.00611 0.00094
Pb4 0.00307 0.00136 -0.00209

F12 moved by -0.01500 0.00002 -0.00001
C1 0.00691 -0.00238 0.00061
F1 0.00025 -0.00051 0.00158
F2 -0.00038 0.00064 0.00168
F3 0.00144 -0.00050 -0.00141
F4 -0.00017 0.00014 0.00145
F5 -0.00222 0.00037 0.00127
F6 0.00057 -0.00075 -0.00090
F7 -0.00428 0.00133 0.00049
F8 -0.00020 -0.00061 -0.00043
F9 0.00245 0.00022 0.00092
F10 0.00602 -0.02589 -0.01665
F11 -0.00211 0.00088 -0.00060
F12 0.12923 -0.06337 -0.06468
F13 0.00680 -0.00221 -0.01217
F14 0.00122 0.00250 0.00147
F15 -0.00075 0.00211 -0.00013
F16 -0.00002 0.00026 0.00161
F17 0.00138 -0.00065 0.00001
F18 -0.00252 -0.00097 -0.00128
F19 0.00199 0.00064 0.00202
F20 -0.00277 0.00049 0.00070
F21 -0.00140 0.00324 0.00021
F22 -0.00082 -0.00229 0.00178
F23 0.00044 0.00176 0.00140
F24 0.00102 0.00171 0.00123
F25 0.00133 0.00042 -0.00170
F26 -0.00086 0.00278 -0.00280
F27 -0.00106 0.00002 0.00056
F28 -0.00121 -0.00460 -0.00084
F29 -0.00047 0.00038 -0.00107
F30 -0.00510 0.00325 -0.00221
F31 -0.00017 -0.00049 -0.00131
F32 -0.00104 -0.00157 0.00135
F33 -0.00012 0.00110 -0.00137
F34 -0.03342 0.00260 0.03149
F35 0.00033 0.00127 0.00160
F36 -0.00945 0.02523 -0.00009
Na1 0.00061 -0.00249 0.00272
Na2 0.00085 0.00105 -0.00149
Na3 0.00106 -0.00100 0.00038
Na4 0.00020 -0.00089 0.00048
Si1 0.00320 0.00387 -0.00404
Mn1 0.00148 -0.00298 0.00167
Se1 -0.09016 0.05506 0.06418
Pt1 -0.00172 -0.00198 0.00101
Pt2 -0.00011 -0.00010 0.00114
Pb1 -0.00291 -0.00109 -0.00245
Pb2 -0.00114 0.00463 -0.00028
Pb3 -0.00252 -0.00013 -0.00561
Pb4 0.00035 -0.00039 -0.00154

F12 moved by 0.00525 0.01405 -0.00001
C1 0.00088 -0.00011 0.00314
F1 -0.00018 -0.00001 0.00214
F2 0.00048 0.00050 0.00101
F3 0.00076 0.00362 -0.00209
F4 -0.00047 -0.00026 0.00139
F5 0.00100 -0.00044 -0.00070
F6 0.00036 -0.00070 -0.00079
F7 -0.00220 0.00030 -0.00038
F8 0.00004 0.00117 -0.00016
F9 0.00214 0.00039 0.00024
F10 0.01236 0.04589 0.02600
F11 -0.00227 0.00110 -0.00063
F12 0.01426 -0.17606 -0.08617
F13 -0.00106 -0.00776 -0.00629
F14 0.00020 0.00197 -0.00024
F15 -0.00003 0.00196 -0.00009
F16 0.00077 0.00182 0.00243
F17 0.00155 -0.00070 0.00079
F18 -0.00283 -0.00050 -0.00105
F19 0.00242 0.00122 0.00187
F20 -0.00283 0.00015 -0.00005
F21 -0.00196 0.00395 0.00099
F22 -0.00080 -0.00227 0.00163
F23 -0.00042 0.00415 0.00283
F24 0.00035 0.00262 0.00209
F25 0.00157 0.00081 -0.00234
F26 -0.00071 0.00355 -0.00321
F27 -0.00053 -0.00077 0.00065
F28 -0.00118 -0.00453 -0.00077
F29 -0.00004 0.00159 -0.00125
F30 0.00195 0.00244 -0.00310
F31 -0.00009 -0.00027 -0.00089
F32 -0.00056 -0.00228 0.00105
F33 -0.00036 0.00113 -0.00172
F34 0.01924 -0.01171 -0.01622
F35 0.00034 0.00147 0.00159
F36 -0.01688 0.01675 -0.00159
Na1 0.00062 -0.00192 0.00265
Na2 0.00088 0.00084 -0.00151
Na3 0.00058 -0.00144 -0.00003
Na4 0.00039 -0.00074 0.00000
Si1 0.00238 0.00518 -0.00309
Mn1 0.00200 -0.00549 -0.00017
Se1 -0.02639 0.12560 0.08371
Pt1 -0.00093 -0.00513 -0.00003
Pt2 0.00015 -0.00050 0.00155
Pb1 -0.00330 -0.00129 -0.00183
Pb2 -0.00194 -0.00239 0.00455
Pb3 -0.00128 0.00204 -0.00596
Pb4 0.00162 -0.00489 -0.00001

F12 moved by -0.00525 -0.01405 0.00001
C1 -0.00203 -0.00836 0.00189
F1 0.00105 -0.00177 0.00072
F2 0.00024 0.00117 0.00162
F3 0.00035 -0.00588 0.00038
F4 -0.00016 0.00010 0.00069
F5 0.00196 0.00137 0.00050
F6 0.00109 -0.00086 -0.00165
F7 -0.00213 0.00141 0.00009
F8 -0.00049 -0.00097 -0.00057
F9 0.00228 0.00017 0.00047
F10 -0.00743 -0.04093 -0.02531
F11 -0.00236 0.00076 -0.00094
F12 -0.01161 0.17107 0.08080
F13 -0.00032 0.00997 0.00398
F14 0.00114 0.00376 0.00248
F15 -0.00253 0.00311 -0.00064
F16 -0.00046 -0.00094 0.00140
F17 0.00157 -0.00051 -0.00062
F18 -0.00200 -0.00264 -0.00172
F19 0.00059 -0.00014 0.00193
F20 -0.00232 0.00098 -0.00011
F21 -0.00189 0.00093 -0.00204
F22 -0.00082 -0.00181 0.00112
F23 0.00126 -0.00519 -0.00104
F24 0.00076 -0.00053 0.00023
F25 0.00112 -0.00024 -0.00096
F26 -0.00024 0.00029 -0.00121
F27 -0.00067 0.00051 -0.00035
F28 -0.00130 -0.00488 -0.00112
F29 -0.00020 -0.00092 -0.00102
F30 0.00150 0.00462 -0.00376
F31 -0.00015 -0.00085 -0.00260
F32 0.00011 0.00146 0.00159
F33 -0.00033 0.00100 -0.00108
F34 -0.01528 0.01321 0.01791
F35 0.00023 0.00093 0.00138
F36 0.01787 -0.01730 0.00244
Na1 -0.00130 -0.00066 -0.00054
Na2 0.00065 0.00166 -0.00041
Na3 0.00118 -0.00028 0.00046
Na4 0.00048 -0.00154 0.00132
Si1 0.00196 0.00260 -0.00151
Mn1 0.00094 0.00077 0.00469
Se1 0.01601 -0.13027 -0.07648
Pt1 -0.00259 0.00733 0.00083
Pt2 0.00053 0.00046 0.00150
Pb1 -0.00299 -0.00147 -0.00126
Pb2 0.00154 0.00187 -0.00124
Pb3 0.00339 -0.00834 0.00129
Pb4 0.00183 0.00584 -0.00357

F12 moved by 0.00423 0.00017 0.01439
C1 0.00230 -0.00292 0.00796
F1 0.00036 -0.00103 0.00104
F2 0.00037 0.00128 0.00261
F3 0.00092 -0.00202 -0.00232
F4 -0.00142 0.00013 0.00309
F5 -0.00173 0.00015 -0.00046
F6 0.00001 -0.00089 -0.00011
F7 -0.00231 0.00064 -0.00123
F8 -0.00022 0.00010 -0.00002
F9 0.00257 0.00018 0.00104
F10 0.00829 0.02475 0.00138
F11 -0.00193 0.00051 -0.00031
F12 0.02696 -0.09658 -0.18566
F13 -0.00232 0.00453 0.04790
F14 -0.00115 -0.00012 -0.00038
F15 0.00532 0.00011 0.00111
F16 -0.00020 -0.00022 0.00036
F17 0.00064 0.00033 0.00595
F18 -0.00274 -0.00116 -0.00165
F19 0.00172 0.00064 0.00154
F20 -0.00437 0.00063 0.00140
F21 -0.00169 0.00520 0.00160
F22 -0.00169 -0.00178 0.00325
F23 -0.00031 0.00431 0.00218
F24 0.00055 0.00301 0.00145
F25 0.00134 0.00054 -0.00143
F26 -0.00047 0.00306 -0.00362
F27 -0.00116 -0.00036 0.00154
F28 -0.00066 -0.00385 0.00011
F29 -0.00052 0.00083 -0.00086
F30 0.00305 0.00365 -0.00556
F31 -0.00021 -0.00050 -0.00013
F32 -0.00041 -0.00124 0.00055
F33 -0.00046 0.00044 -0.00039
F34 -0.00893 -0.00349 -0.00193
F35 0.00042 0.00123 0.00195
F36 0.01035 -0.01941 -0.01433
Na1 -0.00134 0.00046 0.00228
Na2 0.00099 0.00071 -0.00182
Na3 0.00068 -0.00116 -0.00009
Na4 0.00014 -0.00209 -0.00367
Si1 0.00550 0.00278 -0.00862
Mn1 0.00248 -0.00531 -0.00088
Se1 -0.03514 0.08239 0.14817
Pt1 -0.00169 -0.00241 0.00361
Pt2 -0.00021 -0.00009 -0.00049
Pb1 -0.00297 0.00066 -0.00320
Pb2 0.00094 0.00357 0.00198
Pb3 -0.00196 -0.00028 -0.00659
Pb4 0.00233 0.00016 0.00166

F12 moved by -0.00423 -0.00017 -0.01439
C1 -0.00349 -0.00554 -0.00310
F1 0.00052 -0.00072 0.00186
F2 0.00037 0.00036 -0.00002
F3 0.00020 -0.00002 0.00054
F4 0.00084 -0.00028 -0.00105
F5 0.00479 0.00078 0.00029
F6 0.00145 -0.00066 -0.00234
F7 -0.00202 0.00107 0.00097
F8 -0.00022 0.00011 -0.00073
F9 0.00184 0.00038 -0.00034
F10 -0.00421 -0.02166 -0.00208
F11 -0.00270 0.00137 -0.00126
F12 -0.02335 0.09002 0.17884
F13 0.00096 -0.00236 -0.04743
F14 0.00254 0.00592 0.00269
F15 -0.00808 0.00504 -0.00184
F16 0.00052 0.00110 0.00346
F17 0.00255 -0.00157 -0.00594
F18 -0.00209 -0.00196 -0.00111
F19 0.00130 0.00045 0.00230
F20 -0.00079 0.00049 -0.00159
F21 -0.00216 -0.00029 -0.00268
F22 0.00009 -0.00233 -0.00052
F23 0.00115 -0.00535 -0.00032
F24 0.00057 -0.00094 0.00083
F25 0.00134 0.00003 -0.00185
F26 -0.00048 0.00078 -0.00079
F27 -0.00003 0.00011 -0.00128
F28 -0.00184 -0.00561 -0.00200
F29 0.00028 -0.00015 -0.00143
F30 0.00039 0.00338 -0.00126
F31 -0.00004 -0.00062 -0.00339
F32 -0.00003 0.00042 0.00211
F33 -0.00024 0.00168 -0.00242
F34 0.01323 0.00488 0.00334
F35 0.00014 0.00117 0.00101
F36 -0.00873 0.01847 0.01535
Na1 0.00069 -0.00305 -0.00007
Na2 0.00053 0.00180 -0.00011
Na3 0.00109 -0.00057 0.00055
Na4 0.00077 -0.00020 0.00499
Si1 -0.00127 0.00504 0.00413
Mn1 0.00043 0.00058 0.00548
Se1 0.02360 -0.08340 -0.14040
Pt1 -0.00182 0.00455 -0.00292
Pt2 0.00090 0.00009 0.00352
Pb1 -0.00333 -0.00349 0.00009
Pb2 -0.00138 -0.00409 0.00147
Pb3 0.00413 -0.00596 0.00172
Pb4 0.00112 0.00081 -0.00532

F13 moved by 0.01500 -0.00002 0.00001
C1 -0.00393 -0.00731 0.00622
F1 0.00088 -0.00147 0.00108
F2 0.00612 0.00094 0.00337
F3 -0.00044 -0.00212 -0.00200
F4 0.00058 0.00024 0.00165
F5 0.00160 0.00082 -0.00063
F6 0.00095 -0.00088 -0.00141
F7 -0.00070 0.00090 -0.00077
F8 -0.00021 0.00119 -0.00073
F9 0.00172 0.00027 -0.00025
F10 -0.01660 0.00675 -0.00339
F11 -0.00220 0.00061 -0.00062
F12 -0.00734 0.00214 0.00045
F13 -0.07228 0.04111 -0.03098
F14 -0.00013 0.00272 0.00185
F15 -0.00091 0.00279 0.00056
F16 0.00046 0.00021 0.00239
F17 0.00414 0.00062 0.00408
F18 -0.00234 -0.00264 -0.00225
F19 0.00081 0.00028 0.00189
F20 0.00267 0.00049 -0.00223
F21 -0.00332 0.00395 -0.00142
F22 0.00000 -0.00207 0.00247
F23 0.00032 -0.00054 0.00113
F24 -0.00013 -0.00151 -0.00055
F25 0.00089 -0.00012 0.00003
F26 -0.00016 0.00121 -0.00217
F27 0.00101 0.00079 -0.00018
F28 -0.00140 -0.00527 0.00015
F29 0.00144 0.00025 -0.00149
F30 0.00297 0.00501 -0.00621
F31 -0.00023 -0.00070 -0.00217
F32 0.00042 0.00098 0.00110
F33 -0.00136 -0.00097 0.00072
F34 0.01050 0.00065 0.00591
F35 0.00025 0.00066 0.00158
F36 0.00545 -0.00548 0.02607
Na1 0.00054 0.00049 0.00157
Na2 0.00064 0.00150 -0.00115
Na3 0.00061 -0.00073 0.00059
Na4 0.00419 -0.00379 -0.00477
Si1 -0.00629 0.00162 -0.00566
Mn1 0.00191 -0.00244 0.00532
Se1 0.06640 -0.04033 0.01105
Pt1 -0.00153 0.00325 0.00171
Pt2 0.00161 0.00137 -0.00132
Pb1 -0.00327 -0.00104 -0.00220
Pb2 0.00092 -0.00257 0.00353
Pb3 0.00194 -0.00563 -0.00928
Pb4 0.00285 0.00387 -0.00269

F13 moved by -0.01500 0.00002 -0.00001
C1 0.00272 -0.00119 -0.00108
F1 -0.00001 -0.00030 0.00180
F2 -0.00528 0.00071 -0.00068
F3 0.00156 0.00006 0.00023
F4 -0.00120 -0.00038 0.00044
F5 0.00137 0.00011 0.00041
F6 0.00050 -0.00068 -0.00102
F7 -0.00360 0.00081 0.00046
F8 -0.00025 -0.00101 -0.00001
F9 0.00271 0.00030 0.00096
F10 0.02083 -0.00386 0.00277
F11 -0.00242 0.00125 -0.00095
F12 0.00774 -0.00271 -0.00058
F13 0.07162 -0.03990 0.03039
F14 0.00147 0.00301 0.00041
F15 -0.00165 0.00229 -0.00128
F16 -0.00014 0.00066 0.00141
F17 -0.00100 -0.00181 -0.00384
F18 -0.00250 -0.00051 -0.00053
F19 0.00220 0.00081 0.00192
F20 -0.00792 0.00066 0.00216
F21 -0.00052 0.00089 0.00036
F22 -0.00162 -0.00202 0.00031
F23 0.00049 -0.00037 0.00075
F24 0.00124 0.00358 0.00285
F25 0.00179 0.00069 -0.00332
F26 -0.00079 0.00265 -0.00227
F27 -0.00219 -0.00103 0.00048
F28 -0.00109 -0.00415 -0.00203
F29 -0.00168 0.00039 -0.00078
F30 0.00053 0.00206 -0.00072
F31 -0.00002 -0.00042 -0.00132
F32 -0.00085 -0.00179 0.00153
F33 0.00065 0.00309 -0.00350
F34 -0.00685 0.00105 -0.00463
F35 0.00032 0.00174 0.00139
F36 -0.00394 0.00461 -0.02514
Na1 -0.00098 -0.00334 0.00055
Na2 0.00089 0.00100 -0.00080
Na3 0.00115 -0.00099 -0.00015
Na4 -0.00323 0.00149 0.00605
Si1 0.01055 0.00610 0.00097
Mn1 0.00101 -0.00223 -0.00078
Se1 -0.07491 0.03450 -0.00921
Pt1 -0.00196 -0.00112 -0.00093
Pt2 -0.00093 -0.00139 0.00434
Pb1 -0.00303 -0.00174 -0.00090
Pb2 -0.00154 0.00199 -0.00016
Pb3 0.00020 -0.00061 0.00454
Pb4 0.00058 -0.00288 -0.00091

F13 moved by 0.00525 0.01405 -0.00001
C1 0.00008 -0.00122 0.00224
F1 -0.00054 0.00045 0.00295
F2 0.00047 -0.00158 0.00019
F3 0.00052 0.00450 0.00410
F4 0.00015 -0.00070 0.00032
F5 0.00133 0.00006 -0.00025
F6 0.00052 -0.00015 -0.00109
F7 -0.00226 0.00040 -0.00012
F8 0.00090 0.00287 -0.00076
F9 0.00171 0.00064 -0.00048
F10 0.00320 0.00733 -0.00508
F11 -0.00304 0.00174 -0.00117
F12 0.00064 -0.00944 0.00267
F13 0.01242 -0.06401 0.01276
F14 0.00154 0.00365 0.00007
F15 -0.00209 0.00245 -0.00114
F16 0.00209 0.00370 0.00731
F17 0.00214 -0.00161 -0.00063
F18 -0.00273 -0.00057 -0.00051
F19 0.00242 0.00132 0.00211
F20 0.00017 -0.00117 -0.00100
F21 -0.00311 0.00977 0.00161
F22 -0.00025 -0.00261 0.00026
F23 0.00043 -0.00062 0.00083
F24 0.00108 0.00428 0.00283
F25 0.00202 0.00090 -0.00414
F26 -0.00084 0.00324 -0.00239
F27 -0.00047 -0.00157 0.00118
F28 -0.00151 -0.00469 -0.00220
F29 0.00123 0.00521 -0.00241
F30 0.00162 0.00280 -0.00273
F31 0.00006 0.00019 -0.00110
F32 -0.00058 -0.00169 0.00115
F33 0.00026 0.00412 -0.00484
F34 0.00072 -0.02046 0.00807
F35 0.00027 0.00208 0.00131
F36 -0.00527 0.00564 -0.02866
Na1 0.00123 -0.00050 0.00019
Na2 0.00068 0.00107 -0.00057
Na3 0.00093 -0.00232 -0.00023
Na4 0.00018 0.00387 0.00593
Si1 0.00002 0.00879 -0.00073
Mn1 0.00108 -0.01062 0.00029
Se1 -0.00794 0.06506 0.00107
Pt1 -0.00020 -0.00270 -0.00380
Pt2 0.00024 -0.00186 0.00629
Pb1 -0.00309 -0.00289 -0.00078
Pb2 -0.00898 -0.00546 -0.00183
Pb3 0.00017 -0.00019 0.00406
Pb4 0.00041 -0.00741 -0.00121

F13 moved by -0.00525 -0.01405 0.00001
C1 -0.00127 -0.00723 0.00280
F1 0.00143 -0.00223 -0.00011
F2 0.00020 0.00329 0.00245
F3 0.00061 -0.00675 -0.00603
F4 -0.00079 0.00054 0.00175
F5 0.00165 0.00087 0.00005
F6 0.00091 -0.00142 -0.00134
F7 -0.00206 0.00131 -0.00017
F8 -0.00136 -0.00273 0.00003
F9 0.00272 -0.00008 0.00121
F10 0.00061 -0.00421 0.00426
F11 -0.00158 0.00012 -0.00039
F12 -0.00023 0.00888 -0.00274
F13 -0.01299 0.06532 -0.01367
F14 -0.00021 0.00206 0.00217
F15 -0.00046 0.00261 0.00041
F16 -0.00180 -0.00288 -0.00359
F17 0.00096 0.00040 0.00080
F18 -0.00210 -0.00257 -0.00226
F19 0.00060 -0.00024 0.00170
F20 -0.00531 0.00233 0.00083
F21 -0.00077 -0.00471 -0.00259
F22 -0.00137 -0.00146 0.00250
F23 0.00039 -0.00027 0.00105
F24 0.00003 -0.00223 -0.00055
F25 0.00066 -0.00033 0.00087
F26 -0.00011 0.00060 -0.00204
F27 -0.00073 0.00131 -0.00088
F28 -0.00097 -0.00471 0.00032
F29 -0.00153 -0.00460 0.00015
F30 0.00184 0.00425 -0.00413
F31 -0.00031 -0.00131 -0.00238
F32 0.00014 0.00087 0.00149
F33 -0.00095 -0.00207 0.00211
F34 0.00323 0.02178 -0.00641
F35 0.00030 0.00031 0.00166
F36 0.00680 -0.00650 0.02960
Na1 -0.00176 -0.00224 0.00195
Na2 0.00085 0.00142 -0.00138
Na3 0.00084 0.00063 0.00068
Na4 0.00067 -0.00622 -0.00458
Si1 0.00434 -0.00104 -0.00389
Mn1 0.00187 0.00599 0.00428
Se1 -0.00053 -0.07102 0.00090
Pt1 -0.00334 0.00484 0.00466
Pt2 0.00043 0.00183 -0.00333
Pb1 -0.00320 0.00016 -0.00232
Pb2 0.00867 0.00501 0.00522
Pb3 0.00197 -0.00604 -0.00878
Pb4 0.00304 0.00842 -0.00239

F13 moved by 0.00423 0.00017 0.01439
C1 -0.00148 -0.00644 0.00195
F1 0.00094 -0.00138 0.00151
F2 0.00376 0.00101 0.00165
F3 0.00087 -0.00033 -0.00239
F4 0.00020 0.00150 0.00326
F5 0.00153 0.00077 0.00034
F6 0.00065 -0.00101 -0.00115
F7 -0.00187 0.00120 0.00010
F8 -0.00021 -0.00016 -0.00084
F9 0.00212 -0.00014 0.00019
F10 -0.00858 -0.00150 0.00027
F11 -0.00159 0.00016 -0.00016
F12 0.00844 -0.00866 0.04337
F13 -0.04849 0.03407 -0.10929
F14 -0.00057 0.00214 0.00272
F15 0.00057 0.00290 0.00229
F16 -0.00099 -0.00154 -0.00178
F17 0.00569 0.00125 0.00572
F18 -0.00233 -0.00208 -0.00208
F19 0.00098 0.00028 0.00223
F20 -0.00786 0.00139 0.00066
F21 -0.00400 0.00864 -0.00239
F22 -0.00095 -0.00258 0.00381
F23 0.00028 0.00031 0.00163
F24 -0.00044 -0.00265 -0.00220
F25 0.00051 -0.00042 0.00152
F26 -0.00019 0.00119 -0.00253
F27 0.00025 0.00192 -0.00149
F28 -0.00097 -0.00637 0.00176
F29 0.00002 -0.00033 -0.00130
F30 0.00184 0.00417 -0.00385
F31 -0.00041 -0.00082 -0.00193
F32 0.00016 0.00047 0.00167
F33 -0.00134 -0.00266 0.00160
F34 0.01194 0.00814 0.00070
F35 0.00025 -0.00005 0.00172
F36 0.00679 -0.00751 0.02824
Na1 -0.00376 0.00383 0.00604
Na2 0.00077 0.00158 -0.00210
Na3 0.00057 -0.00039 0.00141
Na4 0.00086 -0.00205 0.00327
Si1 -0.00063 -0.00024 -0.00519
Mn1 0.00335 -0.00290 0.00737
Se1 0.02937 -0.03335 0.02973
Pt1 -0.00176 0.00196 0.00129
Pt2 0.00131 0.00386 -0.00415
Pb1 -0.00311 -0.00085 -0.00455
Pb2 0.00417 0.00210 0.01079
Pb3 0.00020 -0.00542 -0.01651
Pb4 0.00318 0.00707 -0.00296

F13 moved by -0.00423 -0.00017 -0.01439
C1 0.00028 -0.00201 0.00302
F1 -0.00007 -0.00037 0.00138
F2 -0.00300 0.00062 0.00095
F3 0.00026 -0.00172 0.00064
F4 -0.00081 -0.00165 -0.00118
F5 0.00147 0.00016 -0.00053
F6 0.00080 -0.00054 -0.00129
F7 -0.00245 0.00051 -0.00038
F8 -0.00023 0.00038 0.00009
F9 0.00228 0.00070 0.00051
F10 0.01261 0.00432 -0.00078
F11 -0.00303 0.00171 -0.00140
F12 -0.00846 0.00853 -0.04632
F13 0.04983 -0.03562 0.11123
F14 0.00192 0.00362 -0.00045
F15 -0.00316 0.00220 -0.00299
F16 0.00132 0.00243 0.00562
F17 -0.00246 -0.00243 -0.00550
F18 -0.00250 -0.00105 -0.00068
F19 0.00205 0.00081 0.00160
F20 0.00268 -0.00027 -0.00085
F21 0.00017 -0.00368 0.00134
F22 -0.00066 -0.00152 -0.00106
F23 0.00054 -0.00124 0.00026
F24 0.00156 0.00473 0.00449
F25 0.00217 0.00099 -0.00480
F26 -0.00076 0.00266 -0.00189
F27 -0.00144 -0.00217 0.00177
F28 -0.00151 -0.00309 -0.00362
F29 -0.00025 0.00104 -0.00099
F30 0.00163 0.00286 -0.00299
F31 0.00016 -0.00029 -0.00157
F32 -0.00060 -0.00129 0.00098
F33 0.00065 0.00474 -0.00440
F34 -0.00807 -0.00658 0.00091
F35 0.00032 0.00243 0.00124
F36 -0.00531 0.00670 -0.02729
Na1 0.00311 -0.00640 -0.00380
Na2 0.00075 0.00093 0.00015
Na3 0.00120 -0.00134 -0.00095
Na4 -0.00013 0.00006 -0.00102
Si1 0.00487 0.00803 0.00062
Mn1 -0.00043 -0.00188 -0.00279
Se1 -0.03924 0.02926 -0.02914
Pt1 -0.00174 0.00015 -0.00058
Pt2 -0.00062 -0.00381 0.00716
Pb1 -0.00319 -0.00195 0.00143
Pb2 -0.00468 -0.00263 -0.00736
Pb3 0.00196 -0.00087 0.01182
Pb4 0.00026 -0.00612 -0.00068

F14 moved by 0.01500 -0.00002 0.00001
C1 -0.00521 0.00159 0.00136
F1 0.00312 0.00172 0.00470
F2 0.00000 0.00105 0.00189
F3 0.00002 -0.00024 -0.00008
F4 -0.00408 -0.00611 -0.00553
F5 0.00314 -0.00126 0.00088
F6 0.00165 0.00119 -0.00828
F7 0.00067 -0.00059 -0.00093
F8 0.00103 0.00081 -0.00129
F9 0.00123 0.00092 -0.00015
F10 -0.00034 0.00003 0.00073
F11 -0.00559 0.00582 -0.00190
F12 -0.00040 -0.00053 -0.00198
F13 -0.00150 0.00233 -0.00209
F14 -0.04272 -0.01544 0.01422
F15 0.01336 -0.00714 0.00244
F16 -0.00216 -0.00434 -0.00208
F17 -0.00091 -0.00134 0.00362
F18 0.00008 -0.00166 -0.00116
F19 0.00494 0.00560 0.00553
F20 -0.00255 -0.00042 -0.00048
F21 -0.00144 0.00135 -0.00125
F22 -0.00309 -0.00230 0.00384
F23 -0.00009 0.00174 -0.00007
F24 0.00061 0.00108 -0.00291
F25 0.00091 0.00043 -0.00088
F26 -0.00021 0.00243 -0.00262
F27 -0.00139 -0.00083 -0.00017
F28 0.00109 -0.00035 0.00097
F29 0.00007 0.00143 -0.00185
F30 0.00202 0.00274 -0.00296
F31 0.00506 0.00252 -0.00888
F32 0.00063 -0.00300 0.00170
F33 -0.00064 0.00152 -0.00108
F34 0.00216 0.00106 0.00009
F35 -0.00161 0.00264 0.00188
F36 0.00365 0.00303 -0.01011
Na1 -0.00025 -0.00180 0.00106
Na2 0.00053 -0.00074 -0.00123
Na3 0.00137 -0.00083 0.00048
Na4 -0.00102 0.00000 0.00022
Si1 0.00749 0.00852 -0.00213
Mn1 -0.00133 -0.00273 0.01086
Se1 0.00123 -0.00451 0.00830
Pt1 -0.00486 -0.00310 -0.00130
Pt2 0.00340 -0.00496 0.00171
Pb1 -0.00205 -0.00292 0.00144
Pb2 0.00012 -0.00142 0.00373
Pb3 0.01441 0.01574 -0.00527
Pb4 0.00947 0.00135 -0.00304

F14 moved by -0.01500 0.00002 -0.00001
C1 0.00401 -0.00998 0.00370
F1 -0.00220 -0.00343 -0.00176
F2 0.00072 0.00061 0.00074
F3 0.00109 -0.00183 -0.00169
F4 0.00336 0.00597 0.00765
F5 -0.00015 0.00217 -0.00108
F6 -0.00020 -0.00271 0.00570
F7 -0.00497 0.00228 0.00063
F8 -0.00145 -0.00060 0.00054
F9 0.00317 -0.00035 0.00086
F10 0.00445 0.00280 -0.00133
F11 0.00090 -0.00387 0.00032
F12 0.00070 0.00006 0.00153
F13 0.00009 -0.00012 0.00006
F14 0.04352 0.02210 -0.01138
F15 -0.01574 0.01204 -0.00311
F16 0.00242 0.00515 0.00583
F17 0.00404 0.00014 -0.00345
F18 -0.00483 -0.00153 -0.00162
F19 -0.00186 -0.00441 -0.00165
F20 -0.00262 0.00155 0.00032
F21 -0.00239 0.00355 0.00018
F22 0.00148 -0.00178 -0.00110
F23 0.00091 -0.00265 0.00196
F24 0.00050 0.00102 0.00510
F25 0.00176 0.00013 -0.00238
F26 -0.00073 0.00142 -0.00181
F27 0.00018 0.00056 0.00048
F28 -0.00358 -0.00908 -0.00285
F29 -0.00032 -0.00074 -0.00045
F30 0.00145 0.00430 -0.00391
F31 -0.00520 -0.00357 0.00524
F32 -0.00105 0.00214 0.00095
F33 -0.00006 0.00061 -0.00170
F34 0.00191 0.00029 0.00161
F35 0.00217 -0.00030 0.00116
F36 -0.00219 -0.00399 0.01121
Na1 -0.00041 -0.00077 0.00109
Na2 0.00099 0.00322 -0.00072
Na3 0.00040 -0.00089 -0.00003
Na4 0.00189 -0.00226 0.00109
Si1 -0.00317 -0.00078 -0.00250
Mn1 0.00422 -0.00202 -0.00613
Se1 -0.00912 -0.00249 -0.00504
Pt1 0.00130 0.00519 0.00202
Pt2 -0.00266 0.00498 0.00130
Pb1 -0.00296 0.00039 -0.00512
Pb2 -0.00054 0.00096 -0.00035
Pb3 -0.01317 -0.02328 0.00017
Pb4 -0.00604 -0.00010 -0.00031

F14 moved by 0.00525 0.01405 -0.00001
C1 -0.00155 -0.00125 0.00768
F1 0.00006 0.00016 0.00232
F2 -0.00020 0.00243 0.00318
F3 0.00010 0.00013 0.00025
F4 -0.00615 -0.00038 0.00753
F5 0.00015 0.00070 -0.00155
F6 0.00031 -0.00020 -0.00421
F7 0.00034 0.00007 -0.00176
F8 0.00065 0.00056 -0.00058
F9 0.00158 0.00115 0.00045
F10 0.00069 -0.00087 -0.00081
F11 -0.00332 0.00208 -0.00104
F12 0.00030 -0.00136 -0.00386
F13 -0.00113 0.00239 -0.00209
F14 -0.03093 -0.05933 -0.00829
F15 0.01848 -0.01249 0.00435
F16 0.00422 0.00786 0.00715
F17 -0.00125 -0.00108 0.00638
F18 -0.00474 0.00269 -0.00004
F19 0.00822 0.00546 0.00469
F20 -0.00379 0.00147 0.00132
F21 -0.00131 -0.00025 -0.00048
F22 -0.00344 -0.00075 0.00472
F23 -0.00037 0.00345 -0.00139
F24 0.00049 -0.00057 0.00555
F25 0.00164 0.00259 -0.00356
F26 -0.00087 0.00240 -0.00278
F27 -0.00132 -0.00142 0.00180
F28 0.00274 0.00452 0.00240
F29 -0.00001 0.00131 -0.00103
F30 0.00239 0.00384 -0.00536
F31 0.00269 0.00112 -0.00384
F32 -0.00014 -0.00226 0.00089
F33 -0.00003 0.00176 -0.00227
F34 0.00252 0.00189 -0.00033
F35 -0.00018 0.00732 -0.00408
F36 0.00328 -0.00109 -0.00860
Na1 -0.00020 -0.00314 0.00039
Na2 0.00131 -0.00163 -0.00084
Na3 0.00114 0.00026 0.00016
Na4 -0.00128 -0.00052 -0.00139
Si1 0.00701 0.00346 -0.00941
Mn1 -0.00100 -0.00121 0.00267
Se1 -0.00183 -0.00178 0.00974
Pt1 -0.00323 -0.00384 0.00093
Pt2 -0.00044 -0.01182 0.00461
Pb1 -0.00765 0.00940 0.00257
Pb2 -0.00087 -0.00524 -0.00102
Pb3 0.01515 0.04334 -0.00410
Pb4 0.00177 -0.00127 -0.00703

F14 moved by -0.00525 -0.01405 0.00001
C1 0.00045 -0.00731 -0.00264
F1 0.00080 -0.00195 0.00052
F2 0.00093 -0.00077 -0.00056
F3 0.00102 -0.00221 -0.00204
F4 0.00556 0.00034 -0.00541
F5 0.00282 0.00024 0.00134
F6 0.00112 -0.00135 0.00180
F7 -0.00472 0.00165 0.00150
F8 -0.00110 -0.00037 -0.00016
F9 0.00283 -0.00058 0.00026
F10 0.00344 0.00372 0.00020
F11 -0.00127 -0.00027 -0.00052
F12 -0.00002 0.00091 0.00345
F13 -0.00030 -0.00016 0.00005
F14 0.03461 0.06813 0.01139
F15 -0.02121 0.01774 -0.00510
F16 -0.00393 -0.00706 -0.00340
F17 0.00445 -0.00011 -0.00630
F18 -0.00005 -0.00582 -0.00272
F19 -0.00500 -0.00420 -0.00074
F20 -0.00138 -0.00032 -0.00148
F21 -0.00253 0.00516 -0.00057
F22 0.00186 -0.00332 -0.00200
F23 0.00119 -0.00438 0.00329
F24 0.00063 0.00266 -0.00323
F25 0.00101 -0.00199 0.00030
F26 -0.00008 0.00143 -0.00164
F27 0.00013 0.00117 -0.00149
F28 -0.00528 -0.01408 -0.00434
F29 -0.00023 -0.00065 -0.00125
F30 0.00107 0.00322 -0.00150
F31 -0.00295 -0.00224 0.00039
F32 -0.00032 0.00148 0.00175
F33 -0.00066 0.00037 -0.00053
F34 0.00157 -0.00053 0.00204
F35 0.00070 -0.00501 0.00697
F36 -0.00178 0.00026 0.00956
Na1 -0.00047 0.00057 0.00175
Na2 0.00021 0.00415 -0.00109
Na3 0.00062 -0.00198 0.00028
Na4 0.00219 -0.00176 0.00274
Si1 -0.00278 0.00423 0.00477
Mn1 0.00393 -0.00353 0.00184
Se1 -0.00604 -0.00531 -0.00650
Pt1 -0.00035 0.00600 -0.00014
Pt2 0.00113 0.01191 -0.00153
Pb1 0.00197 -0.01200 -0.00594
Pb2 0.00046 0.00479 0.00438
Pb3 -0.01577 -0.05349 -0.00155
Pb4 0.00155 0.00269 0.00375

F14 moved by 0.00423 0.00017 0.01439
C1 -0.00376 -0.00075 0.00516
F1 -0.00124 -0.00218 -0.00080
F2 0.00031 0.00191 0.00281
F3 0.00050 -0.00093 -0.00062
F4 -0.00564 0.00740 0.01279
F5 0.00201 -0.00050 -0.00072
F6 -0.00018 -0.00094 -0.00122
F7 0.00002 -0.00005 -0.00128
F8 -0.00005 -0.00006 0.00040
F9 0.00253 0.00020 0.00104
F10 -0.00093 -0.00158 0.00467
F11 -0.00250 0.00104 -0.00092
F12 -0.00035 -0.00160 -0.00217
F13 -0.00025 0.00013 0.00008
F14 0.00062 -0.01777 -0.04124
F15 0.00105 0.00141 0.00066
F16 0.00395 0.00632 0.00742
F17 0.00151 -0.00015 0.00130
F18 -0.00554 0.00173 -0.00009
F19 0.00566 0.00362 0.00238
F20 -0.00392 0.00209 0.00187
F21 -0.00169 0.00180 0.00043
F22 -0.00149 -0.00067 0.00267
F23 -0.00006 0.00138 -0.00075
F24 0.00086 0.00064 0.00517
F25 0.00227 0.00101 -0.00516
F26 -0.00075 0.00246 -0.00235
F27 -0.00063 -0.00054 0.00224
F28 -0.00028 -0.00373 -0.00011
F29 -0.00023 0.00037 -0.00051
F30 0.00227 0.00352 -0.00435
F31 0.00031 -0.00065 0.00066
F32 0.00036 -0.00183 0.00082
F33 -0.00014 0.00080 -0.00144
F34 0.00100 -0.00067 0.00092
F35 -0.00020 -0.00489 0.00692
F36 -0.00345 -0.00373 0.00227
Na1 -0.00028 -0.00172 -0.00007
Na2 0.00103 0.00058 -0.00049
Na3 0.00103 -0.00047 -0.00149
Na4 -0.00001 -0.00118 -0.00101
Si1 0.00192 -0.00054 -0.01018
Mn1 0.00062 -0.00213 -0.00283
Se1 0.00041 0.00329 -0.00177
Pt1 -0.00236 -0.00019 0.00267
Pt2 0.00045 0.00219 0.00396
Pb1 -0.00345 0.00124 0.00766
Pb2 -0.00075 -0.00170 -0.00265
Pb3 0.00934 0.01039 0.00743
Pb4 0.00010 -0.00431 -0.00021

F14 moved by -0.00423 -0.00017 -0.01439
C1 0.00256 -0.00768 -0.00005
F1 0.00209 0.00039 0.00363
F2 0.00040 -0.00025 -0.00017
F3 0.00062 -0.00116 -0.00117
F4 0.00522 -0.00779 -0.01101
F5 0.00096 0.00142 0.00049
F6 0.00162 -0.00063 -0.00117
F7 -0.00433 0.00175 0.00098
F8 -0.00041 0.00025 -0.00113
F9 0.00189 0.00036 -0.00032
F10 0.00496 0.00431 -0.00506
F11 -0.00211 0.00079 -0.00064
F12 0.00063 0.00112 0.00174
F13 -0.00117 0.00208 -0.00210
F14 0.00081 0.02365 0.04347
F15 -0.00363 0.00365 -0.00138
F16 -0.00362 -0.00545 -0.00358
F17 0.00160 -0.00107 -0.00110
F18 0.00067 -0.00484 -0.00265
F19 -0.00257 -0.00244 0.00145
F20 -0.00123 -0.00097 -0.00204
F21 -0.00215 0.00312 -0.00146
F22 -0.00014 -0.00342 0.00011
F23 0.00088 -0.00228 0.00262
F24 0.00026 0.00146 -0.00287
F25 0.00042 -0.00044 0.00184
F26 -0.00020 0.00140 -0.00208
F27 -0.00057 0.00028 -0.00194
F28 -0.00219 -0.00564 -0.00176
F29 -0.00002 0.00030 -0.00176
F30 0.00120 0.00354 -0.00253
F31 -0.00059 -0.00049 -0.00409
F32 -0.00079 0.00099 0.00181
F33 -0.00055 0.00133 -0.00136
F34 0.00305 0.00199 0.00078
F35 0.00078 0.00748 -0.00409
F36 0.00490 0.00285 -0.00138
Na1 -0.00039 -0.00085 0.00220
Na2 0.00051 0.00192 -0.00144
Na3 0.00073 -0.00126 0.00193
Na4 0.00089 -0.00110 0.00230
Si1 0.00245 0.00835 0.00555
Mn1 0.00233 -0.00261 0.00730
Se1 -0.00811 -0.01022 0.00495
Pt1 -0.00116 0.00232 -0.00186
Pt2 0.00018 -0.00223 -0.00095
Pb1 -0.00280 -0.00398 -0.01071
Pb2 0.00032 0.00125 0.00596
Pb3 -0.00742 -0.01691 -0.01204
Pb4 0.00323 0.00543 -0.00327

F15 moved by 0.01500 -0.00002 0.00001
C1 -0.00372 -0.01141 0.00521
F1 -0.00140 -0.00221 -0.00023
F2 0.00129 -0.00015 -0.00027
F3 0.00077 -0.00173 -0.00129
F4 0.00662 0.00488 0.00061
F5 0.00427 0.00183 0.00022
F6 -0.00103 -0.00151 0.00258
F7 -0.00236 0.00214 -0.00079
F8 -0.00114 -0.00035 0.00017
F9 0.00424 -0.00026 0.00107
F10 0.00283 0.00260 0.00012
F11 -0.00042 -0.00970 0.00245
F12 -0.00040 0.00133 0.00695
F13 -0.00034 0.00011 0.00085
F14 0.01522 0.01862 -0.00091
F15 -0.06541 0.02821 -0.01112
F16 0.00037 0.00051 0.00223
F17 0.00756 -0.00256 -0.00524
F18 -0.00316 -0.00195 -0.00153
F19 0.00171 -0.00197 -0.00227
F20 -0.00016 0.00126 0.00037
F21 -0.00316 0.00285 0.00090
F22 0.00282 -0.00339 -0.00375
F23 0.00086 -0.00399 0.00248
F24 0.00063 0.00143 0.00256
F25 0.00166 0.00027 -0.00223
F26 -0.00050 0.00110 -0.00140
F27 0.00068 0.00075 -0.00049
F28 -0.00346 -0.00743 -0.00183
F29 -0.00035 -0.00054 -0.00071
F30 0.00232 0.00464 -0.00426
F31 -0.00175 -0.00107 -0.00017
F32 0.00144 0.00296 -0.00174
F33 -0.00026 0.00062 -0.00097
F34 0.00095 -0.00024 0.00173
F35 0.00347 -0.00069 0.00306
F36 0.00067 0.00108 0.00472
Na1 -0.00041 -0.00040 0.00095
Na2 0.00091 0.00361 -0.00056
Na3 0.00042 -0.00146 -0.00035
Na4 0.00546 -0.00210 -0.00063
Si1 -0.00789 0.00108 0.00194
Mn1 0.00442 -0.00137 -0.00187
Se1 -0.00339 -0.00595 -0.00634
Pt1 -0.00016 0.00551 0.00080
Pt2 -0.00402 0.00493 0.00039
Pb1 -0.01116 0.00407 -0.00142
Pb2 -0.00038 0.00168 0.00038
Pb3 0.04447 -0.03339 0.01170
Pb4 0.00041 -0.00219 -0.00211

F15 moved by -0.01500 0.00002 -0.00001
C1 0.00229 0.00293 -0.00015
F1 0.00232 0.00042 0.00309
F2 -0.00058 0.00180 0.00290
F3 0.00035 -0.00036 -0.00050
F4 -0.00728 -0.00503 0.00143
F5 -0.00123 -0.00092 -0.00036
F6 0.00252 -0.00005 -0.00506
F7 -0.00187 -0.00042 0.00044
F8 0.00069 0.00053 -0.00091
F9 0.00015 0.00083 -0.00036
F10 0.00124 0.00021 -0.00065
F11 -0.00424 0.01173 -0.00407
F12 0.00067 -0.00176 -0.00730
F13 -0.00108 0.00212 -0.00285
F14 -0.01394 -0.01290 0.00317
F15 0.05933 -0.02172 0.00876
F16 -0.00005 0.00036 0.00159
F17 -0.00442 0.00131 0.00532
F18 -0.00166 -0.00119 -0.00123
F19 0.00131 0.00309 0.00615
F20 -0.00496 -0.00013 -0.00054
F21 -0.00066 0.00200 -0.00187
F22 -0.00443 -0.00070 0.00645
F23 -0.00004 0.00304 -0.00058
F24 0.00050 0.00066 -0.00023
F25 0.00101 0.00031 -0.00106
F26 -0.00045 0.00274 -0.00301
F27 -0.00188 -0.00101 0.00079
F28 0.00097 -0.00188 -0.00006
F29 0.00011 0.00118 -0.00156
F30 0.00118 0.00242 -0.00263
F31 0.00154 -0.00011 -0.00327
F32 -0.00184 -0.00377 0.00442
F33 -0.00043 0.00151 -0.00184
F34 0.00311 0.00158 -0.00002
F35 -0.00295 0.00314 -0.00012
F36 0.00083 -0.00193 -0.00383
Na1 -0.00026 -0.00217 0.00119
Na2 0.00060 -0.00109 -0.00136
Na3 0.00135 -0.00026 0.00080
Na4 -0.00460 -0.00021 0.00187
Si1 0.01224 0.00670 -0.00647
Mn1 -0.00157 -0.00328 0.00633
Se1 -0.00436 -0.00109 0.00946
Pt1 -0.00340 -0.00335 -0.00005
Pt2 0.00475 -0.00508 0.00267
Pb1 0.00392 -0.00634 -0.00161
Pb2 -0.00005 -0.00213 0.00295
Pb3 -0.03782 0.02516 -0.01475
Pb4 0.00306 0.00315 -0.00152

F15 moved by 0.00525 0.01405 -0.00001
C1 -0.00456 -0.00267 0.00970
F1 -0.00086 0.00110 0.00322
F2 0.00053 0.00119 0.00158
F3 0.00009 -0.00028 0.00029
F4 -0.00082 -0.00235 0.00066
F5 0.00202 0.00046 -0.00160
F6 0.00055 -0.00087 -0.00181
F7 0.00000 0.00217 -0.00405
F8 0.00027 0.00056 -0.00076
F9 0.00220 0.00094 0.00045
F10 0.00199 0.00106 -0.00023
F11 -0.00286 0.00239 -0.00119
F12 0.00036 -0.00043 -0.00027
F13 -0.00035 0.00059 -0.00011
F14 -0.00322 -0.00340 0.00211
F15 0.00047 -0.02843 -0.00273
F16 0.00037 0.00133 0.00231
F17 0.00085 -0.00135 0.00010
F18 -0.00209 -0.00115 -0.00125
F19 0.00168 0.00097 0.00241
F20 -0.00106 0.00091 0.00088
F21 -0.00223 0.00115 -0.00156
F22 -0.00027 -0.00188 0.00115
F23 0.00043 -0.00005 0.00084
F24 0.00029 0.00080 0.00001
F25 0.00147 0.00096 -0.00205
F26 -0.00055 0.00189 -0.00211
F27 -0.00045 -0.00077 0.00053
F28 -0.00183 0.00248 -0.00005
F29 -0.00021 0.00114 -0.00156
F30 0.00257 0.00377 -0.00524
F31 -0.00154 0.00344 -0.00638
F32 0.00043 -0.00180 -0.00037
F33 -0.00038 0.00139 -0.00119
F34 0.00155 0.00049 0.00061
F35 0.00029 0.00442 0.00127
F36 0.00135 -0.00142 0.00124
Na1 -0.00037 -0.00186 0.00100
Na2 0.00063 -0.00013 -0.00093
Na3 0.00082 -0.00071 0.00032
Na4 0.00235 0.00523 0.00469
Si1 0.00027 0.00435 -0.00308
Mn1 0.00244 -0.00215 0.00711
Se1 -0.00410 -0.00130 0.00055
Pt1 -0.00129 -0.00079 -0.00188
Pt2 -0.00037 -0.00688 0.00127
Pb1 0.00045 0.00750 -0.00106
Pb2 -0.00033 -0.00209 0.00102
Pb3 0.00211 0.01101 -0.00142
Pb4 0.00093 -0.00088 -0.00246

F15 moved by -0.00525 -0.01405 0.00001
C1 0.00341 -0.00585 -0.00469
F1 0.00170 -0.00281 -0.00031
F2 0.00018 0.00047 0.00107
F3 0.00103 -0.00179 -0.00206
F4 0.00017 0.00218 0.00142
F5 0.00093 0.00047 0.00141
F6 0.00088 -0.00069 -0.00061
F7 -0.00436 -0.00051 0.00386
F8 -0.00072 -0.00037 0.00002
F9 0.00222 -0.00038 0.00026
F10 0.00208 0.00173 -0.00032
F11 -0.00175 -0.00058 -0.00035
F12 -0.00007 -0.00005 -0.00022
F13 -0.00107 0.00163 -0.00194
F14 0.00459 0.00909 0.00014
F15 -0.00257 0.03350 0.00254
F16 -0.00005 -0.00046 0.00151
F17 0.00225 0.00014 0.00009
F18 -0.00275 -0.00199 -0.00151
F19 0.00134 0.00011 0.00139
F20 -0.00412 0.00022 -0.00104
F21 -0.00161 0.00373 0.00054
F22 -0.00138 -0.00219 0.00163
F23 0.00038 -0.00084 0.00103
F24 0.00083 0.00128 0.00228
F25 0.00121 -0.00039 -0.00124
F26 -0.00040 0.00197 -0.00232
F27 -0.00076 0.00051 -0.00022
F28 -0.00064 -0.01205 -0.00187
F29 -0.00004 -0.00047 -0.00072
F30 0.00090 0.00329 -0.00162
F31 0.00127 -0.00443 0.00276
F32 -0.00085 0.00101 0.00299
F33 -0.00031 0.00074 -0.00161
F34 0.00253 0.00085 0.00109
F35 0.00028 -0.00205 0.00171
F36 0.00019 0.00054 -0.00036
Na1 -0.00030 -0.00071 0.00114
Na2 0.00091 0.00261 -0.00101
Na3 0.00095 -0.00101 0.00013
Na4 -0.00147 -0.00767 -0.00378
Si1 0.00411 0.00343 -0.00157
Mn1 0.00051 -0.00254 -0.00253
Se1 -0.00371 -0.00566 0.00269
Pt1 -0.00219 0.00291 0.00265
Pt2 0.00103 0.00691 0.00176
Pb1 -0.00675 -0.01026 -0.00205
Pb2 -0.00010 0.00163 0.00233
Pb3 -0.00037 -0.01696 -0.00340
Pb4 0.00249 0.00184 -0.00115

F15 moved by 0.00423 0.00017 0.01439
C1 0.00322 -0.00098 -0.00021
F1 -0.00098 -0.00015 0.00120
F2 0.00054 0.00123 0.00136
F3 0.00027 -0.00096 -0.00018
F4 0.00285 0.00112 -0.00183
F5 0.00168 0.00032 -0.00008
F6 0.00115 -0.00109 -0.00131
F7 -0.00374 -0.00132 0.00221
F8 -0.00110 -0.00075 0.00032
F9 0.00278 0.00008 0.00053
F10 0.00227 0.00202 0.00049
F11 -0.00192 -0.00185 0.00002
F12 -0.00023 0.00055 0.00327
F13 0.00028 -0.00030 0.00190
F14 0.00734 0.01100 0.00075
F15 -0.02869 0.01056 -0.04339
F16 0.00056 0.00068 0.00302
F17 -0.00322 0.00118 -0.00173
F18 -0.00272 -0.00183 -0.00128
F19 0.00160 -0.00068 -0.00017
F20 0.00032 0.00146 0.00044
F21 -0.00171 -0.00166 0.00559
F22 0.00105 -0.00226 -0.00335
F23 0.00056 -0.00228 0.00173
F24 0.00105 0.00110 0.00352
F25 0.00162 0.00024 -0.00253
F26 -0.00047 0.00166 -0.00129
F27 -0.00053 -0.00019 0.00050
F28 -0.00238 -0.00333 -0.00207
F29 0.00000 -0.00162 -0.00056
F30 0.00093 0.00256 -0.00180
F31 0.00023 -0.00367 -0.00023
F32 -0.00299 -0.00192 0.00449
F33 -0.00021 0.00094 -0.00143
F34 0.00195 0.00012 0.00198
F35 0.00093 0.00110 0.00165
F36 0.00290 -0.00121 0.00521
Na1 -0.00041 -0.00086 0.00018
Na2 0.00066 0.00267 0.00002
Na3 0.00098 -0.00084 -0.00057
Na4 0.00250 0.00248 0.01029
Si1 0.00061 0.00130 0.00127
Mn1 0.00008 0.00413 -0.00308
Se1 -0.00614 -0.00288 -0.00756
Pt1 -0.00055 0.00243 -0.00095
Pt2 -0.00129 0.00040 0.00208
Pb1 -0.00993 0.00215 0.00697
Pb2 0.00004 0.00074 -0.00086
Pb3 0.02746 -0.01997 0.01856
Pb4 0.00081 -0.00158 -0.00316

F15 moved by -0.00423 -0.00017 -0.01439
C1 -0.00441 -0.00745 0.00533
F1 0.00185 -0.00161 0.00167
F2 0.00017 0.00042 0.00127
F3 0.00085 -0.00112 -0.00161
F4 -0.00346 -0.00124 0.00392
F5 0.00130 0.00061 -0.00014
F6 0.00028 -0.00045 -0.00109
F7 -0.00060 0.00296 -0.00247
F8 0.00066 0.00095 -0.00106
F9 0.00165 0.00048 0.00019
F10 0.00181 0.00079 -0.00104
F11 -0.00271 0.00367 -0.00158
F12 0.00052 -0.00103 -0.00376
F13 -0.00169 0.00251 -0.00394
F14 -0.00599 -0.00528 0.00148
F15 0.02487 -0.00411 0.04369
F16 -0.00024 0.00018 0.00079
F17 0.00634 -0.00239 0.00187
F18 -0.00212 -0.00131 -0.00149
F19 0.00142 0.00177 0.00399
F20 -0.00551 -0.00034 -0.00061
F21 -0.00212 0.00666 -0.00679
F22 -0.00266 -0.00184 0.00609
F23 0.00025 0.00137 0.00015
F24 0.00007 0.00100 -0.00122
F25 0.00106 0.00033 -0.00077
F26 -0.00049 0.00220 -0.00315
F27 -0.00067 -0.00007 -0.00020
F28 -0.00011 -0.00607 0.00019
F29 -0.00025 0.00231 -0.00171
F30 0.00254 0.00448 -0.00508
F31 -0.00047 0.00258 -0.00322
F32 0.00248 0.00107 -0.00178
F33 -0.00049 0.00119 -0.00136
F34 0.00212 0.00121 -0.00028
F35 -0.00034 0.00130 0.00133
F36 -0.00132 0.00031 -0.00427
Na1 -0.00025 -0.00171 0.00196
Na2 0.00087 -0.00017 -0.00196
Na3 0.00079 -0.00089 0.00101
Na4 -0.00168 -0.00551 -0.01013
Si1 0.00377 0.00647 -0.00588
Mn1 0.00286 -0.00897 0.00761
Se1 -0.00167 -0.00406 0.01079
Pt1 -0.00296 -0.00030 0.00175
Pt2 0.00193 -0.00041 0.00094
Pb1 0.00363 -0.00498 -0.01016
Pb2 -0.00047 -0.00118 0.00420
Pb3 -0.02400 0.01323 -0.02306
Pb4 0.00261 0.00253 -0.00042

F16 moved by 0.01500 -0.00002 0.00001
C1 0.00030 -0.00260 0.00036
F1 0.00231 -0.00198 0.00027
F2 -0.00208 0.00144 0.00077
F3 0.01377 -0.00117 -0.00048
F4 -0.00067 0.00094 0.00237
F5 0.00156 0.00042 0.00035
F6 0.00057 -0.00084 -0.00118
F7 -0.00260 0.00059 0.00027
F8 -0.00243 -0.00235 0.00182
F9 0.00432 -0.00153 0.00558
F10 0.00305 0.00286 -0.00138
F11 -0.00105 0.00024 -0.00047
F12 0.00032 0.00036 -0.00065
F13 -0.00041 0.00307 -0.00233
F14 -0.00163 0.00808 0.00568
F15 -0.00108 0.00269 0.00000
F16 -0.05363 -0.03243 -0.04256
F17 0.00124 -0.00032 0.00061
F18 0.01682 0.00275 0.00428
F19 0.00662 -0.00122 -0.00075
F20 -0.00469 0.00525 0.00230
F21 -0.00215 0.00294 -0.00070
F22 -0.00150 -0.00182 0.00214
F23 0.00107 -0.00084 0.00113
F24 0.00084 0.00403 -0.00217
F25 0.00039 -0.00101 0.00098
F26 0.00020 0.00183 -0.00269
F27 -0.00106 0.00049 -0.00004
F28 -0.00102 -0.00466 -0.00057
F29 -0.00157 0.00007 -0.00465
F30 0.00171 0.00229 -0.00225
F31 -0.00061 -0.00087 -0.00224
F32 -0.00042 -0.00090 0.00156
F33 0.00087 0.00038 0.00022
F34 0.00364 0.00436 -0.00002
F35 0.00034 0.00077 0.00190
F36 0.00083 0.00243 -0.00168
Na1 -0.00416 0.00011 0.00339
Na2 0.00099 0.00163 -0.00171
Na3 0.00025 -0.00041 0.00018
Na4 -0.00030 -0.00195 0.00010
Si1 0.00613 0.00154 -0.00398
Mn1 0.00564 -0.00272 0.00541
Se1 -0.00601 -0.00961 0.00577
Pt1 -0.01511 0.00082 0.00448
Pt2 -0.00201 0.00157 -0.00209
Pb1 -0.00227 -0.00080 -0.00279
Pb2 0.01940 0.00982 0.02475
Pb3 0.00012 -0.00530 -0.00376
Pb4 0.01518 0.01163 0.00442

F16 moved by -0.01500 0.00002 -0.00001
C1 -0.00154 -0.00584 0.00472
F1 -0.00139 0.00018 0.00257
F2 0.00278 0.00024 0.00187
F3 -0.01215 -0.00085 -0.00119
F4 0.00004 -0.00110 -0.00029
F5 0.00143 0.00051 -0.00055
F6 0.00088 -0.00071 -0.00126
F7 -0.00169 0.00110 -0.00056
F8 0.00197 0.00255 -0.00257
F9 0.00010 0.00210 -0.00488
F10 0.00102 -0.00006 0.00084
F11 -0.00358 0.00163 -0.00110
F12 -0.00004 -0.00081 0.00022
F13 -0.00102 -0.00085 0.00030
F14 0.00294 -0.00233 -0.00342
F15 -0.00149 0.00239 -0.00072
F16 0.05420 0.03324 0.04596
F17 0.00189 -0.00089 -0.00045
F18 -0.02245 -0.00600 -0.00731
F19 -0.00368 0.00219 0.00446
F20 -0.00046 -0.00411 -0.00246
F21 -0.00168 0.00197 -0.00035
F22 -0.00012 -0.00227 0.00062
F23 -0.00026 -0.00006 0.00073
F24 0.00029 -0.00198 0.00448
F25 0.00228 0.00157 -0.00425
F26 -0.00114 0.00200 -0.00172
F27 -0.00014 -0.00075 0.00034
F28 -0.00147 -0.00477 -0.00132
F29 0.00133 0.00058 0.00240
F30 0.00176 0.00478 -0.00463
F31 0.00037 -0.00025 -0.00126
F32 -0.00001 0.00007 0.00107
F33 -0.00159 0.00176 -0.00301
F34 0.00042 -0.00303 0.00174
F35 0.00022 0.00164 0.00107
F36 0.00071 -0.00327 0.00256
Na1 0.00350 -0.00271 -0.00129
Na2 0.00053 0.00087 -0.00021
Na3 0.00152 -0.00131 0.00025
Na4 0.00118 -0.00033 0.00120
Si1 -0.00181 0.00622 -0.00064
Mn1 -0.00274 -0.00202 -0.00084
Se1 -0.00176 0.00262 -0.00257
Pt1 0.01161 0.00148 -0.00358
Pt2 0.00271 -0.00160 0.00513
Pb1 -0.00402 -0.00196 -0.00029
Pb2 -0.01988 -0.00996 -0.02074
Pb3 0.00203 -0.00093 -0.00092
Pb4 -0.01155 -0.01087 -0.00816

F16 moved by 0.00525 0.01405 -0.00001
C1 0.00211 -0.00968 0.00603
F1 0.00530 -0.00330 0.00032
F2 -0.00112 0.00270 0.00278
F3 0.00824 -0.00487 -0.00416
F4 -0.00042 0.00210 0.00349
F5 0.00035 0.00096 -0.00123
F6 0.00109 -0.00097 -0.00116
F7 -0.00333 0.00276 -0.00087
F8 -0.00299 -0.00256 -0.00313
F9 0.00538 -0.00269 0.00969
F10 0.00493 0.00501 -0.00273
F11 -0.00008 -0.00048 0.00008
F12 0.00038 0.00128 -0.00108
F13 -0.00081 0.00513 -0.00338
F14 -0.00452 0.01374 0.00960
F15 -0.00115 0.00346 -0.00003
F16 -0.04902 -0.07326 -0.05537
F17 0.00087 0.00024 0.00137
F18 0.00472 -0.00375 -0.00095
F19 -0.00188 0.00080 0.00367
F20 -0.00506 0.00614 0.00277
F21 -0.00205 0.00327 -0.00070
F22 -0.00174 -0.00152 0.00300
F23 0.00096 -0.00158 0.00138
F24 0.00233 0.00558 -0.00517
F25 -0.00068 -0.00362 0.00380
F26 0.00033 0.00123 -0.00252
F27 -0.00112 0.00150 0.00013
F28 -0.00088 -0.00503 -0.00039
F29 -0.00155 -0.00377 -0.00237
F30 0.00124 0.00531 -0.00531
F31 -0.00070 -0.00143 -0.00277
F32 -0.00024 0.00174 0.00104
F33 0.00239 -0.00075 0.00251
F34 0.00848 0.00972 0.00109
F35 0.00023 0.00005 0.00220
F36 0.00075 0.00717 -0.00488
Na1 0.00013 0.00024 0.00153
Na2 0.00119 0.00244 -0.00242
Na3 0.00065 -0.00046 0.00070
Na4 -0.00054 -0.00273 -0.00034
Si1 0.00631 -0.00183 -0.00712
Mn1 0.00349 0.00011 0.00913
Se1 -0.00993 -0.01843 0.01090
Pt1 -0.00582 0.00818 0.00637
Pt2 -0.00353 0.00354 -0.00609
Pb1 -0.00131 -0.00191 -0.00488
Pb2 0.01403 0.01744 0.02012
Pb3 -0.00118 -0.00865 -0.00472
Pb4 0.02578 0.04151 0.02000

F16 moved by -0.00525 -0.01405 0.00001
C1 -0.00331 0.00128 -0.00099
F1 -0.00450 0.00157 0.00257
F2 0.00185 -0.00106 -0.00016
F3 -0.00713 0.00276 0.00242
F4 -0.00020 -0.00227 -0.00143
F5 0.00263 -0.00004 0.00103
F6 0.00036 -0.00058 -0.00127
F7 -0.00099 -0.00105 0.00056
F8 0.00257 0.00276 0.00237
F9 -0.00096 0.00326 -0.00895
F10 -0.00083 -0.00220 0.00219
F11 -0.00454 0.00234 -0.00165
F12 -0.00008 -0.00176 0.00064
F13 -0.00061 -0.00296 0.00138
F14 0.00595 -0.00814 -0.00745
F15 -0.00143 0.00161 -0.00070
F16 0.05025 0.07715 0.06045
F17 0.00227 -0.00146 -0.00122
F18 -0.00957 0.00072 -0.00179
F19 0.00492 0.00035 0.00019
F20 -0.00007 -0.00506 -0.00297
F21 -0.00179 0.00166 -0.00034
F22 0.00013 -0.00257 -0.00026
F23 -0.00015 0.00066 0.00050
F24 -0.00130 -0.00363 0.00757
F25 0.00339 0.00424 -0.00709
F26 -0.00130 0.00264 -0.00191
F27 -0.00008 -0.00176 0.00017
F28 -0.00161 -0.00439 -0.00151
F29 0.00129 0.00450 0.00003
F30 0.00222 0.00175 -0.00155
F31 0.00045 0.00032 -0.00072
F32 -0.00020 -0.00258 0.00160
F33 -0.00307 0.00288 -0.00533
F34 -0.00432 -0.00824 0.00069
F35 0.00034 0.00236 0.00076
F36 0.00079 -0.00810 0.00582
Na1 -0.00085 -0.00278 0.00064
Na2 0.00035 0.00005 0.00048
Na3 0.00112 -0.00127 -0.00024
Na4 0.00143 0.00046 0.00164
Si1 -0.00202 0.00965 0.00255
Mn1 -0.00061 -0.00497 -0.00458
Se1 0.00205 0.01152 -0.00777
Pt1 0.00239 -0.00614 -0.00570
Pt2 0.00418 -0.00356 0.00914
Pb1 -0.00501 -0.00089 0.00180
Pb2 -0.01389 -0.01746 -0.01539
Pb3 0.00334 0.00249 0.00009
Pb4 -0.02382 -0.04397 -0.02631

F16 moved by 0.00423 0.00017 0.01439
C1 -0.00333 -0.00191 0.00358
F1 0.00427 -0.00291 0.00050
F2 -0.00250 0.00299 0.00203
F3 0.00746 -0.00380 -0.00692
F4 -0.00073 0.00253 0.00443
F5 0.00210 0.00041 0.00013
F6 -0.00040 -0.00159 0.00021
F7 -0.00098 -0.00072 -0.00019
F8 -0.00204 -0.00552 0.00366
F9 0.00614 -0.00352 0.01185
F10 0.00396 0.00432 -0.00290
F11 0.00025 -0.00056 0.00077
F12 0.00049 0.00036 -0.00200
F13 -0.00013 0.00714 -0.00535
F14 -0.00382 0.01129 0.00902
F15 -0.00092 0.00289 0.00076
F16 -0.05888 -0.05357 -0.10083
F17 0.00074 0.00023 0.00197
F18 0.00826 -0.00075 -0.00113
F19 -0.00165 0.00367 0.00454
F20 -0.00729 0.01007 0.00509
F21 -0.00195 0.00149 -0.00058
F22 -0.00219 -0.00159 0.00385
F23 0.00020 -0.00072 0.00146
F24 -0.00111 -0.00083 -0.00451
F25 -0.00047 -0.00125 0.00769
F26 0.00023 0.00207 -0.00386
F27 -0.00151 0.00160 -0.00021
F28 -0.00072 -0.00466 0.00041
F29 -0.00266 -0.00437 0.00266
F30 0.00235 0.00308 -0.00414
F31 -0.00094 -0.00162 -0.00097
F32 0.00005 -0.00096 0.00116
F33 0.00278 -0.00143 0.00463
F34 0.00429 0.00673 -0.00328
F35 0.00047 0.00055 0.00274
F36 0.00060 0.00736 -0.00543
Na1 -0.00019 -0.00095 0.00380
Na2 0.00126 0.00193 -0.00395
Na3 0.00006 -0.00013 0.00098
Na4 -0.00112 -0.00280 -0.00114
Si1 0.00968 -0.00256 -0.00817
Mn1 0.00727 0.00585 0.00185
Se1 -0.00585 -0.01552 0.01495
Pt1 -0.00446 0.00368 0.00662
Pt2 -0.00376 0.00364 -0.01184
Pb1 -0.00121 -0.00158 -0.00765
Pb2 0.03371 0.02505 0.06603
Pb3 -0.00017 -0.00685 -0.00668
Pb4 0.01438 0.01380 0.01428

F16 moved by -0.00423 -0.00017 -0.01439
C1 0.00211 -0.00648 0.00140
F1 -0.00337 0.00114 0.00236
F2 0.00317 -0.00134 0.00057
F3 -0.00639 0.00172 0.00509
F4 0.00010 -0.00266 -0.00233
F5 0.00090 0.00052 -0.00031
F6 0.00184 0.00003 -0.00265
F7 -0.00334 0.00243 -0.00011
F8 0.00162 0.00564 -0.00434
F9 -0.00170 0.00403 -0.01104
F10 0.00012 -0.00153 0.00236
F11 -0.00484 0.00241 -0.00232
F12 -0.00020 -0.00084 0.00155
F13 -0.00126 -0.00486 0.00326
F14 0.00516 -0.00552 -0.00678
F15 -0.00165 0.00219 -0.00148
F16 0.05724 0.05364 0.10027
F17 0.00239 -0.00144 -0.00181
F18 -0.01322 -0.00238 -0.00158
F19 0.00467 -0.00258 -0.00068
F20 0.00205 -0.00880 -0.00518
F21 -0.00189 0.00343 -0.00048
F22 0.00055 -0.00249 -0.00108
F23 0.00061 -0.00019 0.00043
F24 0.00225 0.00300 0.00673
F25 0.00314 0.00177 -0.01105
F26 -0.00118 0.00179 -0.00057
F27 0.00029 -0.00184 0.00050
F28 -0.00176 -0.00476 -0.00228
F29 0.00236 0.00503 -0.00490
F30 0.00112 0.00394 -0.00269
F31 0.00069 0.00049 -0.00251
F32 -0.00049 0.00012 0.00148
F33 -0.00342 0.00353 -0.00742
F34 -0.00028 -0.00542 0.00492
F35 0.00010 0.00184 0.00023
F36 0.00091 -0.00827 0.00633
Na1 -0.00056 -0.00158 -0.00159
Na2 0.00028 0.00057 0.00199
Na3 0.00170 -0.00160 -0.00051
Na4 0.00197 0.00049 0.00242
Si1 -0.00524 0.01030 0.00355
Mn1 -0.00433 -0.01062 0.00282
Se1 -0.00190 0.00854 -0.01170
Pt1 0.00102 -0.00159 -0.00587
Pt2 0.00434 -0.00364 0.01481
Pb1 -0.00509 -0.00121 0.00451
Pb2 -0.03134 -0.02281 -0.05747
Pb3 0.00231 0.00063 0.00199
Pb4 -0.01157 -0.01471 -0.01891

F17 moved by 0.01500 -0.00002 0.00001
C1 -0.00278 -0.00436 0.00348
F1 0.00121 -0.00078 0.00165
F2 0.00645 -0.01509 -0.01401
F3 0.00095 -0.00109 -0.00130
F4 0.05113 0.02215 0.02788
F5 0.00197 0.00053 0.00013
F6 0.00273 0.00004 -0.00146
F7 -0.00120 0.00065 -0.00060
F8 -0.00070 -0.00074 -0.00002
F9 0.00362 -0.00031 0.00055
F10 0.00208 0.00124 -0.00029
F11 -0.00283 0.00123 -0.00094
F12 0.00032 -0.00031 -0.00129
F13 0.00184 0.00079 0.00245
F14 -0.00183 0.00074 0.00184
F15 0.00467 -0.00042 -0.00698
F16 -0.00017 -0.00019 0.00115
F17 -0.30063 0.04058 0.02586
F18 -0.00231 -0.00169 -0.00146
F19 0.00105 0.00069 0.00221
F20 0.00577 -0.00186 -0.00190
F21 0.00311 -0.00542 0.00244
F22 0.02473 -0.03718 0.01950
F23 0.00008 -0.00013 0.00109
F24 0.00098 0.00073 0.00155
F25 0.00150 0.00041 -0.00185
F26 -0.00038 0.00229 -0.00268
F27 0.02539 0.01572 -0.02862
F28 0.00176 0.00308 -0.00304
F29 0.00027 -0.00259 -0.00103
F30 0.00211 0.00370 -0.00393
F31 0.00049 -0.00126 -0.00215
F32 0.00014 -0.00026 0.00109
F33 -0.00016 0.00143 -0.00091
F34 0.00400 0.00168 0.00021
F35 0.00021 0.00351 0.00218
F36 0.00119 -0.00125 -0.00083
Na1 0.00129 -0.00140 0.00076
Na2 0.00075 0.00378 -0.00177
Na3 0.00203 -0.00349 -0.00004
Na4 0.01291 0.00042 -0.00004
Si1 0.15631 -0.02040 -0.03121
Mn1 -0.00161 0.00457 0.00195
Se1 -0.00826 -0.00267 0.00063
Pt1 -0.00169 0.00084 0.00076
Pt2 -0.00086 -0.00492 0.00004
Pb1 -0.00921 -0.00586 -0.00492
Pb2 -0.00335 0.00289 0.00381
Pb3 0.01304 -0.00154 0.01127
Pb4 0.00190 0.00163 -0.00124

F17 moved by -0.01500 0.00002 -0.00001
C1 0.00156 -0.00407 0.00157
F1 -0.00033 -0.00097 0.00124
F2 -0.00586 0.01670 0.01660
F3 0.00017 -0.00099 -0.00049
F4 -0.05007 -0.02150 -0.02486
F5 0.00102 0.00040 -0.00033
F6 -0.00129 -0.00159 -0.00097
F7 -0.00310 0.00105 0.00030
F8 0.00027 0.00094 -0.00072
F9 0.00079 0.00088 0.00016
F10 0.00200 0.00156 -0.00025
F11 -0.00180 0.00065 -0.00063
F12 -0.00004 -0.00016 0.00080
F13 -0.00329 0.00144 -0.00455
F14 0.00312 0.00496 0.00042
F15 -0.00731 0.00557 0.00644
F16 0.00048 0.00106 0.00266
F17 0.28613 -0.03731 -0.02126
F18 -0.00253 -0.00144 -0.00131
F19 0.00196 0.00040 0.00161
F20 -0.01095 0.00297 0.00171
F21 -0.00703 0.01048 -0.00356
F22 -0.02603 0.03228 -0.01636
F23 0.00073 -0.00077 0.00079
F24 0.00014 0.00136 0.00073
F25 0.00118 0.00016 -0.00144
F26 -0.00057 0.00157 -0.00175
F27 -0.02620 -0.01561 0.02821
F28 -0.00426 -0.01261 0.00119
F29 -0.00052 0.00331 -0.00126
F30 0.00136 0.00335 -0.00294
F31 -0.00073 0.00014 -0.00134
F32 -0.00058 -0.00057 0.00155
F33 -0.00053 0.00070 -0.00189
F34 0.00006 -0.00034 0.00149
F35 0.00035 -0.00114 0.00078
F36 0.00034 0.00035 0.00162
Na1 -0.00197 -0.00118 0.00138
Na2 0.00079 -0.00130 -0.00017
Na3 -0.00025 0.00179 0.00048
Na4 -0.01420 -0.00298 0.00131
Si1 -0.13403 0.02364 0.02159
Mn1 0.00452 -0.00937 0.00260
Se1 0.00049 -0.00433 0.00269
Pt1 -0.00182 0.00127 0.00001
Pt2 0.00154 0.00494 0.00301
Pb1 0.00292 0.00300 0.00177
Pb2 0.00294 -0.00335 -0.00045
Pb3 -0.01108 -0.00459 -0.01588
Pb4 0.00154 -0.00066 -0.00235

F17 moved by 0.00525 0.01405 -0.00001
C1 -0.00059 -0.00311 0.00219
F1 0.00081 -0.00023 0.00201
F2 -0.01462 0.00855 0.01580
F3 0.00028 -0.00057 -0.00022
F4 0.03887 0.00609 0.01874
F5 0.00154 0.00026 0.00007
F6 0.00176 0.00011 -0.00137
F7 -0.00211 0.00066 -0.00014
F8 -0.00020 0.00099 -0.00061
F9 0.00177 0.00071 0.00039
F10 0.00163 0.00109 -0.00022
F11 -0.00292 0.00229 -0.00127
F12 0.00025 -0.00037 0.00032
F13 0.00131 -0.00042 0.00166
F14 -0.00090 0.00190 0.00203
F15 -0.00100 0.00143 -0.00042
F16 0.00031 0.00097 0.00238
F17 -0.06492 -0.07345 0.01374
F18 -0.00229 -0.00133 -0.00124
F19 0.00147 0.00097 0.00231
F20 -0.00153 -0.00311 -0.00019
F21 -0.00370 0.00320 -0.00133
F22 -0.02653 0.01015 -0.00983
F23 0.00041 0.00000 0.00038
F24 0.00063 0.00120 0.00078
F25 0.00151 0.00066 -0.00224
F26 -0.00046 0.00258 -0.00284
F27 0.02601 0.00461 -0.02552
F28 0.00285 0.00219 -0.00370
F29 -0.00041 0.00198 -0.00118
F30 0.00163 0.00325 -0.00308
F31 -0.00007 -0.00006 -0.00191
F32 -0.00028 -0.00096 0.00134
F33 -0.00011 0.00183 -0.00146
F34 0.00209 0.00008 0.00092
F35 0.00050 0.00457 0.00228
F36 0.00104 -0.00065 0.00073
Na1 -0.00072 -0.00263 -0.00051
Na2 0.00096 -0.00037 -0.00032
Na3 0.00061 -0.00399 0.00106
Na4 0.00791 0.00197 0.00101
Si1 0.03153 0.04545 -0.00628
Mn1 0.00123 -0.00514 0.00312
Se1 -0.00511 -0.00087 -0.00035
Pt1 -0.00177 -0.00053 0.00030
Pt2 0.00005 -0.00639 0.00125
Pb1 -0.00581 -0.00593 -0.00407
Pb2 0.00111 -0.00186 0.00041
Pb3 0.00427 0.00271 -0.00324
Pb4 0.00173 -0.00043 -0.00174

F17 moved by -0.00525 -0.01405 0.00001
C1 -0.00060 -0.00534 0.00287
F1 0.00006 -0.00153 0.00087
F2 0.01545 -0.00679 -0.01323
F3 0.00084 -0.00151 -0.00157
F4 -0.03874 -0.00632 -0.01632
F5 0.00144 0.00066 -0.00027
F6 -0.00031 -0.00167 -0.00107
F7 -0.00220 0.00104 -0.00016
F8 -0.00025 -0.00079 -0.00013
F9 0.00263 -0.00014 0.00032
F10 0.00244 0.00171 -0.00033
F11 -0.00171 -0.00042 -0.00029
F12 0.00004 -0.00010 -0.00077
F13 -0.00275 0.00266 -0.00373
F14 0.00223 0.00383 0.00022
F15 -0.00157 0.00366 -0.00028
F16 0.00001 -0.00009 0.00145
F17 0.06760 0.07232 -0.01332
F18 -0.00254 -0.00181 -0.00153
F19 0.00155 0.00012 0.00151
F20 -0.00369 0.00424 0.00003
F21 -0.00015 0.00172 0.00027
F22 0.02513 -0.01404 0.01264
F23 0.00040 -0.00090 0.00150
F24 0.00049 0.00089 0.00152
F25 0.00117 -0.00010 -0.00105
F26 -0.00049 0.00127 -0.00159
F27 -0.02678 -0.00495 0.02527
F28 -0.00548 -0.01180 0.00192
F29 0.00016 -0.00129 -0.00110
F30 0.00185 0.00380 -0.00379
F31 -0.00018 -0.00106 -0.00159
F32 -0.00016 0.00013 0.00130
F33 -0.00058 0.00030 -0.00134
F34 0.00197 0.00126 0.00079
F35 0.00006 -0.00219 0.00068
F36 0.00049 -0.00023 0.00014
Na1 0.00004 0.00006 0.00266
Na2 0.00057 0.00285 -0.00162
Na3 0.00115 0.00227 -0.00059
Na4 -0.00733 -0.00416 0.00030
Si1 -0.02767 -0.03782 0.00174
Mn1 0.00171 0.00038 0.00142
Se1 -0.00266 -0.00612 0.00358
Pt1 -0.00174 0.00265 0.00048
Pt2 0.00063 0.00642 0.00180
Pb1 -0.00048 0.00315 0.00096
Pb2 -0.00151 0.00138 0.00292
Pb3 -0.00220 -0.00890 -0.00165
Pb4 0.00171 0.00138 -0.00187

F17 moved by 0.00423 0.00017 0.01439
C1 0.00021 -0.00430 -0.00253
F1 0.00060 -0.00015 0.00236
F2 -0.01912 0.02171 0.01495
F3 -0.00006 -0.00036 0.00059
F4 0.03595 0.01235 0.00620
F5 0.00232 0.00052 0.00129
F6 0.00116 -0.00076 -0.00274
F7 -0.00340 0.00105 0.00090
F8 0.00008 -0.00013 -0.00043
F9 0.00234 0.00016 -0.00034
F10 0.00266 0.00163 0.00091
F11 -0.00274 0.00167 -0.00133
F12 0.00027 0.00045 0.00546
F13 0.00380 -0.00117 0.00450
F14 0.00339 0.00752 0.00145
F15 -0.00470 0.00360 -0.00258
F16 0.00058 0.00142 0.00344
F17 -0.05841 0.01461 -0.09489
F18 -0.00228 -0.00125 -0.00088
F19 0.00173 0.00098 0.00253
F20 -0.00359 0.00093 -0.00357
F21 0.00167 -0.00212 0.00037
F22 0.02184 -0.02685 0.00203
F23 0.00064 -0.00197 0.00210
F24 0.00066 0.00088 0.00217
F25 0.00150 0.00026 -0.00226
F26 -0.00051 0.00107 -0.00089
F27 -0.02803 -0.01272 0.01212
F28 -0.00185 -0.00536 -0.00248
F29 -0.00022 0.00031 -0.00143
F30 0.00111 0.00287 -0.00123
F31 0.00018 -0.00056 -0.00343
F32 -0.00030 -0.00032 0.00199
F33 -0.00008 0.00153 -0.00260
F34 0.00123 0.00021 0.00211
F35 0.00007 0.00127 0.00075
F36 0.00149 0.00107 0.01048
Na1 -0.00143 -0.00354 -0.00088
Na2 0.00066 0.00257 -0.00057
Na3 0.00136 0.00165 0.00028
Na4 0.00321 -0.00014 0.00337
Si1 0.04232 -0.00205 0.04171
Mn1 0.00020 0.00069 0.00356
Se1 -0.00749 -0.00010 -0.01168
Pt1 -0.00205 0.00151 -0.00283
Pt2 0.00025 -0.00030 0.00378
Pb1 -0.00561 -0.00601 -0.00075
Pb2 0.00261 -0.00272 0.00004
Pb3 0.00401 -0.00993 0.01329
Pb4 0.00181 -0.00163 -0.00446

F17 moved by -0.00423 -0.00017 -0.01439
C1 -0.00137 -0.00416 0.00757
F1 0.00027 -0.00161 0.00051
F2 0.02006 -0.02022 -0.01226
F3 0.00118 -0.00173 -0.00237
F4 -0.03590 -0.01228 -0.00425
F5 0.00066 0.00040 -0.00150
F6 0.00027 -0.00080 0.00031
F7 -0.00094 0.00065 -0.00118
F8 -0.00053 0.00032 -0.00030
F9 0.00207 0.00041 0.00105
F10 0.00143 0.00119 -0.00145
F11 -0.00189 0.00021 -0.00024
F12 0.00003 -0.00091 -0.00581
F13 -0.00527 0.00335 -0.00656
F14 -0.00199 -0.00173 0.00076
F15 0.00209 0.00149 0.00181
F16 -0.00026 -0.00053 0.00040
F17 0.06089 -0.01576 0.09356
F18 -0.00256 -0.00189 -0.00189
F19 0.00130 0.00011 0.00129
F20 -0.00166 0.00022 0.00342
F21 -0.00556 0.00710 -0.00141
F22 -0.02327 0.02245 0.00047
F23 0.00018 0.00105 -0.00022
F24 0.00046 0.00122 0.00015
F25 0.00119 0.00031 -0.00106
F26 -0.00044 0.00278 -0.00353
F27 0.02700 0.01254 -0.01161
F28 -0.00062 -0.00405 0.00057
F29 -0.00003 0.00038 -0.00084
F30 0.00235 0.00417 -0.00563
F31 -0.00043 -0.00055 -0.00006
F32 -0.00014 -0.00051 0.00064
F33 -0.00061 0.00059 -0.00020
F34 0.00280 0.00110 -0.00038
F35 0.00049 0.00113 0.00222
F36 0.00004 -0.00189 -0.00941
Na1 0.00074 0.00097 0.00301
Na2 0.00088 -0.00011 -0.00134
Na3 0.00040 -0.00333 0.00015
Na4 -0.00240 -0.00214 -0.00200
Si1 -0.03823 0.00986 -0.04655
Mn1 0.00273 -0.00546 0.00096
Se1 -0.00029 -0.00687 0.01475
Pt1 -0.00145 0.00062 0.00360
Pt2 0.00042 0.00027 -0.00073
Pb1 -0.00066 0.00325 -0.00230
Pb2 -0.00301 0.00225 0.00324
Pb3 -0.00201 0.00365 -0.01622
Pb4 0.00162 0.00254 0.00084

F18 moved by 0.01500 -0.00002 0.00001
C1 -0.00133 -0.00858 0.00541
F1 -0.00502 -0.00154 0.00198
F2 0.00073 0.00112 0.00185
F3 0.00939 -0.00092 -0.00340
F4 0.00034 0.00053 0.00134
F5 0.00122 0.00085 -0.00067
F6 0.00022 -0.00110 -0.00029
F7 -0.00209 0.00145 -0.00040
F8 0.00027 0.00000 -0.00028
F9 0.00257 0.00009 0.00062
F10 0.00199 0.00013 0.00036
F11 -0.00155 0.00060 0.00025
F12 0.00025 -0.00073 -0.00059
F13 -0.00062 0.00073 -0.00094
F14 0.00311 -0.00060 -0.00283
F15 -0.00203 0.00317 -0.00046
F16 0.02020 0.00078 0.00747
F17 0.00167 -0.00052 0.00019
F18 -0.27725 -0.09033 -0.06002
F19 0.03184 0.02158 0.01528
F20 -0.00267 0.00075 0.00011
F21 -0.00187 0.00222 -0.00025
F22 -0.00083 -0.00216 0.00171
F23 0.00014 -0.00227 0.00256
F24 0.00057 0.00012 0.00285
F25 0.00271 0.00045 -0.00338
F26 -0.00344 0.00228 -0.00443
F27 -0.00058 0.00020 0.00012
F28 -0.00113 -0.00482 -0.00093
F29 0.00037 0.00007 -0.00033
F30 0.00235 0.00683 -0.00489
F31 -0.00016 -0.00054 -0.00051
F32 0.00009 0.00127 0.00094
F33 -0.00021 0.00093 -0.00209
F34 0.00221 0.00058 0.00092
F35 0.00046 0.00107 0.00146
F36 0.00027 -0.00135 0.00062
Na1 0.00217 -0.00292 -0.00229
Na2 0.00166 0.00152 -0.00169
Na3 0.00081 -0.00101 0.00112
Na4 0.00047 -0.00122 0.00047
Si1 0.00201 0.00317 -0.00322
Mn1 0.00106 -0.00164 -0.00079
Se1 -0.00358 -0.00178 0.00131
Pt1 0.22880 0.07611 0.04613
Pt2 -0.00147 0.00058 0.00216
Pb1 -0.00345 -0.00505 -0.00628
Pb2 -0.00409 -0.00061 -0.00004
Pb3 0.00160 -0.00223 -0.00176
Pb4 -0.00815 0.00282 0.00549

F18 moved by -0.01500 0.00002 -0.00001
C1 0.00019 0.00019 -0.00041
F1 0.00613 -0.00011 0.00095
F2 -0.00003 0.00053 0.00077
F3 -0.00858 -0.00119 0.00171
F4 -0.00097 -0.00070 0.00072
F5 0.00176 0.00007 0.00048
F6 0.00122 -0.00045 -0.00216
F7 -0.00224 0.00026 0.00012
F8 -0.00072 0.00020 -0.00045
F9 0.00184 0.00048 0.00010
F10 0.00207 0.00264 -0.00089
F11 -0.00308 0.00128 -0.00183
F12 0.00005 0.00024 0.00014
F13 -0.00078 0.00146 -0.00108
F14 -0.00180 0.00625 0.00501
F15 -0.00053 0.00190 -0.00026
F16 -0.01907 0.00017 -0.00337
F17 0.00146 -0.00070 -0.00004
F18 0.28997 0.09654 0.06301
F19 -0.02955 -0.02122 -0.01190
F20 -0.00249 0.00038 -0.00028
F21 -0.00197 0.00270 -0.00080
F22 -0.00078 -0.00194 0.00105
F23 0.00081 0.00141 -0.00064
F24 0.00054 0.00197 -0.00054
F25 -0.00003 0.00014 0.00004
F26 0.00269 0.00169 0.00008
F27 -0.00062 -0.00046 0.00018
F28 -0.00136 -0.00460 -0.00096
F29 -0.00064 0.00062 -0.00196
F30 0.00108 0.00019 -0.00194
F31 -0.00008 -0.00058 -0.00299
F32 -0.00054 -0.00212 0.00171
F33 -0.00047 0.00121 -0.00074
F34 0.00185 0.00075 0.00079
F35 0.00011 0.00134 0.00151
F36 0.00127 0.00045 0.00029
Na1 -0.00279 0.00037 0.00448
Na2 -0.00014 0.00097 -0.00027
Na3 0.00095 -0.00072 -0.00066
Na4 0.00041 -0.00105 0.00084
Si1 0.00233 0.00464 -0.00137
Mn1 0.00188 -0.00313 0.00535
Se1 -0.00420 -0.00512 0.00186
Pt1 -0.25077 -0.08253 -0.05106
Pt2 0.00215 -0.00063 0.00093
Pb1 -0.00291 0.00231 0.00327
Pb2 0.00367 0.00014 0.00336
Pb3 0.00055 -0.00396 -0.00291
Pb4 0.01219 -0.00222 -0.00927

F18 moved by 0.00525 0.01405 -0.00001
C1 -0.00444 -0.01201 0.00958
F1 0.00121 -0.00114 0.00052
F2 0.00109 0.00166 0.00251
F3 -0.00397 -0.00513 -0.00290
F4 0.00017 0.00092 0.00179
F5 0.00136 0.00146 -0.00127
F6 0.00059 -0.00101 -0.00066
F7 -0.00107 0.00135 -0.00107
F8 -0.00029 -0.00043 -0.00035
F9 0.00271 -0.00003 0.00064
F10 0.00283 0.00295 -0.00086
F11 -0.00189 0.00039 -0.00006
F12 -0.00040 0.00089 0.00020
F13 -0.00168 0.00235 -0.00122
F14 0.00146 0.00596 0.00294
F15 -0.00190 0.00332 -0.00056
F16 0.01117 -0.00326 0.00346
F17 0.00149 -0.00029 0.00046
F18 -0.18401 -0.13024 -0.05880
F19 0.02466 -0.00157 0.01185
F20 -0.00250 0.00094 0.00023
F21 -0.00194 0.00262 -0.00046
F22 -0.00090 -0.00186 0.00172
F23 -0.00667 -0.00601 0.00055
F24 -0.00002 0.00135 -0.00072
F25 0.00245 -0.00121 -0.00105
F26 0.00257 0.00202 -0.00048
F27 -0.00054 0.00047 0.00027
F28 -0.00118 -0.00503 -0.00093
F29 0.00039 -0.00104 -0.00034
F30 0.00538 0.01225 -0.00691
F31 -0.00034 -0.00083 -0.00153
F32 0.00057 0.00295 0.00035
F33 -0.00065 0.00072 -0.00053
F34 0.00276 0.00137 0.00114
F35 0.00035 0.00079 0.00168
F36 0.00060 0.00095 -0.00062
Na1 0.00001 0.00060 0.00084
Na2 0.00140 0.00201 -0.00077
Na3 0.00085 -0.00084 0.00073
Na4 0.00045 -0.00146 0.00037
Si1 0.00180 0.00186 -0.00415
Mn1 0.00183 -0.00064 0.00251
Se1 -0.00391 -0.00809 0.00252
Pt1 0.16508 0.12125 0.04299
Pt2 -0.00053 0.00117 0.00029
Pb1 -0.00202 -0.00436 -0.00554
Pb2 -0.00190 0.00038 -0.00021
Pb3 0.00050 -0.00496 -0.00222
Pb4 -0.01296 0.01659 0.00403

F18 moved by -0.00525 -0.01405 0.00001
C1 0.00319 0.00348 -0.00440
F1 -0.00034 -0.00063 0.00235
F2 -0.00036 -0.00001 0.00013
F3 0.00534 0.00306 0.00111
F4 -0.00080 -0.00108 0.00029
F5 0.00162 -0.00052 0.00105
F6 0.00085 -0.00054 -0.00179
F7 -0.00323 0.00035 0.00076
F8 -0.00016 0.00063 -0.00039
F9 0.00171 0.00059 0.00007
F10 0.00124 -0.00014 0.00032
F11 -0.00273 0.00148 -0.00150
F12 0.00067 -0.00134 -0.00063
F13 0.00025 -0.00013 -0.00081
F14 -0.00014 -0.00020 -0.00066
F15 -0.00067 0.00176 -0.00017
F16 -0.01075 0.00405 0.00040
F17 0.00164 -0.00092 -0.00030
F18 0.18943 0.13005 0.05935
F19 -0.02238 0.00268 -0.00833
F20 -0.00266 0.00019 -0.00039
F21 -0.00190 0.00231 -0.00058
F22 -0.00072 -0.00223 0.00103
F23 0.00763 0.00513 0.00134
F24 0.00114 0.00075 0.00302
F25 0.00022 0.00178 -0.00226
F26 -0.00371 0.00176 -0.00397
F27 -0.00066 -0.00072 0.00004
F28 -0.00131 -0.00439 -0.00096
F29 -0.00064 0.00171 -0.00194
F30 -0.00178 -0.00483 0.00000
F31 0.00009 -0.00028 -0.00196
F32 -0.00099 -0.00373 0.00227
F33 -0.00004 0.00141 -0.00227
F34 0.00131 -0.00003 0.00057
F35 0.00021 0.00161 0.00129
F36 0.00093 -0.00180 0.00151
Na1 -0.00070 -0.00310 0.00145
Na2 0.00012 0.00050 -0.00118
Na3 0.00091 -0.00090 -0.00028
Na4 0.00043 -0.00082 0.00093
Si1 0.00253 0.00592 -0.00047
Mn1 0.00111 -0.00411 0.00206
Se1 -0.00387 0.00108 0.00068
Pt1 -0.17888 -0.12228 -0.04533
Pt2 0.00120 -0.00119 0.00275
Pb1 -0.00429 0.00159 0.00247
Pb2 0.00145 -0.00081 0.00355
Pb3 0.00163 -0.00127 -0.00245
Pb4 0.01686 -0.01581 -0.00781

F18 moved by 0.00423 0.00017 0.01439
C1 -0.00117 -0.00614 0.00703
F1 0.00432 -0.00025 0.00112
F2 0.00111 0.00189 0.00254
F3 -0.00935 -0.00504 -0.00480
F4 0.00010 0.00060 0.00180
F5 0.00100 0.00045 -0.00106
F6 0.00041 -0.00120 -0.00017
F7 -0.00179 0.00099 -0.00072
F8 -0.00003 -0.00018 -0.00025
F9 0.00258 0.00009 0.00102
F10 0.00263 0.00212 -0.00080
F11 -0.00182 0.00068 0.00006
F12 0.00007 0.00003 -0.00056
F13 -0.00153 0.00224 -0.00148
F14 0.00158 0.00327 0.00128
F15 -0.00165 0.00291 -0.00024
F16 0.01143 -0.00118 0.00202
F17 0.00152 -0.00040 0.00065
F18 -0.13970 -0.06668 -0.08777
F19 0.02246 0.01173 -0.00630
F20 -0.00252 0.00089 0.00037
F21 -0.00177 0.00189 -0.00024
F22 -0.00080 -0.00216 0.00216
F23 0.00511 0.00174 0.00158
F24 0.00218 -0.00105 0.00150
F25 0.00086 0.00031 -0.00009
F26 -0.00655 0.00133 -0.00604
F27 -0.00057 0.00019 0.00036
F28 -0.00121 -0.00481 -0.00069
F29 0.00119 -0.00099 0.00039
F30 0.00264 0.00574 -0.00614
F31 -0.00016 -0.00061 -0.00045
F32 0.00002 0.00074 0.00072
F33 -0.00100 0.00075 0.00069
F34 0.00240 0.00119 0.00072
F35 0.00036 0.00112 0.00181
F36 0.00059 0.00037 -0.00057
Na1 -0.00102 0.00142 0.00812
Na2 0.00065 0.00142 -0.00261
Na3 0.00126 -0.00038 0.00013
Na4 0.00049 -0.00123 0.00016
Si1 0.00182 0.00249 -0.00474
Mn1 0.00049 0.00002 -0.00102
Se1 -0.00399 -0.00546 0.00368
Pt1 0.11869 0.04942 0.09012
Pt2 -0.00015 0.00069 -0.00200
Pb1 -0.00291 -0.00359 -0.00545
Pb2 -0.00205 -0.00092 0.00002
Pb3 0.00083 -0.00347 -0.00256
Pb4 -0.00705 0.00711 0.00666

F18 moved by -0.00423 -0.00017 -0.01439
C1 -0.00003 -0.00230 -0.00195
F1 -0.00359 -0.00163 0.00168
F2 -0.00038 -0.00021 0.00011
F3 0.01053 0.00305 0.00299
F4 -0.00073 -0.00075 0.00029
F5 0.00199 0.00048 0.00085
F6 0.00103 -0.00036 -0.00225
F7 -0.00253 0.00071 0.00043
F8 -0.00041 0.00037 -0.00049
F9 0.00184 0.00047 -0.00031
F10 0.00145 0.00070 0.00025
F11 -0.00281 0.00118 -0.00162
F12 0.00022 -0.00049 0.00012
F13 0.00010 0.00000 -0.00056
F14 -0.00025 0.00251 0.00101
F15 -0.00093 0.00217 -0.00048
F16 -0.01086 0.00204 0.00176
F17 0.00161 -0.00081 -0.00048
F18 0.14034 0.06551 0.08455
F19 -0.01988 -0.01090 0.01035
F20 -0.00264 0.00024 -0.00053
F21 -0.00206 0.00301 -0.00081
F22 -0.00082 -0.00192 0.00060
F23 -0.00457 -0.00268 0.00022
F24 -0.00103 0.00308 0.00083
F25 0.00184 0.00025 -0.00319
F26 0.00566 0.00250 0.00159
F27 -0.00063 -0.00044 -0.00006
F28 -0.00128 -0.00461 -0.00119
F29 -0.00141 0.00164 -0.00264
F30 0.00083 0.00129 -0.00076
F31 -0.00008 -0.00051 -0.00303
F32 -0.00045 -0.00156 0.00192
F33 0.00030 0.00137 -0.00346
F34 0.00167 0.00016 0.00098
F35 0.00021 0.00128 0.00116
F36 0.00095 -0.00123 0.00145
Na1 0.00019 -0.00354 -0.00522
Na2 0.00089 0.00108 0.00067
Na3 0.00051 -0.00133 0.00032
Na4 0.00039 -0.00105 0.00114
Si1 0.00251 0.00527 0.00010
Mn1 0.00242 -0.00472 0.00552
Se1 -0.00381 -0.00154 -0.00044
Pt1 -0.12706 -0.04944 -0.08979
Pt2 0.00083 -0.00071 0.00500
Pb1 -0.00336 0.00082 0.00233
Pb2 0.00160 0.00046 0.00333
Pb3 0.00130 -0.00277 -0.00212
Pb4 0.01047 -0.00608 -0.01018

F19 moved by 0.01500 -0.00002 0.00001
C1 -0.00230 -0.00611 0.00463
F1 0.01066 -0.00005 0.00203
F2 0.00037 0.00131 0.00180
F3 -0.00514 -0.00023 0.00205
F4 -0.00121 -0.00068 0.00085
F5 0.00158 0.00079 -0.00041
F6 0.00137 -0.00050 -0.00184
F7 -0.00145 0.00081 -0.00055
F8 -0.00058 -0.00025 -0.00038
F9 0.00267 0.00009 0.00073
F10 0.00289 0.00257 -0.00085
F11 -0.00341 0.00087 -0.00068
F12 -0.00034 0.00092 0.00012
F13 -0.00140 0.00233 -0.00138
F14 0.00405 0.00857 0.00429
F15 -0.00112 0.00266 -0.00034
F16 0.00533 -0.00508 -0.00279
F17 0.00111 -0.00048 0.00044
F18 0.02854 0.01246 0.01172
F19 -0.24832 -0.08485 -0.04936
F20 -0.00236 0.00075 0.00003
F21 -0.00190 0.00258 -0.00062
F22 -0.00095 -0.00183 0.00140
F23 -0.00250 0.00078 -0.00232
F24 0.00048 0.00096 -0.00382
F25 0.00468 -0.00301 0.00329
F26 0.00120 0.00000 0.00006
F27 -0.00063 -0.00013 0.00034
F28 -0.00131 -0.00497 -0.00084
F29 0.00009 -0.00081 -0.00071
F30 0.00239 0.00464 -0.00456
F31 -0.00036 -0.00094 -0.00283
F32 0.00002 0.00034 0.00100
F33 -0.00097 0.00102 0.00104
F34 0.00265 0.00157 0.00078
F35 0.00002 0.00129 0.00186
F36 0.00077 0.00292 -0.00116
Na1 -0.00010 -0.00284 -0.00235
Na2 0.00045 0.00146 0.00053
Na3 0.00134 -0.00068 -0.00092
Na4 0.00032 -0.00117 0.00053
Si1 0.00239 0.00331 -0.00287
Mn1 0.00139 -0.00096 0.00419
Se1 -0.00390 -0.00806 0.00376
Pt1 0.18918 0.06427 0.03918
Pt2 0.00132 0.00089 -0.00359
Pb1 0.00287 -0.00284 -0.00420
Pb2 0.00142 0.00025 0.00152
Pb3 0.00012 -0.00600 -0.00345
Pb4 0.00860 0.01211 0.00465

F19 moved by -0.01500 0.00002 -0.00001
C1 0.00108 -0.00243 0.00047
F1 -0.00956 -0.00163 0.00077
F2 0.00036 0.00036 0.00085
F3 0.00609 -0.00189 -0.00381
F4 0.00063 0.00057 0.00126
F5 0.00141 0.00015 0.00020
F6 0.00005 -0.00108 -0.00052
F7 -0.00287 0.00090 0.00025
F8 0.00015 0.00045 -0.00036
F9 0.00177 0.00047 -0.00002
F10 0.00120 0.00023 0.00031
F11 -0.00118 0.00096 -0.00080
F12 0.00063 -0.00140 -0.00056
F13 -0.00001 -0.00012 -0.00064
F14 -0.00275 -0.00300 -0.00214
F15 -0.00152 0.00245 -0.00041
F16 -0.00497 0.00603 0.00670
F17 0.00202 -0.00073 -0.00027
F18 -0.03284 -0.01486 -0.01400
F19 0.23890 0.07800 0.04789
F20 -0.00281 0.00039 -0.00019
F21 -0.00194 0.00232 -0.00041
F22 -0.00067 -0.00225 0.00136
F23 0.00314 -0.00178 0.00412
F24 0.00067 0.00112 0.00625
F25 -0.00206 0.00369 -0.00673
F26 -0.00230 0.00382 -0.00451
F27 -0.00057 -0.00013 -0.00004
F28 -0.00118 -0.00445 -0.00105
F29 -0.00034 0.00149 -0.00155
F30 0.00109 0.00244 -0.00234
F31 0.00010 -0.00019 -0.00059
F32 -0.00045 -0.00113 0.00163
F33 0.00028 0.00110 -0.00386
F34 0.00141 -0.00024 0.00093
F35 0.00056 0.00110 0.00111
F36 0.00077 -0.00387 0.00209
Na1 -0.00055 0.00025 0.00446
Na2 0.00111 0.00104 -0.00247
Na3 0.00043 -0.00104 0.00138
Na4 0.00057 -0.00112 0.00076
Si1 0.00193 0.00444 -0.00178
Mn1 0.00152 -0.00378 0.00023
Se1 -0.00393 0.00113 -0.00060
Pt1 -0.17819 -0.05455 -0.03357
Pt2 -0.00075 -0.00089 0.00665
Pb1 -0.00916 -0.00009 0.00084
Pb2 -0.00188 -0.00071 0.00180
Pb3 0.00205 -0.00019 -0.00118
Pb4 -0.00744 -0.01131 -0.00795

F19 moved by 0.00525 0.01405 -0.00001
C1 -0.00169 -0.00934 0.00447
F1 0.00019 -0.00518 -0.00114
F2 0.00033 0.00171 0.00206
F3 -0.00133 -0.00050 -0.00025
F4 0.00107 0.00200 0.00262
F5 0.00156 0.00123 -0.00041
F6 0.00019 -0.00193 0.00157
F7 -0.00218 0.00165 -0.00029
F8 -0.00099 -0.00073 0.00006
F9 0.00256 0.00008 0.00078
F10 0.00390 0.00276 -0.00100
F11 -0.00240 -0.00028 -0.00235
F12 -0.00012 0.00088 0.00001
F13 -0.00120 0.00240 -0.00134
F14 0.00645 0.00786 0.00371
F15 -0.00359 0.00389 -0.00087
F16 0.00039 -0.00069 0.00376
F17 0.00154 -0.00019 0.00059
F18 0.02868 -0.00649 0.00854
F19 -0.16482 -0.10424 -0.04509
F20 -0.00270 0.00145 0.00050
F21 -0.00196 0.00224 -0.00029
F22 -0.00090 -0.00112 0.00144
F23 0.00183 0.00033 0.00098
F24 0.00053 0.00068 -0.00046
F25 0.00039 -0.00087 -0.00144
F26 -0.00533 -0.00435 -0.00151
F27 -0.00058 0.00006 0.00061
F28 -0.00127 -0.00467 -0.00095
F29 -0.00003 -0.00120 -0.00037
F30 0.00239 0.00501 -0.00486
F31 -0.00110 -0.00161 -0.00134
F32 0.00023 0.00182 0.00119
F33 -0.00046 0.00091 -0.00028
F34 0.00290 0.00213 0.00082
F35 0.00056 0.00042 0.00183
F36 0.00064 0.00101 -0.00071
Na1 -0.00016 -0.00293 -0.00202
Na2 0.00058 0.00158 0.00052
Na3 0.00110 -0.00027 -0.00075
Na4 0.00049 -0.00172 0.00020
Si1 0.00203 0.00119 -0.00464
Mn1 0.00290 0.00027 0.00083
Se1 -0.00540 -0.00802 0.00298
Pt1 0.13409 0.10415 0.03601
Pt2 0.00043 0.00118 0.00076
Pb1 0.00030 0.00033 -0.00635
Pb2 0.00039 -0.00130 -0.00140
Pb3 0.00022 -0.00648 -0.00247
Pb4 -0.00068 0.01498 0.00571

F19 moved by -0.00525 -0.01405 0.00001
C1 0.00048 0.00090 0.00060
F1 0.00045 0.00334 0.00395
F2 0.00039 -0.00005 0.00057
F3 0.00240 -0.00159 -0.00156
F4 -0.00169 -0.00215 -0.00054
F5 0.00142 -0.00030 0.00020
F6 0.00125 0.00038 -0.00401
F7 -0.00213 0.00005 -0.00001
F8 0.00056 0.00092 -0.00080
F9 0.00186 0.00048 -0.00006
F10 0.00015 0.00001 0.00048
F11 -0.00223 0.00215 0.00080
F12 0.00040 -0.00135 -0.00045
F13 -0.00022 -0.00019 -0.00069
F14 -0.00532 -0.00234 -0.00162
F15 0.00100 0.00119 0.00014
F16 -0.00002 0.00155 0.00006
F17 0.00159 -0.00103 -0.00043
F18 -0.03284 0.00318 -0.01103
F19 0.15817 0.10178 0.04557
F20 -0.00246 -0.00032 -0.00066
F21 -0.00188 0.00268 -0.00076
F22 -0.00072 -0.00297 0.00132
F23 -0.00095 -0.00123 0.00093
F24 0.00059 0.00141 0.00276
F25 0.00235 0.00141 -0.00182
F26 0.00417 0.00812 -0.00295
F27 -0.00062 -0.00032 -0.00031
F28 -0.00122 -0.00477 -0.00093
F29 -0.00022 0.00188 -0.00191
F30 0.00108 0.00204 -0.00201
F31 0.00086 0.00050 -0.00215
F32 -0.00067 -0.00266 0.00145
F33 -0.00024 0.00122 -0.00251
F34 0.00115 -0.00080 0.00089
F35 0.00000 0.00198 0.00114
F36 0.00089 -0.00187 0.00161
Na1 -0.00051 0.00035 0.00414
Na2 0.00095 0.00093 -0.00246
Na3 0.00067 -0.00146 0.00120
Na4 0.00039 -0.00055 0.00110
Si1 0.00229 0.00659 0.00003
Mn1 0.00001 -0.00502 0.00371
Se1 -0.00235 0.00106 0.00021
Pt1 -0.12779 -0.09776 -0.03192
Pt2 0.00022 -0.00118 0.00223
Pb1 -0.00662 -0.00322 0.00319
Pb2 -0.00083 0.00087 0.00476
Pb3 0.00195 0.00028 -0.00218
Pb4 0.00381 -0.01406 -0.00928

F19 moved by 0.00423 0.00017 0.01439
C1 -0.00134 -0.00621 0.00562
F1 -0.00515 -0.00585 -0.00350
F2 0.00034 0.00159 0.00226
F3 0.00078 -0.00126 -0.00054
F4 0.00216 0.00292 0.00346
F5 0.00119 0.00079 -0.00092
F6 -0.00036 -0.00208 0.00238
F7 -0.00176 0.00098 -0.00064
F8 -0.00161 -0.00049 0.00084
F9 0.00360 -0.00022 0.00137
F10 0.00153 0.00114 -0.00024
F11 -0.00199 -0.00147 0.00447
F12 -0.00011 0.00011 -0.00047
F13 -0.00092 0.00169 -0.00081
F14 0.00508 0.00597 0.00148
F15 -0.00526 0.00460 -0.00127
F16 -0.00092 0.00161 0.00391
F17 0.00172 -0.00027 0.00072
F18 0.01973 0.00768 -0.01007
F19 -0.11725 -0.05362 -0.07360
F20 -0.00277 0.00141 0.00082
F21 -0.00208 0.00232 0.00006
F22 -0.00085 -0.00138 0.00168
F23 -0.00404 0.00114 -0.00345
F24 0.00082 0.00091 0.00067
F25 0.00573 -0.00182 -0.00005
F26 0.00535 0.00410 -0.00051
F27 -0.00050 -0.00025 0.00115
F28 -0.00125 -0.00501 -0.00086
F29 -0.00029 -0.00072 -0.00017
F30 0.00228 0.00458 -0.00478
F31 -0.00117 -0.00137 -0.00039
F32 -0.00012 0.00035 0.00079
F33 -0.00046 0.00084 0.00044
F34 0.00225 0.00108 0.00086
F35 0.00069 0.00079 0.00197
F36 0.00072 0.00014 -0.00062
Na1 -0.00026 -0.00253 -0.00176
Na2 0.00124 0.00168 0.00005
Na3 0.00064 -0.00049 -0.00184
Na4 0.00057 -0.00158 -0.00020
Si1 0.00183 0.00149 -0.00614
Mn1 0.00415 -0.00044 -0.00172
Se1 -0.00323 -0.00466 0.00206
Pt1 0.09636 0.04113 0.07959
Pt2 -0.00271 0.00251 -0.00268
Pb1 -0.00038 -0.00344 -0.00330
Pb2 0.00016 -0.00183 -0.00278
Pb3 0.00100 -0.00501 -0.00110
Pb4 -0.00311 0.00850 0.00770

F19 moved by -0.00423 -0.00017 -0.01439
C1 0.00013 -0.00225 -0.00058
F1 0.00597 0.00398 0.00637
F2 0.00037 0.00006 0.00036
F3 0.00039 -0.00083 -0.00128
F4 -0.00283 -0.00312 -0.00142
F5 0.00180 0.00013 0.00072
F6 0.00181 0.00055 -0.00486
F7 -0.00256 0.00073 0.00035
F8 0.00117 0.00069 -0.00158
F9 0.00080 0.00079 -0.00067
F10 0.00256 0.00167 -0.00031
F11 -0.00262 0.00342 -0.00623
F12 0.00039 -0.00058 0.00003
F13 -0.00050 0.00054 -0.00123
F14 -0.00385 -0.00035 0.00075
F15 0.00276 0.00044 0.00056
F16 0.00121 -0.00071 -0.00012
F17 0.00140 -0.00095 -0.00056
F18 -0.02420 -0.01067 0.00699
F19 0.11526 0.05227 0.07731
F20 -0.00239 -0.00029 -0.00100
F21 -0.00176 0.00260 -0.00112
F22 -0.00077 -0.00272 0.00108
F23 0.00480 -0.00205 0.00534
F24 0.00029 0.00118 0.00162
F25 -0.00316 0.00247 -0.00327
F26 -0.00602 -0.00019 -0.00383
F27 -0.00070 -0.00001 -0.00086
F28 -0.00124 -0.00441 -0.00103
F29 0.00005 0.00141 -0.00212
F30 0.00120 0.00247 -0.00209
F31 0.00094 0.00026 -0.00312
F32 -0.00031 -0.00117 0.00185
F33 -0.00024 0.00129 -0.00324
F34 0.00181 0.00026 0.00084
F35 -0.00012 0.00162 0.00100
F36 0.00081 -0.00099 0.00152
Na1 -0.00041 -0.00004 0.00391
Na2 0.00028 0.00081 -0.00201
Na3 0.00112 -0.00124 0.00231
Na4 0.00031 -0.00069 0.00151
Si1 0.00251 0.00632 0.00157
Mn1 -0.00124 -0.00431 0.00630
Se1 -0.00457 -0.00233 0.00116
Pt1 -0.09538 -0.03658 -0.07788
Pt2 0.00343 -0.00258 0.00575
Pb1 -0.00590 0.00054 0.00000
Pb2 -0.00059 0.00138 0.00617
Pb3 0.00114 -0.00120 -0.00360
Pb4 0.00667 -0.00755 -0.01141

F20 moved by 0.01500 -0.00002 0.00001
C1 0.00089 -0.00421 0.00138
F1 0.00020 -0.00122 0.00087
F2 0.04110 0.02090 0.02195
F3 0.00118 -0.00140 -0.00139
F4 0.00632 -0.02046 -0.02131
F5 0.00121 0.00046 0.00000
F6 -0.00074 -0.00086 -0.00087
F7 -0.00275 0.00108 0.00006
F8 -0.00018 -0.00152 0.00007
F9 0.00232 -0.00248 0.00161
F10 0.00418 0.00243 -0.00112
F11 -0.00101 0.00070 -0.00051
F12 0.00033 -0.00058 -0.00215
F13 0.00466 0.00207 -0.00820
F14 0.00071 0.00157 -0.00027
F15 0.00111 0.00328 0.00197
F16 -0.00193 -0.00143 -0.00228
F17 0.00994 -0.00257 -0.00335
F18 -0.00251 -0.00145 -0.00130
F19 0.00174 0.00033 0.00165
F20 -0.29715 0.03550 0.02449
F21 -0.00051 0.00700 -0.00118
F22 0.02558 0.01267 -0.02737
F23 0.00054 -0.00009 0.00031
F24 0.00035 0.00137 0.00105
F25 0.00136 0.00019 -0.00155
F26 -0.00059 0.00167 -0.00193
F27 0.02357 -0.03001 0.01320
F28 0.00104 -0.00678 0.00040
F29 -0.00192 0.00204 -0.00060
F30 0.00139 0.00331 -0.00282
F31 -0.00037 -0.00038 -0.00106
F32 -0.00043 -0.00052 0.00144
F33 0.00010 0.00078 -0.00153
F34 0.00068 0.00048 -0.00087
F35 0.00022 -0.00050 0.00116
F36 -0.00003 0.00014 -0.00329
Na1 -0.00300 -0.00277 -0.00014
Na2 0.00189 -0.00126 -0.00037
Na3 0.00078 0.00231 0.00007
Na4 0.01824 0.00187 0.00550
Si1 0.16001 -0.01845 -0.01624
Mn1 0.00348 -0.00657 0.00152
Se1 -0.00428 -0.00892 0.01298
Pt1 -0.00212 0.00142 0.00124
Pt2 -0.00232 0.00412 0.00064
Pb1 0.00090 0.00048 -0.00131
Pb2 0.00837 0.00582 0.00745
Pb3 -0.00435 -0.00103 0.00255
Pb4 0.00184 0.00153 -0.00060

F20 moved by -0.01500 0.00002 -0.00001
C1 -0.00209 -0.00424 0.00370
F1 0.00067 -0.00053 0.00202
F2 -0.04176 -0.01990 -0.02007
F3 -0.00010 -0.00066 -0.00036
F4 -0.00677 0.02043 0.02350
F5 0.00178 0.00046 -0.00020
F6 0.00218 -0.00070 -0.00157
F7 -0.00156 0.00062 -0.00036
F8 -0.00025 0.00177 -0.00082
F9 0.00206 0.00305 -0.00090
F10 -0.00011 0.00038 0.00057
F11 -0.00363 0.00116 -0.00106
F12 -0.00006 0.00012 0.00169
F13 -0.00593 0.00019 0.00594
F14 0.00064 0.00417 0.00252
F15 -0.00369 0.00181 -0.00267
F16 0.00230 0.00233 0.00617
F17 -0.00679 0.00138 0.00354
F18 -0.00233 -0.00169 -0.00147
F19 0.00129 0.00076 0.00217
F20 0.31229 -0.03950 -0.02897
F21 -0.00332 -0.00202 0.00013
F22 -0.02764 -0.01714 0.03085
F23 0.00028 -0.00083 0.00157
F24 0.00077 0.00073 0.00125
F25 0.00132 0.00038 -0.00174
F26 -0.00036 0.00219 -0.00250
F27 -0.02508 0.03042 -0.01321
F28 -0.00351 -0.00269 -0.00226
F29 0.00169 -0.00136 -0.00168
F30 0.00209 0.00375 -0.00407
F31 0.00012 -0.00073 -0.00243
F32 -0.00001 -0.00031 0.00119
F33 -0.00081 0.00134 -0.00127
F34 0.00332 0.00083 0.00265
F35 0.00034 0.00288 0.00181
F36 0.00155 -0.00100 0.00416
Na1 0.00234 0.00023 0.00230
Na2 -0.00037 0.00376 -0.00156
Na3 0.00098 -0.00403 0.00038
Na4 -0.01517 -0.00370 -0.00352
Si1 -0.17649 0.03107 0.01548
Mn1 -0.00056 0.00178 0.00303
Se1 -0.00336 0.00189 -0.00964
Pt1 -0.00138 0.00069 -0.00048
Pt2 0.00303 -0.00408 0.00238
Pb1 -0.00717 -0.00324 -0.00178
Pb2 -0.00876 -0.00631 -0.00417
Pb3 0.00646 -0.00522 -0.00724
Pb4 0.00158 -0.00060 -0.00302

F20 moved by 0.00525 0.01405 -0.00001
C1 -0.00035 -0.00275 0.00143
F1 0.00051 0.00038 0.00284
F2 0.03220 0.00615 0.01536
F3 -0.00214 0.00034 0.00219
F4 -0.01923 0.00997 0.02183
F5 0.00159 0.00025 0.00025
F6 0.00222 0.00109 -0.00158
F7 -0.00222 0.00062 0.00000
F8 0.00166 0.00412 -0.00174
F9 0.00015 0.00290 -0.00108
F10 0.00268 0.00182 -0.00075
F11 -0.00313 0.00225 -0.00124
F12 0.00028 -0.00080 -0.00085
F13 0.00107 -0.00028 -0.00264
F14 -0.00024 0.00365 0.00237
F15 0.00021 0.00290 0.00114
F16 0.00377 0.00373 0.00826
F17 0.00226 -0.00413 -0.00009
F18 -0.00228 -0.00122 -0.00109
F19 0.00176 0.00129 0.00258
F20 -0.07397 -0.08047 -0.00427
F21 -0.00044 0.00734 -0.00146
F22 0.02498 0.00204 -0.02283
F23 0.00045 -0.00023 0.00054
F24 0.00078 0.00182 0.00063
F25 0.00135 0.00042 -0.00190
F26 -0.00058 0.00276 -0.00283
F27 -0.02412 0.00938 -0.00921
F28 -0.00072 -0.00559 -0.00075
F29 0.00038 0.00379 -0.00194
F30 0.00152 0.00304 -0.00275
F31 0.00020 0.00030 -0.00177
F32 -0.00034 -0.00106 0.00142
F33 -0.00083 0.00140 -0.00218
F34 0.00067 -0.00227 0.00072
F35 0.00007 0.00210 0.00157
F36 0.00044 0.00012 -0.00095
Na1 -0.00162 -0.00174 0.00041
Na2 0.00076 -0.00058 -0.00013
Na3 0.00150 -0.00335 0.00071
Na4 0.00956 0.00231 0.00342
Si1 0.04542 0.04592 -0.00578
Mn1 -0.00136 -0.01089 0.00416
Se1 -0.00412 -0.00249 0.00672
Pt1 -0.00171 -0.00161 -0.00129
Pt2 0.00233 -0.00074 0.00273
Pb1 -0.00435 -0.00681 -0.00518
Pb2 0.00086 0.00608 0.00069
Pb3 0.00081 -0.00030 -0.00279
Pb4 0.00127 -0.00294 -0.00299

F20 moved by -0.00525 -0.01405 0.00001
C1 -0.00084 -0.00571 0.00365
F1 0.00036 -0.00216 0.00001
F2 -0.03216 -0.00441 -0.01305
F3 0.00330 -0.00244 -0.00403
F4 0.01844 -0.01036 -0.01972
F5 0.00138 0.00068 -0.00046
F6 -0.00080 -0.00263 -0.00085
F7 -0.00210 0.00108 -0.00030
F8 -0.00212 -0.00397 0.00102
F9 0.00430 -0.00241 0.00184
F10 0.00140 0.00098 0.00021
F11 -0.00149 -0.00038 -0.00033
F12 0.00000 0.00033 0.00040
F13 -0.00248 0.00250 0.00060
F14 0.00159 0.00207 -0.00015
F15 -0.00277 0.00218 -0.00186
F16 -0.00352 -0.00289 -0.00453
F17 0.00094 0.00291 0.00023
F18 -0.00256 -0.00192 -0.00168
F19 0.00126 -0.00021 0.00123
F20 0.06916 0.08216 0.00422
F21 -0.00335 -0.00237 0.00040
F22 -0.02700 -0.00605 0.02606
F23 0.00036 -0.00067 0.00133
F24 0.00033 0.00027 0.00167
F25 0.00133 0.00015 -0.00140
F26 -0.00038 0.00108 -0.00160
F27 0.02283 -0.00987 0.00947
F28 -0.00177 -0.00384 -0.00114
F29 -0.00064 -0.00309 -0.00033
F30 0.00195 0.00401 -0.00413
F31 -0.00045 -0.00142 -0.00170
F32 -0.00010 0.00023 0.00121
F33 0.00014 0.00073 -0.00061
F34 0.00337 0.00361 0.00102
F35 0.00050 0.00029 0.00140
F36 0.00109 -0.00099 0.00183
Na1 0.00094 -0.00084 0.00172
Na2 0.00077 0.00305 -0.00180
Na3 0.00026 0.00166 -0.00027
Na4 -0.00822 -0.00464 -0.00199
Si1 -0.04087 -0.03775 0.00113
Mn1 0.00432 0.00610 0.00036
Se1 -0.00365 -0.00447 -0.00348
Pt1 -0.00180 0.00376 0.00210
Pt2 -0.00167 0.00070 0.00030
Pb1 -0.00189 0.00407 0.00207
Pb2 -0.00116 -0.00706 0.00231
Pb3 0.00129 -0.00592 -0.00183
Pb4 0.00217 0.00392 -0.00059

F20 moved by 0.00423 0.00017 0.01439
C1 -0.00153 -0.00407 -0.00256
F1 0.00055 0.00000 0.00287
F2 0.03283 0.01433 0.00753
F3 -0.00105 0.00000 0.00123
F4 -0.02141 0.02184 0.01622
F5 0.00253 0.00058 0.00156
F6 0.00127 -0.00028 -0.00242
F7 -0.00223 0.00090 0.00064
F8 0.00119 0.00256 -0.00150
F9 0.00292 -0.00286 -0.00022
F10 0.00095 0.00082 0.00054
F11 -0.00194 0.00108 -0.00081
F12 -0.00054 -0.00002 0.00095
F13 -0.00132 0.00120 -0.00163
F14 0.00029 0.00409 0.00280
F15 -0.00015 0.00357 0.00070
F16 0.00189 0.00205 0.00525
F17 0.00220 -0.00067 -0.00388
F18 -0.00226 -0.00128 -0.00097
F19 0.00168 0.00105 0.00271
F20 -0.06238 -0.00408 -0.08545
F21 -0.00156 0.00401 -0.00162
F22 -0.02281 -0.01124 0.00874
F23 0.00038 -0.00118 0.00203
F24 0.00047 0.00094 0.00087
F25 0.00135 -0.00005 -0.00121
F26 -0.00051 0.00136 -0.00148
F27 0.02215 -0.02377 0.00199
F28 -0.00036 -0.00635 -0.00059
F29 0.00049 0.00198 -0.00213
F30 0.00141 0.00294 -0.00154
F31 -0.00005 -0.00053 -0.00300
F32 -0.00007 -0.00033 0.00204
F33 -0.00064 0.00119 -0.00282
F34 -0.00080 0.00039 0.00699
F35 0.00006 0.00062 0.00095
F36 0.00102 -0.00081 0.00262
Na1 -0.00149 -0.00244 0.00071
Na2 0.00099 0.00283 -0.00134
Na3 0.00109 0.00056 0.00105
Na4 0.01089 0.00085 0.00604
Si1 0.03507 0.00085 0.04290
Mn1 -0.00005 -0.00482 0.00523
Se1 0.00128 -0.00024 -0.00129
Pt1 -0.00188 0.00050 -0.00283
Pt2 -0.00093 0.00271 0.00241
Pb1 -0.00485 -0.00640 -0.00378
Pb2 0.00167 0.00021 0.00554
Pb3 0.00248 -0.00377 -0.00575
Pb4 0.00174 -0.00076 -0.00432

F20 moved by -0.00423 -0.00017 -0.01439
C1 0.00034 -0.00438 0.00761
F1 0.00032 -0.00177 0.00000
F2 -0.03281 -0.01296 -0.00488
F3 0.00218 -0.00208 -0.00302
F4 0.02046 -0.02175 -0.01419
F5 0.00046 0.00035 -0.00177
F6 0.00016 -0.00128 -0.00001
F7 -0.00209 0.00081 -0.00093
F8 -0.00164 -0.00240 0.00077
F9 0.00150 0.00338 0.00094
F10 0.00314 0.00199 -0.00108
F11 -0.00268 0.00078 -0.00075
F12 0.00084 -0.00044 -0.00139
F13 -0.00009 0.00102 -0.00041
F14 0.00105 0.00164 -0.00056
F15 -0.00239 0.00152 -0.00140
F16 -0.00158 -0.00118 -0.00144
F17 0.00100 -0.00055 0.00402
F18 -0.00258 -0.00186 -0.00180
F19 0.00134 0.00004 0.00110
F20 0.05726 0.00521 0.08547
F21 -0.00228 0.00091 0.00057
F22 0.02110 0.00711 -0.00619
F23 0.00043 0.00027 -0.00016
F24 0.00065 0.00115 0.00144
F25 0.00133 0.00062 -0.00209
F26 -0.00045 0.00249 -0.00295
F27 -0.02360 0.02388 -0.00156
F28 -0.00210 -0.00309 -0.00129
F29 -0.00074 -0.00131 -0.00014
F30 0.00206 0.00411 -0.00533
F31 -0.00020 -0.00059 -0.00049
F32 -0.00037 -0.00049 0.00060
F33 -0.00005 0.00093 0.00003
F34 0.00492 0.00093 -0.00555
F35 0.00050 0.00176 0.00201
F36 0.00052 -0.00005 -0.00174
Na1 0.00081 -0.00013 0.00143
Na2 0.00055 -0.00036 -0.00059
Na3 0.00067 -0.00225 -0.00061
Na4 -0.00949 -0.00303 -0.00475
Si1 -0.03014 0.00680 -0.04723
Mn1 0.00300 0.00008 -0.00070
Se1 -0.00910 -0.00677 0.00448
Pt1 -0.00162 0.00164 0.00362
Pt2 0.00159 -0.00269 0.00062
Pb1 -0.00141 0.00363 0.00069
Pb2 -0.00202 -0.00083 -0.00225
Pb3 -0.00039 -0.00244 0.00112
Pb4 0.00170 0.00171 0.00072

F21 moved by 0.01500 -0.00002 0.00001
C1 -0.00070 -0.00417 0.00272
F1 0.00036 -0.00094 0.00138
F2 0.00084 -0.00022 0.00092
F3 0.00054 -0.00101 -0.00084
F4 0.00093 0.00037 0.00138
F5 0.00148 0.00046 -0.00014
F6 0.01422 -0.01849 -0.00492
F7 -0.00213 0.00082 -0.00015
F8 -0.00156 0.01628 -0.00302
F9 0.00226 0.00032 0.00038
F10 -0.00053 -0.00039 -0.00270
F11 -0.00205 0.00071 -0.00105
F12 -0.00038 -0.00007 0.00018
F13 -0.00212 0.00038 -0.00278
F14 0.00114 0.00335 0.00122
F15 -0.00254 0.00268 0.00022
F16 -0.00008 0.00038 0.00195
F17 0.00669 -0.00446 0.00245
F18 -0.00237 -0.00161 -0.00124
F19 0.00153 0.00050 0.00173
F20 -0.00118 0.00158 -0.00013
F21 -0.06657 0.06956 -0.00432
F22 0.00003 -0.00281 0.00157
F23 0.00041 -0.00056 0.00099
F24 0.00075 -0.00628 0.00730
F25 0.00136 0.00020 -0.00159
F26 -0.00018 0.00200 -0.00220
F27 0.00108 -0.00045 0.00016
F28 -0.00133 -0.00491 -0.00087
F29 -0.00543 -0.00387 -0.00055
F30 0.00178 0.00352 -0.00352
F31 -0.00358 0.00193 -0.00147
F32 -0.00022 -0.00038 0.00126
F33 0.00002 0.00084 -0.00155
F34 0.00269 0.00135 0.00062
F35 0.00093 0.00156 0.00159
F36 0.00088 -0.00074 0.00153
Na1 -0.00076 -0.00048 0.00087
Na2 0.00089 0.00144 -0.00070
Na3 -0.00241 -0.00213 0.00035
Na4 0.00136 0.00266 -0.00153
Si1 -0.00395 0.00562 -0.00192
Mn1 0.05784 -0.05851 0.00404
Se1 0.00196 -0.00174 0.00470
Pt1 -0.00196 0.00111 0.00039
Pt2 -0.00038 0.00009 0.00178
Pb1 -0.00370 -0.00167 0.00134
Pb2 0.00113 -0.00097 0.00136
Pb3 0.00061 -0.00298 -0.00453
Pb4 0.00242 0.00020 -0.00268

F21 moved by -0.01500 0.00002 -0.00001
C1 -0.00051 -0.00428 0.00234
F1 0.00051 -0.00082 0.00149
F2 -0.00013 0.00185 0.00170
F3 0.00058 -0.00107 -0.00094
F4 -0.00154 -0.00053 0.00071
F5 0.00151 0.00047 -0.00006
F6 -0.01344 0.01760 0.00272
F7 -0.00218 0.00088 -0.00014
F8 0.00116 -0.01583 0.00218
F9 0.00215 0.00025 0.00033
F10 0.00459 0.00319 0.00215
F11 -0.00257 0.00116 -0.00051
F12 0.00067 -0.00039 -0.00061
F13 0.00068 0.00184 0.00074
F14 0.00020 0.00239 0.00103
F15 -0.00005 0.00241 -0.00096
F16 0.00039 0.00049 0.00187
F17 -0.00346 0.00313 -0.00221
F18 -0.00247 -0.00152 -0.00152
F19 0.00149 0.00059 0.00208
F20 -0.00398 -0.00047 -0.00003
F21 0.06229 -0.06562 0.00340
F22 -0.00165 -0.00130 0.00119
F23 0.00041 -0.00035 0.00089
F24 0.00044 0.00844 -0.00511
F25 0.00133 0.00037 -0.00170
F26 -0.00077 0.00186 -0.00224
F27 -0.00226 0.00018 0.00014
F28 -0.00116 -0.00450 -0.00102
F29 0.00521 0.00460 -0.00172
F30 0.00170 0.00353 -0.00335
F31 0.00333 -0.00316 -0.00203
F32 -0.00022 -0.00045 0.00137
F33 -0.00071 0.00130 -0.00124
F34 0.00139 0.00000 0.00109
F35 -0.00037 0.00086 0.00139
F36 0.00065 -0.00014 -0.00062
Na1 0.00009 -0.00208 0.00127
Na2 0.00064 0.00106 -0.00123
Na3 0.00414 0.00038 0.00011
Na4 -0.00039 -0.00474 0.00272
Si1 0.00825 0.00221 -0.00271
Mn1 -0.05410 0.05377 0.00050
Se1 -0.00972 -0.00528 -0.00155
Pt1 -0.00155 0.00100 0.00039
Pt2 0.00106 -0.00013 0.00125
Pb1 -0.00262 -0.00110 -0.00445
Pb2 -0.00153 0.00052 0.00196
Pb3 0.00154 -0.00325 -0.00016
Pb4 0.00102 0.00074 -0.00093

F21 moved by 0.00525 0.01405 -0.00001
C1 -0.00066 -0.00476 0.00234
F1 0.00011 -0.00123 0.00173
F2 0.00075 0.00507 0.00297
F3 0.00096 -0.00057 -0.00146
F4 -0.00110 -0.00152 -0.00031
F5 0.00146 0.00053 -0.00006
F6 -0.00370 -0.00891 0.00147
F7 -0.00211 0.00103 -0.00012
F8 0.00794 0.01826 -0.00569
F9 0.00282 0.00119 0.00052
F10 -0.00005 -0.00111 0.00147
F11 -0.00297 0.00032 0.00006
F12 -0.00078 0.00161 0.00278
F13 0.00025 0.00748 0.00381
F14 -0.00019 0.00071 0.00084
F15 -0.00132 0.00116 -0.00436
F16 0.00053 0.00104 0.00081
F17 -0.00413 0.00162 -0.00147
F18 -0.00263 -0.00135 -0.00182
F19 0.00164 0.00025 0.00167
F20 0.00211 0.00419 0.00014
F21 0.04121 -0.27607 0.02324
F22 -0.00095 0.00052 0.00065
F23 0.00029 0.00050 0.00083
F24 -0.00387 0.00013 -0.00749
F25 0.00138 0.00068 -0.00154
F26 -0.00073 0.00171 -0.00289
F27 -0.00056 -0.00086 0.00053
F28 -0.00119 -0.00159 -0.00144
F29 -0.00493 0.02074 -0.00466
F30 0.00172 0.00368 -0.00341
F31 -0.00268 0.00707 0.00801
F32 -0.00009 -0.00036 0.00142
F33 -0.00108 0.00181 -0.00068
F34 0.00692 0.00781 -0.00035
F35 0.00067 0.00199 0.00234
F36 0.00281 -0.00367 0.00718
Na1 0.00220 -0.00501 0.00262
Na2 0.00070 -0.00079 -0.00301
Na3 0.00037 0.00132 0.00056
Na4 0.00272 0.01919 -0.00999
Si1 0.00155 0.00001 -0.00290
Mn1 -0.02917 0.21102 -0.00439
Se1 -0.01013 -0.00419 -0.01369
Pt1 -0.00121 0.00029 0.00132
Pt2 0.00005 -0.00347 -0.00031
Pb1 -0.00277 0.00526 -0.00274
Pb2 -0.00632 -0.01284 0.00537
Pb3 0.00313 -0.00295 -0.00131
Pb4 0.00107 0.00312 0.00141

F21 moved by -0.00525 -0.01405 0.00001
C1 -0.00055 -0.00371 0.00274
F1 0.00076 -0.00055 0.00114
F2 -0.00005 -0.00336 -0.00032
F3 0.00017 -0.00152 -0.00034
F4 0.00046 0.00137 0.00238
F5 0.00152 0.00040 -0.00014
F6 0.00524 0.00695 -0.00385
F7 -0.00220 0.00067 -0.00018
F8 -0.00795 -0.01737 0.00468
F9 0.00162 -0.00063 0.00020
F10 0.00420 0.00398 -0.00194
F11 -0.00166 0.00153 -0.00161
F12 0.00109 -0.00209 -0.00326
F13 -0.00165 -0.00542 -0.00598
F14 0.00153 0.00502 0.00140
F15 -0.00125 0.00395 0.00356
F16 -0.00022 -0.00019 0.00297
F17 0.00721 -0.00277 0.00162
F18 -0.00221 -0.00180 -0.00095
F19 0.00138 0.00082 0.00214
F20 -0.00734 -0.00308 -0.00028
F21 -0.03988 0.26695 -0.02480
F22 -0.00069 -0.00457 0.00210
F23 0.00053 -0.00141 0.00105
F24 0.00495 0.00169 0.00965
F25 0.00130 -0.00011 -0.00174
F26 -0.00023 0.00214 -0.00153
F27 -0.00067 0.00064 -0.00023
F28 -0.00130 -0.00784 -0.00044
F29 0.00445 -0.01927 0.00229
F30 0.00176 0.00337 -0.00346
F31 0.00241 -0.00808 -0.01111
F32 -0.00034 -0.00046 0.00121
F33 0.00038 0.00032 -0.00210
F34 -0.00285 -0.00643 0.00205
F35 -0.00011 0.00039 0.00062
F36 -0.00129 0.00282 -0.00633
Na1 -0.00284 0.00242 -0.00046
Na2 0.00083 0.00327 0.00105
Na3 0.00143 -0.00299 -0.00012
Na4 -0.00194 -0.02358 0.01258
Si1 0.00291 0.00764 -0.00173
Mn1 0.02690 -0.20033 0.00827
Se1 0.00221 -0.00297 0.01695
Pt1 -0.00229 0.00186 -0.00052
Pt2 0.00061 0.00347 0.00332
Pb1 -0.00356 -0.00797 -0.00032
Pb2 0.00582 0.01230 -0.00197
Pb3 -0.00095 -0.00331 -0.00330
Pb4 0.00235 -0.00212 -0.00499

F21 moved by 0.00423 0.00017 0.01439
C1 -0.00035 -0.00408 0.00062
F1 0.00058 -0.00050 0.00225
F2 0.00050 0.00000 0.00035
F3 0.00043 -0.00070 -0.00061
F4 -0.00007 -0.00011 0.00098
F5 0.00167 0.00046 0.00043
F6 0.00022 -0.00018 -0.00523
F7 -0.00233 0.00084 0.00027
F8 -0.00146 -0.00089 -0.00299
F9 0.00213 0.00048 -0.00009
F10 0.00100 0.00206 0.00349
F11 -0.00259 0.00138 -0.00091
F12 -0.00071 0.00163 0.00223
F13 -0.00193 0.00344 -0.00306
F14 0.00011 0.00328 0.00229
F15 -0.00031 0.00097 0.00564
F16 -0.00006 0.00031 0.00192
F17 0.00581 -0.00355 0.00077
F18 -0.00214 -0.00162 -0.00114
F19 0.00142 0.00081 0.00248
F20 -0.00276 0.00018 -0.00100
F21 -0.02299 0.04431 -0.06114
F22 -0.00035 -0.00274 0.00139
F23 0.00041 -0.00060 0.00148
F24 0.00766 -0.01759 0.01017
F25 0.00121 0.00001 -0.00097
F26 -0.00024 0.00164 -0.00189
F27 -0.00005 0.00008 -0.00088
F28 -0.00120 -0.00519 -0.00077
F29 -0.00130 -0.00180 -0.00660
F30 0.00155 0.00335 -0.00279
F31 -0.00383 0.01694 0.00187
F32 -0.00027 -0.00049 0.00172
F33 -0.00033 0.00118 -0.00177
F34 0.00589 0.00515 0.00068
F35 0.00049 0.00159 0.00146
F36 0.00219 -0.00212 0.00571
Na1 -0.00031 -0.00126 0.00136
Na2 0.00084 0.00083 -0.00125
Na3 0.00023 -0.00114 0.00131
Na4 -0.00090 -0.01289 0.00811
Si1 -0.00043 0.00534 0.00045
Mn1 0.01853 -0.02617 0.04560
Se1 -0.00582 -0.00814 0.00077
Pt1 -0.00197 0.00089 -0.00113
Pt2 0.00058 -0.00034 0.00168
Pb1 0.00028 -0.00323 -0.00451
Pb2 0.00000 -0.00093 0.00342
Pb3 -0.00149 -0.00230 -0.00701
Pb4 0.00250 0.00149 -0.00519

F21 moved by -0.00423 -0.00017 -0.01439
C1 -0.00084 -0.00436 0.00445
F1 0.00029 -0.00126 0.00063
F2 0.00022 0.00164 0.00228
F3 0.00068 -0.00138 -0.00116
F4 -0.00055 -0.00004 0.00109
F5 0.00131 0.00047 -0.00063
F6 0.00136 -0.00147 0.00276
F7 -0.00198 0.00086 -0.00057
F8 0.00096 0.00097 0.00229
F9 0.00229 0.00008 0.00080
F10 0.00314 0.00072 -0.00417
F11 -0.00204 0.00049 -0.00066
F12 0.00103 -0.00215 -0.00272
F13 0.00053 -0.00125 0.00108
F14 0.00124 0.00247 -0.00004
F15 -0.00226 0.00406 -0.00622
F16 0.00039 0.00056 0.00192
F17 -0.00261 0.00228 -0.00062
F18 -0.00269 -0.00152 -0.00162
F19 0.00160 0.00028 0.00134
F20 -0.00240 0.00095 0.00083
F21 0.01903 -0.03810 0.06032
F22 -0.00127 -0.00136 0.00136
F23 0.00040 -0.00032 0.00040
F24 -0.00687 0.02037 -0.00831
F25 0.00147 0.00056 -0.00234
F26 -0.00072 0.00222 -0.00254
F27 -0.00114 -0.00034 0.00118
F28 -0.00129 -0.00425 -0.00112
F29 0.00106 0.00237 0.00438
F30 0.00193 0.00370 -0.00408
F31 0.00354 -0.01761 -0.00516
F32 -0.00017 -0.00033 0.00091
F33 -0.00035 0.00095 -0.00104
F34 -0.00193 -0.00393 0.00104
F35 0.00007 0.00082 0.00150
F36 -0.00070 0.00130 -0.00491
Na1 -0.00038 -0.00129 0.00075
Na2 0.00070 0.00167 -0.00067
Na3 0.00154 -0.00059 -0.00087
Na4 0.00170 0.01024 -0.00682
Si1 0.00474 0.00246 -0.00504
Mn1 -0.01514 0.01997 -0.04077
Se1 -0.00199 0.00108 0.00221
Pt1 -0.00153 0.00124 0.00190
Pt2 0.00009 0.00033 0.00139
Pb1 -0.00656 0.00041 0.00144
Pb2 -0.00038 0.00056 -0.00014
Pb3 0.00359 -0.00391 0.00236
Pb4 0.00093 -0.00057 0.00158

F22 moved by 0.01500 -0.00002 0.00001
C1 -0.00273 -0.00458 0.00091
F1 0.00058 -0.00101 0.00144
F2 -0.00783 0.00083 0.01259
F3 0.00096 -0.00122 -0.00129
F4 -0.00557 0.01898 0.00232
F5 0.00272 0.00080 0.00119
F6 0.00095 -0.00055 -0.00123
F7 -0.00143 0.00080 -0.00020
F8 -0.00038 -0.00049 -0.00026
F9 0.00843 -0.00377 0.00024
F10 0.00238 0.00149 -0.00048
F11 -0.00046 0.00125 -0.00048
F12 0.00015 -0.00023 -0.00114
F13 0.00011 0.00140 -0.00140
F14 -0.00160 0.00091 0.00111
F15 0.00232 0.00178 0.00051
F16 -0.00053 -0.00030 0.00070
F17 0.02673 -0.03718 0.01635
F18 -0.00244 -0.00166 -0.00136
F19 0.00137 0.00049 0.00191
F20 0.02432 0.01857 -0.03144
F21 -0.00108 0.00200 -0.00029
F22 -0.08953 0.00340 0.00040
F23 0.00007 0.00000 0.00061
F24 0.00057 0.00100 0.00108
F25 0.00155 0.00014 -0.00157
F26 -0.00046 0.00202 -0.00234
F27 -0.00407 0.00039 0.00003
F28 0.00191 -0.00326 -0.00108
F29 -0.00065 0.00028 -0.00104
F30 0.00189 0.00339 -0.00287
F31 -0.00015 -0.00089 -0.00180
F32 0.00014 0.00001 0.00151
F33 0.00013 0.00125 -0.00149
F34 0.00256 0.00128 0.00007
F35 0.00038 0.00173 0.00167
F36 0.00058 -0.00079 -0.00236
Na1 -0.00063 -0.00177 0.00030
Na2 0.00247 -0.00099 -0.00016
Na3 0.00112 -0.00073 0.00018
Na4 -0.00480 -0.00191 -0.00004
Si1 0.05022 0.00188 -0.00319
Mn1 0.00132 -0.00174 0.00231
Se1 -0.00500 -0.00496 0.00451
Pt1 -0.00167 0.00097 0.00076
Pt2 -0.00525 -0.00160 0.00023
Pb1 -0.00435 -0.00270 -0.00288
Pb2 0.00042 0.00282 0.00603
Pb3 0.00248 0.00092 0.00276
Pb4 0.00179 0.00160 -0.00135

F22 moved by -0.01500 0.00002 -0.00001
C1 0.00153 -0.00388 0.00412
F1 0.00028 -0.00076 0.00143
F2 0.00871 0.00082 -0.00956
F3 0.00016 -0.00086 -0.00049
F4 0.00469 -0.01945 -0.00028
F5 0.00028 0.00014 -0.00137
F6 0.00049 -0.00101 -0.00120
F7 -0.00289 0.00091 -0.00009
F8 -0.00007 0.00069 -0.00048
F9 -0.00388 0.00421 0.00046
F10 0.00169 0.00131 -0.00006
F11 -0.00415 0.00059 -0.00108
F12 0.00013 -0.00024 0.00071
F13 -0.00151 0.00081 -0.00062
F14 0.00297 0.00485 0.00113
F15 -0.00492 0.00330 -0.00125
F16 0.00085 0.00118 0.00312
F17 -0.02403 0.03696 -0.01670
F18 -0.00239 -0.00148 -0.00140
F19 0.00165 0.00059 0.00191
F20 -0.02891 -0.01693 0.03041
F21 -0.00276 0.00291 -0.00076
F22 0.08797 -0.00812 0.00269
F23 0.00075 -0.00093 0.00129
F24 0.00055 0.00109 0.00123
F25 0.00113 0.00043 -0.00172
F26 -0.00050 0.00183 -0.00208
F27 0.00287 -0.00069 0.00030
F28 -0.00446 -0.00618 -0.00080
F29 0.00039 0.00041 -0.00124
F30 0.00158 0.00365 -0.00398
F31 -0.00010 -0.00023 -0.00170
F32 -0.00058 -0.00083 0.00113
F33 -0.00082 0.00088 -0.00132
F34 0.00150 0.00005 0.00164
F35 0.00019 0.00065 0.00130
F36 0.00096 -0.00007 0.00329
Na1 -0.00006 -0.00082 0.00184
Na2 -0.00101 0.00364 -0.00182
Na3 0.00064 -0.00098 0.00026
Na4 0.00568 -0.00038 0.00135
Si1 -0.04597 0.00536 -0.00082
Mn1 0.00162 -0.00301 0.00223
Se1 -0.00280 -0.00200 -0.00134
Pt1 -0.00184 0.00116 0.00000
Pt2 0.00591 0.00162 0.00281
Pb1 -0.00191 -0.00003 -0.00018
Pb2 -0.00079 -0.00331 -0.00269
Pb3 -0.00040 -0.00716 -0.00737
Pb4 0.00164 -0.00065 -0.00227

F22 moved by 0.00525 0.01405 -0.00001
C1 -0.00042 -0.00308 0.00297
F1 0.00128 0.00056 0.00161
F2 -0.00206 -0.00832 0.00583
F3 0.00064 -0.00112 -0.00101
F4 0.01666 0.07080 0.00594
F5 0.00151 0.00029 -0.00007
F6 0.00205 0.00076 -0.00180
F7 -0.00219 0.00060 -0.00022
F8 -0.00022 0.00045 -0.00027
F9 -0.00223 0.00150 0.00131
F10 0.00221 0.00164 -0.00049
F11 -0.00176 0.00495 -0.00204
F12 0.00038 -0.00055 -0.00035
F13 -0.00045 0.00065 -0.00166
F14 -0.00040 0.00354 0.00253
F15 -0.00124 0.00288 0.00011
F16 0.00013 0.00063 0.00186
F17 -0.02214 0.01055 -0.00897
F18 -0.00253 -0.00137 -0.00147
F19 0.00166 0.00138 0.00250
F20 0.02090 0.00557 -0.02419
F21 -0.00232 0.00509 -0.00094
F22 -0.02725 -0.21932 0.11119
F23 0.00081 0.00172 -0.00275
F24 0.00064 0.00162 0.00128
F25 0.00136 0.00077 -0.00246
F26 -0.00063 0.00346 -0.00347
F27 -0.00147 0.00174 -0.00420
F28 0.00118 -0.00506 -0.00081
F29 -0.00089 0.00381 0.00073
F30 0.00172 0.00335 -0.00339
F31 0.00028 0.00133 -0.00118
F32 -0.00035 -0.00101 0.00123
F33 0.00004 0.00128 -0.00091
F34 0.00202 -0.00025 0.00059
F35 0.00020 0.00367 0.00180
F36 0.00070 0.00003 0.00055
Na1 -0.00057 -0.00052 0.00011
Na2 -0.00071 0.01673 -0.00698
Na3 0.00093 -0.00286 0.00081
Na4 -0.00067 0.00012 0.00000
Si1 0.02110 0.11651 -0.07034
Mn1 0.00118 -0.00890 0.00167
Se1 -0.00449 -0.00375 0.00338
Pt1 -0.00171 -0.00235 0.00283
Pt2 -0.00046 -0.00329 0.00189
Pb1 -0.00833 -0.01151 -0.00548
Pb2 0.00124 0.00352 -0.00039
Pb3 0.00272 0.00327 -0.00543
Pb4 0.00196 -0.00147 -0.00152

F22 moved by -0.00525 -0.01405 0.00001
C1 -0.00075 -0.00535 0.00211
F1 -0.00040 -0.00232 0.00128
F2 0.00288 0.01005 -0.00256
F3 0.00047 -0.00095 -0.00076
F4 -0.01663 -0.06798 -0.00372
F5 0.00146 0.00063 -0.00014
F6 -0.00059 -0.00231 -0.00065
F7 -0.00214 0.00110 -0.00008
F8 -0.00022 -0.00025 -0.00048
F9 0.00664 -0.00091 -0.00061
F10 0.00186 0.00115 -0.00005
F11 -0.00292 -0.00314 0.00048
F12 -0.00010 0.00009 -0.00010
F13 -0.00096 0.00157 -0.00037
F14 0.00170 0.00216 -0.00026
F15 -0.00126 0.00216 -0.00083
F16 0.00019 0.00025 0.00197
F17 0.02515 -0.01202 0.00907
F18 -0.00230 -0.00176 -0.00130
F19 0.00136 -0.00029 0.00133
F20 -0.02574 -0.00451 0.02361
F21 -0.00150 -0.00021 -0.00011
F22 0.02470 0.20769 -0.10145
F23 0.00000 -0.00265 0.00468
F24 0.00048 0.00046 0.00101
F25 0.00132 -0.00019 -0.00083
F26 -0.00032 0.00037 -0.00095
F27 0.00025 -0.00205 0.00449
F28 -0.00370 -0.00433 -0.00108
F29 0.00066 -0.00318 -0.00305
F30 0.00175 0.00370 -0.00349
F31 -0.00053 -0.00248 -0.00233
F32 -0.00009 0.00017 0.00140
F33 -0.00074 0.00085 -0.00190
F34 0.00204 0.00160 0.00111
F35 0.00036 -0.00126 0.00117
F36 0.00083 -0.00092 0.00032
Na1 -0.00012 -0.00208 0.00203
Na2 0.00255 -0.01584 0.00577
Na3 0.00084 0.00115 -0.00035
Na4 0.00154 -0.00240 0.00130
Si1 -0.01695 -0.10216 0.05767
Mn1 0.00172 0.00423 0.00290
Se1 -0.00329 -0.00321 -0.00018
Pt1 -0.00180 0.00449 -0.00210
Pt2 0.00120 0.00325 0.00116
Pb1 0.00196 0.00873 0.00230
Pb2 -0.00163 -0.00407 0.00373
Pb3 -0.00068 -0.00940 0.00087
Pb4 0.00147 0.00243 -0.00209

F22 moved by 0.00423 0.00017 0.01439
C1 -0.00356 -0.00442 -0.00541
F1 0.00019 -0.00084 0.00238
F2 0.00755 -0.00084 0.06244
F3 -0.00046 0.00001 0.00111
F4 -0.00106 0.00859 -0.00920
F5 0.00430 0.00105 0.00346
F6 0.00101 -0.00084 -0.00219
F7 -0.00192 0.00081 0.00084
F8 0.00006 0.00063 -0.00064
F9 0.00391 -0.00076 -0.00184
F10 0.00167 0.00110 0.00055
F11 -0.00286 0.00032 -0.00104
F12 -0.00024 0.00018 0.00152
F13 0.00055 -0.00035 0.00103
F14 0.00241 0.00488 0.00168
F15 -0.00520 0.00392 -0.00344
F16 0.00071 0.00163 0.00381
F17 0.02540 -0.02852 0.00060
F18 -0.00211 -0.00136 -0.00069
F19 0.00149 0.00059 0.00221
F20 -0.02281 -0.00899 0.00701
F21 -0.00151 0.00155 -0.00049
F22 -0.02676 0.10233 -0.16764
F23 -0.00010 -0.00354 0.00476
F24 0.00060 0.00096 0.00172
F25 0.00171 -0.00006 -0.00201
F26 -0.00028 0.00045 -0.00054
F27 -0.00160 -0.00534 0.00104
F28 -0.00132 -0.00455 -0.00216
F29 -0.00041 0.00228 -0.00155
F30 0.00133 0.00254 -0.00007
F31 -0.00011 -0.00109 -0.00338
F32 0.00035 0.00038 0.00242
F33 -0.00006 0.00159 -0.00292
F34 0.00076 -0.00009 0.00193
F35 0.00013 0.00076 0.00095
F36 0.00144 -0.00063 0.00467
Na1 -0.00276 -0.00381 -0.00098
Na2 0.00189 -0.00445 0.00380
Na3 0.00108 0.00032 0.00013
Na4 -0.00059 -0.00128 0.00288
Si1 0.01191 -0.04708 0.09912
Mn1 0.00109 -0.00245 0.00403
Se1 -0.00373 -0.00047 -0.00506
Pt1 -0.00219 0.00324 -0.00432
Pt2 -0.00041 0.00045 0.00392
Pb1 -0.00310 -0.00195 0.00011
Pb2 0.00511 -0.00648 -0.00152
Pb3 0.00688 -0.01007 0.00111
Pb4 0.00164 -0.00024 -0.00416

F22 moved by -0.00423 -0.00017 -0.01439
C1 0.00228 -0.00406 0.01044
F1 0.00067 -0.00094 0.00048
F2 -0.00717 0.00261 -0.06248
F3 0.00157 -0.00209 -0.00289
F4 0.00025 -0.00935 0.01110
F5 -0.00126 -0.00010 -0.00359
F6 0.00043 -0.00072 -0.00024
F7 -0.00238 0.00089 -0.00113
F8 -0.00051 -0.00044 -0.00009
F9 0.00047 0.00134 0.00253
F10 0.00241 0.00171 -0.00109
F11 -0.00178 0.00155 -0.00054
F12 0.00053 -0.00064 -0.00195
F13 -0.00198 0.00256 -0.00304
F14 -0.00104 0.00086 0.00055
F15 0.00255 0.00118 0.00267
F16 -0.00038 -0.00076 0.00003
F17 -0.02247 0.02764 -0.00024
F18 -0.00273 -0.00179 -0.00207
F19 0.00153 0.00049 0.00160
F20 0.01769 0.01015 -0.00693
F21 -0.00233 0.00336 -0.00055
F22 0.02486 -0.11343 0.17818
F23 0.00090 0.00257 -0.00282
F24 0.00052 0.00113 0.00060
F25 0.00099 0.00063 -0.00131
F26 -0.00067 0.00339 -0.00387
F27 0.00042 0.00509 -0.00069
F28 -0.00115 -0.00487 0.00025
F29 0.00016 -0.00159 -0.00071
F30 0.00215 0.00452 -0.00679
F31 -0.00014 -0.00003 -0.00011
F32 -0.00077 -0.00117 0.00022
F33 -0.00062 0.00054 0.00012
F34 0.00332 0.00143 -0.00021
F35 0.00043 0.00164 0.00202
F36 0.00010 -0.00024 -0.00374
Na1 0.00211 0.00126 0.00310
Na2 -0.00036 0.00669 -0.00569
Na3 0.00069 -0.00203 0.00030
Na4 0.00147 -0.00099 -0.00157
Si1 -0.00667 0.06221 -0.10935
Mn1 0.00185 -0.00230 0.00048
Se1 -0.00407 -0.00651 0.00821
Pt1 -0.00132 -0.00106 0.00508
Pt2 0.00108 -0.00049 -0.00085
Pb1 -0.00314 -0.00079 -0.00314
Pb2 -0.00556 0.00603 0.00478
Pb3 -0.00469 0.00378 -0.00566
Pb4 0.00179 0.00120 0.00055

F23 moved by 0.01500 -0.00002 0.00001
C1 -0.00433 -0.00493 0.00144
F1 0.00002 -0.00521 0.00468
F2 0.00036 0.00084 0.00129
F3 -0.00016 0.00160 -0.00099
F4 -0.00042 0.00007 0.00119
F5 0.00340 0.00185 0.00066
F6 0.00062 -0.00072 -0.00104
F7 -0.00110 0.00058 -0.00036
F8 -0.00027 0.00017 -0.00035
F9 0.00356 0.00002 0.00009
F10 0.00169 0.00105 -0.00026
F11 -0.00050 0.00356 0.00313
F12 0.00010 -0.00113 -0.00096
F13 -0.00079 0.00116 -0.00113
F14 0.00017 0.00222 0.00079
F15 -0.00084 0.00240 -0.00034
F16 0.00082 0.00078 0.00151
F17 0.00124 -0.00048 0.00041
F18 -0.00269 -0.00918 0.00402
F19 -0.00131 0.00300 -0.00187
F20 -0.00245 0.00056 -0.00014
F21 -0.00192 0.00233 -0.00051
F22 -0.00115 -0.00149 0.00096
F23 -0.04287 0.02754 -0.01461
F24 0.00060 0.00095 0.00117
F25 0.00261 0.00052 -0.00166
F26 -0.01749 -0.00066 0.00087
F27 -0.00061 -0.00027 0.00034
F28 -0.00077 -0.00467 -0.00041
F29 -0.00011 0.00033 -0.00113
F30 0.00214 0.00364 -0.00343
F31 -0.00027 -0.00082 -0.00199
F32 0.00029 -0.00002 0.00149
F33 -0.00036 0.00110 -0.00112
F34 0.00199 0.00042 0.00063
F35 0.00043 0.00156 0.00161
F36 0.00086 -0.00063 0.00034
Na1 -0.00021 -0.00142 0.00052
Na2 0.00618 -0.00132 -0.00849
Na3 0.00092 -0.00099 -0.00035
Na4 0.00031 -0.00102 0.00054
Si1 0.00243 0.00346 -0.00226
Mn1 0.00160 -0.00222 0.00227
Se1 -0.00373 -0.00246 0.00223
Pt1 0.05672 -0.01851 0.01465
Pt2 -0.00306 -0.00035 -0.00027
Pb1 -0.00234 -0.00229 -0.00136
Pb2 -0.00045 -0.00034 0.00245
Pb3 0.00175 -0.00110 -0.00294
Pb4 -0.00060 0.00059 -0.00136

F23 moved by -0.01500 0.00002 -0.00001
C1 0.00313 -0.00357 0.00360
F1 0.00083 0.00332 -0.00178
F2 0.00036 0.00082 0.00134
F3 0.00131 -0.00370 -0.00077
F4 -0.00020 -0.00022 0.00088
F5 -0.00040 -0.00088 -0.00086
F6 0.00082 -0.00083 -0.00141
F7 -0.00322 0.00114 0.00007
F8 -0.00017 0.00002 -0.00039
F9 0.00086 0.00055 0.00061
F10 0.00239 0.00175 -0.00028
F11 -0.00411 -0.00173 -0.00474
F12 0.00019 0.00065 0.00052
F13 -0.00063 0.00106 -0.00091
F14 0.00118 0.00353 0.00146
F15 -0.00174 0.00268 -0.00040
F16 -0.00051 0.00008 0.00233
F17 0.00189 -0.00073 -0.00026
F18 -0.00201 0.00582 -0.00646
F19 0.00433 -0.00206 0.00575
F20 -0.00271 0.00057 -0.00002
F21 -0.00192 0.00259 -0.00053
F22 -0.00047 -0.00259 0.00179
F23 0.04402 -0.02914 0.01741
F24 0.00051 0.00114 0.00113
F25 0.00007 0.00004 -0.00165
F26 0.01647 0.00451 -0.00532
F27 -0.00059 0.00003 -0.00005
F28 -0.00172 -0.00476 -0.00148
F29 -0.00014 0.00034 -0.00115
F30 0.00133 0.00341 -0.00344
F31 0.00002 -0.00030 -0.00151
F32 -0.00073 -0.00078 0.00115
F33 -0.00033 0.00103 -0.00170
F34 0.00209 0.00093 0.00108
F35 0.00014 0.00083 0.00135
F36 0.00067 -0.00024 0.00057
Na1 -0.00045 -0.00115 0.00162
Na2 -0.00466 0.00375 0.00632
Na3 0.00084 -0.00073 0.00084
Na4 0.00057 -0.00126 0.00076
Si1 0.00190 0.00430 -0.00233
Mn1 0.00133 -0.00252 0.00229
Se1 -0.00407 -0.00455 0.00096
Pt1 -0.06065 0.02194 -0.01492
Pt2 0.00373 0.00035 0.00337
Pb1 -0.00397 -0.00049 -0.00174
Pb2 0.00001 -0.00011 0.00087
Pb3 0.00039 -0.00516 -0.00172
Pb4 0.00406 0.00041 -0.00228

F23 moved by 0.00525 0.01405 -0.00001
C1 -0.00544 -0.00856 -0.00236
F1 -0.00065 0.00188 0.00083
F2 0.00057 0.00053 0.00029
F3 0.00258 -0.00636 -0.00111
F4 0.00054 0.00123 0.00064
F5 0.00504 0.00285 0.00205
F6 0.00053 -0.00057 -0.00187
F7 -0.00145 0.00118 0.00035
F8 0.00041 -0.00020 -0.00085
F9 0.00313 -0.00024 -0.00019
F10 0.00308 0.00313 -0.00003
F11 0.00027 0.00199 0.00326
F12 -0.00198 0.00496 0.00484
F13 -0.00082 0.00098 -0.00026
F14 0.00257 0.00581 0.00215
F15 -0.00445 0.00412 -0.00120
F16 0.00003 -0.00042 0.00162
F17 0.00175 -0.00023 -0.00138
F18 -0.00426 -0.00905 0.00311
F19 0.00173 0.00173 0.00181
F20 -0.00218 0.00065 -0.00092
F21 -0.00202 0.00341 -0.00064
F22 -0.00048 0.00017 -0.00193
F23 0.01043 -0.17876 0.10419
F24 -0.00067 0.00123 0.00026
F25 0.00180 -0.00041 -0.00147
F26 -0.00831 0.00881 -0.02435
F27 -0.00047 0.00142 -0.00120
F28 -0.00192 -0.00583 -0.00161
F29 -0.00018 -0.00002 -0.00145
F30 0.00210 0.00373 -0.00253
F31 -0.00022 -0.00067 -0.00241
F32 0.00064 0.00215 0.00217
F33 -0.00020 0.00061 -0.00224
F34 0.00151 0.00048 0.00167
F35 0.00027 0.00055 0.00107
F36 -0.00018 0.00138 0.00092
Na1 -0.00013 0.00030 0.00098
Na2 -0.00117 0.00589 0.00446
Na3 -0.00016 -0.00110 0.00417
Na4 0.00059 -0.00139 0.00117
Si1 0.00126 0.00041 0.00227
Mn1 0.00203 -0.00284 0.00446
Se1 -0.00196 -0.00869 -0.00198
Pt1 -0.00353 0.17380 -0.09549
Pt2 -0.00096 0.00294 0.00260
Pb1 -0.00427 -0.00501 -0.00278
Pb2 -0.00103 0.00236 0.00271
Pb3 0.00393 -0.01049 -0.00043
Pb4 0.00229 0.00023 -0.00350

F23 moved by -0.00525 -0.01405 0.00001
C1 0.00417 0.00012 0.00738
F1 0.00158 -0.00371 0.00207
F2 0.00015 0.00112 0.00234
F3 -0.00150 0.00436 -0.00076
F4 -0.00115 -0.00138 0.00144
F5 -0.00197 -0.00186 -0.00224
F6 0.00092 -0.00098 -0.00056
F7 -0.00284 0.00051 -0.00065
F8 -0.00086 0.00040 0.00011
F9 0.00129 0.00080 0.00091
F10 0.00100 -0.00032 -0.00051
F11 -0.00493 -0.00011 -0.00492
F12 0.00223 -0.00533 -0.00518
F13 -0.00060 0.00123 -0.00175
F14 -0.00121 -0.00004 0.00010
F15 0.00182 0.00097 0.00045
F16 0.00030 0.00130 0.00219
F17 0.00138 -0.00099 0.00153
F18 -0.00056 0.00604 -0.00600
F19 0.00130 -0.00071 0.00207
F20 -0.00297 0.00047 0.00075
F21 -0.00182 0.00152 -0.00041
F22 -0.00113 -0.00426 0.00464
F23 -0.01178 0.18566 -0.11039
F24 0.00180 0.00087 0.00205
F25 0.00088 0.00099 -0.00183
F26 0.00765 -0.00508 0.02051
F27 -0.00073 -0.00168 0.00151
F28 -0.00057 -0.00361 -0.00028
F29 -0.00007 0.00071 -0.00083
F30 0.00137 0.00332 -0.00433
F31 -0.00003 -0.00044 -0.00107
F32 -0.00107 -0.00297 0.00048
F33 -0.00049 0.00152 -0.00055
F34 0.00254 0.00083 0.00004
F35 0.00030 0.00186 0.00191
F36 0.00171 -0.00224 -0.00002
Na1 -0.00054 -0.00285 0.00116
Na2 0.00270 -0.00328 -0.00635
Na3 0.00193 -0.00063 -0.00374
Na4 0.00029 -0.00088 0.00013
Si1 0.00306 0.00739 -0.00688
Mn1 0.00089 -0.00193 0.00005
Se1 -0.00583 0.00173 0.00515
Pt1 0.00183 -0.17964 0.10384
Pt2 0.00160 -0.00297 0.00039
Pb1 -0.00204 0.00216 -0.00033
Pb2 0.00059 -0.00279 0.00064
Pb3 -0.00173 0.00420 -0.00421
Pb4 0.00114 0.00066 -0.00009

F23 moved by 0.00423 0.00017 0.01439
C1 -0.00036 -0.00234 0.00662
F1 -0.00002 0.00463 -0.00681
F2 0.00027 0.00113 0.00290
F3 0.00030 -0.00170 0.00051
F4 -0.00072 -0.00098 0.00165
F5 0.00063 0.00024 -0.00170
F6 0.00056 -0.00067 -0.00005
F7 -0.00171 0.00036 -0.00084
F8 -0.00110 0.00021 0.00048
F9 0.00305 -0.00018 0.00197
F10 0.00168 0.00119 -0.00019
F11 0.00388 0.00672 0.00572
F12 -0.00033 0.00175 0.00100
F13 -0.00055 0.00094 -0.00041
F14 -0.00042 0.00070 -0.00033
F15 0.00026 0.00187 0.00000
F16 0.00054 0.00090 0.00224
F17 0.00162 -0.00119 0.00128
F18 -0.00095 -0.00479 0.00042
F19 -0.00237 0.00248 -0.00267
F20 -0.00314 0.00039 0.00116
F21 -0.00188 0.00230 0.00000
F22 -0.00122 -0.00552 0.00512
F23 -0.02723 0.12478 -0.16557
F24 0.00183 0.00119 0.00272
F25 0.00171 0.00123 -0.00257
F26 -0.00261 -0.02253 0.00451
F27 -0.00070 -0.00158 0.00183
F28 -0.00031 -0.00453 -0.00008
F29 -0.00034 0.00067 -0.00015
F30 0.00204 0.00376 -0.00464
F31 -0.00006 0.00042 0.00010
F32 -0.00048 -0.00164 0.00060
F33 -0.00041 0.00128 0.00048
F34 0.00176 0.00022 0.00089
F35 0.00055 0.00227 0.00207
F36 0.00111 -0.00107 -0.00085
Na1 -0.00093 -0.00223 -0.00060
Na2 -0.00331 0.00366 0.01089
Na3 0.00173 -0.00093 -0.00430
Na4 0.00029 -0.00069 -0.00030
Si1 0.00289 0.00794 -0.00836
Mn1 0.00142 -0.00307 -0.00239
Se1 -0.00375 -0.00221 0.00106
Pt1 0.03299 -0.11355 0.14947
Pt2 -0.00454 -0.00080 -0.00174
Pb1 -0.00236 -0.00297 0.00004
Pb2 0.00123 -0.00149 -0.00207
Pb3 -0.00024 0.00296 -0.00096
Pb4 -0.00028 0.00053 0.00178

F23 moved by -0.00423 -0.00017 -0.01439
C1 -0.00081 -0.00609 -0.00154
F1 0.00092 -0.00623 0.00958
F2 0.00045 0.00053 -0.00028
F3 0.00083 -0.00046 -0.00224
F4 0.00010 0.00084 0.00043
F5 0.00233 0.00067 0.00148
F6 0.00089 -0.00088 -0.00239
F7 -0.00261 0.00134 0.00054
F8 0.00066 -0.00002 -0.00122
F9 0.00136 0.00075 -0.00126
F10 0.00239 0.00161 -0.00036
F11 -0.00866 -0.00504 -0.00748
F12 0.00062 -0.00218 -0.00142
F13 -0.00087 0.00128 -0.00163
F14 0.00177 0.00506 0.00259
F15 -0.00284 0.00321 -0.00073
F16 -0.00022 -0.00003 0.00156
F17 0.00151 -0.00002 -0.00112
F18 -0.00379 0.00152 -0.00308
F19 0.00536 -0.00131 0.00646
F20 -0.00201 0.00074 -0.00134
F21 -0.00196 0.00261 -0.00105
F22 -0.00038 0.00148 -0.00243
F23 0.02681 -0.11700 0.16345
F24 -0.00071 0.00090 -0.00043
F25 0.00096 -0.00066 -0.00071
F26 0.00161 0.02576 -0.00892
F27 -0.00051 0.00132 -0.00153
F28 -0.00219 -0.00489 -0.00181
F29 0.00010 0.00001 -0.00214
F30 0.00143 0.00329 -0.00224
F31 -0.00019 -0.00154 -0.00359
F32 0.00004 0.00080 0.00203
F33 -0.00029 0.00085 -0.00328
F34 0.00231 0.00112 0.00080
F35 0.00001 0.00013 0.00090
F36 0.00043 0.00020 0.00176
Na1 0.00026 -0.00034 0.00276
Na2 0.00542 -0.00150 -0.01383
Na3 0.00003 -0.00079 0.00474
Na4 0.00059 -0.00159 0.00161
Si1 0.00144 -0.00019 0.00378
Mn1 0.00150 -0.00166 0.00694
Se1 -0.00405 -0.00473 0.00216
Pt1 -0.03573 0.10804 -0.14349
Pt2 0.00528 0.00077 0.00476
Pb1 -0.00396 0.00020 -0.00317
Pb2 -0.00166 0.00104 0.00545
Pb3 0.00239 -0.00923 -0.00375
Pb4 0.00370 0.00039 -0.00538

F24 moved by 0.01500 -0.00002 0.00001
C1 -0.00062 -0.00459 0.00227
F1 -0.00025 -0.00060 0.00232
F2 0.00029 0.00113 0.00129
F3 0.00111 -0.00124 -0.00109
F4 -0.00032 -0.00009 0.00083
F5 0.00155 0.00051 0.00001
F6 -0.00178 -0.00073 -0.01723
F7 -0.00225 0.00096 -0.00008
F8 0.01211 0.00569 0.01266
F9 0.00255 0.00058 0.00045
F10 0.00214 -0.00418 -0.00175
F11 -0.00235 0.00084 -0.00071
F12 -0.00032 -0.00028 -0.00010
F13 -0.00139 0.00193 -0.00187
F14 0.00072 0.00279 0.00143
F15 -0.00122 0.00223 0.00014
F16 0.00043 0.00227 0.00004
F17 0.00198 -0.00069 0.00006
F18 -0.00240 -0.00219 0.00028
F19 0.00141 0.00054 0.00221
F20 -0.00279 0.00088 -0.00012
F21 -0.00180 -0.00236 0.00712
F22 -0.00080 -0.00196 0.00142
F23 0.00045 -0.00178 0.00226
F24 -0.07079 -0.00744 -0.05886
F25 0.00183 0.00079 -0.00234
F26 0.00703 0.00013 0.00287
F27 -0.00020 0.00053 -0.00052
F28 -0.00116 -0.00453 -0.00090
F29 -0.00409 0.00098 -0.00313
F30 0.00173 0.00352 -0.00341
F31 -0.00513 0.00024 0.00399
F32 -0.00017 -0.00022 0.00138
F33 0.00011 0.00093 -0.00208
F34 0.00236 0.00127 0.00049
F35 0.00074 0.00133 0.00165
F36 0.00015 0.00087 0.00096
Na1 -0.00029 0.00006 0.00157
Na2 0.00106 0.00034 -0.00166
Na3 -0.00328 -0.00074 0.00215
Na4 0.00059 -0.00065 0.00061
Si1 0.00182 0.00304 -0.00149
Mn1 0.05867 0.00492 0.05955
Se1 0.00159 -0.00472 0.00255
Pt1 -0.00305 0.00392 -0.00343
Pt2 -0.00059 -0.00037 0.00197
Pb1 -0.00161 -0.00088 -0.00199
Pb2 -0.00104 -0.00324 0.00228
Pb3 0.00082 -0.00286 -0.00320
Pb4 0.00650 0.00321 -0.01088

F24 moved by -0.01500 0.00002 -0.00001
C1 -0.00058 -0.00385 0.00280
F1 0.00114 -0.00117 0.00053
F2 0.00043 0.00053 0.00135
F3 0.00001 -0.00083 -0.00070
F4 -0.00030 -0.00006 0.00125
F5 0.00143 0.00042 -0.00021
F6 0.00321 -0.00087 0.01502
F7 -0.00206 0.00074 -0.00022
F8 -0.01200 -0.00525 -0.01291
F9 0.00187 -0.00002 0.00027
F10 0.00197 0.00688 0.00116
F11 -0.00228 0.00103 -0.00086
F12 0.00060 -0.00019 -0.00034
F13 -0.00003 0.00031 -0.00017
F14 0.00061 0.00297 0.00083
F15 -0.00135 0.00286 -0.00086
F16 -0.00012 -0.00137 0.00376
F17 0.00114 -0.00053 0.00010
F18 -0.00243 -0.00094 -0.00307
F19 0.00160 0.00054 0.00160
F20 -0.00237 0.00025 -0.00004
F21 -0.00211 0.00719 -0.00811
F22 -0.00082 -0.00213 0.00134
F23 0.00036 0.00089 -0.00040
F24 0.07234 0.00940 0.05988
F25 0.00085 -0.00024 -0.00091
F26 -0.00825 0.00376 -0.00749
F27 -0.00101 -0.00080 0.00084
F28 -0.00133 -0.00490 -0.00099
F29 0.00383 -0.00039 0.00074
F30 0.00174 0.00353 -0.00347
F31 0.00485 -0.00136 -0.00740
F32 -0.00026 -0.00060 0.00125
F33 -0.00080 0.00121 -0.00069
F34 0.00172 0.00009 0.00121
F35 -0.00018 0.00107 0.00132
F36 0.00139 -0.00175 -0.00007
Na1 -0.00039 -0.00264 0.00057
Na2 0.00047 0.00216 -0.00027
Na3 0.00508 -0.00098 -0.00173
Na4 0.00029 -0.00163 0.00069
Si1 0.00251 0.00476 -0.00314
Mn1 -0.05622 -0.00952 -0.05420
Se1 -0.00942 -0.00225 0.00064
Pt1 -0.00045 -0.00184 0.00427
Pt2 0.00126 0.00034 0.00103
Pb1 -0.00470 -0.00191 -0.00111
Pb2 0.00064 0.00276 0.00106
Pb3 0.00132 -0.00337 -0.00146
Pb4 -0.00320 -0.00224 0.00726

F24 moved by 0.00525 0.01405 -0.00001
C1 -0.00054 -0.00524 0.00170
F1 -0.00004 -0.00091 0.00183
F2 0.00032 0.00185 0.00141
F3 0.00087 -0.00086 -0.00105
F4 -0.00056 -0.00034 0.00057
F5 0.00157 0.00059 0.00015
F6 -0.00048 -0.00367 -0.00992
F7 -0.00229 0.00110 0.00005
F8 0.00831 0.00098 0.00738
F9 0.00251 0.00053 0.00045
F10 -0.00097 0.00293 0.00136
F11 -0.00244 0.00065 -0.00058
F12 -0.00063 0.00153 0.00188
F13 -0.00329 0.00548 -0.00422
F14 0.00073 0.00122 0.00083
F15 -0.00091 0.00206 -0.00025
F16 0.00314 0.00472 -0.00153
F17 0.00141 -0.00037 -0.00001
F18 -0.00328 -0.00116 -0.00258
F19 0.00140 0.00020 0.00190
F20 -0.00235 0.00134 -0.00029
F21 -0.00867 0.00256 -0.01432
F22 -0.00085 -0.00142 0.00131
F23 0.00034 -0.00071 0.00156
F24 -0.03243 -0.05599 -0.03598
F25 0.00153 0.00086 -0.00190
F26 0.00185 -0.00016 -0.00038
F27 -0.00028 0.00048 -0.00069
F28 -0.00115 -0.00415 -0.00094
F29 0.00274 0.01008 0.01441
F30 0.00168 0.00371 -0.00328
F31 -0.00160 -0.00538 0.00318
F32 -0.00016 -0.00006 0.00153
F33 -0.00041 0.00122 -0.00142
F34 0.00621 0.00587 0.00060
F35 0.00059 0.00125 0.00162
F36 0.00110 0.00011 0.00365
Na1 0.00088 -0.00321 0.00128
Na2 0.00086 0.00042 -0.00183
Na3 -0.00086 0.00044 0.00124
Na4 0.00045 -0.00145 0.00141
Si1 0.00198 0.00206 -0.00100
Mn1 0.02841 0.04262 0.04253
Se1 -0.00424 -0.01220 0.00023
Pt1 -0.00086 0.00277 -0.00055
Pt2 -0.00010 -0.00066 0.00139
Pb1 -0.00215 0.00019 -0.00191
Pb2 -0.00342 -0.00649 0.00183
Pb3 0.00119 -0.00295 -0.00416
Pb4 0.00490 0.00758 -0.00855

F24 moved by -0.00525 -0.01405 0.00001
C1 -0.00067 -0.00322 0.00339
F1 0.00092 -0.00087 0.00101
F2 0.00040 -0.00019 0.00123
F3 0.00026 -0.00124 -0.00074
F4 -0.00006 0.00020 0.00152
F5 0.00141 0.00034 -0.00036
F6 0.00193 0.00220 0.00744
F7 -0.00203 0.00060 -0.00035
F8 -0.00857 -0.00085 -0.00796
F9 0.00191 0.00002 0.00027
F10 0.00513 -0.00009 -0.00193
F11 -0.00218 0.00121 -0.00098
F12 0.00095 -0.00205 -0.00239
F13 0.00195 -0.00337 0.00229
F14 0.00063 0.00454 0.00141
F15 -0.00168 0.00303 -0.00049
F16 -0.00271 -0.00368 0.00525
F17 0.00171 -0.00084 0.00017
F18 -0.00156 -0.00197 -0.00021
F19 0.00161 0.00088 0.00190
F20 -0.00281 -0.00020 0.00013
F21 0.00500 0.00233 0.01343
F22 -0.00077 -0.00267 0.00145
F23 0.00048 -0.00021 0.00031
F24 0.03338 0.05847 0.03793
F25 0.00115 -0.00031 -0.00137
F26 -0.00281 0.00404 -0.00405
F27 -0.00092 -0.00074 0.00101
F28 -0.00134 -0.00529 -0.00095
F29 -0.00301 -0.00904 -0.01614
F30 0.00180 0.00334 -0.00360
F31 0.00135 0.00420 -0.00672
F32 -0.00028 -0.00076 0.00110
F33 -0.00028 0.00090 -0.00136
F34 -0.00226 -0.00463 0.00110
F35 -0.00003 0.00114 0.00135
F36 0.00042 -0.00100 -0.00284
Na1 -0.00155 0.00066 0.00085
Na2 0.00066 0.00211 -0.00010
Na3 0.00262 -0.00218 -0.00081
Na4 0.00043 -0.00084 -0.00012
Si1 0.00236 0.00572 -0.00365
Mn1 -0.02572 -0.04791 -0.03814
Se1 -0.00359 0.00521 0.00297
Pt1 -0.00266 -0.00062 0.00135
Pt2 0.00077 0.00066 0.00163
Pb1 -0.00419 -0.00300 -0.00114
Pb2 0.00299 0.00609 0.00144
Pb3 0.00096 -0.00329 -0.00046
Pb4 -0.00148 -0.00674 0.00488

F24 moved by 0.00423 0.00017 0.01439
C1 -0.00096 -0.00364 0.00128
F1 0.00220 0.00012 0.00509
F2 0.00034 0.00132 0.00084
F3 0.00139 -0.00147 -0.00225
F4 -0.00088 -0.00046 0.00174
F5 0.00177 0.00040 0.00042
F6 -0.00831 -0.00271 0.01226
F7 -0.00205 0.00067 0.00004
F8 0.01155 0.00524 -0.00068
F9 0.00356 0.00131 0.00037
F10 0.00081 0.00482 -0.00115
F11 -0.00407 0.00177 0.00030
F12 -0.00007 0.00077 0.00019
F13 -0.00258 0.00377 -0.00423
F14 -0.00318 0.00875 0.00632
F15 0.00008 0.00076 0.00179
F16 -0.00296 -0.00440 -0.00326
F17 0.00208 -0.00115 0.00097
F18 -0.00078 -0.00425 -0.00104
F19 -0.00333 0.00070 0.00296
F20 -0.00273 0.00016 -0.00035
F21 0.00407 -0.01017 0.00910
F22 -0.00087 -0.00184 0.00196
F23 0.00043 -0.00176 0.00292
F24 -0.08002 -0.02039 -0.26484
F25 -0.00150 -0.00656 0.01128
F26 0.00686 0.00043 -0.00002
F27 -0.00060 -0.00051 -0.00059
F28 -0.00110 -0.00418 -0.00030
F29 0.00023 0.01379 0.00072
F30 0.00164 0.00327 -0.00309
F31 0.00151 0.00376 0.02191
F32 -0.00012 -0.00070 0.00175
F33 -0.00145 0.00186 0.00184
F34 0.00389 0.00370 -0.00023
F35 0.00069 0.00285 0.00298
F36 -0.00008 0.00442 0.00118
Na1 0.00059 -0.00101 0.00364
Na2 0.00092 -0.00245 -0.00466
Na3 -0.00046 -0.00083 0.00336
Na4 0.00047 0.00151 0.00012
Si1 0.00202 0.00456 -0.00208
Mn1 0.06509 0.01615 0.20407
Se1 -0.00225 -0.01533 0.00980
Pt1 -0.00384 0.00438 -0.00283
Pt2 0.00199 -0.00406 -0.00698
Pb1 0.00506 0.00119 -0.01339
Pb2 -0.00262 -0.00476 0.01054
Pb3 -0.00093 -0.00384 -0.00769
Pb4 0.00851 0.00409 -0.00208

F24 moved by -0.00423 -0.00017 -0.01439
C1 -0.00024 -0.00480 0.00372
F1 -0.00132 -0.00187 -0.00214
F2 0.00038 0.00036 0.00178
F3 -0.00027 -0.00060 0.00047
F4 0.00025 0.00028 0.00032
F5 0.00122 0.00053 -0.00060
F6 0.00924 0.00105 -0.01448
F7 -0.00226 0.00103 -0.00032
F8 -0.01163 -0.00490 -0.00035
F9 0.00087 -0.00071 0.00031
F10 0.00325 -0.00192 0.00066
F11 -0.00059 0.00011 -0.00185
F12 0.00035 -0.00120 -0.00057
F13 0.00111 -0.00147 0.00211
F14 0.00446 -0.00301 -0.00399
F15 -0.00263 0.00427 -0.00248
F16 0.00320 0.00514 0.00709
F17 0.00107 -0.00007 -0.00081
F18 -0.00402 0.00114 -0.00172
F19 0.00639 0.00040 0.00090
F20 -0.00243 0.00096 0.00017
F21 -0.00772 0.01445 -0.01004
F22 -0.00074 -0.00224 0.00079
F23 0.00038 0.00083 -0.00100
F24 0.07427 0.01954 0.24714
F25 0.00418 0.00719 -0.01461
F26 -0.00792 0.00339 -0.00434
F27 -0.00059 0.00026 0.00086
F28 -0.00138 -0.00523 -0.00159
F29 -0.00058 -0.01272 -0.00321
F30 0.00183 0.00377 -0.00376
F31 -0.00151 -0.00466 -0.02391
F32 -0.00032 -0.00012 0.00090
F33 0.00076 0.00028 -0.00470
F34 0.00025 -0.00226 0.00193
F35 -0.00011 -0.00042 0.00000
F36 0.00161 -0.00540 -0.00032
Na1 -0.00126 -0.00153 -0.00146
Na2 0.00062 0.00486 0.00267
Na3 0.00212 -0.00088 -0.00282
Na4 0.00042 -0.00374 0.00119
Si1 0.00228 0.00321 -0.00245
Mn1 -0.05565 -0.01815 -0.17949
Se1 -0.00561 0.00804 -0.00665
Pt1 0.00031 -0.00225 0.00347
Pt2 -0.00133 0.00397 0.01004
Pb1 -0.01120 -0.00387 0.01011
Pb2 0.00220 0.00425 -0.00701
Pb3 0.00303 -0.00238 0.00294
Pb4 -0.00474 -0.00286 -0.00293

F25 moved by 0.01500 -0.00002 0.00001
C1 -0.00007 -0.00293 0.00332
F1 0.00261 -0.00038 0.00025
F2 0.00045 0.00104 0.00136
F3 0.00062 -0.00155 -0.00256
F4 -0.00031 -0.00016 0.00113
F5 0.00128 0.00017 -0.00036
F6 0.00147 -0.00105 -0.00148
F7 -0.00250 0.00042 -0.00027
F8 -0.00072 -0.00009 -0.00051
F9 -0.00372 0.00034 0.00902
F10 0.00235 0.00242 -0.00080
F11 -0.00171 0.00097 -0.00619
F12 0.00015 0.00000 -0.00023
F13 -0.00115 0.00199 -0.00175
F14 0.00024 0.00335 0.00220
F15 -0.00096 0.00255 -0.00017
F16 -0.00078 -0.00138 0.00034
F17 0.00173 -0.00049 0.00019
F18 -0.00105 -0.00089 -0.00229
F19 0.00492 -0.00179 0.00563
F20 -0.00256 0.00057 -0.00008
F21 -0.00191 0.00249 -0.00066
F22 -0.00060 -0.00210 0.00169
F23 0.00168 -0.00044 0.00096
F24 0.00105 0.00106 -0.00195
F25 -0.05121 -0.00124 0.06882
F26 -0.00022 0.00183 -0.00247
F27 -0.00055 -0.00013 0.00005
F28 -0.00105 -0.00381 -0.00199
F29 0.00037 -0.00033 -0.00128
F30 0.00168 0.00345 -0.00355
F31 0.00017 -0.00056 -0.00181
F32 -0.00032 -0.00075 0.00129
F33 -0.01372 0.00179 -0.01366
F34 0.00227 0.00112 0.00067
F35 -0.00050 -0.00045 0.00341
F36 0.00086 0.00065 0.00008
Na1 -0.00139 -0.00193 0.00259
Na2 -0.00307 0.00169 -0.00314
Na3 0.00108 0.00030 0.00080
Na4 0.00066 -0.00170 0.00075
Si1 0.00181 0.00381 -0.00251
Mn1 0.00125 -0.00140 0.00370
Se1 -0.00421 -0.00552 0.00311
Pt1 -0.00642 0.00098 0.00192
Pt2 0.07058 0.00134 -0.06049
Pb1 -0.00474 0.00053 -0.00205
Pb2 0.00154 -0.00040 0.00333
Pb3 0.00062 -0.00419 -0.00326
Pb4 0.00401 0.00082 -0.00113

F25 moved by -0.01500 0.00002 -0.00001
C1 -0.00116 -0.00553 0.00173
F1 -0.00179 -0.00141 0.00265
F2 0.00027 0.00061 0.00127
F3 0.00049 -0.00052 0.00081
F4 -0.00032 0.00001 0.00094
F5 0.00171 0.00076 0.00016
F6 -0.00003 -0.00050 -0.00096
F7 -0.00181 0.00127 -0.00003
F8 0.00028 0.00029 -0.00023
F9 0.00813 0.00029 -0.00850
F10 0.00172 0.00037 0.00026
F11 -0.00279 0.00088 0.00434
F12 0.00013 -0.00047 -0.00021
F13 -0.00026 0.00022 -0.00027
F14 0.00109 0.00238 0.00004
F15 -0.00161 0.00252 -0.00056
F16 0.00111 0.00225 0.00348
F17 0.00140 -0.00072 -0.00003
F18 -0.00379 -0.00226 -0.00045
F19 -0.00182 0.00281 -0.00172
F20 -0.00260 0.00056 -0.00009
F21 -0.00193 0.00242 -0.00038
F22 -0.00102 -0.00198 0.00106
F23 -0.00087 -0.00048 0.00093
F24 0.00007 0.00103 0.00422
F25 0.05423 0.00163 -0.07098
F26 -0.00073 0.00202 -0.00194
F27 -0.00065 -0.00012 0.00025
F28 -0.00144 -0.00562 0.00006
F29 -0.00063 0.00100 -0.00100
F30 0.00179 0.00360 -0.00332
F31 -0.00041 -0.00057 -0.00170
F32 -0.00011 -0.00008 0.00135
F33 0.01280 0.00032 0.01081
F34 0.00179 0.00021 0.00103
F35 0.00108 0.00284 -0.00042
F36 0.00068 -0.00151 0.00082
Na1 0.00073 -0.00062 -0.00047
Na2 0.00465 0.00079 0.00124
Na3 0.00068 -0.00205 -0.00036
Na4 0.00022 -0.00057 0.00056
Si1 0.00252 0.00397 -0.00209
Mn1 0.00169 -0.00335 0.00087
Se1 -0.00358 -0.00145 0.00007
Pt1 0.00293 0.00114 -0.00121
Pt2 -0.07022 -0.00129 0.06301
Pb1 -0.00155 -0.00329 -0.00103
Pb2 -0.00198 -0.00005 0.00000
Pb3 0.00153 -0.00204 -0.00140
Pb4 -0.00059 0.00032 -0.00264

F25 moved by 0.00525 0.01405 -0.00001
C1 0.00242 -0.00711 0.00015
F1 0.00200 -0.00103 0.00091
F2 0.00043 0.00092 0.00115
F3 0.00067 -0.00156 -0.00225
F4 -0.00015 0.00039 0.00127
F5 0.00106 0.00087 0.00010
F6 0.00152 -0.00096 -0.00165
F7 -0.00376 0.00348 0.00138
F8 -0.00096 -0.00039 -0.00060
F9 0.00054 -0.00001 0.00014
F10 0.00259 0.00320 -0.00105
F11 -0.00090 -0.00012 -0.00035
F12 0.00002 0.00042 0.00006
F13 -0.00124 0.00217 -0.00186
F14 0.00067 0.00526 0.00215
F15 -0.00119 0.00323 -0.00034
F16 -0.00138 -0.00367 0.00028
F17 0.00174 -0.00023 0.00005
F18 -0.00180 -0.00288 -0.00169
F19 -0.00046 -0.00022 0.00202
F20 -0.00266 0.00073 -0.00038
F21 -0.00199 0.00289 -0.00082
F22 -0.00087 -0.00154 0.00118
F23 0.00108 -0.00123 0.00182
F24 0.00122 0.00144 -0.00678
F25 -0.01846 -0.04860 0.04284
F26 -0.00006 0.00140 -0.00218
F27 -0.00056 0.00016 -0.00008
F28 0.00073 -0.00547 -0.00877
F29 0.00028 -0.00075 -0.00138
F30 0.00120 0.00347 -0.00262
F31 -0.00027 -0.00100 -0.00291
F32 -0.00053 0.00101 0.00165
F33 -0.00385 -0.01435 -0.01153
F34 0.00281 0.00165 0.00085
F35 -0.00251 -0.00357 0.00763
F36 0.00106 0.00189 -0.00001
Na1 -0.00104 -0.00156 0.00225
Na2 0.00014 0.00247 -0.00151
Na3 0.00102 0.00005 0.00070
Na4 0.00052 -0.00226 0.00125
Si1 0.00200 0.00271 -0.00169
Mn1 0.00244 -0.00077 0.00615
Se1 -0.00482 -0.00765 0.00338
Pt1 -0.00309 0.00419 0.00069
Pt2 0.02193 0.05232 -0.01456
Pb1 -0.00278 -0.00140 -0.00283
Pb2 0.00138 0.00045 0.00443
Pb3 -0.00036 -0.00619 -0.00376
Pb4 0.00426 0.01782 -0.01290

F25 moved by -0.00525 -0.01405 0.00001
C1 -0.00359 -0.00135 0.00490
F1 -0.00116 -0.00073 0.00198
F2 0.00029 0.00073 0.00148
F3 0.00045 -0.00052 0.00048
F4 -0.00047 -0.00054 0.00080
F5 0.00192 0.00005 -0.00030
F6 -0.00008 -0.00059 -0.00078
F7 -0.00057 -0.00170 -0.00163
F8 0.00052 0.00059 -0.00014
F9 0.00386 0.00059 0.00059
F10 0.00148 -0.00041 0.00052
F11 -0.00373 0.00199 -0.00123
F12 0.00027 -0.00089 -0.00049
F13 -0.00017 0.00003 -0.00016
F14 0.00068 0.00044 0.00011
F15 -0.00139 0.00185 -0.00039
F16 0.00171 0.00458 0.00356
F17 0.00139 -0.00099 0.00010
F18 -0.00305 -0.00025 -0.00106
F19 0.00347 0.00133 0.00178
F20 -0.00250 0.00039 0.00022
F21 -0.00185 0.00202 -0.00022
F22 -0.00075 -0.00256 0.00157
F23 -0.00026 0.00032 0.00006
F24 -0.00011 0.00065 0.00914
F25 0.02144 0.04943 -0.04769
F26 -0.00089 0.00245 -0.00224
F27 -0.00064 -0.00042 0.00038
F28 -0.00309 -0.00382 0.00649
F29 -0.00054 0.00144 -0.00089
F30 0.00227 0.00358 -0.00424
F31 0.00002 -0.00011 -0.00057
F32 0.00009 -0.00182 0.00098
F33 0.00309 0.01632 0.00869
F34 0.00125 -0.00032 0.00086
F35 0.00314 0.00590 -0.00487
F36 0.00048 -0.00277 0.00091
Na1 0.00040 -0.00100 -0.00013
Na2 0.00139 0.00002 -0.00042
Na3 0.00074 -0.00180 -0.00026
Na4 0.00036 -0.00002 0.00005
Si1 0.00233 0.00509 -0.00292
Mn1 0.00048 -0.00399 -0.00163
Se1 -0.00296 0.00070 -0.00021
Pt1 -0.00040 -0.00207 0.00007
Pt2 -0.02157 -0.05226 0.01895
Pb1 -0.00352 -0.00140 -0.00026
Pb2 -0.00184 -0.00089 -0.00112
Pb3 0.00250 -0.00003 -0.00090
Pb4 -0.00085 -0.01722 0.01005

F25 moved by 0.00423 0.00017 0.01439
C1 0.00160 -0.00578 0.00267
F1 -0.00089 -0.00047 0.00073
F2 0.00015 0.00025 0.00152
F3 0.00072 -0.00012 0.00282
F4 -0.00052 -0.00047 0.00037
F5 0.00087 0.00056 -0.00062
F6 -0.00117 0.00006 -0.00087
F7 -0.00303 0.00224 0.00020
F8 0.00133 0.00075 0.00058
F9 0.00300 -0.00032 0.00576
F10 0.00112 -0.00144 0.00132
F11 -0.00561 0.00394 -0.00806
F12 0.00019 -0.00089 -0.00002
F13 0.00076 -0.00179 0.00149
F14 0.00128 0.00080 -0.00227
F15 -0.00176 0.00234 -0.00102
F16 0.00238 0.00452 0.01009
F17 0.00142 -0.00111 -0.00042
F18 -0.00368 -0.00016 0.00038
F19 0.00728 -0.00174 0.00316
F20 -0.00249 0.00028 0.00034
F21 -0.00186 0.00255 0.00011
F22 -0.00068 -0.00292 0.00111
F23 0.00077 -0.00027 0.00001
F24 0.00001 0.00107 0.01338
F25 0.05075 0.02016 -0.25771
F26 -0.00096 0.00220 -0.00096
F27 -0.00068 -0.00028 0.00061
F28 -0.00169 -0.00878 -0.00468
F29 -0.00163 0.00236 -0.00045
F30 0.00151 0.00367 -0.00330
F31 0.00072 0.00058 0.00069
F32 -0.00054 0.00014 0.00123
F33 -0.01683 -0.00189 0.03124
F34 0.00121 -0.00114 0.00189
F35 0.00039 0.00366 0.00042
F36 0.00051 -0.00491 0.00202
Na1 0.00247 0.00064 -0.00360
Na2 0.00001 0.00120 0.00075
Na3 0.00048 -0.00433 -0.00225
Na4 0.00018 0.00078 0.00016
Si1 0.00247 0.00558 -0.00259
Mn1 0.00027 -0.00620 -0.00538
Se1 -0.00347 0.00307 -0.00431
Pt1 -0.00211 -0.00152 -0.00213
Pt2 -0.02984 -0.00668 0.21711
Pb1 -0.00245 -0.00301 0.00300
Pb2 -0.00566 -0.00026 -0.00845
Pb3 0.00202 -0.00122 0.00163
Pb4 0.00170 -0.00563 0.00227

F25 moved by -0.00423 -0.00017 -0.01439
C1 -0.00283 -0.00264 0.00247
F1 0.00179 -0.00129 0.00210
F2 0.00057 0.00143 0.00114
F3 0.00040 -0.00197 -0.00464
F4 -0.00010 0.00032 0.00172
F5 0.00211 0.00036 0.00040
F6 0.00260 -0.00162 -0.00153
F7 -0.00127 -0.00054 -0.00051
F8 -0.00178 -0.00056 -0.00131
F9 0.00142 0.00092 -0.00520
F10 0.00295 0.00421 -0.00185
F11 0.00089 -0.00208 0.00674
F12 0.00010 0.00041 -0.00044
F13 -0.00218 0.00401 -0.00353
F14 0.00007 0.00495 0.00448
F15 -0.00082 0.00273 0.00030
F16 -0.00206 -0.00367 -0.00615
F17 0.00171 -0.00010 0.00059
F18 -0.00117 -0.00297 -0.00315
F19 -0.00415 0.00276 0.00068
F20 -0.00267 0.00086 -0.00049
F21 -0.00197 0.00235 -0.00114
F22 -0.00094 -0.00118 0.00166
F23 0.00005 -0.00063 0.00184
F24 0.00111 0.00104 -0.01101
F25 -0.05424 -0.01971 0.27050
F26 0.00000 0.00167 -0.00349
F27 -0.00052 0.00002 -0.00030
F28 -0.00088 -0.00068 0.00302
F29 0.00139 -0.00168 -0.00181
F30 0.00197 0.00339 -0.00360
F31 -0.00096 -0.00168 -0.00410
F32 0.00010 -0.00098 0.00140
F33 0.01666 0.00406 -0.03485
F34 0.00285 0.00247 -0.00019
F35 0.00013 -0.00123 0.00269
F36 0.00101 0.00398 -0.00114
Na1 -0.00316 -0.00324 0.00577
Na2 0.00148 0.00129 -0.00272
Na3 0.00129 0.00264 0.00268
Na4 0.00070 -0.00305 0.00111
Si1 0.00187 0.00219 -0.00209
Mn1 0.00263 0.00147 0.00982
Se1 -0.00431 -0.01000 0.00750
Pt1 -0.00141 0.00362 0.00302
Pt2 0.03646 0.00751 -0.23078
Pb1 -0.00379 0.00019 -0.00611
Pb2 0.00526 -0.00023 0.01177
Pb3 0.00012 -0.00498 -0.00627
Pb4 0.00154 0.00595 -0.00505

F26 moved by 0.01500 -0.00002 0.00001
C1 -0.00041 -0.00493 0.00279
F1 -0.00048 0.00237 0.00114
F2 0.00047 0.00089 0.00137
F3 0.00031 -0.00471 0.00138
F4 -0.00029 -0.00012 0.00100
F5 0.00141 0.00048 -0.00017
F6 0.00078 -0.00088 -0.00070
F7 -0.00236 0.00106 -0.00012
F8 0.00224 0.00020 -0.00135
F9 0.00221 0.00030 0.00036
F10 0.00328 0.00182 -0.00049
F11 -0.00221 0.00098 -0.00054
F12 0.00054 -0.00064 -0.00034
F13 -0.00039 0.00060 -0.00080
F14 0.00093 0.00233 0.00076
F15 -0.00131 0.00247 -0.00034
F16 0.00083 0.00107 0.00245
F17 0.00166 -0.00063 0.00002
F18 -0.00546 0.00304 -0.00695
F19 0.00320 -0.00507 0.00722
F20 -0.00269 0.00050 -0.00008
F21 -0.00162 0.00207 -0.00035
F22 -0.00079 -0.00223 0.00159
F23 -0.01652 -0.00265 0.00381
F24 0.00833 0.00068 0.00671
F25 0.00160 0.00064 -0.00224
F26 -0.04484 0.03309 -0.02689
F27 -0.00081 0.00003 0.00008
F28 -0.00123 -0.00473 -0.00092
F29 0.00028 0.00077 -0.00096
F30 0.00178 0.00371 -0.00358
F31 0.00003 -0.00036 -0.00059
F32 -0.00008 0.00006 0.00135
F33 -0.00052 0.00099 -0.00150
F34 0.00196 0.00043 0.00095
F35 0.00027 0.00116 0.00136
F36 0.00219 -0.00212 0.00073
Na1 -0.00012 -0.00214 0.00094
Na2 0.00099 0.00080 -0.00145
Na3 0.00366 -0.00075 -0.00287
Na4 0.00044 -0.00104 0.00057
Si1 0.00219 0.00391 -0.00233
Mn1 -0.00152 -0.00323 -0.00172
Se1 -0.00640 -0.00165 0.00056
Pt1 0.05644 -0.02412 0.02020
Pt2 0.00008 0.00014 0.00162
Pb1 -0.00285 -0.00156 -0.00255
Pb2 -0.00125 0.00055 0.00212
Pb3 0.00079 -0.00243 -0.00189
Pb4 -0.00472 -0.00109 0.00061

F26 moved by -0.01500 0.00002 -0.00001
C1 -0.00078 -0.00352 0.00230
F1 0.00132 -0.00412 0.00168
F2 0.00025 0.00077 0.00127
F3 0.00084 0.00273 -0.00318
F4 -0.00034 -0.00004 0.00108
F5 0.00157 0.00044 -0.00004
F6 0.00065 -0.00068 -0.00172
F7 -0.00196 0.00064 -0.00018
F8 -0.00271 0.00000 0.00063
F9 0.00221 0.00026 0.00036
F10 0.00078 0.00097 -0.00005
F11 -0.00241 0.00090 -0.00102
F12 -0.00024 0.00016 -0.00011
F13 -0.00102 0.00162 -0.00123
F14 0.00041 0.00338 0.00148
F15 -0.00125 0.00261 -0.00038
F16 -0.00051 -0.00017 0.00139
F17 0.00147 -0.00059 0.00015
F18 0.00065 -0.00594 0.00409
F19 -0.00029 0.00635 -0.00373
F20 -0.00247 0.00063 -0.00008
F21 -0.00222 0.00283 -0.00069
F22 -0.00083 -0.00187 0.00118
F23 0.01743 0.00175 -0.00190
F24 -0.00695 0.00139 -0.00422
F25 0.00109 -0.00006 -0.00108
F26 0.04311 -0.02843 0.02178
F27 -0.00039 -0.00029 0.00023
F28 -0.00125 -0.00469 -0.00096
F29 -0.00053 -0.00008 -0.00132
F30 0.00170 0.00334 -0.00330
F31 -0.00027 -0.00075 -0.00287
F32 -0.00036 -0.00088 0.00128
F33 -0.00017 0.00114 -0.00131
F34 0.00210 0.00091 0.00075
F35 0.00030 0.00125 0.00161
F36 -0.00064 0.00122 0.00016
Na1 -0.00054 -0.00043 0.00120
Na2 0.00055 0.00168 -0.00052
Na3 -0.00184 -0.00099 0.00331
Na4 0.00044 -0.00124 0.00073
Si1 0.00214 0.00388 -0.00230
Mn1 0.00447 -0.00152 0.00618
Se1 -0.00139 -0.00527 0.00264
Pt1 -0.05946 0.02497 -0.01847
Pt2 0.00057 -0.00017 0.00142
Pb1 -0.00346 -0.00121 -0.00055
Pb2 0.00080 -0.00103 0.00120
Pb3 0.00135 -0.00376 -0.00277
Pb4 0.00809 0.00201 -0.00415

F26 moved by 0.00525 0.01405 -0.00001
C1 -0.00249 -0.01146 0.00030
F1 0.00214 -0.00594 0.00262
F2 0.00032 0.00191 0.00110
F3 -0.00154 0.00285 -0.00180
F4 -0.00041 0.00013 0.00001
F5 0.00294 0.00179 0.00125
F6 0.00021 -0.00109 -0.00204
F7 -0.00275 0.00216 0.00042
F8 0.00110 -0.00075 -0.00109
F9 0.00212 0.00031 -0.00004
F10 0.00361 0.00239 -0.00033
F11 -0.00314 -0.00015 -0.00151
F12 -0.00053 0.00156 0.00108
F13 -0.00127 0.00250 -0.00148
F14 0.00124 0.00301 0.00137
F15 -0.00207 0.00277 -0.00040
F16 0.00031 -0.00003 0.00226
F17 0.00193 -0.00009 -0.00089
F18 -0.00320 0.00011 -0.00403
F19 0.00031 -0.00706 0.00657
F20 -0.00286 0.00147 -0.00057
F21 -0.00175 0.00210 -0.00077
F22 -0.00071 -0.00059 -0.00004
F23 -0.00808 0.00673 -0.02135
F24 0.00150 -0.00055 0.00213
F25 0.00134 -0.00009 -0.00157
F26 0.01389 -0.18770 0.12459
F27 -0.00063 0.00259 -0.00248
F28 -0.00159 -0.00479 -0.00131
F29 0.00008 -0.00065 -0.00107
F30 0.00216 0.00468 -0.00364
F31 -0.00022 -0.00103 -0.00270
F32 0.00056 0.00365 0.00212
F33 -0.00045 0.00078 -0.00143
F34 0.00222 0.00217 0.00091
F35 0.00022 0.00041 0.00089
F36 -0.00098 0.00098 0.00080
Na1 -0.00087 -0.00256 0.00013
Na2 -0.00055 0.00256 0.00214
Na3 0.00132 0.00165 0.00203
Na4 0.00047 -0.00154 0.00109
Si1 0.00201 -0.00058 0.00196
Mn1 0.00092 -0.00063 0.00377
Se1 -0.00264 -0.00913 0.00191
Pt1 -0.00613 0.18647 -0.10707
Pt2 0.00143 0.00097 0.00286
Pb1 -0.00315 0.00046 -0.00179
Pb2 0.00088 -0.00069 0.00075
Pb3 0.00203 -0.00608 -0.00254
Pb4 0.00077 0.00409 -0.00315

F26 moved by -0.00525 -0.01405 0.00001
C1 0.00129 0.00306 0.00476
F1 -0.00121 0.00410 0.00033
F2 0.00039 -0.00026 0.00153
F3 0.00257 -0.00479 -0.00003
F4 -0.00021 -0.00028 0.00207
F5 0.00003 -0.00088 -0.00146
F6 0.00124 -0.00045 -0.00041
F7 -0.00155 -0.00047 -0.00072
F8 -0.00154 0.00095 0.00034
F9 0.00230 0.00026 0.00075
F10 0.00045 0.00041 -0.00021
F11 -0.00149 0.00201 -0.00006
F12 0.00081 -0.00203 -0.00151
F13 -0.00015 -0.00029 -0.00054
F14 0.00011 0.00275 0.00088
F15 -0.00051 0.00232 -0.00033
F16 0.00001 0.00088 0.00155
F17 0.00119 -0.00113 0.00105
F18 -0.00162 -0.00308 0.00113
F19 0.00269 0.00806 -0.00264
F20 -0.00230 -0.00035 0.00041
F21 -0.00209 0.00283 -0.00028
F22 -0.00091 -0.00349 0.00279
F23 0.00861 -0.00744 0.02261
F24 -0.00043 0.00263 0.00015
F25 0.00134 0.00065 -0.00173
F26 -0.01248 0.18379 -0.12093
F27 -0.00057 -0.00287 0.00282
F28 -0.00090 -0.00465 -0.00058
F29 -0.00033 0.00132 -0.00121
F30 0.00132 0.00236 -0.00323
F31 -0.00002 -0.00009 -0.00080
F32 -0.00101 -0.00454 0.00049
F33 -0.00024 0.00134 -0.00138
F34 0.00184 -0.00084 0.00080
F35 0.00034 0.00199 0.00208
F36 0.00252 -0.00184 0.00009
Na1 0.00021 0.00001 0.00201
Na2 0.00207 -0.00004 -0.00406
Na3 0.00045 -0.00341 -0.00161
Na4 0.00041 -0.00074 0.00021
Si1 0.00232 0.00837 -0.00659
Mn1 0.00202 -0.00413 0.00081
Se1 -0.00515 0.00215 0.00128
Pt1 0.00060 -0.17683 0.10042
Pt2 -0.00075 -0.00098 0.00020
Pb1 -0.00316 -0.00326 -0.00130
Pb2 -0.00133 0.00028 0.00260
Pb3 0.00011 -0.00017 -0.00211
Pb4 0.00271 -0.00314 -0.00048

F26 moved by 0.00423 0.00017 0.01439
C1 0.00043 -0.00318 0.00479
F1 0.00116 -0.00176 0.00173
F2 0.00037 0.00013 0.00168
F3 -0.00010 0.00465 -0.00969
F4 -0.00003 -0.00001 0.00266
F5 0.00080 0.00008 -0.00078
F6 0.00175 -0.00119 0.00147
F7 -0.00228 0.00080 -0.00041
F8 -0.00178 0.00108 0.00033
F9 0.00235 0.00034 0.00093
F10 0.00169 0.00081 -0.00083
F11 -0.00112 0.00144 0.00052
F12 0.00081 -0.00156 -0.00180
F13 -0.00058 0.00079 -0.00130
F14 0.00036 0.00229 0.00102
F15 -0.00053 0.00234 0.00035
F16 -0.00012 0.00046 0.00055
F17 0.00114 -0.00108 0.00151
F18 -0.00542 0.00223 -0.00614
F19 0.00412 -0.00115 0.00445
F20 -0.00234 -0.00018 0.00058
F21 -0.00181 0.00164 -0.00015
F22 -0.00093 -0.00332 0.00313
F23 -0.00144 -0.02472 0.00760
F24 0.00773 0.00095 0.00338
F25 0.00115 0.00050 -0.00046
F26 -0.03492 0.13798 -0.16473
F27 -0.00066 -0.00346 0.00280
F28 -0.00082 -0.00407 -0.00032
F29 0.00048 0.00155 -0.00080
F30 0.00176 0.00357 -0.00415
F31 0.00000 -0.00005 0.00108
F32 -0.00032 -0.00054 0.00107
F33 -0.00092 0.00227 0.00116
F34 0.00200 0.00018 0.00030
F35 0.00047 0.00211 0.00285
F36 0.00087 -0.00058 -0.00105
Na1 -0.00054 -0.00321 0.00198
Na2 0.00211 -0.00006 -0.00501
Na3 -0.00121 -0.00153 0.01008
Na4 0.00041 -0.00077 -0.00006
Si1 0.00242 0.00816 -0.00753
Mn1 -0.00042 -0.00311 -0.00378
Se1 -0.00502 0.00007 0.00468
Pt1 0.03381 -0.11349 0.15341
Pt2 -0.00062 -0.00130 -0.00310
Pb1 -0.00400 -0.00262 -0.00612
Pb2 -0.00035 -0.00187 0.00301
Pb3 0.00033 -0.00047 -0.00354
Pb4 -0.00022 -0.00108 0.00259

F26 moved by -0.00423 -0.00017 -0.01439
C1 -0.00164 -0.00531 0.00025
F1 -0.00030 0.00007 0.00109
F2 0.00035 0.00151 0.00095
F3 0.00120 -0.00688 0.00799
F4 -0.00059 -0.00014 -0.00057
F5 0.00220 0.00086 0.00059
F6 -0.00028 -0.00037 -0.00387
F7 -0.00204 0.00091 0.00011
F8 0.00134 -0.00087 -0.00108
F9 0.00206 0.00023 -0.00023
F10 0.00240 0.00200 0.00028
F11 -0.00351 0.00043 -0.00208
F12 -0.00053 0.00110 0.00137
F13 -0.00084 0.00144 -0.00074
F14 0.00098 0.00345 0.00125
F15 -0.00204 0.00274 -0.00107
F16 0.00043 0.00040 0.00326
F17 0.00198 -0.00014 -0.00134
F18 0.00061 -0.00549 0.00342
F19 -0.00120 0.00237 -0.00074
F20 -0.00281 0.00130 -0.00074
F21 -0.00202 0.00326 -0.00089
F22 -0.00069 -0.00077 -0.00037
F23 0.00233 0.02443 -0.00571
F24 -0.00647 0.00114 -0.00108
F25 0.00152 0.00006 -0.00281
F26 0.03530 -0.14272 0.16484
F27 -0.00055 0.00316 -0.00247
F28 -0.00167 -0.00535 -0.00157
F29 -0.00071 -0.00087 -0.00148
F30 0.00171 0.00348 -0.00272
F31 -0.00024 -0.00107 -0.00455
F32 -0.00011 -0.00028 0.00157
F33 0.00023 -0.00012 -0.00394
F34 0.00207 0.00117 0.00140
F35 0.00009 0.00029 0.00014
F36 0.00064 -0.00027 0.00194
Na1 -0.00013 0.00063 0.00018
Na2 -0.00059 0.00256 0.00308
Na3 0.00260 -0.00034 -0.00842
Na4 0.00047 -0.00151 0.00136
Si1 0.00190 -0.00035 0.00290
Mn1 0.00330 -0.00164 0.00831
Se1 -0.00278 -0.00707 -0.00145
Pt1 -0.03838 0.12384 -0.15844
Pt2 0.00130 0.00126 0.00610
Pb1 -0.00230 -0.00016 0.00297
Pb2 -0.00009 0.00142 0.00038
Pb3 0.00182 -0.00578 -0.00115
Pb4 0.00370 0.00204 -0.00622

F27 moved by 0.01500 -0.00002 0.00001
C1 -0.00040 -0.00412 0.00166
F1 0.00056 -0.00085 0.00145
F2 -0.00696 0.01556 0.00160
F3 0.00077 -0.00110 -0.00099
F4 -0.00694 -0.00072 0.01456
F5 0.00162 0.00045 0.00018
F6 0.00454 0.00307 0.00007
F7 -0.00224 0.00089 -0.00008
F8 0.00110 -0.00070 -0.00052
F9 0.00256 -0.00030 0.00063
F10 0.00435 0.00218 -0.00059
F11 -0.00227 0.00110 -0.00072
F12 0.00060 -0.00034 -0.00094
F13 0.00089 0.00064 -0.00060
F14 -0.00011 0.00239 0.00133
F15 -0.00001 0.00223 -0.00066
F16 -0.00030 0.00005 0.00111
F17 0.02712 0.01764 -0.03594
F18 -0.00240 -0.00151 -0.00135
F19 0.00148 0.00057 0.00202
F20 0.02196 -0.03403 0.01728
F21 -0.00025 0.00190 -0.00044
F22 -0.00428 -0.00166 0.00133
F23 0.00039 -0.00031 0.00084
F24 0.00097 0.00124 0.00102
F25 0.00139 0.00031 -0.00175
F26 -0.00068 0.00197 -0.00221
F27 -0.08232 0.00085 0.00284
F28 -0.00054 -0.00418 -0.00099
F29 -0.00024 0.00071 -0.00115
F30 0.00160 0.00339 -0.00303
F31 0.00031 -0.00059 -0.00153
F32 -0.00023 -0.00048 0.00141
F33 -0.00026 0.00111 -0.00140
F34 0.00344 0.00030 -0.00016
F35 0.00001 0.00092 0.00130
F36 0.00085 -0.00049 -0.00073
Na1 -0.00079 -0.00211 0.00065
Na2 0.00093 0.00119 -0.00101
Na3 0.00270 -0.00420 0.00024
Na4 -0.00446 -0.00170 -0.00002
Si1 0.04939 0.00545 -0.00493
Mn1 -0.00303 -0.00264 0.00285
Se1 -0.00996 -0.00451 0.00403
Pt1 -0.00183 0.00100 0.00049
Pt2 -0.00024 0.00012 0.00127
Pb1 -0.00376 -0.00237 -0.00338
Pb2 0.00109 0.00290 0.00346
Pb3 0.00230 -0.00190 0.00286
Pb4 0.00157 0.00075 -0.00140

F27 moved by -0.01500 0.00002 -0.00001
C1 -0.00079 -0.00432 0.00342
F1 0.00030 -0.00092 0.00141
F2 0.00786 -0.01359 0.00103
F3 0.00035 -0.00098 -0.00079
F4 0.00612 0.00058 -0.01281
F5 0.00135 0.00047 -0.00039
F6 -0.00304 -0.00453 -0.00246
F7 -0.00207 0.00081 -0.00022
F8 -0.00155 0.00091 -0.00022
F9 0.00186 0.00087 0.00009
F10 -0.00028 0.00062 0.00004
F11 -0.00236 0.00077 -0.00084
F12 -0.00031 -0.00014 0.00050
F13 -0.00230 0.00156 -0.00142
F14 0.00146 0.00334 0.00091
F15 -0.00257 0.00285 -0.00006
F16 0.00062 0.00082 0.00271
F17 -0.02449 -0.01932 0.03701
F18 -0.00244 -0.00163 -0.00141
F19 0.00154 0.00051 0.00180
F20 -0.02667 0.03427 -0.01699
F21 -0.00359 0.00303 -0.00060
F22 0.00266 -0.00240 0.00139
F23 0.00042 -0.00059 0.00103
F24 0.00016 0.00086 0.00128
F25 0.00130 0.00026 -0.00155
F26 -0.00027 0.00190 -0.00223
F27 0.08094 -0.00123 -0.00239
F28 -0.00195 -0.00525 -0.00090
F29 -0.00002 -0.00001 -0.00113
F30 0.00187 0.00366 -0.00384
F31 -0.00056 -0.00053 -0.00195
F32 -0.00021 -0.00035 0.00122
F33 -0.00043 0.00103 -0.00140
F34 0.00062 0.00101 0.00185
F35 0.00056 0.00148 0.00168
F36 0.00068 -0.00038 0.00162
Na1 0.00010 -0.00047 0.00147
Na2 0.00060 0.00130 -0.00092
Na3 -0.00086 0.00229 0.00018
Na4 0.00534 -0.00057 0.00131
Si1 -0.04497 0.00354 -0.00084
Mn1 0.00595 -0.00215 0.00168
Se1 0.00216 -0.00243 -0.00080
Pt1 -0.00167 0.00111 0.00031
Pt2 0.00091 -0.00014 0.00176
Pb1 -0.00249 -0.00036 0.00029
Pb2 -0.00148 -0.00337 -0.00014
Pb3 -0.00020 -0.00433 -0.00751
Pb4 0.00186 0.00020 -0.00219

F27 moved by 0.00525 0.01405 -0.00001
C1 0.00018 -0.00177 0.00211
F1 0.00039 -0.00061 0.00158
F2 0.00851 0.06182 0.00234
F3 -0.00026 0.00005 0.00031
F4 -0.00304 -0.00877 0.00448
F5 0.00128 0.00012 -0.00011
F6 0.00882 0.00451 0.00165
F7 -0.00215 0.00056 -0.00013
F8 -0.00054 0.00245 -0.00082
F9 0.00150 0.00111 -0.00002
F10 0.00131 0.00065 -0.00031
F11 -0.00262 0.00148 -0.00076
F12 0.00016 -0.00086 -0.00065
F13 0.00070 -0.00080 0.00091
F14 -0.00025 0.00164 0.00099
F15 -0.00001 0.00148 -0.00076
F16 0.00058 0.00172 0.00312
F17 0.02517 0.00522 -0.02913
F18 -0.00210 -0.00107 -0.00117
F19 0.00150 0.00074 0.00182
F20 -0.02235 0.00897 -0.00927
F21 -0.00162 0.00159 -0.00019
F22 -0.00151 -0.00018 -0.00389
F23 0.00026 0.00121 -0.00050
F24 0.00133 0.00149 0.00053
F25 0.00135 0.00059 -0.00183
F26 -0.00039 0.00463 -0.00555
F27 -0.02843 -0.24736 0.13177
F28 -0.00058 -0.00224 -0.00131
F29 -0.00038 0.00436 -0.00156
F30 0.00139 0.00292 -0.00275
F31 0.00025 -0.00014 -0.00074
F32 -0.00042 -0.00159 0.00124
F33 -0.00035 0.00259 -0.00139
F34 0.00070 -0.00079 0.00139
F35 0.00044 0.00394 0.00326
F36 0.00107 -0.00114 -0.00020
Na1 -0.00262 -0.00399 -0.00062
Na2 0.00085 -0.00027 -0.00029
Na3 -0.00169 0.02332 -0.00183
Na4 -0.00057 0.00007 0.00056
Si1 0.01941 0.15310 -0.09557
Mn1 -0.00313 -0.00633 0.00283
Se1 -0.00476 0.00213 0.00077
Pt1 -0.00155 -0.00298 0.00237
Pt2 0.00053 -0.00492 0.00129
Pb1 -0.00349 0.00010 -0.00429
Pb2 0.00460 -0.00758 -0.00188
Pb3 0.00121 -0.00063 0.00306
Pb4 0.00134 -0.00043 -0.00087

F27 moved by -0.00525 -0.01405 0.00001
C1 -0.00138 -0.00668 0.00295
F1 0.00048 -0.00116 0.00128
F2 -0.00815 -0.06274 0.00024
F3 0.00138 -0.00213 -0.00211
F4 0.00228 0.00858 -0.00304
F5 0.00170 0.00081 -0.00009
F6 -0.00717 -0.00592 -0.00399
F7 -0.00217 0.00114 -0.00016
F8 0.00010 -0.00224 0.00007
F9 0.00292 -0.00053 0.00073
F10 0.00277 0.00215 -0.00023
F11 -0.00201 0.00037 -0.00080
F12 0.00012 0.00039 0.00022
F13 -0.00211 0.00303 -0.00293
F14 0.00160 0.00407 0.00124
F15 -0.00256 0.00359 0.00003
F16 -0.00026 -0.00084 0.00070
F17 -0.02234 -0.00631 0.02975
F18 -0.00274 -0.00207 -0.00160
F19 0.00152 0.00034 0.00199
F20 0.01721 -0.00754 0.00912
F21 -0.00220 0.00327 -0.00085
F22 -0.00010 -0.00386 0.00666
F23 0.00055 -0.00210 0.00236
F24 -0.00020 0.00060 0.00175
F25 0.00133 -0.00001 -0.00146
F26 -0.00056 -0.00074 0.00108
F27 0.02748 0.25562 -0.14166
F28 -0.00191 -0.00716 -0.00058
F29 0.00014 -0.00370 -0.00071
F30 0.00209 0.00414 -0.00412
F31 -0.00049 -0.00098 -0.00272
F32 -0.00001 0.00076 0.00140
F33 -0.00035 -0.00045 -0.00138
F34 0.00334 0.00215 0.00032
F35 0.00012 -0.00152 -0.00027
F36 0.00047 0.00026 0.00109
Na1 0.00197 0.00141 0.00278
Na2 0.00068 0.00275 -0.00165
Na3 0.00304 -0.02275 0.00208
Na4 0.00147 -0.00234 0.00074
Si1 -0.01428 -0.15418 0.10141
Mn1 0.00596 0.00163 0.00171
Se1 -0.00302 -0.00907 0.00242
Pt1 -0.00195 0.00508 -0.00155
Pt2 0.00014 0.00486 0.00172
Pb1 -0.00275 -0.00277 0.00118
Pb2 -0.00509 0.00706 0.00522
Pb3 0.00089 -0.00560 -0.00769
Pb4 0.00208 0.00140 -0.00271

F27 moved by 0.00423 0.00017 0.01439
C1 -0.00130 -0.00601 -0.00386
F1 0.00094 -0.00020 0.00255
F2 -0.00047 0.01137 -0.00658
F3 0.00069 -0.00105 -0.00082
F4 0.01038 -0.00362 0.05999
F5 0.00282 0.00072 0.00193
F6 0.00250 0.00115 -0.00286
F7 -0.00275 0.00126 0.00078
F8 0.00125 -0.00071 -0.00100
F9 0.00228 -0.00023 0.00002
F10 0.00344 0.00167 0.00035
F11 -0.00245 0.00156 -0.00098
F12 -0.00013 0.00039 0.00109
F13 -0.00056 0.00212 -0.00241
F14 0.00012 0.00453 0.00335
F15 -0.00153 0.00305 0.00007
F16 -0.00014 0.00040 0.00141
F17 -0.01830 -0.01121 0.00953
F18 -0.00243 -0.00142 -0.00116
F19 0.00168 0.00096 0.00289
F20 0.01667 -0.02327 0.00271
F21 -0.00144 0.00267 -0.00152
F22 -0.00193 -0.00632 0.00224
F23 0.00058 -0.00184 0.00253
F24 0.00003 0.00048 0.00059
F25 0.00126 0.00010 -0.00120
F26 -0.00061 -0.00069 0.00042
F27 -0.02065 0.14053 -0.20656
F28 -0.00139 -0.00561 -0.00078
F29 -0.00006 0.00023 -0.00149
F30 0.00139 0.00329 -0.00138
F31 0.00007 -0.00054 -0.00310
F32 0.00003 0.00033 0.00236
F33 -0.00032 0.00077 -0.00216
F34 0.00023 0.00243 0.00112
F35 0.00011 0.00140 0.00085
F36 0.00072 -0.00038 0.00264
Na1 -0.00057 -0.00190 0.00155
Na2 0.00072 0.00206 -0.00138
Na3 0.00112 0.00066 0.00263
Na4 -0.00054 -0.00149 0.00181
Si1 0.01346 -0.10444 0.14139
Mn1 -0.00005 -0.00174 0.00581
Se1 -0.00237 -0.00540 0.00043
Pt1 -0.00231 0.00322 -0.00321
Pt2 0.00029 0.00085 0.00207
Pb1 -0.00769 -0.00813 -0.00492
Pb2 0.00044 0.00080 0.00535
Pb3 0.00466 -0.00327 -0.00905
Pb4 0.00213 0.00054 -0.00405

F27 moved by -0.00423 -0.00017 -0.01439
C1 0.00009 -0.00240 0.00896
F1 -0.00006 -0.00156 0.00033
F2 0.00130 -0.00918 0.00932
F3 0.00042 -0.00102 -0.00095
F4 -0.01060 0.00329 -0.05547
F5 0.00016 0.00021 -0.00214
F6 -0.00108 -0.00271 0.00041
F7 -0.00155 0.00043 -0.00108
F8 -0.00171 0.00090 0.00027
F9 0.00214 0.00080 0.00069
F10 0.00060 0.00112 -0.00089
F11 -0.00219 0.00032 -0.00059
F12 0.00041 -0.00086 -0.00153
F13 -0.00085 0.00008 0.00041
F14 0.00120 0.00122 -0.00108
F15 -0.00104 0.00203 -0.00081
F16 0.00046 0.00048 0.00243
F17 0.02132 0.00995 -0.00961
F18 -0.00240 -0.00172 -0.00161
F19 0.00134 0.00013 0.00093
F20 -0.02164 0.02408 -0.00302
F21 -0.00240 0.00224 0.00049
F22 0.00029 0.00222 0.00047
F23 0.00023 0.00094 -0.00067
F24 0.00109 0.00162 0.00173
F25 0.00142 0.00048 -0.00211
F26 -0.00034 0.00458 -0.00488
F27 0.01973 -0.13108 0.19871
F28 -0.00110 -0.00381 -0.00112
F29 -0.00019 0.00046 -0.00078
F30 0.00209 0.00375 -0.00550
F31 -0.00032 -0.00058 -0.00040
F32 -0.00046 -0.00117 0.00027
F33 -0.00037 0.00136 -0.00064
F34 0.00385 -0.00113 0.00058
F35 0.00046 0.00099 0.00211
F36 0.00083 -0.00050 -0.00174
Na1 -0.00012 -0.00068 0.00056
Na2 0.00081 0.00043 -0.00054
Na3 0.00066 -0.00255 -0.00222
Na4 0.00141 -0.00079 -0.00050
Si1 -0.01003 0.10274 -0.13989
Mn1 0.00301 -0.00300 -0.00130
Se1 -0.00542 -0.00154 0.00272
Pt1 -0.00119 -0.00113 0.00400
Pt2 0.00039 -0.00087 0.00099
Pb1 0.00135 0.00528 0.00185
Pb2 -0.00082 -0.00128 -0.00206
Pb3 -0.00247 -0.00293 0.00444
Pb4 0.00130 0.00039 0.00044

F28 moved by 0.01500 -0.00002 0.00001
C1 -0.00117 -0.00342 0.00366
F1 0.00050 -0.00091 0.00134
F2 0.00128 0.00072 0.00058
F3 0.00045 -0.00101 -0.00065
F4 0.00080 0.00093 0.00088
F5 0.00159 0.00031 -0.00033
F6 0.00036 -0.00077 -0.00123
F7 -0.00176 0.00029 -0.00111
F8 0.00005 0.00014 -0.00014
F9 0.00275 0.00892 0.00142
F10 0.00206 0.00153 -0.00018
F11 -0.00717 -0.00477 -0.00229
F12 0.00011 -0.00015 0.00041
F13 -0.00086 0.00087 -0.00068
F14 0.00302 0.00630 0.00139
F15 -0.00351 0.00272 -0.00091
F16 0.00038 0.00074 0.00238
F17 0.00458 0.00274 -0.00150
F18 -0.00230 -0.00154 -0.00138
F19 0.00144 0.00054 0.00193
F20 -0.00031 0.00028 0.00015
F21 -0.00201 0.00254 -0.00045
F22 0.00242 -0.00060 0.00032
F23 0.00088 -0.00136 0.00180
F24 0.00065 0.00111 0.00127
F25 0.00154 0.00222 -0.00215
F26 -0.00046 0.00155 -0.00177
F27 0.00010 0.00032 -0.00022
F28 -0.05295 -0.05508 -0.01266
F29 0.00018 -0.00006 -0.00121
F30 0.00189 0.00357 -0.00372
F31 0.00028 -0.00035 -0.00173
F32 -0.00021 -0.00070 0.00124
F33 -0.00128 -0.00125 -0.00039
F34 0.00180 0.00028 0.00107
F35 -0.01604 0.00910 0.00214
F36 0.00077 -0.00014 0.00184
Na1 -0.00016 -0.00087 0.00166
Na2 -0.00156 0.00238 -0.00100
Na3 0.00104 -0.00122 -0.00080
Na4 0.00419 -0.00732 0.00553
Si1 -0.00377 0.00176 0.00036
Mn1 0.00106 -0.00230 0.00188
Se1 -0.00390 -0.00326 0.00026
Pt1 -0.00191 0.00204 -0.00043
Pt2 0.06665 0.04434 0.00992
Pb1 -0.00229 -0.00187 -0.00039
Pb2 -0.00117 0.00000 -0.00005
Pb3 0.00028 -0.00861 -0.00467
Pb4 0.00172 -0.00063 -0.00144

F28 moved by -0.01500 0.00002 -0.00001
C1 -0.00005 -0.00503 0.00140
F1 0.00037 -0.00086 0.00153
F2 -0.00056 0.00093 0.00204
F3 0.00068 -0.00107 -0.00113
F4 -0.00142 -0.00106 0.00120
F5 0.00140 0.00062 0.00014
F6 0.00107 -0.00078 -0.00121
F7 -0.00254 0.00141 0.00082
F8 -0.00049 0.00005 -0.00059
F9 0.00145 -0.00876 -0.00082
F10 0.00201 0.00128 -0.00036
F11 0.00255 0.00646 0.00075
F12 0.00017 -0.00031 -0.00084
F13 -0.00056 0.00134 -0.00134
F14 -0.00165 -0.00051 0.00086
F15 0.00091 0.00236 0.00017
F16 -0.00006 0.00013 0.00143
F17 -0.00142 -0.00388 0.00162
F18 -0.00253 -0.00160 -0.00138
F19 0.00158 0.00054 0.00189
F20 -0.00486 0.00086 -0.00033
F21 -0.00183 0.00237 -0.00059
F22 -0.00396 -0.00344 0.00241
F23 -0.00007 0.00043 0.00010
F24 0.00047 0.00098 0.00103
F25 0.00115 -0.00170 -0.00115
F26 -0.00049 0.00230 -0.00265
F27 -0.00130 -0.00057 0.00051
F28 0.04993 0.04566 0.01083
F29 -0.00043 0.00072 -0.00107
F30 0.00159 0.00348 -0.00315
F31 -0.00052 -0.00078 -0.00176
F32 -0.00023 -0.00012 0.00140
F33 0.00057 0.00338 -0.00242
F34 0.00227 0.00106 0.00063
F35 0.01678 -0.00671 0.00082
F36 0.00077 -0.00073 -0.00093
Na1 -0.00050 -0.00170 0.00048
Na2 0.00306 0.00015 -0.00095
Na3 0.00073 -0.00052 0.00122
Na4 -0.00318 0.00505 -0.00422
Si1 0.00809 0.00595 -0.00493
Mn1 0.00187 -0.00243 0.00265
Se1 -0.00391 -0.00372 0.00292
Pt1 -0.00159 0.00010 0.00120
Pt2 -0.06563 -0.04382 -0.00680
Pb1 -0.00397 -0.00093 -0.00268
Pb2 0.00073 -0.00043 0.00340
Pb3 0.00184 0.00233 -0.00001
Pb4 0.00171 0.00158 -0.00216

F28 moved by 0.00525 0.01405 -0.00001
C1 0.00147 -0.00558 -0.00010
F1 0.00050 -0.00078 0.00095
F2 0.00124 -0.00030 -0.00019
F3 0.00065 -0.00140 -0.00057
F4 0.00145 0.00334 0.00128
F5 0.00146 0.00063 0.00038
F6 -0.00121 -0.00013 -0.00092
F7 -0.00350 0.00149 0.00094
F8 0.00086 -0.00036 0.00069
F9 0.00507 -0.00219 0.00165
F10 0.00246 0.00223 -0.00030
F11 -0.00662 0.00016 -0.00236
F12 0.00003 0.00000 0.00090
F13 -0.00128 0.00121 -0.00233
F14 0.00562 0.01187 0.00088
F15 -0.00468 0.01091 0.00148
F16 0.00029 0.00022 0.00213
F17 0.01008 0.00486 -0.00339
F18 -0.00248 -0.00184 -0.00145
F19 0.00125 0.00069 0.00169
F20 -0.00368 0.00029 -0.00102
F21 -0.00214 0.00569 -0.00095
F22 0.00169 -0.00246 0.00078
F23 0.00061 -0.00189 0.00140
F24 0.00076 0.00158 0.00164
F25 0.00228 -0.00008 -0.00602
F26 -0.00049 0.00174 -0.00144
F27 0.00016 0.00228 -0.00104
F28 -0.06408 -0.29908 -0.01766
F29 -0.00034 0.00000 -0.00083
F30 0.00120 0.00335 -0.00243
F31 0.00093 0.00031 -0.00128
F32 -0.00043 0.00040 0.00152
F33 -0.00184 -0.00377 0.00149
F34 0.00169 -0.00037 0.00150
F35 0.00062 0.03535 0.00827
F36 0.00079 0.00072 0.00273
Na1 0.00005 0.00058 0.00116
Na2 -0.00055 0.00346 -0.00053
Na3 0.00159 -0.00270 -0.00450
Na4 -0.00306 0.01165 -0.00740
Si1 -0.00439 0.00088 0.00111
Mn1 0.00144 -0.00516 0.00014
Se1 -0.00365 -0.00522 0.00086
Pt1 -0.00157 0.00249 0.00006
Pt2 0.06467 0.24981 0.02757
Pb1 0.00387 -0.01003 0.00263
Pb2 -0.00136 0.00407 -0.00031
Pb3 -0.00876 -0.01660 -0.00938
Pb4 0.00136 -0.00232 0.00055

F28 moved by -0.00525 -0.01405 0.00001
C1 -0.00272 -0.00280 0.00519
F1 0.00037 -0.00095 0.00194
F2 -0.00052 0.00193 0.00282
F3 0.00046 -0.00068 -0.00121
F4 -0.00204 -0.00354 0.00078
F5 0.00154 0.00028 -0.00058
F6 0.00268 -0.00141 -0.00153
F7 -0.00079 0.00019 -0.00125
F8 -0.00131 0.00059 -0.00144
F9 -0.00057 0.00296 -0.00088
F10 0.00161 0.00056 -0.00024
F11 0.00202 0.00199 0.00081
F12 0.00026 -0.00048 -0.00131
F13 -0.00013 0.00097 0.00034
F14 -0.00421 -0.00604 0.00142
F15 0.00205 -0.00569 -0.00216
F16 0.00004 0.00068 0.00171
F17 -0.00675 -0.00596 0.00342
F18 -0.00235 -0.00129 -0.00132
F19 0.00178 0.00041 0.00213
F20 -0.00143 0.00081 0.00086
F21 -0.00170 -0.00077 -0.00010
F22 -0.00329 -0.00170 0.00198
F23 0.00019 0.00100 0.00046
F24 0.00036 0.00051 0.00064
F25 0.00044 0.00083 0.00270
F26 -0.00046 0.00213 -0.00301
F27 -0.00134 -0.00257 0.00133
F28 0.06704 0.31287 0.01996
F29 0.00009 0.00071 -0.00145
F30 0.00228 0.00369 -0.00445
F31 -0.00119 -0.00141 -0.00222
F32 0.00000 -0.00126 0.00111
F33 0.00122 0.00619 -0.00423
F34 0.00237 0.00168 0.00021
F35 0.00000 -0.03407 -0.00557
F36 0.00074 -0.00159 -0.00177
Na1 -0.00070 -0.00315 0.00095
Na2 0.00210 -0.00099 -0.00140
Na3 0.00015 0.00096 0.00503
Na4 0.00355 -0.01303 0.00798
Si1 0.00861 0.00707 -0.00569
Mn1 0.00150 0.00035 0.00444
Se1 -0.00415 -0.00169 0.00227
Pt1 -0.00193 -0.00042 0.00073
Pt2 -0.06934 -0.27402 -0.02768
Pb1 -0.01028 0.00721 -0.00578
Pb2 0.00089 -0.00456 0.00358
Pb3 0.01084 0.01038 0.00462
Pb4 0.00206 0.00318 -0.00416

F28 moved by 0.00423 0.00017 0.01439
C1 0.00292 -0.00624 0.00035
F1 0.00033 -0.00084 0.00150
F2 0.00027 0.00070 0.00121
F3 0.00035 -0.00077 -0.00009
F4 -0.00006 -0.00002 -0.00014
F5 0.00100 0.00066 -0.00002
F6 0.00048 -0.00064 -0.00151
F7 -0.00452 0.00241 0.00182
F8 0.00004 0.00021 -0.00017
F9 0.00241 0.00506 0.00027
F10 0.00184 0.00131 0.00012
F11 -0.00517 -0.00217 -0.00188
F12 0.00003 0.00001 0.00105
F13 0.00028 -0.00062 0.00145
F14 0.00323 0.00673 0.00145
F15 -0.00281 0.00396 -0.00139
F16 0.00058 0.00095 0.00328
F17 0.00047 -0.00174 -0.00129
F18 -0.00237 -0.00156 -0.00114
F19 0.00159 0.00049 0.00196
F20 -0.00070 0.00021 -0.00004
F21 -0.00187 0.00199 -0.00034
F22 -0.00003 -0.00147 -0.00009
F23 0.00106 -0.00161 0.00191
F24 0.00063 0.00106 0.00183
F25 0.00037 -0.00669 -0.00530
F26 -0.00045 0.00144 -0.00145
F27 -0.00044 -0.00032 0.00022
F28 -0.02756 -0.03814 -0.05262
F29 -0.00016 0.00049 -0.00113
F30 0.00090 0.00336 -0.00223
F31 0.00021 -0.00035 -0.00203
F32 -0.00055 0.00053 0.00156
F33 0.00171 0.00655 -0.00342
F34 0.00212 0.00042 0.00150
F35 -0.00397 0.00895 -0.01437
F36 0.00111 -0.00054 0.00270
Na1 0.00021 -0.00154 -0.00046
Na2 -0.00017 0.00191 -0.00012
Na3 0.00098 -0.00138 -0.00075
Na4 0.00578 -0.01453 0.01253
Si1 0.00116 0.00406 -0.00005
Mn1 0.00108 -0.00245 0.00197
Se1 -0.00509 -0.00195 -0.00283
Pt1 -0.00188 0.00216 -0.00140
Pt2 0.02805 0.04196 0.06297
Pb1 -0.00227 -0.00236 0.00044
Pb2 -0.00143 -0.00085 -0.00128
Pb3 -0.00163 -0.00889 -0.00166
Pb4 0.00196 0.00011 -0.00291

F28 moved by -0.00423 -0.00017 -0.01439
C1 -0.00408 -0.00224 0.00471
F1 0.00054 -0.00092 0.00137
F2 0.00044 0.00097 0.00143
F3 0.00077 -0.00131 -0.00170
F4 -0.00056 -0.00012 0.00222
F5 0.00197 0.00027 -0.00019
F6 0.00095 -0.00091 -0.00092
F7 0.00015 -0.00067 -0.00205
F8 -0.00048 -0.00003 -0.00056
F9 0.00194 -0.00464 0.00048
F10 0.00223 0.00150 -0.00066
F11 0.00055 0.00400 0.00027
F12 0.00025 -0.00048 -0.00149
F13 -0.00171 0.00286 -0.00350
F14 -0.00186 -0.00093 0.00080
F15 0.00020 0.00115 0.00065
F16 -0.00027 -0.00009 0.00054
F17 0.00266 0.00052 0.00145
F18 -0.00246 -0.00159 -0.00163
F19 0.00143 0.00059 0.00185
F20 -0.00448 0.00093 -0.00012
F21 -0.00196 0.00293 -0.00070
F22 -0.00159 -0.00262 0.00284
F23 -0.00023 0.00067 -0.00002
F24 0.00049 0.00103 0.00048
F25 0.00222 0.00711 0.00203
F26 -0.00050 0.00241 -0.00297
F27 -0.00077 0.00008 0.00008
F28 0.02517 0.02766 0.05043
F29 -0.00009 0.00018 -0.00114
F30 0.00257 0.00369 -0.00463
F31 -0.00045 -0.00077 -0.00146
F32 0.00010 -0.00134 0.00107
F33 -0.00243 -0.00470 0.00057
F34 0.00194 0.00091 0.00021
F35 0.00456 -0.00654 0.01752
F36 0.00043 -0.00033 -0.00179
Na1 -0.00089 -0.00102 0.00260
Na2 0.00169 0.00059 -0.00181
Na3 0.00079 -0.00035 0.00116
Na4 -0.00506 0.01303 -0.01150
Si1 0.00318 0.00370 -0.00458
Mn1 0.00185 -0.00229 0.00254
Se1 -0.00270 -0.00506 0.00604
Pt1 -0.00162 -0.00001 0.00217
Pt2 -0.02713 -0.04116 -0.05957
Pb1 -0.00398 -0.00045 -0.00350
Pb2 0.00102 0.00043 0.00461
Pb3 0.00373 0.00261 -0.00300
Pb4 0.00148 0.00084 -0.00069

F29 moved by 0.01500 -0.00002 0.00001
C1 -0.00009 -0.00405 0.00251
F1 0.00062 -0.00147 0.00038
F2 -0.00166 -0.00227 0.00075
F3 0.00379 -0.00352 -0.00409
F4 -0.00035 0.00014 0.00120
F5 0.00141 0.00044 -0.00014
F6 -0.00065 0.01208 -0.00438
F7 -0.00235 0.00087 -0.00017
F8 0.01369 -0.01777 -0.00314
F9 0.00478 -0.00013 0.00177
F10 0.00266 0.00186 -0.00072
F11 -0.00038 0.00143 -0.00277
F12 0.00050 -0.00027 -0.00074
F13 0.00086 0.00202 -0.00135
F14 0.00087 0.00292 0.00095
F15 -0.00152 0.00253 -0.00017
F16 -0.00131 -0.00055 -0.00026
F17 0.00195 -0.00105 -0.00013
F18 -0.00191 -0.00121 -0.00018
F19 0.00172 0.00056 0.00166
F20 -0.00439 0.00179 0.00108
F21 -0.00727 -0.00054 -0.00015
F22 -0.00133 -0.00268 0.00124
F23 0.00042 -0.00052 0.00070
F24 -0.00338 0.00566 0.00271
F25 0.00184 0.00053 -0.00335
F26 -0.00007 0.00199 -0.00172
F27 -0.00071 -0.00037 0.00025
F28 -0.00094 -0.00505 -0.00107
F29 -0.08258 0.05112 0.00265
F30 0.00160 0.00343 -0.00328
F31 -0.00142 -0.00623 0.00240
F32 -0.00031 -0.00048 0.00127
F33 0.00890 -0.00035 -0.00372
F34 0.00261 0.00564 -0.00169
F35 0.00066 0.00153 0.00154
F36 0.00068 0.00007 -0.00043
Na1 -0.00052 0.00073 -0.00019
Na2 0.00241 0.00103 -0.00057
Na3 -0.00167 -0.00186 -0.00013
Na4 0.00006 -0.00076 -0.00006
Si1 0.00451 0.00563 -0.00185
Mn1 0.05697 -0.04751 0.00503
Se1 -0.00623 -0.00645 0.00345
Pt1 -0.00316 0.00194 0.00150
Pt2 -0.00508 0.00092 0.00514
Pb1 -0.00234 -0.00260 -0.00009
Pb2 0.01461 0.00314 0.00138
Pb3 0.00090 -0.00276 -0.00159
Pb4 0.00261 0.00051 -0.00150

F29 moved by -0.01500 0.00002 -0.00001
C1 -0.00111 -0.00441 0.00257
F1 0.00026 -0.00031 0.00246
F2 0.00239 0.00391 0.00190
F3 -0.00265 0.00140 0.00225
F4 -0.00027 -0.00029 0.00088
F5 0.00157 0.00049 -0.00007
F6 0.00209 -0.01385 0.00203
F7 -0.00197 0.00083 -0.00013
F8 -0.01350 0.01726 0.00221
F9 -0.00033 0.00070 -0.00103
F10 0.00142 0.00096 0.00018
F11 -0.00424 0.00042 0.00123
F12 -0.00021 -0.00018 0.00030
F13 -0.00226 0.00026 -0.00069
F14 0.00048 0.00283 0.00129
F15 -0.00106 0.00255 -0.00057
F16 0.00160 0.00139 0.00408
F17 0.00116 -0.00015 0.00029
F18 -0.00292 -0.00194 -0.00260
F19 0.00129 0.00052 0.00215
F20 -0.00078 -0.00064 -0.00123
F21 0.00337 0.00555 -0.00090
F22 -0.00029 -0.00141 0.00152
F23 0.00039 -0.00039 0.00117
F24 0.00454 -0.00344 -0.00032
F25 0.00083 0.00003 0.00010
F26 -0.00088 0.00186 -0.00272
F27 -0.00049 0.00012 0.00005
F28 -0.00155 -0.00437 -0.00082
F29 0.08177 -0.05034 -0.00441
F30 0.00187 0.00362 -0.00360
F31 0.00110 0.00511 -0.00589
F32 -0.00013 -0.00034 0.00136
F33 -0.00988 0.00251 0.00102
F34 0.00147 -0.00419 0.00334
F35 -0.00010 0.00086 0.00143
F36 0.00086 -0.00093 0.00133
Na1 -0.00033 -0.00312 0.00218
Na2 -0.00087 0.00149 -0.00133
Na3 0.00344 0.00017 0.00057
Na4 0.00081 -0.00157 0.00137
Si1 -0.00016 0.00213 -0.00280
Mn1 -0.05452 0.04252 -0.00051
Se1 -0.00162 -0.00064 -0.00026
Pt1 -0.00035 0.00022 -0.00066
Pt2 0.00577 -0.00092 -0.00220
Pb1 -0.00399 -0.00017 -0.00297
Pb2 -0.01411 -0.00303 0.00161
Pb3 0.00125 -0.00348 -0.00306
Pb4 0.00084 0.00046 -0.00214

F29 moved by 0.00525 0.01405 -0.00001
C1 -0.00082 -0.00634 0.00433
F1 0.00122 -0.00299 -0.00163
F2 0.00187 0.01707 0.00337
F3 0.00505 -0.00578 -0.00774
F4 0.00022 0.00203 0.00163
F5 0.00133 0.00075 -0.00053
F6 0.00748 0.01189 -0.00748
F7 -0.00213 0.00116 -0.00043
F8 -0.00732 -0.00759 0.00197
F9 0.00471 -0.00103 0.00237
F10 0.00348 0.00299 -0.00003
F11 -0.00090 -0.00112 -0.00075
F12 0.00022 0.00102 0.00007
F13 -0.00022 0.00635 -0.00184
F14 0.00175 0.00349 0.00080
F15 -0.00217 0.00364 -0.00198
F16 -0.00061 -0.00397 -0.00331
F17 -0.00106 0.00190 0.00076
F18 -0.00249 -0.00272 -0.00214
F19 0.00051 -0.00058 0.00111
F20 -0.00162 0.00383 0.00143
F21 -0.00759 0.02252 -0.00153
F22 -0.00106 0.00125 0.00321
F23 0.00041 -0.00084 0.00118
F24 -0.00018 0.01185 0.01413
F25 0.00090 -0.00048 -0.00010
F26 0.00006 0.00083 -0.00096
F27 -0.00030 0.00369 -0.00008
F28 -0.00150 -0.00506 -0.00072
F29 0.01639 -0.19526 0.01023
F30 0.00203 0.00415 -0.00447
F31 -0.00311 -0.00013 -0.01025
F32 -0.00012 0.00062 0.00101
F33 0.00122 -0.00174 0.00077
F34 0.00497 0.00893 -0.00196
F35 0.00038 -0.00051 0.00077
F36 0.00098 0.00003 0.00068
Na1 0.00228 -0.00039 0.00299
Na2 0.00037 0.00378 -0.00409
Na3 0.00013 -0.00023 -0.00064
Na4 -0.00018 -0.00603 0.00191
Si1 0.00171 -0.00913 -0.00782
Mn1 -0.00952 0.13909 -0.00498
Se1 -0.00995 -0.01498 -0.00016
Pt1 -0.00203 0.00651 0.00425
Pt2 -0.00130 0.00425 -0.00132
Pb1 -0.00596 -0.00162 0.00468
Pb2 -0.00325 0.00464 0.00905
Pb3 0.00223 -0.00535 -0.00190
Pb4 0.00348 0.00567 -0.00391

F29 moved by -0.00525 -0.01405 0.00001
C1 -0.00038 -0.00209 0.00074
F1 -0.00033 0.00122 0.00447
F2 -0.00120 -0.01492 -0.00077
F3 -0.00387 0.00365 0.00589
F4 -0.00084 -0.00219 0.00045
F5 0.00165 0.00017 0.00032
F6 -0.00634 -0.01398 0.00529
F7 -0.00218 0.00054 0.00013
F8 0.00675 0.00816 -0.00272
F9 -0.00027 0.00158 -0.00165
F10 0.00060 -0.00019 -0.00052
F11 -0.00368 0.00302 -0.00087
F12 0.00007 -0.00150 -0.00052
F13 -0.00118 -0.00413 -0.00020
F14 -0.00042 0.00226 0.00146
F15 -0.00040 0.00144 0.00127
F16 0.00088 0.00481 0.00716
F17 0.00419 -0.00312 -0.00059
F18 -0.00233 -0.00041 -0.00060
F19 0.00251 0.00168 0.00271
F20 -0.00355 -0.00272 -0.00158
F21 0.00402 -0.01833 0.00049
F22 -0.00057 -0.00535 -0.00043
F23 0.00040 -0.00006 0.00069
F24 0.00131 -0.00997 -0.01224
F25 0.00180 0.00107 -0.00323
F26 -0.00101 0.00304 -0.00347
F27 -0.00091 -0.00395 0.00038
F28 -0.00098 -0.00439 -0.00116
F29 -0.02079 0.20809 -0.01306
F30 0.00144 0.00289 -0.00240
F31 0.00290 -0.00075 0.00688
F32 -0.00032 -0.00145 0.00162
F33 -0.00178 0.00385 -0.00360
F34 -0.00094 -0.00758 0.00365
F35 0.00018 0.00293 0.00220
F36 0.00055 -0.00088 0.00019
Na1 -0.00307 -0.00201 -0.00096
Na2 0.00119 -0.00126 0.00225
Na3 0.00163 -0.00154 0.00109
Na4 0.00106 0.00380 -0.00064
Si1 0.00261 0.01694 0.00315
Mn1 0.01605 -0.15623 0.01042
Se1 0.00218 0.00804 0.00346
Pt1 -0.00150 -0.00439 -0.00345
Pt2 0.00189 -0.00427 0.00443
Pb1 -0.00031 -0.00122 -0.00783
Pb2 0.00348 -0.00463 -0.00589
Pb3 -0.00010 -0.00086 -0.00277
Pb4 -0.00005 -0.00479 0.00031

F29 moved by 0.00423 0.00017 0.01439
C1 -0.00052 -0.00341 0.00091
F1 0.00040 -0.00045 0.00268
F2 -0.00061 -0.00182 -0.00101
F3 0.00070 -0.00066 -0.00017
F4 -0.00036 -0.00006 0.00079
F5 0.00173 0.00040 0.00036
F6 -0.00117 -0.00213 -0.00293
F7 -0.00225 0.00075 0.00010
F8 0.00065 0.00013 -0.00467
F9 0.00452 0.00077 -0.00007
F10 0.00186 0.00151 -0.00033
F11 -0.00420 0.00020 0.00120
F12 0.00017 -0.00032 -0.00005
F13 -0.00062 0.00024 -0.00115
F14 0.00007 0.00325 0.00189
F15 -0.00095 0.00197 0.00013
F16 -0.00359 0.00015 0.00595
F17 0.00174 -0.00078 -0.00030
F18 -0.00151 -0.00096 0.00021
F19 0.00196 0.00117 0.00268
F20 -0.00254 -0.00007 -0.00088
F21 -0.00291 -0.00183 -0.00607
F22 -0.00086 -0.00026 0.00089
F23 0.00041 -0.00079 0.00188
F24 -0.00238 0.01856 0.00398
F25 0.00134 0.00014 -0.00139
F26 -0.00019 0.00193 -0.00177
F27 -0.00063 -0.00057 -0.00017
F28 -0.00123 -0.00447 -0.00095
F29 -0.01907 0.02228 -0.05033
F30 0.00152 0.00315 -0.00268
F31 0.00511 -0.01961 0.00685
F32 -0.00024 -0.00077 0.00158
F33 0.00092 0.00128 -0.00393
F34 0.00197 0.00072 0.00076
F35 0.00039 0.00135 0.00147
F36 0.00078 -0.00018 0.00075
Na1 -0.00006 -0.00058 0.00334
Na2 0.00006 -0.00020 -0.00598
Na3 0.00014 -0.00144 0.00106
Na4 0.00048 -0.00040 0.00076
Si1 0.00232 0.00417 0.00115
Mn1 0.01754 -0.01454 0.04653
Se1 -0.00361 -0.00319 0.00194
Pt1 -0.00307 0.00008 -0.00262
Pt2 0.00072 -0.00045 0.00288
Pb1 -0.00147 0.00005 -0.00386
Pb2 0.00362 0.00097 0.00789
Pb3 0.00081 -0.00309 -0.00346
Pb4 0.00214 -0.00214 -0.00588

F29 moved by -0.00423 -0.00017 -0.01439
C1 -0.00069 -0.00506 0.00416
F1 0.00047 -0.00132 0.00019
F2 0.00134 0.00350 0.00367
F3 0.00040 -0.00140 -0.00159
F4 -0.00026 -0.00009 0.00127
F5 0.00126 0.00053 -0.00057
F6 0.00267 0.00064 0.00045
F7 -0.00206 0.00095 -0.00039
F8 -0.00124 0.00014 0.00394
F9 -0.00003 -0.00020 0.00081
F10 0.00221 0.00129 -0.00020
F11 -0.00046 0.00165 -0.00272
F12 0.00011 -0.00014 -0.00038
F13 -0.00081 0.00198 -0.00087
F14 0.00127 0.00248 0.00035
F15 -0.00162 0.00311 -0.00087
F16 0.00401 0.00072 -0.00227
F17 0.00137 -0.00042 0.00045
F18 -0.00335 -0.00219 -0.00301
F19 0.00105 -0.00009 0.00114
F20 -0.00260 0.00121 0.00071
F21 -0.00094 0.00688 0.00497
F22 -0.00076 -0.00379 0.00186
F23 0.00040 -0.00012 0.00001
F24 0.00352 -0.01690 -0.00183
F25 0.00134 0.00043 -0.00191
F26 -0.00076 0.00191 -0.00266
F27 -0.00056 0.00033 0.00047
F28 -0.00126 -0.00495 -0.00094
F29 0.01924 -0.02194 0.04812
F30 0.00196 0.00391 -0.00420
F31 -0.00512 0.01783 -0.00995
F32 -0.00019 -0.00005 0.00106
F33 -0.00160 0.00085 0.00114
F34 0.00210 0.00060 0.00096
F35 0.00017 0.00104 0.00149
F36 0.00075 -0.00070 0.00017
Na1 -0.00079 -0.00181 -0.00132
Na2 0.00147 0.00269 0.00404
Na3 0.00163 -0.00028 -0.00062
Na4 0.00039 -0.00191 0.00056
Si1 0.00200 0.00355 -0.00576
Mn1 -0.01494 0.01078 -0.04208
Se1 -0.00420 -0.00379 0.00121
Pt1 -0.00040 0.00207 0.00340
Pt2 -0.00006 0.00045 0.00017
Pb1 -0.00483 -0.00280 0.00079
Pb2 -0.00424 -0.00147 -0.00456
Pb3 0.00134 -0.00314 -0.00121
Pb4 0.00130 0.00314 0.00229

F30 moved by 0.01500 -0.00002 0.00001
C1 0.13234 0.02701 -0.06985
F1 0.00041 -0.00044 0.00179
F2 -0.00043 0.00031 -0.00012
F3 0.00074 -0.00072 -0.00070
F4 -0.00025 -0.00042 0.00068
F5 -0.01378 -0.00942 0.04306
F6 0.00088 -0.00069 -0.00163
F7 0.05018 0.00283 -0.08399
F8 -0.00016 0.00013 -0.00046
F9 0.00199 0.00032 0.00018
F10 0.00451 0.00011 -0.00091
F11 -0.00228 0.00117 -0.00085
F12 0.00698 -0.00257 -0.00087
F13 0.00049 0.00055 -0.00125
F14 0.00096 0.00346 0.00159
F15 -0.00072 0.00321 -0.00137
F16 0.00014 -0.00008 0.00256
F17 0.00194 -0.00086 -0.00066
F18 -0.00178 0.00198 -0.00069
F19 0.00216 0.00099 0.00227
F20 -0.00293 0.00047 -0.00031
F21 -0.00188 0.00242 -0.00073
F22 -0.00065 -0.00212 0.00092
F23 0.00082 -0.00022 0.00113
F24 0.00055 0.00099 0.00106
F25 0.00129 -0.00026 -0.00187
F26 -0.00044 0.00235 -0.00221
F27 -0.00073 -0.00045 -0.00016
F28 -0.00110 -0.00535 -0.00185
F29 -0.00026 0.00069 -0.00133
F30 -0.16741 -0.05390 0.12971
F31 -0.00008 -0.00046 -0.00209
F32 -0.00944 0.03506 -0.02212
F33 -0.00020 0.00119 -0.00202
F34 0.00802 0.00238 0.00249
F35 0.00017 0.00090 0.00132
F36 0.00197 -0.00100 0.00185
Na1 -0.00126 -0.00237 0.00244
Na2 0.00074 0.00105 -0.00108
Na3 0.00091 -0.00077 0.00038
Na4 0.00043 -0.00113 0.00142
Si1 0.00252 0.00517 -0.00025
Mn1 0.00134 -0.00261 0.00295
Se1 -0.01081 -0.00217 0.00266
Pt1 -0.00348 -0.00092 -0.00057
Pt2 0.00047 0.00090 0.00276
Pb1 -0.00237 -0.00228 -0.00027
Pb2 0.00037 -0.00061 0.00152
Pb3 -0.00315 -0.00418 -0.00183
Pb4 0.00228 0.00043 -0.00274

F30 moved by -0.01500 0.00002 -0.00001
C1 -0.13396 -0.03421 0.07242
F1 0.00046 -0.00134 0.00107
F2 0.00119 0.00136 0.00280
F3 0.00038 -0.00138 -0.00110
F4 -0.00037 0.00027 0.00142
F5 0.01714 0.01015 -0.04278
F6 0.00056 -0.00087 -0.00079
F7 -0.05332 -0.00125 0.08100
F8 -0.00029 0.00006 -0.00027
F9 0.00243 0.00025 0.00054
F10 -0.00049 0.00275 0.00037
F11 -0.00235 0.00069 -0.00071
F12 -0.00704 0.00219 0.00043
F13 -0.00195 0.00169 -0.00077
F14 0.00039 0.00227 0.00065
F15 -0.00187 0.00186 0.00066
F16 0.00019 0.00095 0.00125
F17 0.00119 -0.00035 0.00084
F18 -0.00305 -0.00517 -0.00210
F19 0.00086 0.00009 0.00154
F20 -0.00223 0.00066 0.00016
F21 -0.00196 0.00250 -0.00031
F22 -0.00096 -0.00197 0.00186
F23 0.00000 -0.00069 0.00074
F24 0.00057 0.00111 0.00125
F25 0.00140 0.00084 -0.00143
F26 -0.00052 0.00149 -0.00222
F27 -0.00046 0.00019 0.00047
F28 -0.00139 -0.00408 -0.00004
F29 0.00001 -0.00003 -0.00094
F30 0.17050 0.06013 -0.13202
F31 -0.00017 -0.00066 -0.00139
F32 0.00834 -0.03614 0.02489
F33 -0.00050 0.00093 -0.00076
F34 -0.00379 -0.00102 -0.00072
F35 0.00040 0.00150 0.00165
F36 -0.00047 0.00015 -0.00099
Na1 0.00065 -0.00012 -0.00036
Na2 0.00078 0.00144 -0.00086
Na3 0.00085 -0.00095 0.00006
Na4 0.00045 -0.00115 -0.00014
Si1 0.00179 0.00258 -0.00445
Mn1 0.00159 -0.00212 0.00157
Se1 0.00312 -0.00488 0.00054
Pt1 0.00000 0.00309 0.00138
Pt2 0.00021 -0.00092 0.00026
Pb1 -0.00394 -0.00044 -0.00286
Pb2 -0.00079 0.00016 0.00182
Pb3 0.00528 -0.00205 -0.00283
Pb4 0.00114 0.00052 -0.00084

F30 moved by 0.00525 0.01405 -0.00001
C1 0.07618 0.14487 -0.10897
F1 0.00051 0.00020 0.00216
F2 -0.00083 -0.00020 -0.00166
F3 0.00060 -0.00046 -0.00046
F4 -0.00064 -0.00064 0.00021
F5 -0.00846 -0.02039 -0.00074
F6 0.00111 -0.00047 -0.00219
F7 0.00768 -0.02086 -0.01775
F8 -0.00003 0.00046 -0.00061
F9 0.00193 0.00035 -0.00005
F10 0.00083 0.00114 0.00036
F11 -0.00257 0.00184 -0.00100
F12 0.00284 -0.00224 -0.00037
F13 0.00108 -0.00032 -0.00085
F14 0.00004 0.00364 0.00148
F15 -0.00004 0.00261 -0.00196
F16 -0.00100 0.00246 0.00204
F17 0.00186 -0.00104 -0.00086
F18 0.00087 0.00687 0.00001
F19 0.00276 0.00179 0.00274
F20 -0.00291 0.00013 -0.00066
F21 -0.00191 0.00259 -0.00077
F22 -0.00087 -0.00220 0.00029
F23 0.00065 -0.00020 0.00120
F24 0.00055 0.00121 0.00088
F25 0.00125 0.00007 -0.00157
F26 -0.00029 0.00317 -0.00223
F27 -0.00078 -0.00080 -0.00015
F28 -0.00115 -0.00511 -0.00143
F29 -0.00026 0.00112 -0.00155
F30 -0.11288 -0.20018 0.20124
F31 0.00009 -0.00030 -0.00243
F32 0.03363 0.09230 -0.07714
F33 -0.00027 0.00129 -0.00199
F34 0.00347 -0.00018 0.00164
F35 0.00005 0.00129 0.00126
F36 0.00245 -0.00120 0.00249
Na1 -0.00125 -0.00280 0.00287
Na2 0.00073 0.00120 -0.00103
Na3 0.00092 -0.00105 0.00024
Na4 0.00032 -0.00086 0.00158
Si1 0.00302 0.00645 0.00143
Mn1 0.00106 -0.00339 0.00355
Se1 -0.00696 0.00139 -0.00032
Pt1 -0.00519 -0.00290 -0.00165
Pt2 0.00079 0.00016 0.00229
Pb1 -0.00173 -0.00482 0.00223
Pb2 0.00138 -0.00091 0.00342
Pb3 -0.00106 -0.00263 -0.00181
Pb4 0.00245 -0.00242 -0.00348

F30 moved by -0.00525 -0.01405 0.00001
C1 -0.07492 -0.15149 0.10514
F1 0.00036 -0.00197 0.00069
F2 0.00158 0.00191 0.00435
F3 0.00052 -0.00163 -0.00133
F4 0.00001 0.00048 0.00188
F5 0.01156 0.02097 0.00169
F6 0.00033 -0.00109 -0.00025
F7 -0.01273 0.02220 0.01812
F8 -0.00042 -0.00027 -0.00013
F9 0.00249 0.00022 0.00077
F10 0.00325 0.00167 -0.00091
F11 -0.00206 0.00003 -0.00057
F12 -0.00257 0.00180 -0.00007
F13 -0.00254 0.00257 -0.00118
F14 0.00130 0.00206 0.00075
F15 -0.00252 0.00244 0.00124
F16 0.00136 -0.00162 0.00178
F17 0.00127 -0.00017 0.00103
F18 -0.00582 -0.01039 -0.00282
F19 0.00023 -0.00072 0.00105
F20 -0.00225 0.00101 0.00051
F21 -0.00193 0.00231 -0.00028
F22 -0.00074 -0.00189 0.00249
F23 0.00016 -0.00070 0.00066
F24 0.00057 0.00088 0.00143
F25 0.00143 0.00051 -0.00173
F26 -0.00067 0.00067 -0.00219
F27 -0.00042 0.00055 0.00044
F28 -0.00134 -0.00429 -0.00045
F29 0.00002 -0.00046 -0.00071
F30 0.11324 0.20268 -0.19775
F31 -0.00034 -0.00082 -0.00105
F32 -0.03275 -0.08938 0.07645
F33 -0.00043 0.00084 -0.00079
F34 0.00058 0.00151 0.00005
F35 0.00052 0.00112 0.00171
F36 -0.00092 0.00033 -0.00161
Na1 0.00060 0.00026 -0.00072
Na2 0.00080 0.00129 -0.00090
Na3 0.00085 -0.00067 0.00020
Na4 0.00057 -0.00142 -0.00030
Si1 0.00129 0.00127 -0.00610
Mn1 0.00187 -0.00132 0.00097
Se1 -0.00080 -0.00841 0.00356
Pt1 0.00177 0.00505 0.00247
Pt2 -0.00012 -0.00021 0.00073
Pb1 -0.00455 0.00207 -0.00530
Pb2 -0.00184 0.00044 -0.00012
Pb3 0.00321 -0.00356 -0.00287
Pb4 0.00096 0.00342 -0.00009

F30 moved by 0.00423 0.00017 0.01439
C1 -0.02801 -0.07463 0.27037
F1 0.00039 -0.00176 0.00036
F2 0.00243 0.00187 0.00858
F3 0.00057 -0.00201 -0.00181
F4 0.00039 0.00004 0.00354
F5 0.02144 -0.02656 0.11640
F6 0.00023 -0.00107 -0.00008
F7 -0.05373 0.00160 0.02903
F8 -0.00057 -0.00038 0.00006
F9 0.00244 0.00040 0.00140
F10 0.00137 0.00263 -0.00112
F11 -0.00210 0.00018 -0.00047
F12 0.00096 -0.00016 -0.00223
F13 -0.00300 0.00264 -0.00077
F14 0.00120 0.00090 0.00024
F15 -0.00190 0.00117 0.00123
F16 0.00128 -0.00205 0.00104
F17 0.00119 -0.00013 0.00221
F18 -0.00360 -0.00344 -0.00341
F19 0.00065 -0.00037 0.00100
F20 -0.00207 0.00102 0.00156
F21 -0.00199 0.00250 0.00008
F22 -0.00024 -0.00222 0.00445
F23 0.00054 0.00054 -0.00021
F24 0.00059 0.00118 0.00144
F25 0.00121 0.00100 -0.00153
F26 -0.00060 0.00190 -0.00289
F27 -0.00025 0.00034 0.00200
F28 -0.00148 -0.00375 0.00007
F29 -0.00001 -0.00067 -0.00047
F30 0.07430 0.13551 -0.41757
F31 -0.00030 -0.00075 -0.00057
F32 -0.01965 -0.03994 0.00439
F33 -0.00053 0.00070 -0.00003
F34 0.00741 0.00226 0.00106
F35 0.00053 0.00147 0.00191
F36 -0.00072 0.00025 -0.00294
Na1 0.00168 0.00230 -0.00306
Na2 0.00040 0.00033 -0.00158
Na3 0.00077 -0.00117 -0.00028
Na4 0.00087 -0.00128 -0.00145
Si1 0.00033 0.00124 -0.01234
Mn1 0.00203 -0.00150 0.00004
Se1 -0.00170 -0.00849 0.00637
Pt1 0.00043 0.00290 0.00405
Pt2 0.00022 -0.00120 -0.00070
Pb1 -0.00332 0.00344 -0.00414
Pb2 -0.00275 0.00227 -0.00144
Pb3 0.00144 -0.00141 -0.00314
Pb4 0.00125 0.00241 0.00129

F30 moved by -0.00423 -0.00017 -0.01439
C1 0.03730 0.07776 -0.28854
F1 0.00048 0.00000 0.00252
F2 -0.00167 -0.00021 -0.00573
F3 0.00055 -0.00008 0.00001
F4 -0.00102 -0.00018 -0.00146
F5 -0.01948 0.02890 -0.12239
F6 0.00121 -0.00049 -0.00234
F7 0.05024 0.00011 -0.02904
F8 0.00012 0.00057 -0.00079
F9 0.00199 0.00016 -0.00068
F10 0.00274 0.00016 0.00055
F11 -0.00253 0.00169 -0.00109
F12 -0.00062 -0.00034 0.00175
F13 0.00154 -0.00040 -0.00128
F14 0.00014 0.00484 0.00201
F15 -0.00068 0.00391 -0.00194
F16 -0.00096 0.00289 0.00274
F17 0.00192 -0.00107 -0.00203
F18 -0.00121 0.00038 0.00063
F19 0.00239 0.00146 0.00282
F20 -0.00307 0.00011 -0.00173
F21 -0.00185 0.00241 -0.00113
F22 -0.00139 -0.00188 -0.00168
F23 0.00028 -0.00144 0.00210
F24 0.00053 0.00091 0.00085
F25 0.00147 -0.00043 -0.00175
F26 -0.00036 0.00196 -0.00155
F27 -0.00094 -0.00058 -0.00169
F28 -0.00101 -0.00567 -0.00195
F29 -0.00024 0.00133 -0.00181
F30 -0.08142 -0.14136 0.43839
F31 0.00005 -0.00038 -0.00292
F32 0.01935 0.03896 -0.00089
F33 -0.00016 0.00142 -0.00275
F34 -0.00321 -0.00088 0.00063
F35 0.00004 0.00094 0.00106
F36 0.00225 -0.00112 0.00381
Na1 -0.00233 -0.00484 0.00521
Na2 0.00113 0.00218 -0.00037
Na3 0.00100 -0.00056 0.00073
Na4 0.00001 -0.00100 0.00274
Si1 0.00399 0.00649 0.00767
Mn1 0.00090 -0.00323 0.00450
Se1 -0.00616 0.00148 -0.00304
Pt1 -0.00398 -0.00080 -0.00326
Pt2 0.00044 0.00117 0.00370
Pb1 -0.00300 -0.00623 0.00100
Pb2 0.00227 -0.00268 0.00478
Pb3 0.00075 -0.00482 -0.00156
Pb4 0.00219 -0.00147 -0.00489

F31 moved by 0.01500 -0.00002 0.00001
C1 -0.00033 -0.00539 0.00272
F1 -0.00072 -0.00085 0.00235
F2 0.00028 0.00090 0.00128
F3 0.00060 -0.00085 -0.00077
F4 0.00101 0.00146 0.00254
F5 0.00143 0.00070 -0.00020
F6 0.01784 0.00591 0.01861
F7 -0.00236 0.00106 -0.00007
F8 -0.00114 0.00036 -0.01358
F9 0.00739 0.00459 0.00053
F10 0.00208 0.00151 -0.00045
F11 0.00538 -0.00256 -0.00134
F12 0.00019 -0.00022 -0.00031
F13 -0.00082 0.00135 -0.00129
F14 0.00576 0.00396 0.00010
F15 -0.00293 0.00165 0.00049
F16 -0.00034 0.00000 0.00121
F17 0.00218 -0.00078 0.00022
F18 -0.00245 -0.00178 -0.00141
F19 0.00128 -0.00041 0.00090
F20 -0.00282 0.00100 0.00006
F21 -0.00538 0.00107 -0.00330
F22 -0.00084 -0.00161 0.00139
F23 0.00026 -0.00050 0.00105
F24 -0.00441 0.00136 0.00423
F25 0.00163 0.00002 -0.00084
F26 -0.00032 0.00176 -0.00213
F27 -0.00017 0.00010 0.00022
F28 -0.00084 -0.00373 -0.00073
F29 -0.00134 -0.00241 0.00464
F30 0.00178 0.00373 -0.00362
F31 -0.08015 -0.01072 -0.06265
F32 -0.00032 0.00032 0.00107
F33 0.00004 0.00105 -0.00153
F34 0.00219 0.00117 0.00061
F35 0.00492 0.00192 0.00221
F36 0.00074 -0.00021 0.00015
Na1 -0.00052 -0.00112 0.00113
Na2 0.00328 -0.00201 -0.00251
Na3 -0.00126 -0.00054 0.00077
Na4 0.00076 -0.00105 0.00069
Si1 0.00127 0.00273 -0.00292
Mn1 0.05933 0.00579 0.05370
Se1 -0.00384 -0.00433 0.00236
Pt1 -0.00095 0.00128 0.00010
Pt2 -0.00739 -0.00171 -0.00107
Pb1 -0.00145 -0.00051 -0.00193
Pb2 0.00039 -0.00203 0.00361
Pb3 -0.00050 -0.00310 -0.00372
Pb4 0.00160 0.00170 -0.00259

F31 moved by -0.01500 0.00002 -0.00001
C1 -0.00087 -0.00304 0.00233
F1 0.00159 -0.00091 0.00049
F2 0.00044 0.00075 0.00135
F3 0.00052 -0.00123 -0.00101
F4 -0.00164 -0.00164 -0.00048
F5 0.00155 0.00022 0.00000
F6 -0.01724 -0.00783 -0.02182
F7 -0.00195 0.00064 -0.00023
F8 0.00072 -0.00013 0.01262
F9 -0.00295 -0.00392 0.00016
F10 0.00199 0.00130 -0.00008
F11 -0.01019 0.00454 -0.00016
F12 0.00010 -0.00025 -0.00012
F13 -0.00061 0.00087 -0.00075
F14 -0.00449 0.00178 0.00219
F15 0.00036 0.00344 -0.00124
F16 0.00065 0.00086 0.00261
F17 0.00095 -0.00044 -0.00006
F18 -0.00237 -0.00136 -0.00136
F19 0.00174 0.00151 0.00294
F20 -0.00234 0.00013 -0.00023
F21 0.00153 0.00392 0.00235
F22 -0.00078 -0.00249 0.00136
F23 0.00055 -0.00041 0.00083
F24 0.00557 0.00075 -0.00189
F25 0.00105 0.00054 -0.00243
F26 -0.00062 0.00209 -0.00230
F27 -0.00104 -0.00037 0.00007
F28 -0.00164 -0.00568 -0.00116
F29 0.00117 0.00308 -0.00689
F30 0.00169 0.00332 -0.00324
F31 0.08033 0.01002 0.05985
F32 -0.00011 -0.00115 0.00157
F33 -0.00072 0.00108 -0.00127
F34 0.00188 0.00018 0.00109
F35 -0.00422 0.00050 0.00078
F36 0.00079 -0.00065 0.00076
Na1 -0.00016 -0.00144 0.00101
Na2 -0.00169 0.00445 0.00057
Na3 0.00302 -0.00119 -0.00030
Na4 0.00012 -0.00124 0.00062
Si1 0.00306 0.00508 -0.00167
Mn1 -0.05574 -0.01063 -0.04934
Se1 -0.00397 -0.00268 0.00082
Pt1 -0.00256 0.00084 0.00067
Pt2 0.00804 0.00163 0.00411
Pb1 -0.00519 -0.00252 -0.00086
Pb2 -0.00080 0.00158 -0.00026
Pb3 0.00265 -0.00310 -0.00096
Pb4 0.00186 -0.00075 -0.00109

F31 moved by 0.00525 0.01405 -0.00001
C1 -0.00074 -0.00582 0.00284
F1 -0.00041 -0.00168 0.00393
F2 0.00027 0.00155 0.00138
F3 0.00061 -0.00088 -0.00086
F4 0.00048 0.00147 0.00223
F5 0.00152 0.00079 -0.00015
F6 0.01328 -0.00053 0.01129
F7 -0.00224 0.00117 -0.00017
F8 -0.00108 -0.00251 -0.00770
F9 0.00917 0.00640 -0.00039
F10 0.00222 0.00161 -0.00022
F11 -0.00368 -0.00077 0.00036
F12 0.00009 0.00009 -0.00018
F13 -0.00088 0.00199 -0.00134
F14 0.00529 0.00386 -0.00016
F15 -0.00229 0.00628 -0.00299
F16 -0.00031 -0.00049 0.00072
F17 0.00112 0.00008 0.00031
F18 -0.00241 -0.00193 -0.00145
F19 0.00107 -0.00071 0.00088
F20 -0.00250 0.00152 -0.00006
F21 -0.00072 0.00850 0.01433
F22 -0.00113 0.00014 0.00093
F23 0.00011 -0.00050 0.00202
F24 -0.00045 -0.00389 0.00619
F25 0.00145 -0.00026 -0.00025
F26 -0.00024 0.00133 -0.00173
F27 -0.00047 0.00039 0.00020
F28 -0.00090 -0.00359 -0.00073
F29 -0.00595 0.00168 -0.01597
F30 0.00185 0.00382 -0.00371
F31 -0.03770 -0.07063 -0.05233
F32 -0.00020 0.00045 0.00108
F33 -0.00022 0.00097 -0.00170
F34 0.00277 0.00210 0.00045
F35 0.00249 0.00019 0.00179
F36 0.00082 -0.00043 0.00034
Na1 -0.00013 -0.00175 0.00156
Na2 0.00076 0.00972 0.00150
Na3 -0.00008 -0.00006 0.00039
Na4 0.00039 -0.00304 0.00059
Si1 0.00225 0.00022 -0.00237
Mn1 0.02838 0.04671 0.03993
Se1 -0.00482 -0.00580 0.00128
Pt1 -0.00075 0.00197 -0.00108
Pt2 -0.00445 0.00005 0.00046
Pb1 -0.00424 0.00488 -0.00132
Pb2 -0.00093 -0.00247 0.00553
Pb3 0.00173 -0.00517 -0.00257
Pb4 0.00180 0.00302 -0.00312

F31 moved by -0.00525 -0.01405 0.00001
C1 -0.00047 -0.00262 0.00221
F1 0.00128 -0.00009 -0.00106
F2 0.00045 0.00010 0.00125
F3 0.00050 -0.00120 -0.00092
F4 -0.00111 -0.00163 -0.00017
F5 0.00147 0.00014 -0.00005
F6 -0.01217 -0.00093 -0.01401
F7 -0.00208 0.00053 -0.00012
F8 0.00064 0.00263 0.00696
F9 -0.00451 -0.00560 0.00110
F10 0.00185 0.00121 -0.00032
F11 -0.00089 0.00260 -0.00193
F12 0.00019 -0.00055 -0.00025
F13 -0.00054 0.00023 -0.00069
F14 -0.00402 0.00187 0.00244
F15 -0.00026 -0.00131 0.00235
F16 0.00062 0.00134 0.00309
F17 0.00200 -0.00129 -0.00015
F18 -0.00242 -0.00122 -0.00132
F19 0.00194 0.00181 0.00296
F20 -0.00266 -0.00039 -0.00011
F21 -0.00306 -0.00389 -0.01588
F22 -0.00049 -0.00421 0.00181
F23 0.00070 -0.00042 -0.00012
F24 0.00159 0.00603 -0.00381
F25 0.00124 0.00082 -0.00302
F26 -0.00070 0.00251 -0.00268
F27 -0.00073 -0.00064 0.00009
F28 -0.00158 -0.00584 -0.00115
F29 0.00554 -0.00096 0.01351
F30 0.00163 0.00323 -0.00315
F31 0.03783 0.06838 0.04861
F32 -0.00024 -0.00128 0.00156
F33 -0.00047 0.00116 -0.00110
F34 0.00130 -0.00076 0.00125
F35 -0.00192 0.00220 0.00117
F36 0.00071 -0.00043 0.00056
Na1 -0.00055 -0.00081 0.00058
Na2 0.00062 -0.00639 -0.00297
Na3 0.00185 -0.00166 0.00006
Na4 0.00048 0.00076 0.00072
Si1 0.00209 0.00753 -0.00221
Mn1 -0.02522 -0.05095 -0.03504
Se1 -0.00297 -0.00122 0.00191
Pt1 -0.00276 0.00016 0.00182
Pt2 0.00504 -0.00004 0.00255
Pb1 -0.00230 -0.00779 -0.00156
Pb2 0.00052 0.00203 -0.00214
Pb3 0.00041 -0.00106 -0.00210
Pb4 0.00166 -0.00206 -0.00057

F31 moved by 0.00423 0.00017 0.01439
C1 -0.00067 -0.00307 -0.00050
F1 -0.00192 0.00220 0.01570
F2 0.00025 -0.00012 0.00019
F3 -0.00104 0.00111 0.00265
F4 -0.00181 -0.00241 -0.00227
F5 0.00191 0.00031 0.00078
F6 0.01561 0.00445 0.00140
F7 -0.00222 0.00068 0.00035
F8 -0.00692 -0.00205 0.00498
F9 0.00372 0.00316 -0.00252
F10 0.00192 0.00238 0.00059
F11 -0.00572 0.00220 -0.00209
F12 -0.00027 0.00080 0.00148
F13 -0.00114 0.00198 -0.00116
F14 -0.00458 0.00356 0.00517
F15 -0.00029 -0.00289 0.00095
F16 -0.00045 -0.00057 0.00261
F17 0.00134 -0.00067 -0.00143
F18 -0.00124 -0.00186 -0.00046
F19 0.00036 0.00106 0.00326
F20 -0.00199 0.00041 -0.00148
F21 -0.00252 0.01162 0.00227
F22 -0.00086 -0.00130 -0.00023
F23 0.00013 -0.00106 0.00288
F24 0.00442 0.00405 0.02254
F25 0.00137 -0.00096 0.00100
F26 0.00065 0.00051 0.00031
F27 -0.00027 0.00086 -0.00123
F28 -0.00111 -0.00397 -0.00117
F29 0.00336 -0.01039 0.00758
F30 0.00142 0.00302 -0.00222
F31 -0.07868 -0.03293 -0.24856
F32 -0.00016 -0.00103 0.00200
F33 0.00016 0.00093 -0.00300
F34 0.00305 0.00139 0.00145
F35 0.00266 0.00191 -0.00017
F36 0.00122 -0.00032 0.00327
Na1 -0.00143 -0.00025 0.00052
Na2 0.00176 0.00005 0.00125
Na3 0.00009 -0.00090 0.00121
Na4 0.00049 -0.00199 0.00323
Si1 0.00187 0.00404 0.00397
Mn1 0.05474 0.01954 0.19938
Se1 -0.00501 -0.00887 -0.00274
Pt1 -0.00029 -0.00130 -0.00900
Pt2 -0.00116 -0.00316 0.00410
Pb1 0.01281 0.00495 -0.00074
Pb2 0.00316 0.00378 0.00262
Pb3 -0.00083 -0.00066 -0.00443
Pb4 0.00416 0.00181 -0.01431

F31 moved by -0.00423 -0.00017 -0.01439
C1 -0.00054 -0.00539 0.00562
F1 0.00274 -0.00392 -0.01247
F2 0.00047 0.00180 0.00247
F3 0.00215 -0.00317 -0.00442
F4 0.00119 0.00227 0.00439
F5 0.00106 0.00062 -0.00100
F6 -0.01468 -0.00617 -0.00358
F7 -0.00209 0.00102 -0.00065
F8 0.00687 0.00238 -0.00579
F9 0.00064 -0.00267 0.00325
F10 0.00216 0.00040 -0.00115
F11 0.00122 -0.00037 0.00050
F12 0.00056 -0.00129 -0.00195
F13 -0.00027 0.00021 -0.00086
F14 0.00600 0.00220 -0.00295
F15 -0.00231 0.00797 -0.00171
F16 0.00078 0.00144 0.00118
F17 0.00179 -0.00055 0.00162
F18 -0.00359 -0.00128 -0.00233
F19 0.00265 -0.00001 0.00052
F20 -0.00318 0.00071 0.00134
F21 -0.00119 -0.00710 -0.00316
F22 -0.00075 -0.00281 0.00301
F23 0.00068 0.00017 -0.00105
F24 -0.00366 -0.00210 -0.02181
F25 0.00132 0.00155 -0.00432
F26 -0.00162 0.00337 -0.00477
F27 -0.00093 -0.00115 0.00157
F28 -0.00138 -0.00548 -0.00071
F29 -0.00371 0.01159 -0.00996
F30 0.00206 0.00404 -0.00467
F31 0.08415 0.03469 0.26629
F32 -0.00028 0.00022 0.00062
F33 -0.00087 0.00120 0.00026
F34 0.00099 -0.00009 0.00024
F35 -0.00213 0.00049 0.00315
F36 0.00031 -0.00056 -0.00244
Na1 0.00078 -0.00234 0.00162
Na2 -0.00028 0.00280 -0.00302
Na3 0.00170 -0.00083 -0.00081
Na4 0.00039 -0.00028 -0.00198
Si1 0.00246 0.00375 -0.00871
Mn1 -0.05673 -0.02722 -0.21549
Se1 -0.00276 0.00204 0.00602
Pt1 -0.00315 0.00337 0.00988
Pt2 0.00184 0.00317 -0.00110
Pb1 -0.01935 -0.00787 -0.00217
Pb2 -0.00363 -0.00430 0.00064
Pb3 0.00299 -0.00559 -0.00020
Pb4 -0.00083 -0.00091 0.01104

F32 moved by 0.01500 -0.00002 0.00001
C1 0.11893 0.04133 0.00882
F1 0.00038 -0.00068 0.00142
F2 0.00018 0.00065 0.00110
F3 0.00065 -0.00094 -0.00084
F4 -0.00011 -0.00030 0.00126
F5 0.02202 0.06356 0.03758
F6 0.00068 -0.00080 -0.00105
F7 -0.00283 -0.06327 -0.01594
F8 -0.00027 0.00008 -0.00033
F9 0.00206 0.00038 0.00049
F10 0.00517 0.00141 -0.00172
F11 -0.00220 0.00079 -0.00076
F12 0.00098 -0.00091 -0.00066
F13 -0.00007 0.00048 -0.00079
F14 0.00151 0.00265 0.00148
F15 0.00036 0.00260 -0.00373
F16 -0.00005 0.00050 0.00225
F17 0.00193 -0.00081 -0.00010
F18 -0.00209 -0.00085 -0.00124
F19 0.00174 0.00094 0.00194
F20 -0.00279 0.00052 0.00014
F21 -0.00192 0.00259 -0.00057
F22 -0.00045 -0.00232 0.00186
F23 0.00092 0.00028 0.00051
F24 0.00061 0.00110 0.00124
F25 0.00123 0.00000 -0.00195
F26 -0.00033 0.00273 -0.00237
F27 -0.00061 -0.00035 0.00042
F28 -0.00124 -0.00494 -0.00128
F29 -0.00022 0.00048 -0.00114
F30 -0.00683 0.04217 -0.02163
F31 -0.00023 -0.00050 -0.00165
F32 -0.13798 -0.08327 -0.00797
F33 -0.00028 0.00110 -0.00157
F34 0.00341 0.00054 0.00178
F35 0.00028 0.00106 0.00148
F36 0.00697 -0.00009 0.00286
Na1 -0.00079 -0.00187 0.00187
Na2 0.00056 0.00064 -0.00128
Na3 0.00088 -0.00093 0.00008
Na4 0.00058 -0.00100 0.00084
Si1 0.00193 0.00474 -0.00308
Mn1 0.00160 -0.00263 0.00214
Se1 -0.00884 -0.00259 -0.00013
Pt1 -0.00251 -0.00061 0.00076
Pt2 0.00042 0.00029 0.00201
Pb1 -0.00147 -0.00138 -0.00037
Pb2 0.00010 -0.00008 0.00124
Pb3 -0.00373 -0.00277 -0.00158
Pb4 0.00177 0.00032 -0.00186

F32 moved by -0.01500 0.00002 -0.00001
C1 -0.11929 -0.04891 -0.00354
F1 0.00049 -0.00107 0.00145
F2 0.00053 0.00100 0.00153
F3 0.00047 -0.00113 -0.00094
F4 -0.00052 0.00014 0.00082
F5 -0.01893 -0.06392 -0.03869
F6 0.00077 -0.00075 -0.00140
F7 -0.00183 0.06449 0.01546
F8 -0.00018 0.00011 -0.00040
F9 0.00236 0.00018 0.00023
F10 -0.00118 0.00140 0.00124
F11 -0.00244 0.00108 -0.00081
F12 -0.00067 0.00042 0.00021
F13 -0.00133 0.00171 -0.00123
F14 -0.00019 0.00309 0.00076
F15 -0.00291 0.00246 0.00293
F16 0.00036 0.00040 0.00157
F17 0.00120 -0.00041 0.00027
F18 -0.00273 -0.00226 -0.00152
F19 0.00128 0.00016 0.00188
F20 -0.00237 0.00061 -0.00030
F21 -0.00192 0.00233 -0.00047
F22 -0.00117 -0.00178 0.00090
F23 -0.00010 -0.00116 0.00136
F24 0.00051 0.00100 0.00106
F25 0.00145 0.00058 -0.00135
F26 -0.00061 0.00118 -0.00205
F27 -0.00059 0.00008 -0.00010
F28 -0.00125 -0.00447 -0.00060
F29 -0.00003 0.00020 -0.00114
F30 0.01096 -0.03491 0.01463
F31 -0.00002 -0.00062 -0.00184
F32 0.13605 0.08304 0.01148
F33 -0.00041 0.00103 -0.00122
F34 0.00067 0.00077 -0.00007
F35 0.00028 0.00135 0.00149
F36 -0.00515 -0.00074 -0.00188
Na1 0.00011 -0.00072 0.00030
Na2 0.00097 0.00184 -0.00066
Na3 0.00089 -0.00080 0.00036
Na4 0.00030 -0.00127 0.00046
Si1 0.00240 0.00307 -0.00154
Mn1 0.00132 -0.00212 0.00240
Se1 0.00101 -0.00429 0.00330
Pt1 -0.00102 0.00263 0.00003
Pt2 0.00026 -0.00033 0.00102
Pb1 -0.00477 -0.00142 -0.00265
Pb2 -0.00052 -0.00038 0.00210
Pb3 0.00585 -0.00340 -0.00309
Pb4 0.00166 0.00060 -0.00174

F32 moved by 0.00525 0.01405 -0.00001
C1 0.07552 0.32131 0.02600
F1 0.00055 0.00085 0.00203
F2 -0.00028 -0.00001 0.00013
F3 0.00034 -0.00007 -0.00017
F4 -0.00104 -0.00203 0.00085
F5 0.05351 0.06320 0.05418
F6 0.00141 -0.00010 -0.00335
F7 -0.04258 0.06167 0.02220
F8 0.00007 0.00075 -0.00053
F9 0.00154 0.00079 0.00052
F10 0.00006 -0.00053 0.00061
F11 -0.00327 0.00341 -0.00129
F12 0.00153 -0.00274 -0.00148
F13 0.00080 -0.00086 -0.00045
F14 -0.00144 0.00181 0.00060
F15 0.00243 -0.00004 -0.00388
F16 -0.00036 0.00279 0.00161
F17 0.00183 -0.00127 0.00007
F18 -0.00071 0.00142 -0.00072
F19 0.00227 0.00268 0.00243
F20 -0.00275 -0.00006 0.00011
F21 -0.00189 0.00253 -0.00063
F22 -0.00030 -0.00287 0.00219
F23 0.00094 0.00223 -0.00053
F24 0.00076 0.00134 0.00084
F25 0.00099 0.00172 -0.00113
F26 0.00003 0.00616 -0.00256
F27 -0.00066 -0.00135 0.00099
F28 -0.00151 -0.00386 -0.00008
F29 -0.00022 0.00145 -0.00149
F30 0.03160 0.09365 -0.05793
F31 0.00053 0.00007 -0.00254
F32 -0.12233 -0.53870 -0.04888
F33 -0.00045 0.00134 -0.00107
F34 0.00057 -0.00193 0.00026
F35 -0.00023 0.00243 0.00135
F36 0.00650 -0.00208 0.00350
Na1 -0.00185 -0.00346 0.00387
Na2 0.00001 -0.00046 -0.00165
Na3 0.00098 -0.00148 -0.00056
Na4 0.00059 -0.00020 0.00058
Si1 0.00240 0.00795 -0.00283
Mn1 0.00041 -0.00397 0.00341
Se1 -0.00561 0.00594 -0.00127
Pt1 -0.00422 -0.00762 0.00083
Pt2 0.00211 -0.00289 0.00007
Pb1 0.00040 -0.00571 0.00730
Pb2 0.00108 -0.00117 0.00301
Pb3 -0.00228 0.00260 -0.00241
Pb4 0.00223 -0.00457 -0.00217

F32 moved by -0.00525 -0.01405 0.00001
C1 -0.08404 -0.37737 -0.02652
F1 0.00032 -0.00259 0.00084
F2 0.00100 0.00168 0.00251
F3 0.00077 -0.00200 -0.00160
F4 0.00040 0.00186 0.00121
F5 -0.05249 -0.06435 -0.05666
F6 0.00004 -0.00145 0.00089
F7 0.03965 -0.06117 -0.02313
F8 -0.00052 -0.00056 -0.00021
F9 0.00288 -0.00023 0.00019
F10 0.00410 0.00335 -0.00119
F11 -0.00136 -0.00154 -0.00028
F12 -0.00125 0.00229 0.00104
F13 -0.00223 0.00310 -0.00160
F14 0.00279 0.00390 0.00166
F15 -0.00503 0.00508 0.00318
F16 0.00069 -0.00192 0.00221
F17 0.00129 0.00006 0.00009
F18 -0.00412 -0.00457 -0.00206
F19 0.00073 -0.00157 0.00138
F20 -0.00241 0.00119 -0.00027
F21 -0.00195 0.00237 -0.00042
F22 -0.00133 -0.00121 0.00055
F23 -0.00013 -0.00313 0.00241
F24 0.00037 0.00074 0.00146
F25 0.00169 -0.00114 -0.00217
F26 -0.00096 -0.00225 -0.00184
F27 -0.00054 0.00110 -0.00071
F28 -0.00097 -0.00556 -0.00181
F29 -0.00002 -0.00078 -0.00079
F30 -0.02923 -0.09014 0.05351
F31 -0.00078 -0.00119 -0.00096
F32 0.13075 0.59224 0.05750
F33 -0.00024 0.00079 -0.00173
F34 0.00348 0.00330 0.00142
F35 0.00080 -0.00003 0.00162
F36 -0.00492 0.00118 -0.00258
Na1 0.00119 0.00090 -0.00176
Na2 0.00153 0.00296 -0.00028
Na3 0.00078 -0.00024 0.00100
Na4 0.00029 -0.00208 0.00072
Si1 0.00194 -0.00020 -0.00175
Mn1 0.00251 -0.00075 0.00114
Se1 -0.00221 -0.01296 0.00449
Pt1 0.00072 0.00971 -0.00007
Pt2 -0.00144 0.00286 0.00297
Pb1 -0.00665 0.00297 -0.01032
Pb2 -0.00152 0.00069 0.00033
Pb3 0.00445 -0.00885 -0.00228
Pb4 0.00120 0.00555 -0.00143

F32 moved by 0.00423 0.00017 0.01439
C1 0.04079 0.04783 0.11781
F1 0.00036 -0.00073 0.00087
F2 0.00067 0.00099 0.00249
F3 0.00056 -0.00122 -0.00105
F4 0.00007 0.00005 0.00199
F5 0.04384 0.07406 0.02295
F6 0.00038 -0.00098 -0.00014
F7 -0.01325 0.01456 -0.01682
F8 -0.00051 -0.00006 -0.00009
F9 0.00236 0.00034 0.00086
F10 0.00080 0.00140 -0.00007
F11 -0.00201 -0.00006 -0.00053
F12 0.00036 -0.00073 -0.00112
F13 -0.00072 0.00081 -0.00053
F14 0.00123 0.00221 0.00062
F15 -0.00370 0.00191 0.00263
F16 0.00033 0.00012 0.00177
F17 0.00145 -0.00057 0.00077
F18 -0.00267 -0.00217 -0.00181
F19 0.00128 0.00067 0.00148
F20 -0.00252 0.00061 0.00067
F21 -0.00197 0.00262 -0.00012
F22 -0.00052 -0.00229 0.00257
F23 0.00072 0.00059 0.00002
F24 0.00064 0.00126 0.00158
F25 0.00128 0.00059 -0.00181
F26 -0.00039 0.00304 -0.00253
F27 -0.00051 -0.00033 0.00126
F28 -0.00132 -0.00452 -0.00076
F29 -0.00020 0.00010 -0.00087
F30 -0.02313 -0.05479 0.00074
F31 -0.00038 -0.00069 -0.00097
F32 -0.04856 -0.08145 -0.13016
F33 -0.00036 0.00095 -0.00093
F34 0.00342 -0.00023 0.00153
F35 0.00052 0.00121 0.00173
F36 0.00356 -0.00014 0.00020
Na1 0.00017 -0.00026 -0.00006
Na2 0.00057 0.00062 -0.00128
Na3 0.00080 -0.00123 -0.00036
Na4 0.00060 -0.00126 -0.00028
Si1 0.00171 0.00408 -0.00631
Mn1 0.00200 -0.00233 0.00069
Se1 -0.00521 -0.00271 0.00123
Pt1 -0.00133 -0.00018 0.00209
Pt2 0.00004 -0.00018 0.00081
Pb1 -0.00227 -0.00012 0.00076
Pb2 -0.00052 0.00087 0.00037
Pb3 0.00004 -0.00240 -0.00128
Pb4 0.00153 0.00020 -0.00064

F32 moved by -0.00423 -0.00017 -0.01439
C1 -0.04150 -0.05546 -0.11182
F1 0.00051 -0.00101 0.00200
F2 0.00004 0.00066 0.00014
F3 0.00056 -0.00086 -0.00073
F4 -0.00069 -0.00022 0.00010
F5 -0.04207 -0.07513 -0.02336
F6 0.00107 -0.00057 -0.00231
F7 0.00866 -0.01205 0.01697
F8 0.00006 0.00026 -0.00065
F9 0.00206 0.00023 -0.00014
F10 0.00326 0.00138 -0.00047
F11 -0.00263 0.00195 -0.00104
F12 -0.00006 0.00024 0.00067
F13 -0.00069 0.00139 -0.00149
F14 0.00010 0.00351 0.00162
F15 0.00122 0.00316 -0.00345
F16 -0.00001 0.00078 0.00204
F17 0.00168 -0.00065 -0.00060
F18 -0.00215 -0.00094 -0.00095
F19 0.00174 0.00044 0.00234
F20 -0.00264 0.00052 -0.00082
F21 -0.00187 0.00229 -0.00093
F22 -0.00110 -0.00181 0.00019
F23 0.00009 -0.00148 0.00184
F24 0.00049 0.00083 0.00072
F25 0.00140 0.00000 -0.00148
F26 -0.00055 0.00086 -0.00189
F27 -0.00069 0.00006 -0.00095
F28 -0.00117 -0.00489 -0.00112
F29 -0.00005 0.00058 -0.00141
F30 0.02629 0.06172 -0.00806
F31 0.00014 -0.00043 -0.00253
F32 0.04933 0.08100 0.13227
F33 -0.00033 0.00118 -0.00186
F34 0.00067 0.00152 0.00019
F35 0.00004 0.00121 0.00124
F36 -0.00196 -0.00074 0.00071
Na1 -0.00085 -0.00233 0.00223
Na2 0.00095 0.00186 -0.00066
Na3 0.00097 -0.00050 0.00080
Na4 0.00028 -0.00101 0.00158
Si1 0.00262 0.00373 0.00168
Mn1 0.00092 -0.00242 0.00386
Se1 -0.00262 -0.00419 0.00194
Pt1 -0.00220 0.00221 -0.00131
Pt2 0.00065 0.00013 0.00220
Pb1 -0.00405 -0.00255 -0.00396
Pb2 0.00011 -0.00133 0.00298
Pb3 0.00211 -0.00378 -0.00339
Pb4 0.00190 0.00070 -0.00297

F33 moved by 0.01500 -0.00002 0.00001
C1 -0.00118 -0.00384 0.00298
F1 0.00078 -0.00091 0.00139
F2 0.00292 0.00055 0.00074
F3 -0.00055 -0.00130 -0.00055
F4 -0.00022 -0.00005 0.00112
F5 0.00156 0.00041 -0.00015
F6 0.00312 -0.00311 -0.00059
F7 -0.00188 0.00064 -0.00026
F8 0.00311 0.00120 -0.00079
F9 0.00295 0.00101 -0.00899
F10 0.00181 0.00146 -0.00030
F11 -0.00713 0.00131 0.00417
F12 -0.00008 -0.00017 -0.00027
F13 -0.00171 0.00212 -0.00176
F14 0.00038 0.00331 0.00141
F15 -0.00120 0.00247 -0.00024
F16 0.00138 0.00286 0.00471
F17 0.00175 -0.00042 0.00030
F18 -0.00229 -0.00195 -0.00210
F19 0.00088 0.00066 0.00198
F20 -0.00212 -0.00012 -0.00051
F21 -0.00155 0.00153 -0.00061
F22 -0.00033 -0.00180 0.00153
F23 0.00039 -0.00030 0.00088
F24 0.00101 0.00081 -0.00015
F25 -0.01184 0.00154 -0.01517
F26 -0.00065 0.00188 -0.00276
F27 -0.00051 -0.00016 0.00016
F28 -0.00218 -0.00599 0.00149
F29 0.00939 -0.00161 -0.00258
F30 0.00189 0.00356 -0.00368
F31 0.00026 -0.00057 -0.00131
F32 -0.00015 -0.00055 0.00128
F33 -0.06748 -0.00509 0.06831
F34 0.00074 -0.00170 0.00175
F35 -0.00004 0.00138 -0.00035
F36 0.00065 -0.00009 0.00008
Na1 0.00472 0.00228 -0.00370
Na2 -0.00044 0.00123 -0.00162
Na3 0.00339 0.00021 0.00033
Na4 0.00099 -0.00117 0.00041
Si1 0.00061 0.00345 -0.00228
Mn1 -0.00406 0.00123 0.00344
Se1 -0.00185 -0.00330 0.00291
Pt1 -0.00114 0.00116 0.00155
Pt2 0.06869 0.00290 -0.04592
Pb1 -0.00268 -0.00100 -0.00282
Pb2 -0.00176 -0.00065 -0.00073
Pb3 0.00101 -0.00343 -0.00292
Pb4 0.00065 -0.00183 0.00016

F33 moved by -0.01500 0.00002 -0.00001
C1 -0.00003 -0.00460 0.00211
F1 0.00010 -0.00086 0.00148
F2 -0.00221 0.00115 0.00192
F3 0.00167 -0.00079 -0.00123
F4 -0.00040 -0.00010 0.00096
F5 0.00142 0.00052 -0.00006
F6 -0.00168 0.00152 -0.00183
F7 -0.00243 0.00106 -0.00004
F8 -0.00359 -0.00105 0.00005
F9 0.00121 -0.00039 0.01019
F10 0.00227 0.00135 -0.00025
F11 0.00249 0.00051 -0.00558
F12 0.00037 -0.00030 -0.00017
F13 0.00029 0.00009 -0.00026
F14 0.00096 0.00243 0.00083
F15 -0.00137 0.00261 -0.00048
F16 -0.00109 -0.00206 -0.00098
F17 0.00137 -0.00079 -0.00013
F18 -0.00255 -0.00120 -0.00068
F19 0.00213 0.00043 0.00184
F20 -0.00303 0.00126 0.00036
F21 -0.00228 0.00336 -0.00044
F22 -0.00129 -0.00228 0.00124
F23 0.00042 -0.00061 0.00099
F24 0.00010 0.00128 0.00242
F25 0.01468 -0.00095 0.01190
F26 -0.00030 0.00198 -0.00167
F27 -0.00069 -0.00009 0.00015
F28 -0.00034 -0.00344 -0.00338
F29 -0.00938 0.00219 0.00027
F30 0.00159 0.00350 -0.00321
F31 -0.00050 -0.00055 -0.00216
F32 -0.00028 -0.00028 0.00135
F33 0.06634 0.00692 -0.07080
F34 0.00335 0.00309 -0.00008
F35 0.00062 0.00102 0.00335
F36 0.00088 -0.00077 0.00081
Na1 -0.00522 -0.00461 0.00545
Na2 0.00195 0.00127 -0.00034
Na3 -0.00162 -0.00195 0.00010
Na4 -0.00011 -0.00109 0.00088
Si1 0.00372 0.00427 -0.00238
Mn1 0.00699 -0.00587 0.00108
Se1 -0.00598 -0.00370 0.00031
Pt1 -0.00235 0.00097 -0.00074
Pt2 -0.06758 -0.00283 0.04846
Pb1 -0.00359 -0.00179 -0.00030
Pb2 0.00109 0.00026 0.00406
Pb3 0.00114 -0.00279 -0.00175
Pb4 0.00277 0.00276 -0.00365

F33 moved by 0.00525 0.01405 -0.00001
C1 -0.00098 -0.00453 0.00342
F1 0.00060 -0.00109 0.00107
F2 0.00189 0.00192 0.00171
F3 0.00029 -0.00253 -0.00152
F4 0.00000 0.00066 0.00132
F5 0.00148 0.00049 -0.00028
F6 -0.00186 0.00093 -0.00189
F7 -0.00201 0.00077 -0.00031
F8 0.00288 0.00012 -0.00012
F9 0.00269 -0.00042 -0.00006
F10 0.00248 0.00197 -0.00051
F11 -0.00317 0.00111 -0.00004
F12 0.00004 -0.00014 -0.00084
F13 -0.00298 0.00531 -0.00442
F14 0.00100 0.00356 0.00084
F15 -0.00168 0.00300 -0.00032
F16 -0.00006 -0.00028 0.00068
F17 0.00197 0.00010 0.00052
F18 -0.00250 -0.00200 -0.00190
F19 0.00124 0.00045 0.00173
F20 -0.00268 0.00076 -0.00003
F21 -0.00201 0.00296 -0.00039
F22 -0.00046 -0.00181 0.00190
F23 0.00043 -0.00087 0.00112
F24 0.00059 0.00117 0.00149
F25 -0.00260 -0.01481 -0.00939
F26 -0.00061 0.00166 -0.00122
F27 -0.00053 0.00137 -0.00016
F28 -0.00378 -0.00930 0.00623
F29 0.00181 -0.00263 -0.00100
F30 0.00191 0.00372 -0.00392
F31 -0.00001 -0.00065 -0.00172
F32 -0.00017 -0.00020 0.00118
F33 -0.02980 -0.04418 0.04131
F34 0.00172 0.00013 0.00105
F35 0.00194 -0.00022 -0.00994
F36 0.00038 0.00016 -0.00094
Na1 0.00556 0.00509 -0.00492
Na2 0.00023 0.00177 -0.00135
Na3 0.00130 -0.00192 -0.00084
Na4 0.00111 -0.00335 -0.00040
Si1 0.00077 0.00063 -0.00333
Mn1 0.00136 -0.00059 0.00180
Se1 -0.00203 -0.00656 0.00533
Pt1 -0.00169 0.00265 0.00060
Pt2 0.02591 0.05842 -0.02020
Pb1 -0.00242 -0.00241 -0.00056
Pb2 0.00025 0.00408 0.00212
Pb3 0.00084 -0.00402 -0.00251
Pb4 0.00136 -0.00037 -0.00042

F33 moved by -0.00525 -0.01405 0.00001
C1 -0.00024 -0.00391 0.00166
F1 0.00028 -0.00067 0.00179
F2 -0.00114 -0.00026 0.00092
F3 0.00082 0.00044 -0.00028
F4 -0.00062 -0.00081 0.00077
F5 0.00151 0.00043 0.00007
F6 0.00335 -0.00252 -0.00053
F7 -0.00229 0.00093 0.00001
F8 -0.00341 0.00005 -0.00063
F9 0.00172 0.00100 0.00079
F10 0.00160 0.00085 -0.00004
F11 -0.00147 0.00075 -0.00151
F12 0.00025 -0.00033 0.00039
F13 0.00152 -0.00301 0.00232
F14 0.00034 0.00219 0.00142
F15 -0.00090 0.00208 -0.00040
F16 0.00038 0.00115 0.00313
F17 0.00116 -0.00131 -0.00034
F18 -0.00233 -0.00114 -0.00088
F19 0.00176 0.00064 0.00209
F20 -0.00247 0.00036 -0.00013
F21 -0.00183 0.00195 -0.00066
F22 -0.00115 -0.00228 0.00087
F23 0.00038 -0.00004 0.00075
F24 0.00053 0.00092 0.00078
F25 0.00530 0.01550 0.00601
F26 -0.00034 0.00220 -0.00322
F27 -0.00067 -0.00163 0.00047
F28 0.00124 -0.00008 -0.00786
F29 -0.00207 0.00330 -0.00128
F30 0.00156 0.00333 -0.00297
F31 -0.00024 -0.00046 -0.00177
F32 -0.00027 -0.00063 0.00145
F33 0.02857 0.04652 -0.04274
F34 0.00234 0.00119 0.00066
F35 -0.00149 0.00243 0.01342
F36 0.00115 -0.00101 0.00181
Na1 -0.00592 -0.00751 0.00660
Na2 0.00129 0.00074 -0.00059
Na3 0.00038 -0.00017 0.00121
Na4 -0.00022 0.00104 0.00168
Si1 0.00354 0.00714 -0.00131
Mn1 0.00160 -0.00417 0.00273
Se1 -0.00572 -0.00045 -0.00206
Pt1 -0.00182 -0.00052 0.00021
Pt2 -0.02478 -0.05829 0.02175
Pb1 -0.00387 -0.00039 -0.00256
Pb2 -0.00064 -0.00454 0.00123
Pb3 0.00130 -0.00221 -0.00217
Pb4 0.00206 0.00126 -0.00310

F33 moved by 0.00423 0.00017 0.01439
C1 0.00104 -0.00538 -0.00098
F1 -0.00128 0.00049 0.00416
F2 0.00108 -0.00166 -0.00093
F3 0.00263 0.00017 0.01293
F4 -0.00040 -0.00079 -0.00017
F5 0.00154 0.00069 0.00061
F6 0.00119 -0.00051 -0.00308
F7 -0.00309 0.00161 0.00066
F8 0.00315 0.00160 -0.00124
F9 0.00024 0.00121 -0.00749
F10 0.00124 0.00021 0.00066
F11 -0.00079 -0.00014 -0.00080
F12 0.00005 -0.00053 0.00079
F13 0.00101 -0.00287 0.00121
F14 0.00089 0.00199 0.00108
F15 -0.00085 0.00259 -0.00049
F16 0.00205 0.00455 0.00822
F17 0.00209 -0.00079 -0.00119
F18 -0.00303 -0.00054 0.00067
F19 0.00369 0.00083 0.00307
F20 -0.00258 -0.00038 -0.00157
F21 -0.00197 0.00299 -0.00087
F22 -0.00076 -0.00145 -0.00008
F23 0.00068 -0.00138 0.00273
F24 0.00002 0.00121 0.00428
F25 -0.01447 -0.00557 0.03150
F26 -0.00062 0.00191 0.00022
F27 -0.00058 -0.00012 -0.00061
F28 -0.00053 -0.00258 -0.00257
F29 0.00019 0.00286 -0.00343
F30 0.00118 0.00315 -0.00197
F31 -0.00014 -0.00082 -0.00322
F32 -0.00037 -0.00004 0.00181
F33 0.05025 0.01687 -0.26923
F34 0.00105 -0.00160 0.00212
F35 0.00051 -0.00151 -0.00264
F36 0.00105 -0.00209 0.00297
Na1 -0.00267 -0.00304 0.00555
Na2 0.00161 0.00108 -0.00035
Na3 0.00044 -0.00565 0.00206
Na4 0.00062 -0.00123 0.00256
Si1 0.00185 0.00572 0.00309
Mn1 0.00015 -0.00579 0.00496
Se1 -0.00391 0.00128 -0.00362
Pt1 -0.00035 -0.00216 -0.00977
Pt2 -0.03304 -0.00898 0.23771
Pb1 -0.00536 0.00103 -0.00075
Pb2 -0.00845 0.00173 -0.00095
Pb3 0.00053 -0.00337 -0.00292
Pb4 0.00322 0.00524 -0.01473

F33 moved by -0.00423 -0.00017 -0.01439
C1 -0.00223 -0.00310 0.00604
F1 0.00216 -0.00228 -0.00132
F2 -0.00039 0.00333 0.00359
F3 -0.00161 -0.00223 -0.01521
F4 -0.00023 0.00064 0.00224
F5 0.00144 0.00024 -0.00082
F6 0.00021 -0.00101 0.00064
F7 -0.00122 0.00010 -0.00095
F8 -0.00362 -0.00142 0.00052
F9 0.00428 -0.00063 0.00789
F10 0.00283 0.00259 -0.00120
F11 -0.00386 0.00203 -0.00081
F12 0.00023 0.00007 -0.00122
F13 -0.00241 0.00508 -0.00321
F14 0.00045 0.00373 0.00115
F15 -0.00172 0.00249 -0.00025
F16 -0.00172 -0.00368 -0.00438
F17 0.00104 -0.00043 0.00135
F18 -0.00181 -0.00260 -0.00343
F19 -0.00066 0.00024 0.00074
F20 -0.00258 0.00152 0.00142
F21 -0.00187 0.00193 -0.00017
F22 -0.00087 -0.00265 0.00283
F23 0.00013 0.00047 -0.00086
F24 0.00110 0.00089 -0.00194
F25 0.01654 0.00596 -0.03393
F26 -0.00033 0.00193 -0.00465
F27 -0.00062 -0.00013 0.00092
F28 -0.00192 -0.00687 0.00053
F29 -0.00053 -0.00218 0.00117
F30 0.00230 0.00390 -0.00491
F31 -0.00011 -0.00029 -0.00027
F32 -0.00007 -0.00077 0.00082
F33 -0.04591 -0.01419 0.24924
F34 0.00303 0.00295 -0.00041
F35 0.00012 0.00397 0.00535
F36 0.00048 0.00121 -0.00207
Na1 0.00231 0.00070 -0.00373
Na2 -0.00005 0.00141 -0.00155
Na3 0.00130 0.00384 -0.00170
Na4 0.00025 -0.00101 -0.00126
Si1 0.00249 0.00207 -0.00771
Mn1 0.00283 0.00101 -0.00047
Se1 -0.00390 -0.00825 0.00677
Pt1 -0.00319 0.00434 0.01060
Pt2 0.02899 0.00814 -0.21655
Pb1 -0.00093 -0.00381 -0.00229
Pb2 0.00804 -0.00219 0.00417
Pb3 0.00162 -0.00285 -0.00172
Pb4 0.00023 -0.00413 0.01096

F34 moved by 0.01500 -0.00002 0.00001
C1 -0.01151 0.00108 -0.00542
F1 0.00009 -0.00032 0.00197
F2 0.00364 0.00108 -0.00353
F3 -0.00099 -0.00100 0.00082
F4 -0.00005 -0.00079 -0.00026
F5 0.00465 0.00013 0.00209
F6 0.00027 -0.00054 -0.00086
F7 0.00250 -0.00011 0.00494
F8 0.00186 0.00460 -0.00084
F9 0.00135 0.00081 -0.00222
F10 0.03022 0.01274 -0.01354
F11 -0.00307 0.00141 -0.00100
F12 0.03559 0.00536 -0.02260
F13 0.00816 -0.00330 0.00701
F14 0.00079 0.00333 0.00001
F15 -0.00237 0.00242 -0.00014
F16 0.00179 0.00664 0.00375
F17 0.00353 -0.00128 -0.00130
F18 -0.00224 -0.00087 -0.00107
F19 0.00213 0.00124 0.00194
F20 -0.00387 -0.00039 -0.00268
F21 -0.00126 0.00744 0.00330
F22 -0.00027 -0.00226 -0.00010
F23 0.00035 -0.00099 0.00067
F24 0.00089 0.00546 0.00291
F25 0.00158 0.00103 -0.00259
F26 -0.00055 0.00216 -0.00224
F27 0.00081 -0.00205 -0.00211
F28 -0.00148 -0.00499 -0.00078
F29 0.00048 0.00330 -0.00142
F30 0.00752 0.00287 0.00028
F31 0.00004 0.00017 -0.00073
F32 0.00114 -0.00246 0.00236
F33 -0.00165 0.00122 -0.00205
F34 -0.13225 -0.05484 -0.00496
F35 0.00023 0.00152 0.00138
F36 -0.00757 0.00028 -0.01186
Na1 -0.00272 -0.00068 0.00105
Na2 0.00049 0.00083 -0.00062
Na3 0.00078 -0.00093 -0.00010
Na4 0.00133 -0.00031 -0.00132
Si1 -0.00113 0.00728 0.00601
Mn1 0.00029 -0.01067 -0.00102
Se1 0.05613 0.04762 0.02980
Pt1 -0.00190 -0.00017 -0.00065
Pt2 0.00192 -0.00074 0.00257
Pb1 -0.00312 -0.00139 -0.00146
Pb2 0.00345 -0.02143 0.01500
Pb3 0.00291 -0.00167 0.00238
Pb4 0.00113 -0.00776 -0.00085

F34 moved by -0.01500 0.00002 -0.00001
C1 0.01026 -0.00957 0.01069
F1 0.00078 -0.00144 0.00092
F2 -0.00299 0.00055 0.00632
F3 0.00209 -0.00107 -0.00259
F4 -0.00056 0.00064 0.00234
F5 -0.00166 0.00080 -0.00233
F6 0.00119 -0.00100 -0.00158
F7 -0.00678 0.00179 -0.00536
F8 -0.00229 -0.00430 0.00009
F9 0.00304 -0.00024 0.00287
F10 -0.02590 -0.00982 0.01293
F11 -0.00157 0.00047 -0.00057
F12 -0.03365 -0.00560 0.02101
F13 -0.00918 0.00578 -0.00884
F14 0.00055 0.00242 0.00223
F15 -0.00022 0.00266 -0.00060
F16 -0.00143 -0.00580 0.00010
F17 -0.00041 0.00007 0.00147
F18 -0.00260 -0.00228 -0.00170
F19 0.00089 -0.00015 0.00187
F20 -0.00123 0.00150 0.00247
F21 -0.00257 -0.00250 -0.00433
F22 -0.00133 -0.00184 0.00287
F23 0.00045 0.00007 0.00121
F24 0.00024 -0.00334 -0.00059
F25 0.00110 -0.00045 -0.00072
F26 -0.00040 0.00170 -0.00219
F27 -0.00201 0.00181 0.00245
F28 -0.00101 -0.00445 -0.00112
F29 -0.00066 -0.00257 -0.00088
F30 -0.00428 0.00418 -0.00733
F31 -0.00028 -0.00128 -0.00277
F32 -0.00159 0.00166 0.00024
F33 0.00095 0.00091 -0.00075
F34 0.13035 0.05148 0.00744
F35 0.00033 0.00089 0.00159
F36 0.00900 -0.00124 0.01273
Na1 0.00208 -0.00185 0.00108
Na2 0.00104 0.00167 -0.00130
Na3 0.00099 -0.00081 0.00054
Na4 -0.00044 -0.00196 0.00262
Si1 0.00537 0.00049 -0.01072
Mn1 0.00258 0.00585 0.00556
Se1 -0.05961 -0.05048 -0.02612
Pt1 -0.00158 0.00228 0.00140
Pt2 -0.00121 0.00072 0.00048
Pb1 -0.00318 -0.00141 -0.00162
Pb2 -0.00421 0.02100 -0.01174
Pb3 -0.00074 -0.00457 -0.00704
Pb4 0.00230 0.00869 -0.00276

F34 moved by 0.00525 0.01405 -0.00001
C1 -0.00858 0.00517 -0.00084
F1 -0.00035 0.00069 0.00291
F2 0.00376 -0.00154 -0.00297
F3 -0.00281 0.00086 0.00231
F4 0.00029 -0.00078 0.00031
F5 0.00358 -0.00043 0.00097
F6 0.00131 0.00043 -0.00123
F7 0.00204 -0.00172 0.00274
F8 0.00415 0.01218 -0.00167
F9 -0.00076 0.00135 -0.00719
F10 0.04781 0.01968 -0.02310
F11 -0.00421 0.00230 -0.00144
F12 0.01030 -0.01026 -0.01126
F13 0.00204 -0.02169 0.00929
F14 0.00108 0.00409 -0.00069
F15 -0.00251 0.00262 -0.00056
F16 0.00416 0.01020 0.00736
F17 0.00320 -0.00178 -0.00111
F18 -0.00243 -0.00059 -0.00075
F19 0.00258 0.00193 0.00206
F20 -0.00320 -0.00263 -0.00123
F21 -0.00105 0.01108 0.00500
F22 -0.00005 -0.00325 -0.00005
F23 0.00015 -0.00072 0.00048
F24 0.00122 0.00763 0.00445
F25 0.00185 0.00137 -0.00387
F26 -0.00072 0.00359 -0.00266
F27 -0.00042 -0.00216 0.00117
F28 -0.00169 -0.00568 -0.00100
F29 0.00467 0.00789 -0.00261
F30 0.00538 0.00187 -0.00103
F31 0.00039 0.00095 -0.00080
F32 0.00017 -0.00371 0.00091
F33 -0.00302 0.00142 -0.00318
F34 -0.09739 -0.10643 0.00442
F35 0.00003 0.00192 0.00116
F36 0.00061 0.00966 -0.01675
Na1 -0.00239 0.00038 0.00073
Na2 0.00015 0.00100 0.00007
Na3 0.00132 -0.00294 -0.00068
Na4 0.00132 0.00041 -0.00165
Si1 -0.00094 0.01163 0.00238
Mn1 -0.00311 -0.01920 -0.00154
Se1 0.03099 0.09263 0.03194
Pt1 -0.00077 -0.00363 -0.00247
Pt2 0.00451 -0.00125 0.00493
Pb1 -0.00341 -0.00350 -0.00033
Pb2 -0.00160 -0.00681 0.00375
Pb3 0.00212 -0.00003 0.00457
Pb4 0.00026 -0.01413 -0.00130

F34 moved by -0.00525 -0.01405 0.00001
C1 0.00719 -0.01366 0.00583
F1 0.00122 -0.00247 -0.00006
F2 -0.00307 0.00327 0.00566
F3 0.00395 -0.00296 -0.00412
F4 -0.00092 0.00061 0.00174
F5 -0.00056 0.00136 -0.00115
F6 0.00010 -0.00201 -0.00119
F7 -0.00628 0.00345 -0.00301
F8 -0.00464 -0.01209 0.00094
F9 0.00521 -0.00078 0.00801
F10 -0.04294 -0.01652 0.02217
F11 -0.00039 -0.00045 -0.00011
F12 -0.01029 0.00944 0.01082
F13 -0.00358 0.02358 -0.01127
F14 0.00026 0.00161 0.00292
F15 -0.00005 0.00243 -0.00015
F16 -0.00390 -0.00955 -0.00357
F17 -0.00006 0.00057 0.00127
F18 -0.00241 -0.00254 -0.00201
F19 0.00045 -0.00085 0.00175
F20 -0.00194 0.00380 0.00096
F21 -0.00278 -0.00618 -0.00601
F22 -0.00157 -0.00082 0.00279
F23 0.00067 -0.00018 0.00140
F24 -0.00012 -0.00553 -0.00215
F25 0.00083 -0.00079 0.00058
F26 -0.00022 0.00025 -0.00177
F27 -0.00074 0.00188 -0.00093
F28 -0.00079 -0.00372 -0.00088
F29 -0.00496 -0.00723 0.00033
F30 -0.00193 0.00521 -0.00586
F31 -0.00065 -0.00208 -0.00266
F32 -0.00057 0.00289 0.00175
F33 0.00238 0.00070 0.00040
F34 0.09436 0.10315 -0.00332
F35 0.00054 0.00047 0.00182
F36 0.00115 -0.01014 0.01739
Na1 0.00173 -0.00298 0.00142
Na2 0.00139 0.00148 -0.00203
Na3 0.00043 0.00126 0.00113
Na4 -0.00043 -0.00268 0.00296
Si1 0.00515 -0.00392 -0.00687
Mn1 0.00612 0.01451 0.00603
Se1 -0.03223 -0.09386 -0.02813
Pt1 -0.00274 0.00575 0.00328
Pt2 -0.00389 0.00122 -0.00195
Pb1 -0.00289 0.00079 -0.00278
Pb2 0.00118 0.00539 0.00017
Pb3 0.00004 -0.00614 -0.00930
Pb4 0.00320 0.01510 -0.00224

F34 moved by 0.00423 0.00017 0.01439
C1 -0.01035 -0.00058 -0.00025
F1 0.00050 -0.00104 0.00144
F2 -0.00049 0.00073 0.00092
F3 0.00087 -0.00062 -0.00213
F4 -0.00071 0.00042 0.00205
F5 0.00394 0.00018 0.00149
F6 -0.00011 -0.00108 -0.00043
F7 0.00574 0.00055 0.00751
F8 -0.00129 -0.00379 0.00030
F9 0.00316 0.00015 0.00237
F10 0.01526 0.00477 -0.00738
F11 -0.00183 0.00059 -0.00039
F12 -0.01888 -0.00561 -0.00040
F13 0.00698 0.00521 -0.00033
F14 -0.00001 0.00207 0.00110
F15 -0.00076 0.00195 0.00059
F16 -0.00019 0.00278 -0.00138
F17 0.00152 -0.00051 0.00110
F18 -0.00231 -0.00110 -0.00144
F19 0.00162 0.00075 0.00196
F20 -0.00468 0.00076 0.00610
F21 -0.00196 0.00277 0.00048
F22 -0.00141 -0.00211 0.00223
F23 0.00017 0.00031 0.00096
F24 0.00031 0.00220 0.00070
F25 0.00124 0.00057 -0.00084
F26 -0.00040 0.00203 -0.00280
F27 -0.00117 0.00022 0.00007
F28 -0.00110 -0.00422 -0.00032
F29 -0.00233 -0.00074 -0.00060
F30 0.00492 0.00356 -0.00259
F31 -0.00030 -0.00067 -0.00078
F32 0.00103 -0.00193 0.00202
F33 0.00014 0.00099 -0.00060
F34 -0.04157 -0.00915 -0.06306
F35 0.00044 0.00134 0.00183
F36 -0.01240 -0.01219 -0.00645
Na1 -0.00077 -0.00151 0.00232
Na2 0.00090 0.00097 -0.00184
Na3 0.00046 -0.00065 0.00044
Na4 0.00002 -0.00120 -0.00069
Si1 0.00576 0.00311 -0.00346
Mn1 0.00377 -0.00179 0.00047
Se1 0.04501 0.03285 0.04761
Pt1 -0.00175 -0.00006 0.00112
Pt2 -0.00076 -0.00030 -0.00069
Pb1 -0.00321 -0.00028 -0.00350
Pb2 0.00252 -0.01860 0.02207
Pb3 0.00233 -0.00173 -0.00642
Pb4 0.00219 -0.00032 -0.00048

F34 moved by -0.00423 -0.00017 -0.01439
C1 0.00935 -0.00795 0.00530
F1 0.00037 -0.00072 0.00144
F2 0.00120 0.00094 0.00172
F3 0.00026 -0.00145 0.00035
F4 0.00007 -0.00056 0.00003
F5 -0.00102 0.00076 -0.00171
F6 0.00156 -0.00048 -0.00201
F7 -0.01042 0.00111 -0.00824
F8 0.00083 0.00393 -0.00103
F9 0.00126 0.00042 -0.00166
F10 -0.01139 -0.00204 0.00699
F11 -0.00279 0.00128 -0.00118
F12 0.01912 0.00505 0.00018
F13 -0.00802 -0.00275 -0.00167
F14 0.00136 0.00367 0.00116
F15 -0.00181 0.00313 -0.00132
F16 0.00049 -0.00195 0.00518
F17 0.00161 -0.00070 -0.00095
F18 -0.00253 -0.00205 -0.00133
F19 0.00140 0.00033 0.00186
F20 -0.00054 0.00039 -0.00596
F21 -0.00189 0.00208 -0.00158
F22 -0.00022 -0.00199 0.00052
F23 0.00064 -0.00123 0.00092
F24 0.00081 -0.00015 0.00160
F25 0.00144 0.00000 -0.00245
F26 -0.00055 0.00182 -0.00162
F27 -0.00003 -0.00047 0.00022
F28 -0.00138 -0.00521 -0.00157
F29 0.00207 0.00138 -0.00167
F30 -0.00154 0.00349 -0.00429
F31 0.00006 -0.00046 -0.00272
F32 -0.00151 0.00115 0.00060
F33 -0.00083 0.00115 -0.00220
F34 0.04556 0.01080 0.06534
F35 0.00013 0.00105 0.00113
F36 0.01405 0.01166 0.00719
Na1 0.00011 -0.00106 -0.00018
Na2 0.00063 0.00153 -0.00009
Na3 0.00131 -0.00107 0.00001
Na4 0.00086 -0.00109 0.00201
Si1 -0.00138 0.00465 -0.00111
Mn1 -0.00083 -0.00285 0.00410
Se1 -0.05240 -0.03973 -0.04518
Pt1 -0.00176 0.00220 -0.00035
Pt2 0.00143 0.00029 0.00374
Pb1 -0.00309 -0.00251 0.00042
Pb2 -0.00305 0.01749 -0.01857
Pb3 -0.00023 -0.00452 0.00177
Pb4 0.00124 0.00132 -0.00315

F35 moved by 0.01500 -0.00002 0.00001
C1 -0.00047 -0.00335 0.00203
F1 0.00141 -0.00006 0.00181
F2 0.00042 0.00080 0.00124
F3 0.00040 -0.00100 -0.00068
F4 -0.00103 -0.00072 0.00050
F5 0.00149 0.00032 0.00002
F6 0.01058 -0.00123 -0.00592
F7 -0.00213 0.00072 -0.00008
F8 0.00389 0.00014 0.00166
F9 -0.00222 -0.00467 -0.00119
F10 0.00206 0.00150 -0.00020
F11 -0.00028 0.01285 0.00062
F12 0.00009 -0.00016 -0.00006
F13 -0.00074 0.00110 -0.00103
F14 -0.00123 0.00310 0.00116
F15 0.00196 0.00131 -0.00064
F16 0.00022 0.00036 0.00209
F17 0.00149 -0.00036 -0.00012
F18 -0.00224 -0.00156 -0.00136
F19 0.00124 0.00095 0.00241
F20 -0.00264 0.00036 -0.00029
F21 -0.00127 0.00262 -0.00050
F22 -0.00072 -0.00217 0.00119
F23 0.00055 -0.00052 0.00118
F24 0.00102 0.00120 0.00141
F25 0.00057 -0.00241 -0.00125
F26 -0.00049 0.00187 -0.00201
F27 -0.00088 0.00014 0.00005
F28 -0.01772 0.00171 -0.00067
F29 0.00025 0.00032 -0.00114
F30 0.00163 0.00331 -0.00315
F31 0.00438 0.00008 -0.00062
F32 -0.00022 -0.00097 0.00157
F33 -0.00068 0.00303 -0.00113
F34 0.00198 0.00042 0.00103
F35 -0.05774 -0.05693 -0.00198
F36 0.00083 -0.00040 0.00063
Na1 -0.00035 -0.00123 0.00109
Na2 -0.00057 0.00186 -0.00067
Na3 0.00339 -0.00139 -0.00233
Na4 0.00033 -0.00137 0.00126
Si1 0.00277 0.00380 -0.00147
Mn1 -0.00645 -0.00465 0.00105
Se1 -0.00391 -0.00362 0.00129
Pt1 -0.00201 0.00092 -0.00026
Pt2 0.06862 0.04646 0.00856
Pb1 -0.00740 0.00072 -0.00305
Pb2 -0.00040 0.00102 0.00077
Pb3 0.00014 -0.00451 -0.00196
Pb4 0.00210 0.00033 -0.00091

F35 moved by -0.01500 0.00002 -0.00001
C1 -0.00074 -0.00507 0.00304
F1 -0.00054 -0.00169 0.00109
F2 0.00030 0.00086 0.00140
F3 0.00072 -0.00107 -0.00110
F4 0.00040 0.00056 0.00157
F5 0.00150 0.00060 -0.00022
F6 -0.00888 -0.00039 0.00332
F7 -0.00218 0.00097 -0.00022
F8 -0.00434 0.00007 -0.00246
F9 0.00666 0.00541 0.00190
F10 0.00201 0.00129 -0.00034
F11 -0.00401 -0.01045 -0.00202
F12 0.00019 -0.00031 -0.00038
F13 -0.00067 0.00111 -0.00099
F14 0.00255 0.00266 0.00105
F15 -0.00447 0.00371 -0.00010
F16 0.00010 0.00052 0.00173
F17 0.00163 -0.00087 0.00029
F18 -0.00259 -0.00158 -0.00141
F19 0.00178 0.00015 0.00141
F20 -0.00252 0.00077 0.00013
F21 -0.00257 0.00227 -0.00055
F22 -0.00091 -0.00192 0.00156
F23 0.00026 -0.00038 0.00070
F24 0.00010 0.00089 0.00086
F25 0.00215 0.00300 -0.00205
F26 -0.00046 0.00198 -0.00242
F27 -0.00033 -0.00040 0.00026
F28 0.01511 -0.01115 -0.00123
F29 -0.00051 0.00038 -0.00115
F30 0.00185 0.00374 -0.00372
F31 -0.00476 -0.00121 -0.00291
F32 -0.00022 0.00013 0.00106
F33 -0.00002 -0.00087 -0.00168
F34 0.00208 0.00092 0.00067
F35 0.05842 0.05971 0.00496
F36 0.00071 -0.00047 0.00026
Na1 -0.00031 -0.00134 0.00104
Na2 0.00211 0.00061 -0.00127
Na3 -0.00166 -0.00034 0.00279
Na4 0.00054 -0.00086 0.00002
Si1 0.00157 0.00399 -0.00315
Mn1 0.00938 -0.00011 0.00356
Se1 -0.00388 -0.00334 0.00190
Pt1 -0.00149 0.00118 0.00102
Pt2 -0.06859 -0.04753 -0.00551
Pb1 0.00126 -0.00351 0.00003
Pb2 -0.00005 -0.00150 0.00256
Pb3 0.00201 -0.00165 -0.00269
Pb4 0.00132 0.00061 -0.00268

F35 moved by 0.00525 0.01405 -0.00001
C1 0.00118 -0.00657 0.00103
F1 0.00023 -0.00197 0.00050
F2 0.00066 0.00179 0.00122
F3 0.00068 -0.00152 -0.00160
F4 -0.00141 0.00575 0.00107
F5 0.00121 0.00086 0.00007
F6 -0.00090 -0.00203 -0.00101
F7 -0.00317 0.00167 0.00044
F8 0.00119 -0.00177 0.00135
F9 -0.00152 -0.00351 -0.00149
F10 0.00256 0.00182 -0.00035
F11 0.00022 -0.00102 0.00033
F12 0.00006 0.00009 -0.00012
F13 -0.00123 0.00218 -0.00211
F14 0.00143 0.00863 -0.00533
F15 -0.00198 0.00607 -0.00007
F16 -0.00023 -0.00060 0.00147
F17 0.00374 0.00205 -0.00060
F18 -0.00248 -0.00193 -0.00141
F19 0.00150 -0.00013 0.00166
F20 -0.00418 0.00198 -0.00027
F21 -0.00137 0.00322 -0.00024
F22 -0.00026 0.00018 0.00071
F23 0.00080 -0.00127 0.00198
F24 0.00084 0.00112 0.00281
F25 -0.00050 -0.00495 0.00136
F26 -0.00052 0.00113 -0.00123
F27 -0.00095 0.00280 0.00034
F28 0.00052 0.03010 0.00429
F29 0.00032 -0.00152 -0.00105
F30 0.00141 0.00365 -0.00299
F31 0.00214 -0.00158 -0.00083
F32 -0.00035 0.00068 0.00143
F33 -0.00031 0.00028 -0.00402
F34 0.00231 0.00119 0.00097
F35 -0.07718 -0.32077 -0.03224
F36 0.00076 -0.00019 0.00044
Na1 -0.00094 -0.00119 0.00205
Na2 0.00014 0.00266 -0.00111
Na3 0.00251 0.00102 -0.00428
Na4 0.00151 -0.00622 0.00381
Si1 0.00130 -0.00529 -0.00248
Mn1 -0.00082 -0.00037 -0.00099
Se1 -0.00411 -0.00576 0.00208
Pt1 -0.00204 0.00357 0.00001
Pt2 0.07278 0.29451 0.03239
Pb1 0.00633 -0.00042 0.00332
Pb2 0.00110 0.00159 0.00343
Pb3 -0.00489 -0.01368 -0.00300
Pb4 0.00195 0.00372 -0.00180

F35 moved by -0.00525 -0.01405 0.00001
C1 -0.00236 -0.00191 0.00400
F1 0.00064 0.00021 0.00236
F2 0.00007 -0.00015 0.00139
F3 0.00045 -0.00057 -0.00018
F4 0.00086 -0.00600 0.00102
F5 0.00178 0.00008 -0.00027
F6 0.00222 0.00049 -0.00139
F7 -0.00116 0.00005 -0.00073
F8 -0.00160 0.00197 -0.00206
F9 0.00591 0.00382 0.00217
F10 0.00152 0.00099 -0.00019
F11 -0.00488 0.00277 -0.00190
F12 0.00022 -0.00055 -0.00031
F13 -0.00020 0.00004 0.00006
F14 -0.00002 -0.00283 0.00768
F15 -0.00065 -0.00092 -0.00065
F16 0.00055 0.00146 0.00235
F17 -0.00057 -0.00326 0.00075
F18 -0.00236 -0.00121 -0.00136
F19 0.00151 0.00122 0.00215
F20 -0.00098 -0.00087 0.00009
F21 -0.00248 0.00174 -0.00081
F22 -0.00134 -0.00429 0.00204
F23 0.00002 0.00034 -0.00009
F24 0.00028 0.00098 -0.00050
F25 0.00315 0.00526 -0.00471
F26 -0.00043 0.00272 -0.00319
F27 -0.00023 -0.00305 -0.00007
F28 -0.00288 -0.03828 -0.00593
F29 -0.00057 0.00218 -0.00122
F30 0.00206 0.00340 -0.00387
F31 -0.00238 0.00048 -0.00265
F32 -0.00009 -0.00149 0.00121
F33 -0.00042 0.00168 0.00120
F34 0.00175 0.00014 0.00075
F35 0.07344 0.29820 0.03141
F36 0.00078 -0.00067 0.00047
Na1 0.00028 -0.00136 0.00009
Na2 0.00137 -0.00013 -0.00082
Na3 -0.00076 -0.00283 0.00468
Na4 -0.00060 0.00387 -0.00244
Si1 0.00297 0.01312 -0.00207
Mn1 0.00379 -0.00440 0.00549
Se1 -0.00368 -0.00124 0.00112
Pt1 -0.00146 -0.00141 0.00076
Pt2 -0.06785 -0.26974 -0.02583
Pb1 -0.01252 -0.00257 -0.00635
Pb2 -0.00155 -0.00197 -0.00011
Pb3 0.00695 0.00737 -0.00180
Pb4 0.00147 -0.00279 -0.00177

F35 moved by 0.00423 0.00017 0.01439
C1 -0.00029 -0.00385 0.00122
F1 0.00068 -0.00006 0.00226
F2 0.00051 0.00099 0.00106
F3 0.00028 -0.00086 -0.00008
F4 -0.00099 0.00009 -0.00044
F5 0.00158 0.00038 0.00020
F6 -0.00214 -0.00015 -0.00202
F7 -0.00233 0.00090 0.00009
F8 0.00453 -0.00089 0.00264
F9 -0.00092 -0.00264 -0.00067
F10 0.00205 0.00147 0.00015
F11 -0.00077 0.00744 -0.00097
F12 0.00002 -0.00006 0.00033
F13 -0.00063 0.00091 -0.00082
F14 0.00048 -0.00288 0.00659
F15 0.00114 0.00143 -0.00071
F16 0.00057 0.00099 0.00308
F17 0.00223 0.00005 -0.00092
F18 -0.00239 -0.00136 -0.00105
F19 0.00179 0.00087 0.00242
F20 -0.00292 0.00073 -0.00058
F21 -0.00163 0.00335 -0.00057
F22 -0.00060 -0.00180 0.00073
F23 0.00058 -0.00096 0.00157
F24 0.00085 0.00117 0.00269
F25 0.00295 0.00531 -0.00322
F26 -0.00060 0.00134 -0.00076
F27 -0.00086 0.00184 -0.00048
F28 -0.00514 0.00430 -0.01709
F29 0.00003 -0.00044 -0.00115
F30 0.00154 0.00330 -0.00288
F31 0.00186 -0.00033 -0.00327
F32 -0.00022 -0.00069 0.00163
F33 -0.00216 -0.00957 -0.00472
F34 0.00192 0.00031 0.00129
F35 -0.02015 -0.04996 -0.05353
F36 0.00087 -0.00069 0.00150
Na1 -0.00029 -0.00094 0.00065
Na2 0.00034 0.00154 -0.00038
Na3 0.00133 -0.00076 0.00453
Na4 0.00061 -0.00189 0.00187
Si1 0.00215 0.00154 0.00044
Mn1 -0.00209 -0.00267 0.00226
Se1 -0.00395 -0.00355 -0.00028
Pt1 -0.00199 0.00126 -0.00216
Pt2 0.02782 0.04612 0.06478
Pb1 -0.00824 0.00042 0.00204
Pb2 -0.00054 0.00215 0.00030
Pb3 0.00078 -0.00270 -0.00160
Pb4 0.00238 -0.00044 -0.00602

F35 moved by -0.00423 -0.00017 -0.01439
C1 -0.00093 -0.00458 0.00386
F1 0.00020 -0.00169 0.00062
F2 0.00021 0.00067 0.00158
F3 0.00084 -0.00122 -0.00171
F4 0.00036 -0.00025 0.00252
F5 0.00140 0.00054 -0.00041
F6 0.00354 -0.00140 -0.00036
F7 -0.00197 0.00080 -0.00039
F8 -0.00513 0.00109 -0.00348
F9 0.00534 0.00325 0.00144
F10 0.00202 0.00133 -0.00070
F11 -0.00372 -0.00536 -0.00063
F12 0.00027 -0.00041 -0.00077
F13 -0.00079 0.00131 -0.00121
F14 0.00084 0.00841 -0.00421
F15 -0.00367 0.00360 -0.00002
F16 -0.00025 -0.00012 0.00073
F17 0.00088 -0.00129 0.00109
F18 -0.00244 -0.00177 -0.00172
F19 0.00123 0.00022 0.00140
F20 -0.00223 0.00040 0.00042
F21 -0.00221 0.00155 -0.00048
F22 -0.00102 -0.00230 0.00203
F23 0.00024 0.00006 0.00030
F24 0.00027 0.00092 -0.00039
F25 -0.00026 -0.00448 -0.00003
F26 -0.00035 0.00252 -0.00369
F27 -0.00034 -0.00213 0.00079
F28 0.00262 -0.01378 0.01506
F29 -0.00029 0.00112 -0.00112
F30 0.00193 0.00375 -0.00400
F31 -0.00211 -0.00078 -0.00021
F32 -0.00021 -0.00015 0.00100
F33 0.00160 0.01195 0.00186
F34 0.00214 0.00103 0.00042
F35 0.02064 0.05294 0.05788
F36 0.00067 -0.00018 -0.00060
Na1 -0.00037 -0.00163 0.00149
Na2 0.00118 0.00095 -0.00155
Na3 0.00058 -0.00113 -0.00490
Na4 0.00026 -0.00034 -0.00060
Si1 0.00218 0.00628 -0.00509
Mn1 0.00510 -0.00206 0.00224
Se1 -0.00384 -0.00341 0.00348
Pt1 -0.00152 0.00085 0.00296
Pt2 -0.02743 -0.04708 -0.06228
Pb1 0.00202 -0.00320 -0.00506
Pb2 0.00012 -0.00264 0.00303
Pb3 0.00139 -0.00347 -0.00303
Pb4 0.00106 0.00138 0.00241

F36 moved by 0.01500 -0.00002 0.00001
C1 -0.00685 -0.01091 0.00379
F1 0.00097 -0.00210 0.00126
F2 0.00069 0.00095 0.00158
F3 0.00076 -0.00222 -0.00174
F4 -0.00038 0.00011 0.00172
F5 0.00314 0.00148 0.00074
F6 0.00038 -0.00079 -0.00085
F7 -0.00056 0.00190 -0.00031
F8 -0.00021 0.00036 -0.00029
F9 0.00228 0.00024 0.00047
F10 0.01318 -0.00141 0.01428
F11 -0.00214 0.00064 -0.00060
F12 0.01036 -0.02294 0.00711
F13 0.00392 -0.00700 0.00400
F14 0.00362 0.00450 -0.00417
F15 -0.00136 0.00318 0.00183
F16 0.00022 0.00038 0.00172
F17 0.00199 -0.00048 0.00072
F18 -0.00291 -0.00156 -0.00142
F19 0.00150 0.00041 0.00187
F20 -0.00336 0.00051 0.00041
F21 -0.00181 0.00459 0.00091
F22 -0.00100 -0.00204 0.00214
F23 0.00050 -0.00149 0.00127
F24 -0.00006 0.00164 0.00044
F25 0.00143 0.00056 -0.00193
F26 0.00093 -0.00045 -0.00248
F27 -0.00052 0.00015 0.00008
F28 -0.00124 -0.00468 -0.00059
F29 -0.00021 0.00060 -0.00110
F30 0.00295 0.00485 -0.00535
F31 -0.00015 -0.00049 -0.00127
F32 0.00570 0.00336 0.00234
F33 -0.00046 0.00070 -0.00106
F34 -0.00622 0.00339 -0.01050
F35 0.00034 0.00117 0.00157
F36 -0.08467 0.03150 -0.03816
Na1 -0.00125 -0.00002 0.00123
Na2 0.00077 0.00129 -0.00129
Na3 0.00045 -0.00087 0.00065
Na4 0.00055 -0.00145 -0.00126
Si1 0.00230 0.00337 -0.00385
Mn1 0.00243 -0.00453 0.00192
Se1 0.04604 -0.00781 0.03701
Pt1 -0.00262 0.00497 0.00065
Pt2 0.00020 0.00019 0.00084
Pb1 -0.00516 -0.00056 -0.00298
Pb2 0.00058 0.00032 0.00217
Pb3 0.00885 -0.00871 -0.01207
Pb4 0.00615 0.00525 -0.00149

F36 moved by -0.01500 0.00002 -0.00001
C1 0.00572 0.00263 0.00129
F1 -0.00011 0.00036 0.00161
F2 0.00003 0.00071 0.00106
F3 0.00035 0.00016 -0.00003
F4 -0.00026 -0.00028 0.00035
F5 -0.00018 -0.00058 -0.00098
F6 0.00107 -0.00077 -0.00159
F7 -0.00378 -0.00024 0.00001
F8 -0.00024 -0.00016 -0.00045
F9 0.00214 0.00033 0.00024
F10 -0.00838 0.00407 -0.01399
F11 -0.00249 0.00123 -0.00097
F12 -0.00991 0.02176 -0.00737
F13 -0.00549 0.00945 -0.00610
F14 -0.00222 0.00130 0.00628
F15 -0.00121 0.00188 -0.00261
F16 0.00010 0.00049 0.00210
F17 0.00113 -0.00074 -0.00054
F18 -0.00192 -0.00158 -0.00134
F19 0.00151 0.00068 0.00195
F20 -0.00178 0.00061 -0.00058
F21 -0.00204 0.00028 -0.00199
F22 -0.00062 -0.00204 0.00062
F23 0.00031 0.00060 0.00059
F24 0.00119 0.00044 0.00186
F25 0.00125 0.00001 -0.00137
F26 -0.00190 0.00436 -0.00194
F27 -0.00068 -0.00043 0.00024
F28 -0.00124 -0.00473 -0.00130
F29 -0.00003 0.00007 -0.00118
F30 0.00051 0.00217 -0.00150
F31 -0.00010 -0.00063 -0.00223
F32 -0.00643 -0.00431 0.00024
F33 -0.00023 0.00144 -0.00174
F34 0.01034 -0.00215 0.01226
F35 0.00022 0.00124 0.00139
F36 0.08543 -0.03107 0.03732
Na1 0.00060 -0.00258 0.00089
Na2 0.00076 0.00120 -0.00063
Na3 0.00131 -0.00086 -0.00022
Na4 0.00033 -0.00082 0.00260
Si1 0.00204 0.00444 -0.00078
Mn1 0.00048 -0.00018 0.00262
Se1 -0.05340 0.00018 -0.03283
Pt1 -0.00087 -0.00290 0.00013
Pt2 0.00048 -0.00023 0.00221
Pb1 -0.00111 -0.00223 -0.00007
Pb2 -0.00103 -0.00081 0.00115
Pb3 -0.00688 0.00250 0.00739
Pb4 -0.00275 -0.00421 -0.00212

F36 moved by 0.00525 0.01405 -0.00001
C1 -0.00258 -0.00352 0.00172
F1 -0.00048 -0.00025 0.00154
F2 0.00017 0.00127 0.00130
F3 0.00018 0.00041 0.00020
F4 -0.00139 -0.00121 0.00072
F5 0.00183 0.00033 0.00033
F6 0.00066 -0.00098 -0.00131
F7 -0.00083 0.00125 0.00013
F8 0.00005 0.00075 -0.00022
F9 0.00180 0.00054 -0.00009
F10 0.00430 -0.00741 0.01248
F11 -0.00232 0.00098 -0.00092
F12 -0.01969 0.01766 -0.00944
F13 -0.00393 0.00632 -0.00502
F14 0.00504 0.00151 -0.00491
F15 0.00010 0.00124 -0.00073
F16 0.00289 0.00715 0.00871
F17 0.00096 -0.00049 0.00195
F18 -0.00345 0.00015 -0.00037
F19 0.00474 0.00074 0.00150
F20 -0.00231 0.00091 -0.00045
F21 -0.00217 0.00001 -0.00160
F22 -0.00121 -0.00144 0.00153
F23 0.00026 0.00106 0.00047
F24 0.00158 0.00137 0.00540
F25 0.00241 0.00235 -0.00649
F26 -0.00155 0.00308 -0.00201
F27 -0.00062 -0.00071 0.00020
F28 -0.00097 -0.00364 -0.00102
F29 0.00031 0.00070 -0.00101
F30 0.00162 0.00343 -0.00327
F31 0.00007 -0.00062 -0.00152
F32 0.00218 -0.00081 0.00191
F33 -0.00005 0.00140 -0.00302
F34 -0.00011 0.01103 -0.01474
F35 0.00034 0.00141 0.00125
F36 -0.00022 -0.07127 0.02471
Na1 0.00030 -0.00300 0.00095
Na2 0.00092 0.00055 -0.00059
Na3 0.00104 -0.00039 -0.00012
Na4 0.00022 -0.00101 0.00162
Si1 0.00316 0.00426 -0.00193
Mn1 0.00016 -0.00033 -0.00015
Se1 0.01440 0.03401 -0.00975
Pt1 -0.00111 -0.00299 -0.00044
Pt2 -0.00038 -0.00093 0.00449
Pb1 -0.00413 0.00032 0.00018
Pb2 -0.00180 -0.00650 0.00120
Pb3 0.00013 0.00533 0.00086
Pb4 -0.00050 -0.00401 -0.00427

F36 moved by -0.00525 -0.01405 0.00001
C1 0.00141 -0.00497 0.00330
F1 0.00133 -0.00150 0.00133
F2 0.00053 0.00040 0.00134
F3 0.00094 -0.00246 -0.00196
F4 0.00076 0.00103 0.00133
F5 0.00115 0.00060 -0.00053
F6 0.00079 -0.00059 -0.00113
F7 -0.00354 0.00043 -0.00043
F8 -0.00050 -0.00057 -0.00051
F9 0.00261 0.00003 0.00080
F10 -0.00015 0.01002 -0.01288
F11 -0.00231 0.00089 -0.00065
F12 0.02057 -0.01844 0.00917
F13 0.00225 -0.00366 0.00279
F14 -0.00361 0.00419 0.00707
F15 -0.00266 0.00381 0.00000
F16 -0.00250 -0.00611 -0.00470
F17 0.00215 -0.00073 -0.00179
F18 -0.00141 -0.00325 -0.00236
F19 -0.00163 0.00034 0.00231
F20 -0.00283 0.00024 0.00028
F21 -0.00168 0.00480 0.00050
F22 -0.00041 -0.00264 0.00122
F23 0.00055 -0.00195 0.00141
F24 -0.00043 0.00075 -0.00297
F25 0.00031 -0.00173 0.00305
F26 0.00058 0.00078 -0.00240
F27 -0.00058 0.00044 0.00009
F28 -0.00151 -0.00576 -0.00088
F29 -0.00056 -0.00004 -0.00127
F30 0.00184 0.00362 -0.00359
F31 -0.00032 -0.00051 -0.00197
F32 -0.00266 0.00000 0.00072
F33 -0.00062 0.00074 0.00017
F34 0.00419 -0.01019 0.01719
F35 0.00023 0.00099 0.00171
F36 0.00084 0.07092 -0.02452
Na1 -0.00093 0.00037 0.00117
Na2 0.00061 0.00194 -0.00134
Na3 0.00073 -0.00131 0.00057
Na4 0.00065 -0.00126 -0.00026
Si1 0.00118 0.00352 -0.00264
Mn1 0.00273 -0.00430 0.00465
Se1 -0.02187 -0.04134 0.01301
Pt1 -0.00238 0.00506 0.00118
Pt2 0.00102 0.00089 -0.00136
Pb1 -0.00218 -0.00306 -0.00324
Pb2 0.00132 0.00597 0.00205
Pb3 0.00204 -0.01146 -0.00561
Pb4 0.00397 0.00513 0.00055

F36 moved by 0.00423 0.00017 0.01439
C1 -0.00688 -0.01070 0.01023
F1 0.00161 -0.00359 -0.00004
F2 0.00074 0.00191 0.00413
F3 0.00133 -0.00389 -0.00388
F4 -0.00263 0.00032 0.00536
F5 0.00205 0.00131 -0.00103
F6 -0.00062 -0.00099 0.00104
F7 0.00010 0.00169 -0.00164
F8 -0.00029 -0.00033 0.00009
F9 0.00297 0.00004 0.00170
F10 0.01792 0.01004 -0.00775
F11 -0.00174 -0.00004 -0.00009
F12 0.00310 -0.00837 -0.01348
F13 0.02531 -0.04047 0.02160
F14 -0.00862 -0.00213 0.00453
F15 0.00277 0.00199 0.00375
F16 -0.00185 -0.00426 -0.00333
F17 0.00051 0.00018 0.01050
F18 -0.00240 -0.00271 -0.00243
F19 -0.00003 -0.00009 0.00130
F20 -0.00638 0.00046 0.00328
F21 -0.00086 0.00959 0.00479
F22 -0.00355 -0.00092 0.00655
F23 0.00033 -0.00022 -0.00023
F24 0.00089 0.00436 0.00156
F25 0.00101 0.00003 -0.00005
F26 0.00020 0.00150 -0.00386
F27 -0.00170 -0.00028 0.00263
F28 0.00008 -0.00290 0.00098
F29 -0.00099 0.00098 -0.00060
F30 0.00344 0.00548 -0.00776
F31 -0.00043 -0.00054 0.00132
F32 0.00376 0.00292 0.00068
F33 -0.00074 -0.00031 0.00133
F34 -0.01217 -0.01147 -0.00579
F35 0.00047 0.00111 0.00250
F36 -0.06134 0.04838 -0.12805
Na1 -0.00323 0.00285 0.00196
Na2 0.00105 0.00063 -0.00186
Na3 0.00057 -0.00120 -0.00022
Na4 -0.00054 -0.00226 -0.00740
Si1 0.00870 0.00181 -0.01573
Mn1 0.00383 -0.00871 -0.00231
Se1 0.02328 -0.01049 0.12968
Pt1 -0.00301 0.00559 0.00608
Pt2 -0.00020 -0.00011 -0.00283
Pb1 -0.00209 0.00244 -0.00615
Pb2 0.00371 0.00796 0.00095
Pb3 0.00550 -0.00821 -0.01830
Pb4 0.00707 0.01165 0.00626

F36 moved by -0.00423 -0.00017 -0.01439
C1 0.00564 0.00220 -0.00525
F1 -0.00074 0.00186 0.00293
F2 -0.00001 -0.00026 -0.00153
F3 -0.00021 0.00180 0.00208
F4 0.00206 -0.00044 -0.00331
F5 0.00096 -0.00037 0.00086
F6 0.00207 -0.00056 -0.00349
F7 -0.00443 0.00000 0.00136
F8 -0.00015 0.00052 -0.00084
F9 0.00145 0.00052 -0.00100
F10 -0.01359 -0.00717 0.00721
F11 -0.00289 0.00191 -0.00148
F12 -0.00303 0.00812 0.01264
F13 -0.02623 0.04191 -0.02316
F14 0.01011 0.00796 -0.00222
F15 -0.00541 0.00308 -0.00456
F16 0.00213 0.00505 0.00705
F17 0.00265 -0.00139 -0.01046
F18 -0.00241 -0.00045 -0.00035
F19 0.00301 0.00118 0.00254
F20 0.00121 0.00065 -0.00346
F21 -0.00298 -0.00462 -0.00584
F22 0.00198 -0.00321 -0.00385
F23 0.00049 -0.00073 0.00216
F24 0.00022 -0.00225 0.00071
F25 0.00165 0.00050 -0.00315
F26 -0.00111 0.00228 -0.00056
F27 0.00051 0.00005 -0.00238
F28 -0.00259 -0.00657 -0.00287
F29 0.00074 -0.00031 -0.00169
F30 0.00003 0.00157 0.00090
F31 0.00017 -0.00058 -0.00484
F32 -0.00422 -0.00372 0.00199
F33 0.00003 0.00243 -0.00410
F34 0.01610 0.01285 0.00731
F35 0.00009 0.00128 0.00046
F36 0.05813 -0.04445 0.12119
Na1 0.00254 -0.00538 0.00021
Na2 0.00047 0.00188 -0.00009
Na3 0.00118 -0.00052 0.00070
Na4 0.00144 -0.00002 0.00869
Si1 -0.00444 0.00594 0.01125
Mn1 -0.00088 0.00395 0.00697
Se1 -0.02691 -0.00084 -0.11805
Pt1 -0.00051 -0.00339 -0.00537
Pt2 0.00090 0.00012 0.00580
Pb1 -0.00419 -0.00529 0.00302
Pb2 -0.00411 -0.00838 0.00249
Pb3 -0.00338 0.00182 0.01330
Pb4 -0.00353 -0.01046 -0.00998

Na1 moved by 0.01500 -0.00002 0.00001
C1 0.00129 -0.00160 -0.00309
F1 0.00159 -0.00229 -0.00081
F2 0.00947 0.00889 0.00587
F3 0.00451 -0.00125 -0.00062
F4 -0.00057 -0.00076 0.00033
F5 0.00207 0.00027 0.00137
F6 0.00162 -0.00058 -0.00166
F7 -0.00304 0.00082 0.00066
F8 -0.00168 0.00018 -0.00015
F9 0.00139 0.00043 -0.00004
F10 0.00275 0.00232 -0.00040
F11 -0.00173 0.00069 -0.00091
F12 -0.00080 0.00114 -0.00101
F13 -0.00008 0.00258 -0.00482
F14 0.00075 0.00299 0.00115
F15 -0.00136 0.00253 -0.00043
F16 -0.00368 0.00241 0.00324
F17 0.00320 -0.00162 -0.00151
F18 0.00004 -0.00212 -0.00272
F19 0.00172 0.00064 0.00192
F20 -0.00524 0.00019 -0.00049
F21 -0.00234 0.00531 -0.00039
F22 -0.00109 -0.00218 -0.00107
F23 0.00053 -0.00029 0.00028
F24 0.00061 0.00233 0.00209
F25 0.00028 -0.00008 0.00161
F26 -0.00027 0.00127 -0.00248
F27 -0.00104 -0.00241 0.00007
F28 -0.00108 -0.00437 -0.00043
F29 -0.00011 0.00314 -0.00068
F30 0.00078 0.00291 -0.00109
F31 -0.00030 -0.00027 -0.00285
F32 -0.00067 -0.00185 0.00200
F33 0.00452 0.00519 -0.00528
F34 -0.00038 -0.00065 0.00112
F35 0.00026 0.00056 0.00154
F36 -0.00016 0.00056 -0.00231
Na1 -0.04307 -0.01475 -0.00305
Na2 0.00093 0.00092 0.00024
Na3 0.00110 0.00110 -0.00027
Na4 0.00077 -0.00255 -0.00043
Si1 0.00557 0.01158 0.00541
Mn1 0.00342 -0.01076 0.00350
Se1 0.00246 -0.01119 0.00774
Pt1 -0.00571 0.00602 0.00884
Pt2 0.00224 0.00054 -0.00472
Pb1 -0.00325 -0.00041 -0.00063
Pb2 0.02119 -0.00061 0.00103
Pb3 0.00079 -0.00301 -0.00068
Pb4 0.00179 -0.00187 -0.00501

Na1 moved by -0.01500 0.00002 -0.00001
C1 -0.00252 -0.00687 0.00819
F1 -0.00073 0.00055 0.00371
F2 -0.00814 -0.00654 -0.00270
F3 -0.00401 -0.00107 -0.00146
F4 -0.00005 0.00061 0.00175
F5 0.00091 0.00066 -0.00158
F6 -0.00017 -0.00098 -0.00078
F7 -0.00126 0.00088 -0.00097
F8 0.00125 0.00003 -0.00059
F9 0.00302 0.00013 0.00074
F10 0.00131 0.00047 -0.00014
F11 -0.00291 0.00117 -0.00066
F12 0.00108 -0.00161 0.00058
F13 -0.00161 -0.00002 0.00283
F14 0.00059 0.00275 0.00110
F15 -0.00121 0.00255 -0.00030
F16 0.00397 -0.00149 0.00064
F17 -0.00006 0.00041 0.00168
F18 -0.00492 -0.00102 -0.00003
F19 0.00128 0.00044 0.00190
F20 0.00010 0.00093 0.00032
F21 -0.00150 -0.00040 -0.00065
F22 -0.00053 -0.00191 0.00383
F23 0.00028 -0.00062 0.00160
F24 0.00052 -0.00024 0.00022
F25 0.00240 0.00066 -0.00489
F26 -0.00069 0.00259 -0.00195
F27 -0.00015 0.00216 0.00023
F28 -0.00141 -0.00505 -0.00146
F29 0.00008 -0.00264 -0.00144
F30 0.00270 0.00416 -0.00582
F31 0.00006 -0.00085 -0.00064
F32 0.00024 0.00104 0.00063
F33 -0.00543 -0.00331 0.00293
F34 0.00442 0.00195 0.00059
F35 0.00031 0.00184 0.00143
F36 0.00169 -0.00144 0.00320
Na1 0.04259 0.01174 0.00424
Na2 0.00060 0.00158 -0.00218
Na3 0.00067 -0.00283 0.00072
Na4 0.00012 0.00027 0.00173
Si1 -0.00126 -0.00380 -0.01003
Mn1 -0.00051 0.00600 0.00105
Se1 -0.01022 0.00427 -0.00454
Pt1 0.00230 -0.00390 -0.00808
Pt2 -0.00156 -0.00058 0.00773
Pb1 -0.00305 -0.00237 -0.00247
Pb2 -0.02157 0.00014 0.00237
Pb3 0.00135 -0.00322 -0.00399
Pb4 0.00161 0.00280 0.00137

Na1 moved by 0.00525 0.01405 -0.00001
C1 0.00338 0.00010 -0.00886
F1 0.00094 -0.00224 -0.00037
F2 0.00977 0.01177 0.00690
F3 0.00248 0.00135 -0.00037
F4 -0.00135 -0.00163 -0.00036
F5 0.00235 0.00013 0.00265
F6 0.00109 -0.00203 -0.00030
F7 -0.00436 0.00117 0.00191
F8 -0.00008 0.00035 -0.00046
F9 0.00145 0.00082 0.00006
F10 0.00207 -0.00025 0.00029
F11 -0.00213 0.00049 -0.00052
F12 0.00095 -0.00080 0.00090
F13 0.00126 0.00187 0.00211
F14 0.00021 0.00123 0.00087
F15 -0.00049 0.00165 -0.00020
F16 0.00015 0.00213 0.00226
F17 0.00203 -0.00228 -0.00264
F18 -0.00307 0.00064 0.00090
F19 0.00014 -0.00052 0.00113
F20 -0.00491 0.00051 -0.00094
F21 -0.00132 -0.00055 -0.00064
F22 -0.00135 -0.00115 -0.00184
F23 0.00033 0.00122 -0.00019
F24 0.00183 -0.00091 0.00138
F25 0.00035 0.00011 0.00158
F26 -0.00119 0.00071 -0.00391
F27 -0.00154 -0.00333 -0.00022
F28 -0.00080 -0.00287 -0.00115
F29 0.00167 0.00144 -0.00092
F30 0.00035 0.00219 0.00119
F31 -0.00004 -0.00099 -0.00115
F32 -0.00092 -0.00290 0.00276
F33 0.00445 0.00755 -0.00541
F34 0.00174 0.00169 0.00054
F35 0.00032 0.00104 0.00183
F36 0.00163 -0.00221 0.00317
Na1 -0.02793 -0.03616 -0.00845
Na2 0.00076 0.00003 -0.00056
Na3 0.00252 0.00323 -0.00080
Na4 -0.00057 -0.00053 0.00221
Si1 0.00864 0.01260 0.00855
Mn1 -0.00213 0.00401 -0.00008
Se1 -0.00897 0.00464 -0.00504
Pt1 0.00165 0.00480 0.01147
Pt2 0.00226 -0.00164 -0.00529
Pb1 -0.00263 0.00217 -0.00184
Pb2 0.00814 -0.00995 0.00063
Pb3 0.00082 -0.00218 -0.00199
Pb4 0.00003 0.00352 -0.00083

Na1 moved by -0.00525 -0.01405 0.00001
C1 -0.00456 -0.00853 0.01385
F1 -0.00007 0.00047 0.00324
F2 -0.00804 -0.00935 -0.00352
F3 -0.00166 -0.00354 -0.00158
F4 0.00072 0.00147 0.00243
F5 0.00064 0.00080 -0.00283
F6 0.00033 0.00048 -0.00214
F7 0.00003 0.00054 -0.00219
F8 -0.00036 -0.00017 -0.00028
F9 0.00297 -0.00026 0.00066
F10 0.00203 0.00306 -0.00083
F11 -0.00250 0.00137 -0.00104
F12 -0.00066 0.00034 -0.00134
F13 -0.00286 0.00055 -0.00414
F14 0.00113 0.00450 0.00138
F15 -0.00209 0.00342 -0.00053
F16 0.00019 -0.00127 0.00154
F17 0.00110 0.00106 0.00278
F18 -0.00173 -0.00383 -0.00383
F19 0.00287 0.00160 0.00268
F20 -0.00025 0.00063 0.00078
F21 -0.00251 0.00544 -0.00041
F22 -0.00027 -0.00293 0.00459
F23 0.00049 -0.00214 0.00208
F24 -0.00073 0.00301 0.00091
F25 0.00233 0.00047 -0.00486
F26 0.00025 0.00315 -0.00047
F27 0.00032 0.00308 0.00051
F28 -0.00169 -0.00655 -0.00073
F29 -0.00187 -0.00085 -0.00132
F30 0.00314 0.00489 -0.00811
F31 -0.00021 -0.00014 -0.00234
F32 0.00048 0.00207 -0.00011
F33 -0.00551 -0.00563 0.00317
F34 0.00232 -0.00035 0.00116
F35 0.00024 0.00136 0.00114
F36 -0.00011 0.00134 -0.00229
Na1 0.02692 0.03297 0.00968
Na2 0.00077 0.00246 -0.00138
Na3 -0.00078 -0.00498 0.00127
Na4 0.00144 -0.00175 -0.00091
Si1 -0.00424 -0.00484 -0.01311
Mn1 0.00509 -0.00868 0.00465
Se1 0.00116 -0.01165 0.00827
Pt1 -0.00515 -0.00261 -0.01078
Pt2 -0.00160 0.00161 0.00830
Pb1 -0.00366 -0.00494 -0.00126
Pb2 -0.00859 0.00948 0.00269
Pb3 0.00132 -0.00404 -0.00267
Pb4 0.00340 -0.00253 -0.00278

Na1 moved by 0.00423 0.00017 0.01439
C1 -0.00407 -0.00822 0.01118
F1 0.00086 -0.00246 -0.00125
F2 0.00786 0.00843 0.00746
F3 0.00215 -0.00080 0.00230
F4 -0.00107 -0.00127 -0.00030
F5 0.00105 0.00087 -0.00192
F6 0.00081 0.00006 -0.00192
F7 -0.00042 0.00068 -0.00169
F8 -0.00131 0.00022 0.00051
F9 0.00250 0.00022 0.00041
F10 0.00158 0.00188 0.00040
F11 -0.00270 0.00193 -0.00209
F12 -0.00170 0.00235 0.00117
F13 0.00000 0.00041 0.00273
F14 0.00067 0.00219 0.00000
F15 -0.00141 0.00250 -0.00123
F16 0.00135 0.00061 0.00430
F17 0.00172 -0.00243 -0.00223
F18 -0.00491 -0.00101 0.00549
F19 -0.00170 -0.00137 0.00005
F20 -0.00452 0.00023 -0.00021
F21 -0.00222 0.00486 -0.00015
F22 -0.00164 -0.00279 -0.00116
F23 -0.00008 -0.00028 -0.00079
F24 0.00107 0.00142 0.00383
F25 0.00250 0.00085 -0.00582
F26 -0.00056 0.00082 -0.00137
F27 -0.00113 -0.00239 0.00076
F28 -0.00062 -0.00469 -0.00251
F29 -0.00116 0.00351 0.00169
F30 0.00281 0.00468 -0.00729
F31 -0.00011 -0.00001 -0.00261
F32 0.00040 0.00175 0.00013
F33 -0.00345 -0.00203 0.00354
F34 0.00135 -0.00003 0.00217
F35 0.00030 0.00202 0.00107
F36 0.00068 -0.00035 0.00053
Na1 -0.01624 -0.01316 -0.03520
Na2 0.00134 0.00081 0.00198
Na3 0.00071 -0.00113 -0.00167
Na4 -0.00074 0.00018 0.00115
Si1 0.00776 0.01264 0.00372
Mn1 0.00361 -0.01102 0.00057
Se1 -0.00090 -0.00716 -0.00362
Pt1 0.00590 0.01139 0.01134
Pt2 -0.00278 -0.00235 0.01051
Pb1 -0.00244 -0.00166 0.00253
Pb2 0.00792 -0.00147 -0.00828
Pb3 0.00144 -0.00247 0.00200
Pb4 -0.00045 0.00311 -0.00027

Na1 moved by -0.00423 -0.00017 -0.01439
C1 0.00289 -0.00021 -0.00611
F1 0.00001 0.00070 0.00412
F2 -0.00654 -0.00620 -0.00454
F3 -0.00138 -0.00143 -0.00425
F4 0.00044 0.00111 0.00238
F5 0.00193 0.00005 0.00171
F6 0.00064 -0.00161 -0.00050
F7 -0.00390 0.00102 0.00139
F8 0.00086 -0.00003 -0.00125
F9 0.00192 0.00034 0.00031
F10 0.00250 0.00093 -0.00095
F11 -0.00192 -0.00005 0.00052
F12 0.00200 -0.00286 -0.00165
F13 -0.00144 0.00183 -0.00480
F14 0.00067 0.00354 0.00224
F15 -0.00116 0.00258 0.00050
F16 -0.00101 0.00025 -0.00050
F17 0.00140 0.00120 0.00240
F18 0.00023 -0.00259 -0.00904
F19 0.00474 0.00247 0.00377
F20 -0.00064 0.00090 0.00006
F21 -0.00162 0.00006 -0.00090
F22 0.00000 -0.00132 0.00392
F23 0.00090 -0.00062 0.00266
F24 0.00006 0.00067 -0.00152
F25 0.00017 -0.00027 0.00255
F26 -0.00040 0.00305 -0.00308
F27 -0.00007 0.00214 -0.00045
F28 -0.00185 -0.00472 0.00060
F29 0.00112 -0.00302 -0.00379
F30 0.00069 0.00240 0.00038
F31 -0.00013 -0.00111 -0.00087
F32 -0.00084 -0.00258 0.00250
F33 0.00246 0.00394 -0.00603
F34 0.00272 0.00137 -0.00048
F35 0.00027 0.00039 0.00190
F36 0.00084 -0.00052 0.00033
Na1 0.01518 0.01111 0.03773
Na2 0.00020 0.00167 -0.00391
Na3 0.00106 -0.00058 0.00212
Na4 0.00161 -0.00245 0.00014
Si1 -0.00338 -0.00483 -0.00842
Mn1 -0.00068 0.00626 0.00394
Se1 -0.00687 0.00016 0.00696
Pt1 -0.00948 -0.00941 -0.01063
Pt2 0.00339 0.00228 -0.00751
Pb1 -0.00386 -0.00112 -0.00563
Pb2 -0.00834 0.00103 0.01159
Pb3 0.00070 -0.00373 -0.00665
Pb4 0.00389 -0.00215 -0.00332

Na2 moved by 0.01500 -0.00002 0.00001
C1 0.00036 -0.00272 0.00422
F1 0.00307 -0.00088 0.00117
F2 0.00084 0.00093 0.00075
F3 0.00035 -0.00103 -0.00061
F4 -0.00029 0.00003 0.00076
F5 0.00098 -0.00009 -0.00086
F6 0.00143 -0.00109 -0.00179
F7 -0.00228 0.00055 -0.00034
F8 0.00030 0.00043 -0.00008
F9 0.01811 0.00532 -0.01338
F10 0.00201 0.00152 -0.00026
F11 0.00915 0.00851 -0.00109
F12 0.00006 -0.00008 0.00005
F13 -0.00083 0.00107 -0.00097
F14 0.00044 0.00355 0.00145
F15 -0.00114 0.00233 -0.00052
F16 0.00039 0.00080 0.00235
F17 0.00153 -0.00038 -0.00003
F18 -0.00152 -0.00122 -0.00178
F19 0.00117 0.00047 0.00250
F20 -0.00144 0.00014 -0.00018
F21 -0.00179 0.00234 -0.00049
F22 0.00096 -0.00450 0.00209
F23 0.00582 -0.00453 -0.00502
F24 0.00086 0.00104 0.00121
F25 -0.00254 0.00107 -0.00129
F26 -0.00026 0.00044 -0.00085
F27 -0.00043 -0.00009 0.00006
F28 -0.00355 -0.00527 -0.00122
F29 0.00151 -0.00073 -0.00236
F30 0.00172 0.00350 -0.00381
F31 0.00234 -0.00138 -0.00140
F32 -0.00042 -0.00115 0.00119
F33 -0.00154 0.00095 -0.00016
F34 0.00176 0.00011 0.00108
F35 -0.00106 0.00105 0.00145
F36 0.00077 -0.00027 0.00075
Na1 -0.00017 -0.00135 0.00161
Na2 -0.05751 -0.00531 0.02251
Na3 0.00125 -0.00102 -0.00006
Na4 0.00103 -0.00080 0.00059
Si1 0.00018 0.00268 -0.00078
Mn1 -0.00178 -0.00108 0.00138
Se1 -0.00358 -0.00347 0.00125
Pt1 -0.00475 0.00465 -0.00388
Pt2 0.02800 -0.00312 0.00176
Pb1 -0.00289 0.00453 -0.00206
Pb2 -0.00099 0.00017 -0.00201
Pb3 0.00152 -0.00537 -0.00308
Pb4 0.00287 -0.00117 0.00016

Na2 moved by -0.01500 0.00002 -0.00001
C1 -0.00158 -0.00572 0.00085
F1 -0.00221 -0.00088 0.00172
F2 -0.00013 0.00073 0.00187
F3 0.00076 -0.00104 -0.00115
F4 -0.00032 -0.00015 0.00132
F5 0.00201 0.00102 0.00066
F6 0.00000 -0.00046 -0.00063
F7 -0.00202 0.00114 0.00004
F8 -0.00073 -0.00023 -0.00066
F9 -0.01190 -0.00449 0.01294
F10 0.00206 0.00129 -0.00029
F11 -0.01569 -0.00739 -0.00061
F12 0.00022 -0.00038 -0.00048
F13 -0.00059 0.00115 -0.00106
F14 0.00089 0.00219 0.00079
F15 -0.00144 0.00274 -0.00021
F16 -0.00007 0.00008 0.00147
F17 0.00158 -0.00082 0.00019
F18 -0.00331 -0.00192 -0.00099
F19 0.00183 0.00062 0.00130
F20 -0.00370 0.00099 0.00001
F21 -0.00205 0.00256 -0.00056
F22 -0.00252 0.00031 0.00069
F23 -0.00502 0.00366 0.00714
F24 0.00026 0.00105 0.00107
F25 0.00518 -0.00048 -0.00202
F26 -0.00069 0.00340 -0.00357
F27 -0.00077 -0.00016 0.00024
F28 0.00108 -0.00416 -0.00065
F29 -0.00177 0.00139 0.00006
F30 0.00176 0.00355 -0.00306
F31 -0.00262 0.00033 -0.00209
F32 -0.00001 0.00032 0.00145
F33 0.00085 0.00118 -0.00260
F34 0.00231 0.00122 0.00063
F35 0.00162 0.00137 0.00153
F36 0.00076 -0.00060 0.00015
Na1 -0.00050 -0.00122 0.00052
Na2 0.05910 0.00836 -0.02335
Na3 0.00051 -0.00071 0.00049
Na4 -0.00016 -0.00146 0.00070
Si1 0.00415 0.00502 -0.00378
Mn1 0.00473 -0.00361 0.00322
Se1 -0.00422 -0.00350 0.00195
Pt1 0.00129 -0.00250 0.00458
Pt2 -0.02729 0.00303 0.00112
Pb1 -0.00335 -0.00736 -0.00103
Pb2 0.00054 -0.00062 0.00534
Pb3 0.00065 -0.00085 -0.00158
Pb4 0.00054 0.00209 -0.00371

Na2 moved by 0.00525 0.01405 -0.00001
C1 0.00286 -0.00165 0.00669
F1 -0.00027 0.00167 0.00451
F2 0.00078 0.00153 0.00470
F3 -0.00049 0.00066 0.00142
F4 -0.00211 -0.00484 -0.00048
F5 -0.00036 -0.00044 -0.00215
F6 -0.00032 -0.00161 -0.00174
F7 -0.00277 0.00061 -0.00054
F8 0.00122 0.00101 -0.00124
F9 0.00787 0.00385 -0.00648
F10 0.00178 0.00082 -0.00027
F11 0.00632 0.00777 -0.00116
F12 0.00031 -0.00066 -0.00071
F13 -0.00052 0.00084 -0.00074
F14 -0.00126 0.00090 0.00116
F15 0.00096 0.00028 0.00035
F16 0.00060 0.00162 0.00261
F17 0.00394 -0.00303 0.00068
F18 -0.00185 -0.00079 -0.00144
F19 0.00159 0.00076 0.00247
F20 -0.00454 -0.00052 0.00216
F21 -0.00170 0.00032 -0.00094
F22 -0.00251 0.01502 -0.00380
F23 -0.00004 0.00353 0.00190
F24 -0.00019 0.00051 -0.00213
F25 0.00042 0.00162 -0.00170
F26 -0.00081 0.00284 -0.00290
F27 -0.00059 -0.00161 0.00095
F28 -0.00101 -0.00306 -0.00073
F29 0.00024 0.00255 -0.00295
F30 0.00155 0.00354 -0.00443
F31 -0.00221 0.00789 -0.00242
F32 -0.00086 -0.00217 0.00085
F33 -0.00078 0.00154 -0.00114
F34 0.00154 0.00038 0.00078
F35 0.00040 0.00231 0.00157
F36 0.00081 -0.00109 -0.00006
Na1 -0.00059 -0.00241 0.00095
Na2 -0.02565 -0.05217 0.01045
Na3 0.00100 -0.00033 0.00036
Na4 0.00084 0.00004 0.00019
Si1 0.00163 0.01710 -0.01232
Mn1 0.00247 0.00136 0.01474
Se1 -0.00332 -0.00129 0.00204
Pt1 -0.00024 -0.00575 -0.00597
Pt2 0.01295 -0.00742 0.00312
Pb1 0.00390 0.01013 -0.00297
Pb2 0.00025 -0.00410 -0.00165
Pb3 -0.00213 0.00229 -0.00008
Pb4 0.00090 -0.00040 -0.00145

Na2 moved by -0.00525 -0.01405 0.00001
C1 -0.00401 -0.00680 -0.00156
F1 0.00114 -0.00367 -0.00143
F2 -0.00005 0.00014 -0.00205
F3 0.00161 -0.00274 -0.00321
F4 0.00150 0.00470 0.00257
F5 0.00332 0.00136 0.00191
F6 0.00176 0.00005 -0.00068
F7 -0.00156 0.00109 0.00024
F8 -0.00167 -0.00082 0.00051
F9 -0.00319 -0.00339 0.00702
F10 0.00230 0.00198 -0.00027
F11 -0.01183 -0.00607 -0.00046
F12 -0.00002 0.00019 0.00027
F13 -0.00090 0.00139 -0.00129
F14 0.00261 0.00483 0.00108
F15 -0.00354 0.00480 -0.00107
F16 -0.00028 -0.00075 0.00121
F17 -0.00081 0.00182 -0.00052
F18 -0.00299 -0.00235 -0.00133
F19 0.00143 0.00032 0.00133
F20 -0.00062 0.00164 -0.00230
F21 -0.00214 0.00458 -0.00010
F22 0.00058 -0.01748 0.00578
F23 0.00089 -0.00452 -0.00010
F24 0.00131 0.00158 0.00444
F25 0.00227 -0.00105 -0.00159
F26 -0.00014 0.00099 -0.00151
F27 -0.00060 0.00135 -0.00064
F28 -0.00148 -0.00634 -0.00116
F29 -0.00049 -0.00191 0.00065
F30 0.00192 0.00352 -0.00246
F31 0.00209 -0.00988 -0.00153
F32 0.00041 0.00134 0.00178
F33 0.00009 0.00058 -0.00167
F34 0.00253 0.00096 0.00093
F35 0.00016 0.00008 0.00140
F36 0.00072 0.00022 0.00095
Na1 -0.00008 -0.00017 0.00120
Na2 0.02808 0.05447 -0.01087
Na3 0.00077 -0.00138 0.00009
Na4 0.00005 -0.00232 0.00111
Si1 0.00265 -0.00928 0.00765
Mn1 0.00047 -0.00608 -0.01028
Se1 -0.00447 -0.00569 0.00116
Pt1 -0.00325 0.00797 0.00670
Pt2 -0.01232 0.00737 -0.00009
Pb1 -0.01030 -0.01301 -0.00011
Pb2 -0.00068 0.00361 0.00500
Pb3 0.00425 -0.00851 -0.00457
Pb4 0.00253 0.00138 -0.00216

Na2 moved by 0.00423 0.00017 0.01439
C1 0.00158 -0.00264 0.00505
F1 0.00301 -0.00097 0.00079
F2 0.00061 0.00172 0.00008
F3 0.00248 -0.00320 -0.00510
F4 0.00036 0.00180 0.00219
F5 0.00046 -0.00030 -0.00118
F6 -0.00019 -0.00181 -0.00077
F7 -0.00266 0.00071 -0.00033
F8 0.00101 -0.00003 -0.00143
F9 -0.00377 -0.00055 0.00439
F10 0.00237 0.00148 -0.00084
F11 0.00527 0.00212 0.00114
F12 0.00063 -0.00095 -0.00114
F13 -0.00091 0.00157 -0.00208
F14 0.00034 0.00325 0.00177
F15 -0.00084 0.00235 0.00049
F16 -0.00049 -0.00067 -0.00070
F17 0.00081 0.00038 0.00065
F18 -0.00283 -0.00099 -0.00294
F19 0.00286 0.00152 0.00268
F20 -0.00171 0.00108 -0.00064
F21 -0.00163 0.00023 -0.00086
F22 0.00044 -0.00917 0.00610
F23 -0.00550 0.00684 0.01411
F24 -0.00004 0.00040 -0.00234
F25 -0.00186 0.00075 0.00081
F26 -0.00086 0.00486 -0.00580
F27 -0.00060 0.00057 -0.00029
F28 -0.00191 -0.00439 -0.00018
F29 0.00069 -0.00328 -0.00656
F30 0.00162 0.00349 -0.00413
F31 -0.00093 0.00207 0.00084
F32 -0.00058 -0.00123 0.00106
F33 -0.00129 0.00088 -0.00028
F34 0.00228 0.00146 -0.00007
F35 0.00020 0.00091 0.00197
F36 0.00046 0.00010 -0.00027
Na1 0.00086 -0.00132 0.00382
Na2 0.00661 0.00123 -0.03879
Na3 0.00076 -0.00082 0.00158
Na4 0.00053 -0.00112 0.00029
Si1 0.00169 -0.00307 -0.00013
Mn1 0.00112 0.00860 0.01025
Se1 -0.00428 -0.00343 0.00507
Pt1 -0.00671 -0.00479 0.01793
Pt2 0.00482 0.00069 -0.00454
Pb1 -0.00414 -0.00052 -0.00766
Pb2 -0.00462 -0.00121 0.00991
Pb3 0.00086 -0.00307 -0.00543
Pb4 0.00364 -0.00147 0.00147

Na2 moved by -0.00423 -0.00017 -0.01439
C1 -0.00277 -0.00579 0.00000
F1 -0.00212 -0.00100 0.00229
F2 0.00010 -0.00009 0.00253
F3 -0.00136 0.00112 0.00332
F4 -0.00098 -0.00193 -0.00011
F5 0.00252 0.00121 0.00098
F6 0.00164 0.00026 -0.00168
F7 -0.00166 0.00100 0.00004
F8 -0.00147 0.00023 0.00068
F9 0.00818 0.00111 -0.00358
F10 0.00171 0.00132 0.00030
F11 -0.01000 -0.00031 -0.00261
F12 -0.00034 0.00048 0.00071
F13 -0.00051 0.00064 0.00005
F14 0.00100 0.00249 0.00049
F15 -0.00174 0.00272 -0.00121
F16 0.00081 0.00154 0.00452
F17 0.00230 -0.00159 -0.00050
F18 -0.00199 -0.00213 0.00016
F19 0.00017 -0.00042 0.00115
F20 -0.00344 0.00005 0.00045
F21 -0.00221 0.00470 -0.00019
F22 -0.00206 0.00536 -0.00336
F23 0.00572 -0.00741 -0.01124
F24 0.00115 0.00170 0.00463
F25 0.00451 -0.00017 -0.00408
F26 -0.00009 -0.00101 0.00137
F27 -0.00061 -0.00083 0.00058
F28 -0.00058 -0.00503 -0.00171
F29 -0.00096 0.00403 0.00432
F30 0.00185 0.00356 -0.00274
F31 0.00070 -0.00337 -0.00442
F32 0.00014 0.00040 0.00158
F33 0.00062 0.00125 -0.00253
F34 0.00179 -0.00013 0.00177
F35 0.00037 0.00148 0.00099
F36 0.00108 -0.00097 0.00118
Na1 -0.00154 -0.00124 -0.00169
Na2 -0.00438 0.00109 0.03544
Na3 0.00100 -0.00091 -0.00112
Na4 0.00034 -0.00116 0.00102
Si1 0.00265 0.01084 -0.00437
Mn1 0.00186 -0.01352 -0.00565
Se1 -0.00352 -0.00354 -0.00188
Pt1 0.00309 0.00686 -0.01702
Pt2 -0.00420 -0.00072 0.00757
Pb1 -0.00214 -0.00221 0.00454
Pb2 0.00425 0.00079 -0.00658
Pb3 0.00130 -0.00318 0.00074
Pb4 -0.00018 0.00239 -0.00508

Na3 moved by 0.01500 -0.00002 0.00001
C1 -0.00060 -0.00435 0.00281
F1 0.00029 -0.00104 0.00136
F2 0.00033 0.00123 0.00142
F3 0.00156 -0.00095 -0.00151
F4 0.00041 0.00052 0.00075
F5 0.00145 0.00048 -0.00018
F6 0.00495 -0.00281 0.00523
F7 -0.00218 0.00087 -0.00017
F8 0.00379 -0.00428 0.00279
F9 0.00276 0.00053 0.00080
F10 -0.00016 0.00027 -0.00033
F11 -0.00163 0.00053 -0.00099
F12 -0.00004 -0.00048 -0.00037
F13 -0.00098 0.00126 -0.00127
F14 0.00116 0.00297 0.00114
F15 -0.00175 0.00265 -0.00013
F16 -0.00048 0.00042 0.00124
F17 0.00269 -0.00132 0.00026
F18 -0.00248 -0.00157 -0.00097
F19 0.00196 0.00060 0.00152
F20 -0.00267 0.00126 0.00016
F21 -0.00518 0.00311 -0.00025
F22 -0.00057 -0.00209 0.00151
F23 0.00044 -0.00156 0.00181
F24 -0.00364 0.00075 0.00106
F25 0.00154 0.00036 -0.00211
F26 0.00225 0.00138 -0.00501
F27 0.00115 -0.00328 -0.00008
F28 -0.00109 -0.00399 -0.00090
F29 -0.00269 0.00047 -0.00116
F30 0.00177 0.00355 -0.00357
F31 -0.00225 -0.00080 -0.00197
F32 -0.00022 -0.00030 0.00123
F33 0.00216 0.00063 -0.00256
F34 0.00193 0.00119 0.00044
F35 0.00282 0.00201 0.00112
F36 0.00034 -0.00011 0.00026
Na1 -0.00013 0.00040 0.00080
Na2 0.00114 0.00124 -0.00120
Na3 -0.03661 0.00979 -0.00374
Na4 0.00106 -0.00100 0.00052
Si1 -0.00060 0.00250 -0.00177
Mn1 0.03243 0.00049 -0.00096
Se1 -0.00046 -0.00334 0.00174
Pt1 -0.00322 0.00313 -0.00078
Pt2 -0.00296 -0.00156 0.00254
Pb1 -0.00299 -0.00180 0.00190
Pb2 0.00100 -0.00550 0.00249
Pb3 0.00085 -0.00293 -0.00305
Pb4 0.00339 0.00055 -0.00189

Na3 moved by -0.01500 0.00002 -0.00001
C1 -0.00061 -0.00410 0.00225
F1 0.00059 -0.00073 0.00151
F2 0.00038 0.00040 0.00121
F3 -0.00045 -0.00112 -0.00028
F4 -0.00102 -0.00068 0.00135
F5 0.00153 0.00044 -0.00003
F6 -0.00234 0.00119 -0.00704
F7 -0.00213 0.00083 -0.00012
F8 -0.00576 0.00500 -0.00357
F9 0.00165 0.00003 -0.00009
F10 0.00425 0.00255 -0.00020
F11 -0.00299 0.00133 -0.00058
F12 0.00032 0.00003 -0.00005
F13 -0.00044 0.00097 -0.00077
F14 0.00019 0.00278 0.00112
F15 -0.00082 0.00244 -0.00060
F16 0.00079 0.00044 0.00258
F17 0.00041 0.00010 -0.00008
F18 -0.00235 -0.00157 -0.00179
F19 0.00105 0.00048 0.00229
F20 -0.00246 -0.00015 -0.00032
F21 0.00137 0.00181 -0.00080
F22 -0.00105 -0.00201 0.00125
F23 0.00037 0.00068 0.00005
F24 0.00472 0.00134 0.00128
F25 0.00113 0.00021 -0.00116
F26 -0.00324 0.00251 0.00053
F27 -0.00241 0.00315 0.00041
F28 -0.00140 -0.00541 -0.00099
F29 0.00242 0.00017 -0.00111
F30 0.00170 0.00350 -0.00331
F31 0.00202 -0.00033 -0.00156
F32 -0.00021 -0.00052 0.00141
F33 -0.00285 0.00152 -0.00021
F34 0.00215 0.00016 0.00127
F35 -0.00223 0.00041 0.00183
F36 0.00120 -0.00076 0.00065
Na1 -0.00056 -0.00296 0.00133
Na2 0.00039 0.00127 -0.00073
Na3 0.03883 -0.01225 0.00362
Na4 -0.00018 -0.00130 0.00079
Si1 0.00493 0.00539 -0.00292
Mn1 -0.02950 -0.00515 0.00560
Se1 -0.00736 -0.00369 0.00143
Pt1 -0.00028 -0.00106 0.00162
Pt2 0.00364 0.00148 0.00044
Pb1 -0.00334 -0.00098 -0.00496
Pb2 -0.00140 0.00511 0.00083
Pb3 0.00130 -0.00331 -0.00162
Pb4 0.00005 0.00042 -0.00177

Na3 moved by 0.00525 0.01405 -0.00001
C1 -0.00098 -0.00267 0.00389
F1 0.00024 -0.00006 0.00239
F2 0.00027 -0.00405 0.00019
F3 0.00124 -0.00234 0.00155
F4 0.00143 0.00015 0.00553
F5 0.00139 0.00024 -0.00037
F6 0.00334 0.00110 -0.00012
F7 -0.00178 0.00045 -0.00041
F8 -0.00011 0.00217 -0.00032
F9 0.00302 -0.00018 0.00038
F10 -0.00001 0.00080 -0.00069
F11 -0.00298 0.00172 -0.00143
F12 0.00021 -0.00095 -0.00059
F13 -0.00068 -0.00036 -0.00065
F14 0.00087 0.00401 0.00150
F15 -0.00201 0.00293 -0.00009
F16 0.00036 0.00069 0.00227
F17 -0.00051 -0.00304 0.00331
F18 -0.00258 -0.00149 -0.00073
F19 0.00184 0.00110 0.00209
F20 0.00035 -0.00280 0.00054
F21 -0.00422 0.00526 -0.00039
F22 -0.00062 -0.00410 0.00256
F23 0.00030 -0.00103 0.00121
F24 -0.00079 0.00222 0.00109
F25 0.00252 0.00082 -0.00557
F26 0.00059 0.00422 -0.00384
F27 -0.00279 0.02177 0.00234
F28 -0.00151 -0.00615 -0.00132
F29 -0.00198 0.00141 -0.00145
F30 0.00183 0.00331 -0.00379
F31 -0.00056 0.00004 -0.00195
F32 -0.00028 -0.00097 0.00096
F33 0.00160 -0.00016 -0.00670
F34 0.00193 -0.00122 0.00096
F35 0.00069 0.00360 0.00165
F36 0.00061 0.00013 0.00005
Na1 0.00160 0.00274 0.00012
Na2 0.00075 0.00182 -0.00097
Na3 -0.00235 -0.04191 0.00127
Na4 0.00081 0.00000 0.00014
Si1 -0.00019 0.02228 -0.01337
Mn1 0.00972 -0.00858 0.00291
Se1 -0.00256 -0.00123 0.00255
Pt1 -0.00123 0.00031 -0.00472
Pt2 -0.00208 0.00314 0.01436
Pb1 -0.00397 -0.00567 -0.00157
Pb2 -0.00488 0.00547 0.00115
Pb3 0.00191 -0.00276 -0.00463
Pb4 0.00226 -0.00205 -0.00134

Na3 moved by -0.00525 -0.01405 0.00001
C1 -0.00022 -0.00577 0.00116
F1 0.00063 -0.00170 0.00049
F2 0.00044 0.00570 0.00244
F3 -0.00011 0.00026 -0.00329
F4 -0.00207 -0.00031 -0.00349
F5 0.00160 0.00069 0.00017
F6 -0.00187 -0.00270 -0.00229
F7 -0.00254 0.00125 0.00011
F8 -0.00028 -0.00199 -0.00041
F9 0.00140 0.00075 0.00033
F10 0.00410 0.00201 0.00015
F11 -0.00165 0.00016 -0.00014
F12 0.00007 0.00049 0.00016
F13 -0.00073 0.00257 -0.00137
F14 0.00047 0.00172 0.00075
F15 -0.00056 0.00213 -0.00063
F16 -0.00003 0.00020 0.00156
F17 0.00364 0.00185 -0.00318
F18 -0.00225 -0.00165 -0.00203
F19 0.00118 -0.00001 0.00173
F20 -0.00551 0.00394 -0.00071
F21 0.00041 -0.00038 -0.00066
F22 -0.00101 0.00002 0.00019
F23 0.00051 0.00015 0.00064
F24 0.00191 -0.00012 0.00121
F25 0.00017 -0.00024 0.00223
F26 -0.00156 -0.00036 -0.00059
F27 0.00202 -0.02432 -0.00180
F28 -0.00097 -0.00325 -0.00057
F29 0.00170 -0.00071 -0.00083
F30 0.00164 0.00374 -0.00307
F31 0.00032 -0.00116 -0.00153
F32 -0.00016 0.00014 0.00168
F33 -0.00219 0.00267 0.00395
F34 0.00213 0.00257 0.00075
F35 -0.00011 -0.00118 0.00132
F36 0.00093 -0.00101 0.00086
Na1 -0.00225 -0.00527 0.00200
Na2 0.00078 0.00067 -0.00096
Na3 0.00346 0.04236 -0.00122
Na4 0.00006 -0.00228 0.00116
Si1 0.00460 -0.01461 0.00877
Mn1 -0.00675 0.00385 0.00162
Se1 -0.00526 -0.00573 0.00063
Pt1 -0.00227 0.00172 0.00550
Pt2 0.00271 -0.00322 -0.01120
Pb1 -0.00233 0.00292 -0.00156
Pb2 0.00441 -0.00596 0.00218
Pb3 0.00023 -0.00345 -0.00002
Pb4 0.00117 0.00299 -0.00225

Na3 moved by 0.00423 0.00017 0.01439
C1 -0.00074 -0.00255 0.00476
F1 0.00051 -0.00196 -0.00082
F2 0.00023 0.00142 0.00220
F3 0.00027 0.00082 -0.00120
F4 -0.00051 0.00176 0.00065
F5 0.00106 0.00025 -0.00086
F6 0.00417 -0.00244 0.00582
F7 -0.00166 0.00041 -0.00061
F8 -0.00086 -0.00225 0.00373
F9 0.00336 -0.00025 0.00111
F10 -0.00026 0.00016 -0.00010
F11 -0.00319 0.00085 -0.00178
F12 -0.00005 -0.00051 -0.00054
F13 -0.00043 0.00054 0.00000
F14 0.00105 0.00275 -0.00065
F15 -0.00198 0.00287 -0.00093
F16 -0.00005 0.00092 0.00247
F17 0.00160 0.00010 0.00032
F18 -0.00159 -0.00137 -0.00161
F19 0.00053 -0.00002 0.00007
F20 -0.00271 0.00126 0.00087
F21 -0.00275 0.00298 0.00061
F22 -0.00078 -0.00148 0.00135
F23 -0.00014 0.00348 -0.00321
F24 0.00125 0.00134 0.00365
F25 0.00197 0.00060 -0.00445
F26 -0.00249 0.00486 0.00647
F27 -0.00012 -0.00266 0.00255
F28 -0.00218 -0.00907 -0.00155
F29 -0.00119 -0.00036 -0.00020
F30 0.00190 0.00350 -0.00403
F31 -0.00021 -0.00064 -0.00093
F32 -0.00035 -0.00113 0.00076
F33 0.00049 -0.00014 0.00010
F34 0.00170 -0.00002 0.00105
F35 -0.00154 -0.00212 0.00729
F36 0.00106 -0.00084 -0.00020
Na1 -0.00073 -0.00165 -0.00075
Na2 0.00061 0.00149 0.00039
Na3 -0.01356 0.00390 -0.03581
Na4 0.00038 -0.00096 -0.00009
Si1 0.00216 -0.00097 -0.00587
Mn1 0.01413 0.00019 -0.00692
Se1 -0.00223 -0.00121 0.00009
Pt1 -0.00182 -0.00700 0.01263
Pt2 0.00058 0.01306 0.00840
Pb1 0.00117 -0.00195 0.00609
Pb2 0.00138 -0.00258 -0.00300
Pb3 0.00099 -0.00372 0.00091
Pb4 0.00161 0.00041 0.00175

Na3 moved by -0.00423 -0.00017 -0.01439
C1 -0.00047 -0.00592 0.00031
F1 0.00036 0.00020 0.00370
F2 0.00048 0.00021 0.00044
F3 0.00084 -0.00292 -0.00059
F4 -0.00010 -0.00188 0.00145
F5 0.00192 0.00068 0.00066
F6 -0.00207 0.00084 -0.00798
F7 -0.00266 0.00129 0.00032
F8 0.00031 0.00248 -0.00442
F9 0.00107 0.00081 -0.00039
F10 0.00437 0.00266 -0.00046
F11 -0.00144 0.00101 0.00022
F12 0.00034 0.00004 0.00010
F13 -0.00099 0.00168 -0.00203
F14 0.00029 0.00298 0.00290
F15 -0.00060 0.00221 0.00021
F16 0.00037 -0.00006 0.00133
F17 0.00152 -0.00132 -0.00012
F18 -0.00326 -0.00177 -0.00116
F19 0.00249 0.00110 0.00376
F20 -0.00243 -0.00015 -0.00102
F21 -0.00110 0.00193 -0.00165
F22 -0.00084 -0.00262 0.00142
F23 0.00095 -0.00439 0.00510
F24 -0.00012 0.00076 -0.00137
F25 0.00071 -0.00003 0.00117
F26 0.00191 -0.00085 -0.01213
F27 -0.00110 0.00255 -0.00225
F28 -0.00031 -0.00039 -0.00034
F29 0.00095 0.00104 -0.00208
F30 0.00158 0.00356 -0.00285
F31 -0.00004 -0.00048 -0.00253
F32 -0.00008 0.00032 0.00188
F33 -0.00117 0.00232 -0.00284
F34 0.00237 0.00137 0.00065
F35 0.00198 0.00469 -0.00348
F36 0.00047 -0.00002 0.00108
Na1 0.00006 -0.00093 0.00291
Na2 0.00093 0.00101 -0.00233
Na3 0.01443 -0.00624 0.03634
Na4 0.00051 -0.00131 0.00138
Si1 0.00216 0.00881 0.00111
Mn1 -0.01114 -0.00493 0.01142
Se1 -0.00559 -0.00579 0.00315
Pt1 -0.00163 0.00915 -0.01195
Pt2 0.00008 -0.01296 -0.00537
Pb1 -0.00741 -0.00084 -0.00916
Pb2 -0.00181 0.00211 0.00638
Pb3 0.00114 -0.00251 -0.00559
Pb4 0.00180 0.00055 -0.00535

Na4 moved by 0.01500 -0.00002 0.00001
C1 -0.00135 -0.00429 0.00101
F1 0.00067 -0.00086 0.00143
F2 -0.00478 0.00127 0.00165
F3 0.00100 -0.00112 -0.00117
F4 -0.00664 0.00042 0.00161
F5 0.00181 0.00054 0.00063
F6 0.00120 0.00030 -0.00150
F7 -0.00189 0.00084 -0.00006
F8 -0.00013 -0.00063 -0.00018
F9 0.00306 -0.00137 0.00074
F10 0.00301 0.00164 -0.00042
F11 -0.00202 0.00128 -0.00082
F12 0.00038 -0.00037 -0.00063
F13 0.00298 -0.00052 -0.00156
F14 -0.00079 0.00155 0.00110
F15 0.00375 0.00267 0.00031
F16 -0.00057 -0.00034 0.00053
F17 0.01622 0.00260 -0.00100
F18 -0.00239 -0.00157 -0.00134
F19 0.00139 0.00064 0.00208
F20 0.01301 0.00362 0.00527
F21 -0.00108 0.00449 -0.00208
F22 -0.00605 -0.00126 0.00183
F23 0.00028 -0.00024 0.00082
F24 0.00071 0.00101 0.00113
F25 0.00156 0.00029 -0.00198
F26 -0.00048 0.00196 -0.00225
F27 -0.00550 0.00061 0.00058
F28 0.00240 -0.00965 0.00370
F29 -0.00050 -0.00016 -0.00098
F30 0.00173 0.00339 -0.00299
F31 0.00019 -0.00072 -0.00178
F32 -0.00008 -0.00030 0.00144
F33 0.00020 0.00157 -0.00137
F34 0.00291 0.00126 0.00015
F35 0.00017 0.00236 0.00168
F36 0.00087 -0.00070 -0.00064
Na1 -0.00001 -0.00248 -0.00025
Na2 0.00136 0.00144 -0.00104
Na3 0.00150 -0.00069 -0.00003
Na4 -0.05980 -0.00310 -0.01580
Si1 0.03811 0.00079 -0.00465
Mn1 -0.00026 -0.00196 0.00259
Se1 -0.00818 -0.00350 0.00342
Pt1 -0.00183 0.00099 0.00058
Pt2 -0.00259 -0.00181 0.00106
Pb1 -0.00235 -0.00521 -0.00447
Pb2 0.00104 0.00445 0.00576
Pb3 0.00597 -0.00031 0.00909
Pb4 0.00182 0.00124 -0.00125

Na4 moved by -0.01500 0.00002 -0.00001
C1 0.00018 -0.00415 0.00406
F1 0.00019 -0.00090 0.00145
F2 0.00546 0.00041 0.00101
F3 0.00012 -0.00096 -0.00062
F4 0.00606 -0.00060 0.00044
F5 0.00116 0.00038 -0.00083
F6 0.00022 -0.00187 -0.00092
F7 -0.00243 0.00087 -0.00023
F8 -0.00031 0.00083 -0.00056
F9 0.00135 0.00195 -0.00003
F10 0.00107 0.00116 -0.00012
F11 -0.00260 0.00059 -0.00074
F12 -0.00009 -0.00010 0.00017
F13 -0.00444 0.00278 -0.00046
F14 0.00213 0.00417 0.00115
F15 -0.00631 0.00236 -0.00109
F16 0.00090 0.00122 0.00329
F17 -0.01089 -0.00355 0.00118
F18 -0.00245 -0.00157 -0.00143
F19 0.00164 0.00045 0.00174
F20 -0.02039 -0.00292 -0.00610
F21 -0.00282 0.00025 0.00114
F22 0.00443 -0.00281 0.00091
F23 0.00054 -0.00067 0.00106
F24 0.00041 0.00109 0.00116
F25 0.00112 0.00028 -0.00131
F26 -0.00047 0.00189 -0.00218
F27 0.00430 -0.00088 -0.00026
F28 -0.00498 0.00018 -0.00559
F29 0.00025 0.00087 -0.00130
F30 0.00174 0.00366 -0.00389
F31 -0.00044 -0.00039 -0.00170
F32 -0.00036 -0.00052 0.00119
F33 -0.00089 0.00055 -0.00143
F34 0.00114 0.00007 0.00156
F35 0.00039 0.00001 0.00128
F36 0.00066 -0.00017 0.00150
Na1 -0.00067 -0.00010 0.00238
Na2 0.00017 0.00104 -0.00089
Na3 0.00026 -0.00102 0.00048
Na4 0.06080 0.00125 0.01758
Si1 -0.03377 0.00696 -0.00003
Mn1 0.00323 -0.00287 0.00195
Se1 0.00045 -0.00351 -0.00013
Pt1 -0.00168 0.00113 0.00020
Pt2 0.00329 0.00186 0.00198
Pb1 -0.00389 0.00247 0.00139
Pb2 -0.00145 -0.00494 -0.00245
Pb3 -0.00388 -0.00587 -0.01361
Pb4 0.00161 -0.00029 -0.00236

Na4 moved by 0.00525 0.01405 -0.00001
C1 -0.00070 -0.00624 0.00194
F1 0.00047 -0.00165 0.00072
F2 -0.00139 0.00173 0.00163
F3 0.00098 -0.00162 -0.00184
F4 -0.00199 0.00135 0.00174
F5 0.00156 0.00083 0.00020
F6 0.00231 -0.00190 -0.00152
F7 -0.00234 0.00142 -0.00004
F8 -0.00215 -0.00240 0.00048
F9 0.00212 -0.00223 0.00050
F10 0.00297 0.00218 -0.00016
F11 -0.00023 -0.00117 -0.00008
F12 0.00000 0.00020 -0.00122
F13 -0.00188 0.00652 -0.00161
F14 0.00122 0.00264 0.00077
F15 -0.00040 0.00947 0.00414
F16 -0.00085 -0.00114 0.00007
F17 0.00807 0.00291 0.00018
F18 -0.00249 -0.00186 -0.00143
F19 0.00144 0.00000 0.00155
F20 0.00558 0.00424 0.00292
F21 0.00192 0.02428 -0.01428
F22 -0.00335 -0.00025 0.00159
F23 0.00047 -0.00068 0.00131
F24 0.00107 0.00056 0.00358
F25 0.00089 -0.00063 0.00027
F26 -0.00038 0.00151 -0.00189
F27 -0.00285 0.00155 0.00009
F28 -0.00553 0.00767 -0.01091
F29 0.00012 -0.00489 -0.00039
F30 0.00174 0.00375 -0.00341
F31 0.00008 -0.00256 -0.00259
F32 -0.00004 0.00052 0.00119
F33 -0.00019 -0.00093 -0.00146
F34 0.00312 0.00212 0.00031
F35 -0.00001 -0.00336 0.00092
F36 0.00051 -0.00029 -0.00093
Na1 -0.00154 -0.00059 0.00227
Na2 0.00128 0.00239 -0.00108
Na3 0.00124 0.00028 0.00025
Na4 -0.02289 -0.06448 0.00952
Si1 0.01790 -0.00339 -0.00424
Mn1 -0.00092 0.01432 -0.00146
Se1 -0.00501 -0.01061 0.00386
Pt1 -0.00196 0.00270 0.00092
Pt2 -0.00161 0.01406 -0.00178
Pb1 -0.00841 0.00253 0.00145
Pb2 0.00391 0.00561 0.00723
Pb3 0.00592 -0.00713 0.00381
Pb4 0.00222 0.00274 -0.00313

Na4 moved by -0.00525 -0.01405 0.00001
C1 -0.00051 -0.00221 0.00312
F1 0.00040 -0.00011 0.00215
F2 0.00211 -0.00009 0.00099
F3 0.00014 -0.00046 0.00006
F4 0.00136 -0.00149 0.00035
F5 0.00142 0.00009 -0.00041
F6 -0.00085 0.00034 -0.00091
F7 -0.00198 0.00028 -0.00026
F8 0.00171 0.00260 -0.00121
F9 0.00229 0.00284 0.00020
F10 0.00112 0.00064 -0.00039
F11 -0.00442 0.00304 -0.00149
F12 0.00029 -0.00067 0.00077
F13 0.00045 -0.00425 -0.00046
F14 0.00013 0.00311 0.00148
F15 -0.00216 -0.00420 -0.00447
F16 0.00118 0.00202 0.00377
F17 -0.00458 -0.00418 -0.00001
F18 -0.00235 -0.00128 -0.00134
F19 0.00158 0.00109 0.00227
F20 -0.01129 -0.00306 -0.00324
F21 -0.00570 -0.01738 0.01203
F22 0.00174 -0.00386 0.00118
F23 0.00035 -0.00024 0.00057
F24 0.00005 0.00153 -0.00127
F25 0.00180 0.00121 -0.00358
F26 -0.00057 0.00235 -0.00254
F27 0.00164 -0.00178 0.00020
F28 0.00345 -0.01790 0.00974
F29 -0.00037 0.00558 -0.00188
F30 0.00173 0.00330 -0.00346
F31 -0.00031 0.00142 -0.00089
F32 -0.00040 -0.00135 0.00144
F33 -0.00050 0.00308 -0.00134
F34 0.00094 -0.00080 0.00139
F35 0.00056 0.00574 0.00203
F36 0.00102 -0.00057 0.00181
Na1 0.00087 -0.00196 -0.00013
Na2 0.00024 0.00011 -0.00085
Na3 0.00053 -0.00201 0.00019
Na4 0.02344 0.06086 -0.00793
Si1 -0.01355 0.01118 -0.00039
Mn1 0.00384 -0.01900 0.00589
Se1 -0.00276 0.00356 -0.00056
Pt1 -0.00154 -0.00058 -0.00015
Pt2 0.00238 -0.01414 0.00493
Pb1 0.00209 -0.00535 -0.00452
Pb2 -0.00438 -0.00606 -0.00397
Pb3 -0.00381 0.00085 -0.00849
Pb4 0.00121 -0.00181 -0.00048

Na4 moved by 0.00423 0.00017 0.01439
C1 -0.00231 -0.00419 0.00862
F1 0.00050 -0.00169 0.00027
F2 -0.00091 0.00127 0.00255
F3 0.00112 -0.00212 -0.00221
F4 -0.00143 0.00097 0.00377
F5 0.00121 0.00040 -0.00163
F6 -0.00045 -0.00049 0.00045
F7 -0.00113 0.00054 -0.00153
F8 0.00015 -0.00011 -0.00005
F9 0.00332 0.00002 0.00180
F10 0.00373 0.00280 -0.00191
F11 -0.00247 0.00044 -0.00044
F12 0.00038 -0.00101 -0.00472
F13 -0.00480 0.00789 0.00192
F14 -0.00016 0.00053 -0.00039
F15 -0.00104 0.00785 0.01098
F16 -0.00058 -0.00062 -0.00011
F17 0.00480 0.00090 0.00262
F18 -0.00259 -0.00180 -0.00181
F19 0.00136 0.00015 0.00113
F20 0.00617 0.00263 0.00563
F21 -0.00365 -0.00724 0.00704
F22 -0.00296 -0.00223 0.00394
F23 0.00027 0.00018 -0.00002
F24 0.00056 0.00183 0.00064
F25 0.00149 0.00085 -0.00222
F26 -0.00055 0.00241 -0.00292
F27 -0.00262 0.00025 0.00160
F28 0.00448 -0.01594 0.01115
F29 -0.00091 0.00170 -0.00080
F30 0.00249 0.00417 -0.00564
F31 0.00000 -0.00071 0.00083
F32 0.00001 -0.00051 0.00037
F33 -0.00042 0.00020 0.00060
F34 0.00041 -0.00078 -0.00012
F35 0.00084 0.00444 0.00255
F36 -0.00105 0.00113 -0.00737
Na1 -0.00129 0.00037 0.00152
Na2 0.00089 0.00086 -0.00134
Na3 0.00093 -0.00127 -0.00053
Na4 -0.03260 0.01229 -0.06177
Si1 0.01536 0.00136 -0.01133
Mn1 0.00286 -0.00890 -0.00057
Se1 0.00222 -0.01190 0.02454
Pt1 -0.00174 0.00154 0.00349
Pt2 -0.00177 -0.00718 -0.00195
Pb1 -0.00652 0.00332 -0.00254
Pb2 0.00205 0.00554 0.00340
Pb3 0.01506 -0.00060 0.01071
Pb4 0.00130 0.00051 0.00176

Na4 moved by -0.00423 -0.00017 -0.01439
C1 0.00109 -0.00425 -0.00354
F1 0.00037 -0.00007 0.00261
F2 0.00162 0.00038 0.00006
F3 0.00000 0.00004 0.00042
F4 0.00081 -0.00111 -0.00167
F5 0.00177 0.00052 0.00142
F6 0.00189 -0.00106 -0.00288
F7 -0.00317 0.00116 0.00123
F8 -0.00059 0.00031 -0.00070
F9 0.00110 0.00053 -0.00109
F10 0.00032 -0.00002 0.00138
F11 -0.00216 0.00142 -0.00112
F12 -0.00010 0.00055 0.00428
F13 0.00355 -0.00598 -0.00493
F14 0.00148 0.00518 0.00264
F15 -0.00145 -0.00201 -0.01054
F16 0.00090 0.00149 0.00393
F17 -0.00158 -0.00211 -0.00251
F18 -0.00225 -0.00134 -0.00096
F19 0.00166 0.00094 0.00269
F20 -0.01194 -0.00161 -0.00582
F21 -0.00011 0.01257 -0.00811
F22 0.00134 -0.00187 -0.00116
F23 0.00055 -0.00108 0.00190
F24 0.00055 0.00026 0.00165
F25 0.00119 -0.00028 -0.00106
F26 -0.00040 0.00145 -0.00152
F27 0.00143 -0.00050 -0.00132
F28 -0.00678 0.00568 -0.01269
F29 0.00066 -0.00100 -0.00148
F30 0.00099 0.00288 -0.00124
F31 -0.00025 -0.00041 -0.00431
F32 -0.00044 -0.00032 0.00226
F33 -0.00028 0.00192 -0.00339
F34 0.00368 0.00215 0.00182
F35 -0.00028 -0.00205 0.00041
F36 0.00259 -0.00201 0.00830
Na1 0.00063 -0.00295 0.00064
Na2 0.00065 0.00163 -0.00061
Na3 0.00084 -0.00045 0.00099
Na4 0.03333 -0.01453 0.06265
Si1 -0.01106 0.00642 0.00674
Mn1 0.00009 0.00410 0.00513
Se1 -0.01003 0.00498 -0.02156
Pt1 -0.00176 0.00058 -0.00271
Pt2 0.00245 0.00720 0.00498
Pb1 0.00022 -0.00610 -0.00061
Pb2 -0.00251 -0.00604 -0.00002
Pb3 -0.01271 -0.00556 -0.01527
Pb4 0.00213 0.00046 -0.00536

Si1 moved by 0.01500 -0.00002 0.00001
C1 0.00086 -0.00517 0.00677
F1 -0.00051 -0.00097 0.00154
F2 0.06386 0.02227 0.02686
F3 -0.00138 -0.00060 0.00042
F4 0.05247 0.01603 0.01611
F5 0.00035 0.00045 -0.00202
F6 -0.00162 -0.00351 -0.00043
F7 -0.00275 0.00093 -0.00024
F8 -0.00023 0.00378 -0.00137
F9 -0.00071 0.00429 -0.00133
F10 -0.00185 0.00040 0.00070
F11 -0.00366 0.00011 -0.00076
F12 -0.00088 0.00038 0.00361
F13 -0.00908 0.00193 -0.00137
F14 0.00599 0.00610 -0.00074
F15 -0.01138 0.00424 0.00091
F16 0.00414 0.00341 0.00849
F17 0.13749 -0.02105 0.00207
F18 -0.00258 -0.00190 -0.00169
F19 0.00173 0.00032 0.00149
F20 0.17634 -0.01866 -0.01725
F21 -0.00800 0.00394 -0.00143
F22 0.04736 0.00090 -0.00368
F23 0.00067 -0.00150 0.00163
F24 0.00022 0.00097 0.00112
F25 0.00099 0.00024 -0.00124
F26 -0.00045 0.00176 -0.00196
F27 0.04655 -0.00110 -0.00023
F28 -0.00716 -0.00938 -0.00022
F29 0.00222 -0.00104 -0.00164
F30 0.00211 0.00431 -0.00547
F31 -0.00101 -0.00015 -0.00180
F32 -0.00045 -0.00008 0.00090
F33 -0.00190 0.00018 -0.00126
F34 -0.00120 -0.00135 0.00556
F35 0.00089 0.00011 0.00132
F36 0.00090 0.00057 0.00727
Na1 0.00310 0.00430 0.00578
Na2 -0.00122 0.00144 -0.00088
Na3 -0.00187 -0.00244 0.00106
Na4 0.03641 0.00224 0.00383
Si1 -0.53815 0.01239 0.01463
Mn1 0.00549 -0.00294 0.00246
Se1 0.00972 0.00156 -0.00958
Pt1 -0.00112 0.00146 -0.00080
Pt2 0.00728 0.00203 0.00290
Pb1 0.00341 0.00871 0.00694
Pb2 -0.00889 -0.02464 -0.01837
Pb3 -0.00357 -0.01318 -0.04523
Pb4 0.00109 -0.00202 -0.00343

Si1 moved by -0.01500 0.00002 -0.00001
C1 -0.00209 -0.00328 -0.00169
F1 0.00139 -0.00079 0.00134
F2 -0.06263 -0.02065 -0.02422
F3 0.00249 -0.00147 -0.00219
F4 -0.05332 -0.01615 -0.01400
F5 0.00264 0.00048 0.00181
F6 0.00309 0.00193 -0.00201
F7 -0.00155 0.00077 -0.00006
F8 -0.00023 -0.00359 0.00063
F9 0.00512 -0.00369 0.00204
F10 0.00591 0.00239 -0.00123
F11 -0.00099 0.00176 -0.00081
F12 0.00117 -0.00084 -0.00402
F13 0.00776 0.00026 -0.00057
F14 -0.00467 -0.00035 0.00303
F15 0.00874 0.00083 -0.00169
F16 -0.00380 -0.00253 -0.00466
F17 -0.15282 0.02426 0.00290
F18 -0.00225 -0.00124 -0.00108
F19 0.00128 0.00077 0.00233
F20 -0.16019 0.01500 0.01324
F21 0.00419 0.00082 0.00041
F22 -0.04885 -0.00343 0.00497
F23 0.00014 0.00059 0.00026
F24 0.00091 0.00111 0.00119
F25 0.00170 0.00033 -0.00207
F26 -0.00050 0.00209 -0.00247
F27 -0.04781 -0.00133 0.00254
F28 0.00470 0.00006 -0.00172
F29 -0.00245 0.00165 -0.00063
F30 0.00137 0.00275 -0.00141
F31 0.00077 -0.00099 -0.00171
F32 0.00002 -0.00074 0.00173
F33 0.00122 0.00197 -0.00154
F34 0.00530 0.00272 -0.00384
F35 -0.00032 0.00233 0.00166
F36 0.00065 -0.00145 -0.00632
Na1 -0.00373 -0.00691 -0.00368
Na2 0.00274 0.00109 -0.00106
Na3 0.00366 0.00067 -0.00061
Na4 -0.03549 -0.00450 -0.00247
Si1 0.53922 -0.00360 -0.02094
Mn1 -0.00260 -0.00163 0.00207
Se1 -0.01758 -0.00847 0.01262
Pt1 -0.00238 0.00066 0.00157
Pt2 -0.00660 -0.00216 0.00014
Pb1 -0.00983 -0.01154 -0.01003
Pb2 0.00833 0.02414 0.02168
Pb3 0.00588 0.00697 0.04070
Pb4 0.00235 0.00298 -0.00019

Si1 moved by 0.00525 0.01405 -0.00001
C1 -0.00281 -0.01205 0.00666
F1 -0.00144 -0.00483 -0.00177
F2 0.05046 0.09929 0.06326
F3 0.00316 -0.00419 -0.00573
F4 0.03256 0.08020 0.04006
F5 0.00141 0.00191 -0.00156
F6 -0.00920 -0.00822 0.00041
F7 -0.00180 0.00179 -0.00068
F8 -0.00124 -0.00503 0.00087
F9 0.00791 -0.00180 0.00087
F10 0.00356 0.00258 -0.00015
F11 -0.00057 -0.00621 0.00161
F12 -0.00021 0.00127 0.00001
F13 -0.00573 0.00708 -0.00464
F14 0.00691 0.00202 -0.00512
F15 -0.00748 0.00460 -0.00168
F16 -0.00064 -0.00346 -0.00136
F17 0.03254 0.04072 -0.00061
F18 -0.00316 -0.00346 -0.00262
F19 0.00106 -0.00204 -0.00041
F20 0.03235 0.04521 -0.00205
F21 -0.00248 -0.00139 0.00014
F22 0.01453 0.10543 -0.05085
F23 0.00010 -0.00417 0.00531
F24 -0.00037 -0.00050 0.00207
F25 0.00115 -0.00089 0.00018
F26 -0.00046 -0.00262 0.00211
F27 0.01672 0.15758 -0.10889
F28 -0.00527 -0.00875 0.00009
F29 0.00229 -0.01371 -0.00131
F30 0.00308 0.00593 -0.00707
F31 -0.00154 -0.00365 -0.00127
F32 0.00049 0.00348 0.00107
F33 -0.00126 -0.00235 0.00057
F34 0.00408 0.00654 0.00073
F35 0.00039 -0.00840 -0.00077
F36 0.00031 0.00048 0.00098
Na1 0.00803 0.00668 0.00900
Na2 -0.00099 0.01487 -0.00753
Na3 -0.00144 0.01762 -0.00415
Na4 0.01013 -0.00617 0.00022
Si1 -0.17888 -0.55224 0.05135
Mn1 0.00878 0.01692 -0.00178
Se1 -0.00062 -0.01390 0.00203
Pt1 -0.00113 0.01186 0.00038
Pt2 -0.00026 0.01413 -0.00189
Pb1 0.01530 0.02571 0.01576
Pb2 -0.02408 0.01410 0.01476
Pb3 -0.00551 -0.02474 -0.00641
Pb4 0.00133 0.00685 -0.00023

Si1 moved by -0.00525 -0.01405 0.00001
C1 0.00161 0.00360 -0.00161
F1 0.00232 0.00307 0.00464
F2 -0.05264 -0.10475 -0.06917
F3 -0.00205 0.00212 0.00397
F4 -0.03077 -0.07509 -0.03124
F5 0.00158 -0.00098 0.00136
F6 0.01051 0.00657 -0.00285
F7 -0.00252 -0.00009 0.00038
F8 0.00078 0.00522 -0.00159
F9 -0.00352 0.00236 -0.00015
F10 0.00052 0.00023 -0.00039
F11 -0.00405 0.00811 -0.00320
F12 0.00050 -0.00174 -0.00043
F13 0.00434 -0.00489 0.00261
F14 -0.00555 0.00378 0.00739
F15 0.00484 0.00051 0.00095
F16 0.00096 0.00432 0.00517
F17 -0.02791 -0.04210 0.00049
F18 -0.00167 0.00032 -0.00014
F19 0.00196 0.00313 0.00423
F20 -0.03908 -0.04401 0.00214
F21 -0.00139 0.00634 -0.00119
F22 -0.01619 -0.11600 0.06101
F23 0.00071 0.00325 -0.00344
F24 0.00148 0.00260 0.00026
F25 0.00154 0.00147 -0.00350
F26 -0.00049 0.00646 -0.00651
F27 -0.01854 -0.14910 0.09925
F28 0.00282 -0.00072 -0.00200
F29 -0.00259 0.01451 -0.00092
F30 0.00039 0.00112 0.00021
F31 0.00129 0.00254 -0.00224
F32 -0.00093 -0.00430 0.00157
F33 0.00061 0.00448 -0.00338
F34 0.00000 -0.00521 0.00097
F35 0.00017 0.01072 0.00371
F36 0.00122 -0.00134 -0.00004
Na1 -0.00876 -0.00929 -0.00697
Na2 0.00255 -0.01246 0.00570
Na3 0.00315 -0.01921 0.00449
Na4 -0.00924 0.00389 0.00108
Si1 0.18441 0.55971 -0.05139
Mn1 -0.00571 -0.02174 0.00628
Se1 -0.00721 0.00689 0.00115
Pt1 -0.00238 -0.00972 0.00038
Pt2 0.00090 -0.01410 0.00498
Pb1 -0.02156 -0.02853 -0.01869
Pb2 0.02373 -0.01441 -0.01150
Pb3 0.00773 0.01844 0.00153
Pb4 0.00211 -0.00592 -0.00338

Si1 moved by 0.00423 0.00017 0.01439
C1 0.00345 -0.00537 0.02955
F1 -0.00141 -0.00452 -0.00427
F2 0.04840 0.05450 0.10998
F3 0.00326 -0.00436 -0.00681
F4 0.03099 0.04500 0.09576
F5 -0.00459 0.00000 -0.00933
F6 -0.00041 -0.00177 0.00565
F7 -0.00110 0.00061 -0.00390
F8 -0.00324 -0.00087 0.00134
F9 0.00000 0.00212 0.00443
F10 0.00188 0.00261 -0.00331
F11 -0.00062 -0.00103 0.00061
F12 0.00152 -0.00149 -0.00600
F13 -0.00626 0.00422 -0.00319
F14 0.00240 -0.00359 -0.00730
F15 -0.00012 0.00074 0.00243
F16 -0.00036 -0.00315 -0.00166
F17 0.01783 -0.00117 0.05130
F18 -0.00336 -0.00323 -0.00362
F19 0.00104 -0.00175 -0.00191
F20 0.02845 -0.00117 0.04522
F21 -0.00324 0.00209 0.00186
F22 0.01109 -0.06830 0.10756
F23 0.00052 0.00388 -0.00496
F24 0.00124 0.00206 0.00108
F25 0.00103 0.00097 -0.00170
F26 -0.00048 0.00619 -0.00735
F27 0.01088 -0.09362 0.13786
F28 -0.00041 -0.00354 0.00077
F29 0.00100 -0.00598 0.00211
F30 0.00388 0.00686 -0.01465
F31 -0.00099 -0.00034 0.00477
F32 -0.00101 -0.00057 -0.00257
F33 -0.00075 -0.00027 0.00406
F34 0.00914 0.00192 -0.00140
F35 0.00125 0.00026 0.00395
F36 -0.00067 0.00075 -0.01073
Na1 0.00810 0.00864 0.00626
Na2 0.00161 -0.00932 0.00080
Na3 0.00063 -0.01257 -0.00310
Na4 0.00835 -0.00142 -0.00686
Si1 -0.13213 0.04393 -0.57144
Mn1 0.00415 -0.00041 -0.00766
Se1 -0.00791 -0.01124 0.01738
Pt1 0.00004 0.00028 0.01467
Pt2 0.00066 -0.00146 -0.00463
Pb1 0.01648 0.02766 0.00955
Pb2 -0.02173 0.01816 0.00027
Pb3 -0.02898 0.00492 0.02113
Pb4 0.00053 0.00419 0.00795

Si1 moved by -0.00423 -0.00017 -0.01439
C1 -0.00454 -0.00304 -0.02452
F1 0.00230 0.00276 0.00714
F2 -0.05095 -0.06183 -0.11546
F3 -0.00213 0.00229 0.00501
F4 -0.02827 -0.03719 -0.08531
F5 0.00752 0.00092 0.00909
F6 0.00183 0.00021 -0.00807
F7 -0.00325 0.00110 0.00361
F8 0.00281 0.00107 -0.00209
F9 0.00440 -0.00154 -0.00371
F10 0.00223 0.00018 0.00278
F11 -0.00401 0.00289 -0.00217
F12 -0.00123 0.00101 0.00556
F13 0.00490 -0.00200 0.00113
F14 -0.00107 0.00931 0.00956
F15 -0.00243 0.00430 -0.00310
F16 0.00066 0.00401 0.00544
F17 -0.01289 -0.00043 -0.05150
F18 -0.00147 0.00011 0.00086
F19 0.00197 0.00284 0.00574
F20 -0.03539 0.00264 -0.04529
F21 -0.00059 0.00280 -0.00293
F22 -0.01340 0.05756 -0.09936
F23 0.00030 -0.00477 0.00683
F24 -0.00013 0.00002 0.00119
F25 0.00164 -0.00039 -0.00158
F26 -0.00048 -0.00235 0.00293
F27 -0.01137 0.10215 -0.14365
F28 -0.00208 -0.00588 -0.00264
F29 -0.00126 0.00668 -0.00439
F30 -0.00042 0.00018 0.00783
F31 0.00074 -0.00079 -0.00825
F32 0.00056 -0.00028 0.00522
F33 0.00006 0.00240 -0.00686
F34 -0.00516 -0.00057 0.00310
F35 -0.00068 0.00213 -0.00097
F36 0.00220 -0.00163 0.01162
Na1 -0.00883 -0.01132 -0.00414
Na2 -0.00009 0.01174 -0.00274
Na3 0.00114 0.01090 0.00357
Na4 -0.00745 -0.00086 0.00814
Si1 0.13666 -0.03728 0.56726
Mn1 -0.00122 -0.00432 0.01223
Se1 0.00013 0.00431 -0.01413
Pt1 -0.00355 0.00183 -0.01390
Pt2 0.00002 0.00144 0.00765
Pb1 -0.02275 -0.03034 -0.01267
Pb2 0.02129 -0.01859 0.00325
Pb3 0.03083 -0.01110 -0.02579
Pb4 0.00291 -0.00321 -0.01155

Mn1 moved by 0.01500 -0.00002 0.00001
C1 -0.00103 -0.00254 0.00134
F1 0.00175 0.00062 0.00133
F2 0.00201 0.00070 0.00055
F3 -0.00155 -0.00157 0.00058
F4 -0.00316 -0.00363 0.00148
F5 0.00170 0.00020 0.00028
F6 0.17142 0.02927 -0.03075
F7 -0.00185 0.00056 -0.00007
F8 0.17283 0.01927 -0.04335
F9 -0.00288 -0.00158 -0.00278
F10 0.00542 0.00278 0.00095
F11 -0.00599 0.00441 0.00201
F12 0.00013 0.00034 0.00085
F13 -0.00026 0.00051 0.00083
F14 -0.00210 0.00127 0.00105
F15 0.00171 0.00245 -0.00269
F16 0.00436 0.00108 0.00671
F17 -0.00150 0.00030 -0.00035
F18 -0.00283 -0.00103 -0.00228
F19 0.00145 0.00211 0.00471
F20 -0.00057 -0.00320 -0.00221
F21 0.05368 -0.04856 0.00121
F22 -0.00096 -0.00226 0.00103
F23 0.00054 0.00009 0.00086
F24 0.05820 0.00843 0.04659
F25 0.00113 0.00142 -0.00286
F26 -0.00347 0.00245 -0.00324
F27 -0.00509 -0.00325 -0.00010
F28 -0.00165 -0.00461 -0.00123
F29 0.05588 -0.03419 -0.00018
F30 0.00161 0.00314 -0.00281
F31 0.05708 0.00656 0.03944
F32 -0.00008 -0.00158 0.00186
F33 -0.00585 0.00297 -0.00121
F34 0.00087 -0.00384 0.00364
F35 -0.00766 0.00166 0.00002
F36 0.00174 -0.00218 0.00262
Na1 0.00166 -0.00587 0.00279
Na2 -0.00249 0.00351 -0.00045
Na3 0.03182 -0.00363 0.00428
Na4 -0.00131 -0.00303 0.00263
Si1 0.00621 0.01001 -0.00076
Mn1 -0.56817 -0.00415 0.00444
Se1 -0.01002 0.00046 -0.00369
Pt1 0.00086 -0.00096 -0.00185
Pt2 0.01481 -0.00237 0.00266
Pb1 -0.00967 0.00130 -0.03023
Pb2 -0.00660 0.03315 -0.00378
Pb3 0.00330 -0.00314 -0.00127
Pb4 -0.00543 -0.00380 0.00140

Mn1 moved by -0.01500 0.00002 -0.00001
C1 -0.00018 -0.00591 0.00373
F1 -0.00090 -0.00237 0.00159
F2 -0.00128 0.00105 0.00210
F3 0.00267 -0.00050 -0.00234
F4 0.00252 0.00347 0.00057
F5 0.00128 0.00073 -0.00049
F6 -0.18674 -0.03558 0.03475
F7 -0.00247 0.00114 -0.00023
F8 -0.15705 -0.01453 0.03661
F9 0.00731 0.00211 0.00348
F10 -0.00131 0.00003 -0.00149
F11 0.00134 -0.00255 -0.00361
F12 0.00017 -0.00082 -0.00130
F13 -0.00116 0.00168 -0.00286
F14 0.00344 0.00446 0.00118
F15 -0.00428 0.00261 0.00199
F16 -0.00401 -0.00019 -0.00289
F17 0.00465 -0.00149 0.00050
F18 -0.00201 -0.00211 -0.00049
F19 0.00158 -0.00102 -0.00089
F20 -0.00460 0.00435 0.00205
F21 -0.05827 0.05339 -0.00229
F22 -0.00066 -0.00181 0.00172
F23 0.00027 -0.00102 0.00104
F24 -0.05671 -0.00647 -0.04536
F25 0.00157 -0.00083 -0.00050
F26 0.00252 0.00138 -0.00111
F27 0.00390 0.00309 0.00037
F28 -0.00084 -0.00486 -0.00066
F29 -0.05563 0.03498 -0.00217
F30 0.00186 0.00391 -0.00407
F31 -0.05801 -0.00769 -0.04286
F32 -0.00035 0.00076 0.00078
F33 0.00520 -0.00091 -0.00164
F34 0.00316 0.00514 -0.00193
F35 0.00816 0.00069 0.00287
F36 -0.00021 0.00130 -0.00175
Na1 -0.00228 0.00333 -0.00065
Na2 0.00401 -0.00107 -0.00153
Na3 -0.03009 0.00189 -0.00389
Na4 0.00219 0.00079 -0.00134
Si1 -0.00190 -0.00238 -0.00381
Mn1 0.57223 -0.00034 0.00069
Se1 0.00225 -0.00735 0.00697
Pt1 -0.00434 0.00311 0.00256
Pt2 -0.01415 0.00248 0.00051
Pb1 0.00354 -0.00410 0.02721
Pb2 0.00601 -0.03353 0.00708
Pb3 -0.00118 -0.00308 -0.00337
Pb4 0.00879 0.00471 -0.00487

Mn1 moved by 0.00525 0.01405 -0.00001
C1 -0.00061 0.00000 0.00104
F1 0.00097 0.00197 0.00303
F2 -0.00017 -0.01014 -0.00262
F3 -0.00285 0.00081 0.00439
F4 -0.00087 -0.00212 0.00276
F5 0.00171 -0.00014 0.00028
F6 0.09085 0.05743 -0.02075
F7 -0.00196 0.00001 0.00001
F8 0.08721 0.05359 -0.02513
F9 -0.00380 -0.00128 -0.00311
F10 0.00172 0.00063 -0.00321
F11 -0.00260 0.00660 -0.00269
F12 0.00073 -0.00339 -0.00285
F13 -0.00067 -0.00736 -0.00074
F14 -0.00065 0.00357 0.00143
F15 0.00066 0.00236 0.00493
F16 0.00130 0.00335 0.01173
F17 0.00701 -0.00549 0.00107
F18 -0.00185 0.00010 0.00040
F19 0.00282 0.00325 0.00437
F20 -0.00575 -0.00779 -0.00200
F21 -0.03200 0.20173 -0.00949
F22 -0.00027 -0.00891 0.00108
F23 0.00059 -0.00076 0.00018
F24 0.02751 0.04661 0.03126
F25 0.00219 0.00195 -0.00610
F26 -0.00232 0.00416 -0.00310
F27 -0.00239 -0.00513 0.00079
F28 -0.00133 -0.00742 -0.00111
F29 -0.02469 0.15845 -0.00333
F30 0.00146 0.00244 -0.00229
F31 0.02754 0.04762 0.03221
F32 -0.00041 -0.00235 0.00164
F33 0.00105 0.00230 -0.00564
F34 -0.00613 -0.01488 0.00482
F35 -0.00461 0.00420 0.00129
F36 -0.00092 0.00168 -0.00438
Na1 -0.00749 0.00638 -0.00458
Na2 0.00080 0.00531 0.00967
Na3 0.01434 -0.00900 0.00348
Na4 0.00030 0.01462 -0.00530
Si1 0.00294 0.02562 0.00010
Mn1 -0.20094 -0.60320 0.00712
Se1 0.00873 0.01880 0.01995
Pt1 -0.00170 -0.00456 -0.00430
Pt2 0.00637 -0.00254 0.00991
Pb1 -0.00321 -0.01122 -0.02323
Pb2 0.02621 0.04515 -0.01857
Pb3 -0.00128 -0.00002 -0.00407
Pb4 -0.00350 -0.01289 -0.00044

Mn1 moved by -0.00525 -0.01405 0.00001
C1 -0.00060 -0.00843 0.00401
F1 -0.00011 -0.00372 -0.00012
F2 0.00091 0.01186 0.00527
F3 0.00393 -0.00284 -0.00613
F4 0.00025 0.00193 -0.00073
F5 0.00127 0.00107 -0.00049
F6 -0.09467 -0.05945 0.02030
F7 -0.00234 0.00169 -0.00031
F8 -0.08250 -0.05286 0.02253
F9 0.00813 0.00185 0.00377
F10 0.00231 0.00213 0.00270
F11 -0.00206 -0.00470 0.00112
F12 -0.00045 0.00291 0.00242
F13 -0.00077 0.00958 -0.00129
F14 0.00197 0.00213 0.00082
F15 -0.00323 0.00269 -0.00571
F16 -0.00097 -0.00242 -0.00785
F17 -0.00389 0.00428 -0.00092
F18 -0.00297 -0.00322 -0.00316
F19 0.00021 -0.00216 -0.00055
F20 0.00066 0.00894 0.00182
F21 0.03374 -0.21321 0.00909
F22 -0.00134 0.00482 0.00165
F23 0.00022 -0.00013 0.00168
F24 -0.02616 -0.04407 -0.02885
F25 0.00050 -0.00135 0.00277
F26 0.00136 -0.00030 -0.00135
F27 0.00123 0.00487 -0.00049
F28 -0.00116 -0.00197 -0.00079
F29 0.02046 -0.14420 0.00007
F30 0.00201 0.00461 -0.00458
F31 -0.02807 -0.04928 -0.03605
F32 -0.00003 0.00152 0.00100
F33 -0.00174 -0.00014 0.00284
F34 0.01018 0.01618 -0.00307
F35 0.00517 -0.00176 0.00170
F36 0.00246 -0.00259 0.00533
Na1 0.00681 -0.00895 0.00670
Na2 0.00072 -0.00285 -0.01152
Na3 -0.01260 0.00733 -0.00303
Na4 0.00063 -0.01705 0.00667
Si1 0.00129 -0.01785 -0.00468
Mn1 0.20225 0.60104 -0.00213
Se1 -0.01646 -0.02571 -0.01689
Pt1 -0.00178 0.00662 0.00506
Pt2 -0.00564 0.00242 -0.00684
Pb1 -0.00302 0.00861 0.02010
Pb2 -0.02643 -0.04537 0.02168
Pb3 0.00344 -0.00617 -0.00059
Pb4 0.00688 0.01378 -0.00303

Mn1 moved by 0.00423 0.00017 0.01439
C1 -0.00058 -0.00585 0.00861
F1 0.00028 -0.00363 -0.00812
F2 0.00048 0.00263 0.00359
F3 0.00126 -0.00252 -0.00315
F4 0.00128 0.00247 0.00392
F5 0.00062 0.00064 -0.00196
F6 0.01205 -0.00295 0.04549
F7 -0.00190 0.00109 -0.00122
F8 0.00614 -0.00182 0.04219
F9 -0.00077 -0.00420 0.00333
F10 0.00192 -0.00387 -0.00102
F11 0.00355 -0.00131 -0.00148
F12 0.00074 -0.00282 -0.00329
F13 0.00233 -0.00228 0.00373
F14 0.00805 -0.00019 -0.00633
F15 -0.00435 0.00895 -0.00523
F16 0.00432 0.00652 0.00193
F17 0.00047 0.00057 0.00137
F18 -0.00546 -0.00007 -0.00402
F19 0.00341 -0.00118 -0.00183
F20 -0.00280 0.00163 0.00246
F21 0.01462 -0.01535 0.04244
F22 -0.00081 -0.00284 0.00307
F23 0.00045 0.00195 -0.00379
F24 0.06783 0.02330 0.17898
F25 0.00266 0.00408 -0.01006
F26 -0.00509 0.00502 -0.00748
F27 -0.00132 -0.00071 0.00348
F28 -0.00173 -0.00678 -0.00117
F29 0.01783 -0.01660 0.04285
F30 0.00236 0.00448 -0.00569
F31 0.06821 0.02380 0.21386
F32 -0.00030 0.00045 -0.00009
F33 -0.00074 0.00073 0.00101
F34 -0.00153 -0.00343 0.00081
F35 -0.00322 -0.00150 0.00150
F36 0.00067 -0.00322 -0.00354
Na1 0.00130 -0.00531 -0.00049
Na2 -0.00102 0.01516 0.00740
Na3 0.00649 0.00010 -0.00685
Na4 0.00025 -0.00534 -0.00180
Si1 0.00351 0.00168 -0.01185
Mn1 -0.15641 -0.00762 -0.60059
Se1 -0.00290 0.02007 0.00122
Pt1 0.00102 -0.00028 0.01541
Pt2 0.00120 0.00781 0.00210
Pb1 -0.03366 -0.01399 0.02136
Pb2 -0.00641 -0.00516 -0.01115
Pb3 0.00552 -0.00603 0.00628
Pb4 -0.00979 -0.00621 0.04378

Mn1 moved by -0.00423 -0.00017 -0.01439
C1 -0.00063 -0.00262 -0.00352
F1 0.00061 0.00186 0.01094
F2 0.00023 -0.00092 -0.00094
F3 -0.00011 0.00042 0.00131
F4 -0.00191 -0.00262 -0.00180
F5 0.00236 0.00028 0.00175
F6 -0.00933 0.00174 -0.04836
F7 -0.00241 0.00062 0.00092
F8 -0.00757 0.00179 -0.04250
F9 0.00513 0.00472 -0.00260
F10 0.00217 0.00672 0.00047
F11 -0.00811 0.00316 -0.00007
F12 -0.00044 0.00235 0.00282
F13 -0.00377 0.00453 -0.00582
F14 -0.00668 0.00594 0.00857
F15 0.00178 -0.00380 0.00447
F16 -0.00405 -0.00570 0.00189
F17 0.00266 -0.00178 -0.00117
F18 0.00064 -0.00307 0.00128
F19 -0.00038 0.00226 0.00564
F20 -0.00238 -0.00050 -0.00261
F21 -0.01896 0.02182 -0.04385
F22 -0.00082 -0.00126 -0.00028
F23 0.00037 -0.00287 0.00566
F24 -0.07384 -0.02436 -0.19827
F25 0.00001 -0.00352 0.00679
F26 0.00419 -0.00118 0.00307
F27 0.00011 0.00044 -0.00318
F28 -0.00076 -0.00265 -0.00071
F29 -0.01781 0.01641 -0.04493
F30 0.00111 0.00258 -0.00119
F31 -0.06318 -0.02180 -0.19516
F32 -0.00013 -0.00126 0.00273
F33 0.00004 0.00141 -0.00378
F34 0.00563 0.00485 0.00087
F35 0.00371 0.00389 0.00150
F36 0.00085 0.00236 0.00440
Na1 -0.00196 0.00277 0.00268
Na2 0.00253 -0.01250 -0.00926
Na3 -0.00478 -0.00181 0.00734
Na4 0.00061 0.00308 0.00304
Si1 0.00085 0.00610 0.00715
Mn1 0.16147 0.00218 0.60467
Se1 -0.00491 -0.02717 0.00213
Pt1 -0.00458 0.00244 -0.01459
Pt2 -0.00047 -0.00781 0.00086
Pb1 0.02710 0.01111 -0.02444
Pb2 0.00590 0.00452 0.01467
Pb3 -0.00335 -0.00024 -0.01096
Pb4 0.01324 0.00716 -0.04767

Se1 moved by 0.01500 -0.00002 0.00001
C1 0.02959 -0.00669 -0.00152
F1 0.00041 -0.00010 0.00127
F2 -0.00577 0.00034 0.00299
F3 0.00374 0.00003 -0.00159
F4 -0.00074 0.00125 0.00251
F5 -0.00391 0.00046 -0.00139
F6 0.00252 -0.00042 -0.00119
F7 -0.01189 0.00337 0.00045
F8 -0.00140 -0.00897 -0.00101
F9 0.00400 -0.00059 0.00442
F10 0.18417 0.05312 -0.04208
F11 -0.00136 0.00052 -0.00055
F12 0.08660 -0.05603 -0.05639
F13 0.07047 -0.03018 0.01511
F14 0.00589 0.00319 0.00404
F15 -0.00083 0.00214 -0.00284
F16 -0.00197 -0.00514 0.00056
F17 -0.00280 -0.00029 -0.00245
F18 -0.00211 -0.00169 -0.00156
F19 0.00154 -0.00109 0.00262
F20 -0.00306 0.00050 0.00544
F21 0.00395 -0.00633 -0.00415
F22 -0.00190 -0.00227 0.00186
F23 0.00058 0.00153 0.00102
F24 0.00608 -0.00134 0.00135
F25 0.00103 -0.00058 -0.00113
F26 -0.00298 0.00418 -0.00266
F27 -0.00666 0.00121 0.00344
F28 -0.00124 -0.00445 -0.00220
F29 -0.00244 -0.00526 -0.00008
F30 -0.00527 0.00285 0.00102
F31 -0.00006 -0.00157 -0.00291
F32 -0.00514 -0.00038 0.00146
F33 0.00173 0.00226 -0.00203
F34 0.05737 0.01047 0.03427
F35 0.00027 0.00097 0.00143
F36 0.05017 0.00065 0.01123
Na1 0.00600 -0.00911 0.00242
Na2 0.00108 0.00174 -0.00146
Na3 0.00435 -0.00068 0.00096
Na4 -0.00389 -0.00071 0.00832
Si1 0.01581 0.00226 -0.01036
Mn1 -0.00469 0.01334 0.00488
Se1 -0.43571 -0.01172 0.04831
Pt1 -0.00046 -0.00159 0.00141
Pt2 -0.00262 0.00038 0.00202
Pb1 -0.00182 -0.00199 -0.00263
Pb2 -0.00502 0.03944 -0.02329
Pb3 -0.01134 0.00305 0.00858
Pb4 -0.01024 0.00995 -0.00798

Se1 moved by -0.01500 0.00002 -0.00001
C1 -0.03075 -0.00187 0.00626
F1 0.00046 -0.00167 0.00159
F2 0.00645 0.00136 -0.00039
F3 -0.00261 -0.00213 -0.00020
F4 0.00012 -0.00141 -0.00048
F5 0.00693 0.00048 0.00127
F6 -0.00109 -0.00115 -0.00123
F7 0.00755 -0.00163 -0.00068
F8 0.00099 0.00913 0.00025
F9 0.00041 0.00116 -0.00370
F10 -0.16865 -0.04312 0.03824
F11 -0.00327 0.00134 -0.00101
F12 -0.08637 0.05407 0.05428
F13 -0.07086 0.03067 -0.01565
F14 -0.00448 0.00255 -0.00177
F15 -0.00180 0.00293 0.00211
F16 0.00228 0.00602 0.00325
F17 0.00595 -0.00092 0.00252
F18 -0.00272 -0.00143 -0.00120
F19 0.00150 0.00216 0.00119
F20 -0.00216 0.00066 -0.00563
F21 -0.00772 0.01123 0.00306
F22 0.00029 -0.00181 0.00087
F23 0.00024 -0.00248 0.00086
F24 -0.00492 0.00344 0.00098
F25 0.00165 0.00116 -0.00218
F26 0.00202 -0.00039 -0.00174
F27 0.00545 -0.00145 -0.00327
F28 -0.00125 -0.00498 0.00031
F29 0.00218 0.00595 -0.00219
F30 0.00867 0.00422 -0.00776
F31 -0.00019 0.00045 -0.00056
F32 0.00471 -0.00040 0.00126
F33 -0.00241 -0.00014 -0.00076
F34 -0.05828 -0.01367 -0.03299
F35 0.00030 0.00142 0.00154
F36 -0.04932 -0.00080 -0.01193
Na1 -0.00669 0.00647 -0.00025
Na2 0.00044 0.00075 -0.00048
Na3 -0.00256 -0.00098 -0.00049
Na4 0.00475 -0.00157 -0.00704
Si1 -0.01147 0.00542 0.00596
Mn1 0.00756 -0.01810 -0.00039
Se1 0.42115 0.00472 -0.03971
Pt1 -0.00305 0.00378 -0.00067
Pt2 0.00329 -0.00039 0.00101
Pb1 -0.00445 -0.00075 -0.00051
Pb2 0.00468 -0.03986 0.02656
Pb3 0.01347 -0.00925 -0.01296
Pb4 0.01359 -0.00913 0.00441

Se1 moved by 0.00525 0.01405 -0.00001
C1 0.00956 -0.02566 0.00813
F1 0.00357 -0.00446 -0.00186
F2 -0.00185 0.00265 0.00620
F3 0.00386 -0.01013 -0.00648
F4 -0.00030 0.00369 0.00435
F5 0.00061 0.00303 -0.00179
F6 0.00312 -0.00135 -0.00342
F7 -0.00694 0.00484 -0.00137
F8 -0.00442 -0.01244 -0.00077
F9 0.00448 -0.00159 0.00506
F10 0.10959 0.07300 -0.03064
F11 -0.00049 -0.00091 -0.00034
F12 -0.02243 0.12726 0.07319
F13 -0.01040 0.07081 -0.01617
F14 0.00155 0.00514 0.00899
F15 -0.00342 0.00545 -0.00003
F16 -0.00631 -0.01435 -0.00846
F17 0.00083 0.00184 0.00224
F18 -0.00074 -0.00679 -0.00375
F19 -0.00279 -0.00295 0.00233
F20 -0.00781 0.00340 0.00649
F21 0.00181 -0.00179 -0.00677
F22 -0.00257 -0.00188 0.00490
F23 0.00143 -0.00534 0.00199
F24 0.00133 -0.00804 -0.00983
F25 -0.00069 -0.00348 0.00555
F26 0.00034 -0.00353 0.00069
F27 -0.00369 0.00629 -0.00035
F28 -0.00104 -0.00648 0.00010
F29 -0.00365 -0.01209 0.00043
F30 0.00060 0.00769 -0.00719
F31 -0.00088 -0.00291 -0.00726
F32 -0.00113 0.00873 0.00172
F33 0.00055 -0.00164 0.00302
F34 0.06468 0.07795 0.03325
F35 0.00014 -0.00110 0.00146
F36 0.01429 0.03902 0.00001
Na1 -0.00535 0.00687 -0.00003
Na2 0.00089 0.00363 -0.00112
Na3 0.00225 0.00137 0.00264
Na4 -0.00107 -0.00809 -0.00487
Si1 0.01160 -0.00880 -0.01397
Mn1 0.00299 0.02403 0.02510
Se1 -0.16476 -0.43247 -0.02250
Pt1 -0.00424 0.02035 0.00559
Pt2 -0.00129 0.00569 -0.00522
Pb1 -0.00250 -0.00211 -0.00356
Pb2 0.01431 0.05680 -0.02320
Pb3 0.00345 -0.02096 -0.00680
Pb4 0.00294 0.04190 -0.01572

Se1 moved by -0.00525 -0.01405 0.00001
C1 -0.01095 0.01736 -0.00309
F1 -0.00270 0.00273 0.00476
F2 0.00260 -0.00103 -0.00360
F3 -0.00279 0.00815 0.00475
F4 -0.00030 -0.00384 -0.00230
F5 0.00242 -0.00212 0.00159
F6 -0.00164 -0.00019 0.00094
F7 0.00270 -0.00318 0.00109
F8 0.00398 0.01268 0.00000
F9 -0.00009 0.00216 -0.00440
F10 -0.09606 -0.06551 0.02762
F11 -0.00415 0.00279 -0.00124
F12 0.02518 -0.13056 -0.07789
F13 0.01009 -0.07013 0.01562
F14 -0.00016 0.00067 -0.00675
F15 0.00078 -0.00034 -0.00074
F16 0.00666 0.01527 0.01233
F17 0.00233 -0.00306 -0.00214
F18 -0.00407 0.00365 0.00100
F19 0.00582 0.00406 0.00150
F20 0.00266 -0.00232 -0.00669
F21 -0.00559 0.00679 0.00570
F22 0.00098 -0.00223 -0.00217
F23 -0.00063 0.00441 -0.00010
F24 -0.00020 0.01019 0.01201
F25 0.00337 0.00404 -0.00881
F26 -0.00129 0.00742 -0.00511
F27 0.00250 -0.00657 0.00064
F28 -0.00146 -0.00298 -0.00199
F29 0.00344 0.01280 -0.00275
F30 0.00291 -0.00066 0.00034
F31 0.00063 0.00180 0.00370
F32 0.00070 -0.00959 0.00091
F33 -0.00125 0.00376 -0.00584
F34 -0.06784 -0.08265 -0.03223
F35 0.00042 0.00349 0.00150
F36 -0.01305 -0.03968 0.00025
Na1 0.00468 -0.00939 0.00218
Na2 0.00063 -0.00111 -0.00080
Na3 -0.00049 -0.00312 -0.00220
Na4 0.00196 0.00581 0.00613
Si1 -0.00737 0.01665 0.00946
Mn1 -0.00007 -0.02876 -0.02023
Se1 0.15143 0.43102 0.03191
Pt1 0.00076 -0.01831 -0.00493
Pt2 0.00200 -0.00569 0.00827
Pb1 -0.00381 -0.00075 0.00053
Pb2 -0.01488 -0.05763 0.02682
Pb3 -0.00130 0.01482 0.00253
Pb4 0.00053 -0.04105 0.01190

Se1 moved by 0.00423 0.00017 0.01439
C1 0.00724 0.00166 -0.00475
F1 -0.00132 0.00151 0.00207
F2 -0.00259 0.00042 -0.00022
F3 -0.00042 0.00180 0.00623
F4 0.00109 -0.00285 -0.00642
F5 0.00147 -0.00035 -0.00022
F6 0.00356 -0.00124 -0.00506
F7 -0.00571 0.00060 0.00161
F8 -0.00206 -0.00226 0.00019
F9 0.00129 0.00081 -0.00046
F10 0.00131 -0.01174 0.05135
F11 -0.00335 0.00230 -0.00252
F12 -0.03364 0.08746 0.14329
F13 0.02972 -0.01176 0.03127
F14 0.00850 0.00886 -0.00329
F15 -0.00872 0.00417 -0.00802
F16 0.00348 0.00674 0.01343
F17 -0.00068 -0.00213 -0.01345
F18 -0.00257 -0.00064 0.00066
F19 0.00354 0.00068 0.00193
F20 0.00812 0.00176 -0.00453
F21 0.00284 -0.01700 -0.00292
F22 0.00167 -0.00133 -0.00589
F23 0.00107 -0.00383 0.00028
F24 0.00300 -0.00147 0.00908
F25 0.00270 0.00128 -0.00775
F26 -0.00215 0.00319 0.00104
F27 -0.00002 -0.00139 -0.00070
F28 -0.00250 -0.00489 -0.00533
F29 0.00096 -0.00394 -0.00094
F30 0.00082 0.00104 0.00212
F31 0.00063 -0.00149 -0.00672
F32 -0.00322 -0.00261 0.00150
F33 0.00150 0.00466 -0.00710
F34 0.04537 0.02552 0.04900
F35 -0.00001 0.00171 -0.00033
F36 0.04596 -0.02146 0.11340
Na1 0.00724 -0.01235 -0.00549
Na2 0.00052 0.00199 0.00246
Na3 0.00201 0.00014 -0.00115
Na4 0.00091 0.00048 0.02533
Si1 -0.00456 0.00771 0.01401
Mn1 -0.00535 0.02333 0.00399
Se1 -0.08274 -0.05256 -0.42571
Pt1 -0.00023 0.00030 -0.00687
Pt2 -0.00015 -0.00193 0.01261
Pb1 -0.00530 -0.00543 0.01009
Pb2 -0.01047 -0.00763 -0.01439
Pb3 0.00003 0.00449 0.05353
Pb4 -0.00877 -0.02226 -0.01025

Se1 moved by -0.00423 -0.00017 -0.01439
C1 -0.00865 -0.01017 0.01002
F1 0.00220 -0.00331 0.00076
F2 0.00330 0.00128 0.00292
F3 0.00155 -0.00392 -0.00805
F4 -0.00174 0.00269 0.00853
F5 0.00153 0.00129 -0.00001
F6 -0.00211 -0.00034 0.00265
F7 0.00148 0.00110 -0.00195
F8 0.00157 0.00239 -0.00089
F9 0.00314 -0.00025 0.00121
F10 0.00216 0.01446 -0.05170
F11 -0.00127 -0.00046 0.00096
F12 0.03759 -0.09387 -0.14878
F13 -0.02870 0.01043 -0.03011
F14 -0.00722 -0.00320 0.00553
F15 0.00620 0.00088 0.00728
F16 -0.00318 -0.00593 -0.00966
F17 0.00372 0.00095 0.01369
F18 -0.00226 -0.00251 -0.00344
F19 -0.00054 0.00040 0.00186
F20 -0.01321 -0.00060 0.00441
F21 -0.00647 0.02160 0.00203
F22 -0.00330 -0.00273 0.00868
F23 -0.00026 0.00292 0.00158
F24 -0.00189 0.00356 -0.00670
F25 -0.00001 -0.00071 0.00447
F26 0.00122 0.00065 -0.00548
F27 -0.00120 0.00113 0.00106
F28 0.00003 -0.00449 0.00346
F29 -0.00122 0.00452 -0.00130
F30 0.00270 0.00604 -0.00908
F31 -0.00087 0.00033 0.00325
F32 0.00284 0.00182 0.00112
F33 -0.00218 -0.00256 0.00434
F34 -0.04201 -0.02473 -0.04701
F35 0.00058 0.00068 0.00331
F36 -0.04887 0.02530 -0.12164
Na1 -0.00793 0.00981 0.00761
Na2 0.00101 0.00050 -0.00439
Na3 -0.00025 -0.00186 0.00156
Na4 -0.00002 -0.00288 -0.02387
Si1 0.00893 0.00002 -0.01882
Mn1 0.00820 -0.02761 0.00037
Se1 0.07430 0.05103 0.43950
Pt1 -0.00330 0.00189 0.00774
Pt2 0.00081 0.00191 -0.00963
Pb1 -0.00101 0.00272 -0.01316
Pb2 0.01017 0.00746 0.01754
Pb3 0.00216 -0.01079 -0.05863
Pb4 0.01228 0.02324 0.00680

Pt1 moved by 0.01500 -0.00002 0.00001
C1 0.00339 0.00212 -0.00257
F1 0.09486 -0.04407 -0.06853
F2 -0.00049 0.00043 0.00048
F3 0.07921 -0.04179 -0.06229
F4 -0.00091 -0.00055 0.00062
F5 0.00148 -0.00043 0.00077
F6 0.00088 -0.00025 -0.00315
F7 -0.00341 0.00041 0.00066
F8 -0.00258 -0.00063 0.00118
F9 0.00069 0.00048 0.00067
F10 0.00110 0.00149 -0.00023
F11 -0.00295 0.00147 -0.00400
F12 0.00012 0.00067 -0.00015
F13 -0.00050 0.00271 -0.00111
F14 -0.00242 0.00247 0.00140
F15 0.00032 0.00241 0.00042
F16 -0.01307 0.00102 0.00297
F17 0.00163 -0.00065 -0.00025
F18 0.24723 0.09749 0.05846
F19 0.17766 0.06717 0.04418
F20 -0.00294 0.00075 -0.00011
F21 -0.00212 0.00311 -0.00070
F22 -0.00072 -0.00203 0.00089
F23 0.05935 -0.02561 0.02021
F24 -0.00076 0.00249 -0.00066
F25 -0.00334 0.00060 -0.00064
F26 0.05717 -0.02342 0.01878
F27 -0.00068 0.00012 -0.00042
F28 -0.00140 -0.00446 -0.00103
F29 -0.00153 0.00056 -0.00212
F30 -0.00001 0.00047 -0.00059
F31 0.00068 0.00021 -0.00051
F32 -0.00096 -0.00276 0.00202
F33 0.00026 0.00090 -0.00010
F34 0.00187 0.00178 0.00089
F35 0.00002 0.00099 0.00131
F36 -0.00011 0.00057 -0.00060
Na1 -0.00432 0.00386 0.01021
Na2 -0.00226 0.00397 -0.00520
Na3 -0.00059 0.00024 0.00058
Na4 0.00036 -0.00133 0.00069
Si1 0.00279 0.00431 -0.00062
Mn1 0.00405 -0.00328 0.00447
Se1 -0.00261 -0.00667 0.00285
Pt1 -0.75013 -0.03125 -0.01095
Pt2 0.00484 -0.00139 0.00279
Pb1 -0.01423 0.00514 0.00975
Pb2 0.00901 -0.00444 -0.00630
Pb3 0.00226 -0.00374 -0.00233
Pb4 0.06381 -0.01164 -0.01211

Pt1 moved by -0.01500 0.00002 -0.00001
C1 -0.00459 -0.01058 0.00768
F1 -0.09330 0.04008 0.06790
F2 0.00120 0.00124 0.00217
F3 -0.07754 0.04104 0.06240
F4 0.00028 0.00039 0.00146
F5 0.00149 0.00135 -0.00098
F6 0.00057 -0.00130 0.00070
F7 -0.00090 0.00129 -0.00096
F8 0.00215 0.00082 -0.00193
F9 0.00373 0.00009 0.00005
F10 0.00298 0.00132 -0.00031
F11 -0.00168 0.00042 0.00246
F12 0.00017 -0.00114 -0.00029
F13 -0.00092 -0.00048 -0.00092
F14 0.00373 0.00323 0.00083
F15 -0.00290 0.00265 -0.00115
F16 0.01365 -0.00019 0.00084
F17 0.00150 -0.00056 0.00042
F18 -0.23233 -0.09068 -0.05466
F19 -0.18967 -0.07519 -0.04613
F20 -0.00221 0.00038 -0.00005
F21 -0.00171 0.00180 -0.00035
F22 -0.00089 -0.00206 0.00186
F23 -0.05799 0.02443 -0.01800
F24 0.00185 -0.00040 0.00294
F25 0.00601 -0.00001 -0.00265
F26 -0.05870 0.02754 -0.02350
F27 -0.00052 -0.00038 0.00072
F28 -0.00108 -0.00496 -0.00085
F29 0.00127 0.00009 -0.00015
F30 0.00348 0.00659 -0.00629
F31 -0.00093 -0.00133 -0.00299
F32 0.00053 0.00193 0.00061
F33 -0.00095 0.00122 -0.00269
F34 0.00220 -0.00045 0.00081
F35 0.00054 0.00142 0.00165
F36 0.00164 -0.00145 0.00151
Na1 0.00369 -0.00641 -0.00806
Na2 0.00378 -0.00150 0.00325
Na3 0.00236 -0.00197 -0.00010
Na4 0.00051 -0.00094 0.00062
Si1 0.00154 0.00346 -0.00401
Mn1 -0.00114 -0.00144 0.00011
Se1 -0.00520 -0.00032 0.00035
Pt1 0.74025 0.03345 0.01247
Pt2 -0.00418 0.00135 0.00021
Pb1 0.00791 -0.00793 -0.01280
Pb2 -0.00941 0.00404 0.00968
Pb3 -0.00011 -0.00246 -0.00234
Pb4 -0.06014 0.01256 0.00842

Pt1 moved by 0.00525 0.01405 -0.00001
C1 0.00691 0.01518 0.00133
F1 -0.00901 0.09119 0.05463
F2 0.00083 -0.00241 -0.00017
F3 -0.00056 0.09072 0.05879
F4 -0.00287 -0.00451 -0.00078
F5 -0.00116 -0.00307 -0.00129
F6 0.00198 0.00038 -0.00272
F7 -0.00236 -0.00185 -0.00026
F8 -0.00103 0.00272 0.00042
F9 0.00044 0.00138 -0.00040
F10 -0.00223 -0.00286 0.00042
F11 -0.00241 0.00578 -0.00173
F12 0.00303 -0.00728 -0.00439
F13 0.00141 -0.00286 -0.00072
F14 -0.00430 -0.00078 0.00116
F15 0.00341 -0.00090 0.00007
F16 -0.00478 0.00794 0.00488
F17 0.00138 -0.00214 0.00048
F18 0.16163 0.12683 0.04546
F19 0.11584 0.10329 0.03627
F20 -0.00237 -0.00218 -0.00071
F21 -0.00194 0.00187 -0.00076
F22 -0.00087 -0.00542 0.00338
F23 0.00108 0.17884 -0.10192
F24 0.00281 0.00223 0.00297
F25 -0.00037 0.00356 -0.00383
F26 -0.00169 0.17924 -0.10213
F27 -0.00068 -0.00406 0.00215
F28 -0.00039 -0.00350 -0.00020
F29 0.00020 0.00556 -0.00275
F30 -0.00077 -0.00082 -0.00004
F31 0.00036 0.00054 -0.00365
F32 -0.00201 -0.00930 0.00095
F33 -0.00004 0.00255 -0.00415
F34 0.00084 -0.00320 0.00014
F35 0.00008 0.00366 0.00163
F36 0.00413 -0.00549 0.00345
Na1 0.00293 0.00247 0.01308
Na2 0.00306 -0.00591 -0.00906
Na3 0.00234 -0.00192 -0.00812
Na4 0.00035 0.00046 0.00113
Si1 0.00277 0.01468 -0.00274
Mn1 0.00046 -0.00755 0.00229
Se1 -0.00597 0.01571 0.00181
Pt1 -0.29385 -0.76839 0.00185
Pt2 0.00069 -0.00594 0.00356
Pb1 0.00142 0.01019 0.01826
Pb2 -0.00856 -0.00074 0.00947
Pb3 -0.00140 0.00778 -0.00394
Pb4 0.03126 -0.02162 -0.01362

Pt1 moved by -0.00525 -0.01405 0.00001
C1 -0.00805 -0.02369 0.00371
F1 0.01126 -0.09308 -0.05370
F2 -0.00013 0.00408 0.00280
F3 0.00024 -0.09174 -0.05755
F4 0.00226 0.00437 0.00287
F5 0.00413 0.00398 0.00109
F6 -0.00054 -0.00195 0.00032
F7 -0.00199 0.00358 -0.00003
F8 0.00060 -0.00253 -0.00117
F9 0.00398 -0.00082 0.00112
F10 0.00633 0.00565 -0.00097
F11 -0.00221 -0.00392 0.00016
F12 -0.00270 0.00671 0.00389
F13 -0.00282 0.00508 -0.00133
F14 0.00563 0.00644 0.00104
F15 -0.00601 0.00598 -0.00079
F16 0.00519 -0.00704 -0.00101
F17 0.00175 0.00092 -0.00032
F18 -0.15474 -0.12699 -0.04452
F19 -0.12404 -0.10681 -0.03641
F20 -0.00279 0.00331 0.00055
F21 -0.00190 0.00302 -0.00029
F22 -0.00074 0.00135 -0.00063
F23 -0.00254 -0.17122 0.09500
F24 -0.00169 -0.00016 -0.00064
F25 0.00305 -0.00297 0.00052
F26 0.00329 -0.18337 0.10651
F27 -0.00052 0.00379 -0.00184
F28 -0.00210 -0.00592 -0.00169
F29 -0.00045 -0.00489 0.00048
F30 0.00422 0.00786 -0.00683
F31 -0.00061 -0.00166 0.00016
F32 0.00157 0.00854 0.00170
F33 -0.00065 -0.00042 0.00135
F34 0.00324 0.00455 0.00155
F35 0.00050 -0.00127 0.00134
F36 -0.00261 0.00460 -0.00254
Na1 -0.00353 -0.00506 -0.01084
Na2 -0.00154 0.00840 0.00709
Na3 -0.00056 0.00019 0.00858
Na4 0.00053 -0.00273 0.00017
Si1 0.00156 -0.00691 -0.00189
Mn1 0.00246 0.00284 0.00222
Se1 -0.00189 -0.02259 0.00148
Pt1 0.28951 0.77069 -0.00187
Pt2 -0.00002 0.00591 -0.00051
Pb1 -0.00780 -0.01294 -0.02145
Pb2 0.00816 0.00025 -0.00616
Pb3 0.00357 -0.01402 -0.00075
Pb4 -0.02783 0.02268 0.00999

Pt1 moved by 0.00423 0.00017 0.01439
C1 -0.00098 -0.00220 -0.00948
F1 -0.03777 0.06184 0.15545
F2 0.00142 -0.00241 -0.00279
F3 -0.02215 0.07352 0.15838
F4 -0.00275 -0.00367 -0.00415
F5 0.00398 0.00103 0.00343
F6 0.00197 0.00089 -0.00758
F7 -0.00296 0.00092 0.00166
F8 0.00468 0.00187 -0.00373
F9 -0.00099 0.00199 -0.00474
F10 0.00144 0.00113 0.00104
F11 -0.00994 0.00165 -0.00741
F12 -0.00043 -0.00028 0.00319
F13 0.00064 -0.00330 -0.00041
F14 -0.00184 0.00384 0.00391
F15 -0.00040 -0.00001 -0.00159
F16 0.00028 0.00544 0.00729
F17 0.00194 -0.00087 -0.00333
F18 0.11570 0.05550 0.09090
F19 0.08600 0.04182 0.08270
F20 -0.00186 -0.00146 -0.00353
F21 -0.00197 0.00358 -0.00210
F22 -0.00041 0.00029 -0.00357
F23 0.03038 -0.10776 0.14592
F24 -0.00350 0.00188 -0.00140
F25 0.00153 0.00017 -0.00442
F26 0.03434 -0.12057 0.15725
F27 -0.00053 0.00186 -0.00363
F28 -0.00206 -0.00469 -0.00251
F29 0.00051 0.00401 -0.00479
F30 0.00028 0.00087 0.00135
F31 -0.00017 -0.00172 -0.01077
F32 -0.00009 -0.00084 0.00310
F33 0.00095 0.00080 -0.01162
F34 0.00099 -0.00164 0.00191
F35 -0.00040 0.00102 -0.00094
F36 0.00081 -0.00114 0.00586
Na1 0.00674 0.00863 0.01229
Na2 -0.00408 -0.00299 0.01643
Na3 -0.00069 -0.00540 0.01294
Na4 0.00060 -0.00069 0.00371
Si1 0.00120 0.00457 0.01275
Mn1 0.00006 -0.00668 0.01856
Se1 -0.00257 0.00087 -0.00572
Pt1 -0.22353 -0.01291 -0.82250
Pt2 0.00753 -0.00297 0.01662
Pb1 0.00691 0.01602 0.01834
Pb2 -0.01739 0.00696 0.01798
Pb3 0.00166 -0.00584 -0.00269
Pb4 0.02694 -0.01287 -0.02756

Pt1 moved by -0.00423 -0.00017 -0.01439
C1 -0.00023 -0.00625 0.01456
F1 0.04387 -0.06928 -0.15929
F2 -0.00073 0.00408 0.00543
F3 0.01866 -0.06859 -0.15127
F4 0.00215 0.00354 0.00625
F5 -0.00100 -0.00010 -0.00364
F6 -0.00055 -0.00244 0.00516
F7 -0.00135 0.00078 -0.00196
F8 -0.00510 -0.00168 0.00298
F9 0.00545 -0.00144 0.00547
F10 0.00264 0.00168 -0.00158
F11 0.00542 0.00023 0.00596
F12 0.00073 -0.00019 -0.00364
F13 -0.00205 0.00552 -0.00161
F14 0.00318 0.00185 -0.00169
F15 -0.00223 0.00509 0.00085
F16 0.00009 -0.00457 -0.00347
F17 0.00119 -0.00035 0.00349
F18 -0.11446 -0.05570 -0.09342
F19 -0.08864 -0.04397 -0.07967
F20 -0.00330 0.00260 0.00338
F21 -0.00187 0.00134 0.00106
F22 -0.00120 -0.00439 0.00632
F23 -0.03016 0.11594 -0.14945
F24 0.00456 0.00024 0.00369
F25 0.00118 0.00042 0.00110
F26 -0.03438 0.11485 -0.15556
F27 -0.00067 -0.00211 0.00394
F28 -0.00043 -0.00476 0.00062
F29 -0.00081 -0.00336 0.00252
F30 0.00320 0.00618 -0.00822
F31 -0.00009 0.00062 0.00728
F32 -0.00034 0.00002 -0.00047
F33 -0.00161 0.00130 0.00876
F34 0.00308 0.00299 -0.00020
F35 0.00098 0.00139 0.00390
F36 0.00072 0.00026 -0.00496
Na1 -0.00734 -0.01105 -0.01007
Na2 0.00569 0.00556 -0.01849
Na3 0.00243 0.00358 -0.01242
Na4 0.00028 -0.00158 -0.00241
Si1 0.00313 0.00319 -0.01740
Mn1 0.00291 0.00193 -0.01400
Se1 -0.00525 -0.00785 0.00891
Pt1 0.21838 0.01449 0.82103
Pt2 -0.00698 0.00298 -0.01357
Pb1 -0.01320 -0.01896 -0.02147
Pb2 0.01708 -0.00739 -0.01471
Pb3 0.00050 -0.00039 -0.00195
Pb4 -0.02351 0.01382 0.02388

Pt2 moved by 0.01500 -0.00002 0.00001
C1 -0.00096 -0.00795 0.00177
F1 -0.00303 -0.00132 0.00003
F2 -0.00198 0.00066 0.00169
F3 0.00292 -0.00216 -0.00088
F4 0.00175 0.00193 0.00391
F5 0.00174 0.00136 0.00033
F6 -0.00400 0.00205 0.00275
F7 -0.00229 0.00175 0.00002
F8 -0.00451 -0.00269 -0.00181
F9 0.25766 -0.05881 0.04404
F10 0.00260 0.00117 -0.00046
F11 0.24659 -0.04417 0.05041
F12 0.00059 -0.00060 -0.00092
F13 0.00056 0.00055 -0.00038
F14 0.00369 0.00091 0.00040
F15 -0.00566 0.00344 -0.00077
F16 -0.00221 -0.00282 -0.00160
F17 0.00037 -0.00046 0.00034
F18 -0.00423 -0.00182 -0.00136
F19 0.00253 0.00027 -0.00160
F20 -0.00526 0.00370 -0.00065
F21 -0.00264 0.00244 -0.00006
F22 -0.00642 -0.00085 0.00224
F23 -0.00300 -0.00054 -0.00319
F24 -0.00037 0.00093 0.00317
F25 0.07178 -0.00298 -0.05567
F26 -0.00072 0.00318 -0.00317
F27 -0.00118 0.00030 0.00026
F28 0.06470 0.04213 0.00787
F29 -0.00559 0.00066 0.00087
F30 0.00187 0.00396 -0.00360
F31 -0.00779 -0.00274 -0.00100
F32 -0.00013 0.00145 0.00096
F33 0.06739 0.00254 -0.05385
F34 0.00360 0.00458 -0.00080
F35 0.06933 0.05023 0.00951
F36 0.00063 -0.00113 -0.00008
Na1 0.00156 0.00007 -0.00273
Na2 0.02839 0.00440 -0.00447
Na3 -0.00242 -0.00217 0.00146
Na4 -0.00250 -0.00218 -0.00068
Si1 0.00912 0.00066 -0.00398
Mn1 0.01596 -0.00138 -0.00116
Se1 -0.00686 -0.00415 0.00199
Pt1 0.00275 -0.00023 0.00666
Pt2 -0.79100 0.02972 -0.01321
Pb1 -0.00163 -0.03045 0.00205
Pb2 0.00239 -0.00153 0.02470
Pb3 0.00407 -0.00007 -0.00049
Pb4 0.00185 0.00825 -0.00891

Pt2 moved by -0.01500 0.00002 -0.00001
C1 -0.00025 -0.00047 0.00331
F1 0.00395 -0.00045 0.00283
F2 0.00269 0.00099 0.00095
F3 -0.00180 0.00007 -0.00093
F4 -0.00239 -0.00210 -0.00185
F5 0.00124 -0.00044 -0.00053
F6 0.00542 -0.00358 -0.00518
F7 -0.00202 -0.00005 -0.00032
F8 0.00407 0.00288 0.00111
F9 -0.27653 0.06727 -0.05036
F10 0.00148 0.00163 -0.00008
F11 -0.23007 0.03866 -0.04536
F12 -0.00031 0.00014 0.00049
F13 -0.00197 0.00168 -0.00165
F14 -0.00238 0.00482 0.00185
F15 0.00311 0.00164 0.00004
F16 0.00252 0.00367 0.00541
F17 0.00276 -0.00076 -0.00019
F18 -0.00060 -0.00132 -0.00141
F19 0.00047 0.00083 0.00541
F20 0.00009 -0.00256 0.00049
F21 -0.00120 0.00249 -0.00099
F22 0.00474 -0.00325 0.00054
F23 0.00380 -0.00034 0.00505
F24 0.00149 0.00117 -0.00083
F25 -0.06898 0.00344 0.05420
F26 -0.00023 0.00068 -0.00127
F27 -0.00003 -0.00056 0.00003
F28 -0.06757 -0.05081 -0.00962
F29 0.00526 0.00003 -0.00313
F30 0.00161 0.00309 -0.00328
F31 0.00765 0.00163 -0.00249
F32 -0.00030 -0.00228 0.00168
F33 -0.06887 -0.00039 0.05035
F34 0.00047 -0.00322 0.00250
F35 -0.06786 -0.04792 -0.00653
F36 0.00091 0.00025 0.00098
Na1 -0.00224 -0.00262 0.00483
Na2 -0.02693 -0.00192 0.00250
Na3 0.00419 0.00046 -0.00102
Na4 0.00338 -0.00008 0.00196
Si1 -0.00476 0.00713 -0.00063
Mn1 -0.01302 -0.00339 0.00566
Se1 -0.00094 -0.00283 0.00120
Pt1 -0.00626 0.00235 -0.00587
Pt2 0.79400 -0.03106 0.01531
Pb1 -0.00459 0.02778 -0.00509
Pb2 -0.00281 0.00111 -0.02125
Pb3 -0.00194 -0.00614 -0.00418
Pb4 0.00158 -0.00727 0.00530

Pt2 moved by 0.00525 0.01405 -0.00001
C1 -0.00476 0.00021 0.00688
F1 -0.00042 0.00049 0.00372
F2 -0.00111 0.00038 0.00281
F3 0.00048 -0.00011 0.00086
F4 -0.00105 -0.00621 0.00039
F5 0.00200 -0.00028 -0.00084
F6 0.00625 -0.00095 -0.00293
F7 0.00043 -0.00072 -0.00176
F8 -0.00336 0.00196 -0.00384
F9 0.03916 0.04727 0.00401
F10 0.00105 0.00019 -0.00006
F11 0.03577 0.05209 0.00301
F12 0.00038 -0.00087 -0.00056
F13 0.00103 -0.00144 0.00262
F14 -0.00292 -0.00789 0.00454
F15 0.00183 -0.00576 -0.00138
F16 0.00082 0.00230 0.00379
F17 -0.00346 -0.00524 0.00129
F18 -0.00248 -0.00069 -0.00086
F19 0.00271 0.00132 0.00292
F20 0.00034 -0.00051 0.00125
F21 -0.00207 -0.00106 -0.00068
F22 -0.00428 -0.00435 0.00261
F23 -0.00111 0.00259 -0.00122
F24 -0.00009 0.00046 -0.00197
F25 0.02739 0.05112 -0.02914
F26 -0.00041 0.00329 -0.00385
F27 -0.00068 -0.00492 0.00105
F28 0.06626 0.27094 0.02934
F29 -0.00116 0.00439 -0.00118
F30 0.00264 0.00354 -0.00489
F31 -0.00435 -0.00068 -0.00412
F32 0.00010 -0.00274 0.00099
F33 0.02619 0.05868 -0.02966
F34 0.00189 0.00105 0.00020
F35 0.06673 0.27079 0.03153
F36 0.00092 -0.00167 0.00013
Na1 0.00087 -0.00263 -0.00268
Na2 0.00756 -0.00397 -0.00056
Na3 -0.00171 0.00235 0.01373
Na4 -0.00227 0.01327 -0.00648
Si1 0.00654 0.01619 -0.00503
Mn1 0.00423 -0.00367 0.00939
Se1 -0.00457 0.00185 -0.00035
Pt1 -0.00147 -0.00484 0.00011
Pt2 -0.25037 -0.76727 -0.00760
Pb1 -0.02351 0.00974 -0.01110
Pb2 -0.00194 -0.00797 0.00100
Pb3 0.01297 0.01796 0.00425
Pb4 0.00304 0.00212 -0.00973

Pt2 moved by -0.00525 -0.01405 0.00001
C1 0.00354 -0.00865 -0.00182
F1 0.00132 -0.00226 -0.00084
F2 0.00182 0.00126 -0.00018
F3 0.00063 -0.00197 -0.00267
F4 0.00047 0.00603 0.00169
F5 0.00099 0.00121 0.00064
F6 -0.00482 -0.00060 0.00050
F7 -0.00474 0.00241 0.00146
F8 0.00295 -0.00174 0.00312
F9 -0.03403 -0.04662 -0.00312
F10 0.00302 0.00262 -0.00048
F11 -0.04097 -0.05035 -0.00471
F12 -0.00009 0.00041 0.00014
F13 -0.00244 0.00363 -0.00462
F14 0.00430 0.01372 -0.00226
F15 -0.00447 0.01091 0.00066
F16 -0.00051 -0.00144 0.00004
F17 0.00663 0.00402 -0.00116
F18 -0.00235 -0.00245 -0.00190
F19 0.00031 -0.00023 0.00091
F20 -0.00547 0.00161 -0.00141
F21 -0.00177 0.00598 -0.00037
F22 0.00265 0.00023 0.00015
F23 0.00191 -0.00349 0.00307
F24 0.00122 0.00163 0.00425
F25 -0.02460 -0.05024 0.02572
F26 -0.00054 0.00057 -0.00059
F27 -0.00051 0.00465 -0.00076
F28 -0.06326 -0.25457 -0.02759
F29 0.00091 -0.00371 -0.00110
F30 0.00084 0.00351 -0.00198
F31 0.00418 -0.00041 0.00064
F32 -0.00053 0.00191 0.00164
F33 -0.02712 -0.05703 0.02707
F34 0.00217 0.00028 0.00151
F35 -0.06997 -0.29494 -0.03267
F36 0.00062 0.00080 0.00080
Na1 -0.00152 0.00006 0.00478
Na2 -0.00602 0.00646 -0.00136
Na3 0.00347 -0.00415 -0.01330
Na4 0.00319 -0.01548 0.00783
Si1 -0.00227 -0.00831 0.00044
Mn1 -0.00134 -0.00111 -0.00487
Se1 -0.00323 -0.00881 0.00351
Pt1 -0.00204 0.00696 0.00068
Pt2 0.24931 0.76821 0.01101
Pb1 0.01718 -0.01258 0.00797
Pb2 0.00153 0.00752 0.00236
Pb3 -0.01093 -0.02430 -0.00904
Pb4 0.00040 -0.00110 0.00615

Pt2 moved by 0.00423 0.00017 0.01439
C1 -0.00585 -0.00062 0.00865
F1 0.00272 -0.00167 -0.00157
F2 -0.00012 0.00373 0.00305
F3 0.00156 -0.00383 -0.00969
F4 0.00115 0.00166 0.00465
F5 0.00218 -0.00009 -0.00082
F6 0.00272 -0.00292 0.00290
F7 0.00045 -0.00119 -0.00182
F8 -0.00666 -0.00301 -0.00211
F9 0.12626 -0.03166 0.08191
F10 0.00356 0.00339 -0.00226
F11 0.11627 -0.02337 0.07539
F12 0.00064 -0.00047 -0.00253
F13 -0.00304 0.00685 -0.00571
F14 0.00166 0.00526 0.00330
F15 -0.00356 0.00285 0.00041
F16 -0.00392 -0.00691 -0.01121
F17 -0.00026 -0.00037 0.00284
F18 -0.00235 -0.00311 -0.00503
F19 -0.00311 0.00157 -0.00188
F20 -0.00411 0.00298 0.00090
F21 -0.00187 0.00044 -0.00030
F22 -0.00365 -0.00089 0.00437
F23 -0.00233 0.00134 -0.00301
F24 0.00075 0.00071 -0.00694
F25 -0.04193 0.00481 0.23298
F26 -0.00044 0.00361 -0.00715
F27 -0.00100 -0.00020 0.00080
F28 0.02596 0.03697 0.06021
F29 0.00188 -0.00378 -0.00021
F30 0.00299 0.00400 -0.00606
F31 -0.00480 -0.00131 0.00177
F32 0.00029 -0.00160 0.00040
F33 -0.02395 -0.00167 0.21446
F34 0.00346 0.00487 -0.00216
F35 0.02701 0.04560 0.06562
F36 0.00007 0.00257 -0.00386
Na1 -0.00579 -0.00566 0.01080
Na2 0.00887 0.00357 -0.00810
Na3 0.00097 0.01150 0.00713
Na4 -0.00085 -0.00451 -0.00310
Si1 0.00547 -0.00088 -0.00928
Mn1 0.00653 0.00608 0.00161
Se1 -0.00424 -0.01064 0.01274
Pt1 0.00077 0.00227 0.01686
Pt2 -0.23465 -0.00668 -0.76397
Pb1 -0.00045 -0.01832 -0.00899
Pb2 0.01543 -0.00569 0.02960
Pb3 0.00303 -0.00114 -0.00433
Pb4 -0.00369 -0.01436 0.02869

Pt2 moved by -0.00423 -0.00017 -0.01439
C1 0.00459 -0.00781 -0.00357
F1 -0.00185 -0.00011 0.00445
F2 0.00086 -0.00207 -0.00042
F3 -0.00047 0.00175 0.00786
F4 -0.00178 -0.00182 -0.00258
F5 0.00082 0.00102 0.00062
F6 -0.00130 0.00137 -0.00533
F7 -0.00473 0.00288 0.00150
F8 0.00630 0.00323 0.00139
F9 -0.12816 0.03425 -0.08130
F10 0.00051 -0.00062 0.00173
F11 -0.11469 0.02327 -0.07665
F12 -0.00036 -0.00001 0.00209
F13 0.00162 -0.00463 0.00370
F14 -0.00033 0.00048 -0.00110
F15 0.00098 0.00224 -0.00113
F16 0.00429 0.00787 0.01514
F17 0.00339 -0.00084 -0.00268
F18 -0.00252 -0.00003 0.00226
F19 0.00610 -0.00045 0.00561
F20 -0.00103 -0.00185 -0.00107
F21 -0.00197 0.00446 -0.00074
F22 0.00201 -0.00318 -0.00161
F23 0.00308 -0.00224 0.00485
F24 0.00037 0.00138 0.00931
F25 0.03736 -0.00519 -0.21842
F26 -0.00052 0.00024 0.00271
F27 -0.00020 -0.00005 -0.00050
F28 -0.02842 -0.04608 -0.06255
F29 -0.00211 0.00445 -0.00207
F30 0.00049 0.00306 -0.00082
F31 0.00457 0.00019 -0.00525
F32 -0.00072 0.00076 0.00224
F33 0.02865 0.00462 -0.23688
F34 0.00058 -0.00359 0.00388
F35 -0.02628 -0.04338 -0.06205
F36 0.00145 -0.00348 0.00476
Na1 0.00509 0.00305 -0.00866
Na2 -0.00730 -0.00109 0.00615
Na3 0.00083 -0.01327 -0.00677
Na4 0.00173 0.00226 0.00440
Si1 -0.00114 0.00865 0.00468
Mn1 -0.00368 -0.01082 0.00289
Se1 -0.00352 0.00373 -0.00956
Pt1 -0.00420 -0.00015 -0.01603
Pt2 0.23710 0.00645 0.76878
Pb1 -0.00576 0.01557 0.00586
Pb2 -0.01590 0.00524 -0.02639
Pb3 -0.00089 -0.00506 -0.00035
Pb4 0.00705 0.01544 -0.03243

Pb1 moved by 0.01500 -0.00002 0.00001
C1 -0.00651 -0.01084 0.00175
F1 0.00530 -0.00604 -0.00650
F2 0.00021 -0.00092 -0.00006
F3 0.00321 -0.00470 -0.00689
F4 0.00611 0.00173 0.00039
F5 0.00405 0.00089 0.00155
F6 0.00994 -0.00046 0.00084
F7 -0.00159 0.00193 -0.00042
F8 -0.00288 -0.00087 0.00097
F9 -0.00058 0.00027 -0.00028
F10 0.00091 0.00071 0.00133
F11 0.00409 -0.00048 -0.00039
F12 -0.00010 -0.00031 0.00003
F13 -0.00083 0.00123 -0.00095
F14 0.00033 -0.00260 0.00105
F15 -0.00829 0.00883 -0.00531
F16 0.00102 0.00207 0.00364
F17 -0.00453 -0.00118 -0.00069
F18 -0.00266 -0.00025 -0.00109
F19 0.00750 0.00204 0.00310
F20 0.00145 -0.00226 -0.00303
F21 -0.00244 0.00305 0.00321
F22 -0.00204 -0.00707 0.00182
F23 0.00123 -0.00194 0.00156
F24 0.00212 0.00157 0.00914
F25 -0.00027 0.00126 -0.00048
F26 -0.00017 0.00181 -0.00319
F27 -0.00124 -0.00030 -0.00437
F28 -0.00041 0.00252 -0.00039
F29 0.00072 -0.00298 0.00040
F30 0.00252 0.00474 -0.00385
F31 0.00195 -0.00221 0.01450
F32 0.00144 0.00272 0.00172
F33 0.00010 0.00167 -0.00384
F34 0.00206 0.00039 0.00078
F35 -0.00412 0.01279 -0.00273
F36 -0.00127 -0.00071 0.00211
Na1 -0.00043 -0.00071 0.00184
Na2 0.00096 0.00874 -0.00218
Na3 0.00108 -0.00179 0.00465
Na4 0.00119 -0.00705 -0.00305
Si1 0.00882 0.02108 0.01595
Mn1 -0.00538 -0.00006 -0.02753
Se1 -0.00258 -0.00330 -0.00097
Pt1 -0.01294 0.01013 0.01403
Pt2 0.00204 -0.02220 0.00415
Pb1 -0.06016 -0.01034 -0.00216
Pb2 -0.00011 0.00252 0.00291
Pb3 0.03940 0.00568 0.00254
Pb4 0.01181 -0.00874 -0.01565

Pb1 moved by -0.01500 0.00002 -0.00001
C1 0.00525 0.00249 0.00331
F1 -0.00400 0.00443 0.00948
F2 0.00050 0.00259 0.00270
F3 -0.00207 0.00260 0.00506
F4 -0.00717 -0.00254 0.00129
F5 -0.00106 0.00002 -0.00174
F6 -0.00830 -0.00101 -0.00354
F7 -0.00269 -0.00024 0.00011
F8 0.00251 0.00108 -0.00171
F9 0.00487 0.00031 0.00096
F10 0.00316 0.00209 -0.00188
F11 -0.00892 0.00269 -0.00130
F12 0.00038 -0.00016 -0.00048
F13 -0.00059 0.00101 -0.00109
F14 -0.00058 0.00801 0.00188
F15 0.00678 -0.00444 0.00455
F16 -0.00072 -0.00123 0.00016
F17 0.00760 -0.00002 0.00088
F18 -0.00212 -0.00288 -0.00168
F19 -0.00453 -0.00084 0.00091
F20 -0.00661 0.00338 0.00286
F21 -0.00136 0.00182 -0.00422
F22 0.00041 0.00299 0.00094
F23 -0.00040 0.00104 0.00033
F24 -0.00096 0.00053 -0.00687
F25 0.00293 -0.00072 -0.00280
F26 -0.00078 0.00204 -0.00124
F27 0.00002 0.00004 0.00468
F28 -0.00210 -0.01198 -0.00150
F29 -0.00093 0.00366 -0.00269
F30 0.00095 0.00230 -0.00301
F31 -0.00177 0.00122 -0.01796
F32 -0.00187 -0.00360 0.00092
F33 -0.00081 0.00046 0.00106
F34 0.00201 0.00096 0.00092
F35 0.00451 -0.01055 0.00570
F36 0.00279 -0.00014 -0.00127
Na1 -0.00023 -0.00187 0.00030
Na2 0.00050 -0.00621 0.00023
Na3 0.00073 0.00007 -0.00423
Na4 -0.00035 0.00474 0.00430
Si1 -0.00442 -0.01332 -0.02059
Mn1 0.00783 -0.00472 0.03190
Se1 -0.00521 -0.00371 0.00425
Pt1 0.00920 -0.00802 -0.01322
Pt2 -0.00094 0.02238 -0.00107
Pb1 0.05451 0.00864 -0.00112
Pb2 -0.00032 -0.00299 0.00045
Pb3 -0.03725 -0.01221 -0.00718
Pb4 -0.00833 0.00987 0.01223

Pb1 moved by 0.00525 0.01405 -0.00001
C1 -0.00756 0.00713 -0.01100
F1 0.00412 -0.00052 -0.00500
F2 -0.00002 -0.00369 -0.00182
F3 0.00317 -0.00529 -0.00666
F4 0.00521 0.00467 -0.00096
F5 0.00505 -0.00178 0.00520
F6 0.00378 0.00562 -0.00341
F7 0.00028 -0.00133 0.00057
F8 -0.00192 -0.00047 0.00120
F9 0.01072 -0.00391 0.00360
F10 0.00130 0.00230 0.00087
F11 0.00991 0.02136 -0.00210
F12 -0.00022 -0.00007 0.00199
F13 -0.00042 -0.00051 -0.00052
F14 -0.00100 0.01223 0.00395
F15 0.00125 0.01174 -0.00013
F16 0.00102 0.00032 0.00221
F17 -0.00466 -0.00380 -0.00347
F18 -0.00595 -0.00278 -0.00240
F19 0.00231 0.00339 0.00079
F20 0.00056 -0.00649 -0.00642
F21 -0.00236 0.00939 -0.00102
F22 -0.00248 -0.01345 0.00146
F23 -0.00015 -0.00424 -0.00014
F24 0.00159 0.00265 0.00627
F25 0.00257 -0.00002 -0.00334
F26 -0.00053 0.00383 -0.00374
F27 -0.00174 0.00158 -0.00769
F28 -0.00139 -0.01063 -0.00145
F29 -0.00098 -0.00058 0.00114
F30 0.00113 0.00082 0.00143
F31 0.00161 0.00495 0.00982
F32 0.00036 -0.00372 0.00270
F33 0.00019 0.00013 0.00002
F34 0.00204 -0.00159 0.00195
F35 0.00072 0.00565 0.00117
F36 0.00085 0.00086 0.00459
Na1 0.00055 0.00213 0.00076
Na2 0.00649 0.01343 -0.00233
Na3 0.00056 -0.00533 0.00140
Na4 -0.00287 0.00211 0.00497
Si1 0.01386 0.03338 0.02915
Mn1 0.00160 -0.01252 -0.02108
Se1 -0.00401 -0.00385 -0.00315
Pt1 0.00045 0.01350 0.02043
Pt2 -0.02655 0.01355 -0.00640
Pb1 -0.03166 -0.09547 -0.00214
Pb2 -0.00211 0.00910 0.00139
Pb3 0.01318 0.00760 -0.00764
Pb4 0.00216 -0.01131 -0.00507

Pb1 moved by -0.00525 -0.01405 0.00001
C1 0.00654 -0.01542 0.01623
F1 -0.00283 -0.00094 0.00805
F2 0.00075 0.00536 0.00448
F3 -0.00205 0.00320 0.00486
F4 -0.00691 -0.00599 0.00214
F5 -0.00215 0.00268 -0.00550
F6 -0.00224 -0.00711 0.00085
F7 -0.00462 0.00301 -0.00087
F8 0.00152 0.00070 -0.00195
F9 -0.00627 0.00446 -0.00285
F10 0.00276 0.00049 -0.00141
F11 -0.01465 -0.01765 0.00012
F12 0.00051 -0.00041 -0.00242
F13 -0.00099 0.00271 -0.00150
F14 0.00179 -0.00661 -0.00148
F15 -0.00325 -0.00701 -0.00057
F16 -0.00069 0.00058 0.00164
F17 0.00788 0.00259 0.00362
F18 0.00113 -0.00034 -0.00037
F19 0.00067 -0.00213 0.00320
F20 -0.00575 0.00767 0.00632
F21 -0.00146 -0.00447 -0.00006
F22 0.00090 0.00937 0.00131
F23 0.00096 0.00334 0.00196
F24 -0.00045 -0.00056 -0.00398
F25 0.00011 0.00062 0.00002
F26 -0.00042 0.00006 -0.00071
F27 0.00056 -0.00186 0.00806
F28 -0.00109 0.00123 -0.00044
F29 0.00072 0.00131 -0.00340
F30 0.00232 0.00621 -0.00831
F31 -0.00158 -0.00583 -0.01336
F32 -0.00082 0.00277 -0.00004
F33 -0.00088 0.00201 -0.00281
F34 0.00201 0.00291 -0.00024
F35 -0.00022 -0.00319 0.00177
F36 0.00070 -0.00175 -0.00367
Na1 -0.00122 -0.00470 0.00137
Na2 -0.00484 -0.01078 0.00037
Na3 0.00122 0.00362 -0.00094
Na4 0.00378 -0.00433 -0.00365
Si1 -0.00974 -0.02583 -0.03411
Mn1 0.00111 0.00757 0.02554
Se1 -0.00378 -0.00306 0.00632
Pt1 -0.00401 -0.01140 -0.01942
Pt2 0.02692 -0.01355 0.00934
Pb1 0.02645 0.09171 0.00011
Pb2 0.00168 -0.00959 0.00190
Pb3 -0.01139 -0.01376 0.00302
Pb4 0.00133 0.01217 0.00143

Pb1 moved by 0.00423 0.00017 0.01439
C1 -0.00245 -0.02557 0.00362
F1 0.00357 -0.00507 -0.00080
F2 -0.00029 -0.00121 -0.00080
F3 0.00381 -0.00547 -0.00907
F4 0.00580 0.00607 0.00853
F5 0.00303 0.00331 0.00109
F6 0.01652 0.00217 0.00563
F7 -0.00440 0.00434 0.00079
F8 0.00690 0.00353 -0.00434
F9 0.00098 0.00136 -0.00024
F10 0.00451 0.00239 -0.00273
F11 -0.00044 -0.00675 0.00518
F12 0.00094 -0.00087 -0.00200
F13 -0.00136 0.00214 -0.00381
F14 0.00382 0.00470 0.00929
F15 -0.00316 0.00493 0.00682
F16 -0.00078 -0.00208 -0.00329
F17 -0.00340 -0.00218 0.00153
F18 -0.00713 -0.00361 -0.00383
F19 0.00073 -0.00290 0.00148
F20 -0.00120 -0.00409 -0.00325
F21 0.00068 0.00044 -0.00326
F22 -0.00246 -0.00708 0.00353
F23 0.00081 -0.00226 0.00269
F24 0.00057 0.00096 -0.00820
F25 0.00042 -0.00057 0.00337
F26 -0.00135 0.00199 -0.00676
F27 -0.00253 -0.00227 -0.00406
F28 0.00008 0.00110 0.00080
F29 0.00148 0.00528 -0.00350
F30 0.00320 0.00723 -0.00646
F31 -0.00008 -0.00064 0.00368
F32 0.00139 0.00905 0.00346
F33 -0.00141 0.00269 -0.00098
F34 0.00212 0.00178 -0.00115
F35 -0.00243 0.00998 0.00416
F36 -0.00119 0.00177 -0.00321
Na1 0.00052 -0.00169 0.00512
Na2 0.00039 0.00218 -0.00727
Na3 0.00418 -0.00240 0.00812
Na4 -0.00219 0.00138 -0.00047
Si1 0.01225 0.02358 0.01178
Mn1 -0.02770 -0.01361 0.02485
Se1 -0.00456 -0.00515 0.01273
Pt1 0.00607 0.02018 0.02100
Pt2 0.00390 -0.01703 -0.00608
Pb1 -0.01974 -0.00634 -0.06811
Pb2 -0.00305 -0.00126 0.01213
Pb3 0.00878 -0.00748 -0.01301
Pb4 -0.00410 0.00311 0.00524

Pb1 moved by -0.00423 -0.00017 -0.01439
C1 0.00118 0.01688 0.00128
F1 -0.00236 0.00352 0.00387
F2 0.00102 0.00287 0.00341
F3 -0.00270 0.00337 0.00727
F4 -0.00704 -0.00702 -0.00689
F5 0.00001 -0.00237 -0.00122
F6 -0.01533 -0.00345 -0.00962
F7 0.00007 -0.00260 -0.00106
F8 -0.00738 -0.00336 0.00360
F9 0.00337 -0.00079 0.00092
F10 -0.00041 0.00043 0.00219
F11 -0.00427 0.00872 -0.00673
F12 -0.00066 0.00041 0.00160
F13 -0.00006 0.00008 0.00178
F14 -0.00269 0.00103 -0.00699
F15 0.00081 0.00004 -0.00751
F16 0.00111 0.00296 0.00712
F17 0.00655 0.00097 -0.00142
F18 0.00226 0.00047 0.00106
F19 0.00221 0.00419 0.00268
F20 -0.00396 0.00524 0.00306
F21 -0.00456 0.00448 0.00221
F22 0.00086 0.00299 -0.00081
F23 0.00001 0.00131 -0.00076
F24 0.00052 0.00113 0.01048
F25 0.00226 0.00114 -0.00666
F26 0.00039 0.00181 0.00234
F27 0.00136 0.00208 0.00433
F28 -0.00259 -0.01058 -0.00270
F29 -0.00175 -0.00463 0.00121
F30 0.00028 -0.00015 -0.00040
F31 -0.00012 -0.00045 -0.00736
F32 -0.00176 -0.00983 -0.00066
F33 0.00073 -0.00058 -0.00186
F34 0.00195 -0.00044 0.00286
F35 0.00291 -0.00763 -0.00133
F36 0.00271 -0.00264 0.00416
Na1 -0.00119 -0.00086 -0.00297
Na2 0.00111 0.00029 0.00532
Na3 -0.00249 0.00070 -0.00772
Na4 0.00308 -0.00364 0.00185
Si1 -0.00801 -0.01592 -0.01624
Mn1 0.03112 0.00905 -0.02036
Se1 -0.00323 -0.00185 -0.00959
Pt1 -0.00948 -0.01777 -0.02011
Pt2 -0.00308 0.01710 0.00926
Pb1 0.01376 0.00339 0.06650
Pb2 0.00262 0.00083 -0.00876
Pb3 -0.00665 0.00138 0.00831
Pb4 0.00752 -0.00225 -0.00897

Pb2 moved by 0.01500 -0.00002 0.00001
C1 -0.00135 -0.00739 0.00755
F1 -0.00280 0.00372 0.00841
F2 0.00941 0.00641 0.00953
F3 0.01703 -0.00078 -0.00666
F4 0.00078 0.00133 0.00230
F5 0.00090 0.00063 -0.00135
F6 -0.00143 -0.00188 0.00017
F7 -0.00172 0.00122 -0.00078
F8 0.00867 0.00178 -0.00154
F9 0.00275 0.00086 -0.00022
F10 0.00084 -0.00043 0.00005
F11 -0.00503 0.00184 -0.00066
F12 0.00109 -0.00244 0.00074
F13 0.00061 -0.00883 0.00341
F14 0.00101 0.00203 0.00047
F15 -0.00146 0.00248 -0.00005
F16 0.01979 0.00775 0.02941
F17 -0.00159 0.00196 0.00390
F18 -0.00629 -0.00189 -0.00212
F19 0.00317 0.00058 0.00181
F20 0.00594 -0.00153 -0.00063
F21 -0.00060 -0.00449 -0.00062
F22 -0.00023 -0.00075 0.00674
F23 0.00018 -0.00123 0.00253
F24 -0.00029 -0.00204 -0.00106
F25 0.00313 0.00135 -0.00793
F26 -0.00150 0.00350 -0.00205
F27 0.00067 0.00456 0.00037
F28 -0.00219 -0.00557 -0.00194
F29 0.01366 -0.00884 -0.00097
F30 0.00231 0.00501 -0.00623
F31 0.00046 -0.00154 0.00163
F32 0.00009 0.00086 0.00088
F33 -0.00164 0.00204 -0.00965
F34 0.00601 -0.00218 0.00272
F35 0.00011 0.00269 0.00117
F36 0.00158 -0.00239 0.00431
Na1 0.02103 -0.00031 0.00321
Na2 0.00002 0.00203 -0.00537
Na3 0.00207 -0.00631 0.00160
Na4 0.00166 0.00284 0.00261
Si1 -0.00626 -0.01836 -0.02188
Mn1 -0.00472 0.02788 -0.00267
Se1 -0.00904 0.01380 -0.00800
Pt1 0.00750 -0.01137 -0.02023
Pt2 0.00283 -0.00281 0.01728
Pb1 -0.00305 -0.00348 -0.00450
Pb2 -0.09050 -0.00921 -0.00951
Pb3 0.00200 -0.00301 -0.00557
Pb4 0.00444 0.00999 0.00935

Pb2 moved by -0.01500 0.00002 -0.00001
C1 0.00021 -0.00105 -0.00254
F1 0.00365 -0.00548 -0.00554
F2 -0.00954 -0.00437 -0.00683
F3 -0.01473 -0.00178 0.00378
F4 -0.00143 -0.00147 -0.00020
F5 0.00208 0.00030 0.00116
F6 0.00284 0.00034 -0.00260
F7 -0.00262 0.00049 0.00049
F8 -0.00919 -0.00152 0.00084
F9 0.00177 -0.00031 0.00091
F10 0.00331 0.00326 -0.00062
F11 0.00046 0.00002 -0.00091
F12 -0.00074 0.00194 -0.00119
F13 -0.00183 0.01091 -0.00535
F14 0.00034 0.00369 0.00177
F15 -0.00112 0.00260 -0.00068
F16 -0.01947 -0.00743 -0.02665
F17 0.00471 -0.00320 -0.00376
F18 0.00147 -0.00121 -0.00061
F19 -0.00012 0.00051 0.00200
F20 -0.01119 0.00272 0.00050
F21 -0.00324 0.00943 -0.00042
F22 -0.00144 -0.00336 -0.00401
F23 0.00064 0.00032 -0.00064
F24 0.00139 0.00416 0.00337
F25 -0.00041 -0.00077 0.00454
F26 0.00055 0.00037 -0.00236
F27 -0.00191 -0.00483 -0.00007
F28 -0.00029 -0.00386 0.00004
F29 -0.01504 0.00905 -0.00093
F30 0.00114 0.00201 -0.00060
F31 -0.00073 0.00043 -0.00512
F32 -0.00053 -0.00169 0.00176
F33 0.00120 0.00005 0.00673
F34 -0.00170 0.00365 -0.00097
F35 0.00046 -0.00027 0.00180
F36 -0.00002 0.00152 -0.00340
Na1 -0.02173 -0.00222 -0.00113
Na2 0.00155 0.00047 0.00343
Na3 -0.00033 0.00452 -0.00115
Na4 -0.00083 -0.00509 -0.00129
Si1 0.01096 0.02628 0.01740
Mn1 0.00790 -0.03288 0.00720
Se1 0.00073 -0.02081 0.01108
Pt1 -0.01093 0.01338 0.02081
Pt2 -0.00237 0.00279 -0.01397
Pb1 -0.00325 0.00067 0.00140
Pb2 0.09022 0.00992 0.01443
Pb3 0.00015 -0.00320 0.00093
Pb4 -0.00094 -0.00896 -0.01288

Pb2 moved by 0.00525 0.01405 -0.00001
C1 -0.00167 -0.00415 -0.00195
F1 -0.00076 -0.00080 0.00235
F2 0.00559 0.00448 0.00007
F3 0.00212 0.00403 0.00128
F4 0.00034 -0.00578 -0.00439
F5 0.00194 0.00043 0.00092
F6 -0.00761 -0.00512 0.00322
F7 -0.00187 0.00123 0.00085
F8 -0.01008 0.00692 0.00440
F9 0.00215 0.00489 -0.00425
F10 -0.00944 -0.00725 0.00459
F11 -0.00353 0.00078 0.00002
F12 -0.00409 -0.00143 0.00523
F13 -0.00240 -0.00676 0.00353
F14 -0.00033 -0.00204 -0.00016
F15 0.00044 -0.00001 0.00019
F16 0.01594 0.01689 0.03125
F17 0.00337 -0.00240 -0.00184
F18 -0.00412 -0.00096 -0.00223
F19 0.00252 -0.00072 0.00019
F20 0.00614 0.00455 -0.00134
F21 -0.00216 -0.01232 -0.00094
F22 0.00229 0.00117 -0.00374
F23 0.00022 0.00189 0.00026
F24 -0.00253 -0.00528 -0.00313
F25 0.00179 0.00138 -0.00376
F26 -0.00010 0.00169 -0.00396
F27 0.00280 -0.00689 0.00047
F28 -0.00137 -0.00075 -0.00203
F29 0.00740 0.00049 -0.00071
F30 0.00158 0.00352 -0.00189
F31 -0.00161 -0.00253 0.00387
F32 0.00003 -0.00094 0.00222
F33 -0.00121 0.00587 -0.00224
F34 -0.01660 0.00157 -0.01082
F35 0.00140 0.00304 0.00334
F36 0.00157 -0.00757 0.00976
Na1 0.00678 -0.01055 0.00083
Na2 0.00088 -0.00247 -0.00355
Na3 -0.00363 0.00484 -0.00021
Na4 0.00530 0.00444 0.00570
Si1 -0.02387 0.01880 0.01526
Mn1 0.03029 0.04166 -0.01361
Se1 0.03176 0.04617 -0.02078
Pt1 -0.00252 -0.00216 0.00146
Pt2 -0.00012 -0.00823 0.00200
Pb1 -0.00053 0.00630 -0.00444
Pb2 -0.04006 -0.10775 -0.01986
Pb3 0.00060 -0.00029 -0.00503
Pb4 0.00696 0.01816 0.01354

Pb2 moved by -0.00525 -0.01405 0.00001
C1 0.00046 -0.00436 0.00699
F1 0.00167 -0.00105 0.00040
F2 -0.00484 -0.00268 0.00266
F3 -0.00099 -0.00621 -0.00320
F4 -0.00095 0.00560 0.00641
F5 0.00105 0.00050 -0.00112
F6 0.00911 0.00355 -0.00569
F7 -0.00244 0.00049 -0.00114
F8 0.00970 -0.00821 -0.00499
F9 0.00239 -0.00432 0.00515
F10 0.01346 0.01003 -0.00508
F11 -0.00100 0.00103 -0.00157
F12 0.00435 0.00097 -0.00560
F13 0.00104 0.00900 -0.00550
F14 0.00168 0.00774 0.00240
F15 -0.00301 0.00508 -0.00093
F16 -0.01629 -0.01642 -0.02914
F17 -0.00026 0.00122 0.00200
F18 -0.00070 -0.00219 -0.00054
F19 0.00047 0.00177 0.00361
F20 -0.01121 -0.00286 0.00148
F21 -0.00167 0.01718 -0.00013
F22 -0.00388 -0.00518 0.00647
F23 0.00059 -0.00279 0.00162
F24 0.00369 0.00738 0.00546
F25 0.00088 -0.00082 0.00053
F26 -0.00086 0.00212 -0.00043
F27 -0.00395 0.00665 -0.00019
F28 -0.00112 -0.00863 0.00013
F29 -0.00843 -0.00034 -0.00128
F30 0.00190 0.00354 -0.00499
F31 0.00138 0.00140 -0.00743
F32 -0.00047 0.00013 0.00042
F33 0.00062 -0.00376 -0.00047
F34 0.02048 0.00099 0.01154
F35 -0.00084 -0.00068 -0.00039
F36 -0.00001 0.00664 -0.00875
Na1 -0.00745 0.00794 0.00129
Na2 0.00068 0.00498 0.00162
Na3 0.00546 -0.00652 0.00066
Na4 -0.00436 -0.00672 -0.00430
Si1 0.02782 -0.01117 -0.01979
Mn1 -0.02789 -0.04680 0.01850
Se1 -0.03932 -0.05261 0.02356
Pt1 -0.00103 0.00452 -0.00047
Pt2 0.00060 0.00829 0.00089
Pb1 -0.00578 -0.00900 0.00142
Pb2 0.04129 0.10763 0.02478
Pb3 0.00154 -0.00596 0.00033
Pb4 -0.00352 -0.01702 -0.01725

Pb2 moved by 0.00423 0.00017 0.01439
C1 0.00370 -0.00974 0.01245
F1 0.00005 -0.00259 -0.00390
F2 0.00814 0.00008 0.00820
F3 -0.00465 0.00081 0.00775
F4 0.00084 -0.00437 -0.00320
F5 -0.00093 0.00061 -0.00348
F6 0.00072 0.00027 -0.00153
F7 -0.00333 0.00219 -0.00149
F8 0.00348 0.00321 0.00539
F9 -0.00793 0.00230 0.00602
F10 0.00658 0.00307 -0.00117
F11 -0.01172 0.00578 -0.00494
F12 0.00222 0.00140 -0.00023
F13 0.00138 -0.00595 0.00886
F14 0.00271 -0.00092 -0.00391
F15 -0.00255 0.00227 -0.00243
F16 0.02622 0.01145 0.06244
F17 0.00274 -0.00195 -0.00102
F18 -0.00512 -0.00297 -0.00276
F19 0.00183 -0.00257 -0.00254
F20 0.00550 -0.00279 0.00214
F21 -0.00184 0.00417 0.00127
F22 0.00360 -0.00536 -0.00149
F23 0.00110 0.00015 -0.00265
F24 0.00086 0.00010 0.00905
F25 0.00344 0.00284 -0.01402
F26 -0.00031 0.00125 -0.00101
F27 0.00153 -0.00317 0.00348
F28 -0.00318 -0.00628 -0.00368
F29 0.00387 0.00550 0.00506
F30 0.00177 0.00580 -0.00729
F31 0.00190 0.00239 -0.00029
F32 -0.00054 0.00144 0.00000
F33 -0.00302 0.00270 -0.00554
F34 0.01572 -0.00264 0.01759
F35 -0.00061 0.00379 0.00029
F36 0.00149 -0.00166 0.00068
Na1 0.00505 -0.00195 -0.00804
Na2 -0.00302 -0.00068 0.00711
Na3 0.00194 -0.00313 -0.00434
Na4 0.00481 0.00433 0.00173
Si1 -0.01980 0.01844 -0.00382
Mn1 -0.00507 -0.01192 -0.01053
Se1 -0.02876 -0.01481 -0.00995
Pt1 -0.00684 0.00848 0.01327
Pt2 0.02332 -0.00990 0.02760
Pb1 -0.00190 -0.00258 0.00769
Pb2 -0.03613 -0.02187 -0.13113
Pb3 0.00124 -0.00061 0.00762
Pb4 0.00954 0.02563 0.02066

Pb2 moved by -0.00423 -0.00017 -0.01439
C1 -0.00497 0.00139 -0.00735
F1 0.00086 0.00078 0.00667
F2 -0.00746 0.00173 -0.00537
F3 0.00604 -0.00306 -0.00973
F4 -0.00147 0.00422 0.00531
F5 0.00392 0.00031 0.00327
F6 0.00066 -0.00184 -0.00086
F7 -0.00095 -0.00053 0.00118
F8 -0.00399 -0.00306 -0.00605
F9 0.01226 -0.00183 -0.00440
F10 -0.00247 -0.00025 0.00059
F11 0.00694 -0.00385 0.00334
F12 -0.00191 -0.00189 -0.00026
F13 -0.00277 0.00824 -0.01090
F14 -0.00137 0.00666 0.00616
F15 -0.00003 0.00279 0.00171
F16 -0.02872 -0.01344 -0.06430
F17 0.00037 0.00075 0.00125
F18 0.00035 -0.00016 -0.00001
F19 0.00116 0.00366 0.00635
F20 -0.01061 0.00412 -0.00209
F21 -0.00200 0.00068 -0.00230
F22 -0.00517 0.00119 0.00432
F23 -0.00029 -0.00103 0.00448
F24 0.00025 0.00201 -0.00682
F25 -0.00077 -0.00224 0.01071
F26 -0.00063 0.00261 -0.00345
F27 -0.00272 0.00295 -0.00315
F28 0.00066 -0.00316 0.00178
F29 -0.00410 -0.00493 -0.00726
F30 0.00172 0.00123 0.00041
F31 -0.00212 -0.00347 -0.00312
F32 0.00010 -0.00230 0.00263
F33 0.00237 -0.00060 0.00283
F34 -0.01157 0.00483 -0.01632
F35 0.00117 -0.00134 0.00270
F36 0.00004 0.00084 0.00013
Na1 -0.00573 -0.00059 0.01022
Na2 0.00447 0.00314 -0.00900
Na3 -0.00020 0.00140 0.00474
Na4 -0.00390 -0.00653 -0.00048
Si1 0.02400 -0.01075 -0.00117
Mn1 0.00813 0.00741 0.01491
Se1 0.02088 0.00768 0.01336
Pt1 0.00339 -0.00633 -0.01228
Pt2 -0.02213 0.00967 -0.02433
Pb1 -0.00436 -0.00024 -0.01081
Pb2 0.03797 0.02367 0.13930
Pb3 0.00092 -0.00558 -0.01227
Pb4 -0.00622 -0.02492 -0.02433

Pb3 moved by 0.01500 -0.00002 0.00001
C1 0.03264 -0.00390 0.00400
F1 -0.00069 0.00072 0.00237
F2 0.00120 0.00142 0.00391
F3 0.00041 -0.00064 -0.00055
F4 -0.00351 -0.00020 0.00841
F5 -0.00842 -0.00085 -0.00694
F6 -0.00020 -0.00136 -0.00096
F7 -0.01343 0.00498 0.00233
F8 0.00004 0.00044 -0.00078
F9 0.00077 0.00060 0.00002
F10 0.00447 0.00184 -0.00270
F11 -0.00151 0.00217 -0.00097
F12 0.00378 -0.00408 -0.00435
F13 0.00017 -0.00019 -0.00215
F14 0.01490 0.01489 0.00584
F15 0.03758 -0.01052 0.01374
F16 -0.00080 -0.00160 0.00092
F17 0.01369 -0.00167 -0.00029
F18 -0.00189 -0.00236 -0.00177
F19 0.00056 -0.00002 0.00212
F20 -0.00798 0.00235 0.00300
F21 -0.00238 0.00481 -0.00305
F22 0.00073 -0.00079 0.00692
F23 0.00111 0.00228 -0.00065
F24 0.00031 0.00126 -0.00083
F25 0.00088 -0.00106 -0.00051
F26 -0.00075 0.00305 -0.00292
F27 0.00068 -0.00041 0.00351
F28 -0.00207 -0.01485 -0.00338
F29 -0.00030 0.00164 -0.00137
F30 -0.00246 0.00284 -0.00189
F31 -0.00170 0.00073 -0.00328
F32 -0.00501 -0.00222 0.00164
F33 -0.00041 0.00084 -0.00194
F34 0.00383 0.00109 0.00165
F35 -0.00065 -0.00475 0.00152
F36 0.00864 -0.00437 0.00291
Na1 -0.00062 -0.00145 0.00154
Na2 0.00118 -0.00232 -0.00128
Na3 0.00065 0.00011 0.00020
Na4 0.00538 0.00222 0.01355
Si1 -0.00277 -0.00150 -0.03212
Mn1 0.00370 -0.00572 0.00625
Se1 -0.01632 0.00370 0.00393
Pt1 -0.00058 -0.00201 0.00068
Pt2 0.00335 0.01157 0.00253
Pb1 0.03514 -0.00248 -0.00477
Pb2 0.00071 -0.00107 0.00156
Pb3 -0.10019 -0.00195 -0.02021
Pb4 -0.00184 0.00887 0.00454

Pb3 moved by -0.01500 0.00002 -0.00001
C1 -0.03389 -0.00456 0.00144
F1 0.00156 -0.00252 0.00047
F2 -0.00046 0.00022 -0.00130
F3 0.00071 -0.00145 -0.00124
F4 0.00319 0.00019 -0.00637
F5 0.01140 0.00175 0.00663
F6 0.00162 -0.00021 -0.00144
F7 0.00908 -0.00332 -0.00266
F8 -0.00049 -0.00025 0.00005
F9 0.00365 -0.00002 0.00071
F10 -0.00035 0.00099 0.00215
F11 -0.00311 -0.00034 -0.00059
F12 -0.00348 0.00365 0.00406
F13 -0.00156 0.00236 0.00018
F14 -0.01266 -0.00765 -0.00325
F15 -0.04473 0.01760 -0.01616
F16 0.00112 0.00249 0.00290
F17 -0.01044 0.00045 0.00046
F18 -0.00294 -0.00076 -0.00100
F19 0.00248 0.00110 0.00168
F20 0.00283 -0.00118 -0.00312
F21 -0.00146 0.00010 0.00204
F22 -0.00216 -0.00334 -0.00429
F23 -0.00026 -0.00327 0.00257
F24 0.00081 0.00084 0.00316
F25 0.00180 0.00165 -0.00279
F26 -0.00020 0.00078 -0.00149
F27 -0.00183 0.00017 -0.00318
F28 -0.00050 0.00548 0.00149
F29 0.00005 -0.00098 -0.00090
F30 0.00597 0.00425 -0.00510
F31 0.00145 -0.00186 -0.00018
F32 0.00459 0.00139 0.00094
F33 -0.00028 0.00129 -0.00085
F34 0.00018 0.00022 0.00007
F35 0.00122 0.00716 0.00145
F36 -0.00707 0.00355 -0.00181
Na1 -0.00006 -0.00112 0.00060
Na2 0.00032 0.00482 -0.00065
Na3 0.00111 -0.00184 0.00024
Na4 -0.00447 -0.00454 -0.01244
Si1 0.00669 0.00912 0.02730
Mn1 -0.00076 0.00099 -0.00178
Se1 0.00847 -0.01067 -0.00104
Pt1 -0.00294 0.00420 0.00008
Pt2 -0.00269 -0.01165 0.00050
Pb1 -0.04151 -0.00003 0.00167
Pb2 -0.00113 0.00063 0.00174
Pb3 0.10589 -0.00782 0.01717
Pb4 0.00526 -0.00800 -0.00816

Pb3 moved by 0.00525 0.01405 -0.00001
C1 0.01510 -0.01643 -0.00295
F1 0.00154 -0.00383 -0.00060
F2 0.00097 0.00057 -0.00107
F3 0.00103 -0.00213 -0.00200
F4 0.00222 0.00913 0.00622
F5 -0.00209 0.00234 -0.00108
F6 0.00053 -0.00168 0.00056
F7 -0.00946 0.00621 0.00231
F8 -0.00098 -0.00082 -0.00007
F9 0.00219 -0.00075 -0.00033
F10 0.00403 0.00406 -0.00261
F11 -0.00118 -0.00270 -0.00029
F12 -0.00139 0.00467 0.00184
F13 -0.00274 0.00443 -0.00297
F14 0.02539 0.05049 0.01078
F15 -0.01441 0.02184 -0.00361
F16 -0.00223 -0.00511 -0.00145
F17 0.00729 0.00423 -0.00722
F18 -0.00142 -0.00401 -0.00208
F19 -0.00156 -0.00201 0.00096
F20 -0.00251 0.00325 -0.00026
F21 -0.00196 0.00344 -0.00068
F22 0.00350 0.00327 -0.00459
F23 0.00252 -0.00751 0.00584
F24 0.00071 0.00122 -0.00034
F25 0.00017 -0.00288 0.00092
F26 0.00004 -0.00084 -0.00003
F27 0.00100 0.00184 0.00079
F28 -0.00664 -0.01982 -0.00574
F29 0.00015 -0.00157 -0.00127
F30 -0.00073 0.00411 -0.00092
F31 -0.00067 -0.00215 0.00015
F32 -0.00160 0.00455 0.00196
F33 -0.00067 0.00019 -0.00173
F34 0.00401 0.00335 0.00207
F35 -0.00141 -0.01091 0.00241
F36 -0.00169 0.00853 -0.00209
Na1 -0.00033 -0.00043 0.00181
Na2 -0.00119 0.00618 -0.00048
Na3 0.00098 -0.00026 -0.00044
Na4 0.00478 -0.00486 0.00693
Si1 -0.00909 -0.01598 -0.00184
Mn1 0.00223 -0.00051 0.00081
Se1 -0.00255 -0.02099 0.00835
Pt1 -0.00193 0.01107 -0.00209
Pt2 0.00424 0.02404 0.00267
Pb1 0.01887 0.00565 -0.00959
Pb2 0.00019 0.00231 0.00400
Pb3 -0.03399 -0.08394 -0.01199
Pb4 0.00075 0.02123 0.01101

Pb3 moved by -0.00525 -0.01405 0.00001
C1 -0.01640 0.00812 0.00802
F1 -0.00065 0.00208 0.00347
F2 -0.00023 0.00103 0.00366
F3 0.00009 0.00004 0.00020
F4 -0.00263 -0.00917 -0.00421
F5 0.00509 -0.00141 0.00088
F6 0.00091 0.00014 -0.00299
F7 0.00516 -0.00459 -0.00260
F8 0.00054 0.00102 -0.00067
F9 0.00225 0.00131 0.00106
F10 0.00009 -0.00122 0.00204
F11 -0.00346 0.00463 -0.00128
F12 0.00168 -0.00512 -0.00228
F13 0.00134 -0.00226 0.00097
F14 -0.02097 -0.04060 -0.00730
F15 0.01161 -0.01677 0.00289
F16 0.00253 0.00594 0.00522
F17 -0.00401 -0.00557 0.00731
F18 -0.00341 0.00086 -0.00070
F19 0.00457 0.00311 0.00287
F20 -0.00264 -0.00214 0.00009
F21 -0.00189 0.00153 -0.00039
F22 -0.00509 -0.00746 0.00738
F23 -0.00174 0.00665 -0.00401
F24 0.00041 0.00089 0.00261
F25 0.00252 0.00346 -0.00421
F26 -0.00100 0.00473 -0.00443
F27 -0.00216 -0.00206 -0.00052
F28 0.00417 0.01043 0.00390
F29 -0.00040 0.00226 -0.00101
F30 0.00422 0.00292 -0.00596
F31 0.00043 0.00105 -0.00363
F32 0.00116 -0.00542 0.00068
F33 -0.00003 0.00194 -0.00104
F34 0.00003 -0.00204 -0.00036
F35 0.00194 0.01330 0.00060
F36 0.00326 -0.00938 0.00319
Na1 -0.00033 -0.00211 0.00034
Na2 0.00274 -0.00369 -0.00148
Na3 0.00078 -0.00150 0.00087
Na4 -0.00384 0.00271 -0.00558
Si1 0.01306 0.02386 -0.00262
Mn1 0.00071 -0.00432 0.00375
Se1 -0.00532 0.01403 -0.00530
Pt1 -0.00157 -0.00901 0.00295
Pt2 -0.00360 -0.02421 0.00029
Pb1 -0.02474 -0.00859 0.00641
Pb2 -0.00064 -0.00270 -0.00064
Pb3 0.03282 0.07350 0.00595
Pb4 0.00266 -0.02015 -0.01442

Pb3 moved by 0.00423 0.00017 0.01439
C1 0.00464 -0.00382 0.00293
F1 0.00125 -0.00008 0.00363
F2 0.00362 -0.00541 -0.00664
F3 0.00105 -0.00024 -0.00210
F4 0.00701 0.00406 0.00826
F5 -0.00059 0.00008 -0.00085
F6 0.00194 -0.00021 -0.00165
F7 -0.00402 0.00087 0.00079
F8 0.00016 0.00128 -0.00195
F9 0.00178 -0.00007 -0.00085
F10 -0.00042 -0.00188 -0.00418
F11 -0.00154 0.00113 -0.00018
F12 0.00436 -0.00623 -0.00623
F13 -0.00710 0.00985 -0.01371
F14 0.00237 0.00650 0.01305
F15 0.02176 -0.00448 0.02073
F16 -0.00149 -0.00215 -0.00231
F17 0.01790 -0.00650 0.00989
F18 -0.00170 -0.00190 -0.00187
F19 0.00012 0.00063 0.00354
F20 0.00063 -0.00117 -0.00405
F21 -0.00412 0.00487 -0.00532
F22 0.00451 -0.00666 0.00474
F23 0.00005 0.00236 0.00212
F24 -0.00034 -0.00050 -0.00448
F25 0.00030 -0.00126 0.00293
F26 -0.00012 0.00181 -0.00368
F27 0.00472 0.00343 -0.00717
F28 -0.00379 -0.01403 -0.00031
F29 0.00054 0.00085 -0.00255
F30 0.00100 0.00369 -0.00386
F31 -0.00188 0.00003 -0.00391
F32 -0.00085 -0.00118 0.00228
F33 -0.00092 0.00103 -0.00200
F34 0.00713 0.00626 -0.00443
F35 0.00035 -0.00134 0.00211
F36 -0.00650 0.00553 -0.01178
Na1 0.00118 -0.00158 0.00507
Na2 0.00014 0.00289 -0.00395
Na3 0.00014 -0.00267 0.00369
Na4 0.01262 0.00197 0.01405
Si1 -0.04018 0.01348 0.02494
Mn1 0.00306 -0.00538 0.01175
Se1 0.00292 -0.01023 0.05587
Pt1 -0.00143 -0.00131 0.00003
Pt2 0.00300 0.00961 -0.00075
Pb1 0.01240 -0.00892 -0.01445
Pb2 -0.00309 -0.00203 0.01257
Pb3 -0.04523 -0.00645 -0.09137
Pb4 0.00270 0.01553 0.00156

Pb3 moved by -0.00423 -0.00017 -0.01439
C1 -0.00568 -0.00467 0.00199
F1 -0.00037 -0.00165 -0.00072
F2 -0.00295 0.00711 0.00927
F3 0.00006 -0.00180 0.00035
F4 -0.00759 -0.00424 -0.00647
F5 0.00355 0.00085 0.00066
F6 -0.00047 -0.00133 -0.00083
F7 -0.00039 0.00086 -0.00105
F8 -0.00060 -0.00108 0.00120
F9 0.00263 0.00064 0.00154
F10 0.00447 0.00463 0.00360
F11 -0.00310 0.00077 -0.00140
F12 -0.00390 0.00556 0.00609
F13 0.00568 -0.00759 0.01164
F14 -0.00063 -0.00024 -0.01072
F15 -0.02606 0.01022 -0.02174
F16 0.00182 0.00304 0.00615
F17 -0.01495 0.00529 -0.01171
F18 -0.00312 -0.00122 -0.00088
F19 0.00291 0.00048 0.00031
F20 -0.00576 0.00229 0.00383
F21 0.00032 -0.00004 0.00428
F22 -0.00610 0.00256 -0.00225
F23 0.00078 -0.00331 -0.00018
F24 0.00146 0.00256 0.00677
F25 0.00238 0.00183 -0.00622
F26 -0.00083 0.00201 -0.00072
F27 -0.00599 -0.00371 0.00747
F28 0.00128 0.00465 -0.00165
F29 -0.00078 -0.00019 0.00026
F30 0.00244 0.00335 -0.00294
F31 0.00165 -0.00115 0.00036
F32 0.00040 0.00037 0.00038
F33 0.00024 0.00111 -0.00082
F34 -0.00299 -0.00486 0.00609
F35 0.00021 0.00376 0.00083
F36 0.00784 -0.00606 0.01325
Na1 -0.00183 -0.00103 -0.00294
Na2 0.00138 -0.00038 0.00203
Na3 0.00164 0.00097 -0.00324
Na4 -0.01200 -0.00428 -0.01285
Si1 0.04518 -0.00581 -0.02945
Mn1 -0.00019 0.00073 -0.00714
Se1 -0.01077 0.00335 -0.05199
Pt1 -0.00209 0.00342 0.00064
Pt2 -0.00232 -0.00972 0.00383
Pb1 -0.01877 0.00600 0.01143
Pb2 0.00265 0.00150 -0.00921
Pb3 0.04853 -0.00092 0.08813
Pb4 0.00077 -0.01456 -0.00531

Pb4 moved by 0.01500 -0.00002 0.00001
C1 -0.00184 -0.00554 0.00376
F1 -0.00768 0.00074 0.00315
F2 0.00073 0.00082 0.00137
F3 -0.00325 0.00068 0.00248
F4 0.00021 0.00073 0.00189
F5 0.00163 0.00080 -0.00026
F6 0.00001 -0.00124 0.00111
F7 -0.00167 0.00077 -0.00040
F8 0.00254 0.00095 -0.00298
F9 0.00313 0.00041 -0.00005
F10 0.00894 0.00447 -0.00185
F11 -0.00277 0.00055 0.00056
F12 0.00150 -0.00086 0.00002
F13 0.00042 -0.00072 0.00019
F14 0.00845 -0.00003 -0.00287
F15 -0.00263 0.00221 -0.00091
F16 0.01347 0.02213 0.01141
F17 0.00175 -0.00066 0.00012
F18 -0.01285 -0.01339 -0.00726
F19 0.01090 -0.00473 -0.00573
F20 -0.00246 0.00004 -0.00009
F21 -0.00122 0.00151 0.00011
F22 -0.00073 -0.00182 0.00128
F23 -0.00192 0.00099 -0.00044
F24 0.00541 0.00264 0.00669
F25 0.00365 0.00206 -0.00222
F26 -0.00686 0.00326 -0.00240
F27 -0.00074 -0.00046 0.00062
F28 -0.00124 -0.00508 -0.00069
F29 0.00076 0.00189 -0.00097
F30 0.00230 0.00411 -0.00411
F31 -0.00025 -0.00043 0.00092
F32 -0.00016 0.00014 0.00110
F33 -0.00139 0.00109 0.00041
F34 0.00145 -0.00067 0.00153
F35 0.00068 0.00131 0.00205
F36 0.00518 -0.00451 0.00471
Na1 -0.00023 -0.00311 -0.00117
Na2 0.00194 -0.00005 0.00067
Na3 0.00255 -0.00090 -0.00034
Na4 0.00055 -0.00064 0.00018
Si1 0.00154 0.00369 -0.00336
Mn1 -0.00565 -0.00526 -0.00768
Se1 -0.01578 0.00226 -0.00592
Pt1 0.06022 0.00967 0.00838
Pt2 0.00040 0.00134 -0.00403
Pb1 0.00689 -0.00479 -0.01065
Pb2 0.00241 0.00434 0.00899
Pb3 -0.00245 -0.00277 -0.00028
Pb4 -0.07581 -0.01790 0.00291

Pb4 moved by -0.01500 0.00002 -0.00001
C1 0.00067 -0.00299 0.00129
F1 0.00844 -0.00251 -0.00036
F2 -0.00001 0.00084 0.00126
F3 0.00443 -0.00284 -0.00437
F4 -0.00080 -0.00086 0.00019
F5 0.00135 0.00013 0.00007
F6 0.00140 -0.00033 -0.00350
F7 -0.00266 0.00095 0.00011
F8 -0.00295 -0.00076 0.00224
F9 0.00130 0.00014 0.00078
F10 -0.00484 -0.00179 0.00137
F11 -0.00181 0.00129 -0.00208
F12 -0.00121 0.00036 -0.00047
F13 -0.00183 0.00292 -0.00221
F14 -0.00706 0.00554 0.00488
F15 0.00001 0.00289 0.00019
F16 -0.01328 -0.02075 -0.00724
F17 0.00139 -0.00055 0.00004
F18 0.00750 0.01089 0.00473
F19 -0.00513 0.00606 0.00904
F20 -0.00272 0.00110 -0.00007
F21 -0.00261 0.00339 -0.00114
F22 -0.00088 -0.00228 0.00149
F23 0.00274 -0.00197 0.00237
F24 -0.00426 -0.00055 -0.00425
F25 -0.00095 -0.00161 -0.00102
F26 0.00593 0.00056 -0.00206
F27 -0.00046 0.00021 -0.00033
F28 -0.00124 -0.00434 -0.00120
F29 -0.00101 -0.00120 -0.00129
F30 0.00117 0.00295 -0.00277
F31 0.00001 -0.00068 -0.00433
F32 -0.00028 -0.00092 0.00154
F33 0.00073 0.00103 -0.00330
F34 0.00261 0.00201 0.00017
F35 -0.00010 0.00109 0.00091
F36 -0.00369 0.00357 -0.00381
Na1 -0.00041 0.00057 0.00336
Na2 -0.00039 0.00256 -0.00267
Na3 -0.00079 -0.00082 0.00085
Na4 0.00033 -0.00164 0.00111
Si1 0.00280 0.00407 -0.00126
Mn1 0.00854 0.00050 0.01199
Se1 0.00806 -0.00908 0.00910
Pt1 -0.06373 -0.00715 -0.00753
Pt2 0.00014 -0.00135 0.00719
Pb1 -0.01326 0.00185 0.00730
Pb2 -0.00297 -0.00483 -0.00573
Pb3 0.00466 -0.00337 -0.00435
Pb4 0.07721 0.01776 -0.00626

Pb4 moved by 0.00525 0.01405 -0.00001
C1 -0.00427 0.00876 0.00102
F1 -0.00560 0.00545 0.00453
F2 0.00122 -0.00217 -0.00066
F3 -0.00312 0.00024 0.00162
F4 0.00108 -0.00172 -0.00175
F5 0.00286 -0.00136 0.00064
F6 0.00041 0.00028 -0.00096
F7 -0.00039 -0.00245 -0.00051
F8 0.00291 0.00412 -0.00300
F9 0.00219 0.00100 -0.00109
F10 -0.00309 -0.00657 0.00563
F11 -0.00483 0.00386 -0.00074
F12 0.00142 -0.00609 -0.00063
F13 0.00280 -0.00856 0.00499
F14 0.00409 -0.00055 -0.00527
F15 -0.00423 0.00198 -0.00181
F16 0.01614 0.04865 0.01696
F17 0.00270 -0.00194 -0.00222
F18 -0.00372 0.00966 0.00216
F19 0.01553 0.00907 0.00377
F20 -0.00154 -0.00341 -0.00154
F21 -0.00192 0.00480 0.00074
F22 0.00026 -0.00430 0.00036
F23 -0.00034 -0.00015 0.00048
F24 0.00482 0.00779 0.00574
F25 0.00248 0.01870 -0.00834
F26 -0.00416 0.00653 -0.00343
F27 -0.00040 -0.00126 0.00033
F28 -0.00228 -0.00718 -0.00087
F29 0.00023 0.00611 -0.00373
F30 0.00189 0.00083 -0.00173
F31 0.00098 0.00160 0.00018
F32 -0.00033 -0.00524 0.00110
F33 -0.00286 0.00106 0.00442
F34 -0.00588 -0.01150 0.00268
F35 0.00029 0.00454 0.00079
F36 0.00660 -0.00815 0.01141
Na1 -0.00249 0.00189 0.00344
Na2 -0.00035 0.00045 -0.00181
Na3 0.00153 -0.00341 -0.00004
Na4 0.00120 0.00104 0.00028
Si1 -0.00038 0.01108 0.00154
Mn1 -0.00505 -0.01522 -0.00651
Se1 0.00103 0.03638 -0.02608
Pt1 0.00870 -0.01399 -0.00634
Pt2 0.00767 -0.00065 -0.01716
Pb1 -0.00834 -0.01096 0.00060
Pb2 0.00963 0.01566 0.02624
Pb3 0.00774 0.01467 0.01041
Pb4 -0.04283 -0.10933 -0.01588

Pb4 moved by -0.00525 -0.01405 0.00001
C1 0.00298 -0.01717 0.00402
F1 0.00641 -0.00726 -0.00166
F2 -0.00051 0.00384 0.00329
F3 0.00417 -0.00227 -0.00336
F4 -0.00173 0.00154 0.00382
F5 0.00015 0.00228 -0.00082
F6 0.00102 -0.00184 -0.00145
F7 -0.00388 0.00412 0.00021
F8 -0.00334 -0.00390 0.00226
F9 0.00221 -0.00042 0.00179
F10 0.00715 0.00935 -0.00621
F11 0.00021 -0.00201 -0.00082
F12 -0.00116 0.00568 0.00019
F13 -0.00428 0.01089 -0.00711
F14 -0.00270 0.00587 0.00731
F15 0.00170 0.00307 0.00111
F16 -0.01438 -0.04393 -0.01026
F17 0.00042 0.00072 0.00241
F18 -0.00134 -0.01249 -0.00475
F19 -0.01200 -0.00800 -0.00002
F20 -0.00362 0.00455 0.00137
F21 -0.00191 0.00004 -0.00179
F22 -0.00189 0.00023 0.00240
F23 0.00113 -0.00071 0.00138
F24 -0.00370 -0.00574 -0.00322
F25 0.00035 -0.01746 0.00398
F26 0.00322 -0.00272 -0.00100
F27 -0.00081 0.00099 -0.00003
F28 -0.00020 -0.00219 -0.00101
F29 -0.00046 -0.00541 0.00144
F30 0.00159 0.00622 -0.00514
F31 -0.00123 -0.00272 -0.00362
F32 -0.00010 0.00440 0.00154
F33 0.00219 0.00106 -0.00733
F34 0.00997 0.01291 -0.00102
F35 0.00028 -0.00215 0.00217
F36 -0.00535 0.00709 -0.01071
Na1 0.00181 -0.00451 -0.00130
Na2 0.00189 0.00201 -0.00011
Na3 0.00024 0.00171 0.00049
Na4 -0.00032 -0.00332 0.00103
Si1 0.00473 -0.00330 -0.00613
Mn1 0.00792 0.01049 0.01090
Se1 -0.00865 -0.04383 0.02983
Pt1 -0.01200 0.01595 0.00700
Pt2 -0.00701 0.00065 0.02022
Pb1 0.00204 0.00832 -0.00367
Pb2 -0.00998 -0.01613 -0.02269
Pb3 -0.00559 -0.02102 -0.01531
Pb4 0.04436 0.10658 0.01035

Pb4 moved by 0.00423 0.00017 0.01439
C1 -0.00024 -0.00345 -0.00547
F1 -0.00616 0.00223 0.00767
F2 0.00083 -0.00103 -0.00114
F3 -0.00384 0.00147 0.00371
F4 -0.00007 -0.00237 -0.00318
F5 0.00266 0.00048 0.00201
F6 0.00540 0.00060 -0.00785
F7 -0.00294 0.00112 0.00138
F8 -0.00099 -0.00002 -0.00669
F9 -0.00075 0.00153 -0.00511
F10 0.00675 0.00643 0.00075
F11 -0.00086 0.00074 -0.00166
F12 0.00028 0.00144 0.00339
F13 -0.00120 0.00139 -0.00149
F14 0.00159 -0.00310 0.00181
F15 -0.00197 0.00188 -0.00182
F16 0.01041 0.02945 0.01971
F17 0.00216 -0.00077 -0.00275
F18 0.00186 -0.00139 0.00332
F19 0.00998 0.00459 0.00756
F20 -0.00137 -0.00130 -0.00294
F21 -0.00256 0.00582 -0.00352
F22 -0.00033 -0.00189 -0.00115
F23 0.00019 -0.00193 0.00400
F24 -0.00701 -0.00221 0.00650
F25 0.00284 -0.01051 0.00119
F26 -0.00003 0.00014 0.00151
F27 -0.00026 0.00057 -0.00208
F28 -0.00091 -0.00259 -0.00212
F29 0.00043 -0.00145 -0.00529
F30 0.00098 0.00227 -0.00023
F31 -0.00084 -0.00154 -0.01342
F32 -0.00026 -0.00068 0.00244
F33 0.00117 0.00173 -0.01420
F34 0.00269 0.00027 0.00214
F35 0.00123 0.00092 -0.00280
F36 0.00237 -0.00429 0.00986
Na1 -0.00340 0.00039 0.00284
Na2 0.00291 0.00056 0.00222
Na3 0.00130 -0.00042 0.00360
Na4 0.00101 -0.00252 0.00394
Si1 0.00040 0.00613 0.00763
Mn1 0.00233 -0.00311 0.04444
Se1 -0.01312 -0.01328 -0.00759
Pt1 0.00575 -0.00525 -0.02019
Pt2 -0.00634 -0.00509 0.03228
Pb1 -0.01379 -0.00075 0.00707
Pb2 0.01135 0.01312 0.02321
Pb3 0.00627 0.00791 -0.00005
Pb4 -0.01588 -0.02217 -0.09349

Pb4 moved by -0.00423 -0.00017 -0.01439
C1 -0.00097 -0.00499 0.01058
F1 0.00700 -0.00402 -0.00494
F2 -0.00011 0.00269 0.00378
F3 0.00493 -0.00355 -0.00547
F4 -0.00056 0.00221 0.00525
F5 0.00031 0.00045 -0.00223
F6 -0.00395 -0.00214 0.00539
F7 -0.00136 0.00058 -0.00168
F8 0.00054 0.00019 0.00585
F9 0.00516 -0.00098 0.00584
F10 -0.00265 -0.00373 -0.00118
F11 -0.00378 0.00113 0.00008
F12 0.00002 -0.00192 -0.00382
F13 -0.00021 0.00080 -0.00051
F14 -0.00016 0.00858 0.00016
F15 -0.00060 0.00322 0.00108
F16 -0.00951 -0.02653 -0.01492
F17 0.00096 -0.00044 0.00290
F18 -0.00661 -0.00177 -0.00602
F19 -0.00690 -0.00347 -0.00381
F20 -0.00379 0.00243 0.00278
F21 -0.00128 -0.00088 0.00247
F22 -0.00128 -0.00221 0.00390
F23 0.00063 0.00104 -0.00216
F24 0.00762 0.00399 -0.00273
F25 0.00013 0.01203 -0.00552
F26 -0.00094 0.00371 -0.00589
F27 -0.00094 -0.00081 0.00239
F28 -0.00159 -0.00688 0.00022
F29 -0.00069 0.00210 0.00298
F30 0.00249 0.00479 -0.00665
F31 0.00063 0.00044 0.00998
F32 -0.00017 -0.00015 0.00019
F33 -0.00186 0.00037 0.01140
F34 0.00137 0.00104 -0.00041
F35 -0.00070 0.00145 0.00581
F36 -0.00083 0.00329 -0.00891
Na1 0.00272 -0.00295 -0.00075
Na2 -0.00142 0.00196 -0.00415
Na3 0.00048 -0.00131 -0.00318
Na4 -0.00013 0.00024 -0.00264
Si1 0.00393 0.00164 -0.01225
Mn1 0.00050 -0.00170 -0.03953
Se1 0.00528 0.00640 0.01055
Pt1 -0.00928 0.00733 0.02099
Pt2 0.00710 0.00526 -0.02939
Pb1 0.00750 -0.00203 -0.01004
Pb2 -0.01172 -0.01342 -0.01991
Pb3 -0.00412 -0.01418 -0.00453
Pb4 0.01881 0.02077 0.08864
```

### The modes' shifts

Each relaxed mode's eigenvector was applied to the two cells' dynamical matrices, which gives its frequency in each to first order and keeps the modes paired. The bulk modulus from the two cells is 0.8011/0.02400 = 33.4 GPa. For the highest mode the slope is (1237.22 − 1233.48)/0.8011 = 4.66 cm⁻¹ per GPa, and its Grüneisen parameter, the modulus times the slope over the frequency, is 33.4 × 4.66/1235.4 = 0.13. An error bar is half the difference between the slopes from squeezing and from stretching, so it holds both the noise and the curvature.

| cm⁻¹ | Symmetry | Squeezed | Stretched | Slope (cm⁻¹ per GPa) | Grüneisen parameter | Kinetic energy and motion |
| --- | --- | --- | --- | --- | --- | --- |
| 28.77 | A | 29.24 | 28.65 | 0.75 ± 0.43 | 0.87 | F 39%, Pt 34%, Pb 20% |
| 32.65 | A | 33.04 | 32.50 | 0.68 ± 0.28 | 0.70 | F 40%, Pb 36% |
| 40.49 | A | 41.33 | 39.88 | 1.82 ± 0.25 | 1.50 | F 47%, Pb 31% |
| 41.65 | A | 42.71 | 40.88 | 2.29 ± 0.30 | 1.84 | F 45%, Pb 29% |
| 43.75 | A | 45.10 | 42.75 | 2.94 ± 0.37 | 2.24 | Pb 46%, F 30%, Pt 19% |
| 45.27 | A | 46.58 | 44.25 | 2.91 ± 0.31 | 2.14 | F 57%, Pb 25% |
| 46.09 | A | 47.91 | 44.63 | 4.10 ± 0.36 | 2.97 | F 51%, Pb 35% |
| 49.72 | A | 51.02 | 48.64 | 2.97 ± 0.20 | 1.99 | Pb 41%, F 41% |
| 53.82 | A | 54.50 | 53.44 | 1.32 ± 0.35 | 0.82 | F 60%, Pb 21% |
| 56.28 | A | 57.93 | 54.93 | 3.75 ± 0.27 | 2.22 | F 45%, Pb 34% |
| 57.86 | A | 58.63 | 57.27 | 1.70 ± 0.19 | 0.98 | Pb 54%, F 33% |
| 59.70 | A | 60.69 | 58.88 | 2.26 ± 0.16 | 1.27 | F 46%, Pb 33% |
| 62.27 | A | 64.39 | 60.34 | 5.05 ± 0.13 | 2.71 | Pb 45%, F 42% |
| 63.64 | A | 65.77 | 61.89 | 4.84 ± 0.34 | 2.54 | F 57%, Pb 26% |
| 66.15 | A | 67.62 | 64.88 | 3.42 ± 0.17 | 1.73 | F 51%, Pb 28% |
| 68.17 | A | 69.50 | 67.05 | 3.06 ± 0.20 | 1.50 | F 59%, Pb 25% |
| 69.59 | A | 71.36 | 68.11 | 4.06 ± 0.27 | 1.95 | F 61%, Pb 28% |
| 71.65 | A | 73.79 | 69.77 | 5.02 ± 0.20 | 2.34 | F 54%, Pb 26% |
| 73.74 | A | 75.95 | 71.79 | 5.20 ± 0.21 | 2.35 | F 55%, Pb 33% |
| 74.19 | A | 76.19 | 72.39 | 4.75 ± 0.13 | 2.14 | F 59%, Pb 18% |
| 77.39 | A | 79.65 | 75.39 | 5.31 ± 0.19 | 2.29 | F 54%, Pb 33% |
| 79.45 | A | 81.01 | 78.18 | 3.54 ± 0.29 | 1.49 | F 70% |
| 82.91 | A | 84.83 | 81.27 | 4.44 ± 0.23 | 1.79 | F 63%, Pb 16% |
| 84.92 | A | 86.44 | 83.54 | 3.62 ± 0.11 | 1.42 | F 51%, Pb 27% |
| 87.44 | A | 88.70 | 86.33 | 2.96 ± 0.12 | 1.13 | F 53%, Pb 31% |
| 89.08 | A | 92.24 | 86.19 | 7.55 ± 0.16 | 2.83 | F 67%, Pb 16% |
| 91.11 | A | 93.04 | 89.43 | 4.50 ± 0.19 | 1.65 | F 68% |
| 92.85 | A | 94.77 | 91.12 | 4.55 ± 0.13 | 1.64 | F 66%, Pb 16% |
| 96.05 | A | 99.09 | 93.30 | 7.23 ± 0.21 | 2.51 | F 74% |
| 96.82 | A | 98.57 | 95.19 | 4.22 ± 0.06 | 1.45 | F 54%, Pb 21% |
| 98.31 | A | 100.70 | 96.08 | 5.76 ± 0.08 | 1.96 | F 49%, Pb 32% |
| 100.71 | A | 103.13 | 98.50 | 5.78 ± 0.13 | 1.92 | F 69%, Pb 20% |
| 103.38 | A | 105.13 | 101.86 | 4.08 ± 0.19 | 1.32 | F 70% |
| 108.34 | A | 110.47 | 106.45 | 5.03 ± 0.19 | 1.55 | F 59%, Pb 15% |
| 110.40 | A | 112.17 | 108.72 | 4.30 ± 0.02 | 1.30 | F 70%, Pb 21% |
| 111.06 | A | 113.20 | 109.15 | 5.06 ± 0.17 | 1.52 | F 57% |
| 112.78 | A | 115.29 | 110.41 | 6.08 ± 0.04 | 1.80 | F 69% |
| 116.61 | A | 118.66 | 114.76 | 4.86 ± 0.13 | 1.39 | F 69% |
| 121.19 | A | 123.76 | 118.84 | 6.14 ± 0.13 | 1.69 | F 73% |
| 122.98 | A | 124.62 | 121.42 | 3.98 ± 0.01 | 1.08 | F 70%, Na 17% |
| 123.28 | A | 126.17 | 120.56 | 7.00 ± 0.06 | 1.90 | F 77% |
| 127.40 | A | 128.82 | 126.12 | 3.36 ± 0.10 | 0.88 | F 71% |
| 133.70 | A | 136.20 | 131.33 | 6.08 ± 0.03 | 1.52 | F 75% |
| 134.98 | A | 137.87 | 132.22 | 7.06 ± 0.02 | 1.75 | F 79% |
| 138.64 | A | 140.57 | 136.83 | 4.67 ± 0.05 | 1.12 | F 81% |
| 141.64 | A | 144.31 | 139.08 | 6.53 ± 0.01 | 1.54 | F 77%, Na 17% |
| 146.46 | A | 149.59 | 143.47 | 7.64 ± 0.03 | 1.74 | F 79% |
| 150.80 | A | 152.04 | 149.63 | 3.01 ± 0.01 | 0.67 | F 71%, Na 23% |
| 152.54 | A | 154.91 | 150.27 | 5.78 ± 0.01 | 1.27 | F 55%, Na 27% |
| 155.89 | A | 157.15 | 154.73 | 3.03 ± 0.05 | 0.65 | F 50%, Na 43% |
| 159.09 | A | 160.40 | 157.83 | 3.20 ± 0.01 | 0.67 | Na 56%, F 40% |
| 162.87 | A | 165.28 | 160.62 | 5.82 ± 0.05 | 1.19 | F 55%, Na 40% |
| 168.46 | A | 172.04 | 164.94 | 8.85 ± 0.13 | 1.75 | Na 54%, F 41% |
| 176.08 | A | 178.69 | 173.57 | 6.40 ± 0.03 | 1.21 | Na 51%, F 43% |
| 180.73 | A | 182.19 | 179.51 | 3.34 ± 0.21 | 0.62 | F 88% |
| 182.76 | A | 183.82 | 181.92 | 2.37 ± 0.23 | 0.43 | F 88% |
| 190.59 | A | 191.98 | 189.31 | 3.33 ± 0.06 | 0.58 | F 66%, Na 24% |
| 194.43 | A | 196.05 | 192.93 | 3.89 ± 0.05 | 0.67 | F 52%, Na 39% |
| 199.21 | A | 201.00 | 197.62 | 4.22 ± 0.16 | 0.71 | F 76%, Na 22% |
| 201.11 | A | 203.73 | 198.73 | 6.24 ± 0.15 | 1.04 | F 75%, Na 22% |
| 201.77 | A | 204.90 | 198.75 | 7.67 ± 0.05 | 1.27 | Na 52%, F 45% |
| 209.13 | A | 210.85 | 207.54 | 4.14 ± 0.06 | 0.66 | F 89% |
| 211.93 | A | 214.69 | 209.26 | 6.78 ± 0.06 | 1.07 | Na 48%, F 48% |
| 214.71 | A | 217.68 | 211.83 | 7.31 ± 0.06 | 1.14 | F 65%, Na 32% |
| 218.76 | A | 220.92 | 216.84 | 5.09 ± 0.18 | 0.78 | F 78%, Na 17% |
| 222.15 | A | 224.47 | 220.00 | 5.58 ± 0.07 | 0.84 | F 65%, Na 32% |
| 223.58 | A | 225.36 | 221.90 | 4.31 ± 0.02 | 0.64 | F 75%, Na 24% |
| 228.15 | A | 230.51 | 225.91 | 5.74 ± 0.01 | 0.84 | F 80%, Na 18% |
| 229.80 | A | 231.39 | 228.38 | 3.75 ± 0.13 | 0.54 | F 91% |
| 233.39 | A | 235.20 | 231.72 | 4.34 ± 0.08 | 0.62 | F 93% |
| 233.76 | A | 236.40 | 231.30 | 6.36 ± 0.07 | 0.91 | F 82% |
| 236.26 | A | 239.26 | 233.41 | 7.30 ± 0.03 | 1.03 | F 76%, Na 22% |
| 236.63 | A | 239.32 | 234.11 | 6.51 ± 0.06 | 0.92 | F 90% |
| 240.90 | A | 242.30 | 239.60 | 3.37 ± 0.04 | 0.47 | F 85% |
| 243.22 | A | 245.59 | 240.96 | 5.78 ± 0.01 | 0.79 | F 84% |
| 247.51 | A | 249.49 | 245.61 | 4.85 ± 0.03 | 0.65 | F 87% |
| 249.96 | A | 252.07 | 247.95 | 5.15 ± 0.02 | 0.69 | F 90% |
| 254.00 | A | 254.92 | 253.15 | 2.20 ± 0.04 | 0.29 | F 88% |
| 256.01 | A | 258.03 | 254.08 | 4.92 ± 0.01 | 0.64 | F 80% |
| 256.43 | A | 258.34 | 254.60 | 4.67 ± 0.01 | 0.61 | F 92% |
| 259.86 | A | 262.49 | 257.35 | 6.41 ± 0.01 | 0.82 | F 81%, Na 15% |
| 266.44 | A | 268.15 | 264.85 | 4.12 ± 0.07 | 0.52 | F 86% |
| 269.50 | A | 271.72 | 267.40 | 5.39 ± 0.01 | 0.67 | F 85% |
| 272.82 | A | 274.93 | 270.77 | 5.19 ± 0.06 | 0.63 | F 87% |
| 274.46 | A | 276.06 | 272.93 | 3.91 ± 0.02 | 0.48 | F 96% |
| 280.49 | A | 283.19 | 277.84 | 6.68 ± 0.11 | 0.80 | F 86% |
| 285.05 | A | 286.64 | 283.52 | 3.90 ± 0.05 | 0.46 | F 93% |
| 287.17 | A | 288.99 | 285.40 | 4.47 ± 0.05 | 0.52 | F 85% |
| 289.59 | A | 293.09 | 286.18 | 8.63 ± 0.10 | 0.99 | F 88% |
| 291.62 | A | 293.27 | 290.03 | 4.04 ± 0.04 | 0.46 | F 92% |
| 299.22 | A | 301.50 | 297.07 | 5.53 ± 0.05 | 0.62 | F 94% |
| 303.07 | A | 306.26 | 299.99 | 7.83 ± 0.07 | 0.86 | F 85% |
| 308.80 | A | 311.78 | 305.86 | 7.39 ± 0.13 | 0.80 | F 81% |
| 310.85 | A | 312.52 | 309.21 | 4.14 ± 0.06 | 0.44 | F 89% |
| 316.80 | A | 318.42 | 315.20 | 4.01 ± 0.06 | 0.42 | F 86% |
| 326.61 | A | 329.69 | 323.61 | 7.59 ± 0.08 | 0.78 | F 75% |
| 327.13 | A | 330.20 | 324.12 | 7.59 ± 0.11 | 0.77 | F 78% |
| 336.45 | A | 338.52 | 334.46 | 5.08 ± 0.02 | 0.50 | F 79% |
| 344.47 | A | 346.27 | 342.67 | 4.50 ± 0.11 | 0.44 | F 77%, Mn 17% |
| 352.70 | A | 353.95 | 351.52 | 3.03 ± 0.03 | 0.29 | F 85% |
| 375.95 | A | 377.48 | 374.46 | 3.77 ± 0.05 | 0.33 | F 87% |
| 388.09 | A | 389.53 | 386.70 | 3.53 ± 0.02 | 0.30 | F 95% |
| 388.51 | A | 390.34 | 386.73 | 4.50 ± 0.05 | 0.39 | F 93% |
| 389.51 | A | 390.30 | 388.74 | 1.95 ± 0.01 | 0.17 | F 97% |
| 395.11 | A | 396.80 | 393.44 | 4.19 ± 0.07 | 0.35 | F 99% |
| 399.42 | A | 400.54 | 398.34 | 2.75 ± 0.03 | 0.23 | F 93% |
| 412.76 | A | 414.07 | 411.48 | 3.23 ± 0.05 | 0.26 | F 89%; stretches Se–F |
| 425.29 | A | 425.51 | 425.12 | 0.49 ± 0.04 | 0.04 | F 96%; bends CF₄ groups |
| 433.03 | A | 435.19 | 430.88 | 5.39 ± 0.13 | 0.42 | F 82%; stretches Se–F |
| 437.34 | A | 439.04 | 435.73 | 4.14 ± 0.02 | 0.32 | F 98%; bends CF₄ groups |
| 460.07 | A | 461.90 | 458.27 | 4.53 ± 0.07 | 0.33 | F 84%; stretches Se–F |
| 466.48 | A | 467.46 | 465.53 | 2.40 ± 0.03 | 0.17 | F 78%, Si 19% |
| 473.82 | A | 475.59 | 472.08 | 4.38 ± 0.07 | 0.31 | F 80%, Si 17% |
| 490.09 | A | 494.56 | 485.61 | 11.18 ± 0.30 | 0.76 | F 97% |
| 501.14 | A | 503.48 | 498.70 | 5.96 ± 0.28 | 0.40 | F 92% |
| 503.46 | A | 505.76 | 501.09 | 5.84 ± 0.23 | 0.39 | F 84% |
| 507.64 | A | 510.04 | 505.12 | 6.14 ± 0.31 | 0.40 | F 98% |
| 513.26 | A | 515.65 | 510.72 | 6.16 ± 0.33 | 0.40 | F 96% |
| 534.62 | A | 533.23 | 536.01 | -3.47 ± 0.08 | -0.22 | F 86%; stretches Se–F |
| 547.08 | A | 549.18 | 544.63 | 5.69 ± 0.58 | 0.35 | F 88% |
| 554.45 | A | 556.60 | 552.23 | 5.46 ± 0.21 | 0.33 | F 81%, Pt 18% |
| 568.46 | A | 567.61 | 569.07 | -1.82 ± 0.26 | -0.11 | F 91% |
| 569.56 | A | 571.78 | 566.98 | 5.99 ± 0.59 | 0.35 | F 93% |
| 573.05 | A | 576.38 | 569.59 | 8.47 ± 0.37 | 0.49 | F 86% |
| 577.94 | A | 578.93 | 576.79 | 2.67 ± 0.27 | 0.15 | F 91% |
| 578.19 | A | 579.72 | 576.40 | 4.14 ± 0.43 | 0.24 | F 88% |
| 583.65 | A | 586.68 | 580.39 | 7.85 ± 0.48 | 0.45 | F 91% |
| 587.89 | A | 590.59 | 585.03 | 6.94 ± 0.36 | 0.39 | F 93% |
| 591.71 | A | 594.49 | 588.65 | 7.30 ± 0.53 | 0.41 | F 90% |
| 596.19 | A | 598.48 | 593.67 | 6.00 ± 0.44 | 0.34 | F 91% |
| 606.12 | A | 608.69 | 603.36 | 6.65 ± 0.41 | 0.37 | F 79%, Mn 18% |
| 606.18 | A | 608.74 | 603.39 | 6.67 ± 0.46 | 0.37 | F 86% |
| 611.01 | A | 610.70 | 611.31 | -0.77 ± 0.01 | -0.04 | F 93%; bends CF₄ groups |
| 612.34 | A | 614.81 | 609.65 | 6.43 ± 0.45 | 0.35 | F 88% |
| 618.96 | A | 618.96 | 618.95 | 0.02 ± 0.01 | 0.00 | F 92%; bends CF₄ groups |
| 624.98 | A | 626.21 | 623.78 | 3.03 ± 0.04 | 0.16 | F 93%; bends CF₄ groups |
| 635.28 | A | 638.43 | 631.77 | 8.32 ± 0.66 | 0.44 | F 59%, Mn 39% |
| 651.40 | A | 652.33 | 650.36 | 2.46 ± 0.20 | 0.13 | F 73%, Mn 15%; stretches Se–F |
| 668.08 | A | 670.26 | 665.79 | 5.57 ± 0.26 | 0.28 | F 73%, Mn 19% |
| 672.80 | A | 675.40 | 670.18 | 6.51 ± 0.18 | 0.32 | F 95%; stretches Si–F |
| 706.74 | A | 711.49 | 701.98 | 11.87 ± 0.30 | 0.56 | Si 57%, F 42%; stretches Si–F |
| 724.16 | A | 729.15 | 719.18 | 12.45 ± 0.30 | 0.57 | Si 57%, F 41%; stretches Si–F |
| 797.82 | A | 797.77 | 797.82 | -0.07 ± 0.05 | 0.00 | Si 56%, F 44%; stretches Si–F |
| 899.04 | A | 899.51 | 898.50 | 1.26 ± 0.13 | 0.05 | F 100%; stretches C–F symmetrically |
| 1186.40 | A | 1184.57 | 1188.16 | -4.49 ± 0.04 | -0.13 | C 79%, F 21%; stretches C–F out of phase |
| 1224.01 | A | 1223.56 | 1224.34 | -0.98 ± 0.14 | -0.03 | C 79%, F 21%; stretches C–F out of phase |
| 1235.45 | A | 1237.22 | 1233.48 | 4.66 ± 0.37 | 0.13 | C 79%, F 21%; stretches C–F out of phase |

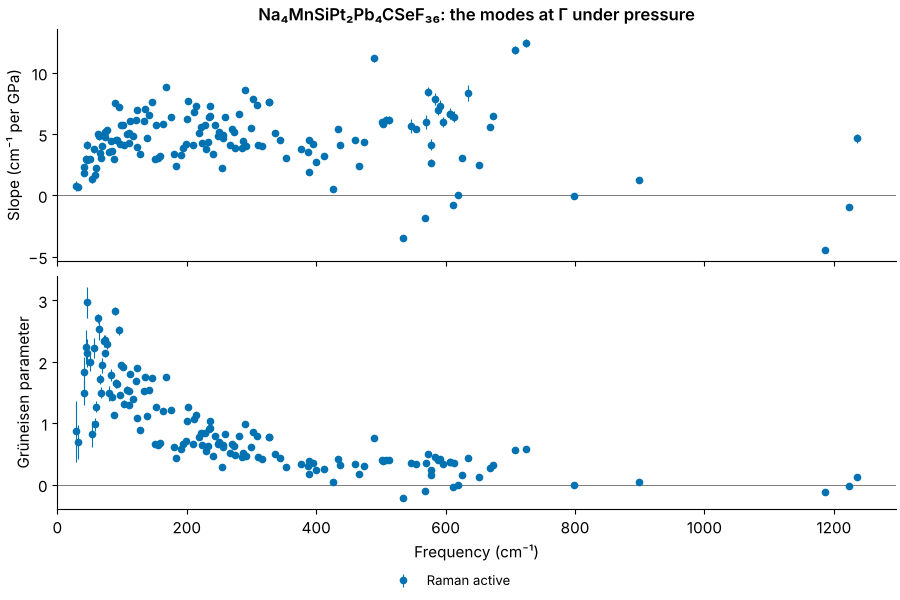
The slope with pressure (top) and the Grüneisen parameter (bottom) of each mode at Γ of ordering F3-1 (P1). An error bar is half the difference between the slopes from squeezing and from stretching.

The error bars are numerical, and rounded up. They leave out the functional's own error, which is usually the larger, and all effects of temperature.


```
Our DFT code, r²SCAN+rVV10+U with spin, the forces in the squeezed cell: 50 atoms (P1 at rest), 4×3×3 k-points, 500 eV, 13 s (median of 301 runs) on one NVIDIA GB200 GPU
Our DFT code, r²SCAN+rVV10+U with spin, the forces in the stretched cell: 50 atoms (P1 at rest), 4×3×3 k-points, 500 eV, 14 s (median of 301 runs) on one NVIDIA GB200 GPU
```

## The linear electro-optic effect: polymorph F3 of Na4MnSiPt2Pb4CSeF36

### Ordering F3-1 (P1)

It stands for 84% of the polymorph at 300 K. Its modes are its own, so what follows isn't averaged with other orderings.

The modes are from r²SCAN+rVV10 with a Hubbard U of 5.5 eV on Mn and 3.33 eV on Pt, and the response to a field from HSE06, in our DFT code. The log of the vibrations tells of the spins and the U.

A field changes the inverse of ε∞ by r times the field, which is the linear electro-optic effect. In a field too fast for the crystal to change its shape, r has two parts. The electrons' is −4d/n⁴ along a principal axis, from the second-harmonic tensor d that was calculated for the second harmonics, in HSE06. In pm/V, with the light's pairs xx, yy, zz, yz, xz and xy as rows and the field along x, y and z as columns, it is:

```
 0.656  -0.180  -0.272
-0.097  -0.688  -0.090
 0.190  -0.205   0.193
 0.024  -0.089  -0.214
-0.259   0.020   0.204
-0.191  -0.091   0.027
```

The ions' part comes from modes that both carry a dipole p and have a Raman tensor R. A field E moves the mode by p·E/ω², which changes ε∞ by 4πR/V times that. The dipoles and tensors are those calculated for the infrared and Raman spectra. The tensors are from frozen modes in HSE06, in version 0.2.0. Each mode gives the following to r₂₃, the largest entry of the whole, and to its own largest entry, in pm/V:

| cm⁻¹ | Symmetry | Size of p (e/√amu) | Size of R (Å²/√amu) | To r₂₃ | Its largest |
| --- | --- | --- | --- | --- | --- |
| 28.8 | A | 0.0621 | 0.077 | -0.0222 | 0.2012 |
| 32.7 | A | 0.0911 | 0.110 | 0.0178 | 0.3390 |
| 40.5 | A | 0.1316 | 0.117 | -0.1519 | 0.5006 |
| 41.7 | A | 0.1732 | 0.120 | -0.0332 | 0.3919 |
| 43.7 | A | 0.1325 | 0.307 | 0.3325 | 1.2971 |
| 45.3 | A | 0.0782 | 0.086 | -0.0433 | 0.1157 |
| 46.1 | A | 0.1300 | 0.159 | 0.0869 | 0.4368 |
| 49.7 | A | 0.1129 | 0.171 | -0.0060 | 0.3783 |
| 53.8 | A | 0.1089 | 0.164 | 0.1954 | 0.2967 |
| 56.3 | A | 0.1337 | 0.200 | -0.0376 | 0.3045 |
| 57.9 | A | 0.0953 | 0.153 | 0.1139 | 0.2110 |
| 59.7 | A | 0.0582 | 0.106 | 0.0173 | 0.0838 |
| 62.3 | A | 0.1409 | 0.151 | 0.0746 | 0.3165 |
| 63.6 | A | 0.1352 | 0.231 | 0.0418 | 0.2462 |
| 66.1 | A | 0.1535 | 0.102 | 0.0941 | 0.1509 |
| 68.2 | A | 0.1284 | 0.187 | 0.0743 | 0.2447 |
| 69.6 | A | 0.1105 | 0.085 | -0.0365 | 0.0685 |
| 71.6 | A | 0.1106 | 0.098 | 0.0280 | 0.0922 |
| 73.7 | A | 0.3546 | 0.184 | 0.6570 | 0.6570 |
| 74.2 | A | 0.0913 | 0.107 | -0.0430 | 0.0955 |
| 77.4 | A | 0.1085 | 0.199 | -0.0117 | 0.1615 |
| 79.4 | A | 0.1018 | 0.169 | 0.0652 | 0.1060 |
| 82.9 | A | 0.0833 | 0.157 | -0.0315 | 0.0726 |
| 84.9 | A | 0.1918 | 0.183 | -0.0410 | 0.1901 |
| 87.4 | A | 0.1058 | 0.151 | 0.0171 | 0.1009 |
| 89.1 | A | 0.1132 | 0.251 | 0.1296 | 0.1570 |
| 91.1 | A | 0.1339 | 0.216 | -0.0531 | 0.1390 |
| 92.9 | A | 0.2167 | 0.201 | -0.0020 | 0.3496 |
| 96.0 | A | 0.1009 | 0.142 | 0.0025 | 0.0560 |
| 96.8 | A | 0.2080 | 0.314 | 0.2189 | 0.2932 |
| 98.3 | A | 0.1335 | 0.153 | -0.0378 | 0.0840 |
| 100.7 | A | 0.1166 | 0.122 | 0.0287 | 0.0369 |
| 103.4 | A | 0.2361 | 0.161 | 0.1172 | 0.1440 |
| 108.3 | A | 0.2074 | 0.300 | 0.1637 | 0.1637 |
| 110.4 | A | 0.0457 | 0.120 | -0.0025 | 0.0233 |
| 111.1 | A | 0.1296 | 0.285 | 0.0469 | 0.1155 |
| 112.8 | A | 0.3160 | 0.187 | -0.1920 | 0.1920 |
| 116.6 | A | 0.2175 | 0.341 | -0.0512 | 0.2494 |
| 121.2 | A | 0.3384 | 0.225 | 0.0019 | 0.1945 |
| 123.0 | A | 0.1712 | 0.198 | -0.0318 | 0.0808 |
| 123.3 | A | 0.1663 | 0.183 | 0.0059 | 0.1437 |
| 127.4 | A | 0.2653 | 0.207 | 0.0887 | 0.1368 |
| 133.7 | A | 0.1962 | 0.346 | -0.0005 | 0.1495 |
| 135.0 | A | 0.1170 | 0.235 | -0.0079 | 0.0599 |
| 138.6 | A | 0.2405 | 0.417 | -0.1687 | 0.3356 |
| 141.6 | A | 0.1938 | 0.395 | 0.0107 | 0.1520 |
| 146.5 | A | 0.3487 | 0.321 | 0.1254 | 0.1625 |
| 150.8 | A | 0.1731 | 0.224 | 0.0302 | 0.0811 |
| 152.5 | A | 0.1197 | 0.302 | 0.0192 | 0.0715 |
| 155.9 | A | 0.1764 | 0.326 | -0.0658 | 0.1215 |
| 159.1 | A | 0.2078 | 0.374 | 0.0427 | 0.1494 |
| 162.9 | A | 0.0414 | 0.130 | -0.0082 | 0.0082 |
| 168.5 | A | 0.1867 | 0.266 | -0.0019 | 0.0720 |
| 176.1 | A | 0.2836 | 0.192 | 0.0340 | 0.0746 |
| 180.7 | A | 0.0810 | 0.230 | 0.0012 | 0.0239 |
| 182.8 | A | 0.1477 | 0.537 | -0.0100 | 0.0988 |
| 190.6 | A | 0.1632 | 0.345 | 0.0000 | 0.0659 |
| 194.4 | A | 0.2102 | 0.392 | -0.0633 | 0.0913 |
| 199.2 | A | 0.2257 | 0.498 | 0.0985 | 0.0985 |
| 201.1 | A | 0.3720 | 0.405 | -0.0745 | 0.1141 |
| 201.8 | A | 0.3204 | 0.383 | -0.0114 | 0.0978 |
| 209.1 | A | 0.0277 | 0.751 | 0.0052 | 0.0169 |
| 211.9 | A | 0.1336 | 0.257 | -0.0027 | 0.0253 |
| 214.7 | A | 0.3412 | 0.428 | 0.0044 | 0.1200 |
| 218.8 | A | 0.6002 | 0.746 | -0.0021 | 0.3043 |
| 222.2 | A | 0.2067 | 0.622 | 0.0672 | 0.0955 |
| 223.6 | A | 0.2262 | 0.415 | -0.0494 | 0.1181 |
| 228.1 | A | 0.3057 | 0.396 | -0.0010 | 0.0747 |
| 229.8 | A | 0.2154 | 0.670 | -0.0243 | 0.0883 |
| 233.4 | A | 0.1335 | 0.611 | 0.0131 | 0.0649 |
| 233.8 | A | 0.0832 | 0.394 | 0.0004 | 0.0213 |
| 236.3 | A | 0.2675 | 0.337 | -0.0168 | 0.0802 |
| 236.6 | A | 0.1852 | 0.806 | 0.0750 | 0.0897 |
| 240.9 | A | 0.1016 | 0.285 | 0.0176 | 0.0176 |
| 243.2 | A | 0.1152 | 0.590 | -0.0056 | 0.0346 |
| 247.5 | A | 0.2079 | 0.401 | 0.0061 | 0.0374 |
| 250.0 | A | 0.0904 | 0.532 | -0.0061 | 0.0417 |
| 254.0 | A | 0.0695 | 0.565 | -0.0012 | 0.0260 |
| 256.0 | A | 0.2594 | 0.498 | -0.0239 | 0.0805 |
| 256.4 | A | 0.2559 | 0.623 | -0.0164 | 0.0927 |
| 259.9 | A | 0.1686 | 0.319 | -0.0094 | 0.0248 |
| 266.4 | A | 0.1168 | 0.276 | -0.0010 | 0.0128 |
| 269.5 | A | 0.1078 | 0.588 | -0.0029 | 0.0387 |
| 272.8 | A | 0.4138 | 0.516 | -0.0438 | 0.1451 |
| 274.5 | A | 0.1921 | 0.338 | -0.0079 | 0.0437 |
| 280.5 | A | 0.1775 | 0.409 | -0.0130 | 0.0238 |
| 285.1 | A | 0.1112 | 0.647 | 0.0005 | 0.0259 |
| 287.2 | A | 0.3239 | 0.468 | -0.0048 | 0.0637 |
| 289.6 | A | 0.1351 | 0.699 | 0.0679 | 0.0679 |
| 291.6 | A | 0.2621 | 0.749 | -0.0118 | 0.0961 |
| 299.2 | A | 0.0993 | 0.825 | -0.0053 | 0.0410 |
| 303.1 | A | 0.3327 | 0.820 | 0.0345 | 0.1531 |
| 308.8 | A | 0.2867 | 0.917 | 0.0669 | 0.0961 |
| 310.8 | A | 0.3227 | 0.737 | -0.0101 | 0.0981 |
| 316.8 | A | 0.2818 | 0.345 | 0.0105 | 0.0576 |
| 326.6 | A | 0.1390 | 0.429 | -0.0023 | 0.0202 |
| 327.1 | A | 0.2784 | 0.561 | 0.0361 | 0.0570 |
| 336.4 | A | 0.3339 | 0.704 | 0.0176 | 0.0787 |
| 344.5 | A | 0.2587 | 0.570 | -0.0002 | 0.0488 |
| 352.7 | A | 0.1722 | 0.865 | -0.0116 | 0.0418 |
| 376.0 | A | 0.5675 | 0.424 | -0.0090 | 0.1249 |
| 388.1 | A | 0.1313 | 0.388 | -0.0002 | 0.0131 |
| 388.5 | A | 0.2236 | 0.508 | 0.0284 | 0.0319 |
| 389.5 | A | 0.0719 | 0.306 | 0.0001 | 0.0060 |
| 395.1 | A | 0.3542 | 0.416 | 0.0000 | 0.0345 |
| 399.4 | A | 0.3334 | 0.441 | -0.0298 | 0.0301 |
| 412.8 | A | 0.3090 | 0.840 | 0.0084 | 0.0607 |
| 425.3 | A | 0.2987 | 0.486 | 0.0022 | 0.0291 |
| 433.0 | A | 0.6328 | 0.430 | 0.0746 | 0.0746 |
| 437.3 | A | 0.1968 | 0.387 | 0.0083 | 0.0213 |
| 460.1 | A | 0.4604 | 1.444 | -0.0414 | 0.1281 |
| 466.5 | A | 0.4687 | 0.381 | 0.0039 | 0.0358 |
| 473.8 | A | 0.1670 | 0.242 | 0.0003 | 0.0086 |
| 490.1 | A | 0.1386 | 0.461 | 0.0006 | 0.0083 |
| 501.1 | A | 0.2392 | 0.667 | -0.0141 | 0.0350 |
| 503.5 | A | 0.2504 | 0.587 | -0.0044 | 0.0235 |
| 507.6 | A | 0.1836 | 1.221 | 0.0184 | 0.0600 |
| 513.3 | A | 0.1281 | 1.356 | 0.0209 | 0.0410 |
| 534.6 | A | 0.5685 | 1.267 | 0.0024 | 0.0762 |
| 547.1 | A | 0.5437 | 1.721 | -0.0057 | 0.2120 |
| 554.4 | A | 1.0289 | 0.374 | -0.0329 | 0.0559 |
| 568.5 | A | 0.3275 | 1.965 | -0.0329 | 0.0610 |
| 569.6 | A | 0.3889 | 2.674 | -0.0272 | 0.1540 |
| 573.1 | A | 0.4503 | 2.045 | -0.0051 | 0.1792 |
| 577.9 | A | 0.3634 | 1.504 | -0.0914 | 0.0914 |
| 578.2 | A | 0.5286 | 2.030 | 0.0397 | 0.1609 |
| 583.7 | A | 0.3388 | 2.883 | -0.0031 | 0.1457 |
| 587.9 | A | 0.3782 | 2.723 | 0.0021 | 0.1269 |
| 591.7 | A | 0.5191 | 1.885 | 0.0200 | 0.1257 |
| 596.2 | A | 0.4187 | 2.193 | 0.0603 | 0.0854 |
| 606.1 | A | 0.5901 | 1.345 | -0.0039 | 0.0894 |
| 606.2 | A | 0.2736 | 4.062 | 0.0650 | 0.1515 |
| 611.0 | A | 0.0774 | 0.358 | 0.0022 | 0.0023 |
| 612.3 | A | 0.2504 | 2.556 | -0.0076 | 0.0866 |
| 619.0 | A | 0.0765 | 0.505 | 0.0023 | 0.0045 |
| 625.0 | A | 0.1087 | 0.379 | -0.0035 | 0.0035 |
| 635.3 | A | 0.6819 | 1.054 | -0.0508 | 0.1052 |
| 651.4 | A | 0.7077 | 2.264 | -0.0778 | 0.2224 |
| 668.1 | A | 0.4881 | 0.336 | -0.0001 | 0.0147 |
| 672.8 | A | 0.2006 | 1.289 | 0.0216 | 0.0216 |
| 706.7 | A | 0.7275 | 0.627 | -0.0069 | 0.0318 |
| 724.2 | A | 0.8221 | 0.541 | 0.0068 | 0.0207 |
| 797.8 | A | 0.7087 | 0.300 | -0.0016 | 0.0101 |
| 899.0 | A | 0.0447 | 1.189 | -0.0018 | 0.0028 |
| 1186.4 | A | 0.7850 | 0.504 | 0.0075 | 0.0119 |
| 1224.0 | A | 0.8595 | 0.533 | -0.0021 | 0.0140 |
| 1235.4 | A | 0.8067 | 0.496 | 0.0022 | 0.0086 |

Together with the electrons' part, the tensor at zero strain is:

```
 0.662  -0.078   0.300
-0.245   0.793   1.745
-1.573  -0.291  -1.077
-0.373   0.100   0.086
 0.067   0.486  -1.013
-0.298   1.260  -0.082
```

So r₂₃ is -0.090 from the electrons plus 1.835 from the ions, or 1.745 pm/V. The estimate for d gives an error of 0.001, an error of 0.365 Å² in each atom's Raman slopes 0.615, the tests of the frequencies 0.006 and the error of ε∞ 0.011, which is 0.615 in quadrature. A slow field also strains the crystal, which adds a part that isn't included. The light's frequency is taken as zero.

The entries depend on the axes, which are the Cartesian ones of the relaxed cell. Over all directions the largest coefficient is 2.17, with the light polarised along (0.39, 0.92, 0.01) and the field along (-0.15, 0.73, 0.67).

#### A check with other Raman tensors

The tensors above were kept so that r agrees with the Raman spectrum. Averaged over the symmetry, they are these slopes of the cell's polarisability in Å², for a shift of one atom of each site along each axis, as xx, yy, zz, yz, xz and xy:

```
C1 x -0.369 -0.322 0.256 0.101 0.467 0.271
C1 y 0.801 -0.711 0.618 0.093 -0.341 -0.083
C1 z 0.457 -0.570 -0.694 0.407 0.587 -0.461
F1 x 3.489 0.394 1.818 0.244 -1.892 -1.328
F1 y -2.359 -2.156 -2.887 -2.330 0.614 0.721
F1 z -2.543 -1.762 -6.427 -2.691 1.884 0.631
F2 x -0.405 -0.407 -0.307 0.208 -0.504 -0.369
F2 y -0.790 -1.278 -0.381 -0.689 0.361 0.489
F2 z -0.884 -0.741 -1.078 -0.404 0.094 0.350
F3 x -3.279 -0.897 -3.324 -1.688 3.720 1.775
F3 y 2.000 1.963 2.372 1.747 -1.674 -0.949
F3 z 3.766 1.578 6.048 2.465 -3.529 -1.494
F4 x 0.041 0.446 -0.131 0.546 0.698 0.579
F4 y 0.580 1.076 0.134 0.554 0.557 1.022
F4 z 0.800 0.853 0.610 0.432 0.217 0.864
F5 x -2.026 -0.484 -0.567 -0.009 -0.723 0.014
F5 y -0.223 -0.387 -0.149 -0.451 -0.019 -0.479
F5 z -0.961 -0.517 -1.301 -0.039 -0.776 0.068
F6 x -3.660 -1.378 -3.090 0.409 1.033 -0.693
F6 y -0.159 -1.106 -1.134 0.649 0.165 -1.218
F6 z 0.205 0.341 2.993 -0.717 -1.576 0.228
F7 x 2.583 0.687 0.633 -0.085 -0.464 -0.392
F7 y -0.685 -1.177 -0.484 -0.247 0.136 0.630
F7 z -0.509 -0.226 -0.440 -0.299 0.662 0.143
F8 x 3.510 1.452 2.737 -0.119 -0.931 0.384
F8 y 0.521 1.671 1.199 -0.641 -0.552 1.301
F8 z -0.419 -0.622 -2.237 0.400 1.243 -0.146
F9 x -5.272 -1.392 -2.645 0.447 -1.206 1.495
F9 y 1.386 1.505 1.057 -0.527 0.366 -1.390
F9 z -1.356 -0.305 -3.048 0.673 -1.850 0.415
F10 x 3.658 1.996 1.060 -0.598 -0.645 1.869
F10 y 1.109 2.673 0.679 -0.647 -0.163 1.502
F10 z -0.524 -0.437 -0.421 0.790 0.796 -0.408
F11 x 3.927 1.574 1.492 -0.577 1.256 -0.958
F11 y -0.512 -1.693 -0.220 0.763 -0.396 1.495
F11 z 0.452 0.646 1.209 -0.611 1.381 -0.234
F12 x 0.907 1.105 0.869 0.414 -0.530 -0.349
F12 y -0.675 -2.963 -1.702 -1.168 0.214 0.431
F12 z -0.637 -1.953 -3.035 -0.880 0.249 0.053
F13 x 1.384 1.151 0.753 -0.379 0.928 -0.958
F13 y -0.677 -2.790 -0.580 1.319 -0.165 0.490
F13 z 0.880 1.918 2.027 -1.118 0.609 -0.334
F14 x 1.655 -1.541 -0.202 -0.741 -1.016 0.488
F14 y 0.050 -0.326 2.691 0.848 -0.869 -0.477
F14 z -0.792 0.498 2.188 0.963 0.131 -0.666
F15 x -1.454 -0.488 -0.047 -0.293 0.053 0.949
F15 y 1.259 0.471 0.000 -0.068 0.282 -1.250
F15 z 0.672 -0.061 -0.191 -0.101 -0.152 -0.170
F16 x -1.237 -0.337 -0.233 0.057 -0.667 -0.460
F16 y 0.603 0.112 -0.438 0.067 -0.088 -0.490
F16 z -0.174 -0.672 -0.937 0.359 -0.449 -0.693
F17 x -1.202 -0.798 -1.314 0.107 -0.151 0.376
F17 y 0.157 0.366 0.374 -0.200 0.080 -0.195
F17 z -0.548 -0.331 0.171 -0.019 -0.366 0.164
F18 x 10.980 1.509 1.566 0.463 1.252 1.477
F18 y 1.596 1.895 0.483 0.672 0.254 1.721
F18 z 1.685 0.471 0.924 0.712 1.218 0.469
F19 x -10.359 -0.615 -1.569 0.068 0.087 -1.932
F19 y -2.420 -1.432 -1.293 -0.876 -0.160 -1.131
F19 z 0.580 -0.628 -1.369 -1.090 -0.768 -0.030
F20 x 1.104 1.151 0.940 0.371 -0.210 -0.112
F20 y -0.163 -0.480 -0.439 -0.587 0.225 0.595
F20 z -0.099 -0.262 -0.580 -0.231 0.509 0.032
F21 x 0.813 0.809 0.210 -0.257 0.184 -1.227
F21 y -1.357 -5.958 -3.541 -0.333 0.142 -0.002
F21 z 0.251 -0.765 -0.596 -1.991 0.114 -0.369
F22 x 0.185 0.025 -0.071 -0.065 0.309 -0.199
F22 y -0.668 -1.164 -0.610 0.274 0.014 0.348
F22 z 0.372 0.513 0.938 -0.098 -0.251 -0.182
F23 x -0.374 -0.875 -0.388 0.388 -0.772 0.966
F23 y 1.096 5.832 1.886 -2.393 0.107 -0.904
F23 z -0.970 -2.065 -2.740 1.888 -0.286 0.478
F24 x -0.965 -0.567 -0.337 0.011 -1.096 -0.056
F24 y 0.061 -1.369 0.693 -1.505 -0.035 -0.250
F24 z -1.595 -1.509 -12.699 1.048 1.072 -0.713
F25 x -0.886 -0.412 -2.680 0.605 1.261 -0.135
F25 y 0.123 -0.154 -3.536 2.296 0.374 -0.528
F25 z 0.826 1.613 11.347 -2.439 -1.345 0.661
F26 x 0.870 0.298 0.542 -0.333 1.121 -1.192
F26 y -1.413 -4.058 -1.951 1.971 -0.292 0.558
F26 z 1.170 1.705 3.429 -1.746 0.175 -0.275
F27 x 0.085 -0.038 -0.060 0.031 -0.391 0.371
F27 y 0.457 0.960 0.512 -0.566 0.015 0.215
F27 z -0.589 -0.772 -1.383 0.472 0.048 0.073
F28 x 0.778 2.267 0.373 0.662 0.376 1.921
F28 y 1.157 7.821 1.344 1.127 0.507 1.411
F28 z 0.311 1.985 0.551 1.620 0.438 0.753
F29 x -0.451 -0.139 -0.402 -0.217 -0.326 1.636
F29 y 2.263 3.836 2.918 -0.150 -0.999 0.341
F29 z -0.215 -0.073 -0.542 0.988 -0.077 -0.344
F30 x -0.705 -0.308 -0.334 0.056 0.725 -0.277
F30 y -0.362 -0.975 -0.553 0.610 0.095 -0.344
F30 z 0.995 0.887 2.324 -0.586 -0.351 0.157
F31 x 0.972 0.438 1.081 0.344 1.942 0.114
F31 y 0.339 0.329 0.170 1.283 0.282 0.165
F31 z 1.780 1.366 9.632 -0.124 -0.752 0.284
F32 x 0.450 0.261 0.123 -0.011 0.168 0.579
F32 y 0.585 2.821 0.589 -0.268 0.161 0.118
F32 z 0.307 0.220 0.264 0.596 0.064 0.049
F33 x 0.573 0.499 0.574 -0.014 -1.852 0.147
F33 y -0.008 0.401 0.509 -1.109 0.247 0.115
F33 z -1.184 -1.258 -8.525 1.119 0.715 0.016
F34 x -2.760 -3.056 -1.013 0.318 0.152 -1.586
F34 y -0.920 -4.080 -0.620 0.804 0.442 -1.801
F34 z -0.006 0.864 0.208 -0.647 -0.985 0.267
F35 x -0.533 -0.661 -0.453 -0.262 -0.214 -1.691
F35 y -1.498 -6.808 -1.249 -0.448 -0.226 -0.900
F35 z -0.308 -0.077 -0.354 -1.264 -0.086 -0.305
F36 x -1.125 -0.964 -1.607 0.399 -0.938 0.580
F36 y 0.670 2.731 1.167 -1.135 0.172 0.084
F36 z -0.498 -1.209 -4.861 0.893 -0.697 -0.152
Na1 x -0.080 -0.248 0.475 -0.087 -0.093 -0.161
Na1 y 0.014 -0.149 -0.007 0.029 0.055 0.159
Na1 z 0.241 -0.317 0.049 0.050 0.117 0.082
Na2 x 0.077 0.289 -0.386 -0.117 -0.039 -0.131
Na2 y -0.099 -0.218 0.056 0.105 0.129 -0.023
Na2 z 0.452 0.046 -0.187 0.066 -0.066 -0.122
Na3 x 0.051 0.137 -0.501 0.086 0.031 0.066
Na3 y 0.048 0.250 0.020 0.031 -0.017 -0.048
Na3 z -0.355 -0.079 0.173 -0.109 0.264 -0.040
Na4 x 0.062 -0.310 -0.100 0.009 0.055 0.033
Na4 y -0.171 -0.171 0.277 0.048 -0.180 0.265
Na4 z -0.461 -0.084 0.128 -0.006 -0.157 0.145
Si1 x -0.268 -0.290 0.693 -0.517 0.010 -0.661
Si1 y 0.182 0.194 0.018 0.467 -0.460 -1.563
Si1 z -0.043 -0.100 0.304 -0.290 -0.551 -0.811
Mn1 x 0.010 -0.561 0.945 -0.526 0.099 0.498
Mn1 y -0.705 1.479 0.208 -0.094 0.496 0.104
Mn1 z -0.208 0.261 1.214 -0.291 -0.372 0.318
Se1 x -1.549 -0.118 0.426 0.364 0.992 0.276
Se1 y 0.404 5.966 1.240 1.768 0.060 -0.488
Se1 z 1.153 2.756 5.859 1.689 -0.178 1.123
Pt1 x -0.882 -0.593 -0.464 -0.079 -0.810 -0.232
Pt1 y 0.060 -0.380 0.406 0.152 0.215 0.300
Pt1 z -0.415 0.078 -0.201 -0.026 0.222 -0.036
Pt2 x 0.948 -0.636 2.151 -0.160 -0.499 -0.395
Pt2 y -0.199 0.253 0.059 -0.587 -0.228 0.353
Pt2 z 0.504 -0.298 -0.934 0.540 -0.052 -0.509
Pb1 x 0.393 1.600 1.529 0.790 0.015 0.288
Pb1 y -1.481 1.198 1.926 0.235 -0.260 -0.179
Pb1 z 0.375 -0.332 -1.512 1.172 0.393 -0.063
Pb2 x 1.251 0.554 1.400 0.354 0.287 -0.336
Pb2 y -0.582 2.352 -1.146 1.165 0.027 -0.481
Pb2 z -0.267 0.135 3.224 0.150 2.649 0.690
Pb3 x 0.262 -0.012 -0.713 -0.765 -0.156 -1.977
Pb3 y -1.221 -4.009 -1.533 -0.332 0.520 0.290
Pb3 z -0.438 -0.458 0.431 -0.994 0.928 -0.432
Pb4 x -1.175 -0.196 0.295 0.044 -1.094 0.654
Pb4 y 1.827 -2.160 0.850 -1.724 -0.188 -0.045
Pb4 z -1.237 -0.249 0.047 -0.680 -1.106 0.476
```

With them the tensor at zero strain, in pm/V, is:

```
 0.596  -0.060   0.337
-0.263   0.813   1.772
-1.571  -0.302  -1.085
-0.383   0.100   0.118
 0.044   0.501  -0.997
-0.282   1.294  -0.073
```

So they differ from the spectrum's by 2.3% in root mean square, have an estimated error of 6.2% of their largest entry, and give r₂₃ = 1.77, which is 1.5% from the first value.

The error bars are numerical, and rounded up. They leave out the functional's own error, which is usually the larger, and all effects of temperature.

For ordering F3-1 (P1), the program warns that its third-order run isn't converged in its k-points, as a finer mesh didn't fit in the GPU's memory, and that the Raman and second-harmonic tensors of that run may each be off by about 6%.

## Photoelasticity: polymorph F3 of Na4MnSiPt2Pb4CSeF36

### Ordering F3-1 (P1)

It stands for 84% of the polymorph at 300 K. Its modes are its own, so what follows isn't averaged with other orderings.

The modes are from r²SCAN+rVV10 with a Hubbard U of 5.5 eV on Mn and 3.33 eV on Pt, and the response to a field from HSE06, in our DFT code. The log of the vibrations tells of the spins and the U.

A strain changes the refractive indices. The photoelastic tensor p is the slope of the inverse of ε∞ against the strain.

The relaxed cell was strained in each of the six ways, in both senses, with the atoms held at their fractional places. The stress in GPa, positive in tension, and the forces in eV/Å are from r²SCAN+rVV10 with a Hubbard U of 5.5 eV on Mn and 3.33 eV on Pt on a mesh of 4×3×3 k-points. ε∞ is from HSE06 on a mesh of 2×2×2. Shears are engineering strains, and tensors are listed as xx, yy, zz, yz, xz and xy. Our DFT code returned:

```
strain xx +1%
stress 1.8655 0.5217 0.5079 0.0547 0.0620 0.0301
ε∞ 2.391763 2.413102 2.485804 -0.007171 -0.016630 0.036915
C1 0.07251 -0.09918 -0.10828
F1 -0.06422 0.02554 0.04098
F2 0.07115 0.03480 0.04242
F3 -0.00959 -0.01174 -0.01255
F4 -0.06309 -0.03980 -0.04888
F5 0.29043 0.01803 0.15038
F6 0.23174 0.03393 -0.03942
F7 -0.41776 0.14614 0.08156
F8 -0.22746 -0.03361 0.06057
F9 0.32262 -0.09866 0.08768
F10 -0.23759 -0.07545 0.03864
F11 -0.28893 0.07187 -0.07420
F12 -0.08759 0.04531 0.04125
F13 -0.07197 0.04494 -0.03354
F14 -0.00276 -0.01733 -0.00624
F15 0.05149 -0.01038 0.02406
F16 -0.00814 -0.01094 0.00958
F17 0.24316 -0.03090 -0.00115
F18 -0.26563 -0.13729 -0.06791
F19 0.21116 0.10638 0.06688
F20 -0.25616 0.02462 0.02130
F21 -0.03838 0.02644 -0.00950
F22 0.00032 0.04286 -0.03540
F23 0.00862 -0.00362 -0.00424
F24 0.02911 -0.00523 0.00972
F25 0.02552 -0.00809 -0.02194
F26 0.00239 0.00807 -0.00010
F27 -0.00213 -0.04135 0.04340
F28 -0.00825 -0.01918 -0.00512
F29 0.04753 -0.03027 -0.00456
F30 0.08480 0.01996 -0.09775
F31 -0.05664 -0.00479 -0.03690
F32 -0.02617 -0.07563 -0.02396
F33 -0.00747 0.00186 0.01872
F34 0.16241 0.07690 0.00686
F35 0.02019 0.02186 -0.00609
F36 0.06196 -0.02360 0.04611
Na1 -0.00222 0.00247 0.01604
Na2 0.00130 -0.01169 -0.01383
Na3 -0.00697 0.01351 0.00952
Na4 0.00377 -0.00255 0.00939
Si1 0.03244 0.00183 0.01417
Mn1 0.00113 0.02271 0.00978
Se1 0.17449 -0.07071 -0.09821
Pt1 0.06695 -0.01675 -0.00126
Pt2 -0.03656 0.00748 0.00610
Pb1 -0.00907 -0.00983 -0.00124
Pb2 -0.01113 -0.02200 -0.03341
Pb3 -0.06795 0.07724 -0.06100
Pb4 0.05661 0.03569 -0.00843

strain xx -1%
stress -2.0158 -0.5605 -0.5378 -0.0568 -0.0672 -0.0388
ε∞ 2.389403 2.427108 2.502191 -0.007808 -0.018725 0.034930
C1 -0.08411 0.10333 0.12628
F1 0.06614 -0.02591 -0.04238
F2 -0.07481 -0.03271 -0.04131
F3 0.01220 0.00928 0.00955
F4 0.06579 0.04015 0.05174
F5 -0.30283 -0.01556 -0.16169
F6 -0.25459 -0.04153 0.04800
F7 0.44119 -0.15883 -0.08713
F8 0.25099 0.04229 -0.07013
F9 -0.35441 0.11142 -0.10144
F10 0.25563 0.08679 -0.04287
F11 0.31556 -0.08328 0.08316
F12 0.08980 -0.04609 -0.04568
F13 0.07253 -0.04281 0.03319
F14 -0.00087 0.02120 0.01025
F15 -0.06069 0.01742 -0.02780
F16 0.00936 0.01091 -0.00690
F17 -0.26213 0.03526 0.00627
F18 0.28759 0.15129 0.07527
F19 -0.22394 -0.11970 -0.07516
F20 0.27611 -0.02991 -0.02579
F21 0.03797 -0.02788 0.00870
F22 -0.00308 -0.04600 0.03938
F23 -0.00802 0.00404 0.00557
F24 -0.03054 0.00561 -0.01321
F25 -0.02416 0.00874 0.02085
F26 -0.00242 -0.00780 -0.00102
F27 0.00090 0.04211 -0.04325
F28 0.00706 0.01626 0.00504
F29 -0.05143 0.03293 0.00300
F30 -0.08331 -0.01625 0.09581
F31 0.06065 0.00553 0.03831
F32 0.02522 0.07696 0.02436
F33 0.00684 -0.00205 -0.02142
F34 -0.16805 -0.08119 -0.00568
F35 -0.02209 -0.02423 0.00852
F36 -0.06153 0.02309 -0.04693
Na1 0.00184 -0.00358 -0.01516
Na2 0.00014 0.01377 0.01646
Na3 0.00900 -0.01491 -0.01022
Na4 -0.00289 0.00167 -0.00827
Si1 -0.03015 0.00141 -0.02246
Mn1 0.00136 -0.02679 -0.00465
Se1 -0.18950 0.06445 0.10772
Pt1 -0.07569 0.02178 0.00165
Pt2 0.04200 -0.00716 -0.00378
Pb1 0.00637 0.01066 -0.00153
Pb2 0.01146 0.02373 0.03841
Pb3 0.07695 -0.08975 0.06026
Pb4 -0.05940 -0.03827 0.00810

strain yy +1%
stress 0.5273 1.8909 0.5994 -0.0280 0.0276 0.0613
ε∞ 2.382957 2.421494 2.484666 -0.007103 -0.017526 0.036188
C1 0.04905 0.15637 0.03285
F1 -0.03925 0.07013 0.07515
F2 0.03023 0.14012 0.06758
F3 0.03078 -0.06245 -0.07077
F4 -0.01160 -0.12851 -0.03234
F5 0.05943 0.06882 0.05246
F6 0.01410 0.02040 0.00165
F7 -0.09895 0.17587 0.03987
F8 -0.03810 0.01610 0.00754
F9 0.00958 -0.01649 -0.00806
F10 -0.10590 -0.10017 0.00920
F11 -0.03395 -0.02900 -0.00308
F12 -0.03579 0.18607 0.06572
F13 -0.03020 0.07762 -0.02836
F14 -0.01582 -0.01976 -0.00316
F15 0.00742 -0.00586 0.00169
F16 -0.00921 -0.05978 -0.00324
F17 0.05153 -0.05168 0.00410
F18 -0.04931 -0.06208 -0.02185
F19 0.03582 0.03073 0.01230
F20 -0.06681 0.01825 0.00577
F21 -0.07490 0.28851 0.00327
F22 0.00008 0.18441 -0.05800
F23 0.03563 -0.21273 0.14809
F24 0.01559 0.00792 -0.00412
F25 -0.00333 -0.02285 0.02432
F26 -0.02748 0.20807 -0.14690
F27 -0.00295 -0.18758 0.11110
F28 -0.07766 -0.33857 -0.05666
F29 0.06484 -0.23302 0.00001
F30 0.04730 0.13311 -0.09818
F31 -0.01146 0.00074 -0.01533
F32 -0.06351 -0.53736 -0.04118
F33 -0.00577 -0.00318 -0.00084
F34 0.06979 0.05854 0.03277
F35 0.08308 0.38583 0.05285
F36 0.05144 -0.06774 0.06412
Na1 -0.00090 0.00839 0.01034
Na2 -0.02187 0.01467 -0.01996
Na3 -0.00087 -0.04372 0.01097
Na4 0.00448 0.01440 -0.00690
Si1 0.03037 0.00584 -0.07121
Mn1 0.05843 -0.04861 -0.00283
Se1 0.05457 -0.19667 -0.10671
Pt1 0.00450 0.01934 0.00451
Pt2 0.04231 -0.02336 0.00198
Pb1 -0.03162 0.01981 -0.01818
Pb2 -0.04117 0.00763 -0.04315
Pb3 0.01817 0.07469 0.00501
Pb4 0.02990 0.05876 0.01583

strain yy -1%
stress -0.5546 -2.0415 -0.6405 0.0316 -0.0316 -0.0739
ε∞ 2.398008 2.418929 2.503284 -0.007902 -0.017857 0.035638
C1 -0.05797 -0.19718 -0.03142
F1 0.04237 -0.07226 -0.07703
F2 -0.03298 -0.14576 -0.07082
F3 -0.03195 0.06244 0.07255
F4 0.01165 0.13396 0.03676
F5 -0.05923 -0.06840 -0.05476
F6 -0.01544 -0.02316 -0.00159
F7 0.10201 -0.18150 -0.04319
F8 0.04178 -0.02078 -0.00840
F9 -0.00895 0.01658 0.00752
F10 0.11372 0.10633 -0.00950
F11 0.03168 0.03687 0.00036
F12 0.03821 -0.19381 -0.07365
F13 0.03060 -0.07695 0.02941
F14 0.02073 0.02628 0.00436
F15 -0.00948 0.01084 -0.00169
F16 0.01175 0.06510 0.00975
F17 -0.05148 0.05250 -0.00441
F18 0.04819 0.06089 0.02167
F19 -0.03798 -0.03209 -0.01167
F20 0.06373 -0.01511 -0.00402
F21 0.08311 -0.32150 -0.00453
F22 -0.00440 -0.19399 0.06451
F23 -0.03773 0.22415 -0.15890
F24 -0.01730 -0.00593 -0.00014
F25 0.00534 0.02367 -0.02746
F26 0.03176 -0.21960 0.15785
F27 0.00339 0.19315 -0.11690
F28 0.08793 0.37468 0.06367
F29 -0.07387 0.26509 -0.00388
F30 -0.04722 -0.13217 0.09819
F31 0.01271 -0.00288 0.01595
F32 0.06993 0.58397 0.04590
F33 0.00532 0.00507 -0.00255
F34 -0.07025 -0.05467 -0.03544
F35 -0.09455 -0.43269 -0.05726
F36 -0.05328 0.06717 -0.06539
Na1 0.00025 -0.01017 -0.00912
Na2 0.02352 -0.01520 0.02304
Na3 0.00070 0.04948 -0.01132
Na4 -0.00415 -0.01779 0.00752
Si1 -0.02405 -0.00310 0.06805
Mn1 -0.05955 0.05049 0.00960
Se1 -0.06356 0.19663 0.11447
Pt1 -0.00650 -0.01489 -0.00365
Pt2 -0.04147 0.02773 0.00138
Pb1 0.02894 -0.02890 0.01976
Pb2 0.04243 -0.00772 0.04709
Pb3 -0.02006 -0.08457 -0.01024
Pb4 -0.02837 -0.06036 -0.02037

strain zz +1%
stress 0.5091 0.5977 1.9156 0.0132 -0.0816 -0.0154
ε∞ 2.383024 2.412565 2.498186 -0.007964 -0.017997 0.035187
C1 -0.11127 -0.08393 0.09981
F1 -0.09007 0.10059 0.17998
F2 0.04288 0.05951 0.17105
F3 0.06607 -0.10843 -0.16851
F4 -0.01353 -0.03820 -0.14133
F5 0.13754 0.01958 0.28036
F6 0.04897 0.01390 -0.01430
F7 -0.08575 0.02653 0.09159
F8 -0.01748 0.01054 0.03214
F9 0.02391 -0.00068 -0.02385
F10 -0.02726 -0.01405 0.02466
F11 -0.01341 -0.00662 -0.00365
F12 -0.05173 0.08701 0.18956
F13 -0.05624 0.05899 -0.09797
F14 -0.00150 -0.00498 -0.01387
F15 0.00717 -0.00814 -0.00452
F16 0.02987 -0.00258 0.07983
F17 0.07689 -0.01774 -0.01735
F18 -0.02280 -0.01747 -0.01105
F19 0.01386 0.00356 -0.00050
F20 -0.06031 -0.00181 0.02082
F21 -0.00486 -0.00367 -0.01156
F22 0.00172 0.07250 -0.17592
F23 0.02539 -0.12365 0.09076
F24 0.08286 0.02855 0.23085
F25 0.08902 -0.02411 -0.33723
F26 -0.02760 0.12667 -0.11583
F27 -0.00010 -0.10689 0.20535
F28 -0.00525 0.01382 -0.00626
F29 0.01720 -0.01154 -0.01108
F30 0.09742 0.12070 -0.44494
F31 -0.07272 -0.02813 -0.25429
F32 -0.03312 -0.07633 -0.02333
F33 -0.08910 -0.00097 0.32734
F34 0.03102 0.00101 0.02973
F35 0.01139 0.00682 0.00027
F36 0.06013 -0.04376 0.11361
Na1 -0.00721 -0.01491 -0.00886
Na2 0.00576 -0.00057 0.02294
Na3 0.01629 0.01106 -0.00326
Na4 0.01606 0.00579 0.00128
Si1 -0.05604 0.02897 0.01777
Mn1 -0.06298 -0.00881 0.01295
Se1 0.04625 -0.09489 -0.28014
Pt1 0.00481 0.00913 0.02781
Pt2 -0.04258 -0.01356 0.00448
Pb1 -0.00313 0.02030 -0.04042
Pb2 -0.02516 -0.05029 -0.08641
Pb3 0.00778 0.02441 -0.01000
Pb4 0.02094 0.05667 0.05150

strain zz -1%
stress -0.5366 -0.6422 -2.0667 -0.0156 0.0895 0.0118
ε∞ 2.397943 2.427613 2.490003 -0.006983 -0.017328 0.036660
C1 0.12366 0.08837 -0.10931
F1 0.09897 -0.11093 -0.19016
F2 -0.04560 -0.06278 -0.17943
F3 -0.07199 0.11832 0.17929
F4 0.01573 0.04143 0.15268
F5 -0.14532 -0.01754 -0.29623
F6 -0.05178 -0.01484 0.01007
F7 0.08533 -0.02657 -0.09436
F8 0.02122 -0.00897 -0.03520
F9 -0.02312 -0.00027 0.02849
F10 0.03105 0.01683 -0.02629
F11 0.01132 0.00792 0.00184
F12 0.05489 -0.09326 -0.20010
F13 0.05827 -0.06083 0.10152
F14 0.00172 0.00764 0.01533
F15 -0.00990 0.01523 0.00635
F16 -0.03402 -0.00031 -0.08498
F17 -0.07638 0.01780 0.01097
F18 0.02277 0.01549 0.00860
F19 -0.01527 -0.00396 0.00348
F20 0.05728 0.00269 -0.01911
F21 0.00367 0.00391 0.01278
F22 -0.00397 -0.08012 0.18901
F23 -0.02701 0.13158 -0.09011
F24 -0.09650 -0.03314 -0.25692
F25 -0.09997 0.02625 0.37311
F26 0.03155 -0.13316 0.11559
F27 -0.00191 0.11300 -0.21397
F28 0.00472 -0.01746 0.00584
F29 -0.01933 0.01546 0.00814
F30 -0.10258 -0.12836 0.47084
F31 0.08249 0.03126 0.28516
F32 0.03307 0.07728 0.02505
F33 0.09963 0.00229 -0.37115
F34 -0.02710 0.00252 -0.03045
F35 -0.01272 -0.00837 0.00444
F36 -0.06450 0.05012 -0.11809
Na1 0.00649 0.01590 0.01211
Na2 -0.00416 0.00154 -0.02595
Na3 -0.01671 -0.01252 0.00519
Na4 -0.01582 -0.00738 -0.00048
Si1 0.06430 -0.02722 -0.02634
Mn1 0.06902 0.00481 -0.00881
Se1 -0.05408 0.09212 0.29635
Pt1 -0.00829 -0.00570 -0.02944
Pt2 0.04854 0.01505 0.00030
Pb1 -0.00076 -0.02606 0.04425
Pb2 0.02759 0.05523 0.09217
Pb3 -0.00718 -0.03194 0.00691
Pb4 -0.01731 -0.05851 -0.05897

strain yz +2%
stress 0.0995 -0.1050 -0.0095 1.2561 -0.0268 0.0616
ε∞ 2.392990 2.419535 2.496602 0.002376 -0.019316 0.036563
C1 0.08194 0.03548 -0.20471
F1 -0.09710 0.16561 0.22383
F2 0.02376 0.15236 0.15274
F3 0.09725 -0.18306 -0.22532
F4 -0.01383 -0.10300 -0.09950
F5 0.07586 0.14237 0.05101
F6 -0.03717 -0.01640 0.03349
F7 -0.08151 0.10779 0.08831
F8 0.02446 0.00749 -0.00434
F9 -0.04557 0.01399 -0.01589
F10 0.02767 0.00259 -0.04296
F11 0.05869 -0.00340 0.00145
F12 -0.03973 0.20021 0.18563
F13 0.06163 -0.09559 0.08519
F14 -0.02183 -0.01682 0.00671
F15 -0.00443 -0.01067 -0.02266
F16 0.00990 -0.03789 0.01794
F17 -0.00353 -0.00694 -0.02852
F18 -0.06384 -0.04741 -0.03971
F19 0.05932 0.03633 0.03910
F20 -0.00526 0.01449 0.01302
F21 0.00666 0.02209 0.04775
F22 0.00016 -0.16948 0.17541
F23 -0.05352 0.33248 -0.31300
F24 0.00628 0.06559 0.07748
F25 -0.00440 0.01963 -0.01968
F26 0.05574 -0.35549 0.30469
F27 -0.00010 0.26661 -0.26570
F28 -0.01523 -0.14647 -0.01548
F29 -0.01933 0.00987 -0.07435
F30 -0.07151 -0.23415 0.27920
F31 -0.02005 -0.06414 -0.05684
F32 0.00389 -0.06741 -0.20188
F33 -0.00400 0.03209 0.00506
F34 -0.03814 0.00385 -0.00585
F35 0.02530 0.10831 0.03675
F36 -0.03415 0.09128 -0.11642
Na1 0.02325 0.00895 -0.03257
Na2 -0.00818 -0.04007 0.01520
Na3 -0.00334 0.02439 0.01360
Na4 -0.02815 0.00186 0.02188
Si1 0.02975 -0.15116 0.05460
Mn1 0.02162 -0.02415 -0.02121
Se1 0.00586 -0.12624 -0.13022
Pt1 -0.02232 0.03398 0.02518
Pt2 0.00150 -0.00348 -0.03617
Pb1 -0.03778 -0.06719 0.03095
Pb2 -0.04634 -0.03764 -0.09939
Pb3 0.05599 0.04383 0.00781
Pb4 0.06381 0.06455 0.07840

strain yz -2%
stress -0.1238 0.0148 -0.0670 -1.2513 0.0282 -0.0645
ε∞ 2.388269 2.421087 2.491938 -0.017297 -0.016087 0.035230
C1 -0.07916 -0.03800 0.19472
F1 0.11161 -0.17924 -0.24516
F2 -0.02815 -0.16938 -0.17006
F3 -0.10868 0.19523 0.25094
F4 0.01402 0.11405 0.11627
F5 -0.07876 -0.14582 -0.05321
F6 0.03582 0.01466 -0.03722
F7 0.08169 -0.10940 -0.08658
F8 -0.02110 -0.00858 0.00431
F9 0.04446 -0.01385 0.01678
F10 -0.02215 0.00242 0.04146
F11 -0.06054 0.00752 -0.00295
F12 0.05007 -0.22165 -0.20663
F13 -0.05667 0.08829 -0.08140
F14 0.02604 0.01838 -0.00606
F15 -0.00002 0.01864 0.02512
F16 -0.00930 0.04823 -0.01719
F17 0.00286 0.00894 0.03076
F18 0.06408 0.04726 0.03738
F19 -0.06313 -0.03756 -0.03648
F20 0.00529 -0.01318 -0.01396
F21 -0.00732 -0.01926 -0.05024
F22 -0.00361 0.14944 -0.15345
F23 0.04747 -0.29559 0.28708
F24 -0.00982 -0.06531 -0.08170
F25 0.00735 -0.01359 0.01066
F26 -0.04714 0.31871 -0.27579
F27 -0.00071 -0.24100 0.24293
F28 0.01629 0.13958 0.01567
F29 0.01658 -0.00382 0.07199
F30 0.06515 0.22690 -0.26675
F31 0.02372 0.06334 0.06135
F32 0.00263 0.08061 0.20084
F33 0.00260 -0.03100 -0.00479
F34 0.04090 0.00090 0.00320
F35 -0.02731 -0.11093 -0.03272
F36 0.03130 -0.08638 0.10682
Na1 -0.02535 -0.00921 0.03560
Na2 0.00938 0.04173 -0.01573
Na3 0.00381 -0.02523 -0.01336
Na4 0.02792 -0.00451 -0.02486
Si1 -0.02574 0.15541 -0.05614
Mn1 -0.01802 0.02000 0.02296
Se1 -0.02625 0.14439 0.15778
Pt1 0.02189 -0.02986 -0.02952
Pt2 0.00145 0.00352 0.03759
Pb1 0.03686 0.06587 -0.03414
Pb2 0.05132 0.02840 0.11414
Pb3 -0.05454 -0.05407 -0.01249
Pb4 -0.06909 -0.07606 -0.07776

strain xz +2%
stress 0.1029 0.0439 -0.1959 -0.0325 1.0251 0.0894
ε∞ 2.394158 2.419536 2.495233 -0.008583 -0.009378 0.035253
C1 -0.19500 0.11721 -0.22485
F1 0.09682 -0.11041 -0.19217
F2 0.09268 0.02441 0.07641
F3 -0.06395 0.10960 0.16516
F4 -0.12389 -0.01700 -0.05278
F5 0.33385 0.06569 0.31356
F6 -0.13072 -0.02293 0.10011
F7 0.18993 -0.08983 -0.23012
F8 0.14894 0.01797 -0.09893
F9 0.21509 -0.03986 0.06109
F10 0.03645 -0.00182 -0.07665
F11 -0.17805 0.05043 -0.05762
F12 0.14945 -0.04063 -0.10840
F13 -0.06376 0.05414 -0.08210
F14 0.00177 0.00072 0.00915
F15 0.03525 -0.01800 0.01756
F16 0.02097 0.01196 0.06312
F17 -0.04430 -0.00001 0.15246
F18 -0.16108 -0.06931 -0.09159
F19 0.15854 0.05697 0.06380
F20 0.06468 -0.00002 -0.15064
F21 -0.00703 0.00107 -0.02293
F22 -0.11600 -0.00555 0.01599
F23 0.01376 -0.04603 0.06445
F24 0.08639 0.00233 0.15097
F25 -0.07248 0.00835 0.20464
F26 -0.01600 0.05534 -0.06305
F27 0.12446 0.01143 -0.01220
F28 -0.01667 -0.01971 -0.01985
F29 -0.01305 -0.02166 0.03228
F30 -0.26048 -0.07461 0.22508
F31 -0.10388 -0.01967 -0.14616
F32 -0.06163 -0.00879 -0.07229
F33 0.06740 -0.00512 -0.17967
F34 -0.03240 -0.01661 0.05557
F35 -0.01631 0.02525 0.01855
F36 0.09329 -0.03085 0.13704
Na1 0.04239 0.01534 -0.00580
Na2 -0.03681 -0.01280 0.00136
Na3 0.01788 -0.00206 0.02660
Na4 0.00174 -0.02137 0.02574
Si1 0.02365 0.00551 -0.06617
Mn1 -0.01061 0.01246 -0.03820
Se1 -0.18122 0.00780 0.07573
Pt1 0.03181 -0.01602 0.00764
Pt2 0.01876 0.00670 -0.07615
Pb1 0.02629 -0.01942 0.00234
Pb2 -0.08885 -0.00501 -0.04060
Pb3 -0.07426 0.03085 -0.01048
Pb4 -0.02384 0.04347 0.05303

strain xz -2%
stress -0.1549 -0.0742 0.1460 0.0222 -1.0160 -0.0989
ε∞ 2.387414 2.420895 2.493314 -0.006466 -0.025886 0.036569
C1 0.21420 -0.10859 0.24579
F1 -0.08790 0.10069 0.17911
F2 -0.09402 -0.02618 -0.07694
F3 0.06629 -0.10596 -0.16220
F4 0.12302 0.01922 0.05817
F5 -0.35898 -0.07192 -0.34122
F6 0.11991 0.01776 -0.09681
F7 -0.17401 0.08346 0.21661
F8 -0.13380 -0.01254 0.09449
F9 -0.22052 0.04369 -0.06215
F10 -0.02861 0.00691 0.07589
F11 0.18396 -0.05255 0.05510
F12 -0.14226 0.03408 0.09982
F13 0.06656 -0.05682 0.08303
F14 -0.00360 0.00227 -0.00673
F15 -0.04255 0.02563 -0.01809
F16 -0.02229 -0.01254 -0.06710
F17 0.03590 -0.00040 -0.14731
F18 0.17045 0.07232 0.09101
F19 -0.16650 -0.06240 -0.06354
F20 -0.06217 0.00107 0.14799
F21 0.00537 -0.00178 0.02493
F22 0.11072 0.00028 -0.01066
F23 -0.01404 0.04752 -0.06041
F24 -0.08978 -0.00270 -0.16752
F25 0.07279 -0.00788 -0.19274
F26 0.01707 -0.05549 0.06197
F27 -0.12196 -0.00895 0.01114
F28 0.01532 0.01583 0.01895
F29 0.00956 0.02281 -0.03502
F30 0.25010 0.07366 -0.20808
F31 0.10911 0.02125 0.15628
F32 0.06243 0.01311 0.07405
F33 -0.06925 0.00424 0.17056
F34 0.03187 0.01945 -0.05237
F35 0.01449 -0.02831 -0.01506
F36 -0.09921 0.03480 -0.14443
Na1 -0.04191 -0.01491 0.00539
Na2 0.03376 0.01199 -0.00228
Na3 -0.01991 0.00222 -0.02653
Na4 0.00065 0.02092 -0.02702
Si1 -0.01679 -0.00441 0.05289
Mn1 0.01391 -0.01462 0.04523
Se1 0.17041 -0.01031 -0.06078
Pt1 -0.03801 0.02252 -0.00368
Pt2 -0.01444 -0.00505 0.07377
Pb1 -0.02561 0.01627 -0.00246
Pb2 0.08460 0.01272 0.05465
Pb3 0.07875 -0.03740 0.00989
Pb4 0.02692 -0.04509 -0.05555

strain xy +2%
stress 0.0367 0.1107 -0.0406 0.0579 0.0914 1.0463
ε∞ 2.395515 2.421436 2.493646 -0.007116 -0.017934 0.045517
C1 -0.18969 0.10732 0.11598
F1 0.07210 -0.10560 -0.12013
F2 0.07836 0.06369 0.02414
F3 -0.04068 0.08985 0.10144
F4 -0.09422 -0.06532 -0.02334
F5 0.03214 0.14934 0.06073
F6 0.09383 0.07212 -0.01763
F7 0.32731 -0.25828 -0.08808
F8 -0.09020 -0.10295 0.02947
F9 -0.22752 0.07058 -0.04093
F10 -0.21183 -0.17997 0.04304
F11 0.21226 -0.05808 0.05569
F12 0.14592 -0.12007 -0.03756
F13 0.06805 -0.04634 0.02793
F14 -0.03706 -0.04298 0.00297
F15 -0.04647 0.01056 -0.02533
F16 -0.01096 -0.01578 0.02229
F17 -0.09175 0.14281 -0.00277
F18 -0.26780 -0.11359 -0.06751
F19 0.25272 0.12267 0.05941
F20 0.09499 -0.16804 -0.00471
F21 0.10321 -0.18000 0.00951
F22 0.11399 -0.00398 0.01194
F23 -0.04237 0.08215 -0.05452
F24 -0.00145 0.04615 0.00842
F25 -0.00706 0.00914 -0.00987
F26 0.03201 -0.06648 0.04775
F27 -0.11819 -0.00605 -0.00214
F28 -0.05363 -0.16665 -0.01375
F29 -0.09415 0.11613 -0.00463
F30 0.05701 0.10999 -0.07811
F31 -0.00828 -0.03937 -0.01824
F32 -0.21257 -0.12379 -0.00556
F33 -0.00188 0.00307 -0.00864
F34 0.14576 0.12656 0.03047
F35 0.07230 0.17458 0.02913
F36 -0.06526 0.08687 -0.05007
Na1 0.02698 -0.01549 0.01401
Na2 -0.01390 -0.03850 -0.01270
Na3 0.02103 0.00246 -0.00171
Na4 -0.01077 0.01141 -0.02239
Si1 0.01302 0.07799 0.02742
Mn1 0.00210 0.09429 -0.00364
Se1 -0.08594 0.12903 -0.01071
Pt1 -0.03314 -0.01082 -0.00399
Pt2 0.00648 0.02155 0.00691
Pb1 -0.09063 -0.00758 -0.00677
Pb2 -0.06938 -0.03236 -0.05716
Pb3 0.16081 0.04305 0.02655
Pb4 0.08433 0.00468 0.03747

strain xy -2%
stress -0.1015 -0.1593 0.0137 -0.0682 -0.0971 -1.0580
ε∞ 2.386088 2.419259 2.494541 -0.007892 -0.017444 0.026447
C1 0.16687 -0.10490 -0.10665
F1 -0.06749 0.10197 0.11424
F2 -0.07977 -0.06218 -0.02516
F3 0.04234 -0.08964 -0.10042
F4 0.09085 0.06371 0.02688
F5 -0.03351 -0.15456 -0.06612
F6 -0.10227 -0.07304 0.02069
F7 -0.30741 0.24342 0.07877
F8 0.09855 0.10444 -0.03303
F9 0.21589 -0.07084 0.03565
F10 0.23716 0.19433 -0.05005
F11 -0.20363 0.05920 -0.05326
F12 -0.14258 0.10670 0.03130
F13 -0.06789 0.04633 -0.02475
F14 0.04197 0.05462 0.00087
F15 0.04266 -0.00764 0.02304
F16 0.01067 0.01976 -0.01934
F17 0.08397 -0.13774 0.00291
F18 0.28754 0.12419 0.07588
F19 -0.27540 -0.13287 -0.06706
F20 -0.08876 0.16298 0.00368
F21 -0.10406 0.16981 -0.00916
F22 -0.11440 -0.00225 -0.00598
F23 0.04394 -0.08136 0.05640
F24 -0.00117 -0.04341 -0.01134
F25 0.00873 -0.00826 0.00798
F26 -0.03219 0.06606 -0.04788
F27 0.11307 0.00763 0.00108
F28 0.05162 0.16937 0.01511
F29 0.08837 -0.10615 0.00233
F30 -0.05357 -0.10926 0.07716
F31 0.01131 0.03689 0.01935
F32 0.21346 0.14099 0.01119
F33 0.00146 -0.00196 0.00591
F34 -0.15912 -0.13830 -0.03179
F35 -0.07352 -0.18139 -0.02801
F36 0.06256 -0.08236 0.04738
Na1 -0.02750 0.01046 -0.01560
Na2 0.01700 0.04038 0.01229
Na3 -0.01887 -0.00347 0.00315
Na4 0.01204 -0.01175 0.02197
Si1 -0.00661 -0.07181 -0.03379
Mn1 0.00146 -0.09889 0.00859
Se1 0.07119 -0.11978 0.02491
Pt1 0.02888 0.01780 0.00806
Pt2 -0.00478 -0.02257 -0.00536
Pb1 0.08379 0.01123 0.00956
Pb2 0.07366 0.03256 0.06122
Pb3 -0.15931 -0.05874 -0.02982
Pb4 -0.07722 -0.00977 -0.04295
```

For the strain xx, ε∞ xx has the slope (2.391763 − 2.389403)/0.02 = 0.1180. The slope of the inverse is −ε∞⁻¹ (slope) ε∞⁻¹. Here and for the indices, ε∞ is the unstrained one of the permittivity's run, from a mesh of 3×3×2, whose xx, yy, zz, yz, xz and xy are 2.3976, 2.4218, 2.4947, -0.0072, -0.0175, 0.0361. With the light's pairs xx, yy, zz, yz, xz and xy as rows and the strains as columns, and averaged over the symmetry, p with the atoms held is:

```
-0.020   0.131   0.130  -0.020  -0.031  -0.039
 0.120  -0.022   0.128   0.006   0.006  -0.007
 0.131   0.150  -0.066  -0.019  -0.009   0.004
-0.004  -0.006   0.008  -0.082   0.010  -0.004
-0.017  -0.001   0.006   0.014  -0.069   0.002
-0.019  -0.006   0.009  -0.006   0.006  -0.081
```

The strain's forces shift the atoms by the inverse of the force constants times those forces, and the Raman tensors turn the shifts into a further change of ε∞, 4π/V times their product. That adds:

```
 0.217   0.105   0.104   0.013   0.017   0.030
 0.169   0.343   0.159   0.003   0.004   0.025
 0.088   0.085   0.246   0.030   0.001  -0.013
-0.007   0.022   0.017   0.074  -0.009   0.012
 0.036   0.003  -0.009  -0.007   0.040  -0.005
-0.005   0.020   0.000  -0.001  -0.007   0.072
```

So the whole tensor is:

```
 0.197   0.236   0.233  -0.007  -0.014  -0.009
 0.289   0.321   0.287   0.009   0.009   0.018
 0.220   0.234   0.180   0.011  -0.007  -0.009
-0.011   0.016   0.026  -0.008   0.001   0.008
 0.019   0.002  -0.003   0.007  -0.029  -0.004
-0.024   0.013   0.009  -0.008  -0.001  -0.010
```

The strain yy was repeated from a mesh of 3×3×2, which returned these values of ε∞ for its two senses:

```
2.390118 2.423275 2.485590 -0.006783 -0.017343 0.036349
2.405321 2.420788 2.504218 -0.007597 -0.017665 0.035764
```

Its largest entry is p₂₂ = 0.321. The tests of the frequencies move the ions' part by up to 0.0011, and an error of 3% in every Raman tensor, half of the largest change that the finer mesh made in a tensor's square, by up to 0.0098. That repeat moves its column by up to 0.0013. In quadrature, and rounded up, that is ±0.010. The cutoff and the size of the strains weren't tested.

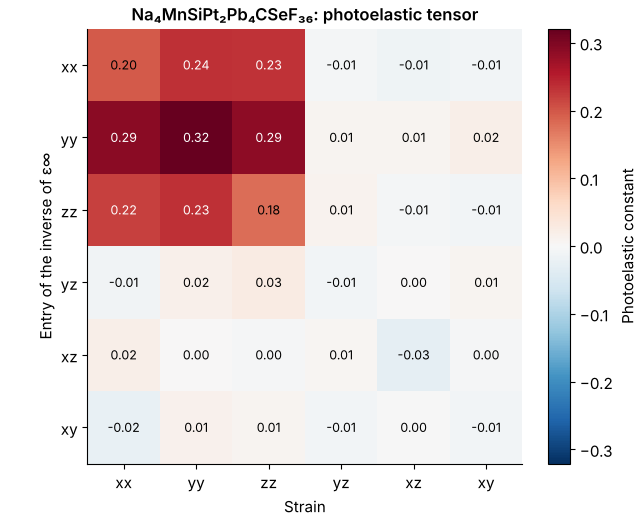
The photoelastic constants of ordering F3-1 (P1), with the atoms free: the change of each entry of the inverse of ε∞ for each strain.

The same stresses and forces give the elastic constants in GPa, with the atoms free:

```
62.2  20.0  22.6   3.4   0.2   1.1
20.0  52.1  23.5   0.5   1.8   2.5
22.6  23.5  58.9   1.3  -1.7  -0.1
 3.4   0.5   1.3  17.5   0.9  -1.6
 0.2   1.8  -1.7   0.9   9.5   1.7
 1.1   2.5  -0.1  -1.6   1.7  10.5
```

Their inverse gives the strains for a pressure of 1 GPa as -0.9350, -1.1880, -0.8719, 0.3202, -0.0222, 0.4207%. Through p, ε∞ then changes by 0.03867, 0.05226 and 0.03989 along x, y and z, and over 2n that is 0.01249, 0.01679 and 0.01263 in the index for each GPa.

Sound bends light in proportion to n⁶p²/ρv³. The density ρ is 5173 kg/m³, and the speed v of a compression along each axis, taken as √(C/ρ) with that axis's own constant, is 3466, 3175 and 3376 m/s. With the light's polarisation as rows and the sound's direction as columns, the figures in 10⁻¹⁵ s³/kg are:

```
2.47  4.62  3.76
5.49  8.84  5.88
3.48  5.16  2.54
```

That leaves out the coupling to shear waves along an axis of low symmetry.

The error bars are numerical, and rounded up. They leave out the functional's own error, which is usually the larger, and all effects of temperature.


```
Our DFT code, r²SCAN+rVV10+U with spin, the stress and forces of a strained cell: 50 atoms (P1 at rest), 4×3×3 k-points, 500 eV, 35 s (median of 12 runs) on one NVIDIA GB200 GPU
Our DFT code, HSE06 with spin, ε∞ of a strained cell: 50 atoms (P1 at rest), 2×2×2 k-points, 500 eV, 127 s (median of 12 runs) on one NVIDIA GB200 GPU
Our DFT code, HSE06 with spin, ε∞ of a strained cell, from a finer mesh: 50 atoms (P1 at rest), 3×3×2 k-points, 500 eV, 3.5 min (median of 2 runs) on one NVIDIA GB200 GPU
```

## Thermal expansion and heat capacity of polymorph F3

The phonons here are calculated in the learned interatomic potential that was used for the structure search.

A harmonic crystal doesn't expand. A real one does because its frequencies change with strain, so that straining it can lower the phonons' free energy at the cost of some elastic energy. Two routes are taken. The first expands to first order about the static structure, which gives every direction. The second finds the least of the free energy over several volumes, which also gives the bulk modulus against temperature, but it keeps the static shape of the cell at each volume. Neither includes the change of frequency that the phonons' own amplitudes bring.

Polymorph F3 is an ensemble of orderings. The values are for ordering F3-1 (P1, 50 atoms) and ordering F3-5 (P1, 50 atoms), which stand for 84% and 16% of its weight at 300 K, each for itself and for any uncalculated orderings that are assigned to it. Its values are their averages with those weights, scaled to add up to one, at every temperature, and a spread is their weighted standard deviation. Each is a periodic ordering, so disorder within a crystal isn't included.

### Ordering F3-1

The ordering (P1, 50 atoms) was taken from DFT and relaxed again in the learned potential, since phonons need a structure at rest in the forces that are used. Its volume went from 13.910 to 14.123 Å³ per atom, a change of 1.5%, and the furthest that an atom moved within the cell was 0.136 Å. The conventional cell is then a = 7.609, b = 9.975 and c = 10.324 Å, with α = 84.0°, β = 73.5° and γ = 70.0°.

The force constants come from moving each of the 50 atoms of the primitive cell by ±0.02 Å along three axes, in a supercell of 2850 atoms whose shortest repeat is 36.3 Å. On a mesh of 8×6×6 wave vectors, which avoids Γ, the frequencies reach 38.97 THz and average 9.17 THz. The lowest is 0.16 THz, so none is imaginary.

The mesh's modes are spread as follows, per atom of the crystal. Each mode is divided among the elements by their shares of its kinetic energy.

| Frequency (THz) | All | C | F | Na | Si | Mn | Se | Pt | Pb |
| --- | --- | --- | --- | --- | --- | --- | --- | --- | --- |
| 0.00 to 1.30 | 0.1550 | 0.0018 | 0.0649 | 0.0041 | 0.0009 | 0.0020 | 0.0049 | 0.0230 | 0.0534 |
| 1.30 to 2.60 | 0.4336 | 0.0055 | 0.2331 | 0.0154 | 0.0033 | 0.0054 | 0.0138 | 0.0369 | 0.1202 |
| 2.60 to 3.90 | 0.3171 | 0.0008 | 0.2089 | 0.0272 | 0.0049 | 0.0075 | 0.0079 | 0.0147 | 0.0452 |
| 3.90 to 5.20 | 0.2143 | 0.0000 | 0.1308 | 0.0630 | 0.0013 | 0.0043 | 0.0026 | 0.0036 | 0.0088 |
| 5.20 to 6.50 | 0.2199 | 0.0000 | 0.1413 | 0.0679 | 0.0005 | 0.0008 | 0.0009 | 0.0021 | 0.0064 |
| 6.50 to 7.80 | 0.3035 | 0.0000 | 0.2532 | 0.0424 | 0.0004 | 0.0007 | 0.0011 | 0.0036 | 0.0022 |
| 7.80 to 9.09 | 0.2313 | 0.0000 | 0.2073 | 0.0115 | 0.0002 | 0.0007 | 0.0004 | 0.0098 | 0.0013 |
| 9.09 to 10.39 | 0.1254 | 0.0000 | 0.1077 | 0.0055 | 0.0002 | 0.0051 | 0.0020 | 0.0040 | 0.0009 |
| 10.39 to 11.69 | 0.0724 | 0.0000 | 0.0597 | 0.0010 | 0.0002 | 0.0061 | 0.0048 | 0.0001 | 0.0005 |
| 11.69 to 12.99 | 0.1271 | 0.0000 | 0.1187 | 0.0004 | 0.0004 | 0.0001 | 0.0069 | 0.0001 | 0.0005 |
| 12.99 to 14.29 | 0.0740 | 0.0000 | 0.0651 | 0.0003 | 0.0026 | 0.0001 | 0.0056 | 0.0001 | 0.0002 |
| 14.29 to 15.59 | 0.1265 | 0.0000 | 0.1139 | 0.0006 | 0.0091 | 0.0006 | 0.0019 | 0.0002 | 0.0001 |
| 15.59 to 16.89 | 0.0200 | 0.0000 | 0.0191 | 0.0001 | 0.0000 | 0.0006 | 0.0001 | 0.0001 | 0.0000 |
| 16.89 to 18.19 | 0.2014 | 0.0000 | 0.1766 | 0.0002 | 0.0002 | 0.0057 | 0.0029 | 0.0157 | 0.0001 |
| 18.19 to 19.49 | 0.1742 | 0.0047 | 0.1511 | 0.0002 | 0.0003 | 0.0118 | 0.0003 | 0.0057 | 0.0001 |
| 19.49 to 20.79 | 0.0444 | 0.0000 | 0.0351 | 0.0001 | 0.0012 | 0.0075 | 0.0003 | 0.0002 | 0.0000 |
| 20.79 to 22.09 | 0.0400 | 0.0000 | 0.0240 | 0.0000 | 0.0117 | 0.0007 | 0.0035 | 0.0000 | 0.0000 |
| 22.09 to 23.39 | 0.0200 | 0.0000 | 0.0082 | 0.0000 | 0.0112 | 0.0004 | 0.0001 | 0.0000 | 0.0000 |
| 23.39 to 24.69 | 0.0107 | 0.0000 | 0.0045 | 0.0000 | 0.0061 | 0.0000 | 0.0000 | 0.0000 | 0.0000 |
| 24.69 to 25.98 | 0.0093 | 0.0000 | 0.0039 | 0.0000 | 0.0054 | 0.0000 | 0.0000 | 0.0000 | 0.0000 |
| 27.28 to 28.58 | 0.0200 | 0.0000 | 0.0200 | 0.0000 | 0.0000 | 0.0000 | 0.0000 | 0.0000 | 0.0000 |
| 36.38 to 37.68 | 0.0014 | 0.0011 | 0.0003 | 0.0000 | 0.0000 | 0.0000 | 0.0000 | 0.0000 | 0.0000 |
| 37.68 to 38.98 | 0.0586 | 0.0459 | 0.0127 | 0.0000 | 0.0000 | 0.0000 | 0.0000 | 0.0000 | 0.0000 |

#### Heat capacity and entropy

With x = hν/kT, a mode adds k·x²eˣ/(eˣ − 1)² to the heat capacity, k[x/(eˣ − 1) − ln(1 − e⁻ˣ)] to the entropy, and hν/2 + kT ln(1 − e⁻ˣ) to the free energy. These are averaged over the mesh, and given per atom. The mean square frequency is 140.62 THz², which corresponds to a Debye temperature of (h/k)·√(5⟨ν²⟩/3) = 735 K.

| T (K) | Free energy (meV) | Energy (meV) | Entropy (k) | Cv (k) | Cv (J/(g K)) |
| --- | --- | --- | --- | --- | --- |
| 0 | 56.91 | 56.91 | 0.0000 | 0.0000 | 0.0000 |
| 30 | 56.73 | 57.28 | 0.2138 | 0.3992 | 0.0765 |
| 40 | 56.49 | 57.70 | 0.3526 | 0.5709 | 0.1094 |
| 50 | 56.12 | 58.26 | 0.4969 | 0.7256 | 0.1391 |
| 75 | 54.66 | 60.20 | 0.8567 | 1.0612 | 0.2034 |
| 100 | 52.44 | 62.79 | 1.2012 | 1.3384 | 0.2565 |
| 125 | 49.50 | 65.93 | 1.5253 | 1.5680 | 0.3006 |
| 150 | 45.89 | 69.52 | 1.8287 | 1.7602 | 0.3374 |
| 200 | 36.80 | 77.79 | 2.3784 | 2.0590 | 0.3947 |
| 250 | 25.49 | 87.14 | 2.8621 | 2.2724 | 0.4356 |
| 300 | 12.21 | 97.28 | 3.2907 | 2.4261 | 0.4650 |
| 350 | −2.81 | 107.99 | 3.6736 | 2.5386 | 0.4866 |
| 400 | −19.39 | 119.12 | 4.0183 | 2.6226 | 0.5027 |
| 450 | −37.39 | 130.56 | 4.3311 | 2.6865 | 0.5149 |
| 500 | −56.67 | 142.25 | 4.6168 | 2.7361 | 0.5244 |
| 600 | −98.69 | 166.15 | 5.1224 | 2.8064 | 0.5379 |
| 700 | −144.76 | 190.55 | 5.5587 | 2.8526 | 0.5468 |
| 800 | −194.34 | 215.28 | 5.9418 | 2.8843 | 0.5529 |
| 900 | −247.04 | 240.23 | 6.2829 | 2.9070 | 0.5572 |
| 1000 | −302.53 | 265.36 | 6.5901 | 2.9237 | 0.5604 |

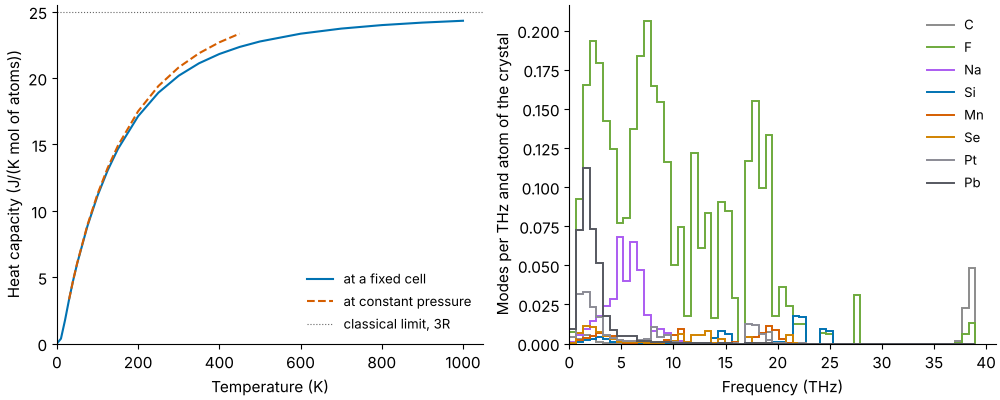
The lattice's heat capacity in ordering F3-1 (left), and the density of the phonons from which it comes, divided among the elements by their shares of each mode's kinetic energy (right). The curve at constant pressure ends before the strain from warming passes 1.7% in the mean or 3% in one direction.

#### Stiffness

The cell was strained by ±0.6% in each of the six Voigt directions, with shears as engineering strains, and its atoms were relaxed each time. x, y and z are the Cartesian axes in which the conventional cell's unit vectors are a = (1.000, 0.001, 0.000), b = (0.342, 0.940, 0.000), c = (0.283, 0.008, 0.959). Stresses are in GPa, and positive in tension.

| Strain | xx | yy | zz | yz | xz | xy | Energy (meV/atom) | Largest shift (Å) |
| --- | --- | --- | --- | --- | --- | --- | --- | --- |
| +xx | 0.340 | 0.095 | 0.117 | 0.029 | −0.011 | 0.004 | 0.090 | 0.032 |
| −xx | −0.356 | −0.104 | −0.124 | −0.029 | 0.010 | −0.005 | 0.093 | 0.031 |
| +yy | 0.091 | 0.276 | 0.121 | 0.014 | 0.005 | 0.010 | 0.074 | 0.027 |
| −yy | −0.101 | −0.299 | −0.127 | −0.012 | −0.006 | −0.013 | 0.079 | 0.024 |
| +zz | 0.116 | 0.121 | 0.331 | 0.003 | −0.007 | 0.001 | 0.088 | 0.029 |
| −zz | −0.125 | −0.132 | −0.337 | −0.002 | 0.006 | 0.002 | 0.089 | 0.032 |
| +yz | 0.027 | 0.012 | 0.002 | 0.094 | 0.003 | −0.008 | 0.025 | 0.014 |
| −yz | −0.031 | −0.019 | −0.004 | −0.093 | −0.002 | 0.009 | 0.025 | 0.018 |
| +xz | −0.011 | 0.006 | −0.007 | 0.003 | 0.062 | 0.011 | 0.016 | 0.014 |
| −xz | 0.010 | −0.007 | 0.007 | −0.003 | −0.063 | −0.011 | 0.017 | 0.014 |
| +xy | 0.003 | 0.013 | 0.000 | −0.009 | 0.011 | 0.063 | 0.017 | 0.013 |
| −xy | −0.006 | −0.016 | 0.000 | 0.009 | −0.011 | −0.062 | 0.017 | 0.014 |

Each column of the stiffness is the difference between two such stresses over 0.012. So C₁₁ = (0.340 − (−0.356))/0.012 = 58.0 GPa. Making the matrix symmetric and giving it the relaxed structure's symmetry changes no entry by more than 0.3 GPa.

| C (GPa) | xx | yy | zz | yz | xz | xy |
| --- | --- | --- | --- | --- | --- | --- |
| xx | 58.0 | 16.3 | 20.0 | 4.9 | −1.8 | 0.8 |
| yy | 16.3 | 47.9 | 20.9 | 2.4 | 1.0 | 2.2 |
| zz | 20.0 | 20.9 | 55.6 | 0.5 | −1.1 | 0.0 |
| yz | 4.9 | 2.4 | 0.5 | 15.6 | 0.5 | −1.5 |
| xz | −1.8 | 1.0 | −1.1 | 0.5 | 10.4 | 1.8 |
| xy | 0.8 | 2.2 | 0.0 | −1.5 | 1.8 | 10.4 |

Its least eigenvalue is 8.2 GPa, so it resists every strain. Its inverse is the compliance S, and one over the sum of S's upper left nine entries is the static bulk modulus under even pressure, 29.7 GPa.

#### Grüneisen parameters

The force constants were calculated again in each of the twelve strained cells. A mode with eigenvector e and angular frequency ω then has γᵢ = −⟨e|∂D/∂εᵢ|e⟩/(2ω²) = −∂ln ω/∂εᵢ, where D is the dynamical matrix, and its volume parameter is the mean of γ along x, y and z. The optical modes at Γ are these. Modes within 0.005 THz share their mean. No separate long-range electric term is added to the phonons, so the splitting of longitudinal from transverse optical modes is missing at Γ and rough near it.

| Mode | THz | Mostly | γ xx | γ yy | γ zz | γ volume |
| --- | --- | --- | --- | --- | --- | --- |
| 4 | 0.85 | F 42% | 3.77 | 6.55 | −0.06 | 3.42 |
| 5 | 0.88 | Pb 47% | 6.44 | 4.76 | −5.21 | 2.00 |
| 6 | 1.10 | F 52% | 4.97 | 1.96 | 2.67 | 3.20 |
| 7 | 1.15 | F 87% | 4.57 | 7.73 | 5.42 | 5.91 |
| 8 | 1.23 | F 42% | 1.31 | 2.03 | 1.24 | 1.53 |
| 9 | 1.31 | Pb 44% | 0.36 | 3.66 | 0.27 | 1.43 |
| 10 | 1.38 | Pb 45% | 1.92 | 0.98 | 1.32 | 1.41 |
| 11 | 1.38 | F 42% | 1.92 | 0.98 | 1.32 | 1.41 |
| 12 | 1.50 | F 48% | 4.76 | 2.34 | −0.09 | 2.34 |
| 13 | 1.63 | F 58% | 1.43 | 1.07 | 1.02 | 1.17 |
| 14 | 1.68 | F 58% | 1.59 | 2.92 | 2.27 | 2.26 |
| 15 | 1.73 | Pb 59% | 4.90 | 1.45 | 1.84 | 2.73 |
| 16 | 1.75 | Pb 45% | 1.87 | 2.86 | 1.21 | 1.98 |
| 17 | 1.77 | F 46% | 2.07 | 1.14 | 2.37 | 1.86 |
| 18 | 1.86 | F 60% | 2.90 | 1.91 | 3.05 | 2.62 |
| 19 | 1.90 | F 61% | 3.16 | 3.32 | 1.13 | 2.54 |
| 20 | 1.97 | F 58% | 1.61 | 1.54 | 1.77 | 1.64 |
| 21 | 2.02 | F 44% | 1.17 | 2.33 | 2.37 | 1.96 |
| 22 | 2.08 | F 55% | 1.48 | 1.07 | 3.86 | 2.14 |
| 23 | 2.15 | F 64% | 2.32 | 1.63 | 2.07 | 2.01 |
| 24 | 2.18 | F 46% | 1.61 | 1.59 | 1.33 | 1.51 |
| 25 | 2.28 | F 76% | 1.95 | 2.42 | 2.02 | 2.13 |
| 26 | 2.38 | F 52% | 0.68 | 1.09 | 1.51 | 1.09 |
| 27 | 2.46 | F 70% | 2.87 | 2.23 | 2.78 | 2.63 |
| 28 | 2.50 | F 53% | 1.93 | 1.57 | 1.36 | 1.62 |
| 29 | 2.55 | F 55% | 2.36 | 1.87 | 0.47 | 1.57 |
| 30 | 2.57 | F 77% | 3.99 | 2.02 | 2.26 | 2.75 |
| 31 | 2.68 | F 55% | 2.43 | 1.72 | 1.36 | 1.84 |
| 32 | 2.70 | F 77% | 3.78 | 0.96 | 0.55 | 1.77 |
| 33 | 2.82 | F 64% | 1.93 | 1.41 | 1.66 | 1.67 |
| 34 | 2.84 | F 46% | 2.18 | 0.86 | 0.22 | 1.09 |
| 35 | 2.89 | F 49% | 2.28 | 1.11 | 0.50 | 1.30 |
| 36 | 2.99 | F 68% | 1.00 | 1.34 | 2.14 | 1.49 |
| 37 | 3.09 | F 72% | 2.29 | 2.21 | 2.01 | 2.17 |
| 38 | 3.16 | F 62% | 1.82 | 1.08 | 1.92 | 1.61 |
| 39 | 3.21 | F 78% | 1.41 | 0.69 | 1.53 | 1.21 |
| 40 | 3.26 | F 61% | 1.19 | 1.22 | 0.20 | 0.87 |
| 41 | 3.42 | F 75% | 1.39 | 0.76 | 2.39 | 1.51 |
| 42 | 3.49 | F 75% | 1.58 | 1.70 | 1.88 | 1.72 |
| 43 | 3.62 | F 76% | 1.30 | 1.18 | 2.32 | 1.60 |
| 44 | 3.67 | F 66% | 2.33 | 1.12 | 0.73 | 1.39 |
| 45 | 3.75 | F 71% | 1.32 | 2.98 | 1.68 | 1.99 |
| 46 | 3.87 | F 61% | 1.62 | 0.87 | 1.12 | 1.20 |
| 47 | 3.97 | F 77% | 1.31 | 0.98 | 1.84 | 1.38 |
| 48 | 4.16 | F 84% | 2.24 | 0.93 | 1.54 | 1.57 |
| 49 | 4.19 | F 70% | 1.70 | 1.33 | 2.25 | 1.76 |
| 50 | 4.21 | F 78% | 2.34 | 0.59 | 1.72 | 1.55 |
| 51 | 4.54 | F 67% | 0.70 | 0.49 | 0.93 | 0.71 |
| 52 | 4.58 | F 52% | 1.31 | 0.29 | 0.97 | 0.86 |
| 53 | 4.70 | F 54% | 0.90 | 0.58 | 1.14 | 0.88 |
| 54 | 4.75 | F 49% | −0.08 | 0.51 | 2.44 | 0.95 |
| 55 | 4.83 | F 47% | 1.34 | 0.64 | 1.13 | 1.04 |
| 56 | 4.89 | Na 51% | 1.18 | 0.83 | 1.97 | 1.33 |
| 57 | 5.25 | Na 59% | 0.04 | 0.85 | 2.05 | 0.98 |
| 58 | 5.55 | F 86% | 0.71 | 0.25 | 1.51 | 0.82 |
| 59 | 5.66 | F 73% | −0.09 | 0.78 | 0.58 | 0.43 |
| 60 | 5.76 | F 65% | 0.79 | 1.03 | 1.31 | 1.05 |
| 61 | 5.78 | F 61% | 1.46 | 1.02 | 1.25 | 1.24 |
| 62 | 5.91 | F 56% | 0.30 | 0.86 | 1.16 | 0.77 |
| 63 | 6.01 | F 61% | 0.71 | 1.24 | 0.83 | 0.92 |
| 64 | 6.06 | Na 49% | 2.01 | 1.19 | 1.43 | 1.54 |
| 65 | 6.26 | F 85% | 0.36 | 0.27 | 0.70 | 0.44 |
| 66 | 6.38 | F 65% | 0.98 | 0.95 | 0.67 | 0.87 |
| 67 | 6.50 | F 79% | 0.34 | 0.70 | 0.56 | 0.53 |
| 68 | 6.53 | F 81% | 0.84 | 0.81 | 1.07 | 0.91 |
| 69 | 6.67 | F 53% | 1.20 | 0.84 | 1.16 | 1.06 |
| 70 | 6.71 | Na 49% | 1.99 | 0.58 | 1.21 | 1.26 |
| 71 | 6.79 | F 76% | 1.44 | 0.58 | 0.46 | 0.83 |
| 72 | 6.94 | F 84% | 0.78 | 0.60 | 0.71 | 0.70 |
| 73 | 7.03 | F 89% | 0.38 | 0.48 | 0.55 | 0.47 |
| 74 | 7.04 | F 88% | 0.22 | 0.61 | 0.64 | 0.49 |
| 75 | 7.10 | F 92% | 0.29 | 0.48 | 0.61 | 0.46 |
| 76 | 7.13 | F 91% | 0.63 | 0.52 | 0.50 | 0.55 |
| 77 | 7.33 | F 91% | 0.83 | 0.44 | 0.59 | 0.62 |
| 78 | 7.45 | F 87% | 0.55 | 0.06 | 0.42 | 0.34 |
| 79 | 7.55 | F 91% | 0.52 | 0.50 | 0.57 | 0.53 |
| 80 | 7.58 | F 97% | 0.61 | 0.52 | 0.80 | 0.64 |
| 81 | 7.68 | F 76% | 0.21 | 1.34 | 0.71 | 0.76 |
| 82 | 7.76 | F 92% | 0.82 | 0.39 | 0.66 | 0.63 |
| 83 | 7.80 | F 93% | 0.53 | 0.15 | 1.03 | 0.57 |
| 84 | 7.85 | F 92% | 0.93 | 0.13 | 0.58 | 0.55 |
| 85 | 8.12 | F 87% | 0.29 | 0.32 | 0.79 | 0.46 |
| 86 | 8.16 | F 84% | 0.39 | 0.41 | 0.37 | 0.39 |
| 87 | 8.26 | F 89% | 0.49 | 0.37 | 0.70 | 0.52 |
| 88 | 8.32 | F 97% | 0.19 | 0.43 | 0.34 | 0.32 |
| 89 | 8.42 | F 84% | 0.54 | 1.04 | 0.40 | 0.66 |
| 90 | 8.56 | F 88% | 1.08 | 0.66 | 0.65 | 0.80 |
| 91 | 8.70 | F 95% | 0.52 | 0.70 | 0.57 | 0.59 |
| 92 | 8.74 | F 90% | 0.42 | 0.51 | 0.50 | 0.48 |
| 93 | 8.97 | F 95% | 0.15 | 0.31 | 0.35 | 0.27 |
| 94 | 9.08 | F 90% | 0.57 | 0.66 | 0.61 | 0.61 |
| 95 | 9.17 | F 92% | 0.31 | 0.58 | 0.56 | 0.49 |
| 96 | 9.39 | F 88% | 0.84 | 0.38 | 0.38 | 0.53 |
| 97 | 9.51 | F 87% | 1.24 | 0.06 | 0.38 | 0.56 |
| 98 | 9.67 | F 84% | 1.16 | 0.03 | 0.61 | 0.60 |
| 99 | 9.87 | F 82% | 0.92 | 0.39 | 0.39 | 0.57 |
| 100 | 10.00 | F 81% | 0.53 | 0.36 | 0.31 | 0.40 |
| 101 | 10.45 | F 77% | 0.32 | 0.39 | 0.41 | 0.37 |
| 102 | 10.58 | F 80% | 0.43 | 0.26 | 0.33 | 0.34 |
| 103 | 10.88 | F 85% | 0.62 | −0.02 | 0.12 | 0.24 |
| 104 | 11.50 | F 88% | 0.34 | 0.22 | 0.83 | 0.46 |
| 105 | 11.89 | F 99% | 0.02 | 0.13 | 0.24 | 0.13 |
| 106 | 11.93 | F 91% | 0.39 | 0.37 | 0.42 | 0.39 |
| 107 | 12.12 | F 93% | 0.32 | 0.29 | 0.49 | 0.37 |
| 108 | 12.29 | F 98% | 0.36 | 0.18 | 0.43 | 0.32 |
| 109 | 12.39 | F 93% | 0.25 | −0.02 | 0.39 | 0.21 |
| 110 | 12.90 | F 86% | 0.41 | 0.26 | 0.29 | 0.32 |
| 111 | 13.10 | F 93% | 0.11 | 0.04 | 0.10 | 0.08 |
| 112 | 13.25 | F 80% | 0.33 | 0.31 | 0.46 | 0.37 |
| 113 | 13.35 | F 99% | 0.24 | 0.24 | 0.22 | 0.23 |
| 114 | 14.24 | F 80% | 0.20 | 0.17 | 0.19 | 0.19 |
| 115 | 14.41 | F 88% | 0.21 | 0.10 | 0.22 | 0.18 |
| 116 | 14.44 | F 84% | 0.35 | 0.35 | 0.33 | 0.34 |
| 117 | 14.74 | F 95% | 0.94 | 0.65 | 0.45 | 0.68 |
| 118 | 15.29 | F 85% | 0.46 | 0.31 | 0.23 | 0.33 |
| 119 | 15.34 | F 92% | 0.45 | 0.46 | 0.13 | 0.35 |
| 120 | 15.50 | F 98% | 0.39 | 0.49 | 0.32 | 0.40 |
| 121 | 15.66 | F 95% | 0.20 | 0.74 | 0.22 | 0.39 |
| 122 | 16.88 | F 87% | 0.28 | 0.01 | 0.09 | 0.13 |
| 123 | 17.00 | F 86% | 0.02 | −0.33 | −0.01 | −0.11 |
| 124 | 17.12 | F 80% | 0.21 | 0.25 | 0.62 | 0.36 |
| 125 | 17.44 | F 86% | 0.81 | 0.22 | 0.48 | 0.50 |
| 126 | 17.66 | F 89% | 0.28 | 0.35 | 0.30 | 0.31 |
| 127 | 17.76 | F 89% | 0.05 | 0.08 | 0.14 | 0.09 |
| 128 | 17.85 | F 85% | 0.22 | 0.29 | 0.42 | 0.31 |
| 129 | 17.90 | F 88% | 0.13 | 0.26 | 0.51 | 0.30 |
| 130 | 17.99 | F 91% | 0.09 | −0.05 | 0.13 | 0.06 |
| 131 | 18.11 | F 87% | 0.26 | 0.23 | 0.50 | 0.33 |
| 132 | 18.15 | F 90% | 0.31 | 0.20 | 0.35 | 0.29 |
| 133 | 18.36 | F 88% | 0.15 | 0.16 | 0.41 | 0.24 |
| 134 | 18.44 | F 76% | 0.40 | 0.29 | 0.30 | 0.33 |
| 135 | 18.72 | F 96% | 0.54 | 0.14 | 0.44 | 0.37 |
| 136 | 18.85 | F 95% | 0.53 | 0.24 | 0.21 | 0.32 |
| 137 | 18.86 | F 92% | −0.03 | −0.03 | −0.03 | −0.03 |
| 138 | 19.06 | F 92% | 0.05 | 0.03 | 0.02 | 0.03 |
| 139 | 19.13 | F 70% | 0.22 | 0.25 | 0.49 | 0.32 |
| 140 | 19.19 | F 84% | 0.12 | 0.15 | 0.25 | 0.17 |
| 141 | 20.03 | F 67% | 0.14 | 0.84 | 0.08 | 0.35 |
| 142 | 20.52 | F 97% | 0.37 | 0.44 | 0.09 | 0.30 |
| 143 | 21.03 | F 78% | −0.04 | 0.13 | −0.28 | −0.06 |
| 144 | 21.60 | Si 57% | 0.56 | 0.52 | 0.38 | 0.49 |
| 145 | 22.08 | Si 57% | 0.75 | 0.37 | 0.32 | 0.48 |
| 146 | 24.63 | Si 57% | −0.19 | 0.17 | −0.06 | −0.03 |
| 147 | 27.59 | F 100% | 0.04 | 0.03 | 0.05 | 0.04 |
| 148 | 37.65 | C 78% | −0.02 | −0.14 | −0.14 | −0.10 |
| 149 | 38.65 | C 78% | −0.07 | −0.06 | 0.01 | −0.04 |
| 150 | 38.78 | C 78% | 0.03 | 0.18 | 0.15 | 0.12 |

Over the whole mesh, with the branches numbered by frequency at each wave vector:

| Branch | Range (THz) | Mean γ | Its standard deviation | Heat capacity at 300 K (k) | Mostly |
| --- | --- | --- | --- | --- | --- |
| 1 | 0.16 to 0.79 | 1.52 | 1.42 | 0.999 | Pb 43% |
| 2 | 0.21 to 0.87 | 0.99 | 0.76 | 0.999 | F 36% |
| 3 | 0.36 to 1.03 | 1.36 | 0.84 | 0.998 | Pb 38% |
| 4 | 0.79 to 1.09 | 2.16 | 0.97 | 0.998 | F 43% |
| 5 | 0.90 to 1.16 | 2.18 | 0.72 | 0.998 | F 43% |
| 6 | 0.99 to 1.24 | 2.41 | 0.79 | 0.997 | F 46% |
| 7 | 1.12 to 1.31 | 2.50 | 1.13 | 0.997 | F 49% |
| 8 | 1.15 to 1.35 | 2.25 | 0.82 | 0.997 | F 47% |
| 9 | 1.24 to 1.41 | 1.95 | 0.50 | 0.996 | F 43% |
| 10 | 1.34 to 1.49 | 1.85 | 0.51 | 0.996 | F 44% |
| 11 | 1.40 to 1.55 | 2.00 | 0.53 | 0.995 | F 45% |
| 12 | 1.46 to 1.65 | 1.75 | 0.41 | 0.995 | F 43% |
| 13 | 1.51 to 1.69 | 1.89 | 0.49 | 0.995 | F 44% |
| 14 | 1.59 to 1.72 | 2.37 | 0.44 | 0.994 | F 50% |
| 15 | 1.67 to 1.78 | 2.50 | 0.53 | 0.994 | F 52% |
| 16 | 1.73 to 1.83 | 2.68 | 0.70 | 0.993 | F 53% |
| 17 | 1.78 to 1.87 | 2.35 | 0.50 | 0.993 | F 52% |
| 18 | 1.83 to 1.92 | 2.15 | 0.47 | 0.993 | F 53% |
| 19 | 1.88 to 1.98 | 1.99 | 0.38 | 0.992 | F 54% |
| 20 | 1.94 to 2.02 | 1.90 | 0.30 | 0.992 | F 54% |
| 21 | 1.99 to 2.10 | 1.68 | 0.35 | 0.991 | F 56% |
| 22 | 2.04 to 2.17 | 1.66 | 0.28 | 0.991 | F 56% |
| 23 | 2.12 to 2.23 | 1.82 | 0.25 | 0.990 | F 56% |
| 24 | 2.19 to 2.28 | 1.90 | 0.25 | 0.989 | F 59% |
| 25 | 2.23 to 2.35 | 1.92 | 0.23 | 0.989 | F 60% |
| 26 | 2.31 to 2.41 | 2.03 | 0.25 | 0.988 | F 61% |
| 27 | 2.37 to 2.47 | 2.09 | 0.26 | 0.987 | F 66% |
| 28 | 2.45 to 2.53 | 2.04 | 0.36 | 0.987 | F 64% |
| 29 | 2.48 to 2.61 | 1.99 | 0.44 | 0.986 | F 62% |
| 30 | 2.53 to 2.66 | 2.08 | 0.36 | 0.986 | F 63% |
| 31 | 2.61 to 2.72 | 1.90 | 0.35 | 0.985 | F 63% |
| 32 | 2.67 to 2.79 | 1.75 | 0.31 | 0.984 | F 60% |
| 33 | 2.74 to 2.84 | 1.48 | 0.33 | 0.984 | F 61% |
| 34 | 2.80 to 2.89 | 1.41 | 0.23 | 0.983 | F 62% |
| 35 | 2.86 to 3.02 | 1.27 | 0.23 | 0.982 | F 59% |
| 36 | 2.93 to 3.12 | 1.39 | 0.15 | 0.981 | F 63% |
| 37 | 3.04 to 3.18 | 1.37 | 0.21 | 0.980 | F 68% |
| 38 | 3.13 to 3.24 | 1.35 | 0.20 | 0.979 | F 67% |
| 39 | 3.17 to 3.30 | 1.41 | 0.22 | 0.978 | F 66% |
| 40 | 3.26 to 3.42 | 1.45 | 0.20 | 0.977 | F 68% |
| 41 | 3.35 to 3.49 | 1.63 | 0.17 | 0.975 | F 72% |
| 42 | 3.43 to 3.63 | 1.68 | 0.12 | 0.974 | F 73% |
| 43 | 3.51 to 3.65 | 1.61 | 0.14 | 0.973 | F 74% |
| 44 | 3.65 to 3.77 | 1.54 | 0.20 | 0.971 | F 68% |
| 45 | 3.75 to 3.92 | 1.54 | 0.21 | 0.970 | F 68% |
| 46 | 3.86 to 4.02 | 1.41 | 0.17 | 0.968 | F 68% |
| 47 | 3.95 to 4.10 | 1.40 | 0.21 | 0.966 | F 76% |
| 48 | 4.05 to 4.17 | 1.48 | 0.22 | 0.965 | F 79% |
| 49 | 4.10 to 4.25 | 1.44 | 0.20 | 0.964 | F 72% |
| 50 | 4.20 to 4.47 | 1.36 | 0.20 | 0.962 | F 71% |
| 51 | 4.40 to 4.57 | 0.92 | 0.14 | 0.958 | F 60% |
| 52 | 4.56 to 4.67 | 0.89 | 0.15 | 0.956 | F 51% |
| 53 | 4.67 to 4.76 | 0.98 | 0.23 | 0.954 | F 69% |
| 54 | 4.76 to 4.84 | 1.16 | 0.20 | 0.953 | F 49% |
| 55 | 4.84 to 4.94 | 1.01 | 0.22 | 0.951 | Na 54% |
| 56 | 4.90 to 5.05 | 1.16 | 0.17 | 0.949 | Na 56% |
| 57 | 5.20 to 5.33 | 0.87 | 0.07 | 0.943 | Na 56% |
| 58 | 5.52 to 5.61 | 0.66 | 0.12 | 0.937 | F 81% |
| 59 | 5.64 to 5.74 | 0.57 | 0.14 | 0.934 | F 70% |
| 60 | 5.73 to 5.85 | 0.92 | 0.19 | 0.931 | F 62% |
| 61 | 5.80 to 5.94 | 1.03 | 0.31 | 0.930 | F 69% |
| 62 | 5.92 to 6.04 | 1.13 | 0.27 | 0.928 | F 63% |
| 63 | 6.01 to 6.10 | 1.26 | 0.23 | 0.925 | F 55% |
| 64 | 6.07 to 6.21 | 0.86 | 0.20 | 0.923 | F 63% |
| 65 | 6.21 to 6.33 | 0.71 | 0.16 | 0.920 | F 69% |
| 66 | 6.32 to 6.42 | 0.82 | 0.15 | 0.918 | F 70% |
| 67 | 6.42 to 6.51 | 0.85 | 0.19 | 0.915 | F 70% |
| 68 | 6.49 to 6.62 | 0.99 | 0.17 | 0.914 | F 73% |
| 69 | 6.62 to 6.75 | 0.94 | 0.16 | 0.910 | F 64% |
| 70 | 6.70 to 6.85 | 0.95 | 0.19 | 0.907 | F 73% |
| 71 | 6.79 to 6.96 | 0.81 | 0.29 | 0.905 | F 74% |
| 72 | 6.93 to 7.02 | 0.59 | 0.12 | 0.902 | F 82% |
| 73 | 7.00 to 7.06 | 0.57 | 0.10 | 0.901 | F 85% |
| 74 | 7.05 to 7.12 | 0.56 | 0.09 | 0.899 | F 86% |
| 75 | 7.09 to 7.21 | 0.66 | 0.10 | 0.898 | F 85% |
| 76 | 7.15 to 7.27 | 0.61 | 0.08 | 0.896 | F 90% |
| 77 | 7.25 to 7.38 | 0.50 | 0.05 | 0.893 | F 89% |
| 78 | 7.36 to 7.51 | 0.48 | 0.09 | 0.889 | F 90% |
| 79 | 7.48 to 7.59 | 0.58 | 0.07 | 0.887 | F 91% |
| 80 | 7.56 to 7.64 | 0.63 | 0.04 | 0.886 | F 91% |
| 81 | 7.64 to 7.75 | 0.61 | 0.08 | 0.883 | F 87% |
| 82 | 7.72 to 7.79 | 0.55 | 0.09 | 0.881 | F 90% |
| 83 | 7.78 to 7.83 | 0.67 | 0.10 | 0.880 | F 87% |
| 84 | 7.85 to 8.06 | 0.49 | 0.05 | 0.875 | F 91% |
| 85 | 8.11 to 8.17 | 0.40 | 0.04 | 0.870 | F 85% |
| 86 | 8.13 to 8.26 | 0.50 | 0.10 | 0.868 | F 87% |
| 87 | 8.26 to 8.34 | 0.41 | 0.06 | 0.865 | F 94% |
| 88 | 8.30 to 8.43 | 0.54 | 0.10 | 0.863 | F 89% |
| 89 | 8.42 to 8.53 | 0.63 | 0.05 | 0.860 | F 88% |
| 90 | 8.52 to 8.64 | 0.65 | 0.07 | 0.857 | F 88% |
| 91 | 8.70 to 8.76 | 0.58 | 0.08 | 0.852 | F 93% |
| 92 | 8.75 to 8.87 | 0.56 | 0.07 | 0.850 | F 90% |
| 93 | 8.92 to 9.04 | 0.40 | 0.07 | 0.844 | F 94% |
| 94 | 9.04 to 9.14 | 0.55 | 0.10 | 0.841 | F 90% |
| 95 | 9.12 to 9.26 | 0.49 | 0.06 | 0.838 | F 89% |
| 96 | 9.30 to 9.41 | 0.46 | 0.13 | 0.832 | F 86% |
| 97 | 9.42 to 9.57 | 0.53 | 0.13 | 0.828 | F 89% |
| 98 | 9.65 to 9.71 | 0.50 | 0.06 | 0.822 | F 85% |
| 99 | 9.73 to 9.94 | 0.48 | 0.05 | 0.816 | F 84% |
| 100 | 9.93 to 10.12 | 0.45 | 0.05 | 0.811 | F 82% |
| 101 | 10.42 to 10.53 | 0.36 | 0.01 | 0.796 | F 77% |
| 102 | 10.50 to 10.64 | 0.35 | 0.02 | 0.793 | F 80% |
| 103 | 10.86 to 10.93 | 0.22 | 0.02 | 0.781 | F 85% |
| 104 | 11.53 to 11.77 | 0.39 | 0.05 | 0.754 | F 94% |
| 105 | 11.76 to 11.89 | 0.19 | 0.09 | 0.747 | F 97% |
| 106 | 11.90 to 12.11 | 0.35 | 0.08 | 0.743 | F 92% |
| 107 | 12.13 to 12.31 | 0.38 | 0.03 | 0.735 | F 95% |
| 108 | 12.30 to 12.36 | 0.30 | 0.04 | 0.730 | F 95% |
| 109 | 12.39 to 12.47 | 0.27 | 0.08 | 0.727 | F 94% |
| 110 | 12.85 to 13.01 | 0.35 | 0.08 | 0.709 | F 86% |
| 111 | 13.04 to 13.14 | 0.06 | 0.03 | 0.702 | F 90% |
| 112 | 13.17 to 13.35 | 0.25 | 0.06 | 0.696 | F 87% |
| 113 | 13.35 to 13.57 | 0.29 | 0.08 | 0.692 | F 92% |
| 114 | 14.24 to 14.32 | 0.18 | 0.02 | 0.659 | F 80% |
| 115 | 14.35 to 14.43 | 0.32 | 0.05 | 0.655 | F 86% |
| 116 | 14.42 to 14.64 | 0.24 | 0.04 | 0.650 | F 88% |
| 117 | 14.72 to 14.77 | 0.66 | 0.01 | 0.641 | F 95% |
| 118 | 15.24 to 15.34 | 0.33 | 0.01 | 0.622 | F 84% |
| 119 | 15.34 to 15.39 | 0.37 | 0.02 | 0.619 | F 94% |
| 120 | 15.43 to 15.58 | 0.38 | 0.01 | 0.614 | F 97% |
| 121 | 15.61 to 15.74 | 0.40 | 0.01 | 0.607 | F 96% |
| 122 | 16.90 to 17.06 | 0.02 | 0.13 | 0.560 | F 86% |
| 123 | 16.98 to 17.14 | 0.07 | 0.14 | 0.557 | F 85% |
| 124 | 17.14 to 17.36 | 0.30 | 0.04 | 0.549 | F 82% |
| 125 | 17.36 to 17.49 | 0.42 | 0.06 | 0.543 | F 84% |
| 126 | 17.46 to 17.71 | 0.34 | 0.06 | 0.539 | F 86% |
| 127 | 17.68 to 17.79 | 0.19 | 0.04 | 0.532 | F 88% |
| 128 | 17.73 to 17.88 | 0.22 | 0.04 | 0.529 | F 92% |
| 129 | 17.88 to 18.00 | 0.23 | 0.07 | 0.525 | F 91% |
| 130 | 17.98 to 18.09 | 0.22 | 0.06 | 0.521 | F 91% |
| 131 | 18.10 to 18.18 | 0.31 | 0.04 | 0.518 | F 91% |
| 132 | 18.17 to 18.34 | 0.26 | 0.02 | 0.514 | F 90% |
| 133 | 18.34 to 18.48 | 0.29 | 0.02 | 0.509 | F 88% |
| 134 | 18.42 to 18.77 | 0.31 | 0.05 | 0.500 | F 86% |
| 135 | 18.71 to 18.87 | 0.25 | 0.14 | 0.495 | F 89% |
| 136 | 18.85 to 18.93 | 0.08 | 0.13 | 0.492 | F 92% |
| 137 | 18.86 to 19.06 | 0.24 | 0.08 | 0.490 | F 86% |
| 138 | 19.05 to 19.09 | 0.06 | 0.04 | 0.486 | F 90% |
| 139 | 19.15 to 19.18 | 0.11 | 0.02 | 0.482 | F 91% |
| 140 | 19.19 to 19.77 | 0.38 | 0.03 | 0.474 | F 64% |
| 141 | 19.92 to 20.45 | 0.36 | 0.02 | 0.451 | F 65% |
| 142 | 20.52 to 20.58 | 0.30 | 0.01 | 0.436 | F 96% |
| 143 | 20.99 to 21.14 | −0.07 | 0.02 | 0.419 | F 79% |
| 144 | 21.62 to 22.00 | 0.50 | 0.01 | 0.397 | Si 56% |
| 145 | 22.11 to 22.57 | 0.48 | 0.01 | 0.378 | Si 56% |
| 146 | 24.61 to 24.90 | −0.02 | 0.01 | 0.312 | Si 57% |
| 147 | 27.59 to 27.60 | 0.04 | 0.00 | 0.242 | F 100% |
| 148 | 37.66 to 37.83 | −0.09 | 0.01 | 0.087 | C 78% |
| 149 | 38.64 to 38.79 | −0.02 | 0.03 | 0.079 | C 78% |
| 150 | 38.78 to 38.97 | 0.09 | 0.03 | 0.077 | C 78% |

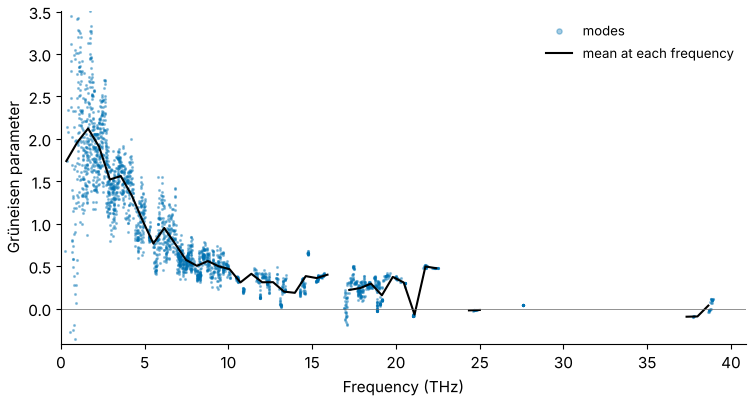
The volume Grüneisen parameters of 2,500 modes of ordering F3-1 picked at random from the mesh, of which 12 lie outside the plot. A positive one softens as the crystal swells. Modes with a negative one hold 1.5% of the heat capacity at 300 K.

#### Expansion to first order

Warming at a fixed cell builds up a thermal pressure, positive in compression, whose slope with temperature is Σ c·γᵢ/V over the modes, where c is a mode's heat capacity. Letting the cell yield turns that into α = S·Σ c·γ/V. At 300 K, Cv = 2.4261 k per atom and V = 14.123 Å³ per atom, so Cv/V = 2.3717 MPa/K.

| Direction | γ, weighted by heat capacity | Thermal pressure's slope (MPa/K) | α (10⁻⁶/K) |
| --- | --- | --- | --- |
| xx | 1.174 | 2.783 | 37.29 |
| yy | 1.018 | 2.414 | 33.85 |
| zz | 0.971 | 2.302 | 16.14 |
| yz | −0.078 | −0.185 | −34.35 |
| xz | 0.065 | 0.154 | 29.20 |
| xy | −0.115 | −0.272 | −45.85 |

The first three add up to a volume coefficient of 87.3×10⁻⁶/K, and the shears are engineering strains. The tensor's principal values are 5.6, 13.4, 68.2×10⁻⁶/K. Zero-point motion alone swells the static cell by 1.01% in volume. The heat capacity at constant pressure adds T·V·α·C·α, which is 0.0755 k per atom at 300 K.

| T (K) | γ = αBV/Cv | α along a (10⁻⁶/K) | along b | along c | α volume | Volume over the static one (%) | Cp (J/(K mol of atoms)) |
| --- | --- | --- | --- | --- | --- | --- | --- |
| 30 | 2.151 | 12.83 | 7.05 | 3.91 | 28.26 | 1.038 | 3.328 |
| 40 | 2.027 | 17.19 | 8.93 | 6.11 | 38.09 | 1.071 | 4.767 |
| 50 | 1.916 | 20.52 | 10.34 | 8.33 | 45.77 | 1.113 | 6.067 |
| 75 | 1.688 | 25.98 | 12.91 | 13.19 | 58.97 | 1.246 | 8.902 |
| 100 | 1.527 | 29.30 | 14.68 | 16.71 | 67.26 | 1.404 | 11.259 |
| 125 | 1.411 | 31.53 | 15.94 | 19.18 | 72.85 | 1.580 | 13.226 |
| 150 | 1.326 | 33.12 | 16.87 | 20.95 | 76.83 | 1.767 | 14.884 |
| 200 | 1.211 | 35.20 | 18.15 | 23.21 | 82.05 | 2.166 | 17.493 |
| 250 | 1.139 | 36.45 | 18.97 | 24.54 | 85.22 | 2.584 | 19.394 |
| 300 | 1.093 | 37.27 | 19.53 | 25.38 | 87.28 | 3.016 | 20.799 |
| 350 | 1.061 | 37.81 | 19.92 | 25.93 | 88.67 | 3.456 | 21.861 |
| 400 | 1.039 | 38.20 | 20.21 | 26.32 | 89.66 | 3.902 | 22.685 |
| 450 | 1.022 | 38.48 | 20.42 | 26.60 | 90.37 | 4.352 | 23.341 |

Under 30 K the mesh is too coarse for the few modes that count. By 500 K the strain from warming has passed 1.7% in the mean or 3% in one direction, and a theory of first order gives no value.

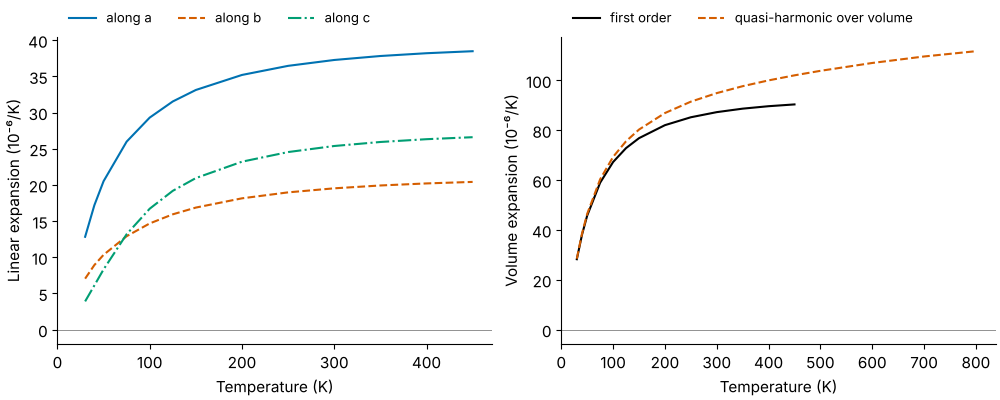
The coefficients of thermal expansion of ordering F3-1, along the conventional cell's axes to first order (left) and of its volume (right). The first-order curves end before the strain from warming passes 1.7% in the mean or 3% in one direction. The quasi-harmonic curve ends where its least free energy leaves the volumes in the fit, or at 1,000 K.

#### The quasi-harmonic approximation over volume

At each of these volumes the cell's shape and the atoms were relaxed in the static potential, and the phonons were calculated again. Energies are in meV per atom, the static one being measured from the static minimum.

| Change (%) | Volume (Å³/atom) | Static energy | Static pressure (GPa) | Lowest mode (THz) | Mean (THz) | Phonons' free energy at 0 K | 300 K | 600 K | 900 K | In the fit |
| --- | --- | --- | --- | --- | --- | --- | --- | --- | --- | --- |
| −3.5 | 13.629 | 1.74 | 1.176 | 0.16 | 9.333 | 57.90 | 14.98 | −93.48 | −239.32 | yes |
| −2.0 | 13.840 | 0.55 | 0.635 | 0.16 | 9.258 | 57.43 | 13.63 | −96.03 | −243.10 | yes |
| −1.0 | 13.982 | 0.14 | 0.311 | 0.15 | 9.215 | 57.16 | 12.92 | −97.36 | −245.07 | yes |
| 0.0 | 14.123 | 0.00 | 0.000 | 0.16 | 9.173 | 56.91 | 12.21 | −98.70 | −247.05 | yes |
| 1.0 | 14.264 | 0.13 | −0.282 | 0.15 | 9.129 | 56.63 | 11.32 | −100.40 | −249.58 | yes |
| 2.0 | 14.405 | 0.49 | −0.542 | 0.15 | 9.089 | 56.38 | 10.50 | −101.96 | −251.89 | yes |
| 3.5 | 14.617 | 1.44 | −0.887 | 0.14 | 9.033 | 56.04 | 9.44 | −103.98 | −254.89 | yes |
| 5.0 | 14.829 | 2.82 | −1.199 | 0.13 | 8.984 | 55.73 | 8.52 | −105.73 | −257.50 | yes |
| 7.0 | 15.111 | 5.26 | −1.553 | 0.14 | 8.921 | 55.34 | 7.14 | −108.37 | −261.42 | yes |
| 9.5 | 15.464 | 9.03 | −1.852 | 0.10 | 8.856 | 54.94 | 5.53 | −111.49 | −266.07 | yes |

The static energy is fitted by a third-order Birch–Murnaghan curve, which gives the calculated pressures within 0.04 GPa, and the phonons' free energy by a parabola, which misses it at 300 K by at most 0.105 meV per atom. Their sum F is least at the equilibrium volume. There B = V·∂²F/∂V², α = (∂s/∂V)/B with s the entropy, and Cp = Cv + T·V·B·α².

| T (K) | Volume (Å³/atom) | B (GPa) | α volume (10⁻⁶/K) | The same to first order | Cp (J/(K mol of atoms)) |
| --- | --- | --- | --- | --- | --- |
| 0 | 14.2652 | 28.6 | 0.0 | 0.0 | 0.000 |
| 50 | 14.2808 | 28.3 | 46.5 | 45.8 | 6.164 |
| 75 | 14.3000 | 28.1 | 60.3 | 59.0 | 8.990 |
| 100 | 14.3234 | 27.8 | 69.3 | 67.3 | 11.340 |
| 125 | 14.3491 | 27.5 | 75.6 | 72.9 | 13.300 |
| 150 | 14.3771 | 27.2 | 80.3 | 76.8 | 14.954 |
| 200 | 14.4377 | 26.5 | 86.9 | 82.0 | 17.554 |
| 250 | 14.5024 | 25.9 | 91.5 | 85.2 | 19.447 |
| 300 | 14.5699 | 25.3 | 94.9 | 87.3 | 20.845 |
| 350 | 14.6406 | 24.6 | 97.7 | 88.7 | 21.901 |
| 400 | 14.7131 | 24.0 | 100.0 | 89.7 | 22.720 |
| 450 | 14.7875 | 23.4 | 102.0 | 90.4 | 23.372 |
| 500 | 14.8637 | 22.8 | 103.9 | none | 23.905 |
| 600 | 15.0216 | 21.7 | 107.0 | none | 24.729 |
| 700 | 15.1850 | 20.7 | 109.6 | none | 25.347 |
| 800 | 15.3543 | 19.7 | 111.7 | none | 25.836 |

By 900 K the least free energy has left the volumes in the fit, and no value is given.

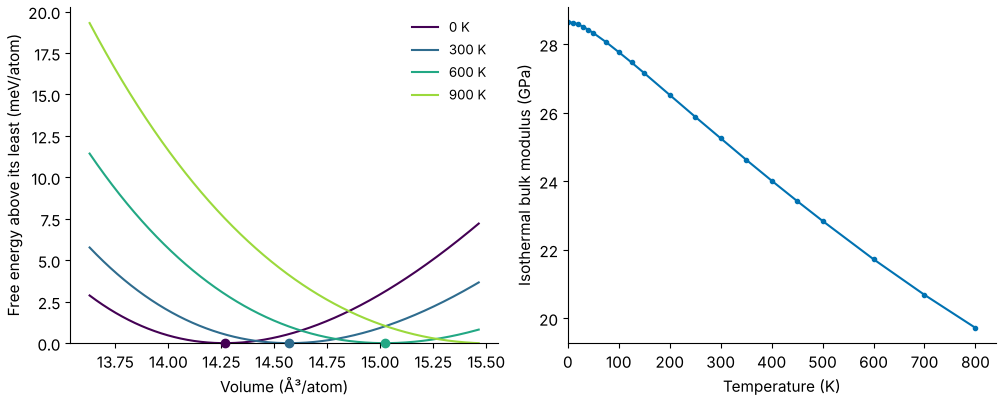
The fitted quasi-harmonic free energy of ordering F3-1 against volume, each curve measured from its own lowest value, with a dot on each minimum that lies inside the range (left). The bulk modulus is the curvature at the minimum (right).

#### Error bars

The first-order calculation was repeated with a supercell of 1200 atoms, a mesh of 6×4×4 and strains of ±1.0%. Its lowest mode is 0.16 THz. At 300 K the two runs give the following.

| Run | α along a (10⁻⁶/K) | along b | along c | α volume | γ = αBV/Cv | Static B (GPa) | Cp (J/(K mol of atoms)) | Entropy (J/(K mol of atoms)) |
| --- | --- | --- | --- | --- | --- | --- | --- | --- |
| Main | 37.27 | 19.53 | 25.38 | 87.28 | 1.09 | 29.70 | 20.80 | 27.36 |
| Repeated | 41.05 | 17.69 | 31.49 | 91.38 | 1.14 | 29.52 | 20.86 | 27.37 |

The fit over volume was repeated without an outer volume.

| Fit | B (GPa) | α volume (10⁻⁶/K) |
| --- | --- | --- |
| All volumes | 25.25 | 94.91 |
| Without the smallest | 25.17 | 94.98 |
| Without the largest | 25.88 | 91.77 |

The potential was tested against r²SCAN+rVV10 (with parallel spins, and U = 2.50 eV on Mn, from the calculation of U) in a cell of 50 atoms of ordering F3-1, at rest and with every atom moved at random by about 0.06 Å along each axis, one way and then the opposite way. The part of the forces that changes sign is harmonic, and the part that keeps its sign is anharmonic.

| Part | DFT's rms force (eV/Å) | The potential's over DFT's, by least squares | Rms miss |
| --- | --- | --- | --- |
| Harmonic | 1.3737 | 1.00 | 4% |
| Anharmonic | 0.3045 | 0.99 | 3% |

Scaling each set of constants to match DFT gives a further row. The expansion goes as the cubic constants over the square of the harmonic ones, γ as their plain ratio, B as the harmonic ones, and the entropy as −1.5R times their logarithm.

| Value | Source | Arithmetic | Change |
| --- | --- | --- | --- |
| Volume expansion, first order (10⁻⁶/K) | supercell, mesh and strain | 91.38 − 87.28 | 4.10 |
| Volume expansion, first order (10⁻⁶/K) | the two theories | 94.91 − 87.28 | 7.63 |
| Volume expansion, first order (10⁻⁶/K) | the overall force ratio to DFT | 87.28 × (1.00²/0.99 − 1) | 0.88 |
| Volume expansion, quasi-harmonic over volume (10⁻⁶/K) | the two theories | 87.28 − 94.91 | −7.63 |
| Volume expansion, quasi-harmonic over volume (10⁻⁶/K) | the fit's range | 91.77 − 94.91 | −3.14 |
| Volume expansion, quasi-harmonic over volume (10⁻⁶/K) | the overall force ratio to DFT | 94.91 × (1.00²/0.99 − 1) | 0.96 |
| Grüneisen parameter, αBV/Cv | supercell, mesh and strain | 1.14 − 1.09 | 0.05 |
| Grüneisen parameter, αBV/Cv | the two theories | 7.63 × 0.0125, which is BV/Cv in 10⁶ K | 0.10 |
| Grüneisen parameter, αBV/Cv | the overall force ratio to DFT | 1.09 × (1.00/0.99 − 1) | 0.01 |
| Cp (J/(K mol of atoms)) | supercell, mesh and strain | 20.86 − 20.80 | 0.06 |
| Cp (J/(K mol of atoms)) | the expansion's bar | 2 × 8.71/87.28 × 0.63, which is Cp − Cv | 0.13 |
| Vibrational entropy (J/(K mol of atoms)) | supercell, mesh and strain | 27.37 − 27.36 | 0.01 |
| Vibrational entropy (J/(K mol of atoms)) | the overall force ratio to DFT | 1.5R × ln 1.00 | 0.00 |
| Static bulk modulus (GPa) | supercell, mesh and strain | 29.52 − 29.70 | −0.18 |
| Static bulk modulus (GPa) | the overall force ratio to DFT | 29.70 × (1/1.00 − 1) | 0.00 |
| Bulk modulus, quasi-harmonic over volume (GPa) | the fit's range | 25.88 − 25.25 | 0.63 |
| Bulk modulus, quasi-harmonic over volume (GPa) | the overall force ratio to DFT | 25.25 × (1/1.00 − 1) | 0.00 |

A value's bar is the root of the sum of the squares of its changes, and at least one in the last place that is printed.

### Ordering F3-5

The ordering (P1, 50 atoms) was taken from DFT and relaxed again in the learned potential, since phonons need a structure at rest in the forces that are used. Its volume went from 13.947 to 14.183 Å³ per atom, a change of 1.7%, and the furthest that an atom moved within the cell was 0.170 Å. The conventional cell is then a = 7.621, b = 10.050 and c = 10.260 Å, with α = 84.1°, β = 74.6° and γ = 69.4°.

The force constants come from moving each of the 50 atoms of the primitive cell by ±0.02 Å along three axes, in a supercell of 2850 atoms whose shortest repeat is 36.0 Å. On a mesh of 8×6×6 wave vectors, which avoids Γ, the frequencies reach 39.12 THz and average 9.18 THz. The lowest is 0.12 THz, so none is imaginary.

The mesh's modes are spread as follows, per atom of the crystal. Each mode is divided among the elements by their shares of its kinetic energy.

| Frequency (THz) | All | C | F | Na | Si | Mn | Se | Pt | Pb |
| --- | --- | --- | --- | --- | --- | --- | --- | --- | --- |
| 0.00 to 1.30 | 0.1629 | 0.0021 | 0.0661 | 0.0038 | 0.0010 | 0.0023 | 0.0044 | 0.0209 | 0.0624 |
| 1.30 to 2.61 | 0.4262 | 0.0052 | 0.2360 | 0.0151 | 0.0032 | 0.0079 | 0.0131 | 0.0362 | 0.1094 |
| 2.61 to 3.91 | 0.3036 | 0.0007 | 0.1999 | 0.0199 | 0.0050 | 0.0057 | 0.0085 | 0.0173 | 0.0466 |
| 3.91 to 5.22 | 0.2229 | 0.0001 | 0.1363 | 0.0662 | 0.0011 | 0.0030 | 0.0028 | 0.0044 | 0.0090 |
| 5.22 to 6.52 | 0.2082 | 0.0000 | 0.1281 | 0.0696 | 0.0006 | 0.0007 | 0.0011 | 0.0018 | 0.0063 |
| 6.52 to 7.82 | 0.3161 | 0.0000 | 0.2600 | 0.0483 | 0.0004 | 0.0006 | 0.0014 | 0.0033 | 0.0022 |
| 7.82 to 9.13 | 0.2444 | 0.0000 | 0.2207 | 0.0112 | 0.0002 | 0.0010 | 0.0005 | 0.0095 | 0.0013 |
| 9.13 to 10.43 | 0.1286 | 0.0000 | 0.1095 | 0.0033 | 0.0002 | 0.0059 | 0.0042 | 0.0044 | 0.0011 |
| 10.43 to 11.74 | 0.0668 | 0.0000 | 0.0574 | 0.0008 | 0.0001 | 0.0049 | 0.0028 | 0.0001 | 0.0007 |
| 11.74 to 13.04 | 0.1238 | 0.0000 | 0.1149 | 0.0004 | 0.0004 | 0.0001 | 0.0074 | 0.0001 | 0.0005 |
| 13.04 to 14.34 | 0.0764 | 0.0000 | 0.0671 | 0.0004 | 0.0036 | 0.0001 | 0.0049 | 0.0001 | 0.0002 |
| 14.34 to 15.65 | 0.1321 | 0.0000 | 0.1209 | 0.0006 | 0.0081 | 0.0006 | 0.0014 | 0.0002 | 0.0001 |
| 15.65 to 16.95 | 0.0224 | 0.0000 | 0.0202 | 0.0000 | 0.0000 | 0.0005 | 0.0000 | 0.0016 | 0.0000 |
| 16.95 to 18.26 | 0.1826 | 0.0000 | 0.1592 | 0.0002 | 0.0003 | 0.0070 | 0.0031 | 0.0128 | 0.0001 |
| 18.26 to 19.56 | 0.1804 | 0.0047 | 0.1515 | 0.0001 | 0.0006 | 0.0174 | 0.0004 | 0.0056 | 0.0001 |
| 19.56 to 20.86 | 0.0425 | 0.0000 | 0.0382 | 0.0002 | 0.0008 | 0.0019 | 0.0001 | 0.0014 | 0.0000 |
| 20.86 to 22.17 | 0.0414 | 0.0000 | 0.0250 | 0.0000 | 0.0123 | 0.0002 | 0.0037 | 0.0001 | 0.0000 |
| 22.17 to 23.47 | 0.0186 | 0.0000 | 0.0076 | 0.0000 | 0.0106 | 0.0002 | 0.0001 | 0.0001 | 0.0000 |
| 23.47 to 24.78 | 0.0007 | 0.0000 | 0.0003 | 0.0000 | 0.0004 | 0.0000 | 0.0000 | 0.0000 | 0.0000 |
| 24.78 to 26.08 | 0.0193 | 0.0000 | 0.0082 | 0.0000 | 0.0111 | 0.0000 | 0.0000 | 0.0000 | 0.0000 |
| 27.38 to 28.69 | 0.0200 | 0.0000 | 0.0200 | 0.0000 | 0.0000 | 0.0000 | 0.0000 | 0.0000 | 0.0000 |
| 36.51 to 37.82 | 0.0200 | 0.0157 | 0.0043 | 0.0000 | 0.0000 | 0.0000 | 0.0000 | 0.0000 | 0.0000 |
| 37.82 to 39.12 | 0.0400 | 0.0313 | 0.0087 | 0.0000 | 0.0000 | 0.0000 | 0.0000 | 0.0000 | 0.0000 |

#### Heat capacity and entropy

With x = hν/kT, a mode adds k·x²eˣ/(eˣ − 1)² to the heat capacity, k[x/(eˣ − 1) − ln(1 − e⁻ˣ)] to the entropy, and hν/2 + kT ln(1 − e⁻ˣ) to the free energy. These are averaged over the mesh, and given per atom. The mean square frequency is 140.69 THz², which corresponds to a Debye temperature of (h/k)·√(5⟨ν²⟩/3) = 735 K.

| T (K) | Free energy (meV) | Energy (meV) | Entropy (k) | Cv (k) | Cv (J/(g K)) |
| --- | --- | --- | --- | --- | --- |
| 0 | 56.96 | 56.96 | 0.0000 | 0.0000 | 0.0000 |
| 30 | 56.78 | 57.34 | 0.2164 | 0.3987 | 0.0764 |
| 40 | 56.54 | 57.76 | 0.3548 | 0.5686 | 0.1090 |
| 50 | 56.17 | 58.32 | 0.4984 | 0.7221 | 0.1384 |
| 75 | 54.71 | 60.24 | 0.8566 | 1.0569 | 0.2026 |
| 100 | 52.49 | 62.83 | 1.2000 | 1.3349 | 0.2559 |
| 125 | 49.55 | 65.96 | 1.5234 | 1.5654 | 0.3001 |
| 150 | 45.94 | 69.55 | 1.8264 | 1.7584 | 0.3370 |
| 200 | 36.86 | 77.81 | 2.3757 | 2.0580 | 0.3945 |
| 250 | 25.56 | 87.16 | 2.8592 | 2.2717 | 0.4354 |
| 300 | 12.30 | 97.30 | 3.2877 | 2.4256 | 0.4649 |
| 350 | −2.70 | 108.00 | 3.6705 | 2.5383 | 0.4865 |
| 400 | −19.27 | 119.13 | 4.0152 | 2.6223 | 0.5026 |
| 450 | −37.26 | 130.57 | 4.3279 | 2.6863 | 0.5149 |
| 500 | −56.53 | 142.26 | 4.6136 | 2.7359 | 0.5244 |
| 600 | −98.52 | 166.16 | 5.1192 | 2.8063 | 0.5379 |
| 700 | −144.56 | 190.55 | 5.5555 | 2.8525 | 0.5468 |
| 800 | −194.12 | 215.28 | 5.9386 | 2.8843 | 0.5528 |
| 900 | −246.79 | 240.24 | 6.2797 | 2.9069 | 0.5572 |
| 1000 | −302.25 | 265.36 | 6.5868 | 2.9236 | 0.5604 |

#### Stiffness

The cell was strained by ±0.6% in each of the six Voigt directions, with shears as engineering strains, and its atoms were relaxed each time. x, y and z are the Cartesian axes in which the conventional cell's unit vectors are a = (1.000, 0.000, 0.001), b = (0.353, 0.936, 0.000), c = (0.264, 0.010, 0.964). Stresses are in GPa, and positive in tension.

| Strain | xx | yy | zz | yz | xz | xy | Energy (meV/atom) | Largest shift (Å) |
| --- | --- | --- | --- | --- | --- | --- | --- | --- |
| +xx | 0.294 | 0.064 | 0.070 | 0.019 | 0.003 | 0.021 | 0.080 | 0.044 |
| −xx | −0.338 | −0.083 | −0.093 | −0.021 | 0.000 | −0.011 | 0.088 | 0.030 |
| +yy | 0.069 | 0.252 | 0.095 | 0.010 | 0.009 | 0.011 | 0.067 | 0.030 |
| −yy | −0.080 | −0.266 | −0.106 | −0.009 | −0.008 | −0.009 | 0.070 | 0.029 |
| +zz | 0.075 | 0.092 | 0.301 | 0.002 | −0.009 | 0.011 | 0.080 | 0.047 |
| −zz | −0.091 | −0.109 | −0.313 | −0.001 | 0.009 | −0.006 | 0.082 | 0.044 |
| +yz | 0.019 | 0.007 | 0.001 | 0.087 | 0.000 | −0.013 | 0.023 | 0.015 |
| −yz | −0.021 | −0.012 | −0.002 | −0.087 | 0.000 | 0.013 | 0.023 | 0.018 |
| +xz | 0.000 | 0.007 | −0.010 | 0.000 | 0.066 | 0.003 | 0.018 | 0.013 |
| −xz | −0.001 | −0.008 | 0.009 | 0.000 | −0.068 | −0.003 | 0.018 | 0.013 |
| +xy | 0.013 | 0.008 | 0.007 | −0.013 | 0.004 | 0.056 | 0.015 | 0.011 |
| −xy | −0.018 | −0.012 | −0.011 | 0.013 | −0.003 | −0.055 | 0.015 | 0.014 |

Each column of the stiffness is the difference between two such stresses over 0.012. So C₁₁ = (0.294 − (−0.338))/0.012 = 52.6 GPa. Making the matrix symmetric and giving it the relaxed structure's symmetry changes no entry by more than 0.1 GPa.

| C (GPa) | xx | yy | zz | yz | xz | xy |
| --- | --- | --- | --- | --- | --- | --- |
| xx | 52.6 | 12.3 | 13.7 | 3.3 | 0.2 | 2.6 |
| yy | 12.3 | 43.2 | 16.7 | 1.6 | 1.3 | 1.7 |
| zz | 13.7 | 16.7 | 51.2 | 0.3 | −1.6 | 1.5 |
| yz | 3.3 | 1.6 | 0.3 | 14.6 | 0.0 | −2.2 |
| xz | 0.2 | 1.3 | −1.6 | 0.0 | 11.2 | 0.5 |
| xy | 2.6 | 1.7 | 1.5 | −2.2 | 0.5 | 9.3 |

Its least eigenvalue is 8.1 GPa, so it resists every strain. Its inverse is the compliance S, and one over the sum of S's upper left nine entries is the static bulk modulus under even pressure, 24.9 GPa.

#### Grüneisen parameters

The force constants were calculated again in each of the twelve strained cells. A mode with eigenvector e and angular frequency ω then has γᵢ = −⟨e|∂D/∂εᵢ|e⟩/(2ω²) = −∂ln ω/∂εᵢ, where D is the dynamical matrix, and its volume parameter is the mean of γ along x, y and z. The optical modes at Γ are these. Modes within 0.005 THz share their mean. No separate long-range electric term is added to the phonons, so the splitting of longitudinal from transverse optical modes is missing at Γ and rough near it.

| Mode | THz | Mostly | γ xx | γ yy | γ zz | γ volume |
| --- | --- | --- | --- | --- | --- | --- |
| 4 | 0.71 | Pb 52% | 14.41 | 15.67 | 4.37 | 11.48 |
| 5 | 0.93 | Pb 47% | −1.30 | 0.50 | −0.96 | −0.59 |
| 6 | 1.01 | F 51% | 1.04 | 2.97 | 0.90 | 1.64 |
| 7 | 1.11 | F 81% | 5.35 | 7.49 | 7.25 | 6.69 |
| 8 | 1.25 | Pb 41% | −0.35 | 0.29 | 0.77 | 0.24 |
| 9 | 1.31 | F 43% | 0.35 | 1.37 | 1.42 | 1.05 |
| 10 | 1.38 | Pb 48% | 1.48 | 1.96 | 2.16 | 1.87 |
| 11 | 1.39 | F 54% | 1.85 | 2.47 | 1.03 | 1.78 |
| 12 | 1.44 | F 45% | 0.92 | 2.44 | 1.01 | 1.46 |
| 13 | 1.59 | Pb 46% | 2.46 | 1.66 | 1.04 | 1.72 |
| 14 | 1.64 | Pb 44% | 2.86 | 2.92 | 1.08 | 2.29 |
| 15 | 1.68 | F 58% | 3.18 | 1.55 | 2.08 | 2.27 |
| 16 | 1.72 | F 67% | 2.44 | 2.86 | 2.33 | 2.54 |
| 17 | 1.82 | F 49% | 1.44 | 0.85 | 1.07 | 1.12 |
| 18 | 1.85 | F 63% | 1.15 | 0.19 | 1.15 | 0.83 |
| 19 | 1.90 | F 64% | −0.28 | 0.88 | −1.34 | −0.25 |
| 20 | 2.03 | F 69% | 1.03 | 1.76 | 1.85 | 1.55 |
| 21 | 2.09 | F 57% | 0.94 | 0.43 | 1.07 | 0.81 |
| 22 | 2.16 | F 64% | 0.75 | 2.10 | 1.87 | 1.58 |
| 23 | 2.18 | F 47% | 1.91 | 1.28 | 2.30 | 1.83 |
| 24 | 2.21 | F 71% | 2.26 | 2.05 | 1.96 | 2.09 |
| 25 | 2.24 | F 43% | 0.84 | 0.60 | 1.84 | 1.09 |
| 26 | 2.37 | F 43% | 1.45 | 1.01 | 1.90 | 1.45 |
| 27 | 2.45 | F 70% | 0.69 | 1.60 | 0.55 | 0.94 |
| 28 | 2.52 | F 61% | 1.97 | 1.98 | 1.54 | 1.83 |
| 29 | 2.56 | F 53% | 1.99 | 1.05 | 1.71 | 1.59 |
| 30 | 2.56 | F 62% | 1.69 | 0.86 | 0.77 | 1.11 |
| 31 | 2.63 | F 53% | 1.20 | 1.35 | 1.11 | 1.22 |
| 32 | 2.76 | F 72% | 3.62 | 0.82 | 0.24 | 1.56 |
| 33 | 2.80 | F 46% | 2.05 | 0.92 | 0.83 | 1.27 |
| 34 | 2.84 | F 64% | 3.54 | 1.18 | 0.62 | 1.78 |
| 35 | 2.88 | F 69% | 1.01 | 0.90 | 0.36 | 0.76 |
| 36 | 3.03 | F 63% | 0.49 | 0.62 | 1.48 | 0.87 |
| 37 | 3.07 | F 47% | 0.72 | 0.78 | 1.43 | 0.98 |
| 38 | 3.17 | F 69% | 1.09 | 1.37 | 0.89 | 1.12 |
| 39 | 3.24 | F 77% | 1.03 | 1.41 | 0.51 | 0.99 |
| 40 | 3.33 | F 69% | 1.40 | 1.79 | 0.59 | 1.26 |
| 41 | 3.34 | F 79% | 1.15 | 0.51 | 1.96 | 1.21 |
| 42 | 3.52 | F 74% | 1.22 | 1.28 | 1.57 | 1.36 |
| 43 | 3.66 | F 79% | 1.31 | 1.33 | 1.82 | 1.49 |
| 44 | 3.68 | F 78% | 1.68 | 0.75 | 2.07 | 1.50 |
| 45 | 3.86 | F 63% | 0.84 | 2.01 | 1.21 | 1.35 |
| 46 | 3.92 | F 79% | 2.67 | 0.39 | 2.20 | 1.75 |
| 47 | 4.05 | F 65% | 1.48 | 0.38 | 1.70 | 1.19 |
| 48 | 4.13 | F 87% | 0.79 | 0.94 | 2.02 | 1.25 |
| 49 | 4.21 | F 53% | 1.52 | 0.52 | 1.09 | 1.04 |
| 50 | 4.43 | F 59% | 0.84 | 0.84 | 1.48 | 1.05 |
| 51 | 4.51 | F 59% | 1.57 | 0.79 | 1.93 | 1.43 |
| 52 | 4.56 | F 75% | 1.95 | 0.40 | 0.95 | 1.10 |
| 53 | 4.68 | F 52% | 1.23 | 1.12 | 1.88 | 1.41 |
| 54 | 4.72 | F 69% | 1.27 | 0.21 | 2.10 | 1.20 |
| 55 | 4.97 | Na 58% | 0.08 | 1.15 | 2.34 | 1.19 |
| 56 | 5.23 | F 50% | 0.86 | 1.34 | 1.77 | 1.32 |
| 57 | 5.27 | Na 60% | 1.21 | 1.56 | 0.20 | 0.99 |
| 58 | 5.48 | F 75% | 0.25 | 0.36 | 0.84 | 0.48 |
| 59 | 5.58 | F 58% | 0.84 | 0.87 | 1.07 | 0.92 |
| 60 | 5.71 | F 52% | 1.21 | 0.25 | 1.18 | 0.88 |
| 61 | 5.88 | Na 51% | 2.64 | 0.96 | 0.96 | 1.52 |
| 62 | 5.95 | F 88% | 0.12 | 0.52 | 0.49 | 0.38 |
| 63 | 6.03 | Na 51% | 2.50 | 1.46 | 1.66 | 1.87 |
| 64 | 6.26 | F 85% | 0.26 | 0.23 | 0.09 | 0.19 |
| 65 | 6.28 | F 58% | 0.78 | 0.60 | 1.16 | 0.85 |
| 66 | 6.44 | F 59% | 0.54 | 0.67 | 0.10 | 0.44 |
| 67 | 6.53 | F 72% | 0.61 | 0.51 | 0.11 | 0.41 |
| 68 | 6.61 | F 77% | −0.21 | 0.55 | 0.32 | 0.22 |
| 69 | 6.75 | F 79% | 0.56 | 0.85 | 0.68 | 0.69 |
| 70 | 6.84 | F 72% | 0.14 | 0.30 | 0.37 | 0.27 |
| 71 | 6.94 | F 79% | 0.63 | 0.33 | 0.66 | 0.54 |
| 72 | 7.01 | F 75% | 0.37 | 0.56 | 0.74 | 0.56 |
| 73 | 7.02 | F 80% | 1.04 | 0.47 | 0.66 | 0.72 |
| 74 | 7.10 | F 87% | 0.49 | 0.75 | 0.77 | 0.67 |
| 75 | 7.17 | F 83% | 0.53 | 0.66 | 0.90 | 0.70 |
| 76 | 7.21 | F 92% | 0.40 | 0.13 | 0.37 | 0.30 |
| 77 | 7.34 | F 86% | 0.58 | 0.48 | 0.77 | 0.61 |
| 78 | 7.46 | F 92% | −0.47 | −1.02 | −1.09 | −0.86 |
| 79 | 7.53 | F 74% | 0.10 | 1.37 | 0.60 | 0.69 |
| 80 | 7.61 | F 88% | 0.05 | 0.37 | 0.48 | 0.30 |
| 81 | 7.71 | F 94% | 0.60 | 0.47 | 0.64 | 0.57 |
| 82 | 7.77 | F 93% | 0.46 | 0.26 | 0.46 | 0.39 |
| 83 | 7.86 | F 94% | 1.77 | 0.24 | 0.79 | 0.93 |
| 84 | 8.06 | F 87% | 0.15 | 0.52 | 0.68 | 0.45 |
| 85 | 8.13 | F 83% | 0.37 | 0.35 | 0.90 | 0.54 |
| 86 | 8.19 | F 88% | 0.54 | 0.18 | 0.49 | 0.40 |
| 87 | 8.31 | F 94% | 0.23 | 0.47 | 0.43 | 0.38 |
| 88 | 8.34 | F 93% | 0.57 | 0.64 | 0.63 | 0.62 |
| 89 | 8.51 | F 91% | 0.41 | 0.70 | 0.40 | 0.50 |
| 90 | 8.55 | F 90% | 0.99 | 0.49 | 0.61 | 0.70 |
| 91 | 8.67 | F 90% | 0.42 | 0.80 | 0.47 | 0.57 |
| 92 | 8.69 | F 91% | 0.17 | 0.40 | 0.25 | 0.27 |
| 93 | 8.82 | F 94% | 0.15 | 0.46 | 0.77 | 0.46 |
| 94 | 8.99 | F 94% | 0.28 | 0.27 | 0.27 | 0.27 |
| 95 | 9.12 | F 87% | 0.05 | 0.39 | −0.01 | 0.14 |
| 96 | 9.25 | F 94% | −0.39 | 0.17 | 0.00 | −0.07 |
| 97 | 9.53 | F 85% | 0.72 | −0.11 | −0.19 | 0.14 |
| 98 | 9.63 | F 87% | 1.42 | 0.04 | 0.40 | 0.62 |
| 99 | 9.77 | F 81% | 0.31 | 0.54 | 0.40 | 0.41 |
| 100 | 10.07 | F 78% | 0.40 | −0.05 | −0.02 | 0.11 |
| 101 | 10.45 | F 78% | 0.00 | −0.02 | 0.15 | 0.04 |
| 102 | 10.57 | F 80% | 0.56 | 0.22 | 0.18 | 0.32 |
| 103 | 10.80 | F 88% | −0.33 | −0.09 | −0.43 | −0.29 |
| 104 | 11.37 | F 87% | 0.39 | 0.27 | 0.85 | 0.50 |
| 105 | 11.83 | F 92% | 0.49 | 0.41 | 0.38 | 0.43 |
| 106 | 11.93 | F 99% | 0.09 | 0.17 | 0.24 | 0.17 |
| 107 | 12.06 | F 93% | 0.27 | 0.29 | 0.39 | 0.31 |
| 108 | 12.21 | F 97% | 0.32 | 0.15 | 0.32 | 0.27 |
| 109 | 12.37 | F 91% | 0.24 | 0.07 | 0.39 | 0.23 |
| 110 | 12.69 | F 93% | 0.60 | 0.30 | 0.48 | 0.46 |
| 111 | 13.09 | F 81% | 0.05 | 0.09 | 0.16 | 0.10 |
| 112 | 13.19 | F 86% | 0.15 | 0.10 | 0.15 | 0.13 |
| 113 | 13.33 | F 100% | 0.14 | 0.16 | 0.16 | 0.15 |
| 114 | 14.20 | F 81% | 0.29 | 0.29 | 0.26 | 0.28 |
| 115 | 14.43 | F 92% | 0.20 | 0.12 | 0.22 | 0.18 |
| 116 | 14.48 | F 84% | 0.28 | 0.31 | 0.28 | 0.29 |
| 117 | 14.68 | F 92% | 0.70 | 0.50 | 0.30 | 0.50 |
| 118 | 15.13 | F 94% | 0.40 | 0.19 | 0.33 | 0.30 |
| 119 | 15.28 | F 87% | 0.25 | 0.30 | 0.36 | 0.30 |
| 120 | 15.48 | F 95% | 0.43 | 0.56 | 0.47 | 0.49 |
| 121 | 15.65 | F 97% | 0.57 | 0.53 | 0.31 | 0.47 |
| 122 | 16.74 | F 87% | 0.77 | 0.26 | 0.27 | 0.44 |
| 123 | 17.19 | F 76% | −0.03 | 0.13 | 0.45 | 0.19 |
| 124 | 17.42 | F 82% | −0.01 | −0.16 | 0.12 | −0.02 |
| 125 | 17.47 | F 88% | −0.08 | 0.42 | −0.08 | 0.09 |
| 126 | 17.58 | F 85% | 0.28 | −0.03 | 0.16 | 0.13 |
| 127 | 17.73 | F 91% | 0.41 | 0.15 | 0.41 | 0.32 |
| 128 | 17.82 | F 95% | 0.06 | −0.03 | 0.32 | 0.12 |
| 129 | 17.86 | F 85% | 0.24 | 0.13 | 0.39 | 0.25 |
| 130 | 17.99 | F 88% | 0.21 | 0.18 | 0.18 | 0.19 |
| 131 | 18.26 | F 93% | 0.08 | 0.14 | 0.32 | 0.18 |
| 132 | 18.39 | F 86% | 0.12 | 0.16 | 0.44 | 0.24 |
| 133 | 18.44 | F 84% | 0.17 | 0.22 | 0.13 | 0.17 |
| 134 | 18.57 | F 82% | 0.18 | 0.21 | 0.04 | 0.14 |
| 135 | 18.70 | F 87% | 0.39 | 0.16 | 0.39 | 0.31 |
| 136 | 18.84 | F 77% | 0.31 | 0.18 | 0.21 | 0.23 |
| 137 | 18.88 | F 91% | −0.01 | −0.04 | −0.03 | −0.03 |
| 138 | 19.05 | F 91% | 0.01 | 0.03 | 0.01 | 0.02 |
| 139 | 19.15 | F 92% | 0.07 | 0.08 | 0.12 | 0.09 |
| 140 | 19.27 | F 60% | 0.00 | 0.26 | 0.11 | 0.12 |
| 141 | 19.72 | F 90% | 0.07 | 0.82 | 0.22 | 0.37 |
| 142 | 20.57 | F 97% | 0.37 | 0.46 | 0.10 | 0.31 |
| 143 | 21.00 | F 80% | −0.18 | −0.04 | −0.36 | −0.20 |
| 144 | 21.48 | Si 56% | 0.46 | 0.65 | 0.43 | 0.51 |
| 145 | 22.04 | Si 57% | 0.59 | 0.11 | 0.17 | 0.29 |
| 146 | 24.78 | Si 57% | −0.03 | 0.27 | −0.01 | 0.08 |
| 147 | 27.57 | F 100% | 0.04 | 0.03 | 0.04 | 0.04 |
| 148 | 37.47 | C 79% | 0.04 | −0.09 | −0.06 | −0.04 |
| 149 | 38.67 | C 78% | −0.16 | −0.01 | 0.05 | −0.04 |
| 150 | 38.92 | C 78% | 0.04 | 0.07 | 0.00 | 0.04 |

Over the whole mesh, with the branches numbered by frequency at each wave vector:

| Branch | Range (THz) | Mean γ | Its standard deviation | Heat capacity at 300 K (k) | Mostly |
| --- | --- | --- | --- | --- | --- |
| 1 | 0.12 to 0.80 | 3.90 | 3.41 | 0.999 | Pb 43% |
| 2 | 0.20 to 0.90 | 4.09 | 3.65 | 0.999 | Pb 44% |
| 3 | 0.32 to 0.98 | 4.33 | 3.19 | 0.998 | Pb 43% |
| 4 | 0.72 to 1.05 | 2.95 | 1.89 | 0.998 | Pb 42% |
| 5 | 0.90 to 1.14 | 2.58 | 1.47 | 0.998 | F 42% |
| 6 | 0.98 to 1.22 | 2.15 | 1.22 | 0.997 | F 45% |
| 7 | 1.07 to 1.30 | 2.99 | 1.56 | 0.997 | F 52% |
| 8 | 1.13 to 1.35 | 2.24 | 1.07 | 0.997 | F 47% |
| 9 | 1.23 to 1.40 | 1.79 | 0.65 | 0.996 | F 45% |
| 10 | 1.30 to 1.45 | 1.65 | 0.62 | 0.996 | F 45% |
| 11 | 1.38 to 1.54 | 1.37 | 0.56 | 0.995 | F 43% |
| 12 | 1.43 to 1.58 | 1.26 | 0.58 | 0.995 | F 44% |
| 13 | 1.53 to 1.67 | 1.37 | 0.44 | 0.995 | F 51% |
| 14 | 1.59 to 1.75 | 1.79 | 0.56 | 0.994 | F 53% |
| 15 | 1.66 to 1.80 | 1.99 | 0.59 | 0.994 | F 55% |
| 16 | 1.71 to 1.83 | 1.97 | 0.60 | 0.993 | F 58% |
| 17 | 1.78 to 1.88 | 1.68 | 0.48 | 0.993 | F 54% |
| 18 | 1.84 to 1.94 | 1.42 | 0.57 | 0.992 | F 56% |
| 19 | 1.89 to 2.00 | 1.33 | 0.59 | 0.992 | F 57% |
| 20 | 1.94 to 2.04 | 1.39 | 0.46 | 0.992 | F 59% |
| 21 | 2.00 to 2.11 | 1.16 | 0.36 | 0.991 | F 57% |
| 22 | 2.06 to 2.17 | 1.26 | 0.39 | 0.990 | F 58% |
| 23 | 2.12 to 2.22 | 1.16 | 0.48 | 0.990 | F 62% |
| 24 | 2.20 to 2.29 | 1.19 | 0.40 | 0.989 | F 64% |
| 25 | 2.23 to 2.37 | 1.16 | 0.35 | 0.989 | F 60% |
| 26 | 2.31 to 2.43 | 1.32 | 0.34 | 0.988 | F 56% |
| 27 | 2.40 to 2.48 | 1.55 | 0.31 | 0.987 | F 59% |
| 28 | 2.45 to 2.54 | 1.82 | 0.37 | 0.987 | F 62% |
| 29 | 2.50 to 2.58 | 1.95 | 0.38 | 0.986 | F 63% |
| 30 | 2.57 to 2.68 | 1.53 | 0.28 | 0.986 | F 59% |
| 31 | 2.62 to 2.74 | 1.37 | 0.26 | 0.985 | F 58% |
| 32 | 2.70 to 2.80 | 1.28 | 0.26 | 0.984 | F 63% |
| 33 | 2.76 to 2.87 | 1.08 | 0.31 | 0.983 | F 55% |
| 34 | 2.81 to 2.94 | 1.12 | 0.29 | 0.983 | F 56% |
| 35 | 2.87 to 3.02 | 0.90 | 0.26 | 0.982 | F 57% |
| 36 | 2.91 to 3.11 | 0.93 | 0.30 | 0.981 | F 57% |
| 37 | 3.02 to 3.19 | 0.89 | 0.30 | 0.980 | F 66% |
| 38 | 3.13 to 3.27 | 0.89 | 0.33 | 0.978 | F 70% |
| 39 | 3.22 to 3.35 | 1.20 | 0.27 | 0.977 | F 70% |
| 40 | 3.30 to 3.44 | 1.31 | 0.19 | 0.976 | F 73% |
| 41 | 3.35 to 3.51 | 1.44 | 0.17 | 0.975 | F 71% |
| 42 | 3.43 to 3.62 | 1.43 | 0.16 | 0.974 | F 72% |
| 43 | 3.55 to 3.68 | 1.42 | 0.21 | 0.973 | F 75% |
| 44 | 3.66 to 3.78 | 1.51 | 0.15 | 0.971 | F 78% |
| 45 | 3.81 to 3.98 | 1.42 | 0.33 | 0.968 | F 71% |
| 46 | 3.92 to 4.02 | 1.63 | 0.31 | 0.967 | F 75% |
| 47 | 3.98 to 4.14 | 1.44 | 0.39 | 0.966 | F 74% |
| 48 | 4.03 to 4.23 | 1.26 | 0.36 | 0.965 | F 69% |
| 49 | 4.20 to 4.35 | 0.84 | 0.25 | 0.962 | F 60% |
| 50 | 4.30 to 4.49 | 1.02 | 0.16 | 0.960 | F 53% |
| 51 | 4.44 to 4.57 | 1.16 | 0.18 | 0.958 | F 64% |
| 52 | 4.56 to 4.66 | 1.22 | 0.15 | 0.956 | F 61% |
| 53 | 4.63 to 4.72 | 1.39 | 0.13 | 0.955 | F 74% |
| 54 | 4.72 to 4.81 | 1.36 | 0.08 | 0.953 | F 53% |
| 55 | 4.93 to 5.12 | 0.99 | 0.08 | 0.948 | Na 56% |
| 56 | 5.13 to 5.27 | 1.42 | 0.25 | 0.944 | Na 48% |
| 57 | 5.30 to 5.46 | 1.00 | 0.30 | 0.941 | F 49% |
| 58 | 5.44 to 5.53 | 0.71 | 0.24 | 0.938 | F 59% |
| 59 | 5.53 to 5.68 | 0.66 | 0.18 | 0.935 | F 72% |
| 60 | 5.71 to 5.84 | 0.86 | 0.12 | 0.932 | F 49% |
| 61 | 5.89 to 5.99 | 1.00 | 0.42 | 0.928 | F 62% |
| 62 | 5.92 to 6.09 | 0.97 | 0.32 | 0.927 | F 63% |
| 63 | 6.01 to 6.19 | 1.42 | 0.15 | 0.924 | F 54% |
| 64 | 6.20 to 6.30 | 0.67 | 0.17 | 0.921 | F 65% |
| 65 | 6.26 to 6.41 | 0.49 | 0.20 | 0.919 | F 72% |
| 66 | 6.35 to 6.47 | 0.53 | 0.17 | 0.917 | F 71% |
| 67 | 6.49 to 6.60 | 0.45 | 0.12 | 0.913 | F 77% |
| 68 | 6.56 to 6.76 | 0.36 | 0.11 | 0.911 | F 79% |
| 69 | 6.71 to 6.83 | 0.44 | 0.10 | 0.908 | F 76% |
| 70 | 6.81 to 6.94 | 0.52 | 0.16 | 0.905 | F 76% |
| 71 | 6.90 to 7.03 | 0.61 | 0.15 | 0.903 | F 77% |
| 72 | 6.96 to 7.06 | 0.57 | 0.12 | 0.901 | F 80% |
| 73 | 7.04 to 7.11 | 0.57 | 0.13 | 0.900 | F 81% |
| 74 | 7.09 to 7.18 | 0.49 | 0.13 | 0.898 | F 83% |
| 75 | 7.15 to 7.22 | 0.57 | 0.10 | 0.897 | F 82% |
| 76 | 7.20 to 7.32 | 0.55 | 0.14 | 0.895 | F 83% |
| 77 | 7.29 to 7.40 | 0.50 | 0.16 | 0.892 | F 83% |
| 78 | 7.38 to 7.52 | 0.24 | 0.39 | 0.890 | F 83% |
| 79 | 7.50 to 7.57 | 0.64 | 0.14 | 0.887 | F 85% |
| 80 | 7.58 to 7.70 | 0.58 | 0.16 | 0.885 | F 86% |
| 81 | 7.66 to 7.77 | 0.53 | 0.07 | 0.882 | F 91% |
| 82 | 7.78 to 7.82 | 0.40 | 0.07 | 0.880 | F 94% |
| 83 | 7.86 to 8.06 | 0.54 | 0.18 | 0.875 | F 90% |
| 84 | 8.06 to 8.13 | 0.41 | 0.08 | 0.871 | F 87% |
| 85 | 8.12 to 8.20 | 0.43 | 0.07 | 0.869 | F 86% |
| 86 | 8.19 to 8.27 | 0.50 | 0.05 | 0.867 | F 91% |
| 87 | 8.29 to 8.38 | 0.45 | 0.07 | 0.864 | F 93% |
| 88 | 8.33 to 8.45 | 0.60 | 0.06 | 0.863 | F 91% |
| 89 | 8.46 to 8.54 | 0.51 | 0.09 | 0.859 | F 91% |
| 90 | 8.52 to 8.61 | 0.57 | 0.10 | 0.857 | F 90% |
| 91 | 8.65 to 8.72 | 0.40 | 0.06 | 0.854 | F 91% |
| 92 | 8.68 to 8.83 | 0.43 | 0.06 | 0.852 | F 90% |
| 93 | 8.78 to 8.97 | 0.38 | 0.12 | 0.848 | F 90% |
| 94 | 8.93 to 9.04 | 0.34 | 0.09 | 0.845 | F 93% |
| 95 | 9.07 to 9.23 | 0.25 | 0.15 | 0.839 | F 91% |
| 96 | 9.23 to 9.39 | 0.23 | 0.15 | 0.834 | F 92% |
| 97 | 9.47 to 9.61 | 0.03 | 0.26 | 0.826 | F 86% |
| 98 | 9.61 to 9.70 | 0.36 | 0.18 | 0.823 | F 87% |
| 99 | 9.70 to 9.80 | 0.29 | 0.11 | 0.819 | F 82% |
| 100 | 9.90 to 10.15 | −0.07 | 0.08 | 0.811 | F 81% |
| 101 | 10.38 to 10.51 | 0.09 | 0.07 | 0.797 | F 77% |
| 102 | 10.52 to 10.64 | 0.34 | 0.04 | 0.792 | F 81% |
| 103 | 10.76 to 10.86 | −0.43 | 0.07 | 0.784 | F 87% |
| 104 | 11.41 to 11.75 | 0.39 | 0.08 | 0.757 | F 92% |
| 105 | 11.74 to 11.92 | 0.33 | 0.10 | 0.747 | F 93% |
| 106 | 11.91 to 12.04 | 0.25 | 0.09 | 0.744 | F 96% |
| 107 | 12.06 to 12.23 | 0.35 | 0.04 | 0.738 | F 94% |
| 108 | 12.21 to 12.32 | 0.30 | 0.03 | 0.732 | F 96% |
| 109 | 12.30 to 12.44 | 0.23 | 0.03 | 0.728 | F 91% |
| 110 | 12.63 to 12.76 | 0.49 | 0.05 | 0.717 | F 90% |
| 111 | 12.97 to 13.14 | 0.07 | 0.03 | 0.703 | F 84% |
| 112 | 13.17 to 13.33 | 0.16 | 0.05 | 0.697 | F 87% |
| 113 | 13.33 to 13.51 | 0.17 | 0.04 | 0.693 | F 95% |
| 114 | 14.20 to 14.26 | 0.30 | 0.04 | 0.661 | F 81% |
| 115 | 14.39 to 14.48 | 0.26 | 0.04 | 0.653 | F 87% |
| 116 | 14.47 to 14.64 | 0.18 | 0.03 | 0.649 | F 89% |
| 117 | 14.68 to 14.74 | 0.51 | 0.02 | 0.643 | F 93% |
| 118 | 15.13 to 15.19 | 0.29 | 0.02 | 0.626 | F 96% |
| 119 | 15.24 to 15.35 | 0.32 | 0.02 | 0.622 | F 84% |
| 120 | 15.40 to 15.48 | 0.50 | 0.03 | 0.616 | F 96% |
| 121 | 15.56 to 15.73 | 0.46 | 0.02 | 0.609 | F 98% |
| 122 | 16.75 to 17.06 | 0.41 | 0.02 | 0.563 | F 86% |
| 123 | 17.19 to 17.36 | 0.22 | 0.05 | 0.549 | F 80% |
| 124 | 17.38 to 17.46 | 0.19 | 0.12 | 0.543 | F 86% |
| 125 | 17.44 to 17.55 | 0.07 | 0.12 | 0.541 | F 86% |
| 126 | 17.55 to 17.66 | 0.12 | 0.09 | 0.537 | F 87% |
| 127 | 17.64 to 17.77 | 0.15 | 0.06 | 0.534 | F 86% |
| 128 | 17.74 to 17.86 | 0.09 | 0.04 | 0.530 | F 90% |
| 129 | 17.87 to 18.04 | 0.22 | 0.07 | 0.525 | F 88% |
| 130 | 18.00 to 18.19 | 0.21 | 0.04 | 0.519 | F 91% |
| 131 | 18.16 to 18.29 | 0.19 | 0.03 | 0.515 | F 90% |
| 132 | 18.36 to 18.47 | 0.23 | 0.02 | 0.508 | F 87% |
| 133 | 18.45 to 18.56 | 0.21 | 0.02 | 0.505 | F 93% |
| 134 | 18.57 to 18.74 | 0.25 | 0.07 | 0.500 | F 85% |
| 135 | 18.69 to 18.88 | 0.17 | 0.13 | 0.494 | F 86% |
| 136 | 18.82 to 18.97 | 0.08 | 0.09 | 0.492 | F 84% |
| 137 | 18.88 to 19.08 | 0.06 | 0.05 | 0.488 | F 81% |
| 138 | 19.06 to 19.15 | 0.06 | 0.04 | 0.484 | F 84% |
| 139 | 19.14 to 19.20 | 0.09 | 0.01 | 0.482 | F 89% |
| 140 | 19.25 to 19.59 | 0.21 | 0.06 | 0.473 | F 65% |
| 141 | 19.69 to 20.16 | 0.34 | 0.04 | 0.461 | F 85% |
| 142 | 20.57 to 20.63 | 0.31 | 0.01 | 0.434 | F 97% |
| 143 | 20.99 to 21.09 | −0.20 | 0.01 | 0.420 | F 80% |
| 144 | 21.49 to 21.88 | 0.54 | 0.07 | 0.401 | Si 56% |
| 145 | 22.06 to 22.57 | 0.27 | 0.06 | 0.379 | Si 57% |
| 146 | 24.77 to 25.02 | 0.08 | 0.01 | 0.308 | Si 57% |
| 147 | 27.57 to 27.58 | 0.04 | 0.00 | 0.242 | F 100% |
| 148 | 37.47 to 37.68 | −0.04 | 0.01 | 0.089 | C 79% |
| 149 | 38.67 to 38.81 | −0.03 | 0.04 | 0.079 | C 78% |
| 150 | 38.93 to 39.12 | 0.03 | 0.04 | 0.076 | C 78% |

#### Expansion to first order

Warming at a fixed cell builds up a thermal pressure, positive in compression, whose slope with temperature is Σ c·γᵢ/V over the modes, where c is a mode's heat capacity. Letting the cell yield turns that into α = S·Σ c·γ/V. At 300 K, Cv = 2.4256 k per atom and V = 14.183 Å³ per atom, so Cv/V = 2.3613 MPa/K.

| Direction | γ, weighted by heat capacity | Thermal pressure's slope (MPa/K) | α (10⁻⁶/K) |
| --- | --- | --- | --- |
| xx | 1.015 | 2.397 | 35.28 |
| yy | 0.922 | 2.177 | 33.37 |
| zz | 0.922 | 2.178 | 23.99 |
| yz | −0.038 | −0.089 | −24.98 |
| xz | 0.049 | 0.116 | 11.42 |
| xy | −0.070 | −0.165 | −44.32 |

The first three add up to a volume coefficient of 92.6×10⁻⁶/K, and the shears are engineering strains. The tensor's principal values are 9.8, 21.9, 61.0×10⁻⁶/K. Zero-point motion alone swells the static cell by 0.97% in volume. The heat capacity at constant pressure adds T·V·α·C·α, which is 0.0679 k per atom at 300 K.

| T (K) | γ = αBV/Cv | α along a (10⁻⁶/K) | along b | along c | α volume | Volume over the static one (%) | Cp (J/(K mol of atoms)) |
| --- | --- | --- | --- | --- | --- | --- | --- |
| 30 | 2.239 | 13.35 | 4.35 | 5.56 | 34.91 | 1.018 | 3.325 |
| 40 | 2.005 | 17.21 | 6.23 | 7.99 | 44.59 | 1.058 | 4.748 |
| 50 | 1.847 | 20.21 | 7.76 | 10.32 | 52.16 | 1.106 | 6.037 |
| 75 | 1.579 | 25.26 | 10.72 | 15.24 | 65.27 | 1.255 | 8.862 |
| 100 | 1.406 | 28.31 | 12.86 | 18.75 | 73.43 | 1.429 | 11.221 |
| 125 | 1.288 | 30.31 | 14.43 | 21.20 | 78.86 | 1.619 | 13.190 |
| 150 | 1.202 | 31.72 | 15.60 | 22.95 | 82.69 | 1.822 | 14.848 |
| 200 | 1.089 | 33.53 | 17.23 | 25.19 | 87.67 | 2.249 | 17.450 |
| 250 | 1.021 | 34.61 | 18.27 | 26.50 | 90.69 | 2.695 | 19.340 |
| 300 | 0.976 | 35.30 | 18.97 | 27.32 | 92.64 | 3.154 | 20.732 |
| 350 | 0.946 | 35.76 | 19.47 | 27.86 | 93.96 | 3.621 | 21.781 |
| 400 | 0.925 | 36.09 | 19.82 | 28.24 | 94.89 | 4.093 | 22.591 |
| 450 | 0.909 | 36.32 | 20.09 | 28.51 | 95.57 | 4.569 | 23.234 |
| 500 | 0.898 | 36.49 | 20.29 | 28.71 | 96.07 | 5.048 | 23.756 |

Under 30 K the mesh is too coarse for the few modes that count. By 600 K the strain from warming has passed 1.7% in the mean or 3% in one direction, and a theory of first order gives no value.

#### The quasi-harmonic approximation over volume

At each of these volumes the cell's shape and the atoms were relaxed in the static potential, and the phonons were calculated again. Energies are in meV per atom, the static one being measured from the static minimum.

| Change (%) | Volume (Å³/atom) | Static energy | Static pressure (GPa) | Lowest mode (THz) | Mean (THz) | Phonons' free energy at 0 K | 300 K | 600 K | 900 K | In the fit |
| --- | --- | --- | --- | --- | --- | --- | --- | --- | --- | --- |
| −3.5 | 13.686 | 1.60 | 1.096 | 0.12 | 9.328 | 57.87 | 14.89 | −93.65 | −239.56 | yes |
| −2.0 | 13.899 | 0.49 | 0.581 | 0.13 | 9.263 | 57.46 | 13.81 | −95.67 | −242.55 | yes |
| −1.0 | 14.041 | 0.12 | 0.273 | 0.13 | 9.220 | 57.20 | 13.04 | −97.12 | −244.70 | yes |
| 0.0 | 14.183 | 0.00 | 0.000 | 0.13 | 9.182 | 56.96 | 12.30 | −98.52 | −246.79 | yes |
| 1.0 | 14.324 | 0.10 | −0.210 | 0.13 | 9.152 | 56.78 | 11.64 | −99.80 | −248.69 | yes |
| 2.0 | 14.466 | 0.33 | −0.338 | 0.13 | 9.136 | 56.68 | 11.29 | −100.47 | −249.69 | yes |
| 3.5 | 14.679 | 0.85 | −0.499 | 0.13 | 9.105 | 56.48 | 10.53 | −101.95 | −251.89 | yes |
| 5.0 | 14.892 | 1.66 | −0.723 | 0.11 | 9.063 | 56.23 | 9.66 | −103.60 | −254.35 | no |
| 7.0 | 15.175 | 3.23 | −1.048 | 0.11 | 9.007 | 55.88 | 8.62 | −105.59 | −257.30 | no |
| 9.5 | 15.530 | 5.98 | −1.429 | 0.10 | 8.934 | 55.43 | 7.16 | −108.37 | −261.43 | no |

Modes that are imaginary or under 0.1 THz are left out of the sums, and take their entropy with them. So the fit uses the longest run of volumes round the static one in which a real lowest mode keeps a third of its frequency, the share that is left out changes by under 0.05%, the cell relaxed, and the results lie on smooth curves.

The static energy is fitted by a third-order Birch–Murnaghan curve, which gives the calculated pressures within 0.06 GPa, and the phonons' free energy by a parabola, which misses it at 300 K by at most 0.109 meV per atom. Their sum F is least at the equilibrium volume. There B = V·∂²F/∂V², α = (∂s/∂V)/B with s the entropy, and Cp = Cv + T·V·B·α².

| T (K) | Volume (Å³/atom) | B (GPa) | α volume (10⁻⁶/K) | The same to first order | Cp (J/(K mol of atoms)) |
| --- | --- | --- | --- | --- | --- |
| 0 | 14.3248 | 20.6 | 0.0 | 0.0 | 0.000 |
| 50 | 14.3441 | 20.0 | 54.4 | 52.2 | 6.100 |
| 75 | 14.3664 | 19.4 | 69.9 | 65.3 | 8.919 |
| 100 | 14.3937 | 18.7 | 80.2 | 73.4 | 11.269 |
| 125 | 14.4240 | 17.9 | 87.6 | 78.9 | 13.227 |
| 150 | 14.4565 | 17.2 | 93.3 | 82.7 | 14.873 |
| 200 | 14.5275 | 15.7 | 102.1 | 87.7 | 17.448 |
| 250 | 14.6045 | 14.2 | 109.1 | 90.7 | 19.305 |

By 300 K the least free energy has left the volumes in the fit, and no value is given.

#### Error bars

The first-order calculation was repeated with a supercell of 1200 atoms, a mesh of 6×4×4 and strains of ±1.0%. Its lowest mode is 0.13 THz. At 300 K the two runs give the following.

| Run | α along a (10⁻⁶/K) | along b | along c | α volume | γ = αBV/Cv | Static B (GPa) | Cp (J/(K mol of atoms)) | Entropy (J/(K mol of atoms)) |
| --- | --- | --- | --- | --- | --- | --- | --- | --- |
| Main | 35.30 | 18.97 | 27.32 | 92.64 | 0.98 | 24.89 | 20.73 | 27.34 |
| Repeated | 33.47 | 18.27 | 28.82 | 93.62 | 0.98 | 24.70 | 20.74 | 27.35 |

The route over volume ends at 250 K, so the two theories' difference there is carried to 300 K in proportion to the temperature.

The potential was tested against r²SCAN+rVV10 (with parallel spins, and U = 2.50 eV on Mn, from the calculation of U) in a cell of 50 atoms of ordering F3-5, at rest and with every atom moved at random by about 0.06 Å along each axis, one way and then the opposite way. The part of the forces that changes sign is harmonic, and the part that keeps its sign is anharmonic.

| Part | DFT's rms force (eV/Å) | The potential's over DFT's, by least squares | Rms miss |
| --- | --- | --- | --- |
| Harmonic | 1.3356 | 1.00 | 4% |
| Anharmonic | 0.2749 | 0.99 | 3% |

Scaling each set of constants to match DFT gives a further row. The expansion goes as the cubic constants over the square of the harmonic ones, γ as their plain ratio, B as the harmonic ones, and the entropy as −1.5R times their logarithm.

| Value | Source | Arithmetic | Change |
| --- | --- | --- | --- |
| Volume expansion, first order (10⁻⁶/K) | supercell, mesh and strain | 93.62 − 92.64 | 0.98 |
| Volume expansion, first order (10⁻⁶/K) | the two theories | (109.08 − 90.69) × 300/250 | 22.07 |
| Volume expansion, first order (10⁻⁶/K) | the overall force ratio to DFT | 92.64 × (1.00²/0.99 − 1) | 0.94 |
| Grüneisen parameter, αBV/Cv | supercell, mesh and strain | 0.98 − 0.98 | 0.00 |
| Grüneisen parameter, αBV/Cv | the two theories | 22.07 × 0.0105, which is BV/Cv in 10⁶ K | 0.23 |
| Grüneisen parameter, αBV/Cv | the overall force ratio to DFT | 0.98 × (1.00/0.99 − 1) | 0.01 |
| Cp (J/(K mol of atoms)) | supercell, mesh and strain | 20.74 − 20.73 | 0.01 |
| Cp (J/(K mol of atoms)) | the expansion's bar | 2 × 22.11/92.64 × 0.56, which is Cp − Cv | 0.27 |
| Vibrational entropy (J/(K mol of atoms)) | supercell, mesh and strain | 27.35 − 27.34 | 0.01 |
| Vibrational entropy (J/(K mol of atoms)) | the overall force ratio to DFT | 1.5R × ln 1.00 | 0.00 |
| Static bulk modulus (GPa) | supercell, mesh and strain | 24.70 − 24.89 | −0.19 |
| Static bulk modulus (GPa) | the overall force ratio to DFT | 24.89 × (1/1.00 − 1) | 0.00 |

A value's bar is the root of the sum of the squares of its changes, and at least one in the last place that is printed.

### The polymorph's values

| At 300 K | Value | Error bar | The bar covers | Spread among orderings |
| --- | --- | --- | --- | --- |
| Volume expansion, first order (10⁻⁶/K) | 88.1 | ±10.8 | supercell, mesh and strain; the two theories; the overall force ratio to DFT | 1.9 |
| Grüneisen parameter, αBV/Cv | 1.07 | ±0.13 | supercell, mesh and strain; the two theories; the overall force ratio to DFT | 0.04 |
| Cp (J/(K mol of atoms)) | 20.79 | ±0.16 | supercell, mesh and strain; the expansion's bar | 0.02 |
| Vibrational entropy (J/(K mol of atoms)) | 27.36 | ±0.01 | supercell, mesh and strain; the overall force ratio to DFT | 0.01 |
| Static bulk modulus (GPa) | 29.0 | ±0.2 | supercell, mesh and strain; the overall force ratio to DFT | 1.7 |
| Cp (J/(g K)) | 0.479 | ±0.004 | supercell, mesh and strain; the expansion's bar | 0.001 |
| Debye temperature of the hot limit, from the mean square frequency (K) | 735 | not calculated | nothing | 0 |

The linear expansion of ordering F3-1 at 300 K, to first order and in 10⁻⁶/K, is:

| Run | Along a | Along b | Along c | Least principal value | Middle | Greatest |
| --- | --- | --- | --- | --- | --- | --- |
| Main | 37.3 | 19.5 | 25.4 | 5.6 | 13.4 | 68.2 |
| Repeated with other settings | 41.0 | 17.7 | 31.5 | 6.7 | 15.5 | 69.2 |

As a test, six supercells were drawn from the harmonic phonons' own distribution of displacements, with zero-point motion. This is the rms force that the harmonic constants miss in them, as a share of the whole, at the first of 100, 300 and 600 K where it passes 40%. The test's supercell is smaller than the phonons', and has harmonic constants of its own. A large share need not shift an element's mean frequency much.

| T (K) | All atoms of ordering F3-1 | C | F | Na | Si | Mn | Se | Pt | Pb |
| --- | --- | --- | --- | --- | --- | --- | --- | --- | --- |
| 300 | 51% | 37% | 62% | 51% | 22% | 24% | 32% | 23% | 42% |

| T (K) | All atoms of ordering F3-5 | C | F | Na | Si | Mn | Se | Pt | Pb |
| --- | --- | --- | --- | --- | --- | --- | --- | --- | --- |
| 300 | 48% | 35% | 55% | 49% | 24% | 24% | 36% | 25% | 47% |

Each error bar is the weighted mean of the orderings' own. No bar covers anharmonicity beyond the quasi-harmonic level or the functional's error. The test against DFT enters only as overall ratios of the forces in a fixed cell, and strains nothing, so the potential's error can be far over these bars, most of all in the bulk modulus. The potential has no spins, so magnetic order, its heat capacity and its coupling to the lattice are left out. In ordering F3-1 51% of the rms force at 300 K isn't harmonic, so its values at that temperature and above are rough. In ordering F3-5 48% of the rms force at 300 K isn't harmonic, so its values at that temperature and above are rough. No separate long-range electric term is added to the phonons, so the splitting of longitudinal from transverse optical modes is missing at Γ and rough near it. Values above room temperature assume that the phase survives.

## Powder patterns and thermal motion of polymorph F3

DFT here is VASP in r²SCAN+rVV10.

The phonons here are calculated in the learned interatomic potential that was used for the structure search.

A powder pattern is how a laboratory would recognise the phase. The lines' places follow from the cell by Bragg's law, λ = 2d sin θ, and their strengths from the structure factor F = Σ f·exp(−2π² g·U·g)·exp(2πi g·r), summed over the atoms. Here g is the reciprocal vector of length 1/d, r an atom's place, U its tensor of mean square displacements, and f its scattering strength. For X-rays f starts at the atomic number and falls with sin θ/λ, and for neutrons it's a fixed length, which doesn't grow with the atomic number. Both come from standard tables for neutral, natural atoms. The wavelength is set to λ = 1.5406 Å (copper Kα₁) throughout.

Polymorph F3 is an ensemble of orderings. Patterns were simulated for ordering F3-1 (P1, 50 atoms) and ordering F3-5 (P1, 50 atoms), which stand for 84% and 16% of its weight at 300 K, each for itself and for any uncalculated orderings that are assigned to it. The drawn pattern is their sum with those weights. Each is a periodic ordering, so disorder within a crystal isn't included.

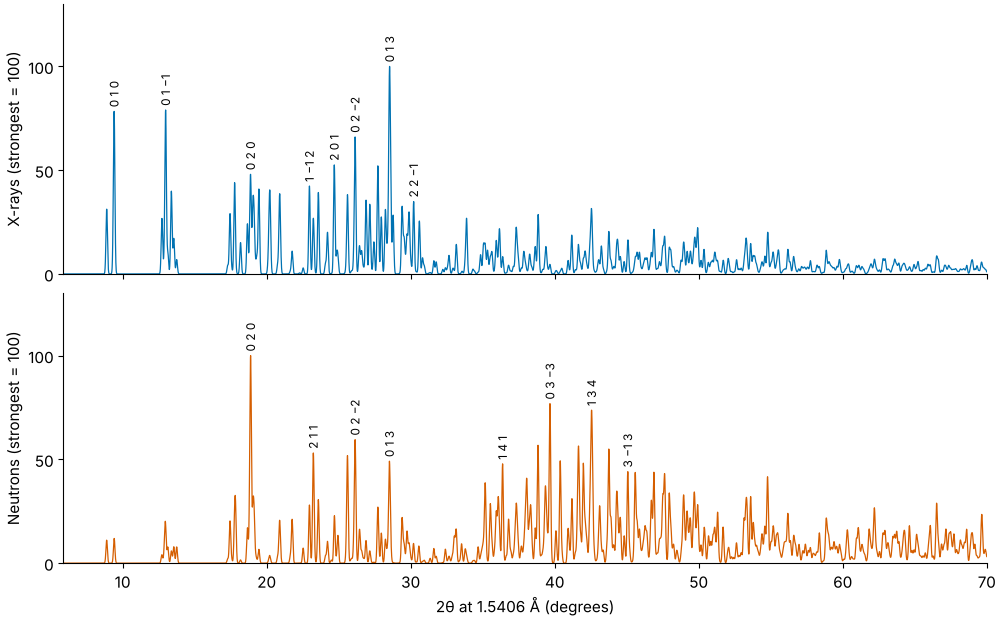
The calculated powder pattern of ordering F3-1 and ordering F3-5, added by their weights as separate crystallites, for X-rays (top) and neutrons (bottom). Lines are given a full width of 0.12°, and some strong peaks are labelled, in the conventional cell of ordering F3-1, by the reflection that adds the most at their top.

### Ordering F3-1

DFT's static cell, in P1, has a = 7.589, b = 9.912 and c = 10.294 Å, with α = 83.6°, β = 73.6° and γ = 69.4°. The thermal strain comes from the learned potential's phonons in twelve strained cells. To first order it is the elastic compliance times Σ E·γ/V, where E is a mode's energy with its zero-point part, γ its Grüneisen tensor and V the volume. At 300 K that gives 1.27%, 0.71% and 0.91% along a, b and c. The cell then has a = 7.685, b = 9.981 and c = 10.387 Å, with α = 84.1°, β = 73.0° and γ = 70.1°, which is 3.0% larger in volume. The fractional coordinates are left as DFT's.

#### Thermal motion

An atom of mass m has U = Σ E·e·e*/(m·ω²), averaged over the mesh's wave vectors and summed over the branches, where E is a mode's energy with its zero-point part and e the atom's part of its eigenvector. These come from the learned potential's harmonic phonons, on a mesh of 8×6×6. A finite mesh misses a little of the longest waves' motion. At 300 K the distinct sites have the following, in Å², with B = 8π²U for the mean.

| Element and Wyckoff letter | x | y | z | Least U | Middle | Greatest | Mean U | B |
| --- | --- | --- | --- | --- | --- | --- | --- | --- |
| C a | 0.6858 | 0.4596 | 0.9565 | 0.0277 | 0.0295 | 0.0481 | 0.0351 | 2.77 |
| F a | 0.7015 | 0.9335 | 0.8492 | 0.0113 | 0.0241 | 0.0763 | 0.0372 | 2.94 |
| F a | 0.5906 | 0.3676 | 0.3563 | 0.0101 | 0.0233 | 0.0323 | 0.0219 | 1.73 |
| F a | 0.3013 | 0.1433 | 0.1559 | 0.0103 | 0.0172 | 0.0547 | 0.0274 | 2.16 |
| F a | 0.5095 | 0.6019 | 0.6026 | 0.0105 | 0.0331 | 0.0453 | 0.0296 | 2.34 |
| F a | 0.6058 | 0.4440 | 0.8613 | 0.0278 | 0.0783 | 0.1500 | 0.0854 | 6.74 |
| F a | 0.6347 | 0.8402 | 0.4591 | 0.0114 | 0.0211 | 0.0295 | 0.0207 | 1.63 |
| F a | 0.8761 | 0.3933 | 0.9166 | 0.0358 | 0.0424 | 0.0614 | 0.0465 | 3.67 |
| F a | 0.0783 | 0.9328 | 0.3418 | 0.0122 | 0.0175 | 0.0287 | 0.0195 | 1.54 |
| F a | 0.9405 | 0.1643 | 0.5673 | 0.0123 | 0.0216 | 0.0374 | 0.0238 | 1.88 |
| F a | 0.2284 | 0.6556 | 0.1275 | 0.0198 | 0.0381 | 0.0490 | 0.0356 | 2.81 |
| F a | 0.4324 | 0.0464 | 0.6634 | 0.0125 | 0.0238 | 0.0281 | 0.0215 | 1.69 |
| F a | 0.2400 | 0.4380 | 0.0435 | 0.0140 | 0.0284 | 0.0452 | 0.0292 | 2.31 |
| F a | 0.1869 | 0.4235 | 0.2857 | 0.0198 | 0.0215 | 0.0368 | 0.0260 | 2.05 |
| F a | 0.2633 | 0.7280 | 0.8270 | 0.0168 | 0.0219 | 0.0419 | 0.0269 | 2.12 |
| F a | 0.9124 | 0.6182 | 0.7095 | 0.0183 | 0.0234 | 0.0278 | 0.0231 | 1.83 |
| F a | 0.9664 | 0.1216 | 0.1100 | 0.0121 | 0.0293 | 0.0345 | 0.0253 | 2.00 |
| F a | 0.3029 | 0.5262 | 0.5151 | 0.0123 | 0.0261 | 0.0355 | 0.0246 | 1.94 |
| F a | 0.6605 | 0.1163 | 0.0508 | 0.0113 | 0.0185 | 0.0624 | 0.0307 | 2.43 |
| F a | 0.3371 | 0.9419 | 0.9440 | 0.0117 | 0.0210 | 0.0428 | 0.0252 | 1.99 |
| F a | 0.7922 | 0.4519 | 0.4485 | 0.0119 | 0.0211 | 0.0362 | 0.0231 | 1.82 |
| F a | 0.9957 | 0.7007 | 0.4058 | 0.0108 | 0.0221 | 0.0375 | 0.0235 | 1.86 |
| F a | 0.5551 | 0.3547 | 0.5954 | 0.0145 | 0.0275 | 0.0364 | 0.0261 | 2.06 |
| F a | 0.4377 | 0.1982 | 0.8751 | 0.0201 | 0.0282 | 0.0570 | 0.0351 | 2.77 |
| F a | 0.8565 | 0.8653 | 0.2279 | 0.0131 | 0.0241 | 0.0336 | 0.0236 | 1.86 |
| F a | 0.0440 | 0.0982 | 0.8027 | 0.0111 | 0.0254 | 0.0473 | 0.0280 | 2.21 |
| F a | 0.5485 | 0.8763 | 0.1266 | 0.0220 | 0.0372 | 0.0615 | 0.0402 | 3.18 |
| F a | 0.5350 | 0.6207 | 0.3621 | 0.0141 | 0.0271 | 0.0365 | 0.0259 | 2.05 |
| F a | 0.1421 | 0.3082 | 0.6380 | 0.0132 | 0.0297 | 0.0374 | 0.0268 | 2.12 |
| F a | 0.7169 | 0.0782 | 0.3891 | 0.0116 | 0.0159 | 0.0443 | 0.0239 | 1.89 |
| F a | 0.6119 | 0.4030 | 0.0721 | 0.0276 | 0.0535 | 0.0833 | 0.0548 | 4.33 |
| F a | 0.8384 | 0.9077 | 0.5751 | 0.0139 | 0.0193 | 0.0258 | 0.0197 | 1.55 |
| F a | 0.6464 | 0.5990 | 0.9726 | 0.0382 | 0.0441 | 0.1145 | 0.0656 | 5.18 |
| F a | 0.3102 | 0.1138 | 0.4210 | 0.0112 | 0.0243 | 0.0479 | 0.0278 | 2.19 |
| F a | 0.9230 | 0.4301 | 0.1594 | 0.0169 | 0.0227 | 0.0422 | 0.0273 | 2.16 |
| F a | 0.2406 | 0.9024 | 0.5904 | 0.0160 | 0.0280 | 0.0399 | 0.0280 | 2.21 |
| F a | 0.9724 | 0.6471 | 0.0117 | 0.0179 | 0.0249 | 0.0327 | 0.0251 | 1.98 |
| Na a | 0.4877 | 0.2274 | 0.2609 | 0.0143 | 0.0216 | 0.0315 | 0.0224 | 1.77 |
| Na a | 0.6634 | 0.1317 | 0.6752 | 0.0147 | 0.0186 | 0.0454 | 0.0263 | 2.07 |
| Na a | 0.3973 | 0.8557 | 0.3531 | 0.0162 | 0.0250 | 0.0331 | 0.0248 | 1.96 |
| Na a | 0.0254 | 0.4943 | 0.5112 | 0.0143 | 0.0158 | 0.0226 | 0.0176 | 1.39 |
| Si a | 0.5494 | 0.4880 | 0.4753 | 0.0098 | 0.0116 | 0.0160 | 0.0125 | 0.98 |
| Mn a | 0.8559 | 0.8861 | 0.3999 | 0.0092 | 0.0120 | 0.0152 | 0.0121 | 0.96 |
| Se a | 0.0596 | 0.5569 | 0.1628 | 0.0124 | 0.0141 | 0.0225 | 0.0163 | 1.29 |
| Pt a | 0.4920 | 0.0357 | 0.0003 | 0.0093 | 0.0102 | 0.0255 | 0.0150 | 1.18 |
| Pt a | 0.1857 | 0.1056 | 0.6145 | 0.0091 | 0.0114 | 0.0158 | 0.0121 | 0.96 |
| Pb a | 0.5698 | 0.7832 | 0.7161 | 0.0122 | 0.0166 | 0.0255 | 0.0181 | 1.43 |
| Pb a | 0.9701 | 0.2082 | 0.3007 | 0.0111 | 0.0128 | 0.0157 | 0.0132 | 1.04 |
| Pb a | 0.1974 | 0.5308 | 0.7752 | 0.0132 | 0.0170 | 0.0246 | 0.0183 | 1.44 |
| Pb a | 0.0087 | 0.9280 | 0.9901 | 0.0116 | 0.0145 | 0.0176 | 0.0146 | 1.15 |

| T (K) | Mean U of C | Mean U of F | Mean U of Na | Mean U of Si | Mean U of Mn | Mean U of Se | Mean U of Pt | Mean U of Pb |
| --- | --- | --- | --- | --- | --- | --- | --- | --- |
| 0 | 0.0046 | 0.0053 | 0.0050 | 0.0022 | 0.0017 | 0.0020 | 0.0012 | 0.0015 |
| 100 | 0.0128 | 0.0116 | 0.0090 | 0.0049 | 0.0045 | 0.0058 | 0.0047 | 0.0055 |
| 200 | 0.0239 | 0.0210 | 0.0156 | 0.0086 | 0.0082 | 0.0110 | 0.0091 | 0.0107 |
| 300 | 0.0351 | 0.0307 | 0.0228 | 0.0125 | 0.0121 | 0.0163 | 0.0135 | 0.0160 |
| 400 | 0.0464 | 0.0405 | 0.0300 | 0.0164 | 0.0160 | 0.0217 | 0.0180 | 0.0213 |
| 600 | 0.0691 | 0.0604 | 0.0446 | 0.0243 | 0.0239 | 0.0324 | 0.0270 | 0.0320 |
| 900 | 0.1032 | 0.0903 | 0.0667 | 0.0363 | 0.0357 | 0.0485 | 0.0405 | 0.0479 |

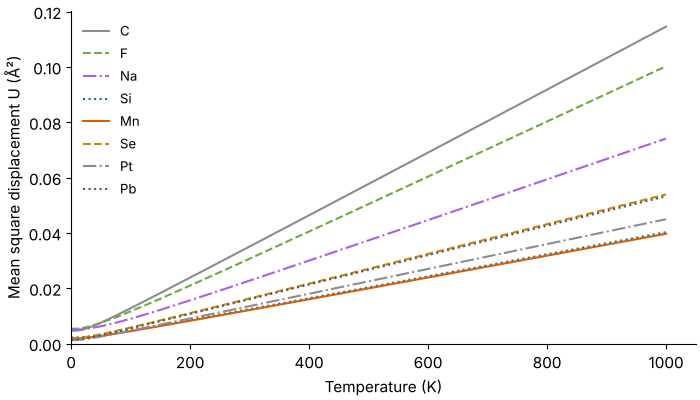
The harmonic mean square displacement along one direction in ordering F3-1, averaged over directions and over each element's atoms. What remains at 0 K is zero-point motion.

#### The strongest X-ray line, worked through

For 0 1 3, d = 3.1263 Å, so 2θ = 28.53° and sin θ/λ = 0.1599 per Å. Each element's sum is over its atoms in the calculated cell of 50, and holds their phases and thermal factors.

| Element | f (electrons) | Sum, real part | Imaginary part |
| --- | --- | --- | --- |
| C | 4.15 | −0.442 | 0.815 |
| F | 7.40 | −1.990 | −0.059 |
| Na | 8.88 | 3.239 | 0.528 |
| Si | 10.52 | 0.836 | −0.503 |
| Mn | 20.40 | 0.835 | 0.500 |
| Se | 28.71 | 0.935 | 0.274 |
| Pt | 69.55 | 1.880 | −0.083 |
| Pb | 72.80 | 3.014 | −1.126 |

Adding f times each sum gives |F| = 420.5 electrons. The line's strength is |F|² times the number of equivalent reflections, 2, times the Lorentz and polarisation factor (1 + cos²2θ)/(sin²θ·cos θ) = 30.1. Neutrons have the same form without the factor 1 + cos²2θ.

#### Lines

From 2θ = 3.1° to 70°, 556 distinct reflections reach 1% of the strongest for X-rays or for neutrons. These are the 150 strongest. Reflections that overlap are listed apart.

| h k l | d (Å) | 2θ (°) | Equivalents | X-ray F (electrons) | X-ray strength (strongest = 100) | Neutron F (fm) | Neutron strength (strongest = 100) |
| --- | --- | --- | --- | --- | --- | --- | --- |
| 0 0 1 | 9.9355 | 8.89 | 2 | 83.1 | 42.8 | 8.7 | 12.3 |
| 0 1 0 | 9.3857 | 9.42 | 2 | 131.5 | 95.5 | 11.2 | 18.1 |
| 1 0 0 | 6.9483 | 12.73 | 2 | 106.6 | 34.1 | 7.0 | 3.9 |
| 0 1 1 | 6.8338 | 12.94 | 2 | 69.2 | 13.9 | 15.6 | 18.7 |
| 0 1 −1 | 6.8118 | 12.99 | 2 | 170.5 | 83.7 | 12.2 | 11.4 |
| 1 1 0 | 6.7329 | 13.14 | 2 | 70.8 | 14.1 | 12.7 | 12.0 |
| 1 0 1 | 6.6105 | 13.38 | 2 | 144.3 | 56.4 | 11.3 | 9.3 |
| 1 0 −1 | 5.0766 | 17.46 | 2 | 160.8 | 40.8 | 27.2 | 31.8 |
| 1 1 −1 | 4.9864 | 17.77 | 2 | 200.1 | 60.8 | 26.1 | 28.2 |
| 0 0 2 | 4.9677 | 17.84 | 2 | 30.5 | 1.4 | 26.7 | 29.4 |
| 1 −1 0 | 4.8755 | 18.18 | 2 | 108.3 | 17.0 | 7.5 | 2.3 |
| 1 −1 1 | 4.7506 | 18.66 | 2 | 157.6 | 34.1 | 26.6 | 26.6 |
| 1 0 2 | 4.6976 | 18.88 | 2 | 127.3 | 21.8 | 34.4 | 43.6 |
| 0 2 0 | 4.6929 | 18.89 | 2 | 160.9 | 34.7 | 52.2 | 100.0 |
| 1 2 0 | 4.6569 | 19.04 | 2 | 177.1 | 41.3 | 32.4 | 37.9 |
| 1 1 2 | 4.6362 | 19.13 | 2 | 144.4 | 27.2 | 26.6 | 25.4 |
| 1 2 1 | 4.5576 | 19.46 | 2 | 213.6 | 57.5 | 17.3 | 10.4 |
| 0 1 2 | 4.3965 | 20.18 | 2 | 158.6 | 29.4 | 11.0 | 3.9 |
| 0 1 −2 | 4.3848 | 20.24 | 2 | 163.7 | 31.2 | 8.6 | 2.4 |
| 0 2 1 | 4.2486 | 20.89 | 2 | 192.9 | 40.5 | 29.3 | 26.0 |
| 0 2 −1 | 4.2380 | 20.94 | 2 | 115.5 | 14.4 | 14.2 | 6.1 |
| −1 1 1 | 4.0794 | 21.77 | 2 | 124.3 | 15.4 | 34.4 | 33.0 |
| 1 −1 2 | 3.8688 | 22.97 | 2 | 259.2 | 60.0 | 41.9 | 44.2 |
| 2 1 1 | 3.8254 | 23.23 | 2 | 183.7 | 29.4 | 53.5 | 70.3 |
| 1 2 2 | 3.7679 | 23.59 | 2 | 246.2 | 51.2 | 42.7 | 43.5 |
| 2 1 0 | 3.6713 | 24.22 | 2 | 188.1 | 28.3 | 26.9 | 16.5 |
| 2 0 1 | 3.6023 | 24.69 | 2 | 305.3 | 71.5 | 24.5 | 13.1 |
| 1 0 −2 | 3.6002 | 24.71 | 2 | 41.6 | 1.3 | 31.3 | 21.4 |
| 1 1 −2 | 3.5660 | 24.95 | 2 | 113.7 | 9.7 | 30.7 | 20.2 |
| 2 1 2 | 3.4765 | 25.60 | 2 | 115.9 | 9.6 | 38.4 | 30.0 |
| 2 0 0 | 3.4742 | 25.62 | 2 | 232.0 | 38.2 | 47.3 | 45.5 |
| 0 2 2 | 3.4169 | 26.06 | 2 | 114.9 | 9.0 | 26.6 | 13.9 |
| 1 −2 0 | 3.4074 | 26.13 | 2 | 174.8 | 20.8 | 26.3 | 13.5 |
| 0 2 −2 | 3.4059 | 26.14 | 2 | 283.5 | 54.7 | 55.9 | 61.1 |
| 2 2 0 | 3.3664 | 26.46 | 2 | 95.6 | 6.1 | 28.0 | 15.0 |
| 1 1 3 | 3.3493 | 26.59 | 2 | 148.1 | 14.4 | 21.2 | 8.5 |
| 0 0 3 | 3.3118 | 26.90 | 2 | 226.5 | 32.9 | 26.1 | 12.6 |
| 1 3 0 | 3.2815 | 27.15 | 2 | 265.9 | 44.4 | 21.9 | 8.7 |
| 1 3 1 | 3.2474 | 27.44 | 2 | 188.8 | 21.9 | 6.5 | 0.8 |
| 2 2 2 | 3.2167 | 27.71 | 2 | 313.4 | 59.1 | 42.4 | 31.5 |
| −1 1 2 | 3.1884 | 27.96 | 2 | 227.0 | 30.4 | 34.2 | 20.1 |
| 2 1 −1 | 3.1574 | 28.24 | 2 | 272.0 | 42.7 | 32.3 | 17.6 |
| 0 3 0 | 3.1286 | 28.51 | 2 | 176.4 | 17.6 | 38.7 | 24.9 |
| 0 1 3 | 3.1263 | 28.53 | 2 | 420.5 | 100.0 | 52.1 | 45.1 |
| 0 1 −3 | 3.1199 | 28.59 | 2 | 165.4 | 15.4 | 24.6 | 10.0 |
| 1 2 −2 | 3.1185 | 28.60 | 2 | 238.6 | 32.0 | 18.7 | 5.7 |
| −1 2 1 | 3.0997 | 28.78 | 2 | 267.7 | 39.8 | 4.7 | 0.4 |
| 2 −1 1 | 3.0360 | 29.40 | 2 | 274.7 | 40.0 | 43.9 | 30.2 |
| 1 −1 3 | 3.0210 | 29.55 | 2 | 197.9 | 20.5 | 27.9 | 12.0 |
| 1 −2 2 | 3.0014 | 29.74 | 2 | 176.4 | 16.1 | 35.4 | 19.2 |
| 0 3 1 | 2.9869 | 29.89 | 2 | 249.5 | 31.9 | 22.6 | 7.7 |
| 2 2 −1 | 2.9562 | 30.21 | 2 | 290.3 | 42.2 | 15.4 | 3.5 |
| 2 1 3 | 2.9185 | 30.61 | 2 | 251.7 | 30.8 | 7.6 | 0.8 |
| 0 2 3 | 2.7100 | 33.03 | 2 | 23.7 | 0.2 | 36.5 | 16.8 |
| 1 1 −3 | 2.6986 | 33.17 | 2 | 207.1 | 17.5 | 34.9 | 15.2 |
| 0 3 −2 | 2.6435 | 33.88 | 2 | 282.8 | 31.2 | 18.3 | 4.0 |
| 1 −2 3 | 2.5496 | 35.17 | 2 | 200.7 | 14.5 | 55.9 | 35.0 |
| 3 1 1 | 2.5488 | 35.18 | 2 | 94.7 | 3.2 | 43.2 | 20.9 |
| −1 1 3 | 2.5245 | 35.53 | 2 | 104.4 | 3.8 | 53.2 | 31.1 |
| 3 1 2 | 2.4971 | 35.94 | 2 | 239.8 | 19.7 | 56.7 | 34.6 |
| 1 2 −3 | 2.4878 | 36.07 | 2 | 116.7 | 4.6 | 58.7 | 36.8 |
| 1 4 0 | 2.4821 | 36.16 | 2 | 223.0 | 16.8 | 23.4 | 5.8 |
| 1 4 1 | 2.4677 | 36.38 | 2 | 124.1 | 5.1 | 79.8 | 67.1 |
| 3 1 0 | 2.4416 | 36.78 | 2 | 52.1 | 0.9 | 41.7 | 17.9 |
| 3 2 0 | 2.4127 | 37.24 | 2 | 96.3 | 2.9 | 38.7 | 15.1 |
| 1 −1 4 | 2.4071 | 37.33 | 2 | 80.4 | 2.0 | 44.5 | 19.9 |
| 0 1 4 | 2.4031 | 37.39 | 2 | 165.2 | 8.6 | 37.1 | 13.8 |
| 2 −2 2 | 2.3753 | 37.85 | 2 | 211.6 | 13.7 | 31.5 | 9.7 |
| 2 4 1 | 2.3677 | 37.97 | 2 | 124.1 | 4.7 | 50.0 | 24.3 |
| 3 0 2 | 2.3624 | 38.06 | 2 | 74.9 | 1.7 | 76.5 | 56.8 |
| 1 4 −1 | 2.3525 | 38.23 | 2 | 125.5 | 4.7 | 42.3 | 17.3 |
| 0 4 0 | 2.3464 | 38.33 | 2 | 21.2 | 0.1 | 62.0 | 36.8 |
| 3 3 1 | 2.3276 | 38.65 | 2 | 237.3 | 16.5 | 45.4 | 19.5 |
| 2 2 4 | 2.3181 | 38.82 | 2 | 91.3 | 2.4 | 55.4 | 28.8 |
| 1 4 2 | 2.3164 | 38.85 | 2 | 140.1 | 5.7 | 41.4 | 16.0 |
| 3 0 0 | 2.3161 | 38.85 | 2 | 180.7 | 9.4 | 64.3 | 38.7 |
| −2 1 2 | 2.3160 | 38.85 | 2 | 265.1 | 20.3 | 14.7 | 2.0 |
| 3 3 2 | 2.2888 | 39.33 | 2 | 101.4 | 2.9 | 63.1 | 36.4 |
| 0 4 1 | 2.2853 | 39.40 | 2 | 221.6 | 13.8 | 54.7 | 27.3 |
| 0 3 −3 | 2.2706 | 39.66 | 2 | 124.5 | 4.3 | 93.5 | 78.8 |
| −2 2 1 | 2.2693 | 39.69 | 2 | 52.5 | 0.8 | 54.1 | 26.3 |
| −1 2 3 | 2.2318 | 40.38 | 2 | 76.2 | 1.5 | 94.0 | 77.1 |
| 1 3 −3 | 2.1898 | 41.19 | 2 | 287.8 | 21.0 | 71.3 | 42.8 |
| 2 −2 3 | 2.1713 | 41.56 | 2 | 72.9 | 1.3 | 42.8 | 15.2 |
| 2 −1 4 | 2.1673 | 41.64 | 2 | 267.7 | 17.8 | 86.6 | 62.0 |
| 2 1 −3 | 2.1651 | 41.68 | 2 | 97.7 | 2.4 | 58.0 | 27.7 |
| 1 0 −4 | 2.1585 | 41.82 | 2 | 119.4 | 3.5 | 44.0 | 15.9 |
| 1 1 −4 | 2.1504 | 41.98 | 2 | 186.4 | 8.5 | 93.5 | 71.1 |
| 3 3 3 | 2.1445 | 42.10 | 2 | 212.8 | 11.0 | 47.7 | 18.4 |
| 1 −3 3 | 2.1281 | 42.44 | 2 | 152.2 | 5.5 | 45.4 | 16.5 |
| 0 4 2 | 2.1243 | 42.52 | 2 | 250.6 | 14.9 | 73.1 | 42.5 |
| 2 0 −3 | 2.1234 | 42.54 | 2 | 238.1 | 13.4 | 62.3 | 30.9 |
| 1 3 4 | 2.1210 | 42.59 | 2 | 300.1 | 21.2 | 75.8 | 45.6 |
| 2 3 4 | 2.1197 | 42.62 | 2 | 73.3 | 1.3 | 52.5 | 21.8 |
| 3 −1 0 | 2.0953 | 43.14 | 2 | 49.5 | 0.6 | 48.3 | 18.1 |
| 1 4 3 | 2.0907 | 43.24 | 2 | 286.4 | 18.7 | 34.3 | 9.1 |
| 3 4 1 | 2.0674 | 43.75 | 2 | 296.7 | 19.5 | 85.9 | 55.9 |
| 3 1 4 | 2.0670 | 43.76 | 2 | 170.9 | 6.5 | 59.4 | 26.7 |
| 1 1 5 | 2.0621 | 43.87 | 2 | 147.7 | 4.8 | 46.9 | 16.6 |
| −1 1 4 | 2.0597 | 43.92 | 2 | 158.9 | 5.5 | 54.0 | 22.0 |
| 2 −3 1 | 2.0435 | 44.29 | 2 | 255.3 | 14.1 | 74.1 | 40.7 |
| 1 −4 0 | 2.0313 | 44.57 | 2 | 186.1 | 7.4 | 55.2 | 22.3 |
| 2 1 5 | 2.0100 | 45.07 | 2 | 206.8 | 8.9 | 61.5 | 27.2 |
| 3 −1 3 | 2.0100 | 45.07 | 2 | 182.2 | 6.9 | 71.9 | 37.1 |
| −2 1 3 | 1.9884 | 45.59 | 2 | 134.3 | 3.6 | 84.3 | 50.1 |
| 1 5 0 | 1.9823 | 45.73 | 2 | 219.4 | 9.7 | 55.8 | 21.8 |
| 1 −1 5 | 1.9769 | 45.87 | 2 | 203.6 | 8.3 | 46.0 | 14.8 |
| 2 3 −3 | 1.9442 | 46.68 | 2 | 118.0 | 2.7 | 45.9 | 14.2 |
| 0 1 −5 | 1.9427 | 46.72 | 2 | 210.5 | 8.5 | 53.3 | 19.2 |
| 2 5 0 | 1.9367 | 46.87 | 2 | 271.1 | 13.9 | 60.7 | 24.8 |
| 3 4 3 | 1.9364 | 46.88 | 2 | 223.6 | 9.5 | 71.7 | 34.6 |
| −2 3 1 | 1.9214 | 47.27 | 2 | 196.2 | 7.2 | 47.1 | 14.7 |
| 0 4 3 | 1.9175 | 47.37 | 2 | 127.1 | 3.0 | 47.9 | 15.1 |
| 4 2 2 | 1.9127 | 47.50 | 2 | 211.1 | 8.2 | 77.2 | 39.1 |
| 4 2 1 | 1.9072 | 47.64 | 2 | 268.8 | 13.2 | 75.9 | 37.7 |
| 1 4 −3 | 1.8959 | 47.94 | 2 | 248.5 | 11.1 | 70.9 | 32.5 |
| −1 2 4 | 1.8915 | 48.06 | 2 | 233.6 | 9.8 | 56.6 | 20.6 |
| 2 −3 3 | 1.8599 | 48.93 | 2 | 282.6 | 13.7 | 73.5 | 33.7 |
| 4 3 2 | 1.8571 | 49.01 | 2 | 248.0 | 10.6 | 59.2 | 21.8 |
| 4 2 3 | 1.8505 | 49.20 | 2 | 226.8 | 8.7 | 60.0 | 22.3 |
| 0 5 −1 | 1.8434 | 49.40 | 2 | 175.5 | 5.2 | 52.7 | 17.1 |
| 4 2 0 | 1.8356 | 49.62 | 2 | 224.2 | 8.4 | 64.2 | 25.1 |
| 2 3 5 | 1.8331 | 49.70 | 2 | 243.4 | 9.8 | 76.4 | 35.5 |
| 2 1 −4 | 1.8250 | 49.93 | 2 | 364.3 | 21.8 | 74.8 | 33.8 |
| 1 3 5 | 1.8099 | 50.38 | 2 | 245.1 | 9.7 | 52.0 | 16.1 |
| −3 1 2 | 1.7791 | 51.31 | 2 | 204.2 | 6.4 | 78.9 | 36.0 |
| 3 5 0 | 1.7674 | 51.68 | 2 | 118.2 | 2.1 | 58.2 | 19.3 |
| 4 1 4 | 1.7221 | 53.14 | 2 | 128.2 | 2.3 | 59.1 | 19.1 |
| 3 5 3 | 1.7184 | 53.26 | 2 | 235.4 | 7.9 | 50.4 | 13.8 |
| 2 5 −2 | 1.7159 | 53.35 | 2 | 234.3 | 7.8 | 61.1 | 20.2 |
| 0 4 4 | 1.7085 | 53.60 | 2 | 248.1 | 8.6 | 76.2 | 31.2 |
| 2 −2 5 | 1.7084 | 53.60 | 2 | 254.7 | 9.1 | 50.5 | 13.7 |
| 4 1 −1 | 1.7031 | 53.78 | 2 | 97.9 | 1.3 | 52.2 | 14.6 |
| 2 0 6 | 1.6854 | 54.39 | 2 | 209.1 | 5.9 | 54.3 | 15.5 |
| 1 −5 0 | 1.6795 | 54.60 | 2 | 162.4 | 3.5 | 54.5 | 15.5 |
| 0 3 −5 | 1.6749 | 54.76 | 2 | 168.4 | 3.8 | 66.7 | 23.1 |
| 4 −1 1 | 1.6640 | 55.15 | 2 | 286.4 | 10.8 | 58.8 | 17.8 |
| 1 −4 4 | 1.6358 | 56.19 | 2 | 293.8 | 10.9 | 66.6 | 22.1 |
| 3 6 1 | 1.5795 | 58.38 | 2 | 179.2 | 3.7 | 61.2 | 17.6 |
| 2 6 3 | 1.5549 | 59.39 | 2 | 167.8 | 3.1 | 54.1 | 13.4 |
| 4 0 5 | 1.5331 | 60.32 | 2 | 145.6 | 2.3 | 58.0 | 15.0 |
| −1 3 5 | 1.4992 | 61.83 | 2 | 132.5 | 1.8 | 57.4 | 14.2 |
| 3 6 −1 | 1.4917 | 62.18 | 2 | 208.1 | 4.3 | 64.1 | 17.5 |
| −2 3 4 | 1.4587 | 63.75 | 2 | 114.6 | 1.2 | 62.8 | 16.2 |
| 3 −4 2 | 1.4412 | 64.62 | 2 | 114.1 | 1.2 | 65.1 | 17.1 |
| 3 −4 0 | 1.4313 | 65.12 | 2 | 153.8 | 2.1 | 59.0 | 13.9 |
| 3 0 7 | 1.3926 | 67.17 | 2 | 145.2 | 1.8 | 65.2 | 16.3 |
| 5 3 −1 | 1.3867 | 67.49 | 2 | 156.8 | 2.1 | 62.0 | 14.6 |
| 5 3 5 | 1.3826 | 67.72 | 2 | 121.1 | 1.2 | 69.6 | 18.4 |
| 0 5 5 | 1.3668 | 68.61 | 2 | 255.6 | 5.3 | 75.4 | 21.1 |

### Ordering F3-5

DFT's static cell, in P1, has a = 7.589, b = 9.995 and c = 10.232 Å, with α = 83.6°, β = 74.5° and γ = 68.9°. The thermal strain comes from the learned potential's phonons in twelve strained cells. To first order it is the elastic compliance times Σ E·γ/V, where E is a mode's energy with its zero-point part, γ its Grüneisen tensor and V the volume. At 300 K that gives 1.19%, 0.72% and 0.97% along a, b and c. The cell then has a = 7.679, b = 10.067 and c = 10.330 Å, with α = 84.0°, β = 74.2° and γ = 69.5°, which is 3.2% larger in volume. The fractional coordinates are left as DFT's.

#### Thermal motion

An atom of mass m has U = Σ E·e·e*/(m·ω²), averaged over the mesh's wave vectors and summed over the branches, where E is a mode's energy with its zero-point part and e the atom's part of its eigenvector. These come from the learned potential's harmonic phonons, on a mesh of 8×6×6. A finite mesh misses a little of the longest waves' motion. At 300 K the distinct sites have the following, in Å², with B = 8π²U for the mean.

| Element and Wyckoff letter | x | y | z | Least U | Middle | Greatest | Mean U | B |
| --- | --- | --- | --- | --- | --- | --- | --- | --- |
| C a | 0.6867 | 0.4587 | 0.9576 | 0.0271 | 0.0347 | 0.0506 | 0.0375 | 2.96 |
| F a | 0.6977 | 0.9352 | 0.8544 | 0.0112 | 0.0259 | 0.0715 | 0.0362 | 2.86 |
| F a | 0.5861 | 0.3709 | 0.3586 | 0.0102 | 0.0229 | 0.0316 | 0.0216 | 1.70 |
| F a | 0.2943 | 0.1502 | 0.1548 | 0.0105 | 0.0170 | 0.0459 | 0.0245 | 1.93 |
| F a | 0.5044 | 0.6034 | 0.6067 | 0.0108 | 0.0306 | 0.0436 | 0.0283 | 2.24 |
| F a | 0.6003 | 0.4485 | 0.8629 | 0.0270 | 0.0918 | 0.1595 | 0.0928 | 7.32 |
| F a | 0.6339 | 0.8272 | 0.4636 | 0.0110 | 0.0211 | 0.0290 | 0.0204 | 1.61 |
| F a | 0.8760 | 0.3896 | 0.9152 | 0.0383 | 0.0424 | 0.0683 | 0.0497 | 3.92 |
| F a | 0.0910 | 0.9405 | 0.3339 | 0.0113 | 0.0183 | 0.0287 | 0.0194 | 1.53 |
| F a | 0.9586 | 0.1517 | 0.5649 | 0.0133 | 0.0223 | 0.0382 | 0.0246 | 1.94 |
| F a | 0.2383 | 0.6466 | 0.1291 | 0.0196 | 0.0387 | 0.0517 | 0.0367 | 2.90 |
| F a | 0.4225 | 0.0503 | 0.6546 | 0.0138 | 0.0257 | 0.0272 | 0.0222 | 1.75 |
| F a | 0.2376 | 0.4356 | 0.0448 | 0.0139 | 0.0298 | 0.0466 | 0.0301 | 2.37 |
| F a | 0.1838 | 0.4210 | 0.2885 | 0.0193 | 0.0206 | 0.0353 | 0.0250 | 1.98 |
| F a | 0.2578 | 0.7332 | 0.8268 | 0.0157 | 0.0217 | 0.0402 | 0.0259 | 2.05 |
| F a | 0.9088 | 0.6160 | 0.7121 | 0.0199 | 0.0271 | 0.0338 | 0.0270 | 2.13 |
| F a | 0.9617 | 0.1259 | 0.1099 | 0.0127 | 0.0305 | 0.0347 | 0.0260 | 2.05 |
| F a | 0.3001 | 0.5208 | 0.5221 | 0.0129 | 0.0247 | 0.0376 | 0.0251 | 1.98 |
| F a | 0.6530 | 0.1194 | 0.0562 | 0.0111 | 0.0190 | 0.0610 | 0.0304 | 2.40 |
| F a | 0.3328 | 0.9483 | 0.9424 | 0.0116 | 0.0199 | 0.0416 | 0.0244 | 1.92 |
| F a | 0.7870 | 0.4587 | 0.4485 | 0.0121 | 0.0213 | 0.0450 | 0.0261 | 2.06 |
| F a | 0.0153 | 0.6861 | 0.4019 | 0.0110 | 0.0220 | 0.0371 | 0.0234 | 1.84 |
| F a | 0.5648 | 0.3556 | 0.5976 | 0.0143 | 0.0291 | 0.0399 | 0.0278 | 2.19 |
| F a | 0.4384 | 0.1993 | 0.8720 | 0.0185 | 0.0302 | 0.0533 | 0.0340 | 2.68 |
| F a | 0.8662 | 0.8615 | 0.2125 | 0.0129 | 0.0226 | 0.0327 | 0.0227 | 1.79 |
| F a | 0.0606 | 0.0942 | 0.7843 | 0.0120 | 0.0264 | 0.0440 | 0.0275 | 2.17 |
| F a | 0.5384 | 0.8827 | 0.1311 | 0.0224 | 0.0362 | 0.0518 | 0.0368 | 2.90 |
| F a | 0.5169 | 0.6234 | 0.3671 | 0.0143 | 0.0276 | 0.0397 | 0.0272 | 2.15 |
| F a | 0.1547 | 0.2883 | 0.6257 | 0.0139 | 0.0343 | 0.0422 | 0.0302 | 2.38 |
| F a | 0.7069 | 0.0904 | 0.3942 | 0.0115 | 0.0169 | 0.0409 | 0.0231 | 1.82 |
| F a | 0.6157 | 0.4014 | 0.0728 | 0.0310 | 0.0492 | 0.0821 | 0.0541 | 4.27 |
| F a | 0.8414 | 0.9043 | 0.5896 | 0.0137 | 0.0207 | 0.0252 | 0.0199 | 1.57 |
| F a | 0.6514 | 0.5962 | 0.9754 | 0.0388 | 0.0478 | 0.1191 | 0.0686 | 5.41 |
| F a | 0.3034 | 0.1112 | 0.4274 | 0.0115 | 0.0240 | 0.0481 | 0.0279 | 2.20 |
| F a | 0.9171 | 0.4374 | 0.1590 | 0.0176 | 0.0216 | 0.0420 | 0.0271 | 2.14 |
| F a | 0.2414 | 0.9141 | 0.5899 | 0.0171 | 0.0251 | 0.0320 | 0.0247 | 1.95 |
| F a | 0.9766 | 0.6512 | 0.0094 | 0.0169 | 0.0241 | 0.0374 | 0.0261 | 2.06 |
| Na a | 0.4774 | 0.2292 | 0.2685 | 0.0147 | 0.0215 | 0.0264 | 0.0209 | 1.65 |
| Na a | 0.6630 | 0.1320 | 0.6695 | 0.0163 | 0.0179 | 0.0390 | 0.0244 | 1.93 |
| Na a | 0.3979 | 0.8576 | 0.3541 | 0.0148 | 0.0273 | 0.0298 | 0.0240 | 1.89 |
| Na a | 0.0237 | 0.4879 | 0.5172 | 0.0148 | 0.0162 | 0.0232 | 0.0181 | 1.43 |
| Si a | 0.5449 | 0.4897 | 0.4789 | 0.0100 | 0.0121 | 0.0159 | 0.0127 | 1.00 |
| Mn a | 0.1893 | 0.1025 | 0.6086 | 0.0098 | 0.0127 | 0.0183 | 0.0136 | 1.07 |
| Se a | 0.0622 | 0.5580 | 0.1630 | 0.0122 | 0.0143 | 0.0229 | 0.0165 | 1.30 |
| Pt a | 0.8606 | 0.8854 | 0.3993 | 0.0092 | 0.0111 | 0.0134 | 0.0112 | 0.89 |
| Pt a | 0.4865 | 0.0403 | 0.0020 | 0.0091 | 0.0101 | 0.0256 | 0.0150 | 1.18 |
| Pb a | 0.5627 | 0.7872 | 0.7197 | 0.0131 | 0.0150 | 0.0344 | 0.0208 | 1.64 |
| Pb a | 0.9663 | 0.2164 | 0.2999 | 0.0110 | 0.0132 | 0.0168 | 0.0137 | 1.08 |
| Pb a | 0.1960 | 0.5353 | 0.7796 | 0.0141 | 0.0189 | 0.0272 | 0.0200 | 1.58 |
| Pb a | 0.0051 | 0.9391 | 0.9814 | 0.0121 | 0.0146 | 0.0186 | 0.0151 | 1.19 |

| T (K) | Mean U of C | Mean U of F | Mean U of Na | Mean U of Si | Mean U of Mn | Mean U of Se | Mean U of Pt | Mean U of Pb |
| --- | --- | --- | --- | --- | --- | --- | --- | --- |
| 0 | 0.0047 | 0.0053 | 0.0049 | 0.0022 | 0.0019 | 0.0019 | 0.0012 | 0.0015 |
| 100 | 0.0136 | 0.0118 | 0.0087 | 0.0049 | 0.0050 | 0.0059 | 0.0045 | 0.0060 |
| 200 | 0.0254 | 0.0212 | 0.0150 | 0.0087 | 0.0092 | 0.0111 | 0.0088 | 0.0117 |
| 300 | 0.0375 | 0.0310 | 0.0218 | 0.0127 | 0.0136 | 0.0165 | 0.0131 | 0.0174 |
| 400 | 0.0496 | 0.0410 | 0.0288 | 0.0167 | 0.0180 | 0.0219 | 0.0174 | 0.0232 |
| 600 | 0.0738 | 0.0611 | 0.0428 | 0.0247 | 0.0269 | 0.0327 | 0.0261 | 0.0347 |
| 900 | 0.1103 | 0.0913 | 0.0640 | 0.0369 | 0.0402 | 0.0490 | 0.0391 | 0.0521 |

#### The strongest X-ray line, worked through

For 1 0 1, d = 6.5284 Å, so 2θ = 13.55° and sin θ/λ = 0.0766 per Å. Each element's sum is over its atoms in the calculated cell of 50, and holds their phases and thermal factors.

| Element | f (electrons) | Sum, real part | Imaginary part |
| --- | --- | --- | --- |
| C | 5.44 | −0.608 | −0.777 |
| F | 8.58 | 0.490 | 0.482 |
| Na | 10.15 | −1.461 | −1.381 |
| Si | 12.79 | 0.982 | 0.148 |
| Mn | 23.46 | 0.295 | −0.949 |
| Se | 32.41 | 0.154 | 0.978 |
| Pt | 75.61 | −1.052 | 1.064 |
| Pb | 79.29 | 1.667 | 1.716 |

Adding f times each sum gives |F| = 222.9 electrons. The line's strength is |F|² times the number of equivalent reflections, 2, times the Lorentz and polarisation factor (1 + cos²2θ)/(sin²θ·cos θ) = 140.7. Neutrons have the same form without the factor 1 + cos²2θ.

#### Lines

From 2θ = 3.1° to 70°, 558 distinct reflections reach 1% of the strongest for X-rays or for neutrons. These are the 150 strongest. Reflections that overlap are listed apart.

| h k l | d (Å) | 2θ (°) | Equivalents | X-ray F (electrons) | X-ray strength (strongest = 100) | Neutron F (fm) | Neutron strength (strongest = 100) |
| --- | --- | --- | --- | --- | --- | --- | --- |
| 0 0 1 | 9.9397 | 8.89 | 2 | 35.8 | 6.1 | 13.1 | 31.1 |
| 0 1 0 | 9.4270 | 9.37 | 2 | 141.3 | 84.7 | 5.6 | 5.2 |
| 1 0 0 | 6.9567 | 12.71 | 2 | 83.6 | 16.0 | 13.1 | 15.2 |
| 0 1 1 | 6.8723 | 12.87 | 2 | 91.0 | 18.5 | 16.4 | 23.1 |
| 0 1 −1 | 6.8081 | 12.99 | 2 | 170.8 | 64.0 | 13.6 | 15.7 |
| 1 0 1 | 6.5284 | 13.55 | 2 | 222.9 | 100.0 | 31.0 | 75.0 |
| 1 0 −1 | 5.1227 | 17.30 | 2 | 139.0 | 23.6 | 19.9 | 19.0 |
| 1 1 −1 | 5.0453 | 17.56 | 2 | 108.4 | 13.9 | 18.6 | 16.1 |
| 0 0 2 | 4.9699 | 17.83 | 2 | 76.5 | 6.7 | 27.4 | 34.2 |
| 1 −1 0 | 4.8685 | 18.21 | 2 | 135.5 | 20.2 | 5.5 | 1.3 |
| 0 2 0 | 4.7135 | 18.81 | 2 | 142.3 | 20.9 | 49.5 | 100.0 |
| 1 2 0 | 4.7076 | 18.84 | 2 | 127.4 | 16.7 | 25.3 | 26.2 |
| 1 −1 1 | 4.7040 | 18.85 | 2 | 197.1 | 39.8 | 38.2 | 59.5 |
| 1 0 2 | 4.6370 | 19.12 | 2 | 165.9 | 27.4 | 35.9 | 51.0 |
| 1 1 2 | 4.6086 | 19.24 | 2 | 155.5 | 23.7 | 26.4 | 27.3 |
| 1 2 1 | 4.5872 | 19.33 | 2 | 209.9 | 42.9 | 15.5 | 9.3 |
| 0 1 2 | 4.4135 | 20.10 | 2 | 158.2 | 22.5 | 7.9 | 2.2 |
| 0 1 −2 | 4.3794 | 20.26 | 2 | 181.2 | 29.0 | 10.4 | 3.8 |
| 0 2 1 | 4.2745 | 20.76 | 2 | 172.0 | 24.8 | 28.8 | 27.9 |
| 0 2 −1 | 4.2435 | 20.92 | 2 | 157.1 | 20.4 | 22.5 | 16.8 |
| −1 1 1 | 4.1019 | 21.65 | 2 | 97.2 | 7.3 | 31.7 | 31.3 |
| 1 −1 2 | 3.8226 | 23.25 | 2 | 166.0 | 18.3 | 30.6 | 25.4 |
| 2 1 1 | 3.8171 | 23.28 | 2 | 204.4 | 27.6 | 56.8 | 87.1 |
| 1 2 2 | 3.7752 | 23.55 | 2 | 202.4 | 26.5 | 39.6 | 41.5 |
| 2 1 0 | 3.6922 | 24.08 | 2 | 215.2 | 28.6 | 36.3 | 33.3 |
| 2 0 1 | 3.5776 | 24.87 | 2 | 300.1 | 51.9 | 28.0 | 18.7 |
| 2 0 0 | 3.4783 | 25.59 | 2 | 216.2 | 25.4 | 38.1 | 32.6 |
| 0 2 2 | 3.4361 | 25.91 | 2 | 127.6 | 8.6 | 28.8 | 18.3 |
| 1 −2 0 | 3.4055 | 26.15 | 2 | 199.4 | 20.6 | 26.4 | 15.1 |
| 0 2 −2 | 3.4040 | 26.16 | 2 | 294.5 | 44.9 | 57.2 | 70.6 |
| 2 2 0 | 3.3988 | 26.20 | 2 | 112.3 | 6.5 | 34.6 | 25.8 |
| 1 1 3 | 3.3302 | 26.75 | 2 | 145.7 | 10.5 | 26.4 | 14.4 |
| 0 0 3 | 3.3132 | 26.89 | 2 | 224.1 | 24.5 | 27.9 | 16.0 |
| 1 3 0 | 3.3129 | 26.89 | 2 | 261.3 | 33.4 | 24.0 | 11.8 |
| 1 3 1 | 3.2737 | 27.22 | 2 | 246.8 | 29.0 | 20.7 | 8.6 |
| −1 1 2 | 3.2121 | 27.75 | 2 | 304.9 | 42.5 | 49.1 | 46.4 |
| 2 2 2 | 3.2114 | 27.76 | 2 | 289.6 | 38.3 | 45.8 | 40.4 |
| 2 1 −1 | 3.1892 | 27.95 | 2 | 280.7 | 35.5 | 29.5 | 16.6 |
| 1 2 −2 | 3.1457 | 28.35 | 2 | 303.9 | 40.3 | 36.6 | 24.9 |
| 0 3 0 | 3.1423 | 28.38 | 2 | 198.0 | 17.1 | 37.9 | 26.6 |
| 0 1 3 | 3.1350 | 28.45 | 2 | 412.3 | 73.7 | 50.9 | 47.7 |
| −1 2 1 | 3.1119 | 28.66 | 2 | 185.3 | 14.6 | 16.8 | 5.1 |
| 2 −1 1 | 3.0133 | 29.62 | 2 | 241.2 | 23.1 | 26.6 | 12.0 |
| 0 3 1 | 3.0043 | 29.71 | 2 | 253.5 | 25.4 | 23.2 | 9.1 |
| 2 2 −1 | 2.9917 | 29.84 | 2 | 289.3 | 32.8 | 24.1 | 9.8 |
| 0 3 −1 | 2.9881 | 29.88 | 2 | 25.5 | 0.3 | 32.6 | 17.8 |
| 2 −1 0 | 2.9559 | 30.21 | 2 | 181.5 | 12.6 | 44.2 | 32.1 |
| 2 3 1 | 2.9216 | 30.57 | 2 | 225.5 | 18.9 | 32.5 | 17.0 |
| 2 1 3 | 2.8877 | 30.94 | 2 | 245.0 | 21.7 | 28.8 | 13.1 |
| 0 2 3 | 2.7226 | 32.87 | 2 | 13.7 | 0.1 | 39.4 | 21.8 |
| 0 3 −2 | 2.6448 | 33.87 | 2 | 284.7 | 24.1 | 13.1 | 2.3 |
| 1 −3 0 | 2.5585 | 35.04 | 2 | 267.8 | 19.8 | 49.6 | 30.7 |
| 1 1 4 | 2.5524 | 35.13 | 2 | 102.4 | 2.9 | 50.7 | 31.8 |
| 1 −2 3 | 2.5273 | 35.49 | 2 | 265.8 | 19.0 | 72.0 | 63.1 |
| 3 2 1 | 2.5231 | 35.55 | 2 | 172.6 | 8.0 | 37.5 | 17.0 |
| 2 2 −2 | 2.5227 | 35.56 | 2 | 183.4 | 9.0 | 38.9 | 18.3 |
| 1 2 −3 | 2.5048 | 35.82 | 2 | 91.8 | 2.2 | 57.2 | 39.2 |
| 1 4 1 | 2.4876 | 36.08 | 2 | 42.6 | 0.5 | 52.4 | 32.4 |
| 3 1 2 | 2.4803 | 36.19 | 2 | 164.0 | 6.9 | 38.6 | 17.5 |
| 2 −2 1 | 2.4645 | 36.43 | 2 | 155.0 | 6.1 | 38.2 | 16.9 |
| 3 1 0 | 2.4515 | 36.63 | 2 | 106.7 | 2.9 | 53.0 | 32.3 |
| 3 2 0 | 2.4302 | 36.96 | 2 | 168.9 | 7.0 | 64.1 | 46.4 |
| 0 1 4 | 2.4084 | 37.31 | 2 | 165.6 | 6.6 | 40.2 | 17.9 |
| 2 4 1 | 2.3893 | 37.62 | 2 | 87.0 | 1.8 | 36.4 | 14.5 |
| 1 −1 4 | 2.3860 | 37.67 | 2 | 115.5 | 3.1 | 45.9 | 23.0 |
| 1 2 4 | 2.3824 | 37.73 | 2 | 42.0 | 0.4 | 48.5 | 25.6 |
| 1 4 −1 | 2.3712 | 37.91 | 2 | 132.7 | 4.1 | 44.2 | 21.1 |
| 0 4 0 | 2.3567 | 38.16 | 2 | 8.3 | 0.0 | 62.6 | 41.9 |
| 2 −2 2 | 2.3520 | 38.23 | 2 | 250.5 | 14.3 | 38.3 | 15.6 |
| 3 3 1 | 2.3420 | 38.41 | 2 | 271.0 | 16.6 | 54.9 | 31.8 |
| 3 0 2 | 2.3407 | 38.43 | 2 | 93.1 | 2.0 | 63.3 | 42.1 |
| −2 1 2 | 2.3324 | 38.57 | 2 | 257.2 | 14.8 | 10.4 | 1.1 |
| 3 0 0 | 2.3189 | 38.80 | 2 | 184.0 | 7.5 | 61.9 | 39.7 |
| 2 2 4 | 2.3043 | 39.06 | 2 | 90.5 | 1.8 | 55.0 | 31.0 |
| 0 4 1 | 2.2980 | 39.17 | 2 | 233.4 | 11.8 | 62.0 | 39.2 |
| 3 3 2 | 2.2934 | 39.25 | 2 | 104.4 | 2.3 | 61.0 | 37.7 |
| −2 2 1 | 2.2755 | 39.57 | 2 | 55.0 | 0.6 | 53.9 | 29.0 |
| 2 3 −2 | 2.2748 | 39.59 | 2 | 93.4 | 1.8 | 46.1 | 21.3 |
| 0 3 −3 | 2.2694 | 39.68 | 2 | 158.8 | 5.3 | 99.4 | 98.1 |
| −1 2 3 | 2.2469 | 40.10 | 2 | 103.6 | 2.2 | 87.0 | 73.9 |
| 3 2 −1 | 2.2260 | 40.49 | 2 | 163.4 | 5.4 | 43.3 | 18.0 |
| 1 3 −3 | 2.2034 | 40.93 | 2 | 191.7 | 7.2 | 40.8 | 15.7 |
| 1 0 −4 | 2.1724 | 41.54 | 2 | 59.9 | 0.7 | 43.1 | 17.0 |
| 1 1 −4 | 2.1633 | 41.72 | 2 | 64.4 | 0.8 | 59.9 | 32.6 |
| 2 −2 3 | 2.1460 | 42.07 | 2 | 47.7 | 0.4 | 40.2 | 14.5 |
| 2 0 −3 | 2.1434 | 42.13 | 2 | 236.3 | 10.3 | 62.4 | 34.8 |
| 3 3 3 | 2.1410 | 42.17 | 2 | 238.8 | 10.5 | 51.2 | 23.3 |
| 2 −1 4 | 2.1387 | 42.22 | 2 | 234.3 | 10.1 | 83.1 | 61.4 |
| 0 4 2 | 2.1372 | 42.25 | 2 | 210.0 | 8.1 | 56.1 | 28.0 |
| 1 3 4 | 2.1254 | 42.50 | 2 | 252.0 | 11.5 | 54.8 | 26.4 |
| 2 3 4 | 2.1165 | 42.69 | 2 | 93.4 | 1.6 | 60.0 | 31.4 |
| 1 −3 3 | 2.1143 | 42.73 | 2 | 208.7 | 7.8 | 65.8 | 37.7 |
| 1 4 3 | 2.1020 | 43.00 | 2 | 316.4 | 17.6 | 51.5 | 22.9 |
| 3 3 −1 | 2.0968 | 43.11 | 2 | 46.2 | 0.4 | 65.4 | 36.7 |
| 3 4 1 | 2.0848 | 43.37 | 2 | 285.7 | 14.1 | 82.2 | 57.4 |
| 1 1 5 | 2.0538 | 44.06 | 2 | 232.1 | 9.0 | 69.4 | 39.8 |
| 3 4 2 | 2.0512 | 44.11 | 2 | 79.1 | 1.0 | 45.6 | 17.1 |
| 1 2 −4 | 2.0500 | 44.14 | 2 | 199.4 | 6.6 | 48.6 | 19.4 |
| 3 1 4 | 2.0426 | 44.31 | 2 | 147.2 | 3.6 | 58.9 | 28.3 |
| 2 −3 1 | 2.0342 | 44.50 | 2 | 247.6 | 10.0 | 75.6 | 46.4 |
| 1 −4 0 | 2.0336 | 44.52 | 2 | 265.4 | 11.4 | 79.6 | 51.3 |
| −2 1 3 | 2.0045 | 45.20 | 2 | 130.8 | 2.7 | 81.1 | 51.9 |
| 2 1 5 | 1.9913 | 45.51 | 2 | 225.5 | 7.9 | 66.1 | 34.1 |
| 2 −3 2 | 1.9688 | 46.06 | 2 | 151.5 | 3.5 | 53.3 | 21.7 |
| 1 2 5 | 1.9629 | 46.21 | 2 | 191.1 | 5.5 | 52.3 | 20.8 |
| −3 1 1 | 1.9614 | 46.25 | 2 | 292.8 | 12.8 | 74.0 | 41.6 |
| 2 5 0 | 1.9566 | 46.37 | 2 | 286.5 | 12.2 | 63.5 | 30.5 |
| 0 1 −5 | 1.9415 | 46.75 | 2 | 210.6 | 6.5 | 56.2 | 23.5 |
| 0 4 3 | 1.9290 | 47.07 | 2 | 140.7 | 2.8 | 54.4 | 21.8 |
| −2 3 1 | 1.9254 | 47.16 | 2 | 201.2 | 5.8 | 53.7 | 21.2 |
| 4 2 1 | 1.9109 | 47.55 | 2 | 275.5 | 10.6 | 80.0 | 46.4 |
| 4 2 2 | 1.9085 | 47.61 | 2 | 216.4 | 6.5 | 74.9 | 40.6 |
| −1 2 4 | 1.9040 | 47.73 | 2 | 224.5 | 7.0 | 57.4 | 23.7 |
| 2 4 4 | 1.8876 | 48.17 | 2 | 165.4 | 3.7 | 46.9 | 15.6 |
| 1 −3 4 | 1.8639 | 48.82 | 2 | 58.8 | 0.5 | 47.4 | 15.6 |
| 4 3 2 | 1.8592 | 48.95 | 2 | 281.7 | 10.4 | 65.7 | 29.7 |
| 0 5 −1 | 1.8492 | 49.24 | 2 | 199.2 | 5.1 | 59.5 | 24.2 |
| 4 2 0 | 1.8461 | 49.32 | 2 | 196.6 | 5.0 | 68.3 | 31.8 |
| 2 −3 3 | 1.8426 | 49.42 | 2 | 281.4 | 10.2 | 69.3 | 32.6 |
| 2 1 −4 | 1.8422 | 49.44 | 2 | 373.0 | 17.8 | 84.0 | 47.8 |
| 2 3 5 | 1.8285 | 49.83 | 2 | 202.4 | 5.2 | 75.9 | 38.5 |
| −3 1 2 | 1.7901 | 50.97 | 2 | 143.9 | 2.5 | 59.5 | 22.8 |
| 3 5 0 | 1.7870 | 51.07 | 2 | 132.4 | 2.1 | 62.3 | 24.9 |
| 1 −4 3 | 1.7864 | 51.09 | 2 | 178.8 | 3.8 | 55.3 | 19.7 |
| 3 4 4 | 1.7857 | 51.11 | 2 | 249.2 | 7.4 | 52.7 | 17.8 |
| 3 4 −2 | 1.7441 | 52.42 | 2 | 115.2 | 1.5 | 56.0 | 19.3 |
| 2 5 −2 | 1.7329 | 52.78 | 2 | 217.7 | 5.2 | 53.4 | 17.4 |
| 1 2 −5 | 1.7232 | 53.11 | 2 | 144.1 | 2.3 | 49.1 | 14.5 |
| 0 4 4 | 1.7181 | 53.28 | 2 | 249.9 | 6.7 | 78.8 | 37.3 |
| 3 5 −1 | 1.6994 | 53.91 | 2 | 257.4 | 7.0 | 50.6 | 15.1 |
| 4 3 −1 | 1.6937 | 54.10 | 2 | 143.8 | 2.2 | 51.5 | 15.5 |
| 2 −2 5 | 1.6889 | 54.27 | 2 | 273.0 | 7.7 | 72.0 | 30.2 |
| −1 4 3 | 1.6844 | 54.43 | 2 | 225.3 | 5.2 | 55.3 | 17.7 |
| 1 −5 0 | 1.6823 | 54.50 | 2 | 164.4 | 2.8 | 52.2 | 15.7 |
| 2 4 5 | 1.6753 | 54.75 | 2 | 124.9 | 1.6 | 56.8 | 18.5 |
| 0 3 −5 | 1.6729 | 54.83 | 2 | 173.0 | 3.0 | 63.5 | 23.0 |
| 2 2 6 | 1.6651 | 55.11 | 2 | 241.8 | 5.9 | 54.8 | 17.1 |
| 4 −1 1 | 1.6575 | 55.39 | 2 | 310.0 | 9.5 | 65.5 | 24.2 |
| 1 −3 5 | 1.6391 | 56.06 | 2 | 65.4 | 0.4 | 56.7 | 17.7 |
| 0 5 −3 | 1.6321 | 56.33 | 2 | 123.7 | 1.5 | 60.3 | 20.0 |
| 4 5 1 | 1.6090 | 57.21 | 2 | 173.1 | 2.8 | 52.9 | 15.0 |
| 3 6 1 | 1.5950 | 57.76 | 2 | 167.9 | 2.5 | 53.9 | 15.3 |
| 1 1 −6 | 1.5229 | 60.77 | 2 | 98.1 | 0.8 | 54.8 | 14.6 |
| 2 6 −2 | 1.5134 | 61.19 | 2 | 78.6 | 0.5 | 56.6 | 15.5 |
| 3 6 −1 | 1.5086 | 61.41 | 2 | 182.3 | 2.6 | 56.2 | 15.2 |
| 5 3 4 | 1.4482 | 64.27 | 2 | 226.2 | 3.6 | 60.7 | 16.5 |
| 5 1 −1 | 1.3823 | 67.74 | 2 | 193.8 | 2.4 | 58.6 | 14.4 |
| 0 5 5 | 1.3745 | 68.17 | 2 | 254.0 | 4.0 | 74.0 | 22.7 |
| 5 3 5 | 1.3727 | 68.27 | 2 | 159.8 | 1.6 | 80.4 | 26.7 |
| 5 −1 1 | 1.3448 | 69.89 | 2 | 100.8 | 0.6 | 63.2 | 16.0 |

### Limits

As a test, six supercells were drawn from the harmonic phonons' own distribution of displacements, with zero-point motion. This is the rms force that the harmonic constants miss in them, as a share of the whole, at the first of 100, 300 and 600 K where it passes 40%. The test's supercell is smaller than the phonons', and has harmonic constants of its own. A large share need not shift an element's mean frequency much.

| T (K) | All atoms of ordering F3-1 | C | F | Na | Si | Mn | Se | Pt | Pb |
| --- | --- | --- | --- | --- | --- | --- | --- | --- | --- |
| 300 | 51% | 37% | 62% | 51% | 22% | 24% | 32% | 23% | 42% |

| T (K) | All atoms of ordering F3-5 | C | F | Na | Si | Mn | Se | Pt | Pb |
| --- | --- | --- | --- | --- | --- | --- | --- | --- | --- |
| 300 | 48% | 35% | 55% | 49% | 24% | 24% | 36% | 25% | 47% |

Texture, absorption, anomalous scattering and diffuse scattering are left out. Each ordering is periodic, so lines that come only from its order would be weaker, broader or absent in a disordered sample. The neutron pattern is the nuclei's alone, with no magnetic lines. In ordering F3-1 51% of the rms force at 300 K isn't harmonic, so its values at that temperature and above are rough. In ordering F3-5 48% of the rms force at 300 K isn't harmonic, so its values at that temperature and above are rough. No separate long-range electric term is added to the phonons, so the splitting of longitudinal from transverse optical modes is missing at Γ and rough near it. Fluorescence from Mn would raise the background at this wavelength (copper Kα₁).

## Local structure and the atoms' vibrations of polymorph F3

The phonons here are calculated in the learned interatomic potential that was used for the structure search.

Total scattering and X-ray absorption fine structure see distances between atoms, blurred by vibration. Neighbours tend to move together, so the blur is less than their separate motions would give. For two atoms joined by the unit vector d, the mean square relative displacement is σ² = d·U₁·d + d·U₂·d − 2⟨(d·u₁)(d·u₂)⟩, where U is an atom's own mean square displacement and the last term is summed over all the phonons with their phases.

Polymorph F3 is an ensemble of orderings. This covers ordering F3-1 (P1, 50 atoms) and ordering F3-5 (P1, 50 atoms), which stand for 84% and 16% of its weight at 300 K, each for itself and for any uncalculated orderings that are assigned to it.

### Ordering F3-1

The phonons are the learned potential's, from a supercell of 2850 atoms and a mesh of 8×6×6 wave vectors. Distances are those of its static structure, with no thermal expansion.

#### Near contacts

Each row is a set of contacts that symmetry makes equal, in the first shell of its two elements. Two elements are listed if their shortest distance is within 1.25 times the larger of their nearest-neighbour distances. A shell ends at the widest gap in their distances that begins within 1.35 times the shortest. σ² is in Å². The last column is the share of the two atoms' separate motion at 300 K that their moving together removes.

| Pair | Length (Å) | In the primitive cell | σ² at 20 K | σ² at 100 K | σ² at 200 K | σ² at 300 K | σ² at 450 K | σ² at 600 K | Correlation |
| --- | --- | --- | --- | --- | --- | --- | --- | --- | --- |
| C–F | 1.312 | 1 | 0.0019 | 0.0019 | 0.0019 | 0.0019 | 0.0020 | 0.0022 | 97% |
| C–F | 1.313 | 1 | 0.0019 | 0.0019 | 0.0019 | 0.0019 | 0.0020 | 0.0022 | 97% |
| C–F | 1.315 | 1 | 0.0019 | 0.0019 | 0.0019 | 0.0020 | 0.0021 | 0.0022 | 98% |
| C–F | 1.324 | 1 | 0.0020 | 0.0020 | 0.0020 | 0.0020 | 0.0021 | 0.0023 | 97% |
| Na–F | 2.190 | 1 | 0.0051 | 0.0057 | 0.0075 | 0.0100 | 0.0140 | 0.0182 | 64% |
| Na–F | 2.200 | 1 | 0.0055 | 0.0060 | 0.0082 | 0.0109 | 0.0154 | 0.0200 | 72% |
| Na–F | 2.208 | 1 | 0.0056 | 0.0064 | 0.0090 | 0.0121 | 0.0172 | 0.0225 | 70% |
| Na–F | 2.209 | 1 | 0.0052 | 0.0059 | 0.0078 | 0.0104 | 0.0146 | 0.0190 | 66% |
| Na–F | 2.233 | 1 | 0.0056 | 0.0063 | 0.0086 | 0.0115 | 0.0163 | 0.0212 | 63% |
| Na–F | 2.248 | 1 | 0.0056 | 0.0065 | 0.0090 | 0.0122 | 0.0172 | 0.0225 | 52% |
| Na–F | 2.250 | 1 | 0.0056 | 0.0065 | 0.0091 | 0.0123 | 0.0174 | 0.0227 | 57% |
| Na–F | 2.252 | 1 | 0.0063 | 0.0073 | 0.0103 | 0.0140 | 0.0199 | 0.0261 | 73% |
| Na–F | 2.255 | 1 | 0.0059 | 0.0071 | 0.0101 | 0.0138 | 0.0198 | 0.0259 | 68% |
| Na–F | 2.267 | 1 | 0.0064 | 0.0077 | 0.0113 | 0.0156 | 0.0223 | 0.0293 | 60% |
| Na–F | 2.278 | 1 | 0.0061 | 0.0077 | 0.0115 | 0.0158 | 0.0228 | 0.0299 | 54% |
| Na–F | 2.298 | 1 | 0.0073 | 0.0094 | 0.0144 | 0.0202 | 0.0292 | 0.0385 | 70% |
| Na–F | 2.312 | 1 | 0.0066 | 0.0080 | 0.0117 | 0.0162 | 0.0232 | 0.0305 | 51% |
| Na–F | 2.326 | 1 | 0.0070 | 0.0087 | 0.0132 | 0.0183 | 0.0265 | 0.0348 | 54% |
| Na–F | 2.326 | 1 | 0.0080 | 0.0094 | 0.0138 | 0.0192 | 0.0278 | 0.0365 | 51% |
| Na–F | 2.339 | 1 | 0.0072 | 0.0090 | 0.0135 | 0.0187 | 0.0271 | 0.0356 | 50% |
| Na–F | 2.374 | 1 | 0.0079 | 0.0098 | 0.0149 | 0.0208 | 0.0302 | 0.0397 | 48% |
| Na–F | 2.379 | 1 | 0.0081 | 0.0104 | 0.0160 | 0.0226 | 0.0328 | 0.0433 | 44% |
| Na–F | 2.399 | 1 | 0.0088 | 0.0121 | 0.0194 | 0.0276 | 0.0404 | 0.0534 | 48% |
| Na–F | 2.423 | 1 | 0.0099 | 0.0141 | 0.0233 | 0.0335 | 0.0492 | 0.0651 | 34% |
| Na–F | 2.438 | 1 | 0.0096 | 0.0143 | 0.0240 | 0.0346 | 0.0508 | 0.0673 | 32% |
| Na–F | 2.439 | 1 | 0.0081 | 0.0102 | 0.0157 | 0.0220 | 0.0319 | 0.0421 | 32% |
| Na–F | 2.689 | 1 | 0.0177 | 0.0452 | 0.0853 | 0.1264 | 0.1886 | 0.2509 | −21% |
| Na–F | 2.689 | 1 | 0.0097 | 0.0176 | 0.0312 | 0.0455 | 0.0673 | 0.0893 | 13% |
| Na–F | 2.701 | 1 | 0.0142 | 0.0284 | 0.0516 | 0.0758 | 0.1127 | 0.1498 | −4% |
| Si–F | 1.643 | 1 | 0.0019 | 0.0020 | 0.0020 | 0.0021 | 0.0024 | 0.0028 | 93% |
| Si–F | 1.684 | 1 | 0.0022 | 0.0023 | 0.0024 | 0.0026 | 0.0031 | 0.0037 | 88% |
| Si–F | 1.684 | 1 | 0.0022 | 0.0022 | 0.0023 | 0.0025 | 0.0030 | 0.0036 | 90% |
| Si–F | 1.685 | 1 | 0.0022 | 0.0022 | 0.0023 | 0.0026 | 0.0031 | 0.0037 | 91% |
| Si–F | 1.705 | 1 | 0.0024 | 0.0024 | 0.0026 | 0.0029 | 0.0036 | 0.0044 | 88% |
| Si–F | 1.710 | 1 | 0.0024 | 0.0025 | 0.0027 | 0.0030 | 0.0037 | 0.0045 | 86% |
| Mn–F | 1.772 | 1 | 0.0018 | 0.0019 | 0.0019 | 0.0021 | 0.0025 | 0.0030 | 90% |
| Mn–F | 1.797 | 1 | 0.0020 | 0.0021 | 0.0022 | 0.0024 | 0.0030 | 0.0036 | 92% |
| Mn–F | 1.808 | 1 | 0.0021 | 0.0021 | 0.0023 | 0.0026 | 0.0032 | 0.0040 | 91% |
| Mn–F | 1.812 | 1 | 0.0021 | 0.0021 | 0.0023 | 0.0026 | 0.0032 | 0.0039 | 89% |
| Mn–F | 1.822 | 1 | 0.0022 | 0.0022 | 0.0023 | 0.0026 | 0.0033 | 0.0040 | 89% |
| Mn–F | 1.830 | 1 | 0.0022 | 0.0022 | 0.0023 | 0.0026 | 0.0033 | 0.0040 | 88% |
| Se–F | 1.710 | 1 | 0.0017 | 0.0017 | 0.0017 | 0.0018 | 0.0022 | 0.0026 | 93% |
| Se–F | 1.782 | 1 | 0.0020 | 0.0021 | 0.0023 | 0.0027 | 0.0034 | 0.0042 | 93% |
| Se–F | 1.865 | 1 | 0.0028 | 0.0030 | 0.0038 | 0.0048 | 0.0065 | 0.0083 | 87% |
| Se–F | 1.886 | 1 | 0.0028 | 0.0031 | 0.0039 | 0.0049 | 0.0068 | 0.0087 | 87% |
| Se–F | 1.888 | 1 | 0.0027 | 0.0029 | 0.0034 | 0.0042 | 0.0056 | 0.0071 | 89% |
| Pt–F | 1.915 | 1 | 0.0016 | 0.0016 | 0.0017 | 0.0018 | 0.0022 | 0.0026 | 93% |
| Pt–F | 1.916 | 1 | 0.0016 | 0.0016 | 0.0017 | 0.0018 | 0.0022 | 0.0027 | 92% |
| Pt–F | 1.922 | 1 | 0.0016 | 0.0016 | 0.0017 | 0.0018 | 0.0022 | 0.0026 | 96% |
| Pt–F | 1.923 | 1 | 0.0016 | 0.0017 | 0.0017 | 0.0019 | 0.0023 | 0.0028 | 94% |
| Pt–F | 1.927 | 1 | 0.0016 | 0.0016 | 0.0017 | 0.0019 | 0.0023 | 0.0027 | 96% |
| Pt–F | 1.929 | 1 | 0.0017 | 0.0017 | 0.0018 | 0.0019 | 0.0024 | 0.0029 | 91% |
| Pt–F | 1.931 | 1 | 0.0017 | 0.0017 | 0.0018 | 0.0019 | 0.0024 | 0.0029 | 91% |
| Pt–F | 1.933 | 1 | 0.0017 | 0.0017 | 0.0018 | 0.0020 | 0.0024 | 0.0029 | 91% |
| Pt–F | 1.933 | 1 | 0.0017 | 0.0017 | 0.0018 | 0.0019 | 0.0024 | 0.0029 | 94% |
| Pt–F | 1.935 | 1 | 0.0017 | 0.0017 | 0.0018 | 0.0020 | 0.0024 | 0.0030 | 91% |
| Pt–F | 1.937 | 1 | 0.0017 | 0.0017 | 0.0018 | 0.0020 | 0.0024 | 0.0029 | 92% |
| Pt–F | 1.945 | 1 | 0.0017 | 0.0018 | 0.0019 | 0.0021 | 0.0026 | 0.0031 | 91% |
| Pb–F | 2.213 | 1 | 0.0027 | 0.0029 | 0.0037 | 0.0047 | 0.0064 | 0.0083 | 84% |
| Pb–F | 2.242 | 1 | 0.0030 | 0.0034 | 0.0046 | 0.0060 | 0.0084 | 0.0109 | 80% |
| Pb–F | 2.262 | 1 | 0.0037 | 0.0043 | 0.0059 | 0.0080 | 0.0114 | 0.0149 | 80% |
| Pb–F | 2.263 | 1 | 0.0037 | 0.0042 | 0.0057 | 0.0077 | 0.0110 | 0.0143 | 81% |

Where a shell is narrow, a measurement sees its thermal σ² and the static variance of its lengths added together. By kind, and split at any gap of over 0.2 Å, these are:

| Pair | Contacts in the primitive cell | Mean length (Å) | Static variance (Å²) | Thermal σ² at 20 K (Å²) | At 300 K | Range of lengths (Å) | Range of σ² at 300 K |
| --- | --- | --- | --- | --- | --- | --- | --- |
| C–F | 4 | 1.316 | 0.0000 | 0.0019 | 0.0020 | 1.312 to 1.324 | 0.0019 to 0.0020 |
| Na–F from 2.19 Å | 22 | 2.302 | 0.0060 | 0.0069 | 0.0178 | 2.190 to 2.439 | 0.0100 to 0.0346 |
| Na–F from 2.69 Å | 3 | 2.693 | 0.0000 | 0.0139 | 0.0826 | 2.689 to 2.701 | 0.0455 to 0.1264 |
| Si–F | 6 | 1.685 | 0.0005 | 0.0022 | 0.0026 | 1.643 to 1.710 | 0.0021 to 0.0030 |
| Mn–F | 6 | 1.807 | 0.0004 | 0.0021 | 0.0025 | 1.772 to 1.830 | 0.0021 to 0.0026 |
| Se–F | 5 | 1.826 | 0.0049 | 0.0024 | 0.0037 | 1.710 to 1.888 | 0.0018 to 0.0049 |
| Pt–F | 12 | 1.929 | 0.0001 | 0.0017 | 0.0019 | 1.915 to 1.945 | 0.0018 to 0.0021 |
| Pb–F | 4 | 2.245 | 0.0004 | 0.0033 | 0.0066 | 2.213 to 2.263 | 0.0047 to 0.0080 |

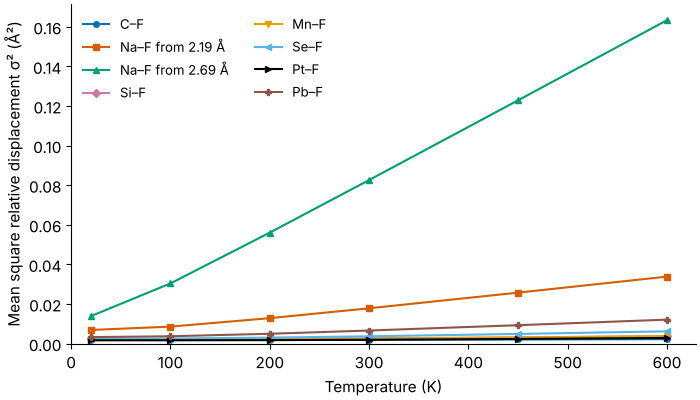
The mean σ² of each kind of near contact in ordering F3-1. A stiff bond has a small value that rises slowly.

#### Pair distribution

Every pair within 13.5 Å adds a Gaussian of variance σ² at its distance. With ρᵢⱼ(r) the pairs of two elements per Å and per atom, each counted from both of its atoms, ρ the atoms per Å³ and w an element's weight, G(r) = Σ wᵢ·wⱼ·ρᵢⱼ(r)/(⟨w⟩²·r) − 4πr·ρ. Here ρ = 1/14.123. For X-rays w is taken as the atomic number, and for neutrons it is the natural element's scattering length in pymatgen's table. That length is negative for Mn, whose pairs with the other elements give negative peaks. At 300 K, in 1/Å²:

| r (Å) | X-rays | neutrons |
| --- | --- | --- |
| 1.20 | −1.06 | −1.02 |
| 1.30 | −1.00 | 0.00 |
| 1.40 | −1.22 | −1.05 |
| 1.50 | −1.33 | −1.33 |
| 1.60 | −1.29 | −1.18 |
| 1.70 | −0.82 | −0.55 |
| 1.80 | −0.51 | −1.57 |
| 1.90 | 2.50 | 1.65 |
| 2.00 | −0.44 | −0.60 |
| 2.10 | −1.41 | −0.88 |
| 2.20 | −0.76 | −0.17 |
| 2.30 | −0.46 | 0.30 |
| 2.40 | −0.08 | 1.02 |
| 2.50 | 0.13 | 1.08 |
| 2.60 | −0.07 | 1.23 |
| 2.70 | −0.48 | 1.09 |
| 2.80 | −0.85 | 0.75 |
| 2.90 | −1.15 | 0.32 |
| 3.00 | −1.40 | −0.07 |
| 3.10 | −1.65 | −0.45 |
| 3.20 | −1.86 | −0.81 |
| 3.30 | −1.86 | −0.96 |
| 3.40 | −1.52 | −1.04 |
| 3.50 | −0.81 | −1.17 |
| 3.60 | 0.09 | −0.85 |
| 3.70 | 0.92 | −0.58 |
| 3.80 | 1.76 | −0.10 |
| 3.90 | 1.94 | 0.11 |
| 4.00 | 1.66 | −0.08 |
| 4.10 | 2.41 | 0.13 |
| 4.20 | 3.18 | 0.36 |
| 4.30 | 2.33 | 0.39 |
| 4.40 | 0.68 | 0.31 |
| 4.50 | −0.31 | 0.30 |
| 4.60 | −0.53 | 0.31 |
| 4.70 | −0.47 | 0.28 |
| 4.80 | −0.46 | 0.28 |
| 4.90 | −0.51 | 0.39 |
| 5.00 | −0.55 | 0.49 |
| 5.10 | −0.62 | 0.47 |
| 5.20 | −0.71 | 0.40 |
| 5.30 | −0.75 | 0.33 |
| 5.40 | −0.75 | 0.22 |
| 5.50 | −0.78 | 0.06 |
| 5.60 | −0.84 | −0.11 |
| 5.70 | −0.82 | −0.25 |
| 5.80 | −0.62 | −0.33 |
| 5.90 | −0.33 | −0.35 |
| 6.00 | −0.02 | −0.33 |
| 6.10 | 0.09 | −0.35 |
| 6.20 | −0.20 | −0.40 |
| 6.30 | −0.51 | −0.34 |
| 6.40 | −0.51 | −0.17 |
| 6.50 | −0.23 | 0.01 |
| 6.60 | 0.18 | 0.10 |
| 6.70 | 0.48 | 0.09 |
| 6.80 | 0.59 | 0.03 |
| 6.90 | 0.52 | −0.02 |
| 7.00 | 0.35 | −0.06 |
| 7.10 | 0.24 | −0.07 |
| 7.20 | 0.24 | −0.05 |
| 7.30 | 0.49 | 0.05 |
| 7.40 | 1.15 | 0.26 |
| 7.50 | 1.90 | 0.53 |
| 7.60 | 1.98 | 0.67 |
| 7.70 | 1.06 | 0.55 |
| 7.80 | −0.08 | 0.32 |
| 7.90 | −0.74 | 0.14 |
| 8.00 | −0.97 | −0.01 |

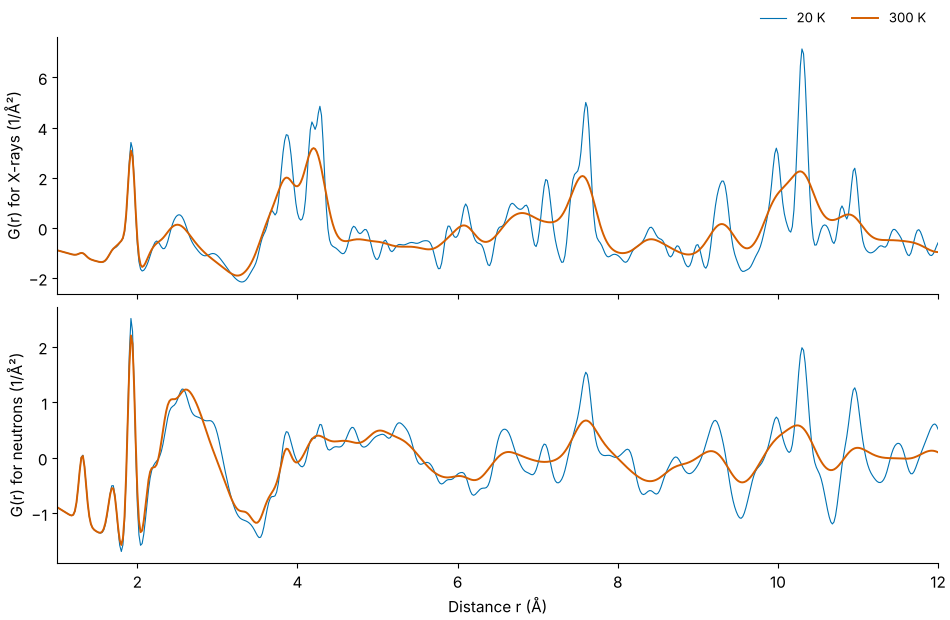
The reduced pair distribution function of ordering F3-1 at 20 and 300 K, weighted for X-rays and for neutrons. The peaks' widths come from harmonic vibration alone, with no instrument's blur.

#### Kinetic energies and isotopes

An atom's kinetic energy K is half of its share of every mode's energy, and its mean force constant is its mass times its mean square angular frequency. K exceeds the classical 3kT/2 by an amount that, when hot, goes as the force constant over the mass, so among one element's sites the stiffest draws the heavy isotopes most. Modes too soft to count elsewhere are given their classical energy here. For a nominal isotope one unit heavier than the element's mean mass m, whether or not it has one, ln β = (K/kT − 3/2)/(m + 1), to first order in the mass. For the first site below at 300 K that is (104.350/25.852 − 1.5)/(12.01 + 1) = 194.94×10⁻³. Between two phases at equilibrium the difference of their 1000 ln β is the vibrational part of the fractionation, per thousand. In the heaviest elements the nucleus's size matters more.

| Element | Atoms | Nearest neighbour (Å) | K at 20 K (meV) | K at 300 K | K at 600 K | Force constant (N/m) | 1000 ln β at 300 K | At 600 K |
| --- | --- | --- | --- | --- | --- | --- | --- | --- |
| C | 1 | 1.312 | 98.958 | 104.350 | 120.437 | 935 | 194.94 | 63.74 |
| F | 1 | 1.931 | 28.925 | 47.898 | 82.451 | 151 | 17.64 | 4.73 |
| F | 1 | 1.684 | 32.492 | 49.704 | 83.455 | 183 | 21.13 | 5.71 |
| F | 1 | 1.933 | 30.199 | 48.454 | 82.755 | 161 | 18.72 | 5.03 |
| F | 1 | 1.710 | 31.035 | 49.003 | 83.042 | 170 | 19.78 | 5.31 |
| F | 1 | 1.324 | 36.135 | 55.263 | 87.174 | 311 | 31.89 | 9.30 |
| F | 1 | 1.812 | 29.627 | 47.808 | 82.367 | 148 | 17.47 | 4.65 |
| F | 1 | 1.312 | 37.565 | 55.889 | 87.599 | 326 | 33.10 | 9.71 |
| F | 1 | 1.822 | 28.725 | 47.192 | 82.016 | 137 | 16.27 | 4.31 |
| F | 1 | 1.915 | 31.415 | 49.145 | 83.154 | 174 | 20.05 | 5.41 |
| F | 1 | 1.782 | 27.370 | 47.291 | 82.110 | 141 | 16.47 | 4.40 |
| F | 1 | 1.937 | 31.086 | 48.636 | 82.838 | 163 | 19.07 | 5.11 |
| F | 1 | 1.710 | 35.440 | 51.686 | 84.587 | 219 | 24.97 | 6.80 |
| F | 1 | 1.886 | 25.075 | 45.350 | 80.996 | 105 | 12.71 | 3.33 |
| F | 1 | 2.262 | 19.389 | 42.516 | 79.472 | 58 | 7.23 | 1.85 |
| F | 1 | 2.263 | 19.183 | 42.316 | 79.366 | 55 | 6.84 | 1.75 |
| F | 1 | 2.213 | 22.295 | 43.975 | 80.256 | 82 | 10.05 | 2.61 |
| F | 1 | 1.705 | 32.232 | 49.490 | 83.310 | 178 | 20.72 | 5.56 |
| F | 1 | 1.916 | 31.686 | 49.205 | 83.178 | 174 | 20.17 | 5.44 |
| F | 1 | 1.945 | 29.292 | 47.860 | 82.414 | 150 | 17.57 | 4.70 |
| F | 1 | 1.684 | 32.937 | 49.946 | 83.586 | 187 | 21.60 | 5.83 |
| F | 1 | 1.772 | 29.803 | 48.568 | 82.860 | 165 | 18.94 | 5.13 |
| F | 1 | 1.685 | 32.502 | 49.990 | 83.628 | 189 | 21.69 | 5.87 |
| F | 1 | 1.927 | 30.090 | 48.448 | 82.752 | 161 | 18.70 | 5.02 |
| F | 1 | 1.797 | 28.744 | 47.517 | 82.223 | 144 | 16.90 | 4.51 |
| F | 1 | 1.929 | 28.854 | 47.914 | 82.467 | 152 | 17.67 | 4.75 |
| F | 1 | 1.922 | 29.142 | 48.286 | 82.688 | 159 | 18.39 | 4.96 |
| F | 1 | 1.643 | 33.751 | 51.010 | 84.277 | 210 | 23.66 | 6.50 |
| F | 1 | 1.933 | 29.352 | 48.126 | 82.581 | 156 | 18.08 | 4.86 |
| F | 1 | 1.830 | 28.497 | 47.130 | 81.984 | 136 | 16.16 | 4.28 |
| F | 1 | 1.313 | 37.116 | 55.705 | 87.492 | 323 | 32.74 | 9.61 |
| F | 1 | 1.808 | 29.772 | 47.805 | 82.363 | 148 | 17.46 | 4.65 |
| F | 1 | 1.315 | 37.020 | 55.739 | 87.503 | 323 | 32.81 | 9.62 |
| F | 1 | 1.935 | 29.279 | 48.111 | 82.575 | 155 | 18.05 | 4.85 |
| F | 1 | 1.888 | 25.630 | 45.542 | 81.096 | 108 | 13.08 | 3.42 |
| F | 1 | 1.923 | 29.959 | 48.401 | 82.733 | 160 | 18.61 | 5.01 |
| F | 1 | 1.865 | 25.869 | 45.662 | 81.162 | 110 | 13.32 | 3.49 |
| Na | 1 | 2.248 | 15.163 | 40.946 | 78.656 | 40 | 3.50 | 0.89 |
| Na | 1 | 2.208 | 17.746 | 41.824 | 79.108 | 57 | 4.91 | 1.25 |
| Na | 1 | 2.200 | 15.884 | 41.168 | 78.769 | 44 | 3.85 | 0.98 |
| Na | 1 | 2.190 | 18.910 | 42.116 | 79.257 | 62 | 5.38 | 1.37 |
| Si | 1 | 1.643 | 53.660 | 63.762 | 91.693 | 661 | 33.23 | 9.40 |
| Mn | 1 | 1.772 | 36.551 | 52.645 | 85.136 | 683 | 9.59 | 2.62 |
| Se | 1 | 1.710 | 25.040 | 46.591 | 81.745 | 538 | 3.78 | 1.01 |
| Pt | 1 | 1.916 | 18.385 | 44.214 | 80.484 | 931 | 1.07 | 0.29 |
| Pt | 1 | 1.915 | 18.516 | 44.233 | 80.493 | 934 | 1.08 | 0.29 |
| Pb | 1 | 2.464 | 6.570 | 39.258 | 77.799 | 80 | 0.09 | 0.02 |
| Pb | 1 | 2.213 | 7.966 | 39.529 | 77.938 | 126 | 0.14 | 0.04 |
| Pb | 1 | 2.262 | 7.113 | 39.457 | 77.902 | 115 | 0.13 | 0.03 |
| Pb | 1 | 2.242 | 7.582 | 39.430 | 77.887 | 109 | 0.12 | 0.03 |

### Ordering F3-5

The phonons are the learned potential's, from a supercell of 2850 atoms and a mesh of 8×6×6 wave vectors. Distances are those of its static structure, with no thermal expansion.

#### Near contacts

Each row is a set of contacts that symmetry makes equal, in the first shell of its two elements. Two elements are listed if their shortest distance is within 1.25 times the larger of their nearest-neighbour distances. A shell ends at the widest gap in their distances that begins within 1.35 times the shortest. σ² is in Å². The last column is the share of the two atoms' separate motion at 300 K that their moving together removes.

| Pair | Length (Å) | In the primitive cell | σ² at 20 K | σ² at 100 K | σ² at 200 K | σ² at 300 K | σ² at 450 K | σ² at 600 K | Correlation |
| --- | --- | --- | --- | --- | --- | --- | --- | --- | --- |
| C–F | 1.311 | 1 | 0.0019 | 0.0019 | 0.0019 | 0.0019 | 0.0020 | 0.0022 | 97% |
| C–F | 1.314 | 1 | 0.0019 | 0.0019 | 0.0019 | 0.0020 | 0.0021 | 0.0022 | 98% |
| C–F | 1.314 | 1 | 0.0019 | 0.0019 | 0.0019 | 0.0019 | 0.0020 | 0.0022 | 98% |
| C–F | 1.325 | 1 | 0.0020 | 0.0020 | 0.0020 | 0.0020 | 0.0021 | 0.0023 | 97% |
| Na–F | 2.187 | 1 | 0.0050 | 0.0056 | 0.0075 | 0.0099 | 0.0138 | 0.0180 | 67% |
| Na–F | 2.191 | 1 | 0.0054 | 0.0059 | 0.0080 | 0.0107 | 0.0151 | 0.0196 | 74% |
| Na–F | 2.194 | 1 | 0.0053 | 0.0059 | 0.0081 | 0.0109 | 0.0154 | 0.0200 | 70% |
| Na–F | 2.228 | 1 | 0.0055 | 0.0063 | 0.0085 | 0.0114 | 0.0160 | 0.0209 | 64% |
| Na–F | 2.234 | 1 | 0.0054 | 0.0063 | 0.0086 | 0.0116 | 0.0164 | 0.0214 | 59% |
| Na–F | 2.239 | 1 | 0.0055 | 0.0063 | 0.0086 | 0.0115 | 0.0163 | 0.0212 | 60% |
| Na–F | 2.260 | 1 | 0.0058 | 0.0068 | 0.0096 | 0.0131 | 0.0186 | 0.0244 | 50% |
| Na–F | 2.270 | 1 | 0.0067 | 0.0082 | 0.0122 | 0.0168 | 0.0242 | 0.0318 | 74% |
| Na–F | 2.275 | 1 | 0.0061 | 0.0072 | 0.0102 | 0.0139 | 0.0199 | 0.0261 | 62% |
| Na–F | 2.283 | 1 | 0.0067 | 0.0080 | 0.0116 | 0.0160 | 0.0229 | 0.0301 | 65% |
| Na–F | 2.291 | 1 | 0.0064 | 0.0076 | 0.0110 | 0.0151 | 0.0217 | 0.0284 | 54% |
| Na–F | 2.292 | 1 | 0.0062 | 0.0079 | 0.0120 | 0.0166 | 0.0239 | 0.0313 | 50% |
| Na–F | 2.293 | 1 | 0.0070 | 0.0085 | 0.0127 | 0.0176 | 0.0254 | 0.0333 | 56% |
| Na–F | 2.299 | 1 | 0.0076 | 0.0089 | 0.0129 | 0.0178 | 0.0256 | 0.0337 | 57% |
| Na–F | 2.308 | 1 | 0.0066 | 0.0078 | 0.0112 | 0.0154 | 0.0220 | 0.0288 | 58% |
| Na–F | 2.317 | 1 | 0.0070 | 0.0089 | 0.0136 | 0.0190 | 0.0276 | 0.0363 | 55% |
| Na–F | 2.347 | 1 | 0.0078 | 0.0097 | 0.0148 | 0.0207 | 0.0300 | 0.0395 | 50% |
| Na–F | 2.359 | 1 | 0.0076 | 0.0100 | 0.0157 | 0.0222 | 0.0323 | 0.0425 | 48% |
| Na–F | 2.399 | 1 | 0.0084 | 0.0107 | 0.0166 | 0.0233 | 0.0339 | 0.0447 | 44% |
| Na–F | 2.412 | 1 | 0.0086 | 0.0117 | 0.0186 | 0.0264 | 0.0385 | 0.0509 | 38% |
| Na–F | 2.425 | 1 | 0.0093 | 0.0136 | 0.0224 | 0.0320 | 0.0470 | 0.0622 | 41% |
| Na–F | 2.435 | 1 | 0.0080 | 0.0101 | 0.0154 | 0.0216 | 0.0314 | 0.0414 | 32% |
| Na–F | 2.636 | 1 | 0.0138 | 0.0277 | 0.0503 | 0.0739 | 0.1098 | 0.1459 | 0% |
| Na–F | 2.689 | 1 | 0.0164 | 0.0395 | 0.0739 | 0.1093 | 0.1629 | 0.2167 | −15% |
| Na–F | 2.810 | 1 | 0.0102 | 0.0196 | 0.0351 | 0.0514 | 0.0761 | 0.1010 | 9% |
| Na–F | 2.943 | 1 | 0.0154 | 0.0326 | 0.0600 | 0.0884 | 0.1316 | 0.1750 | −21% |
| Si–F | 1.642 | 1 | 0.0019 | 0.0019 | 0.0020 | 0.0021 | 0.0024 | 0.0028 | 93% |
| Si–F | 1.682 | 1 | 0.0022 | 0.0022 | 0.0023 | 0.0025 | 0.0030 | 0.0035 | 92% |
| Si–F | 1.685 | 1 | 0.0022 | 0.0023 | 0.0024 | 0.0026 | 0.0031 | 0.0037 | 88% |
| Si–F | 1.686 | 1 | 0.0022 | 0.0022 | 0.0023 | 0.0025 | 0.0030 | 0.0036 | 90% |
| Si–F | 1.702 | 1 | 0.0024 | 0.0024 | 0.0026 | 0.0029 | 0.0035 | 0.0043 | 88% |
| Si–F | 1.715 | 1 | 0.0025 | 0.0025 | 0.0027 | 0.0030 | 0.0037 | 0.0046 | 86% |
| Mn–F | 1.793 | 1 | 0.0020 | 0.0020 | 0.0021 | 0.0024 | 0.0029 | 0.0035 | 93% |
| Mn–F | 1.794 | 1 | 0.0020 | 0.0020 | 0.0021 | 0.0023 | 0.0029 | 0.0035 | 91% |
| Mn–F | 1.811 | 1 | 0.0021 | 0.0022 | 0.0023 | 0.0026 | 0.0032 | 0.0039 | 89% |
| Mn–F | 1.811 | 1 | 0.0021 | 0.0022 | 0.0025 | 0.0028 | 0.0036 | 0.0044 | 92% |
| Mn–F | 1.821 | 1 | 0.0021 | 0.0022 | 0.0023 | 0.0026 | 0.0033 | 0.0040 | 89% |
| Mn–F | 1.833 | 1 | 0.0022 | 0.0023 | 0.0024 | 0.0028 | 0.0035 | 0.0043 | 90% |
| Se–F | 1.710 | 1 | 0.0016 | 0.0017 | 0.0017 | 0.0018 | 0.0022 | 0.0026 | 93% |
| Se–F | 1.768 | 1 | 0.0019 | 0.0020 | 0.0021 | 0.0024 | 0.0030 | 0.0037 | 94% |
| Se–F | 1.866 | 1 | 0.0028 | 0.0031 | 0.0038 | 0.0048 | 0.0065 | 0.0084 | 87% |
| Se–F | 1.889 | 1 | 0.0028 | 0.0031 | 0.0039 | 0.0050 | 0.0068 | 0.0088 | 87% |
| Se–F | 1.908 | 1 | 0.0028 | 0.0030 | 0.0036 | 0.0045 | 0.0060 | 0.0077 | 88% |
| Pt–F | 1.902 | 1 | 0.0015 | 0.0015 | 0.0016 | 0.0017 | 0.0020 | 0.0024 | 92% |
| Pt–F | 1.915 | 1 | 0.0016 | 0.0016 | 0.0017 | 0.0018 | 0.0022 | 0.0027 | 92% |
| Pt–F | 1.922 | 1 | 0.0016 | 0.0016 | 0.0017 | 0.0018 | 0.0022 | 0.0026 | 96% |
| Pt–F | 1.924 | 1 | 0.0016 | 0.0017 | 0.0017 | 0.0019 | 0.0023 | 0.0028 | 93% |
| Pt–F | 1.925 | 1 | 0.0016 | 0.0016 | 0.0017 | 0.0019 | 0.0023 | 0.0028 | 91% |
| Pt–F | 1.925 | 1 | 0.0016 | 0.0017 | 0.0017 | 0.0019 | 0.0023 | 0.0028 | 93% |
| Pt–F | 1.928 | 1 | 0.0016 | 0.0016 | 0.0017 | 0.0019 | 0.0023 | 0.0027 | 96% |
| Pt–F | 1.929 | 1 | 0.0017 | 0.0017 | 0.0017 | 0.0019 | 0.0023 | 0.0029 | 91% |
| Pt–F | 1.932 | 1 | 0.0017 | 0.0017 | 0.0018 | 0.0019 | 0.0024 | 0.0029 | 91% |
| Pt–F | 1.935 | 1 | 0.0017 | 0.0017 | 0.0018 | 0.0020 | 0.0024 | 0.0029 | 91% |
| Pt–F | 1.943 | 1 | 0.0017 | 0.0017 | 0.0018 | 0.0020 | 0.0024 | 0.0029 | 91% |
| Pt–F | 1.949 | 1 | 0.0018 | 0.0018 | 0.0019 | 0.0021 | 0.0026 | 0.0032 | 91% |
| Pb–F | 2.222 | 1 | 0.0034 | 0.0041 | 0.0057 | 0.0077 | 0.0109 | 0.0143 | 86% |
| Pb–F | 2.224 | 1 | 0.0028 | 0.0031 | 0.0039 | 0.0050 | 0.0069 | 0.0089 | 84% |
| Pb–F | 2.239 | 1 | 0.0030 | 0.0034 | 0.0045 | 0.0059 | 0.0082 | 0.0107 | 81% |
| Pb–F | 2.291 | 1 | 0.0038 | 0.0046 | 0.0065 | 0.0088 | 0.0126 | 0.0165 | 79% |

Where a shell is narrow, a measurement sees its thermal σ² and the static variance of its lengths added together. By kind, and split at any gap of over 0.2 Å, these are:

| Pair | Contacts in the primitive cell | Mean length (Å) | Static variance (Å²) | Thermal σ² at 20 K (Å²) | At 300 K | Range of lengths (Å) | Range of σ² at 300 K |
| --- | --- | --- | --- | --- | --- | --- | --- |
| C–F | 4 | 1.316 | 0.0000 | 0.0019 | 0.0020 | 1.311 to 1.325 | 0.0019 to 0.0020 |
| Na–F from 2.19 Å | 22 | 2.297 | 0.0052 | 0.0067 | 0.0170 | 2.187 to 2.435 | 0.0099 to 0.0320 |
| Na–F from 2.64 Å | 4 | 2.769 | 0.0140 | 0.0139 | 0.0808 | 2.636 to 2.943 | 0.0514 to 0.1093 |
| Si–F | 6 | 1.685 | 0.0005 | 0.0022 | 0.0026 | 1.642 to 1.715 | 0.0021 to 0.0030 |
| Mn–F | 6 | 1.810 | 0.0002 | 0.0021 | 0.0026 | 1.793 to 1.833 | 0.0023 to 0.0028 |
| Se–F | 5 | 1.828 | 0.0058 | 0.0024 | 0.0037 | 1.710 to 1.908 | 0.0018 to 0.0050 |
| Pt–F | 12 | 1.927 | 0.0001 | 0.0016 | 0.0019 | 1.902 to 1.949 | 0.0017 to 0.0021 |
| Pb–F | 4 | 2.244 | 0.0008 | 0.0033 | 0.0068 | 2.222 to 2.291 | 0.0050 to 0.0088 |

#### Pair distribution

Every pair within 13.5 Å adds a Gaussian of variance σ² at its distance. With ρᵢⱼ(r) the pairs of two elements per Å and per atom, each counted from both of its atoms, ρ the atoms per Å³ and w an element's weight, G(r) = Σ wᵢ·wⱼ·ρᵢⱼ(r)/(⟨w⟩²·r) − 4πr·ρ. Here ρ = 1/14.183. For X-rays w is taken as the atomic number, and for neutrons it is the natural element's scattering length in pymatgen's table. That length is negative for Mn, whose pairs with the other elements give negative peaks. At 300 K, in 1/Å²:

| r (Å) | X-rays | neutrons |
| --- | --- | --- |
| 1.20 | −1.06 | −1.02 |
| 1.30 | −0.99 | 0.00 |
| 1.40 | −1.21 | −1.05 |
| 1.50 | −1.33 | −1.33 |
| 1.60 | −1.29 | −1.17 |
| 1.70 | −0.82 | −0.51 |
| 1.80 | −0.52 | −1.61 |
| 1.90 | 2.57 | 1.68 |
| 2.00 | −0.45 | −0.59 |
| 2.10 | −1.37 | −0.86 |
| 2.20 | −0.73 | −0.15 |
| 2.30 | −0.43 | 0.33 |
| 2.40 | −0.06 | 1.05 |
| 2.50 | 0.08 | 1.06 |
| 2.60 | −0.12 | 1.24 |
| 2.70 | −0.48 | 1.13 |
| 2.80 | −0.83 | 0.76 |
| 2.90 | −1.15 | 0.28 |
| 3.00 | −1.45 | −0.18 |
| 3.10 | −1.72 | −0.59 |
| 3.20 | −1.90 | −0.91 |
| 3.30 | −1.87 | −0.99 |
| 3.40 | −1.56 | −1.00 |
| 3.50 | −0.73 | −1.00 |
| 3.60 | 0.91 | −0.55 |
| 3.70 | 1.95 | −0.31 |
| 3.80 | 1.81 | −0.05 |
| 3.90 | 1.35 | 0.01 |
| 4.00 | 1.31 | −0.16 |
| 4.10 | 2.51 | 0.15 |
| 4.20 | 3.27 | 0.45 |
| 4.30 | 2.27 | 0.50 |
| 4.40 | 0.75 | 0.44 |
| 4.50 | −0.37 | 0.38 |
| 4.60 | −0.79 | 0.27 |
| 4.70 | −0.90 | 0.10 |
| 4.80 | −0.91 | 0.00 |
| 4.90 | −0.94 | 0.04 |
| 5.00 | −0.94 | 0.14 |
| 5.10 | −0.77 | 0.29 |
| 5.20 | −0.49 | 0.43 |
| 5.30 | −0.35 | 0.44 |
| 5.40 | −0.44 | 0.34 |
| 5.50 | −0.66 | 0.19 |
| 5.60 | −0.92 | −0.03 |
| 5.70 | −1.05 | −0.24 |
| 5.80 | −0.85 | −0.34 |
| 5.90 | −0.39 | −0.33 |
| 6.00 | −0.02 | −0.30 |
| 6.10 | −0.08 | −0.33 |
| 6.20 | −0.44 | −0.40 |
| 6.30 | −0.79 | −0.43 |
| 6.40 | −0.74 | −0.34 |
| 6.50 | −0.16 | −0.14 |
| 6.60 | 0.63 | 0.06 |
| 6.70 | 1.03 | 0.16 |
| 6.80 | 0.94 | 0.16 |
| 6.90 | 0.73 | 0.14 |
| 7.00 | 0.52 | 0.13 |
| 7.10 | 0.33 | 0.10 |
| 7.20 | 0.27 | 0.06 |
| 7.30 | 0.49 | 0.10 |
| 7.40 | 1.07 | 0.27 |
| 7.50 | 1.82 | 0.47 |
| 7.60 | 2.00 | 0.53 |
| 7.70 | 1.09 | 0.35 |
| 7.80 | −0.19 | 0.07 |
| 7.90 | −0.99 | −0.12 |
| 8.00 | −1.24 | −0.19 |

#### Kinetic energies and isotopes

An atom's kinetic energy K is half of its share of every mode's energy, and its mean force constant is its mass times its mean square angular frequency. K exceeds the classical 3kT/2 by an amount that, when hot, goes as the force constant over the mass, so among one element's sites the stiffest draws the heavy isotopes most. Modes too soft to count elsewhere are given their classical energy here. For a nominal isotope one unit heavier than the element's mean mass m, whether or not it has one, ln β = (K/kT − 3/2)/(m + 1), to first order in the mass. For the first site below at 300 K that is (104.331/25.852 − 1.5)/(12.01 + 1) = 194.89×10⁻³. Between two phases at equilibrium the difference of their 1000 ln β is the vibrational part of the fractionation, per thousand. In the heaviest elements the nucleus's size matters more.

| Element | Atoms | Nearest neighbour (Å) | K at 20 K (meV) | K at 300 K | K at 600 K | Force constant (N/m) | 1000 ln β at 300 K | At 600 K |
| --- | --- | --- | --- | --- | --- | --- | --- | --- |
| C | 1 | 1.311 | 98.928 | 104.331 | 120.424 | 935 | 194.89 | 63.72 |
| F | 1 | 1.929 | 28.894 | 47.944 | 82.482 | 152 | 17.73 | 4.76 |
| F | 1 | 1.685 | 32.652 | 49.731 | 83.467 | 183 | 21.19 | 5.72 |
| F | 1 | 1.935 | 30.241 | 48.431 | 82.739 | 160 | 18.67 | 5.01 |
| F | 1 | 1.715 | 30.931 | 48.864 | 82.958 | 167 | 19.51 | 5.22 |
| F | 1 | 1.325 | 35.971 | 55.181 | 87.116 | 309 | 31.73 | 9.25 |
| F | 1 | 1.925 | 31.527 | 48.998 | 83.054 | 170 | 19.77 | 5.32 |
| F | 1 | 1.314 | 37.376 | 55.771 | 87.517 | 323 | 32.87 | 9.63 |
| F | 1 | 1.932 | 30.871 | 48.577 | 82.811 | 163 | 18.95 | 5.08 |
| F | 1 | 1.794 | 29.353 | 47.869 | 82.418 | 150 | 17.58 | 4.70 |
| F | 1 | 1.768 | 27.947 | 47.694 | 82.344 | 148 | 17.25 | 4.63 |
| F | 1 | 1.833 | 28.778 | 47.194 | 82.010 | 137 | 16.28 | 4.31 |
| F | 1 | 1.710 | 35.472 | 51.693 | 84.591 | 219 | 24.98 | 6.80 |
| F | 1 | 1.889 | 25.413 | 45.444 | 81.044 | 107 | 12.89 | 3.37 |
| F | 1 | 2.291 | 19.721 | 42.568 | 79.498 | 59 | 7.33 | 1.88 |
| F | 1 | 2.222 | 19.665 | 42.561 | 79.495 | 59 | 7.32 | 1.88 |
| F | 1 | 2.224 | 21.896 | 43.808 | 80.168 | 80 | 9.73 | 2.53 |
| F | 1 | 1.702 | 32.392 | 49.582 | 83.363 | 180 | 20.90 | 5.62 |
| F | 1 | 1.915 | 31.590 | 49.182 | 83.168 | 174 | 20.12 | 5.43 |
| F | 1 | 1.949 | 29.234 | 47.765 | 82.356 | 148 | 17.38 | 4.64 |
| F | 1 | 1.686 | 32.815 | 49.913 | 83.567 | 186 | 21.54 | 5.81 |
| F | 1 | 1.902 | 31.304 | 49.520 | 83.412 | 182 | 20.78 | 5.66 |
| F | 1 | 1.682 | 32.562 | 50.098 | 83.697 | 191 | 21.90 | 5.94 |
| F | 1 | 1.928 | 29.804 | 48.318 | 82.681 | 159 | 18.45 | 4.96 |
| F | 1 | 1.925 | 30.187 | 48.436 | 82.753 | 161 | 18.68 | 5.03 |
| F | 1 | 1.811 | 27.088 | 46.719 | 81.776 | 130 | 15.36 | 4.08 |
| F | 1 | 1.922 | 29.303 | 48.360 | 82.729 | 160 | 18.53 | 5.00 |
| F | 1 | 1.642 | 33.753 | 51.047 | 84.303 | 211 | 23.73 | 6.53 |
| F | 1 | 1.793 | 28.137 | 47.508 | 82.238 | 145 | 16.89 | 4.53 |
| F | 1 | 1.943 | 30.020 | 48.215 | 82.615 | 156 | 18.25 | 4.89 |
| F | 1 | 1.311 | 37.307 | 55.813 | 87.566 | 325 | 32.95 | 9.68 |
| F | 1 | 1.924 | 31.182 | 48.791 | 82.937 | 167 | 19.37 | 5.20 |
| F | 1 | 1.314 | 37.031 | 55.782 | 87.538 | 324 | 32.89 | 9.65 |
| F | 1 | 1.821 | 27.902 | 47.094 | 81.979 | 136 | 16.09 | 4.28 |
| F | 1 | 1.908 | 25.266 | 45.297 | 80.960 | 104 | 12.61 | 3.29 |
| F | 1 | 1.811 | 28.838 | 47.477 | 82.186 | 143 | 16.83 | 4.48 |
| F | 1 | 1.866 | 25.904 | 45.643 | 81.151 | 110 | 13.28 | 3.48 |
| Na | 1 | 2.260 | 15.609 | 41.028 | 78.697 | 42 | 3.63 | 0.92 |
| Na | 1 | 2.194 | 16.794 | 41.478 | 78.929 | 50 | 4.35 | 1.11 |
| Na | 1 | 2.191 | 17.074 | 41.549 | 78.966 | 52 | 4.47 | 1.14 |
| Na | 1 | 2.187 | 18.974 | 42.152 | 79.276 | 63 | 5.44 | 1.39 |
| Si | 1 | 1.642 | 53.666 | 63.760 | 91.694 | 661 | 33.23 | 9.40 |
| Mn | 1 | 1.793 | 36.127 | 52.424 | 84.998 | 670 | 9.44 | 2.57 |
| Se | 1 | 1.710 | 25.134 | 46.607 | 81.756 | 540 | 3.79 | 1.02 |
| Pt | 1 | 1.902 | 18.838 | 44.314 | 80.543 | 951 | 1.09 | 0.29 |
| Pt | 1 | 1.915 | 18.372 | 44.201 | 80.476 | 929 | 1.07 | 0.29 |
| Pb | 1 | 2.451 | 6.516 | 39.257 | 77.799 | 80 | 0.09 | 0.02 |
| Pb | 1 | 2.224 | 7.916 | 39.510 | 77.928 | 123 | 0.14 | 0.03 |
| Pb | 1 | 2.222 | 7.066 | 39.484 | 77.917 | 120 | 0.13 | 0.03 |
| Pb | 1 | 2.239 | 7.598 | 39.429 | 77.886 | 109 | 0.12 | 0.03 |

### Limits

As a test, six supercells were drawn from the harmonic phonons' own distribution of displacements, with zero-point motion. This is the rms force that the harmonic constants miss in them, as a share of the whole, at the first of 100, 300 and 600 K where it passes 40%. The test's supercell is smaller than the phonons', and has harmonic constants of its own. A large share need not shift an element's mean frequency much.

| T (K) | All atoms of ordering F3-1 | C | F | Na | Si | Mn | Se | Pt | Pb |
| --- | --- | --- | --- | --- | --- | --- | --- | --- | --- |
| 300 | 51% | 37% | 62% | 51% | 22% | 24% | 32% | 23% | 42% |

| T (K) | All atoms of ordering F3-5 | C | F | Na | Si | Mn | Se | Pt | Pb |
| --- | --- | --- | --- | --- | --- | --- | --- | --- | --- |
| 300 | 48% | 35% | 55% | 49% | 24% | 24% | 36% | 25% | 47% |

The motion is harmonic, so the peaks are symmetric. These values have no error bar of their own. The potential has no spins, so magnetic order, its heat capacity and its coupling to the lattice are left out. In ordering F3-1 51% of the rms force at 300 K isn't harmonic, so its values at that temperature and above are rough. In ordering F3-5 48% of the rms force at 300 K isn't harmonic, so its values at that temperature and above are rough. No separate long-range electric term is added to the phonons, so the splitting of longitudinal from transverse optical modes is missing at Γ and rough near it.

## Optical properties of Na4MnSiPt2Pb4CSeF36 in polymorph F3

Values are weighted means over 2 orderings of this polymorph, ordering F3-1 (P1) (84%) and ordering F3-5 (P1) (16%), which together stand for 100% of its weight at 300 K. Each one's share includes the orderings that it stands for, which have no DFT of their own.

### Ordering F3-1 (P1)

#### Set-up

The cell has 50 atoms, and these vectors in Å, which fix the axes x, y and z and all fractional coordinates: a₁ = (7.5885, 0.0354, -0.0064); a₂ = (3.4363, 9.2968, 0.0204); a₃ = (2.9084, 0.1230, 9.8735). The ground state is that of r²SCAN+rVV10 in VASP, at 600 eV on a 3×2×2 mesh, with 409 valence electrons. A Hubbard U − J of 2.5 eV on the d shell of Mn is added, as calculated in VASP for this composition, chosen within the range tried to match HSE06's moment, and the structure is kept as it was relaxed, without a U and with the relaxation's own spins. The spins are parallel, as in the relaxation, which need not be the lowest order.

```
       N       E                     dE             d eps       ncg     rms          rms(c)
DAV:   1     0.116838415032E+05    0.11684E+05   -0.18203E+05  8464   0.249E+03
DAV:   2     0.253661439381E+04   -0.91472E+04   -0.86467E+04  9944   0.122E+03
DAV:   3    -0.231117238998E+03   -0.27677E+04   -0.25684E+04 12480   0.683E+02
DAV:   4    -0.755564550375E+03   -0.52445E+03   -0.50480E+03 15608   0.337E+02
DAV:   5    -0.797487293946E+03   -0.41923E+02   -0.40003E+02 15592   0.101E+02
DAV:   6    -0.801362390472E+03   -0.38751E+01   -0.37336E+01 14848   0.264E+01    0.879E+01
DAV:   7    -0.617018534505E+03    0.18434E+03   -0.90232E+01 13944   0.569E+01    0.591E+01
DAV:   8    -0.607449284418E+03    0.95693E+01   -0.55492E+01 15008   0.482E+01    0.456E+01
DAV:   9    -0.608362609437E+03   -0.91333E+00   -0.70067E+00 14872   0.158E+01    0.450E+01
DAV:  10    -0.609855548532E+03   -0.14929E+01   -0.38209E+00 15232   0.152E+01    0.212E+01
DAV:  11    -0.608275070931E+03    0.15805E+01   -0.47179E+00 15024   0.260E+01    0.595E+00
DAV:  12    -0.608306617011E+03   -0.31546E-01   -0.96264E-01 14296   0.443E+00    0.282E+00
DAV:  13    -0.608292803599E+03    0.13813E-01   -0.13791E-01 15536   0.283E+00    0.132E+00
DAV:  14    -0.608292083293E+03    0.72031E-03   -0.24880E-02 14440   0.778E-01    0.119E+00
DAV:  15    -0.608291704084E+03    0.37921E-03   -0.39381E-03 14928   0.480E-01    0.906E-01
DAV:  16    -0.608290406115E+03    0.12980E-02   -0.35919E-03 14672   0.549E-01    0.478E-01
DAV:  17    -0.608290185939E+03    0.22018E-03   -0.25353E-03 14984   0.307E-01    0.221E-01
DAV:  18    -0.608289884965E+03    0.30097E-03   -0.68664E-04 14096   0.212E-01    0.186E-01
DAV:  19    -0.608289695799E+03    0.18917E-03   -0.26902E-04 13088   0.170E-01    0.661E-02
DAV:  20    -0.608289681703E+03    0.14096E-04   -0.30425E-04 13816   0.107E-01    0.282E-02
DAV:  21    -0.608289677138E+03    0.45649E-05   -0.76986E-05  8432   0.599E-02
   1 F= -.60828968E+03 E0= -.60828968E+03  d E =-.188673-115  mag=     2.9999
```

Its density was then held while many empty bands were found on other meshes. ε₂ is the sum of the squared dipoles of all the vertical transitions at each energy, broadened by Gaussians of 0.1 eV, since tetrahedra need too much memory in so large a cell. This treats electrons and holes as independent, so it has no excitons, no local fields and no transitions that need a phonon. These are the optical run's main settings.

```
ENCUT = 600
NBANDS = 407
ISMEAR = 0
SIGMA = 0.1
ISPIN = 2
LDAU = True
LDAUL = -1 -1 -1 -1 2 -1 -1 -1
LDAUU = 0.0 0.0 0.0 0.0 2.5 0.0 0.0 0.0
METAGGA = R2SCAN
LUSE_VDW = True
BPARAM = 11.95
CPARAM = 0.0093
ICHARG = 11
LOPTICS = True
OMEGAMAX = 120
NEDOS = 12001
CSHIFT = 1e-06
```

#### Convergence

On the 2×1×1 mesh VASP's real part begins with the static tensor:

```
  frequency dependent      REAL DIELECTRIC FUNCTION (independent particle, no local field effects) density-density
     E(ev)        X           Y           Z
    0.000000    2.642481    2.648480    2.682148
```

On the 3×2×2 mesh VASP's real part begins with the static tensor:

```
  frequency dependent      REAL DIELECTRIC FUNCTION (independent particle, no local field effects) density-density
     E(ev)        X           Y           Z
    0.000000    2.651811    2.661049    2.694092
```

| Mesh | Distinct points | Bands | Complete to (eV) | Least direct gap (eV) | ε₁(0) along x | Along y | Along z | Mean |
| --- | --- | --- | --- | --- | --- | --- | --- | --- |
| 2×1×1 | 2 | 408 | 27.45 | 2.522 | 2.642 | 2.648 | 2.682 | 2.658 |
| 3×2×2 | 8 | 416 | 27.98 | 2.514 | 2.652 | 2.661 | 2.694 | 2.669 |

A run is complete up to its top band's lowest level, measured from the valence top. VASP rounds the number of bands up to suit its processors, so two meshes can have unlike numbers. The finer mesh is the one used from here on. As a check, the static limit was also summed directly from the dipoles at the mesh's points, as ε = 1 + (8π e²/V) Σ w r²/ΔE, where r² is the squared dipole as a mean over x, y and z, with e² = 14.400 eV Å, V = 695.52 Å³ and w each point's weight with its spins. That gives 2.669, against 2.669 from VASP. Up to 25 eV, where both runs are complete, this sum is 2.559 on the coarser mesh and 2.563 on the finer. The table shows how this sum and the oscillator strengths build up with the transitions' energy.

| Up to (eV) | ε₁(0) so far | Electrons' worth of strength |
| --- | --- | --- |
| 3 | 1.008 | 0.03 |
| 4 | 1.047 | 0.28 |
| 5 | 1.103 | 0.85 |
| 6 | 1.204 | 2.42 |
| 7 | 1.485 | 8.42 |
| 8 | 1.769 | 16.38 |
| 9 | 1.912 | 21.58 |
| 10 | 2.003 | 25.68 |
| 12 | 2.104 | 31.77 |
| 14 | 2.184 | 38.64 |
| 16 | 2.263 | 47.64 |
| 18 | 2.347 | 59.77 |
| 20 | 2.421 | 73.39 |
| 22 | 2.496 | 89.97 |
| 24 | 2.546 | 103.20 |
| 26 | 2.578 | 113.36 |
| 28 | 2.604 | 122.86 |
| 30 | 2.623 | 130.68 |
| all | 2.669 | 166.03 |

A complete set of bands would give about the cell's 409 electrons, so 243 are missing, all in transitions above 27.98 eV. One electron's strength at the energy ΔE adds (4π e² ħ²/mV)/ΔE² = 1.98 eV²/ΔE² to the static permittivity. So the permittivity here is too low, by at most 243 × 1.98/27.98² = 0.62, and by less as far as those transitions lie higher.

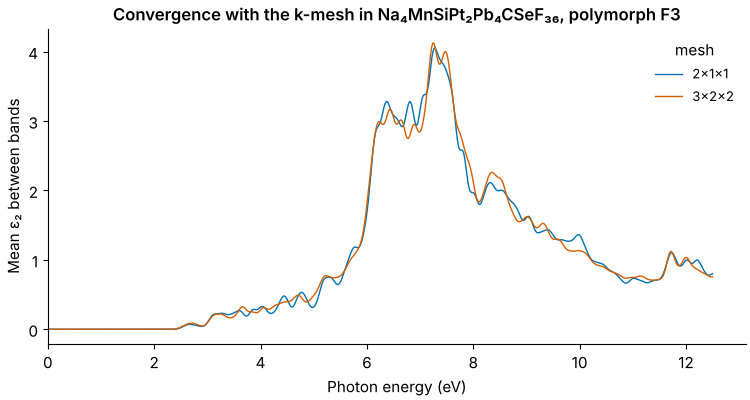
Ordering F3-1 (P1). The mean ε₂ of transitions between bands on each k-mesh, as calculated, with no shift and no further smoothing.

#### The gap

The band edges were sought on the finer mesh and in a further run at the held density, at Γ and at the points where the band edges lay without a U. These are VASP's levels in eV round the gap, where the edges and the least direct gap lie.

```
 spin component 1
 k-point     1 :       0.3333    0.0000    0.5000
  band No.  band energies     occupation
    205      -0.3920      1.00000
    206      -0.3060      1.00000
    207       2.2078      0.00000
    208       2.3519      0.00000
 spin component 1
 k-point     3 :       0.0000   -0.3333    0.3333
  band No.  band energies     occupation
    205      -0.3598      1.00000
    206      -0.3237      1.00000
    207       2.1987      0.00000
    208       2.3735      0.00000
```

So r²SCAN+rVV10+U has the valence top at (0.333, 0, 0.5), spin 1 and the conduction bottom at (0, -0.333, 0.333), spin 1, and its gap is 2.1987 − (-0.3060) = 2.505 eV. The least direct gap is 2.514 eV, at (0.333, 0, 0.5), spin 1.

A semilocal functional tends to make gaps too narrow, so the levels were calculated again in the hybrid HSE06, with no U. A gap needs fewer k-points than a spectrum does. It was run at 500 eV on a 2×2×1 mesh, with the points where the band edges lay without a U added at no weight where the mesh lacks them. r²SCAN+U was run first with the same settings and no rVV10, to give the starting orbitals and a gap to compare with.

```
 spin component 1
 k-point     1 :       0.0000    0.0000    0.0000
  band No.  band energies     occupation
    205      -0.3435      1.00000
    206      -0.3104      1.00000
    207       2.2096      0.00000
    208       2.3625      0.00000
 k-point     2 :       0.5000    0.0000    0.0000
  band No.  band energies     occupation
    205      -0.3569      1.00000
    206      -0.3336      1.00000
    207       2.2119      0.00000
    208       2.3953      0.00000
 k-point     3 :       0.0000    0.5000    0.0000
  band No.  band energies     occupation
    205      -0.3536      1.00000
    206      -0.3267      1.00000
    207       2.2054      0.00000
    208       2.3587      0.00000
 k-point     4 :       0.5000    0.5000    0.0000
  band No.  band energies     occupation
    205      -0.3626      1.00000
    206      -0.3167      1.00000
    207       2.2072      0.00000
    208       2.3900      0.00000
 k-point     5 :       0.5000   -0.3333    0.3333
  band No.  band energies     occupation
    205      -0.3817      1.00000
    206      -0.3044      1.00000
    207       2.2113      0.00000
    208       2.3529      0.00000
 k-point     6 :       0.0000   -0.3333    0.3333
  band No.  band energies     occupation
    205      -0.3540      1.00000
    206      -0.3178      1.00000
    207       2.2029      0.00000
    208       2.3777      0.00000
 spin component 2
 k-point     1 :       0.0000    0.0000    0.0000
  band No.  band energies     occupation
    202      -0.3451      1.00000
    203      -0.3102      1.00000
    204       2.7472      0.00000
    205       2.9091      0.00000
 k-point     2 :       0.5000    0.0000    0.0000
  band No.  band energies     occupation
    202      -0.3644      1.00000
    203      -0.3380      1.00000
    204       2.7293      0.00000
    205       2.9634      0.00000
 k-point     3 :       0.0000    0.5000    0.0000
  band No.  band energies     occupation
    202      -0.3548      1.00000
    203      -0.3262      1.00000
    204       2.7418      0.00000
    205       2.9114      0.00000
 k-point     4 :       0.5000    0.5000    0.0000
  band No.  band energies     occupation
    202      -0.3692      1.00000
    203      -0.3221      1.00000
    204       2.7271      0.00000
    205       2.9646      0.00000
 k-point     5 :       0.5000   -0.3333    0.3333
  band No.  band energies     occupation
    202      -0.3865      1.00000
    203      -0.3088      1.00000
    204       2.7301      0.00000
    205       2.9314      0.00000
 k-point     6 :       0.0000   -0.3333    0.3333
  band No.  band energies     occupation
    202      -0.3585      1.00000
    203      -0.3158      1.00000
    204       2.7337      0.00000
    205       2.9456      0.00000
```

Its gap is 2.2029 − (-0.3044) = 2.507 eV, and its least direct gap among these few points 2.516 eV. The hybrid then took these settings and cycles.

```
ENCUT = 500
NBANDS = 216
ISPIN = 2
GGA = PE
LHFCALC = True
HFSCREEN = 0.20787
PRECFOCK = Fast
```

```
       N       E                     dE             d eps       ncg     rms          rms(c)
DAV:   1    -0.302908458547E+03   -0.30291E+03   -0.13413E+01  9264   0.280E+01    0.541E+00
DAV:   2    -0.302844887948E+03    0.63571E-01   -0.75498E-01  9808   0.651E+00    0.306E+00
DAV:   3    -0.302751622936E+03    0.93265E-01   -0.17810E-01  9008   0.333E+00    0.216E+00
DAV:   4    -0.302718420375E+03    0.33203E-01   -0.58300E-02  8136   0.162E+00    0.165E+00
DAV:   5    -0.302705552313E+03    0.12868E-01   -0.17812E-02  4768   0.103E+00    0.121E+00
DAV:   6    -0.302700680778E+03    0.48715E-02   -0.98301E-03  4920   0.649E-01    0.950E-01
DAV:   7    -0.302698920036E+03    0.17607E-02   -0.58274E-03  5296   0.477E-01    0.716E-01
DAV:   8    -0.302698114581E+03    0.80545E-03   -0.11962E-03  3320   0.314E-01    0.539E-01
DAV:   9    -0.302697727034E+03    0.38755E-03   -0.69846E-04  2896   0.262E-01
   1 F= -.30269773E+03 E0= -.30269773E+03  d E =-.435852-101  mag=     3.0000
```

These are its levels at every point that was run.

```
 spin component 1
 k-point     1 :       0.0000    0.0000    0.0000
  band No.  band energies     occupation
    205      -1.2754      1.00000
    206      -1.2047      1.00000
    207       2.6198      0.00000
    208       2.7821      0.00000
 k-point     2 :       0.5000    0.0000    0.0000
  band No.  band energies     occupation
    205      -1.4296      1.00000
    206      -1.1923      1.00000
    207       2.6231      0.00000
    208       2.8159      0.00000
 k-point     3 :       0.0000    0.5000    0.0000
  band No.  band energies     occupation
    205      -1.3288      1.00000
    206      -1.2409      1.00000
    207       2.6154      0.00000
    208       2.7785      0.00000
 k-point     4 :       0.5000    0.5000    0.0000
  band No.  band energies     occupation
    205      -1.3695      1.00000
    206      -1.2262      1.00000
    207       2.6182      0.00000
    208       2.8093      0.00000
 k-point     5 :       0.5000   -0.3333    0.3333
  band No.  band energies     occupation
    205      -1.4020      1.00000
    206      -1.1963      1.00000
    207       2.6213      0.00000
    208       2.7686      0.00000
 k-point     6 :       0.0000   -0.3333    0.3333
  band No.  band energies     occupation
    205      -1.3497      1.00000
    206      -1.1966      1.00000
    207       2.6106      0.00000
    208       2.7941      0.00000
 spin component 2
 k-point     1 :       0.0000    0.0000    0.0000
  band No.  band energies     occupation
    202      -1.2795      1.00000
    203      -1.2099      1.00000
    204       3.2213      0.00000
    205       3.2289      0.00000
 k-point     2 :       0.5000    0.0000    0.0000
  band No.  band energies     occupation
    202      -1.4522      1.00000
    203      -1.2153      1.00000
    204       3.2194      0.00000
    205       3.2452      0.00000
 k-point     3 :       0.0000    0.5000    0.0000
  band No.  band energies     occupation
    202      -1.3352      1.00000
    203      -1.2450      1.00000
    204       3.2207      0.00000
    205       3.2289      0.00000
 k-point     4 :       0.5000    0.5000    0.0000
  band No.  band energies     occupation
    202      -1.3908      1.00000
    203      -1.2511      1.00000
    204       3.2215      0.00000
    205       3.2460      0.00000
 k-point     5 :       0.5000   -0.3333    0.3333
  band No.  band energies     occupation
    202      -1.4136      1.00000
    203      -1.2158      1.00000
    204       3.2008      0.00000
    205       3.2432      0.00000
 k-point     6 :       0.0000   -0.3333    0.3333
  band No.  band energies     occupation
    202      -1.3575      1.00000
    203      -1.2084      1.00000
    204       3.2059      0.00000
    205       3.2475      0.00000
```

The valence top lies at (0.5, 0, 0) in spin 1 and the conduction bottom at (0, -0.333, 0.333) in spin 1, so the gap is 2.6106 − (-1.1923) = 3.803 eV. Among these points the least direct gap is 3.807 eV, at (0, -0.333, 0.333). At the same settings the hybrid thus changes the gap by +1.296 eV. Those settings, with no rVV10, a lower cutoff and fewer points, take the gap from r²SCAN+rVV10+U's 2.505 to 2.507 eV, which no error bar here covers. Against the gap of the spectrum's own bands, HSE06's lies 3.8029 − 2.5047 = 1.2982 eV higher. Moving all their empty levels up by that puts their least direct gap at 2.514 + 1.298 = 3.81 eV.

These are the gaps within each spin, from the levels of those two runs.

| Spin | r²SCAN+U (eV) | HSE06 (eV) | Change |
| --- | --- | --- | --- |
| 1 | 2.507 | 3.803 | +1.296 |
| 2 | 3.036 | 4.409 | +1.373 |

For an error bar both were run again on a 2×1×1 mesh. First r²SCAN+U, then HSE06:

```
 spin component 1
 k-point     3 :       0.5000   -0.3333    0.3333
  band No.  band energies     occupation
    205      -0.3813      1.00000
    206      -0.3046      1.00000
    207       2.2124      0.00000
    208       2.3540      0.00000
 spin component 1
 k-point     4 :       0.0000   -0.3333    0.3333
  band No.  band energies     occupation
    205      -0.3546      1.00000
    206      -0.3178      1.00000
    207       2.2040      0.00000
    208       2.3789      0.00000
```

```
 spin component 1
 k-point     3 :       0.5000   -0.3333    0.3333
  band No.  band energies     occupation
    205      -1.3992      1.00000
    206      -1.1945      1.00000
    207       2.6223      0.00000
    208       2.7690      0.00000
 spin component 1
 k-point     4 :       0.0000   -0.3333    0.3333
  band No.  band energies     occupation
    205      -1.3471      1.00000
    206      -1.1950      1.00000
    207       2.6115      0.00000
    208       2.7947      0.00000
```

Here the gaps are 2.2040 − (-0.3046) = 2.509 eV and 2.6115 − (-1.1945) = 3.806 eV, so the hybrid's change is +1.297 eV. HSE06's gaps on the two meshes differ by |3.8029 − 3.8060| = 0.0031 eV.

Heavy atoms' orbitals make up part of the band edges, so r²SCAN+U was also run with spinors and spin–orbit coupling, self-consistently on a 2×2×2 mesh with the points where the band edges lay without a U added, and with the spins along z. These are the edges without the coupling, and then with it, where each level holds one electron.

```
 spin component 1
 k-point     6 :       0.5000    0.0000    0.5000
  band No.  band energies     occupation
    205      -0.3905      1.00000
    206      -0.2972      1.00000
    207       2.2129      0.00000
    208       2.3487      0.00000
 spin component 1
 k-point     7 :       0.0000    0.5000    0.5000
  band No.  band energies     occupation
    205      -0.3568      1.00000
    206      -0.3196      1.00000
    207       2.2011      0.00000
    208       2.3855      0.00000
```

```
 k-point     9 :       0.5000   -0.3333    0.3333
  band No.  band energies     occupation
    406      -0.1638      1.00000
    407      -0.1571      1.00000
    408      -0.0772      1.00000
    409      -0.0588      1.00000
    410       2.1926      0.00000
    411       2.3353      0.00000
    412       2.7249      0.00000
    413       2.7815      0.00000
 k-point     7 :       0.0000    0.5000    0.5000
  band No.  band energies     occupation
    406      -0.1349      1.00000
    407      -0.1322      1.00000
    408      -0.0839      1.00000
    409      -0.0827      1.00000
    410       2.1830      0.00000
    411       2.3663      0.00000
    412       2.7369      0.00000
    413       2.7459      0.00000
```

The gap goes from 2.2011 − (-0.2972) = 2.498 eV to 2.1830 − (-0.0588) = 2.242 eV, a change of -0.256 eV. Added to HSE06's gap, that gives 3.55 eV. The spectrum below leaves the coupling out.

#### Which transitions are allowed

A transition's oscillator strength along an axis is f = ΔE |r|² / (ħ²/2m), with r the dipole between its two states, read from VASP's file WAVEDER. It is added up over degenerate levels, for one spin. ħ²/2m is 3.810 eV Å². Here and below, physical constants are CODATA's. V1 is the highest filled band and C1 the lowest empty one. Here a transition counts as allowed if f reaches 0.05 along some axis, as forbidden if it stays under 0.001, and as weak in between. These are the lowest at the points of the further run, among those from at most the 11 highest filled bands to at most the 7 lowest empty ones, with r²SCAN+rVV10+U's own energies.

At (0.333, 0, 0.5):

| ΔE (eV) | Spin | From | To | r² along x, y, z (Å²) | f along x | f along y | f along z | Kind |
| --- | --- | --- | --- | --- | --- | --- | --- | --- |
| 2.514 | 1 | V1 (Pt d 47% and F p 45%) | C1 (Mn d 66% and F p 30%) | 0.0080, 0.0006, 0.0140 | 0.0053 | 0.0004 | 0.0092 | weak |
| 2.600 | 1 | V2 (Pt d 52% and F p 42%) | C1 (Mn d 66% and F p 30%) | 0.0017, 0.0008, 0.0049 | 0.0011 | 0.0006 | 0.0033 | weak |
| 2.605 | 1 | V3 (Pt d 53% and F p 42%) | C1 (Mn d 66% and F p 30%) | 0.0023, 0.0002, 0.0110 | 0.0015 | 0.0002 | 0.0075 | weak |
| 2.658 | 1 | V1 (Pt d 47% and F p 45%) | C2 (Mn d 61% and F p 30%) | 0.0074, 0.0006, 0.0223 | 0.0052 | 0.0004 | 0.0155 | weak |
| 2.664 | 1 | V4 (Pt d 57% and F p 40%) | C1 (Mn d 66% and F p 30%) | 0.0032, 0.0003, 0.0080 | 0.0023 | 0.0002 | 0.0056 | weak |
| 2.683 | 1 | V5 (Pt d 56% and F p 40%) | C1 (Mn d 66% and F p 30%) | 0.0053, 0.0001, 0.0000 | 0.0037 | 0.0001 | 0.0000 | weak |
| 2.744 | 1 | V2 (Pt d 52% and F p 42%) | C2 (Mn d 61% and F p 30%) | 0.0008, 0.0001, 0.0099 | 0.0005 | 0.0001 | 0.0071 | weak |
| 2.749 | 1 | V3 (Pt d 53% and F p 42%) | C2 (Mn d 61% and F p 30%) | 0.0004, 0.0014, 0.0213 | 0.0003 | 0.0010 | 0.0154 | weak |
| 2.808 | 1 | V4 (Pt d 57% and F p 40%) | C2 (Mn d 61% and F p 30%) | 0.0005, 0.0002, 0.0049 | 0.0004 | 0.0002 | 0.0036 | weak |
| 2.827 | 1 | V5 (Pt d 56% and F p 40%) | C2 (Mn d 61% and F p 30%) | 0.0019, 0.0002, 0.0011 | 0.0014 | 0.0001 | 0.0008 | weak |
| 2.923 | 1 | V6 (Pt d 48% and F p 41%) | C1 (Mn d 66% and F p 30%) | 0.0003, 0.0002, 0.0155 | 0.0002 | 0.0001 | 0.0119 | weak |
| 3.030 | 2 | V1 (Pt d 48% and F p 44%) | C1 (Pt d 60% and F p 31%) | 0.0179, 0.0003, 0.0215 | 0.0142 | 0.0002 | 0.0171 | weak |

At (0.5, -0.333, 0.333):

| ΔE (eV) | Spin | From | To | r² along x, y, z (Å²) | f along x | f along y | f along z | Kind |
| --- | --- | --- | --- | --- | --- | --- | --- | --- |
| 2.518 | 1 | V1 (Pt d 50% and F p 44%) | C1 (Mn d 67% and F p 30%) | 0.0063, 0.0001, 0.0057 | 0.0042 | 0.0001 | 0.0037 | weak |
| 2.595 | 1 | V2 (Pt d 52% and F p 42%) | C1 (Mn d 67% and F p 30%) | 0.0062, 0.0011, 0.0069 | 0.0043 | 0.0008 | 0.0047 | weak |
| 2.616 | 1 | V3 (Pt d 52% and F p 42%) | C1 (Mn d 67% and F p 30%) | 0.0024, 0.0003, 0.0121 | 0.0016 | 0.0002 | 0.0083 | weak |
| 2.646 | 1 | V4 (Pt d 56% and F p 41%) | C1 (Mn d 67% and F p 30%) | 0.0020, 0.0002, 0.0009 | 0.0014 | 0.0002 | 0.0006 | weak |
| 2.658 | 1 | V1 (Pt d 50% and F p 44%) | C2 (Mn d 61% and F p 30%) | 0.0064, 0.0005, 0.0105 | 0.0045 | 0.0003 | 0.0073 | weak |
| 2.687 | 1 | V5 (Pt d 57% and F p 40%) | C1 (Mn d 67% and F p 30%) | 0.0069, 0.0004, 0.0024 | 0.0049 | 0.0003 | 0.0017 | weak |
| 2.735 | 1 | V2 (Pt d 52% and F p 42%) | C2 (Mn d 61% and F p 30%) | 0.0003, 0.0000, 0.0100 | 0.0002 | 0.0000 | 0.0072 | weak |
| 2.756 | 1 | V3 (Pt d 52% and F p 42%) | C2 (Mn d 61% and F p 30%) | 0.0012, 0.0014, 0.0227 | 0.0009 | 0.0010 | 0.0164 | weak |
| 2.787 | 1 | V4 (Pt d 56% and F p 41%) | C2 (Mn d 61% and F p 30%) | 0.0015, 0.0004, 0.0009 | 0.0011 | 0.0003 | 0.0007 | weak |
| 2.827 | 1 | V5 (Pt d 57% and F p 40%) | C2 (Mn d 61% and F p 30%) | 0.0009, 0.0004, 0.0018 | 0.0007 | 0.0003 | 0.0013 | weak |
| 2.991 | 1 | V6 (Pt d 56% and F p 38%) | C1 (Mn d 67% and F p 30%) | 0.0012, 0.0003, 0.0043 | 0.0010 | 0.0002 | 0.0034 | weak |
| 3.035 | 2 | V1 (Pt d 51% and F p 44%) | C1 (Pt d 61% and F p 31%) | 0.0084, 0.0007, 0.0153 | 0.0067 | 0.0006 | 0.0122 | weak |

At (0, -0.333, 0.333):

| ΔE (eV) | Spin | From | To | r² along x, y, z (Å²) | f along x | f along y | f along z | Kind |
| --- | --- | --- | --- | --- | --- | --- | --- | --- |
| 2.522 | 1 | V1 (Pt d 50% and F p 44%) | C1 (Mn d 66% and F p 30%) | 0.0048, 0.0014, 0.0102 | 0.0032 | 0.0009 | 0.0068 | weak |
| 2.558 | 1 | V2 (Pt d 52% and F p 43%) | C1 (Mn d 66% and F p 30%) | 0.0029, 0.0004, 0.0030 | 0.0020 | 0.0003 | 0.0020 | weak |
| 2.628 | 1 | V3 (Pt d 53% and F p 41%) | C1 (Mn d 66% and F p 30%) | 0.0005, 0.0004, 0.0019 | 0.0003 | 0.0003 | 0.0013 | weak |
| 2.657 | 1 | V4 (Pt d 57% and F p 40%) | C1 (Mn d 66% and F p 30%) | 0.0014, 0.0005, 0.0050 | 0.0009 | 0.0003 | 0.0035 | weak |
| 2.693 | 1 | V5 (Pt d 54% and F p 40%) | C1 (Mn d 66% and F p 30%) | 0.0006, 0.0001, 0.0004 | 0.0004 | 0.0000 | 0.0003 | forbidden |
| 2.697 | 1 | V1 (Pt d 50% and F p 44%) | C2 (Mn d 64% and F p 31%) | 0.0000, 0.0014, 0.0204 | 0.0000 | 0.0010 | 0.0145 | weak |
| 2.733 | 1 | V2 (Pt d 52% and F p 43%) | C2 (Mn d 64% and F p 31%) | 0.0049, 0.0009, 0.0081 | 0.0035 | 0.0007 | 0.0058 | weak |
| 2.791 | 1 | V6 (Pt d 47% and F p 42%) | C1 (Mn d 66% and F p 30%) | 0.0007, 0.0013, 0.0243 | 0.0005 | 0.0009 | 0.0178 | weak |
| 2.803 | 1 | V3 (Pt d 53% and F p 41%) | C2 (Mn d 64% and F p 31%) | 0.0002, 0.0029, 0.0061 | 0.0001 | 0.0021 | 0.0045 | weak |
| 2.832 | 1 | V4 (Pt d 57% and F p 40%) | C2 (Mn d 64% and F p 31%) | 0.0012, 0.0005, 0.0076 | 0.0009 | 0.0004 | 0.0057 | weak |
| 2.867 | 1 | V5 (Pt d 54% and F p 40%) | C2 (Mn d 64% and F p 31%) | 0.0016, 0.0007, 0.0023 | 0.0012 | 0.0005 | 0.0017 | weak |
| 2.965 | 1 | V6 (Pt d 47% and F p 42%) | C2 (Mn d 64% and F p 31%) | 0.0025, 0.0011, 0.0146 | 0.0020 | 0.0009 | 0.0114 | weak |

At Γ:

| ΔE (eV) | Spin | From | To | r² along x, y, z (Å²) | f along x | f along y | f along z | Kind |
| --- | --- | --- | --- | --- | --- | --- | --- | --- |
| 2.522 | 1 | V1 (Pt d 51% and F p 44%) | C1 (Mn d 66% and F p 30%) | 0.0024, 0.0002, 0.0020 | 0.0016 | 0.0002 | 0.0013 | weak |
| 2.555 | 1 | V2 (Pt d 49% and F p 44%) | C1 (Mn d 66% and F p 30%) | 0.0054, 0.0001, 0.0086 | 0.0036 | 0.0000 | 0.0058 | weak |
| 2.629 | 1 | V3 (Pt d 55% and F p 41%) | C1 (Mn d 66% and F p 30%) | 0.0000, 0.0002, 0.0244 | 0.0000 | 0.0001 | 0.0169 | weak |
| 2.659 | 1 | V4 (Pt d 53% and F p 41%) | C1 (Mn d 66% and F p 30%) | 0.0010, 0.0000, 0.0022 | 0.0007 | 0.0000 | 0.0015 | weak |
| 2.674 | 1 | V1 (Pt d 51% and F p 44%) | C2 (Mn d 62% and F p 30%) | 0.0004, 0.0004, 0.0052 | 0.0003 | 0.0003 | 0.0037 | weak |
| 2.692 | 1 | V5 (Pt d 55% and F p 40%) | C1 (Mn d 66% and F p 30%) | 0.0018, 0.0001, 0.0010 | 0.0012 | 0.0000 | 0.0007 | weak |
| 2.707 | 1 | V2 (Pt d 49% and F p 44%) | C2 (Mn d 62% and F p 30%) | 0.0086, 0.0009, 0.0143 | 0.0061 | 0.0006 | 0.0102 | weak |
| 2.781 | 1 | V3 (Pt d 55% and F p 41%) | C2 (Mn d 62% and F p 30%) | 0.0004, 0.0000, 0.0167 | 0.0003 | 0.0000 | 0.0122 | weak |
| 2.804 | 1 | V6 (Pt d 46% and F p 43%) | C1 (Mn d 66% and F p 30%) | 0.0001, 0.0019, 0.0009 | 0.0001 | 0.0014 | 0.0006 | weak |
| 2.811 | 1 | V4 (Pt d 53% and F p 41%) | C2 (Mn d 62% and F p 30%) | 0.0029, 0.0004, 0.0008 | 0.0022 | 0.0003 | 0.0006 | weak |
| 2.844 | 1 | V5 (Pt d 55% and F p 40%) | C2 (Mn d 62% and F p 30%) | 0.0001, 0.0001, 0.0002 | 0.0001 | 0.0001 | 0.0001 | forbidden |
| 2.957 | 1 | V6 (Pt d 46% and F p 43%) | C2 (Mn d 62% and F p 30%) | 0.0081, 0.0016, 0.0141 | 0.0063 | 0.0012 | 0.0109 | weak |

The lowest transition, at (0.333, 0, 0.5), goes from Pt d 47% and F p 45% to Mn d 66% and F p 30%. It is weak, with f = 0.009 along z. None of the transitions listed is allowed.

#### The spectrum

These are rows of VASP's imaginary part, every 0.1 eV and then every 0.5, on the 3×2×2 mesh, from just under the gap, before any shift.

```
  frequency dependent IMAGINARY DIELECTRIC FUNCTION (independent particle, no local field effects) density-density
     E(ev)      X         Y         Z
    2.300000    0.000199    0.000024    0.000264
    2.400000    0.006325    0.000816    0.008542
    2.500000    0.035775    0.005356    0.055024
    2.600000    0.062141    0.011051    0.131482
    2.700000    0.061007    0.013772    0.188100
    2.800000    0.032934    0.014115    0.165797
    2.900000    0.028775    0.009400    0.104318
    3.000000    0.115508    0.017081    0.145904
    3.100000    0.250644    0.051935    0.273011
    3.200000    0.231000    0.085635    0.348617
    3.300000    0.199059    0.093610    0.330093
    3.400000    0.193403    0.084926    0.217084
    3.500000    0.190799    0.126315    0.227871
    3.600000    0.334315    0.179198    0.335768
    3.700000    0.437217    0.132916    0.357839
    3.800000    0.332501    0.105710    0.318080
    3.900000    0.245698    0.152236    0.325126
    4.000000    0.250500    0.253634    0.332395
    4.100000    0.253669    0.312374    0.344666
    4.200000    0.215493    0.315918    0.370932
    4.300000    0.253801    0.360427    0.443639
    4.400000    0.256712    0.409409    0.474278
    4.500000    0.290570    0.385944    0.513612
    4.600000    0.523598    0.287154    0.468372
    4.700000    0.700956    0.307275    0.459810
    4.800000    0.506386    0.323749    0.456262
    4.900000    0.421111    0.365407    0.422578
    5.000000    0.488901    0.526540    0.436139
    5.100000    0.596324    0.782838    0.486513
    5.200000    0.693182    0.949080    0.656677
    5.300000    0.606684    0.838769    0.817700
    5.400000    0.606839    0.694119    0.924203
    5.500000    0.717029    0.681017    0.916132
    5.600000    0.828553    0.806785    0.975622
    5.700000    0.875282    1.021702    1.141420
    5.800000    0.915539    1.234823    1.183951
    5.900000    1.137053    1.420027    1.305203
    6.000000    1.603482    2.088101    1.709995
    6.100000    2.160972    3.121194    2.216449
    6.200000    2.464010    3.626250    2.794753
    6.300000    2.201502    3.503476    3.176478
    6.400000    2.307515    3.363555    3.739050
    6.500000    2.505040    3.265773    3.410638
    6.600000    2.751663    3.183689    3.036820
    6.700000    2.917516    2.942980    2.801517
    6.800000    3.106207    2.553421    2.694308
    6.900000    3.486875    2.490049    2.857851
    7.000000    2.839974    2.795516    2.863014
    7.100000    2.644012    3.960676    3.083382
    7.200000    3.014337    5.248996    3.670245
    7.300000    3.688454    4.830272    3.435710
    7.400000    4.758598    3.622085    3.118832
    7.500000    5.637054    3.001041    3.308963
    7.600000    4.701860    2.472463    3.100163
    7.700000    3.719752    2.198407    2.921755
    7.800000    3.168115    2.212219    2.708855
    7.900000    2.755232    2.250151    2.289741
    8.000000    2.220788    2.043925    2.112920
    8.100000    1.915562    1.686594    1.904990
    8.200000    2.001010    1.833804    2.144361
    8.300000    2.092776    2.226083    2.364401
    8.400000    2.129553    2.299466    2.264214
    8.500000    2.176398    2.227437    2.113799
    8.600000    1.979395    2.081760    1.936940
    8.700000    1.687127    1.781046    1.816685
    8.800000    1.479115    1.609499    1.667817
    8.900000    1.463561    1.467600    1.753067
    9.000000    1.525304    1.441892    1.906971
    9.100000    1.503507    1.398279    1.758618
    9.200000    1.242934    1.474586    1.669544
    9.300000    1.132255    1.630190    1.813988
    9.400000    1.063224    1.522868    1.688608
    9.500000    1.047284    1.443663    1.407699
    9.600000    1.114755    1.447034    1.336282
    9.700000    1.144775    1.307074    1.172863
    9.800000    1.152098    1.192925    1.061337
    9.900000    1.191175    1.185555    0.996704
   10.000000    1.279074    1.166887    0.938484
   10.100000    1.299499    1.082322    0.918959
   10.200000    1.159858    0.983040    0.906538
   10.300000    1.050853    0.845186    0.913514
   10.400000    1.018215    0.852414    0.861183
   10.500000    0.936048    0.880230    0.808771
   10.600000    0.836396    0.865229    0.785950
   10.700000    0.793837    0.837240    0.775398
   10.800000    0.733764    0.799314    0.733019
   10.900000    0.688549    0.793184    0.723628
   11.000000    0.717487    0.778059    0.749094
   11.100000    0.756908    0.753505    0.772171
   11.200000    0.777821    0.749158    0.730049
   11.300000    0.784628    0.705755    0.656396
   11.400000    0.761563    0.716792    0.654888
   11.500000    0.722871    0.746386    0.685659
   11.600000    0.822262    0.799671    0.896251
   11.700000    0.998994    0.981778    1.378406
   11.800000    0.861796    1.002741    1.058714
   11.900000    0.820186    1.126302    0.840245
   12.000000    0.926860    1.230083    0.953563
   12.100000    0.800367    1.103048    0.908675
   12.200000    0.699766    1.051303    0.851868
   12.300000    0.705757    0.925804    0.825703
   12.400000    0.775042    0.791461    0.767484
   12.500000    0.830544    0.709547    0.735826
   13.000000    0.828243    0.819587    0.800154
   13.500000    0.852637    0.774609    0.840093
   14.000000    0.929591    0.789367    0.826650
   14.500000    0.855606    0.943392    0.934866
   15.000000    0.782175    0.876733    0.974169
   15.500000    0.905276    1.045074    1.006729
   16.000000    1.081556    1.103809    1.111514
   16.500000    1.062978    1.083200    1.105933
   17.000000    1.115576    1.073269    1.113309
   17.500000    1.160550    1.088242    1.174882
   18.000000    1.218642    1.145164    1.105541
   18.500000    1.100887    1.088277    1.100569
   19.000000    1.102586    1.123921    1.069985
   19.500000    1.121650    1.110183    1.109655
   20.000000    1.246871    1.219377    1.198872
   20.500000    1.230495    1.157653    1.136711
   21.000000    1.305624    1.297996    1.250695
   21.500000    1.178722    1.236379    1.347556
   22.000000    1.123366    1.283973    1.215689
   22.500000    1.052840    1.054369    1.025904
   23.000000    0.853167    0.811104    0.851606
   23.500000    0.775378    0.773304    0.756553
```

Every transition under 30 eV was moved up by the 1.298 eV that brings the gap to HSE06's, with its dipole kept, and ε₁ was found again. That takes the mean static permittivity from 2.67 to 2.46, with principal values from 2.42 to 2.48.

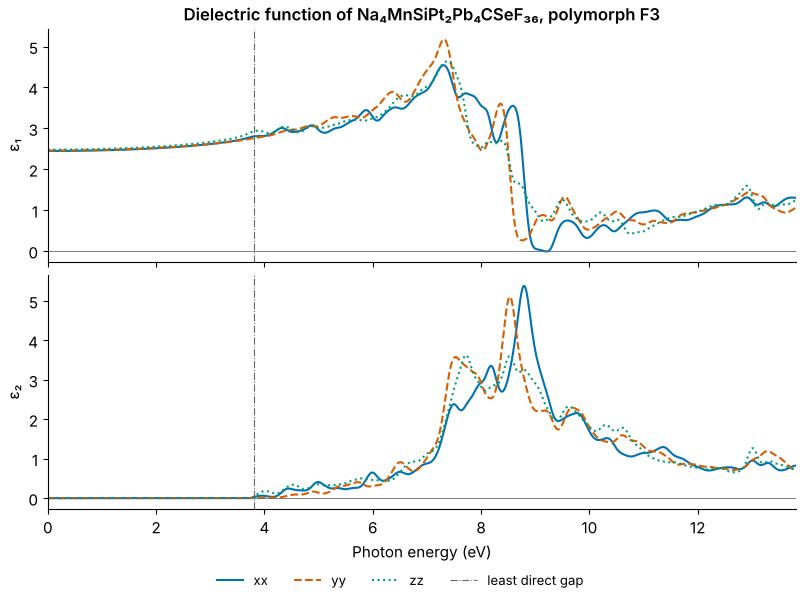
Ordering F3-1 (P1). The real (top) and imaginary (bottom) diagonal parts of the dielectric tensor from independent transitions in r²SCAN+rVV10+U, moved up by 1.30 eV to HSE06's gap, smoothed by 0.05 eV.

The table gives the tensor that results, in the axes above, each value as a mean over 0.02 eV. The complex index is n + ik = √ε, the absorption coefficient is α = 4πk/λ, and the reflectance face on is |(√ε − 1)/(√ε + 1)|². In the table n, k and α are those of the mean of the tensor's diagonal, and R is the mean over its three principal polarisations.

| Energy (eV) | ε₁ xx | ε₁ yy | ε₁ zz | ε₁ xy | ε₁ xz | ε₁ yz | ε₂ xx | ε₂ yy | ε₂ zz | ε₂ xy | ε₂ xz | ε₂ yz | n | k | α (1/µm) | R (%) |
| --- | --- | --- | --- | --- | --- | --- | --- | --- | --- | --- | --- | --- | --- | --- | --- | --- |
| 0.0 | 2.45 | 2.46 | 2.48 | 0.03 | 0.01 | -0.01 | 0.00 | 0.00 | 0.00 | 0.00 | 0.00 | 0.00 | 1.568 | 0.000 | 0.00 | 4.9 |
| 0.5 | 2.45 | 2.46 | 2.48 | 0.03 | 0.01 | -0.01 | 0.00 | 0.00 | 0.00 | 0.00 | 0.00 | 0.00 | 1.569 | 0.000 | 0.00 | 4.9 |
| 1.0 | 2.46 | 2.47 | 2.49 | 0.03 | 0.01 | -0.01 | 0.00 | 0.00 | 0.00 | 0.00 | 0.00 | 0.00 | 1.573 | 0.000 | 0.00 | 5.0 |
| 1.5 | 2.48 | 2.49 | 2.52 | 0.03 | 0.01 | -0.01 | 0.00 | 0.00 | 0.00 | 0.00 | 0.00 | 0.00 | 1.580 | 0.000 | 0.00 | 5.1 |
| 2.0 | 2.51 | 2.52 | 2.55 | 0.03 | 0.01 | -0.01 | 0.00 | 0.00 | 0.00 | 0.00 | 0.00 | 0.00 | 1.590 | 0.000 | 0.00 | 5.2 |
| 2.5 | 2.55 | 2.56 | 2.60 | 0.03 | 0.01 | -0.01 | 0.00 | 0.00 | 0.00 | 0.00 | 0.00 | 0.00 | 1.603 | 0.000 | 0.00 | 5.4 |
| 2.9 | 2.60 | 2.60 | 2.65 | 0.03 | 0.00 | -0.01 | 0.00 | 0.00 | 0.00 | 0.00 | 0.00 | 0.00 | 1.618 | 0.000 | 0.00 | 5.6 |
| 3.0 | 2.61 | 2.62 | 2.67 | 0.03 | 0.00 | -0.01 | 0.00 | 0.00 | 0.00 | 0.00 | 0.00 | 0.00 | 1.622 | 0.000 | 0.00 | 5.6 |
| 3.1 | 2.63 | 2.63 | 2.68 | 0.03 | 0.00 | -0.01 | 0.00 | 0.00 | 0.00 | 0.00 | 0.00 | 0.00 | 1.627 | 0.000 | 0.00 | 5.7 |
| 3.2 | 2.65 | 2.64 | 2.70 | 0.03 | 0.00 | -0.01 | 0.00 | 0.00 | 0.00 | 0.00 | 0.00 | 0.00 | 1.632 | 0.000 | 0.00 | 5.8 |
| 3.3 | 2.66 | 2.66 | 2.72 | 0.03 | 0.00 | -0.01 | 0.00 | 0.00 | 0.00 | 0.00 | 0.00 | 0.00 | 1.638 | 0.000 | 0.00 | 5.8 |
| 3.4 | 2.68 | 2.67 | 2.75 | 0.03 | 0.00 | -0.02 | 0.00 | 0.00 | 0.00 | 0.00 | 0.00 | 0.00 | 1.644 | 0.000 | 0.00 | 5.9 |
| 3.5 | 2.71 | 2.69 | 2.78 | 0.03 | -0.01 | -0.02 | 0.00 | 0.00 | 0.00 | 0.00 | 0.00 | 0.00 | 1.651 | 0.000 | 0.00 | 6.0 |
| 3.6 | 2.73 | 2.71 | 2.81 | 0.03 | -0.01 | -0.02 | 0.00 | 0.00 | 0.00 | 0.00 | 0.00 | 0.00 | 1.659 | 0.000 | 0.00 | 6.1 |
| 3.7 | 2.77 | 2.73 | 2.87 | 0.03 | -0.02 | -0.02 | 0.00 | 0.00 | 0.00 | 0.00 | 0.00 | 0.00 | 1.671 | 0.000 | 0.00 | 6.3 |
| 3.8 | 2.80 | 2.76 | 2.93 | 0.03 | -0.03 | -0.03 | 0.00 | 0.00 | 0.00 | 0.00 | 0.00 | 0.00 | 1.683 | 0.000 | 0.00 | 6.5 |
| 3.9 | 2.81 | 2.78 | 2.95 | 0.04 | -0.03 | -0.03 | 0.06 | 0.01 | 0.13 | 0.00 | -0.03 | -0.02 | 1.687 | 0.020 | 0.81 | 6.5 |
| 4.0 | 2.81 | 2.80 | 2.91 | 0.03 | -0.01 | -0.01 | 0.06 | 0.01 | 0.19 | 0.01 | -0.04 | -0.03 | 1.686 | 0.026 | 1.06 | 6.5 |
| 4.1 | 2.84 | 2.82 | 2.86 | 0.03 | -0.01 | 0.01 | 0.03 | 0.01 | 0.16 | 0.00 | -0.02 | -0.01 | 1.686 | 0.021 | 0.87 | 6.5 |
| 4.2 | 2.92 | 2.86 | 2.92 | 0.03 | -0.04 | 0.00 | 0.03 | 0.01 | 0.10 | 0.00 | -0.02 | 0.00 | 1.703 | 0.014 | 0.59 | 6.8 |
| 4.3 | 3.02 | 2.91 | 3.03 | 0.02 | -0.07 | -0.01 | 0.12 | 0.02 | 0.15 | 0.00 | -0.07 | 0.00 | 1.729 | 0.027 | 1.19 | 7.1 |
| 4.4 | 2.98 | 2.95 | 3.04 | 0.02 | -0.03 | -0.01 | 0.25 | 0.05 | 0.27 | -0.02 | -0.14 | 0.01 | 1.730 | 0.056 | 2.49 | 7.2 |
| 4.5 | 2.90 | 2.96 | 2.99 | 0.05 | 0.05 | -0.05 | 0.23 | 0.09 | 0.34 | -0.03 | -0.14 | 0.00 | 1.719 | 0.064 | 2.91 | 7.1 |
| 4.6 | 2.92 | 2.97 | 2.89 | 0.06 | 0.10 | -0.02 | 0.20 | 0.09 | 0.33 | 0.02 | -0.07 | -0.04 | 1.712 | 0.061 | 2.83 | 6.9 |
| 4.7 | 2.95 | 3.01 | 2.92 | 0.02 | 0.06 | 0.00 | 0.19 | 0.09 | 0.22 | 0.02 | 0.00 | -0.02 | 1.721 | 0.048 | 2.31 | 7.1 |
| 4.8 | 3.03 | 3.06 | 3.03 | 0.00 | -0.03 | 0.01 | 0.19 | 0.13 | 0.23 | 0.01 | 0.00 | -0.02 | 1.744 | 0.053 | 2.56 | 7.4 |
| 4.9 | 3.10 | 3.05 | 3.07 | -0.01 | -0.09 | 0.02 | 0.34 | 0.18 | 0.34 | -0.06 | -0.14 | 0.01 | 1.755 | 0.081 | 4.03 | 7.6 |
| 5.0 | 2.95 | 3.04 | 2.99 | 0.08 | 0.07 | -0.03 | 0.43 | 0.13 | 0.36 | -0.09 | -0.24 | 0.04 | 1.731 | 0.089 | 4.50 | 7.4 |
| 5.1 | 2.88 | 3.14 | 3.03 | 0.11 | 0.18 | -0.07 | 0.33 | 0.11 | 0.32 | -0.03 | -0.15 | -0.03 | 1.738 | 0.072 | 3.74 | 7.4 |
| 5.2 | 2.92 | 3.22 | 3.04 | 0.13 | 0.20 | -0.01 | 0.24 | 0.15 | 0.32 | -0.01 | -0.07 | -0.07 | 1.751 | 0.068 | 3.61 | 7.5 |
| 5.3 | 3.01 | 3.29 | 3.10 | 0.13 | 0.17 | 0.03 | 0.25 | 0.26 | 0.34 | 0.04 | -0.01 | -0.04 | 1.772 | 0.080 | 4.28 | 7.8 |
| 5.4 | 3.01 | 3.24 | 3.12 | 0.10 | 0.15 | 0.04 | 0.25 | 0.31 | 0.34 | 0.06 | 0.00 | -0.03 | 1.769 | 0.085 | 4.68 | 7.8 |
| 5.5 | 3.10 | 3.28 | 3.19 | 0.08 | 0.14 | 0.08 | 0.22 | 0.31 | 0.37 | 0.08 | 0.04 | 0.01 | 1.788 | 0.084 | 4.69 | 8.1 |
| 5.6 | 3.17 | 3.29 | 3.20 | 0.03 | 0.07 | 0.01 | 0.25 | 0.36 | 0.44 | 0.06 | 0.03 | 0.08 | 1.797 | 0.098 | 5.57 | 8.2 |
| 5.7 | 3.23 | 3.30 | 3.22 | 0.08 | 0.08 | -0.06 | 0.26 | 0.41 | 0.47 | 0.01 | -0.03 | 0.03 | 1.805 | 0.106 | 6.11 | 8.4 |
| 5.8 | 3.39 | 3.24 | 3.19 | 0.13 | 0.11 | -0.01 | 0.29 | 0.38 | 0.51 | 0.10 | 0.00 | -0.04 | 1.812 | 0.109 | 6.41 | 8.5 |
| 5.9 | 3.48 | 3.32 | 3.19 | 0.06 | 0.08 | 0.04 | 0.53 | 0.28 | 0.47 | 0.17 | -0.01 | 0.01 | 1.829 | 0.118 | 7.03 | 8.8 |
| 6.0 | 3.26 | 3.46 | 3.25 | -0.01 | 0.11 | 0.01 | 0.70 | 0.31 | 0.46 | 0.16 | -0.03 | 0.07 | 1.828 | 0.134 | 8.15 | 8.8 |
| 6.1 | 3.15 | 3.55 | 3.28 | -0.05 | 0.13 | -0.05 | 0.50 | 0.32 | 0.45 | 0.12 | 0.00 | 0.06 | 1.828 | 0.116 | 7.19 | 8.7 |
| 6.2 | 3.33 | 3.72 | 3.38 | -0.04 | 0.11 | -0.08 | 0.42 | 0.37 | 0.42 | 0.11 | 0.01 | 0.03 | 1.868 | 0.108 | 6.80 | 9.3 |
| 6.3 | 3.44 | 3.87 | 3.49 | -0.10 | 0.10 | -0.07 | 0.49 | 0.53 | 0.44 | 0.13 | -0.01 | -0.04 | 1.902 | 0.128 | 8.19 | 9.8 |
| 6.4 | 3.53 | 3.91 | 3.66 | -0.18 | 0.13 | 0.00 | 0.60 | 0.78 | 0.49 | 0.05 | -0.04 | -0.04 | 1.930 | 0.161 | 10.46 | 10.3 |
| 6.5 | 3.48 | 3.74 | 3.78 | -0.15 | 0.19 | 0.02 | 0.69 | 0.95 | 0.66 | -0.07 | -0.04 | 0.00 | 1.925 | 0.199 | 13.11 | 10.4 |
| 6.6 | 3.49 | 3.62 | 3.82 | -0.07 | 0.23 | 0.05 | 0.61 | 0.84 | 0.81 | -0.06 | 0.01 | 0.05 | 1.919 | 0.196 | 13.14 | 10.3 |
| 6.7 | 3.66 | 3.73 | 3.78 | -0.06 | 0.26 | -0.02 | 0.61 | 0.69 | 0.93 | -0.06 | 0.07 | 0.15 | 1.939 | 0.192 | 13.03 | 10.6 |
| 6.8 | 3.79 | 3.98 | 3.80 | -0.04 | 0.20 | -0.11 | 0.72 | 0.68 | 0.92 | -0.05 | 0.16 | 0.12 | 1.974 | 0.196 | 13.48 | 11.1 |
| 6.9 | 3.86 | 4.23 | 3.96 | -0.06 | 0.13 | -0.13 | 0.83 | 0.82 | 0.98 | -0.03 | 0.11 | 0.09 | 2.015 | 0.217 | 15.19 | 11.8 |
| 7.0 | 3.92 | 4.42 | 4.02 | -0.09 | 0.18 | -0.16 | 0.88 | 1.02 | 1.14 | -0.02 | 0.04 | 0.10 | 2.045 | 0.248 | 17.59 | 12.4 |
| 7.1 | 4.13 | 4.57 | 4.11 | -0.17 | 0.27 | -0.21 | 0.92 | 1.24 | 1.18 | -0.01 | 0.07 | 0.07 | 2.083 | 0.267 | 19.25 | 13.0 |
| 7.2 | 4.40 | 4.86 | 4.37 | -0.31 | 0.31 | -0.24 | 1.15 | 1.44 | 1.31 | -0.12 | 0.17 | 0.08 | 2.153 | 0.302 | 22.02 | 14.1 |
| 7.3 | 4.59 | 5.25 | 4.61 | -0.37 | 0.31 | -0.43 | 1.61 | 2.10 | 1.72 | -0.39 | 0.21 | 0.13 | 2.232 | 0.405 | 30.00 | 15.8 |
| 7.4 | 4.44 | 5.00 | 4.66 | -0.17 | 0.41 | -0.72 | 2.17 | 3.13 | 2.23 | -0.71 | 0.37 | -0.20 | 2.239 | 0.560 | 42.03 | 17.0 |
| 7.5 | 3.93 | 4.12 | 4.46 | 0.23 | 0.20 | -0.48 | 2.46 | 3.64 | 2.81 | -0.83 | 0.62 | -0.70 | 2.155 | 0.689 | 52.37 | 17.4 |
| 7.6 | 3.70 | 3.46 | 4.14 | 0.63 | 0.02 | -0.03 | 2.19 | 3.49 | 3.17 | -0.65 | 0.55 | -0.71 | 2.067 | 0.714 | 54.97 | 17.0 |
| 7.7 | 3.90 | 3.16 | 3.57 | 0.79 | -0.14 | 0.11 | 2.31 | 3.37 | 3.73 | -0.31 | 0.61 | -0.50 | 2.033 | 0.771 | 60.14 | 17.4 |
| 7.8 | 3.80 | 2.88 | 2.66 | 0.71 | -0.31 | 0.10 | 2.51 | 3.24 | 3.40 | -0.03 | 0.42 | -0.48 | 1.933 | 0.789 | 62.38 | 16.7 |
| 7.9 | 3.79 | 2.72 | 2.63 | 0.64 | -0.27 | 0.19 | 2.76 | 3.18 | 3.03 | 0.06 | 0.35 | -0.49 | 1.913 | 0.781 | 62.56 | 16.3 |
| 8.0 | 3.50 | 2.39 | 2.47 | 0.58 | -0.39 | 0.30 | 2.93 | 2.96 | 2.82 | 0.16 | 0.33 | -0.47 | 1.845 | 0.786 | 63.73 | 15.8 |
| 8.1 | 3.54 | 2.58 | 2.68 | 0.53 | -0.51 | 0.38 | 3.10 | 2.55 | 2.69 | 0.16 | 0.11 | -0.40 | 1.867 | 0.745 | 61.15 | 15.3 |
| 8.2 | 2.92 | 2.90 | 2.65 | 0.63 | -0.34 | 0.46 | 3.49 | 2.50 | 2.86 | 0.22 | -0.09 | -0.38 | 1.858 | 0.794 | 65.96 | 15.9 |
| 8.3 | 2.56 | 3.53 | 2.62 | 0.66 | -0.24 | 0.59 | 2.86 | 2.82 | 2.87 | 0.46 | -0.08 | -0.35 | 1.867 | 0.763 | 64.16 | 15.4 |
| 8.4 | 3.03 | 3.67 | 2.75 | 0.45 | -0.14 | 0.89 | 2.63 | 3.96 | 3.08 | 0.73 | -0.17 | -0.17 | 1.956 | 0.824 | 70.17 | 16.8 |
| 8.5 | 3.47 | 2.59 | 2.40 | 0.11 | 0.06 | 0.85 | 3.01 | 5.25 | 3.69 | 0.70 | -0.11 | 0.38 | 1.961 | 1.015 | 87.46 | 20.1 |
| 8.6 | 3.59 | 0.68 | 1.61 | 0.08 | 0.13 | 0.47 | 3.71 | 4.83 | 3.43 | 0.53 | 0.15 | 0.52 | 1.789 | 1.115 | 97.20 | 21.6 |
| 8.7 | 3.30 | 0.24 | 1.70 | 0.02 | -0.12 | 0.23 | 4.83 | 3.62 | 3.12 | 0.71 | 0.30 | 0.49 | 1.730 | 1.115 | 98.36 | 21.2 |
| 8.8 | 1.68 | 0.26 | 1.46 | -0.40 | -0.31 | 0.15 | 5.61 | 2.99 | 3.31 | 0.57 | 0.12 | 0.33 | 1.623 | 1.224 | 109.14 | 22.5 |
| 8.9 | 0.22 | 0.37 | 1.12 | -0.30 | -0.21 | 0.20 | 4.67 | 2.45 | 3.10 | 0.06 | -0.10 | 0.35 | 1.419 | 1.200 | 108.29 | 22.0 |
| 9.0 | 0.05 | 0.73 | 0.99 | 0.11 | 0.03 | 0.14 | 3.68 | 2.18 | 2.90 | 0.22 | 0.00 | 0.39 | 1.336 | 1.093 | 99.71 | 19.5 |
| 9.1 | 0.02 | 0.88 | 0.73 | -0.14 | -0.09 | 0.09 | 3.17 | 2.21 | 2.71 | 0.49 | 0.24 | 0.39 | 1.283 | 1.050 | 96.89 | 18.4 |
| 9.2 | -0.02 | 0.88 | 0.74 | -0.36 | -0.36 | 0.06 | 2.76 | 2.25 | 2.30 | 0.28 | 0.18 | 0.49 | 1.230 | 0.989 | 92.26 | 17.5 |
| 9.3 | 0.04 | 0.68 | 0.83 | -0.28 | -0.40 | -0.18 | 2.20 | 2.04 | 2.10 | 0.04 | -0.12 | 0.50 | 1.160 | 0.911 | 85.91 | 16.3 |
| 9.4 | 0.47 | 0.94 | 1.10 | -0.14 | -0.21 | -0.27 | 1.92 | 1.69 | 1.91 | 0.01 | -0.22 | 0.33 | 1.195 | 0.768 | 73.20 | 12.2 |
| 9.5 | 0.71 | 1.34 | 1.30 | -0.02 | -0.12 | -0.27 | 2.00 | 1.84 | 2.15 | 0.02 | -0.20 | 0.26 | 1.304 | 0.764 | 73.53 | 11.9 |
| 9.6 | 0.76 | 1.30 | 1.11 | 0.04 | -0.06 | -0.29 | 2.08 | 2.23 | 2.36 | 0.14 | -0.18 | 0.19 | 1.326 | 0.839 | 81.65 | 13.5 |
| 9.7 | 0.71 | 0.97 | 0.84 | -0.03 | -0.03 | -0.26 | 2.13 | 2.31 | 2.26 | 0.24 | -0.13 | 0.13 | 1.271 | 0.879 | 86.45 | 14.3 |
| 9.8 | 0.56 | 0.78 | 0.77 | -0.13 | -0.06 | -0.27 | 2.18 | 2.23 | 2.12 | 0.26 | -0.18 | 0.14 | 1.223 | 0.890 | 88.38 | 14.7 |
| 9.9 | 0.32 | 0.54 | 0.69 | -0.22 | 0.07 | -0.32 | 1.98 | 2.07 | 1.94 | 0.20 | -0.21 | 0.08 | 1.136 | 0.879 | 88.23 | 15.1 |
| 10.0 | 0.32 | 0.52 | 0.74 | -0.26 | 0.13 | -0.31 | 1.68 | 1.77 | 1.81 | 0.09 | -0.14 | 0.03 | 1.086 | 0.808 | 81.90 | 13.8 |
| 10.1 | 0.47 | 0.57 | 0.82 | -0.22 | 0.20 | -0.36 | 1.48 | 1.60 | 1.67 | -0.03 | -0.10 | 0.02 | 1.079 | 0.736 | 75.31 | 12.1 |
| 10.2 | 0.61 | 0.69 | 0.98 | -0.11 | 0.26 | -0.44 | 1.46 | 1.46 | 1.75 | -0.08 | 0.06 | -0.13 | 1.117 | 0.698 | 72.16 | 11.1 |
| 10.3 | 0.64 | 0.79 | 0.85 | -0.01 | 0.13 | -0.32 | 1.53 | 1.44 | 1.90 | -0.05 | 0.22 | -0.33 | 1.130 | 0.717 | 74.85 | 10.9 |
| 10.4 | 0.49 | 0.88 | 0.69 | 0.04 | -0.02 | -0.15 | 1.50 | 1.40 | 1.75 | 0.04 | 0.20 | -0.30 | 1.091 | 0.710 | 74.87 | 10.5 |
| 10.5 | 0.48 | 1.00 | 0.79 | -0.01 | -0.06 | -0.20 | 1.24 | 1.48 | 1.67 | 0.09 | 0.13 | -0.32 | 1.095 | 0.668 | 71.06 | 9.6 |
| 10.6 | 0.63 | 0.89 | 0.70 | -0.01 | -0.08 | -0.01 | 1.13 | 1.63 | 1.82 | 0.07 | 0.11 | -0.50 | 1.103 | 0.691 | 74.25 | 9.8 |
| 10.7 | 0.73 | 0.74 | 0.42 | 0.00 | -0.09 | 0.26 | 1.06 | 1.52 | 1.69 | 0.09 | 0.06 | -0.35 | 1.045 | 0.682 | 73.92 | 10.1 |
| 10.8 | 0.86 | 0.77 | 0.42 | -0.01 | -0.04 | 0.28 | 1.05 | 1.45 | 1.41 | 0.11 | 0.04 | -0.10 | 1.038 | 0.627 | 68.65 | 9.2 |
| 10.9 | 0.94 | 0.69 | 0.47 | -0.01 | -0.04 | 0.15 | 1.11 | 1.44 | 1.33 | 0.13 | 0.08 | 0.01 | 1.043 | 0.621 | 68.60 | 8.8 |
| 11.0 | 0.94 | 0.63 | 0.46 | -0.06 | -0.07 | 0.07 | 1.14 | 1.30 | 1.17 | 0.15 | 0.12 | 0.00 | 1.015 | 0.594 | 66.20 | 8.3 |
| 11.1 | 0.97 | 0.70 | 0.57 | -0.07 | -0.14 | 0.03 | 1.15 | 1.19 | 1.06 | 0.11 | 0.11 | -0.02 | 1.025 | 0.553 | 62.23 | 7.2 |
| 11.2 | 1.00 | 0.75 | 0.63 | -0.02 | -0.17 | 0.03 | 1.19 | 1.19 | 1.00 | 0.11 | 0.06 | -0.06 | 1.041 | 0.541 | 61.36 | 6.8 |
| 11.3 | 0.96 | 0.70 | 0.70 | -0.01 | -0.17 | 0.03 | 1.28 | 1.17 | 0.94 | 0.20 | 0.01 | -0.05 | 1.041 | 0.543 | 62.20 | 6.7 |
| 11.4 | 0.81 | 0.69 | 0.77 | -0.10 | -0.15 | 0.03 | 1.30 | 1.08 | 0.92 | 0.26 | -0.03 | -0.07 | 1.023 | 0.539 | 62.25 | 6.7 |
| 11.5 | 0.71 | 0.68 | 0.82 | -0.20 | -0.12 | 0.05 | 1.15 | 0.98 | 0.90 | 0.21 | -0.05 | -0.07 | 0.997 | 0.507 | 59.14 | 6.3 |
| 11.6 | 0.76 | 0.77 | 0.83 | -0.21 | -0.10 | 0.06 | 1.05 | 0.84 | 0.91 | 0.13 | -0.04 | -0.06 | 1.003 | 0.466 | 54.80 | 5.4 |
| 11.7 | 0.76 | 0.90 | 0.84 | -0.20 | -0.09 | 0.06 | 1.02 | 0.86 | 0.86 | 0.12 | -0.03 | -0.05 | 1.017 | 0.448 | 53.12 | 5.0 |
| 11.8 | 0.75 | 0.91 | 0.88 | -0.22 | -0.11 | 0.05 | 0.93 | 0.88 | 0.81 | 0.08 | -0.03 | -0.05 | 1.016 | 0.430 | 51.47 | 4.7 |
| 11.9 | 0.79 | 0.94 | 0.93 | -0.20 | -0.11 | 0.06 | 0.84 | 0.86 | 0.79 | 0.06 | -0.06 | -0.09 | 1.025 | 0.404 | 48.71 | 4.1 |
| 12.0 | 0.85 | 0.95 | 0.97 | -0.22 | -0.08 | 0.12 | 0.79 | 0.84 | 0.77 | 0.06 | -0.08 | -0.08 | 1.035 | 0.387 | 47.01 | 3.9 |
| 12.1 | 0.90 | 0.98 | 1.01 | -0.24 | -0.06 | 0.11 | 0.73 | 0.80 | 0.73 | 0.01 | -0.07 | -0.02 | 1.045 | 0.361 | 44.24 | 3.4 |
| 12.2 | 1.00 | 1.03 | 1.08 | -0.20 | -0.06 | 0.10 | 0.69 | 0.79 | 0.73 | -0.04 | -0.06 | -0.04 | 1.075 | 0.343 | 42.38 | 2.9 |
| 12.3 | 1.08 | 1.04 | 1.12 | -0.17 | -0.06 | 0.13 | 0.72 | 0.78 | 0.75 | -0.04 | -0.06 | -0.01 | 1.094 | 0.342 | 42.59 | 2.9 |
| 12.4 | 1.13 | 1.10 | 1.13 | -0.14 | -0.05 | 0.10 | 0.76 | 0.75 | 0.77 | -0.04 | -0.05 | 0.02 | 1.112 | 0.342 | 42.97 | 2.9 |
| 12.5 | 1.13 | 1.12 | 1.11 | -0.12 | -0.05 | 0.07 | 0.78 | 0.75 | 0.73 | 0.00 | -0.05 | -0.01 | 1.111 | 0.340 | 43.04 | 2.9 |
| 12.6 | 1.14 | 1.17 | 1.19 | -0.17 | -0.05 | 0.12 | 0.78 | 0.71 | 0.66 | 0.03 | -0.02 | -0.05 | 1.125 | 0.318 | 40.60 | 2.7 |
| 12.7 | 1.14 | 1.27 | 1.31 | -0.23 | -0.10 | 0.16 | 0.76 | 0.71 | 0.65 | -0.01 | 0.00 | -0.03 | 1.154 | 0.307 | 39.49 | 2.7 |
| 12.8 | 1.23 | 1.32 | 1.44 | -0.24 | -0.17 | 0.21 | 0.72 | 0.75 | 0.69 | -0.07 | -0.01 | -0.03 | 1.191 | 0.302 | 39.14 | 2.9 |
| 12.9 | 1.34 | 1.44 | 1.66 | -0.25 | -0.30 | 0.33 | 0.82 | 0.80 | 0.90 | -0.14 | -0.14 | 0.06 | 1.260 | 0.333 | 43.57 | 3.7 |
| 13.0 | 1.23 | 1.43 | 1.38 | -0.15 | -0.12 | 0.29 | 0.99 | 0.98 | 1.37 | -0.27 | -0.43 | 0.32 | 1.244 | 0.448 | 59.06 | 5.0 |
| 13.1 | 1.10 | 1.37 | 0.95 | -0.01 | 0.16 | 0.07 | 0.87 | 1.02 | 1.06 | -0.14 | -0.25 | 0.34 | 1.149 | 0.427 | 56.69 | 4.4 |
| 13.2 | 1.21 | 1.36 | 1.14 | -0.16 | 0.02 | 0.00 | 0.83 | 1.13 | 0.84 | -0.13 | -0.14 | 0.31 | 1.180 | 0.395 | 52.90 | 3.9 |
| 13.3 | 1.15 | 1.17 | 1.18 | -0.01 | 0.09 | -0.12 | 0.93 | 1.22 | 0.96 | -0.32 | -0.27 | 0.32 | 1.167 | 0.443 | 59.76 | 4.9 |
| 13.4 | 1.06 | 1.04 | 1.10 | 0.18 | 0.24 | -0.23 | 0.80 | 1.10 | 0.91 | -0.13 | -0.14 | 0.20 | 1.115 | 0.419 | 56.84 | 4.8 |
| 13.5 | 1.16 | 0.98 | 1.12 | 0.07 | 0.18 | -0.27 | 0.70 | 1.05 | 0.85 | 0.02 | -0.03 | 0.08 | 1.113 | 0.389 | 53.27 | 4.0 |
| 13.6 | 1.26 | 0.93 | 1.14 | 0.01 | 0.14 | -0.20 | 0.71 | 0.93 | 0.83 | 0.01 | -0.01 | -0.09 | 1.116 | 0.368 | 50.67 | 3.5 |
| 13.7 | 1.31 | 0.96 | 1.14 | -0.03 | 0.13 | -0.06 | 0.78 | 0.79 | 0.77 | 0.02 | 0.02 | -0.10 | 1.121 | 0.347 | 48.22 | 3.1 |
| 13.8 | 1.30 | 1.07 | 1.26 | -0.07 | 0.08 | -0.02 | 0.83 | 0.71 | 0.74 | -0.01 | 0.05 | -0.06 | 1.148 | 0.330 | 46.22 | 2.8 |
| 14.0 | 1.21 | 1.19 | 1.21 | -0.04 | 0.04 | 0.00 | 0.83 | 0.76 | 0.85 | -0.06 | 0.03 | 0.03 | 1.153 | 0.353 | 50.13 | 3.1 |
| 14.5 | 1.31 | 1.21 | 1.26 | 0.00 | 0.04 | 0.00 | 0.84 | 0.71 | 0.84 | -0.06 | 0.02 | 0.03 | 1.172 | 0.340 | 49.93 | 3.0 |
| 15.0 | 1.33 | 1.35 | 1.32 | 0.04 | -0.01 | 0.01 | 0.83 | 0.76 | 0.83 | 0.02 | 0.02 | 0.02 | 1.202 | 0.334 | 50.76 | 3.1 |
| 15.5 | 1.24 | 1.37 | 1.41 | -0.03 | -0.04 | -0.07 | 0.79 | 0.87 | 0.92 | 0.00 | -0.01 | 0.03 | 1.210 | 0.354 | 55.66 | 3.4 |
| 16.0 | 1.29 | 1.26 | 1.37 | 0.02 | -0.01 | -0.04 | 0.83 | 0.95 | 0.93 | -0.02 | -0.03 | 0.01 | 1.203 | 0.376 | 61.02 | 3.7 |
| 16.5 | 1.41 | 1.43 | 1.36 | 0.00 | 0.01 | 0.01 | 0.79 | 0.92 | 0.90 | 0.00 | 0.00 | 0.01 | 1.235 | 0.352 | 58.87 | 3.5 |
| 17.0 | 1.42 | 1.38 | 1.38 | 0.02 | 0.01 | -0.03 | 1.01 | 1.11 | 1.03 | -0.03 | 0.01 | 0.03 | 1.253 | 0.418 | 72.09 | 4.6 |
| 17.5 | 1.34 | 1.26 | 1.27 | -0.03 | -0.06 | -0.02 | 1.05 | 1.07 | 1.04 | 0.04 | 0.02 | -0.04 | 1.214 | 0.434 | 76.92 | 4.6 |
| 18.0 | 1.29 | 1.20 | 1.23 | -0.03 | -0.03 | -0.01 | 1.06 | 1.08 | 1.14 | -0.01 | -0.06 | -0.07 | 1.204 | 0.456 | 83.15 | 4.9 |
| 18.5 | 1.26 | 1.18 | 1.16 | 0.00 | 0.04 | 0.05 | 1.18 | 1.09 | 1.16 | -0.05 | -0.03 | -0.04 | 1.194 | 0.479 | 89.78 | 5.3 |
| 19.0 | 1.18 | 1.11 | 1.07 | 0.00 | 0.01 | 0.00 | 1.15 | 1.08 | 1.20 | 0.02 | 0.01 | 0.05 | 1.166 | 0.489 | 94.10 | 5.4 |
| 19.5 | 1.02 | 1.09 | 1.09 | 0.02 | 0.02 | 0.01 | 1.10 | 1.13 | 1.06 | 0.04 | -0.02 | 0.05 | 1.140 | 0.480 | 94.93 | 5.2 |
| 20.0 | 1.05 | 1.06 | 1.02 | -0.03 | 0.03 | -0.01 | 1.07 | 1.10 | 1.07 | 0.00 | 0.01 | -0.06 | 1.129 | 0.479 | 97.17 | 5.2 |
| 20.5 | 1.00 | 1.01 | 1.05 | 0.00 | 0.01 | -0.03 | 1.12 | 1.11 | 1.15 | -0.01 | -0.01 | 0.00 | 1.127 | 0.499 | 103.71 | 5.6 |
| 21.0 | 1.06 | 1.04 | 1.01 | -0.03 | 0.01 | 0.05 | 1.19 | 1.11 | 1.08 | -0.02 | 0.00 | -0.05 | 1.132 | 0.497 | 105.79 | 5.5 |
| 21.5 | 0.98 | 0.91 | 0.96 | 0.02 | 0.03 | -0.02 | 1.32 | 1.28 | 1.31 | 0.03 | 0.09 | -0.02 | 1.133 | 0.575 | 125.33 | 7.1 |
| 22.0 | 0.81 | 0.90 | 0.90 | 0.02 | -0.05 | -0.01 | 1.11 | 1.10 | 1.14 | -0.04 | 0.00 | 0.00 | 1.069 | 0.522 | 116.38 | 6.1 |
| 22.5 | 0.68 | 0.65 | 0.76 | -0.01 | -0.04 | 0.03 | 1.40 | 1.31 | 1.41 | -0.05 | -0.09 | -0.06 | 1.058 | 0.650 | 148.27 | 9.2 |
| 23.0 | 0.59 | 0.60 | 0.48 | 0.02 | -0.01 | 0.05 | 1.12 | 1.11 | 1.10 | 0.00 | 0.02 | -0.03 | 0.949 | 0.586 | 136.52 | 8.4 |
| 23.5 | 0.44 | 0.35 | 0.36 | -0.01 | 0.00 | 0.01 | 1.14 | 1.21 | 1.14 | 0.00 | -0.02 | 0.04 | 0.896 | 0.649 | 154.62 | 10.8 |
| 24.0 | 0.32 | 0.31 | 0.32 | 0.00 | 0.01 | 0.02 | 0.96 | 0.94 | 0.91 | -0.01 | 0.01 | -0.02 | 0.809 | 0.579 | 140.91 | 10.3 |
| 24.5 | 0.39 | 0.37 | 0.37 | -0.03 | -0.01 | -0.02 | 0.83 | 0.79 | 0.78 | -0.01 | -0.02 | -0.01 | 0.794 | 0.503 | 125.02 | 8.5 |
| 25.0 | 0.38 | 0.38 | 0.38 | 0.01 | 0.00 | 0.02 | 0.74 | 0.72 | 0.74 | -0.02 | -0.01 | -0.01 | 0.775 | 0.472 | 119.72 | 8.1 |

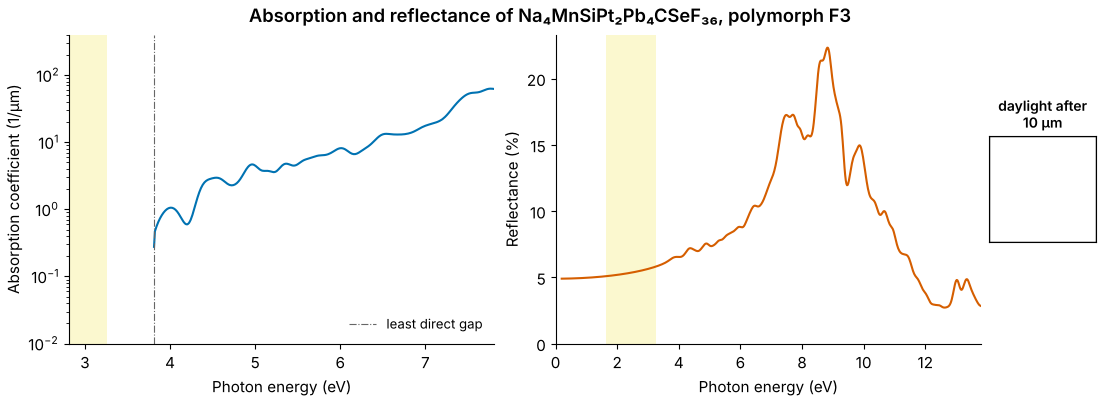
Ordering F3-1 (P1). The absorption coefficient of the mean permittivity (left), and the reflectance face on as a mean over polarisations, smoothed by 0.05 eV (middle), moved up by 1.30 eV to HSE06's gap. Yellow marks the visible range. The square is the colour of daylight after 10 µm of the crystal, with no loss to reflection.

Daylight that has passed 10 µm of the crystal has the CIELAB coordinates L* 100, a* 0, b* 0, which is colourless. With no shift it has L* 98, a* -24, b* 114, which is yellow. Daylight and the eye are the CIE's standards, D65 and the observer of 1931. Excitons, which are left out, absorb below the gap, and so could colour it.

These are the most prominent peaks of the mean ε₂ between bands below 14 eV, after smoothing by 0.1 eV. The shares are those of the transitions within 0.25 eV of each, by the shells on which they start and end.

| Energy (eV) | ε₂ | Largest shares |
| --- | --- | --- |
| 8.64 | 3.92 | F p → Pt d 25%, F p → F p 22% and F p → Pb p 13% |
| 13.06 | 1.00 | F p → Pb p 20%, F p → F p 20% and F p → Pt s 14% |


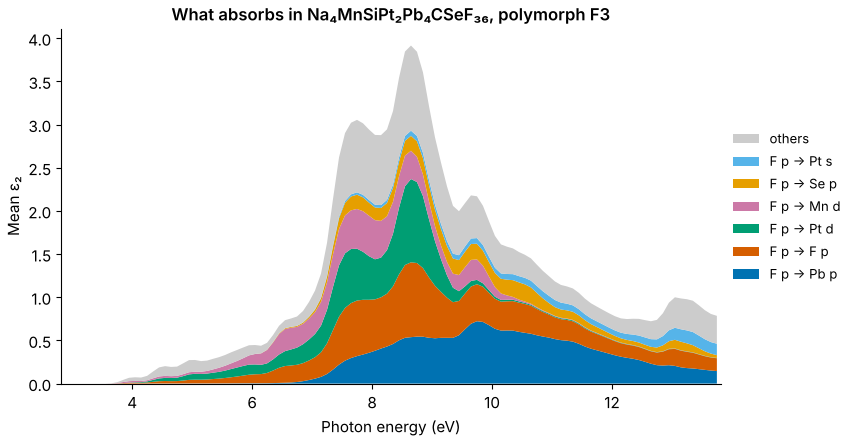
Ordering F3-1 (P1). The mean ε₂, moved up by 1.30 eV to HSE06's gap, smoothed by 0.1 eV and split by the shells on which its transitions start and end. The shares are those at the coarser mesh's points, by the states' weights in the atoms' spheres.

#### Energy loss and films

A fast electron loses energy in proportion to −Im(1/ε), which peaks at a plasmon, where ε₁ passes through zero. A peak at which ε₁ stays far from zero comes from transitions between bands, and the main plasmon can lie above the range shown. Local fields, which are left out, move such peaks, and transitions above 30 eV count here only by their static part. The curve is highest near the end of its range, and isn't reliable there, since local fields can damp such a rise strongly and the calculated bands are running out.

A free-standing film of thickness d passes the share |(1 − r²) e^(iδ) / (1 − r² e^(2iδ))|² of the light, with r = (√ε − 1)/(√ε + 1) and δ = 2π √ε d/λ. The table gives it in %, for the mean permittivity.

| Wavelength (nm) | 50 nm | 200 nm | 1000 nm |
| --- | --- | --- | --- |
| 193 | 51.9 | 8.8 | 0.0 |
| 248 | 67.5 | 35.9 | 1.0 |
| 355 | 78.8 | 95.3 | 85.0 |
| 405 | 81.2 | 81.4 | 99.8 |
| 486 | 84.8 | 85.3 | 82.2 |
| 589 | 88.4 | 98.5 | 82.5 |
| 656 | 90.2 | 99.8 | 94.9 |
| 1064 | 95.7 | 83.1 | 99.7 |
| 1550 | 97.9 | 83.3 | 99.8 |
| 2500 | 99.2 | 90.1 | 89.9 |

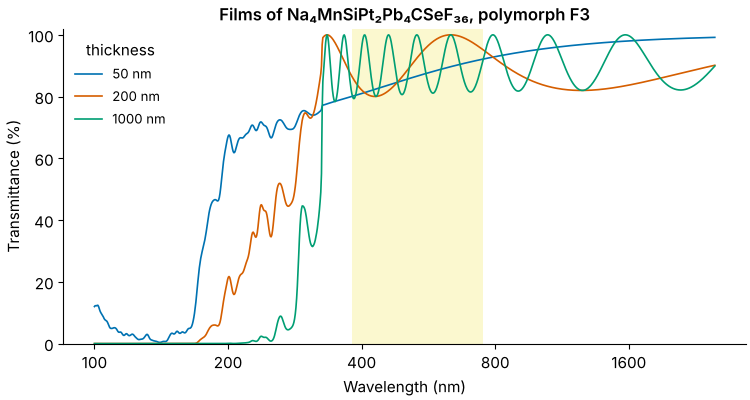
Ordering F3-1 (P1). The transmittance of free-standing films of fine grains, with their interference fringes, moved up by 1.30 eV to HSE06's gap. Yellow marks the visible range.

#### Refractive index

Under the gap the principal indices are the roots of the tensor's eigenvalues, and the birefringence is the greatest less the least. The lattice's part, which lowers the index in the infrared, is left out.

| Wavelength (nm) | Least | Middle | Greatest | Mean | Birefringence |
| --- | --- | --- | --- | --- | --- |
| 355 | 1.633 | 1.650 | 1.667 | 1.650 | 0.034 |
| 405 | 1.610 | 1.628 | 1.637 | 1.625 | 0.026 |
| 486 | 1.591 | 1.609 | 1.614 | 1.605 | 0.023 |
| 589 | 1.579 | 1.597 | 1.600 | 1.592 | 0.021 |
| 656 | 1.574 | 1.592 | 1.595 | 1.587 | 0.021 |
| 1064 | 1.563 | 1.580 | 1.582 | 1.575 | 0.019 |
| 1550 | 1.559 | 1.577 | 1.578 | 1.571 | 0.019 |
| 2500 | 1.557 | 1.575 | 1.576 | 1.569 | 0.019 |
| 5000 | 1.556 | 1.574 | 1.575 | 1.568 | 0.019 |

The Abbe number is (n₅₈₉ − 1)/(n₄₈₆ − n₆₅₆) = 0.5921/0.01779 = 33. Infrared phonons and excitons, which are missing, would both lower it.

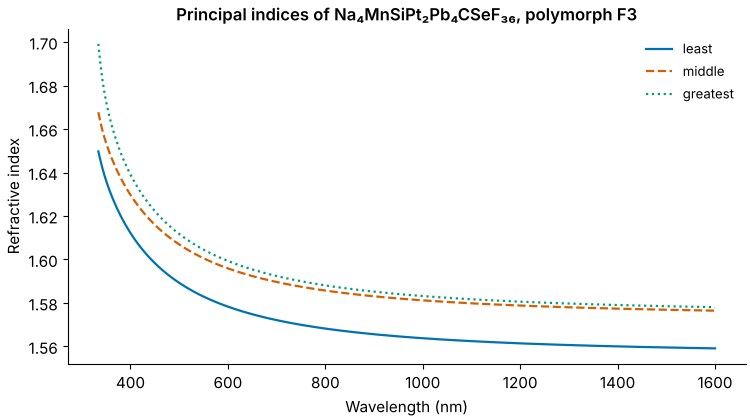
Ordering F3-1 (P1). The three principal refractive indices where the crystal doesn't absorb by direct transitions, moved up by 1.30 eV to HSE06's gap. The lattice's part is left out.

Up to 2.86 eV the mean permittivity fits Sellmeier's form n² = 1.7259 + 0.7334 λ²/(λ² − 0.03242), with λ in µm, and misses by 7.2e-05 as a root mean square. From it come the group index, n − λ dn/dλ, and the dispersion of the group velocity, λ³/(2πc²) d²n/dλ². The lattice's part, which turns the dispersion negative in the infrared, is left out.

| Wavelength (nm) | Index | Group index | Dispersion (fs²/mm) |
| --- | --- | --- | --- |
| 486 | 1.605 | 1.689 | 260 |
| 589 | 1.592 | 1.645 | 185 |
| 656 | 1.587 | 1.628 | 156 |
| 1064 | 1.575 | 1.589 | 83 |
| 1550 | 1.571 | 1.578 | 54 |
| 2500 | 1.569 | 1.572 | 33 |

#### As a solar absorber

A film of thickness d with a mirror behind it absorbs the share 1 − exp(−2αd) of each energy in the standard spectrum AM1.5G (ASTM G173, 1000 W/m²), which gives its short-circuit current J. Its dark current is taken as the emission of a perfect absorber with its gap of 3.8029 eV, without spin–orbit coupling, at 300 K: J₀ = 2πq (kT)³ (x² + 2x + 2) exp(−x)/(h³c²) = 7.80e-58 mA/cm², with q the electron's charge and x the gap over kT. So a weak edge lowers the current, and isn't allowed to raise the open-circuit voltage, V = kT ln(J/J₀ + 1)/q. The efficiency is the greatest power on the diode's curve, J × V × the fill factor, over the sunlight's. All the sunlight above the gap would give 0.1 mA/cm² and 0.3%, which is Shockley and Queisser's limit. Defects, reflection and transport are left out.

| Thickness (nm) | J (mA/cm²) | Share of the light above the gap (%) | V (V) | Fill factor | Efficiency (%) |
| --- | --- | --- | --- | --- | --- |
| 50 | 0.01 | 6 | 3.263 | 0.954 | 0.0 |
| 100 | 0.01 | 12 | 3.280 | 0.954 | 0.0 |
| 200 | 0.02 | 23 | 3.296 | 0.954 | 0.1 |
| 500 | 0.04 | 47 | 3.314 | 0.955 | 0.1 |
| 1000 | 0.05 | 69 | 3.324 | 0.955 | 0.2 |
| 2000 | 0.07 | 85 | 3.330 | 0.955 | 0.2 |
| 5000 | 0.07 | 91 | 3.332 | 0.955 | 0.2 |

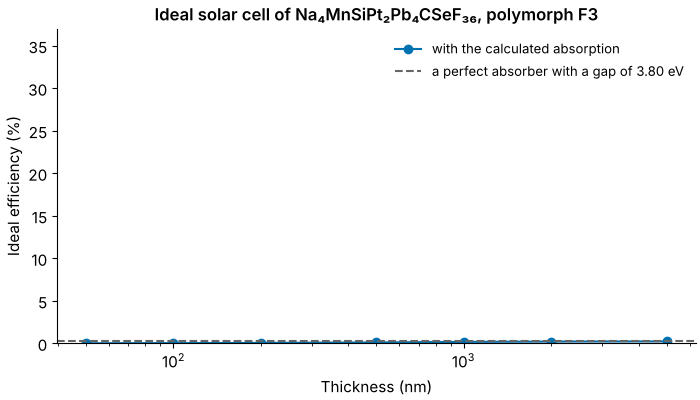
Ordering F3-1 (P1). An ideal solar cell's efficiency against the film's thickness, with two passes of the light and a perfect absorber's dark current.

#### Error bars

Each value was found again from the coarser mesh's spectrum, and with the gap raised by its own error bar. Its error bar is the root of the sum of the two changes' squares. That covers the sampling of the Brillouin zone alone. The last column has each value with r²SCAN+rVV10+U's own gap, and so shows how much it hangs on the functional. Neither covers excitons, local fields or the lattice's motion.

|  | Finer mesh | Coarser mesh | Gap raised by its error bar | ± | With no shift |
| --- | --- | --- | --- | --- | --- |
| Mean electronic permittivity after the shift | 2.459 | 2.456 | 2.459 | 0.003 | 2.669 |
| Least principal permittivity | 2.422 | 2.422 | 2.421 | 0.000 | 2.623 |
| Greatest principal permittivity | 2.480 | 2.476 | 2.480 | 0.004 | 2.697 |
| Mean index at 589 nm | 1.5921 | 1.5910 | 1.5920 | 0.0011 | 1.6798 |
| Birefringence at 589 nm without local fields | 0.0211 | 0.0196 | 0.0211 | 0.0015 | 0.0332 |
| Abbe number | 33.3 | 33.5 | 33.3 | 0.2 | – |
| Energy at which absorption first reaches 1 per µm (eV) | 3.960 | 4.281 | 3.963 | 0.321 | 3.021 |
| Absorption 0.5 eV above the least direct gap (1/µm) | 1.35 | 1.43 | 1.35 | 0.08 | 0.93 |
| Absorption 1 eV above the least direct gap (1/µm) | 2.68 | 3.41 | 2.68 | 0.73 | 1.93 |
| Ideal solar efficiency of a 500 nm film (%) | 0.12 | 0.10 | 0.11 | 0.01 | 6.59 |
| Ideal solar efficiency of a 2 µm film (%) | 0.21 | 0.21 | 0.21 | 0.01 | 11.12 |
| Solar limit of a perfect absorber with the same gap (%) | 0.25 | 0.25 | 0.25 | 0.01 | 12.47 |
| Reflectance at 589 nm (%) | 5.22 | 5.20 | 5.22 | 0.01 | 6.44 |

The error bar of HSE06's gaps is the 0.0031 eV between its two meshes, and covers the mesh alone.

### Ordering F3-5 (P1)

#### Set-up

The cell has 50 atoms, and these vectors in Å, which fix the axes x, y and z and all fractional coordinates: a₁ = (7.5887, 0.0298, 0.0169); a₂ = (3.5686, 9.3365, 0.0365); a₃ = (2.7151, 0.1451, 9.8636). The ground state is that of r²SCAN+rVV10 in VASP, at 600 eV on a 3×2×2 mesh, with 409 valence electrons. A Hubbard U − J of 2.5 eV on the d shell of Mn is added, as calculated in VASP for this composition, chosen within the range tried to match HSE06's moment, and the structure is kept as it was relaxed, without a U and with the relaxation's own spins. The spins are parallel, as in the relaxation, which need not be the lowest order.

```
       N       E                     dE             d eps       ncg     rms          rms(c)
DAV:   1     0.116353717739E+05    0.11635E+05   -0.18231E+05  8472   0.249E+03
DAV:   2     0.250033196900E+04   -0.91350E+04   -0.86294E+04 10040   0.121E+03
DAV:   3    -0.231489750829E+03   -0.27318E+04   -0.25346E+04 12456   0.683E+02
DAV:   4    -0.755603114051E+03   -0.52411E+03   -0.50436E+03 15624   0.335E+02
DAV:   5    -0.797705506801E+03   -0.42102E+02   -0.40336E+02 15632   0.102E+02
DAV:   6    -0.801485751728E+03   -0.37802E+01   -0.36512E+01 14904   0.258E+01    0.884E+01
DAV:   7    -0.616978740712E+03    0.18451E+03   -0.93956E+01 13992   0.567E+01    0.595E+01
DAV:   8    -0.607402782485E+03    0.95760E+01   -0.54738E+01 15120   0.469E+01    0.460E+01
DAV:   9    -0.608305937244E+03   -0.90315E+00   -0.71144E+00 14888   0.160E+01    0.451E+01
DAV:  10    -0.609819270938E+03   -0.15133E+01   -0.39616E+00 15272   0.153E+01    0.201E+01
DAV:  11    -0.608223092234E+03    0.15962E+01   -0.47147E+00 14736   0.251E+01    0.618E+00
DAV:  12    -0.608256740608E+03   -0.33648E-01   -0.93389E-01 14392   0.427E+00    0.282E+00
DAV:  13    -0.608235516183E+03    0.21224E-01   -0.14944E-01 15384   0.291E+00    0.153E+00
DAV:  14    -0.608235055499E+03    0.46068E-03   -0.27917E-02 14584   0.816E-01    0.144E+00
DAV:  15    -0.608234665071E+03    0.39043E-03   -0.35688E-03 15072   0.468E-01    0.111E+00
DAV:  16    -0.608233304758E+03    0.13603E-02   -0.39515E-03 14504   0.569E-01    0.576E-01
DAV:  17    -0.608232988641E+03    0.31612E-03   -0.28714E-03 14784   0.345E-01    0.295E-01
DAV:  18    -0.608232703334E+03    0.28531E-03   -0.84430E-04 13528   0.196E-01    0.252E-01
DAV:  19    -0.608232493094E+03    0.21024E-03   -0.25153E-04 12984   0.172E-01    0.880E-02
DAV:  20    -0.608232471429E+03    0.21665E-04   -0.33304E-04 13696   0.996E-02    0.396E-02
DAV:  21    -0.608232470702E+03    0.72735E-06   -0.66243E-05  8184   0.571E-02
   1 F= -.60823247E+03 E0= -.60823247E+03  d E =-.440750E-12  mag=    -3.0000
```

Its density was then held while many empty bands were found on other meshes. ε₂ is the sum of the squared dipoles of all the vertical transitions at each energy, broadened by Gaussians of 0.1 eV, since tetrahedra need too much memory in so large a cell. This treats electrons and holes as independent, so it has no excitons, no local fields and no transitions that need a phonon. These are the optical run's main settings.

```
ENCUT = 600
NBANDS = 407
ISMEAR = 0
SIGMA = 0.1
ISPIN = 2
LDAU = True
LDAUL = -1 -1 -1 -1 2 -1 -1 -1
LDAUU = 0.0 0.0 0.0 0.0 2.5 0.0 0.0 0.0
METAGGA = R2SCAN
LUSE_VDW = True
BPARAM = 11.95
CPARAM = 0.0093
ICHARG = 11
LOPTICS = True
OMEGAMAX = 120
NEDOS = 12001
CSHIFT = 1e-06
```

#### Convergence

On the 2×1×1 mesh VASP's real part begins with the static tensor:

```
  frequency dependent      REAL DIELECTRIC FUNCTION (independent particle, no local field effects) density-density
     E(ev)        X           Y           Z
    0.000000    2.639147    2.639631    2.686386
```

On the 3×2×2 mesh VASP's real part begins with the static tensor:

```
  frequency dependent      REAL DIELECTRIC FUNCTION (independent particle, no local field effects) density-density
     E(ev)        X           Y           Z
    0.000000    2.648723    2.650469    2.702383
```

| Mesh | Distinct points | Bands | Complete to (eV) | Least direct gap (eV) | ε₁(0) along x | Along y | Along z | Mean |
| --- | --- | --- | --- | --- | --- | --- | --- | --- |
| 2×1×1 | 2 | 408 | 27.52 | 2.526 | 2.639 | 2.640 | 2.686 | 2.655 |
| 3×2×2 | 8 | 416 | 27.97 | 2.507 | 2.649 | 2.650 | 2.702 | 2.667 |

A run is complete up to its top band's lowest level, measured from the valence top. VASP rounds the number of bands up to suit its processors, so two meshes can have unlike numbers. The finer mesh is the one used from here on. As a check, the static limit was also summed directly from the dipoles at the mesh's points, as ε = 1 + (8π e²/V) Σ w r²/ΔE, where r² is the squared dipole as a mean over x, y and z, with e² = 14.400 eV Å, V = 697.35 Å³ and w each point's weight with its spins. That gives 2.667, against 2.667 from VASP. Up to 25 eV, where both runs are complete, this sum is 2.558 on the coarser mesh and 2.562 on the finer. The table shows how this sum and the oscillator strengths build up with the transitions' energy.

| Up to (eV) | ε₁(0) so far | Electrons' worth of strength |
| --- | --- | --- |
| 3 | 1.007 | 0.03 |
| 4 | 1.053 | 0.31 |
| 5 | 1.102 | 0.82 |
| 6 | 1.209 | 2.52 |
| 7 | 1.496 | 8.66 |
| 8 | 1.770 | 16.42 |
| 9 | 1.914 | 21.63 |
| 10 | 2.003 | 25.65 |
| 12 | 2.104 | 31.80 |
| 14 | 2.184 | 38.63 |
| 16 | 2.264 | 47.76 |
| 18 | 2.346 | 59.80 |
| 20 | 2.420 | 73.23 |
| 22 | 2.495 | 89.93 |
| 24 | 2.545 | 103.16 |
| 26 | 2.577 | 113.37 |
| 28 | 2.603 | 122.87 |
| 30 | 2.621 | 130.62 |
| all | 2.667 | 165.80 |

A complete set of bands would give about the cell's 409 electrons, so 243 are missing, all in transitions above 27.97 eV. One electron's strength at the energy ΔE adds (4π e² ħ²/mV)/ΔE² = 1.98 eV²/ΔE² to the static permittivity. So the permittivity here is too low, by at most 243 × 1.98/27.97² = 0.61, and by less as far as those transitions lie higher.

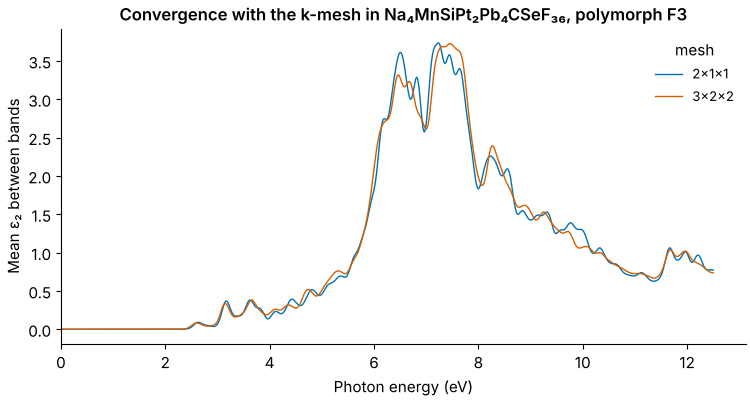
Ordering F3-5 (P1). The mean ε₂ of transitions between bands on each k-mesh, as calculated, with no shift and no further smoothing.

#### The gap

The band edges were sought on the finer mesh and in a further run at the held density, at Γ and at the points where the band edges lay without a U. These are VASP's levels in eV round the gap, where the edges and the least direct gap lie.

```
 spin component 1
 k-point     1 :       0.0000    0.5000    0.5000
  band No.  band energies     occupation
    202      -0.3946      1.00000
    203      -0.3463      1.00000
    204       2.7025      0.00000
    205       2.8745      0.00000
 spin component 2
 k-point     3 :       0.0000    0.3333    0.0000
  band No.  band energies     occupation
    205      -0.4276      1.00000
    206      -0.3655      1.00000
    207       2.1559      0.00000
    208       2.4008      0.00000
 spin component 2
 k-point     1 :       0.0000    0.5000    0.5000
  band No.  band energies     occupation
    205      -0.3905      1.00000
    206      -0.3468      1.00000
    207       2.1602      0.00000
    208       2.3900      0.00000
```

So r²SCAN+rVV10+U has the valence top at (0, 0.5, 0.5), spin 1 and the conduction bottom at (0, 0.333, 0), spin 2, and its gap is 2.1559 − (-0.3463) = 2.502 eV. The least direct gap is 2.507 eV, at (0, 0.5, 0.5), spin 2.

A semilocal functional tends to make gaps too narrow, so the levels were calculated again in the hybrid HSE06, with no U. A gap needs fewer k-points than a spectrum does. It was run at 500 eV on a 2×2×1 mesh, with the points where the band edges lay without a U added at no weight where the mesh lacks them. r²SCAN+U was run first with the same settings and no rVV10, to give the starting orbitals and a gap to compare with.

```
 spin component 1
 k-point     1 :       0.0000    0.0000    0.0000
  band No.  band energies     occupation
    202      -0.4344      1.00000
    203      -0.3658      1.00000
    204       2.6882      0.00000
    205       2.9055      0.00000
 k-point     2 :       0.5000    0.0000    0.0000
  band No.  band energies     occupation
    202      -0.4387      1.00000
    203      -0.3637      1.00000
    204       2.7293      0.00000
    205       2.8852      0.00000
 k-point     3 :       0.0000    0.5000    0.0000
  band No.  band energies     occupation
    202      -0.4209      1.00000
    203      -0.3606      1.00000
    204       2.6826      0.00000
    205       2.8940      0.00000
 k-point     4 :       0.5000    0.5000    0.0000
  band No.  band energies     occupation
    202      -0.4213      1.00000
    203      -0.3676      1.00000
    204       2.7252      0.00000
    205       2.8821      0.00000
 k-point     5 :       0.0000   -0.3333    0.3333
  band No.  band energies     occupation
    202      -0.3966      1.00000
    203      -0.3474      1.00000
    204       2.7036      0.00000
    205       2.8909      0.00000
 k-point     6 :       0.0000    0.3333    0.0000
  band No.  band energies     occupation
    202      -0.4228      1.00000
    203      -0.3618      1.00000
    204       2.6839      0.00000
    205       2.8969      0.00000
 spin component 2
 k-point     1 :       0.0000    0.0000    0.0000
  band No.  band energies     occupation
    205      -0.4346      1.00000
    206      -0.3647      1.00000
    207       2.1610      0.00000
    208       2.4125      0.00000
 k-point     2 :       0.5000    0.0000    0.0000
  band No.  band energies     occupation
    205      -0.4247      1.00000
    206      -0.3641      1.00000
    207       2.1658      0.00000
    208       2.4078      0.00000
 k-point     3 :       0.0000    0.5000    0.0000
  band No.  band energies     occupation
    205      -0.4202      1.00000
    206      -0.3602      1.00000
    207       2.1601      0.00000
    208       2.4032      0.00000
 k-point     4 :       0.5000    0.5000    0.0000
  band No.  band energies     occupation
    205      -0.4146      1.00000
    206      -0.3668      1.00000
    207       2.1664      0.00000
    208       2.4031      0.00000
 k-point     5 :       0.0000   -0.3333    0.3333
  band No.  band energies     occupation
    205      -0.3938      1.00000
    206      -0.3475      1.00000
    207       2.1613      0.00000
    208       2.4002      0.00000
 k-point     6 :       0.0000    0.3333    0.0000
  band No.  band energies     occupation
    205      -0.4223      1.00000
    206      -0.3613      1.00000
    207       2.1604      0.00000
    208       2.4054      0.00000
```

Its gap is 2.1601 − (-0.3474) = 2.507 eV, and its least direct gap among these few points 2.509 eV. The hybrid then took these settings and cycles.

```
ENCUT = 500
NBANDS = 216
ISPIN = 2
GGA = PE
LHFCALC = True
HFSCREEN = 0.20787
PRECFOCK = Fast
```

```
       N       E                     dE             d eps       ncg     rms          rms(c)
DAV:   1    -0.302840940696E+03   -0.30284E+03   -0.13410E+01  9192   0.278E+01    0.544E+00
DAV:   2    -0.302778082741E+03    0.62858E-01   -0.76199E-01  9832   0.643E+00    0.306E+00
DAV:   3    -0.302685084499E+03    0.92998E-01   -0.17800E-01  8856   0.328E+00    0.215E+00
DAV:   4    -0.302651791975E+03    0.33293E-01   -0.57420E-02  7968   0.162E+00    0.165E+00
DAV:   5    -0.302638967713E+03    0.12824E-01   -0.19388E-02  5280   0.105E+00    0.123E+00
DAV:   6    -0.302634163931E+03    0.48038E-02   -0.10185E-02  5248   0.635E-01    0.939E-01
DAV:   7    -0.302632355088E+03    0.18088E-02   -0.50094E-03  4848   0.453E-01    0.712E-01
DAV:   8    -0.302631530323E+03    0.82476E-03   -0.11966E-03  3384   0.305E-01    0.533E-01
DAV:   9    -0.302631136362E+03    0.39396E-03   -0.64771E-04  2896   0.257E-01
   1 F= -.30263114E+03 E0= -.30263114E+03  d E =-.937693E-99  mag=    -3.0000
```

These are its levels at every point that was run.

```
 spin component 1
 k-point     1 :       0.0000    0.0000    0.0000
  band No.  band energies     occupation
    202      -1.3792      1.00000
    203      -1.2347      1.00000
    204       3.1967      0.00000
    205       3.2800      0.00000
 k-point     2 :       0.5000    0.0000    0.0000
  band No.  band energies     occupation
    202      -1.4880      1.00000
    203      -1.2294      1.00000
    204       3.2341      0.00000
    205       3.2846      0.00000
 k-point     3 :       0.0000    0.5000    0.0000
  band No.  band energies     occupation
    202      -1.3839      1.00000
    203      -1.2505      1.00000
    204       3.1905      0.00000
    205       3.2778      0.00000
 k-point     4 :       0.5000    0.5000    0.0000
  band No.  band energies     occupation
    202      -1.4587      1.00000
    203      -1.2463      1.00000
    204       3.2347      0.00000
    205       3.2801      0.00000
 k-point     5 :       0.0000   -0.3333    0.3333
  band No.  band energies     occupation
    202      -1.3965      1.00000
    203      -1.2087      1.00000
    204       3.1967      0.00000
    205       3.2900      0.00000
 k-point     6 :       0.0000    0.3333    0.0000
  band No.  band energies     occupation
    202      -1.3839      1.00000
    203      -1.2483      1.00000
    204       3.1920      0.00000
    205       3.2783      0.00000
 spin component 2
 k-point     1 :       0.0000    0.0000    0.0000
  band No.  band energies     occupation
    205      -1.3738      1.00000
    206      -1.2287      1.00000
    207       2.5620      0.00000
    208       2.8327      0.00000
 k-point     2 :       0.5000    0.0000    0.0000
  band No.  band energies     occupation
    205      -1.4767      1.00000
    206      -1.2129      1.00000
    207       2.5688      0.00000
    208       2.8290      0.00000
 k-point     3 :       0.0000    0.5000    0.0000
  band No.  band energies     occupation
    205      -1.3833      1.00000
    206      -1.2450      1.00000
    207       2.5610      0.00000
    208       2.8220      0.00000
 k-point     4 :       0.5000    0.5000    0.0000
  band No.  band energies     occupation
    205      -1.4469      1.00000
    206      -1.2307      1.00000
    207       2.5696      0.00000
    208       2.8227      0.00000
 k-point     5 :       0.0000   -0.3333    0.3333
  band No.  band energies     occupation
    205      -1.3904      1.00000
    206      -1.2016      1.00000
    207       2.5600      0.00000
    208       2.8182      0.00000
 k-point     6 :       0.0000    0.3333    0.0000
  band No.  band energies     occupation
    205      -1.3821      1.00000
    206      -1.2427      1.00000
    207       2.5613      0.00000
    208       2.8245      0.00000
```

The valence top lies at (0, -0.333, 0.333) in spin 2 and the conduction bottom at (0, -0.333, 0.333) in spin 2, so the gap is 2.5600 − (-1.2016) = 3.762 eV. Among these points the least direct gap is 3.762 eV, at (0, -0.333, 0.333). At the same settings the hybrid thus changes the gap by +1.254 eV. Those settings, with no rVV10, a lower cutoff and fewer points, take the gap from r²SCAN+rVV10+U's 2.502 to 2.507 eV, which no error bar here covers. Against the gap of the spectrum's own bands, HSE06's lies 3.7616 − 2.5022 = 1.2594 eV higher. Moving all their empty levels up by that puts their least direct gap at 2.507 + 1.259 = 3.77 eV.

These are the gaps within each spin, from the levels of those two runs.

| Spin | r²SCAN+U (eV) | HSE06 (eV) | Change |
| --- | --- | --- | --- |
| 1 | 3.030 | 4.399 | +1.369 |
| 2 | 2.508 | 3.762 | +1.254 |

For an error bar both were run again on a 2×1×1 mesh. First r²SCAN+U, then HSE06:

```
 spin component 1
 k-point     3 :       0.0000   -0.3333    0.3333
  band No.  band energies     occupation
    202      -0.3964      1.00000
    203      -0.3479      1.00000
    204       2.7031      0.00000
    205       2.8921      0.00000
 spin component 2
 k-point     4 :       0.0000    0.3333    0.0000
  band No.  band energies     occupation
    205      -0.4219      1.00000
    206      -0.3620      1.00000
    207       2.1617      0.00000
    208       2.4061      0.00000
```

```
 spin component 2
 k-point     3 :       0.0000   -0.3333    0.3333
  band No.  band energies     occupation
    205      -1.3881      1.00000
    206      -1.2000      1.00000
    207       2.5621      0.00000
    208       2.8172      0.00000
```

Here the gaps are 2.1617 − (-0.3479) = 2.510 eV and 2.5621 − (-1.2000) = 3.762 eV, so the hybrid's change is +1.253 eV. HSE06's gaps on the two meshes differ by |3.7616 − 3.7621| = 0.0005 eV.

Heavy atoms' orbitals make up part of the band edges, so r²SCAN+U was also run with spinors and spin–orbit coupling, self-consistently on a 2×2×2 mesh with the points where the band edges lay without a U added, and with the spins along z. These are the edges without the coupling, and then with it, where each level holds one electron.

```
 spin component 1
 k-point     7 :       0.0000    0.5000    0.5000
  band No.  band energies     occupation
    202      -0.3893      1.00000
    203      -0.3412      1.00000
    204       2.7132      0.00000
    205       2.8846      0.00000
 spin component 2
 k-point     3 :       0.0000    0.5000    0.0000
  band No.  band energies     occupation
    205      -0.4201      1.00000
    206      -0.3594      1.00000
    207       2.1602      0.00000
    208       2.4028      0.00000
```

```
 k-point     5 :       0.0000    0.0000    0.5000
  band No.  band energies     occupation
    406      -0.2083      1.00000
    407      -0.2078      1.00000
    408      -0.1102      1.00000
    409      -0.1092      1.00000
    410       2.1475      0.00000
    411       2.3939      0.00000
    412       2.7248      0.00000
    413       2.7362      0.00000
 k-point     9 :       0.0000   -0.3333    0.3333
  band No.  band energies     occupation
    406      -0.2134      1.00000
    407      -0.1846      1.00000
    408      -0.1252      1.00000
    409      -0.1092      1.00000
    410       2.1417      0.00000
    411       2.3853      0.00000
    412       2.7084      0.00000
    413       2.7279      0.00000
```

The gap goes from 2.1602 − (-0.3412) = 2.501 eV to 2.1417 − (-0.1092) = 2.251 eV, a change of -0.250 eV. Added to HSE06's gap, that gives 3.51 eV. The spectrum below leaves the coupling out.

#### Which transitions are allowed

A transition's oscillator strength along an axis is f = ΔE |r|² / (ħ²/2m), with r the dipole between its two states, read from VASP's file WAVEDER. It is added up over degenerate levels, for one spin. ħ²/2m is 3.810 eV Å². Here and below, physical constants are CODATA's. V1 is the highest filled band and C1 the lowest empty one. Here a transition counts as allowed if f reaches 0.05 along some axis, as forbidden if it stays under 0.001, and as weak in between. These are the lowest at the points of the further run, among those from at most the 11 highest filled bands to at most the 7 lowest empty ones, with r²SCAN+rVV10+U's own energies.

At (0, 0.5, 0.5):

| ΔE (eV) | Spin | From | To | r² along x, y, z (Å²) | f along x | f along y | f along z | Kind |
| --- | --- | --- | --- | --- | --- | --- | --- | --- |
| 2.507 | 2 | V1 (Pt d 48% and F p 45%) | C1 (Mn d 66% and F p 29%) | 0.0051, 0.0064, 0.0262 | 0.0034 | 0.0042 | 0.0172 | weak |
| 2.551 | 2 | V2 (Pt d 47% and F p 44%) | C1 (Mn d 66% and F p 29%) | 0.0018, 0.0096, 0.0295 | 0.0012 | 0.0064 | 0.0197 | weak |
| 2.626 | 2 | V3 (Pt d 54% and F p 41%) | C1 (Mn d 66% and F p 29%) | 0.0007, 0.0020, 0.0004 | 0.0005 | 0.0014 | 0.0003 | weak |
| 2.655 | 2 | V4 (Pt d 50% and F p 42%) | C1 (Mn d 66% and F p 29%) | 0.0018, 0.0000, 0.0064 | 0.0012 | 0.0000 | 0.0045 | weak |
| 2.687 | 2 | V5 (Pt d 55% and F p 41%) | C1 (Mn d 66% and F p 29%) | 0.0004, 0.0003, 0.0035 | 0.0003 | 0.0002 | 0.0025 | weak |
| 2.737 | 2 | V1 (Pt d 48% and F p 45%) | C2 (Mn d 65% and F p 31%) | 0.0000, 0.0015, 0.0005 | 0.0000 | 0.0011 | 0.0004 | weak |
| 2.780 | 2 | V2 (Pt d 47% and F p 44%) | C2 (Mn d 65% and F p 31%) | 0.0016, 0.0002, 0.0053 | 0.0012 | 0.0002 | 0.0038 | weak |
| 2.856 | 2 | V3 (Pt d 54% and F p 41%) | C2 (Mn d 65% and F p 31%) | 0.0009, 0.0000, 0.0001 | 0.0007 | 0.0000 | 0.0001 | forbidden |
| 2.885 | 2 | V4 (Pt d 50% and F p 42%) | C2 (Mn d 65% and F p 31%) | 0.0005, 0.0006, 0.0141 | 0.0004 | 0.0004 | 0.0107 | weak |
| 2.914 | 2 | V6 (Pt d 57% and F p 38%) | C1 (Mn d 66% and F p 29%) | 0.0000, 0.0009, 0.0002 | 0.0000 | 0.0007 | 0.0002 | forbidden |
| 2.916 | 2 | V5 (Pt d 55% and F p 41%) | C2 (Mn d 65% and F p 31%) | 0.0001, 0.0010, 0.0013 | 0.0001 | 0.0008 | 0.0010 | weak |
| 3.049 | 1 | V1 (Pt d 48% and F p 45%) | C1 (Pt d 61% and F p 32%) | 0.0327, 0.0003, 0.0001 | 0.0261 | 0.0002 | 0.0001 | weak |

At (0, -0.333, 0.333):

| ΔE (eV) | Spin | From | To | r² along x, y, z (Å²) | f along x | f along y | f along z | Kind |
| --- | --- | --- | --- | --- | --- | --- | --- | --- |
| 2.509 | 2 | V1 (Pt d 50% and F p 44%) | C1 (Mn d 66% and F p 29%) | 0.0039, 0.0039, 0.0201 | 0.0026 | 0.0026 | 0.0132 | weak |
| 2.556 | 2 | V2 (F p 45% and Pt d 45%) | C1 (Mn d 66% and F p 29%) | 0.0020, 0.0089, 0.0238 | 0.0014 | 0.0060 | 0.0160 | weak |
| 2.621 | 2 | V3 (Pt d 54% and F p 41%) | C1 (Mn d 66% and F p 29%) | 0.0001, 0.0018, 0.0108 | 0.0001 | 0.0012 | 0.0074 | weak |
| 2.660 | 2 | V4 (Pt d 50% and F p 42%) | C1 (Mn d 66% and F p 29%) | 0.0012, 0.0009, 0.0021 | 0.0008 | 0.0006 | 0.0015 | weak |
| 2.685 | 2 | V5 (Pt d 55% and F p 41%) | C1 (Mn d 66% and F p 29%) | 0.0007, 0.0006, 0.0010 | 0.0005 | 0.0005 | 0.0007 | forbidden |
| 2.748 | 2 | V1 (Pt d 50% and F p 44%) | C2 (Mn d 65% and F p 31%) | 0.0006, 0.0009, 0.0018 | 0.0005 | 0.0007 | 0.0013 | weak |
| 2.795 | 2 | V2 (F p 45% and Pt d 45%) | C2 (Mn d 65% and F p 31%) | 0.0010, 0.0009, 0.0063 | 0.0007 | 0.0007 | 0.0046 | weak |
| 2.860 | 2 | V3 (Pt d 54% and F p 41%) | C2 (Mn d 65% and F p 31%) | 0.0003, 0.0001, 0.0006 | 0.0002 | 0.0001 | 0.0004 | forbidden |
| 2.883 | 2 | V6 (Pt d 54% and F p 39%) | C1 (Mn d 66% and F p 29%) | 0.0005, 0.0020, 0.0063 | 0.0004 | 0.0015 | 0.0048 | weak |
| 2.898 | 2 | V4 (Pt d 50% and F p 42%) | C2 (Mn d 65% and F p 31%) | 0.0005, 0.0002, 0.0072 | 0.0004 | 0.0002 | 0.0055 | weak |
| 2.924 | 2 | V5 (Pt d 55% and F p 41%) | C2 (Mn d 65% and F p 31%) | 0.0003, 0.0010, 0.0015 | 0.0003 | 0.0008 | 0.0011 | weak |
| 3.046 | 1 | V1 (Pt d 50% and F p 45%) | C1 (Pt d 61% and F p 31%) | 0.0251, 0.0002, 0.0024 | 0.0200 | 0.0001 | 0.0019 | weak |

At (0, 0.333, 0):

| ΔE (eV) | Spin | From | To | r² along x, y, z (Å²) | f along x | f along y | f along z | Kind |
| --- | --- | --- | --- | --- | --- | --- | --- | --- |
| 2.521 | 2 | V1 (Pt d 55% and F p 43%) | C1 (Mn d 66% and F p 29%) | 0.0014, 0.0004, 0.0026 | 0.0010 | 0.0002 | 0.0017 | weak |
| 2.583 | 2 | V2 (Pt d 47% and F p 44%) | C1 (Mn d 66% and F p 29%) | 0.0023, 0.0006, 0.0023 | 0.0016 | 0.0004 | 0.0015 | weak |
| 2.623 | 2 | V3 (Pt d 54% and F p 42%) | C1 (Mn d 66% and F p 29%) | 0.0005, 0.0005, 0.0210 | 0.0003 | 0.0003 | 0.0144 | weak |
| 2.683 | 2 | V4 (Pt d 54% and F p 40%) | C1 (Mn d 66% and F p 29%) | 0.0002, 0.0002, 0.0043 | 0.0001 | 0.0002 | 0.0030 | weak |
| 2.702 | 2 | V5 (F p 45%, Pt d 39% and Pb s 14%) | C1 (Mn d 66% and F p 29%) | 0.0003, 0.0110, 0.0050 | 0.0002 | 0.0078 | 0.0035 | weak |
| 2.766 | 2 | V1 (Pt d 55% and F p 43%) | C2 (Mn d 66% and F p 31%) | 0.0014, 0.0002, 0.0017 | 0.0010 | 0.0001 | 0.0013 | weak |
| 2.773 | 2 | V6 (Pt d 54% and F p 39%) | C1 (Mn d 66% and F p 29%) | 0.0001, 0.0044, 0.0206 | 0.0000 | 0.0032 | 0.0150 | weak |
| 2.828 | 2 | V2 (Pt d 47% and F p 44%) | C2 (Mn d 66% and F p 31%) | 0.0001, 0.0027, 0.0055 | 0.0001 | 0.0020 | 0.0040 | weak |
| 2.868 | 2 | V3 (Pt d 54% and F p 42%) | C2 (Mn d 66% and F p 31%) | 0.0000, 0.0010, 0.0017 | 0.0000 | 0.0007 | 0.0013 | weak |
| 2.928 | 2 | V4 (Pt d 54% and F p 40%) | C2 (Mn d 66% and F p 31%) | 0.0001, 0.0004, 0.0023 | 0.0000 | 0.0003 | 0.0017 | weak |
| 2.947 | 2 | V5 (F p 45%, Pt d 39% and Pb s 14%) | C2 (Mn d 66% and F p 31%) | 0.0045, 0.0001, 0.0011 | 0.0035 | 0.0000 | 0.0008 | weak |
| 3.018 | 2 | V6 (Pt d 54% and F p 39%) | C2 (Mn d 66% and F p 31%) | 0.0004, 0.0006, 0.0046 | 0.0003 | 0.0005 | 0.0037 | weak |

At Γ:

| ΔE (eV) | Spin | From | To | r² along x, y, z (Å²) | f along x | f along y | f along z | Kind |
| --- | --- | --- | --- | --- | --- | --- | --- | --- |
| 2.526 | 2 | V1 (Pt d 55% and F p 43%) | C1 (Mn d 66% and F p 29%) | 0.0017, 0.0003, 0.0030 | 0.0011 | 0.0002 | 0.0020 | weak |
| 2.597 | 2 | V2 (Pt d 50% and F p 43%) | C1 (Mn d 66% and F p 29%) | 0.0015, 0.0021, 0.0034 | 0.0010 | 0.0014 | 0.0023 | weak |
| 2.628 | 2 | V3 (Pt d 48% and F p 43%) | C1 (Mn d 66% and F p 29%) | 0.0021, 0.0013, 0.0303 | 0.0014 | 0.0009 | 0.0209 | weak |
| 2.656 | 2 | V4 (Pt d 52% and F p 42%) | C1 (Mn d 66% and F p 29%) | 0.0001, 0.0006, 0.0009 | 0.0001 | 0.0004 | 0.0006 | forbidden |
| 2.703 | 2 | V5 (F p 44%, Pt d 42% and Pb s 12%) | C1 (Mn d 66% and F p 29%) | 0.0000, 0.0080, 0.0040 | 0.0000 | 0.0057 | 0.0028 | weak |
| 2.776 | 2 | V6 (Pt d 54% and F p 39%) | C1 (Mn d 66% and F p 29%) | 0.0000, 0.0042, 0.0164 | 0.0000 | 0.0030 | 0.0120 | weak |
| 2.777 | 2 | V1 (Pt d 55% and F p 43%) | C2 (Mn d 66% and F p 31%) | 0.0003, 0.0000, 0.0032 | 0.0002 | 0.0000 | 0.0023 | weak |
| 2.848 | 2 | V2 (Pt d 50% and F p 43%) | C2 (Mn d 66% and F p 31%) | 0.0012, 0.0005, 0.0054 | 0.0009 | 0.0003 | 0.0040 | weak |
| 2.879 | 2 | V3 (Pt d 48% and F p 43%) | C2 (Mn d 66% and F p 31%) | 0.0001, 0.0003, 0.0086 | 0.0001 | 0.0002 | 0.0065 | weak |
| 2.908 | 2 | V4 (Pt d 52% and F p 42%) | C2 (Mn d 66% and F p 31%) | 0.0002, 0.0002, 0.0023 | 0.0002 | 0.0001 | 0.0018 | weak |
| 2.955 | 2 | V5 (F p 44%, Pt d 42% and Pb s 12%) | C2 (Mn d 66% and F p 31%) | 0.0001, 0.0000, 0.0007 | 0.0001 | 0.0000 | 0.0006 | forbidden |
| 3.027 | 2 | V6 (Pt d 54% and F p 39%) | C2 (Mn d 66% and F p 31%) | 0.0002, 0.0011, 0.0069 | 0.0002 | 0.0008 | 0.0055 | weak |

The lowest transition, at (0, 0.5, 0.5), goes from Pt d 48% and F p 45% to Mn d 66% and F p 29%. It is weak, with f = 0.017 along z. None of the transitions listed is allowed.

#### The spectrum

These are rows of VASP's imaginary part, every 0.1 eV and then every 0.5, on the 3×2×2 mesh, from just under the gap, before any shift.

```
  frequency dependent IMAGINARY DIELECTRIC FUNCTION (independent particle, no local field effects) density-density
     E(ev)      X         Y         Z
    2.300000    0.000095    0.000100    0.000502
    2.400000    0.002880    0.003282    0.016526
    2.500000    0.015422    0.020818    0.107181
    2.600000    0.024827    0.035674    0.188450
    2.700000    0.021509    0.030559    0.129394
    2.800000    0.017244    0.019807    0.083178
    2.900000    0.031315    0.022958    0.093335
    3.000000    0.146537    0.029261    0.142483
    3.100000    0.456463    0.062486    0.376312
    3.200000    0.439327    0.073020    0.364896
    3.300000    0.215931    0.069710    0.221188
    3.400000    0.166297    0.074081    0.279413
    3.500000    0.209170    0.086182    0.367927
    3.600000    0.369545    0.128391    0.535573
    3.700000    0.390243    0.131348    0.547547
    3.800000    0.269705    0.100985    0.394989
    3.900000    0.195939    0.083743    0.311678
    4.000000    0.201736    0.127449    0.293461
    4.100000    0.213670    0.198518    0.369324
    4.200000    0.159408    0.263306    0.324583
    4.300000    0.195880    0.351543    0.344262
    4.400000    0.255182    0.342303    0.331695
    4.500000    0.276816    0.261081    0.295607
    4.600000    0.483149    0.234898    0.355576
    4.700000    0.743734    0.275087    0.498207
    4.800000    0.593379    0.346738    0.512986
    4.900000    0.497608    0.380310    0.417201
    5.000000    0.590028    0.482897    0.456680
    5.100000    0.622246    0.681154    0.541883
    5.200000    0.507221    0.969362    0.640626
    5.300000    0.514686    1.120054    0.659793
    5.400000    0.587006    0.926464    0.691370
    5.500000    0.628512    0.763533    0.855058
    5.600000    0.724191    0.918799    1.035481
    5.700000    0.801789    1.214497    1.062439
    5.800000    1.073701    1.492787    1.197225
    5.900000    1.361450    1.822970    1.542285
    6.000000    1.517302    2.523239    2.228353
    6.100000    1.852322    3.034467    2.714173
    6.200000    2.258811    3.093880    2.779218
    6.300000    2.132538    3.139657    3.086293
    6.400000    2.124264    3.358510    4.043037
    6.500000    2.500663    3.332430    3.963412
    6.600000    3.286012    3.259300    2.889056
    6.700000    3.667072    2.970292    3.049618
    6.800000    3.228750    2.430858    3.127381
    6.900000    3.169921    2.328126    2.815060
    7.000000    2.775792    2.427336    2.587664
    7.100000    2.828317    3.365295    2.878725
    7.200000    3.132323    4.168189    3.313591
    7.300000    3.492508    4.227425    3.336289
    7.400000    4.283657    3.941317    2.901884
    7.500000    5.135653    3.420936    2.634084
    7.600000    5.229020    3.003308    2.702479
    7.700000    4.700707    2.826582    2.955906
    7.800000    3.130029    2.797635    2.729034
    7.900000    2.289949    2.410772    2.319261
    8.000000    1.805900    1.941585    2.172006
    8.100000    1.824227    1.870741    1.987059
    8.200000    2.129015    2.239408    2.391961
    8.300000    2.182446    2.398114    2.534491
    8.400000    2.004612    2.197767    2.284541
    8.500000    1.952978    1.940910    2.057437
    8.600000    1.834782    1.853566    1.830343
    8.700000    1.718423    1.618396    1.641349
    8.800000    1.666689    1.472848    1.613578
    8.900000    1.543619    1.475561    1.838002
    9.000000    1.398268    1.361443    1.863588
    9.100000    1.292595    1.261388    1.733760
    9.200000    1.187847    1.339087    1.962345
    9.300000    1.109535    1.403390    1.979633
    9.400000    1.028262    1.370758    1.760597
    9.500000    1.016825    1.356024    1.552033
    9.600000    1.102670    1.327520    1.341017
    9.700000    1.287026    1.312058    1.220022
    9.800000    1.288844    1.202319    1.095916
    9.900000    1.143431    1.109453    0.954870
   10.000000    1.220846    1.083552    0.913072
   10.100000    1.247207    1.103088    0.871188
   10.200000    1.104586    1.062337    0.869692
   10.300000    1.128643    0.972249    0.886475
   10.400000    1.143413    0.909425    0.838366
   10.500000    0.962273    0.881772    0.853457
   10.600000    0.828247    0.895053    0.828296
   10.700000    0.762143    0.882629    0.804062
   10.800000    0.743598    0.816274    0.764015
   10.900000    0.721780    0.739990    0.741931
   11.000000    0.717078    0.707188    0.753973
   11.100000    0.739959    0.690488    0.762533
   11.200000    0.741436    0.661886    0.723797
   11.300000    0.725415    0.655697    0.653392
   11.400000    0.717706    0.657453    0.643611
   11.500000    0.785910    0.714715    0.721096
   11.600000    0.865537    0.863632    1.083301
   11.700000    0.883877    0.956953    1.253625
   11.800000    0.798217    1.061929    0.980151
   11.900000    0.872154    1.218122    0.876686
   12.000000    0.970041    1.224927    0.815894
   12.100000    0.803971    1.094385    0.817787
   12.200000    0.756104    0.993844    0.839403
   12.300000    0.793610    0.852810    0.806872
   12.400000    0.813139    0.752184    0.715653
   12.500000    0.768371    0.715401    0.724941
   13.000000    0.826856    0.866843    0.758383
   13.500000    0.843931    0.724663    0.850980
   14.000000    0.852816    0.812344    0.863437
   14.500000    0.871310    0.989910    0.983810
   15.000000    0.803170    0.885310    0.952692
   15.500000    1.012600    1.009071    1.036300
   16.000000    1.016519    1.085719    1.082905
   16.500000    1.055355    1.116182    1.092444
   17.000000    1.134054    1.087541    1.160386
   17.500000    1.198438    1.120003    1.193060
   18.000000    1.107690    1.110830    1.055179
   18.500000    1.080897    1.090823    1.105197
   19.000000    1.083112    1.084045    1.044948
   19.500000    1.112628    1.077821    1.090942
   20.000000    1.216752    1.161771    1.201573
   20.500000    1.182997    1.121619    1.159655
   21.000000    1.312703    1.313683    1.271351
   21.500000    1.203904    1.267319    1.352579
   22.000000    1.155830    1.242955    1.173348
   22.500000    1.081974    1.105577    1.066115
   23.000000    0.875095    0.853674    0.834228
   23.500000    0.754252    0.738992    0.753348
```

Every transition under 30 eV was moved up by the 1.259 eV that brings the gap to HSE06's, with its dipole kept, and ε₁ was found again. That takes the mean static permittivity from 2.67 to 2.46, with principal values from 2.42 to 2.49.

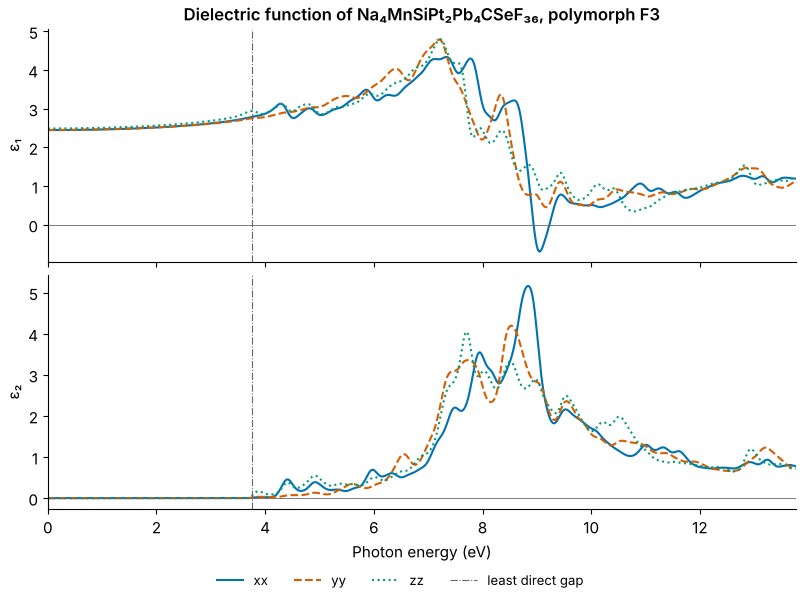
Ordering F3-5 (P1). The real (top) and imaginary (bottom) diagonal parts of the dielectric tensor from independent transitions in r²SCAN+rVV10+U, moved up by 1.26 eV to HSE06's gap, smoothed by 0.05 eV.

The table gives the tensor that results, in the axes above, each value as a mean over 0.02 eV. The complex index is n + ik = √ε, the absorption coefficient is α = 4πk/λ, and the reflectance face on is |(√ε − 1)/(√ε + 1)|². In the table n, k and α are those of the mean of the tensor's diagonal, and R is the mean over its three principal polarisations.

| Energy (eV) | ε₁ xx | ε₁ yy | ε₁ zz | ε₁ xy | ε₁ xz | ε₁ yz | ε₂ xx | ε₂ yy | ε₂ zz | ε₂ xy | ε₂ xz | ε₂ yz | n | k | α (1/µm) | R (%) |
| --- | --- | --- | --- | --- | --- | --- | --- | --- | --- | --- | --- | --- | --- | --- | --- | --- |
| 0.0 | 2.45 | 2.45 | 2.49 | 0.03 | 0.00 | -0.01 | 0.00 | 0.00 | 0.00 | 0.00 | 0.00 | 0.00 | 1.569 | 0.000 | 0.00 | 4.9 |
| 0.5 | 2.45 | 2.46 | 2.49 | 0.03 | 0.00 | -0.01 | 0.00 | 0.00 | 0.00 | 0.00 | 0.00 | 0.00 | 1.571 | 0.000 | 0.00 | 4.9 |
| 1.0 | 2.46 | 2.47 | 2.51 | 0.03 | 0.00 | -0.01 | 0.00 | 0.00 | 0.00 | 0.00 | 0.00 | 0.00 | 1.574 | 0.000 | 0.00 | 5.0 |
| 1.5 | 2.48 | 2.49 | 2.53 | 0.03 | 0.00 | -0.01 | 0.00 | 0.00 | 0.00 | 0.00 | 0.00 | 0.00 | 1.581 | 0.000 | 0.00 | 5.1 |
| 2.0 | 2.51 | 2.52 | 2.56 | 0.03 | 0.00 | -0.01 | 0.00 | 0.00 | 0.00 | 0.00 | 0.00 | 0.00 | 1.591 | 0.000 | 0.00 | 5.2 |
| 2.5 | 2.56 | 2.56 | 2.61 | 0.03 | 0.00 | -0.01 | 0.00 | 0.00 | 0.00 | 0.00 | 0.00 | 0.00 | 1.605 | 0.000 | 0.00 | 5.4 |
| 2.8 | 2.59 | 2.59 | 2.65 | 0.03 | 0.00 | -0.01 | 0.00 | 0.00 | 0.00 | 0.00 | 0.00 | 0.00 | 1.616 | 0.000 | 0.00 | 5.5 |
| 2.9 | 2.61 | 2.60 | 2.67 | 0.03 | 0.00 | -0.01 | 0.00 | 0.00 | 0.00 | 0.00 | 0.00 | 0.00 | 1.620 | 0.000 | 0.00 | 5.6 |
| 3.0 | 2.62 | 2.61 | 2.69 | 0.03 | -0.01 | -0.01 | 0.00 | 0.00 | 0.00 | 0.00 | 0.00 | 0.00 | 1.625 | 0.000 | 0.00 | 5.7 |
| 3.1 | 2.64 | 2.63 | 2.70 | 0.03 | -0.01 | -0.02 | 0.00 | 0.00 | 0.00 | 0.00 | 0.00 | 0.00 | 1.630 | 0.000 | 0.00 | 5.7 |
| 3.2 | 2.65 | 2.64 | 2.73 | 0.03 | -0.01 | -0.02 | 0.00 | 0.00 | 0.00 | 0.00 | 0.00 | 0.00 | 1.635 | 0.000 | 0.00 | 5.8 |
| 3.3 | 2.67 | 2.66 | 2.75 | 0.03 | -0.01 | -0.02 | 0.00 | 0.00 | 0.00 | 0.00 | 0.00 | 0.00 | 1.641 | 0.000 | 0.00 | 5.9 |
| 3.4 | 2.69 | 2.67 | 2.78 | 0.04 | -0.01 | -0.02 | 0.00 | 0.00 | 0.00 | 0.00 | 0.00 | 0.00 | 1.648 | 0.000 | 0.00 | 6.0 |
| 3.5 | 2.71 | 2.69 | 2.81 | 0.04 | -0.02 | -0.03 | 0.00 | 0.00 | 0.00 | 0.00 | 0.00 | 0.00 | 1.655 | 0.000 | 0.00 | 6.1 |
| 3.6 | 2.74 | 2.72 | 2.86 | 0.04 | -0.03 | -0.04 | 0.00 | 0.00 | 0.00 | 0.00 | 0.00 | 0.00 | 1.666 | 0.000 | 0.00 | 6.2 |
| 3.7 | 2.78 | 2.75 | 2.94 | 0.04 | -0.04 | -0.05 | 0.00 | 0.00 | 0.00 | 0.00 | 0.00 | 0.00 | 1.679 | 0.000 | 0.00 | 6.4 |
| 3.8 | 2.80 | 2.76 | 2.95 | 0.03 | -0.03 | -0.04 | 0.02 | 0.03 | 0.15 | 0.02 | -0.04 | -0.05 | 1.685 | 0.020 | 0.77 | 6.5 |
| 3.9 | 2.83 | 2.77 | 2.86 | 0.02 | -0.01 | 0.00 | 0.02 | 0.04 | 0.17 | 0.01 | -0.02 | -0.06 | 1.679 | 0.023 | 0.92 | 6.4 |
| 4.0 | 2.87 | 2.78 | 2.87 | 0.02 | -0.02 | 0.01 | 0.02 | 0.03 | 0.10 | 0.00 | 0.00 | -0.04 | 1.685 | 0.014 | 0.58 | 6.5 |
| 4.1 | 2.94 | 2.81 | 2.95 | 0.02 | -0.05 | 0.01 | 0.02 | 0.02 | 0.09 | 0.00 | 0.01 | -0.03 | 1.703 | 0.012 | 0.51 | 6.8 |
| 4.2 | 3.05 | 2.85 | 3.03 | 0.02 | -0.11 | 0.01 | 0.05 | 0.02 | 0.10 | 0.00 | 0.00 | -0.03 | 1.725 | 0.017 | 0.73 | 7.1 |
| 4.3 | 3.17 | 2.89 | 3.16 | 0.01 | -0.19 | 0.03 | 0.27 | 0.04 | 0.22 | -0.01 | -0.12 | -0.02 | 1.754 | 0.050 | 2.18 | 7.5 |
| 4.4 | 2.95 | 2.91 | 3.03 | 0.03 | -0.04 | 0.03 | 0.51 | 0.07 | 0.42 | -0.03 | -0.30 | 0.02 | 1.724 | 0.097 | 4.34 | 7.3 |
| 4.5 | 2.72 | 2.92 | 2.89 | 0.05 | 0.16 | -0.03 | 0.34 | 0.07 | 0.29 | -0.01 | -0.19 | 0.02 | 1.688 | 0.069 | 3.16 | 6.7 |
| 4.6 | 2.81 | 2.95 | 3.02 | 0.03 | 0.13 | -0.02 | 0.18 | 0.07 | 0.23 | 0.01 | -0.05 | -0.02 | 1.711 | 0.047 | 2.17 | 6.9 |
| 4.7 | 2.93 | 2.98 | 3.10 | 0.00 | 0.07 | 0.01 | 0.17 | 0.07 | 0.31 | 0.00 | -0.01 | -0.02 | 1.734 | 0.054 | 2.57 | 7.3 |
| 4.8 | 3.03 | 3.03 | 3.14 | -0.03 | -0.04 | 0.02 | 0.26 | 0.10 | 0.42 | -0.05 | -0.04 | 0.01 | 1.753 | 0.074 | 3.62 | 7.6 |
| 4.9 | 2.95 | 3.04 | 3.02 | 0.04 | 0.01 | -0.04 | 0.42 | 0.14 | 0.58 | -0.12 | -0.21 | 0.05 | 1.736 | 0.110 | 5.44 | 7.5 |
| 5.0 | 2.82 | 3.04 | 2.84 | 0.12 | 0.18 | -0.09 | 0.34 | 0.12 | 0.48 | -0.07 | -0.16 | -0.03 | 1.706 | 0.092 | 4.64 | 7.0 |
| 5.1 | 2.85 | 3.09 | 2.87 | 0.11 | 0.17 | -0.03 | 0.23 | 0.09 | 0.36 | -0.02 | -0.07 | -0.09 | 1.715 | 0.066 | 3.42 | 7.0 |
| 5.2 | 2.94 | 3.19 | 2.95 | 0.10 | 0.16 | 0.02 | 0.19 | 0.09 | 0.29 | -0.01 | -0.05 | -0.06 | 1.741 | 0.054 | 2.86 | 7.3 |
| 5.3 | 3.00 | 3.27 | 3.05 | 0.09 | 0.18 | 0.03 | 0.22 | 0.16 | 0.33 | -0.01 | -0.02 | -0.06 | 1.764 | 0.067 | 3.58 | 7.7 |
| 5.4 | 3.02 | 3.31 | 3.03 | 0.11 | 0.17 | 0.06 | 0.19 | 0.23 | 0.36 | -0.02 | 0.02 | -0.04 | 1.768 | 0.073 | 4.01 | 7.8 |
| 5.5 | 3.14 | 3.34 | 3.08 | 0.11 | 0.16 | 0.07 | 0.16 | 0.30 | 0.32 | 0.04 | 0.06 | 0.01 | 1.787 | 0.073 | 4.06 | 8.0 |
| 5.6 | 3.24 | 3.30 | 3.12 | 0.04 | 0.10 | 0.03 | 0.23 | 0.37 | 0.35 | 0.03 | 0.06 | 0.03 | 1.796 | 0.087 | 4.97 | 8.2 |
| 5.7 | 3.30 | 3.26 | 3.16 | 0.08 | 0.12 | 0.02 | 0.26 | 0.31 | 0.31 | -0.04 | 0.01 | 0.01 | 1.802 | 0.082 | 4.72 | 8.3 |
| 5.8 | 3.46 | 3.35 | 3.28 | 0.15 | 0.17 | 0.02 | 0.32 | 0.24 | 0.30 | 0.03 | 0.08 | 0.02 | 1.836 | 0.079 | 4.62 | 8.7 |
| 5.9 | 3.51 | 3.48 | 3.40 | 0.08 | 0.09 | 0.01 | 0.62 | 0.24 | 0.42 | 0.10 | 0.17 | 0.04 | 1.864 | 0.114 | 6.83 | 9.3 |
| 6.0 | 3.24 | 3.60 | 3.36 | 0.01 | -0.02 | -0.03 | 0.72 | 0.31 | 0.53 | 0.05 | 0.12 | 0.03 | 1.849 | 0.140 | 8.54 | 9.2 |
| 6.1 | 3.21 | 3.67 | 3.32 | 0.04 | -0.03 | -0.02 | 0.53 | 0.37 | 0.47 | 0.00 | 0.02 | -0.02 | 1.848 | 0.123 | 7.62 | 9.0 |
| 6.2 | 3.35 | 3.81 | 3.46 | 0.07 | 0.04 | 0.02 | 0.53 | 0.41 | 0.41 | 0.01 | -0.04 | 0.01 | 1.885 | 0.119 | 7.49 | 9.6 |
| 6.3 | 3.36 | 3.97 | 3.59 | 0.05 | 0.12 | -0.01 | 0.62 | 0.56 | 0.49 | 0.03 | 0.02 | 0.01 | 1.913 | 0.145 | 9.26 | 10.0 |
| 6.4 | 3.32 | 4.06 | 3.68 | 0.03 | 0.05 | 0.04 | 0.58 | 0.79 | 0.58 | -0.01 | 0.08 | -0.02 | 1.927 | 0.169 | 10.96 | 10.3 |
| 6.5 | 3.44 | 3.96 | 3.70 | 0.09 | 0.00 | 0.08 | 0.49 | 1.06 | 0.66 | -0.04 | 0.00 | 0.07 | 1.934 | 0.190 | 12.53 | 10.5 |
| 6.6 | 3.60 | 3.72 | 3.80 | 0.16 | 0.08 | -0.01 | 0.55 | 1.07 | 0.65 | 0.01 | -0.05 | 0.12 | 1.935 | 0.196 | 13.10 | 10.6 |
| 6.7 | 3.69 | 3.76 | 3.98 | 0.13 | 0.14 | -0.04 | 0.60 | 0.83 | 0.75 | 0.10 | -0.02 | 0.07 | 1.960 | 0.185 | 12.55 | 10.9 |
| 6.8 | 3.83 | 4.10 | 4.09 | 0.07 | 0.18 | -0.02 | 0.67 | 0.80 | 0.94 | 0.11 | 0.07 | 0.08 | 2.011 | 0.201 | 13.83 | 11.7 |
| 6.9 | 3.95 | 4.37 | 4.10 | 0.04 | 0.08 | -0.04 | 0.74 | 1.02 | 1.05 | 0.13 | 0.12 | 0.09 | 2.047 | 0.229 | 16.01 | 12.3 |
| 7.0 | 4.18 | 4.53 | 4.27 | -0.05 | 0.04 | -0.01 | 0.88 | 1.33 | 1.09 | 0.15 | 0.02 | 0.13 | 2.097 | 0.262 | 18.62 | 13.2 |
| 7.1 | 4.30 | 4.65 | 4.56 | -0.12 | 0.12 | -0.09 | 1.21 | 1.60 | 1.29 | 0.09 | -0.03 | 0.27 | 2.146 | 0.318 | 22.91 | 14.2 |
| 7.2 | 4.26 | 4.84 | 4.84 | -0.22 | 0.20 | -0.27 | 1.45 | 2.08 | 1.79 | 0.09 | -0.02 | 0.34 | 2.194 | 0.404 | 29.48 | 15.4 |
| 7.3 | 4.33 | 4.62 | 4.69 | -0.44 | 0.33 | -0.63 | 1.62 | 2.80 | 2.50 | -0.14 | 0.03 | 0.31 | 2.196 | 0.525 | 38.84 | 16.4 |
| 7.4 | 4.33 | 4.04 | 4.24 | -0.29 | 0.41 | -0.90 | 2.05 | 3.09 | 2.76 | -0.64 | 0.25 | -0.19 | 2.140 | 0.615 | 46.11 | 16.4 |
| 7.5 | 3.95 | 3.70 | 4.16 | 0.32 | 0.21 | -0.65 | 2.26 | 3.08 | 2.84 | -0.72 | 0.45 | -0.61 | 2.089 | 0.652 | 49.60 | 16.2 |
| 7.6 | 3.91 | 3.54 | 4.23 | 0.51 | 0.12 | -0.46 | 2.08 | 3.23 | 3.40 | -0.33 | 0.35 | -0.89 | 2.092 | 0.694 | 53.43 | 16.7 |
| 7.7 | 4.19 | 3.13 | 3.27 | 0.52 | 0.12 | 0.17 | 2.23 | 3.38 | 4.28 | -0.25 | 0.51 | -1.11 | 2.045 | 0.806 | 62.92 | 18.0 |
| 7.8 | 4.38 | 2.77 | 2.08 | 0.62 | -0.12 | 0.65 | 2.80 | 3.33 | 3.47 | -0.03 | 0.49 | -0.59 | 1.939 | 0.826 | 65.29 | 18.0 |
| 7.9 | 3.87 | 2.38 | 2.49 | 0.43 | -0.13 | 0.42 | 3.57 | 3.20 | 2.85 | 0.16 | 0.43 | -0.17 | 1.903 | 0.843 | 67.48 | 17.0 |
| 8.0 | 3.00 | 2.12 | 2.48 | 0.26 | -0.24 | 0.27 | 3.49 | 2.72 | 3.13 | 0.03 | 0.48 | -0.25 | 1.809 | 0.861 | 69.79 | 16.2 |
| 8.1 | 2.87 | 2.45 | 2.12 | 0.38 | -0.45 | 0.28 | 3.14 | 2.33 | 3.02 | -0.23 | 0.43 | -0.25 | 1.767 | 0.801 | 65.74 | 15.3 |
| 8.2 | 2.65 | 2.84 | 2.11 | 0.85 | -0.59 | 0.38 | 3.06 | 2.33 | 2.68 | -0.15 | 0.18 | -0.34 | 1.764 | 0.762 | 63.36 | 15.2 |
| 8.3 | 2.83 | 3.40 | 2.40 | 1.06 | -0.49 | 0.57 | 2.70 | 2.71 | 2.65 | 0.37 | -0.08 | -0.20 | 1.846 | 0.727 | 61.13 | 15.1 |
| 8.4 | 3.12 | 3.26 | 2.46 | 0.71 | -0.31 | 0.56 | 2.98 | 3.82 | 3.09 | 0.86 | -0.17 | -0.03 | 1.920 | 0.859 | 73.11 | 17.0 |
| 8.5 | 3.18 | 2.33 | 1.99 | 0.38 | -0.14 | 0.66 | 3.28 | 4.24 | 3.39 | 0.77 | -0.15 | 0.10 | 1.859 | 0.978 | 84.26 | 18.7 |
| 8.6 | 3.25 | 1.55 | 1.44 | 0.40 | -0.05 | 0.52 | 3.74 | 4.14 | 3.18 | 0.94 | 0.04 | 0.45 | 1.777 | 1.037 | 90.38 | 19.4 |
| 8.7 | 2.92 | 0.96 | 1.37 | -0.15 | -0.36 | 0.14 | 4.70 | 3.73 | 2.73 | 1.13 | 0.20 | 0.45 | 1.713 | 1.087 | 95.81 | 19.5 |
| 8.8 | 1.80 | 0.77 | 1.53 | -0.40 | -0.59 | 0.06 | 5.17 | 3.23 | 2.64 | 0.62 | -0.24 | 0.19 | 1.627 | 1.131 | 100.86 | 20.0 |
| 8.9 | 0.55 | 0.78 | 1.57 | -0.22 | -0.15 | 0.23 | 5.18 | 2.88 | 2.81 | 0.57 | -0.67 | 0.09 | 1.535 | 1.180 | 106.40 | 20.8 |
| 9.0 | -0.75 | 0.81 | 1.16 | -0.41 | 0.40 | 0.37 | 4.08 | 2.84 | 2.95 | 0.59 | -0.30 | 0.30 | 1.364 | 1.206 | 110.00 | 22.6 |
| 9.1 | -0.63 | 0.52 | 0.85 | -0.49 | 0.25 | 0.17 | 2.70 | 2.70 | 2.54 | 0.39 | 0.20 | 0.52 | 1.206 | 1.099 | 101.32 | 21.3 |
| 9.2 | -0.18 | 0.42 | 0.96 | -0.52 | -0.18 | -0.06 | 2.07 | 2.19 | 2.25 | 0.26 | 0.24 | 0.43 | 1.142 | 0.951 | 88.68 | 17.4 |
| 9.3 | 0.39 | 0.76 | 1.03 | -0.46 | -0.28 | -0.07 | 1.76 | 1.86 | 2.09 | 0.05 | -0.09 | 0.32 | 1.175 | 0.809 | 76.29 | 13.7 |
| 9.4 | 0.80 | 1.15 | 1.38 | -0.31 | -0.10 | -0.04 | 1.93 | 1.98 | 2.07 | -0.01 | -0.19 | 0.31 | 1.303 | 0.766 | 72.97 | 11.9 |
| 9.5 | 0.75 | 1.04 | 1.26 | -0.24 | -0.02 | -0.11 | 2.19 | 2.38 | 2.54 | 0.00 | -0.14 | 0.42 | 1.341 | 0.883 | 85.05 | 14.5 |
| 9.6 | 0.56 | 0.67 | 0.83 | -0.17 | -0.02 | -0.32 | 2.11 | 2.34 | 2.42 | 0.01 | -0.13 | 0.34 | 1.241 | 0.922 | 89.74 | 15.6 |
| 9.7 | 0.55 | 0.50 | 0.68 | -0.18 | 0.01 | -0.32 | 1.98 | 2.08 | 2.22 | 0.06 | -0.15 | 0.17 | 1.173 | 0.893 | 87.78 | 15.2 |
| 9.8 | 0.52 | 0.54 | 0.63 | -0.19 | 0.05 | -0.29 | 1.90 | 1.89 | 1.94 | 0.00 | -0.18 | 0.15 | 1.130 | 0.846 | 84.05 | 14.2 |
| 9.9 | 0.49 | 0.47 | 0.70 | -0.13 | 0.21 | -0.33 | 1.79 | 1.77 | 1.76 | 0.01 | -0.17 | 0.12 | 1.098 | 0.808 | 81.03 | 13.6 |
| 10.0 | 0.52 | 0.52 | 0.87 | -0.16 | 0.27 | -0.41 | 1.69 | 1.54 | 1.60 | 0.02 | 0.02 | 0.04 | 1.088 | 0.739 | 74.87 | 12.3 |
| 10.1 | 0.48 | 0.65 | 1.08 | -0.16 | 0.21 | -0.41 | 1.65 | 1.48 | 1.70 | -0.07 | 0.15 | -0.13 | 1.119 | 0.718 | 73.53 | 11.6 |
| 10.2 | 0.45 | 0.66 | 0.99 | -0.03 | 0.09 | -0.29 | 1.47 | 1.44 | 1.89 | -0.10 | 0.24 | -0.25 | 1.105 | 0.723 | 74.72 | 11.3 |
| 10.3 | 0.51 | 0.72 | 0.85 | 0.03 | -0.03 | -0.17 | 1.36 | 1.30 | 1.78 | -0.02 | 0.20 | -0.21 | 1.078 | 0.686 | 71.63 | 10.1 |
| 10.4 | 0.56 | 0.88 | 0.99 | 0.03 | -0.06 | -0.22 | 1.24 | 1.27 | 1.80 | 0.05 | 0.18 | -0.24 | 1.109 | 0.648 | 68.26 | 9.0 |
| 10.5 | 0.63 | 0.93 | 0.80 | 0.02 | -0.14 | -0.12 | 1.16 | 1.39 | 2.03 | 0.09 | 0.16 | -0.41 | 1.119 | 0.682 | 72.59 | 9.6 |
| 10.6 | 0.71 | 0.86 | 0.49 | -0.03 | -0.18 | 0.17 | 1.07 | 1.40 | 1.90 | 0.11 | 0.08 | -0.38 | 1.071 | 0.679 | 72.93 | 9.8 |
| 10.7 | 0.85 | 0.84 | 0.37 | -0.03 | -0.15 | 0.27 | 1.02 | 1.36 | 1.68 | 0.07 | -0.01 | -0.09 | 1.050 | 0.644 | 69.82 | 9.5 |
| 10.8 | 0.99 | 0.83 | 0.33 | 0.00 | -0.08 | 0.06 | 1.04 | 1.35 | 1.46 | 0.08 | -0.02 | 0.05 | 1.046 | 0.614 | 67.21 | 8.8 |
| 10.9 | 1.09 | 0.80 | 0.39 | 0.02 | -0.05 | -0.04 | 1.17 | 1.32 | 1.28 | 0.14 | 0.02 | -0.06 | 1.057 | 0.594 | 65.65 | 8.3 |
| 11.0 | 0.98 | 0.74 | 0.43 | -0.04 | -0.08 | 0.00 | 1.33 | 1.29 | 1.18 | 0.20 | 0.08 | -0.13 | 1.042 | 0.608 | 67.75 | 8.4 |
| 11.1 | 0.84 | 0.73 | 0.47 | -0.07 | -0.18 | 0.08 | 1.21 | 1.15 | 1.03 | 0.16 | 0.03 | -0.13 | 1.000 | 0.565 | 63.54 | 7.8 |
| 11.2 | 0.95 | 0.80 | 0.60 | -0.06 | -0.14 | 0.09 | 1.15 | 1.10 | 0.93 | 0.20 | -0.07 | -0.07 | 1.025 | 0.517 | 58.66 | 6.4 |
| 11.3 | 0.92 | 0.85 | 0.69 | -0.14 | -0.08 | 0.10 | 1.25 | 1.09 | 0.90 | 0.25 | -0.06 | -0.07 | 1.043 | 0.517 | 59.25 | 6.3 |
| 11.4 | 0.79 | 0.82 | 0.77 | -0.24 | -0.06 | 0.11 | 1.20 | 1.11 | 0.86 | 0.20 | -0.05 | -0.03 | 1.028 | 0.513 | 59.25 | 6.4 |
| 11.5 | 0.85 | 0.78 | 0.84 | -0.26 | -0.04 | 0.08 | 1.08 | 1.01 | 0.88 | 0.11 | -0.01 | 0.00 | 1.029 | 0.483 | 56.28 | 5.8 |
| 11.6 | 0.84 | 0.82 | 0.84 | -0.27 | -0.09 | 0.05 | 1.17 | 0.95 | 0.87 | 0.07 | 0.00 | 0.00 | 1.033 | 0.483 | 56.78 | 5.7 |
| 11.7 | 0.69 | 0.87 | 0.90 | -0.26 | -0.09 | 0.04 | 1.07 | 0.88 | 0.84 | -0.02 | -0.03 | 0.00 | 1.014 | 0.460 | 54.59 | 5.4 |
| 11.8 | 0.70 | 0.93 | 0.91 | -0.17 | -0.10 | 0.03 | 0.90 | 0.89 | 0.84 | -0.05 | -0.04 | -0.03 | 1.017 | 0.432 | 51.64 | 4.7 |
| 11.9 | 0.79 | 0.93 | 0.94 | -0.13 | -0.09 | 0.05 | 0.79 | 0.89 | 0.81 | -0.01 | -0.09 | -0.03 | 1.025 | 0.407 | 49.10 | 4.0 |
| 12.0 | 0.88 | 0.91 | 0.96 | -0.15 | -0.04 | 0.06 | 0.75 | 0.86 | 0.79 | 0.02 | -0.08 | -0.02 | 1.032 | 0.387 | 47.10 | 3.6 |
| 12.1 | 0.94 | 0.93 | 1.00 | -0.15 | -0.05 | 0.03 | 0.74 | 0.78 | 0.75 | 0.01 | -0.05 | -0.02 | 1.043 | 0.363 | 44.53 | 3.2 |
| 12.2 | 1.00 | 0.98 | 1.06 | -0.17 | -0.06 | 0.06 | 0.72 | 0.72 | 0.75 | 0.00 | -0.07 | -0.05 | 1.064 | 0.343 | 42.36 | 2.9 |
| 12.3 | 1.07 | 1.05 | 1.09 | -0.14 | -0.03 | 0.07 | 0.73 | 0.70 | 0.76 | -0.03 | -0.07 | -0.03 | 1.086 | 0.335 | 41.74 | 2.7 |
| 12.4 | 1.09 | 1.10 | 1.10 | -0.12 | -0.01 | 0.07 | 0.74 | 0.67 | 0.75 | 0.00 | -0.05 | -0.05 | 1.098 | 0.329 | 41.37 | 2.7 |
| 12.5 | 1.12 | 1.18 | 1.11 | -0.16 | -0.03 | 0.10 | 0.74 | 0.66 | 0.70 | 0.03 | -0.01 | -0.06 | 1.111 | 0.314 | 39.84 | 2.6 |
| 12.6 | 1.16 | 1.25 | 1.22 | -0.21 | -0.09 | 0.13 | 0.71 | 0.65 | 0.64 | 0.01 | 0.02 | -0.07 | 1.138 | 0.294 | 37.61 | 2.5 |
| 12.7 | 1.24 | 1.36 | 1.37 | -0.24 | -0.17 | 0.21 | 0.74 | 0.67 | 0.65 | -0.05 | -0.01 | -0.06 | 1.186 | 0.290 | 37.30 | 2.7 |
| 12.8 | 1.28 | 1.47 | 1.57 | -0.25 | -0.26 | 0.31 | 0.82 | 0.76 | 0.83 | -0.13 | -0.13 | 0.02 | 1.241 | 0.324 | 41.98 | 3.4 |
| 12.9 | 1.24 | 1.48 | 1.43 | -0.17 | -0.16 | 0.31 | 0.88 | 0.92 | 1.23 | -0.24 | -0.36 | 0.22 | 1.243 | 0.406 | 53.05 | 4.4 |
| 13.0 | 1.17 | 1.45 | 1.04 | -0.02 | 0.13 | 0.19 | 0.85 | 0.97 | 1.14 | -0.17 | -0.32 | 0.31 | 1.181 | 0.419 | 55.20 | 4.3 |
| 13.1 | 1.24 | 1.44 | 1.03 | -0.13 | 0.10 | 0.07 | 0.80 | 1.14 | 0.93 | -0.09 | -0.10 | 0.40 | 1.184 | 0.404 | 53.67 | 4.1 |
| 13.2 | 1.26 | 1.26 | 1.06 | -0.11 | 0.04 | -0.14 | 0.94 | 1.25 | 0.85 | -0.30 | -0.19 | 0.36 | 1.175 | 0.433 | 57.87 | 4.6 |
| 13.3 | 1.08 | 1.05 | 1.13 | 0.17 | 0.18 | -0.21 | 0.91 | 1.17 | 0.80 | -0.24 | -0.18 | 0.23 | 1.126 | 0.427 | 57.56 | 4.9 |
| 13.4 | 1.12 | 0.99 | 1.17 | 0.15 | 0.19 | -0.26 | 0.76 | 1.06 | 0.83 | -0.02 | -0.06 | 0.14 | 1.118 | 0.394 | 53.53 | 4.3 |
| 13.5 | 1.21 | 0.95 | 1.14 | 0.05 | 0.16 | -0.26 | 0.77 | 0.94 | 0.84 | 0.04 | 0.00 | -0.03 | 1.116 | 0.380 | 51.95 | 3.8 |
| 13.6 | 1.22 | 0.98 | 1.12 | -0.02 | 0.11 | -0.12 | 0.81 | 0.81 | 0.77 | 0.04 | 0.05 | -0.08 | 1.112 | 0.358 | 49.37 | 3.2 |
| 13.7 | 1.19 | 1.08 | 1.20 | -0.05 | 0.06 | -0.09 | 0.80 | 0.73 | 0.71 | 0.00 | 0.05 | -0.05 | 1.126 | 0.331 | 45.99 | 2.7 |
| 14.0 | 1.27 | 1.23 | 1.22 | -0.04 | -0.02 | 0.00 | 0.77 | 0.81 | 0.81 | -0.02 | -0.02 | -0.01 | 1.165 | 0.343 | 48.65 | 3.0 |
| 14.5 | 1.29 | 1.22 | 1.31 | 0.04 | 0.08 | 0.03 | 0.83 | 0.75 | 0.82 | -0.10 | -0.01 | 0.02 | 1.178 | 0.339 | 49.75 | 3.0 |
| 15.0 | 1.37 | 1.38 | 1.37 | 0.02 | 0.02 | -0.02 | 0.95 | 0.77 | 0.83 | 0.07 | 0.02 | 0.05 | 1.222 | 0.348 | 52.93 | 3.4 |
| 15.5 | 1.26 | 1.41 | 1.39 | -0.02 | -0.01 | -0.06 | 0.77 | 0.85 | 0.93 | -0.04 | -0.03 | 0.06 | 1.215 | 0.349 | 54.86 | 3.4 |
| 16.0 | 1.30 | 1.31 | 1.36 | 0.01 | 0.00 | -0.05 | 0.77 | 0.88 | 0.99 | -0.01 | -0.03 | -0.03 | 1.207 | 0.366 | 59.31 | 3.5 |
| 16.5 | 1.42 | 1.42 | 1.36 | -0.05 | 0.02 | -0.04 | 0.82 | 0.91 | 0.94 | -0.01 | -0.01 | 0.01 | 1.237 | 0.360 | 60.28 | 3.6 |
| 17.0 | 1.39 | 1.41 | 1.33 | 0.02 | 0.07 | -0.01 | 1.07 | 1.14 | 1.10 | 0.00 | 0.07 | 0.02 | 1.253 | 0.441 | 75.92 | 4.9 |
| 17.5 | 1.31 | 1.26 | 1.25 | -0.04 | -0.04 | 0.00 | 1.03 | 1.06 | 1.00 | 0.02 | -0.02 | -0.04 | 1.206 | 0.428 | 75.89 | 4.5 |
| 18.0 | 1.34 | 1.19 | 1.25 | -0.07 | 0.01 | 0.02 | 1.06 | 1.12 | 1.11 | 0.00 | -0.05 | -0.03 | 1.210 | 0.452 | 82.47 | 4.9 |
| 18.5 | 1.22 | 1.14 | 1.18 | 0.02 | 0.01 | 0.05 | 1.17 | 1.13 | 1.14 | 0.00 | 0.01 | -0.02 | 1.189 | 0.483 | 90.50 | 5.4 |
| 19.0 | 1.07 | 1.10 | 1.00 | -0.02 | 0.03 | 0.00 | 1.16 | 1.05 | 1.06 | -0.01 | 0.00 | 0.03 | 1.134 | 0.482 | 92.81 | 5.2 |
| 19.5 | 1.06 | 1.08 | 1.09 | -0.01 | 0.02 | -0.04 | 1.10 | 1.08 | 1.13 | 0.01 | 0.00 | 0.00 | 1.144 | 0.482 | 95.18 | 5.2 |
| 20.0 | 1.08 | 1.05 | 1.01 | 0.01 | -0.01 | -0.02 | 1.04 | 1.05 | 1.07 | 0.00 | 0.01 | -0.02 | 1.126 | 0.467 | 94.76 | 5.0 |
| 20.5 | 1.04 | 1.07 | 0.99 | -0.02 | 0.03 | 0.01 | 1.11 | 1.15 | 1.13 | 0.02 | 0.01 | -0.02 | 1.133 | 0.498 | 103.51 | 5.5 |
| 21.0 | 0.99 | 1.06 | 0.96 | 0.01 | 0.02 | 0.04 | 1.14 | 1.13 | 1.10 | -0.03 | 0.00 | -0.03 | 1.119 | 0.502 | 106.81 | 5.6 |
| 21.5 | 0.84 | 0.82 | 0.87 | -0.02 | -0.03 | -0.04 | 1.40 | 1.34 | 1.23 | 0.08 | 0.14 | -0.02 | 1.099 | 0.603 | 131.37 | 7.8 |
| 22.0 | 0.86 | 0.90 | 0.92 | -0.01 | -0.05 | 0.00 | 1.17 | 1.22 | 1.15 | -0.03 | 0.00 | 0.00 | 1.090 | 0.541 | 120.68 | 6.5 |
| 22.5 | 0.62 | 0.63 | 0.71 | 0.05 | -0.02 | 0.02 | 1.44 | 1.33 | 1.41 | -0.04 | -0.06 | -0.05 | 1.047 | 0.665 | 151.59 | 9.6 |
| 23.0 | 0.55 | 0.52 | 0.48 | 0.02 | 0.03 | 0.06 | 1.13 | 1.12 | 1.06 | 0.00 | 0.03 | -0.02 | 0.933 | 0.594 | 138.44 | 8.8 |
| 23.5 | 0.48 | 0.39 | 0.39 | -0.01 | -0.01 | 0.04 | 1.08 | 1.12 | 1.05 | 0.04 | 0.00 | 0.00 | 0.888 | 0.609 | 144.99 | 9.7 |
| 24.0 | 0.30 | 0.29 | 0.30 | 0.00 | 0.00 | 0.05 | 0.93 | 0.91 | 0.92 | -0.01 | 0.02 | 0.00 | 0.794 | 0.577 | 140.47 | 10.6 |
| 24.5 | 0.33 | 0.33 | 0.35 | -0.01 | 0.03 | 0.03 | 0.83 | 0.81 | 0.78 | -0.02 | 0.00 | -0.02 | 0.780 | 0.518 | 128.71 | 9.2 |
| 25.0 | 0.39 | 0.39 | 0.40 | 0.02 | -0.01 | 0.03 | 0.75 | 0.69 | 0.72 | 0.00 | 0.00 | -0.01 | 0.779 | 0.463 | 117.24 | 7.8 |

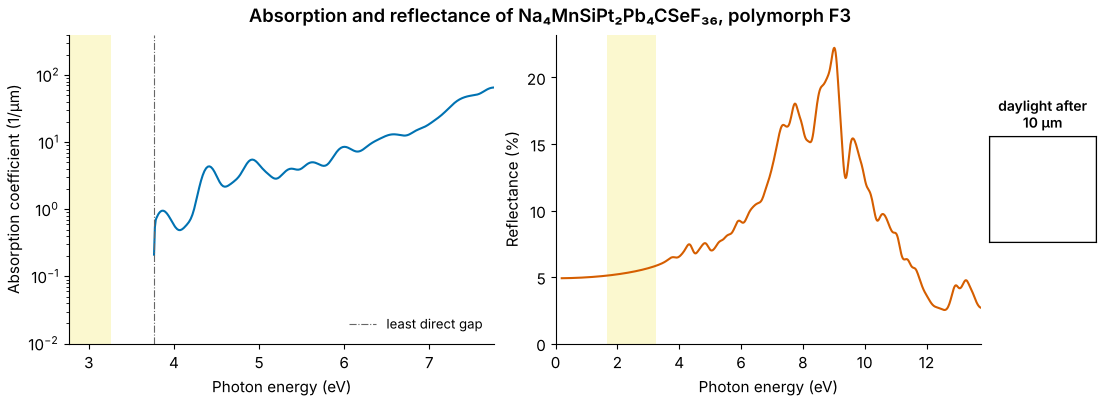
Ordering F3-5 (P1). The absorption coefficient of the mean permittivity (left), and the reflectance face on as a mean over polarisations, smoothed by 0.05 eV (middle), moved up by 1.26 eV to HSE06's gap. Yellow marks the visible range. The square is the colour of daylight after 10 µm of the crystal, with no loss to reflection.

Daylight that has passed 10 µm of the crystal has the CIELAB coordinates L* 100, a* 0, b* 0, which is colourless. With no shift it has L* 98, a* -24, b* 110, which is yellow. Daylight and the eye are the CIE's standards, D65 and the observer of 1931. Excitons, which are left out, absorb below the gap, and so could colour it.

These are the most prominent peaks of the mean ε₂ between bands below 14 eV, after smoothing by 0.1 eV. The shares are those of the transitions within 0.25 eV of each, by the shells on which they start and end.

| Energy (eV) | ε₂ | Largest shares |
| --- | --- | --- |
| 7.80 | 3.20 | F p → F p 22%, F p → Pt d 19% and F p → Mn d 15% |
| 8.70 | 3.69 | F p → Pt d 25%, F p → F p 23% and F p → Pb p 15% |
| 13.14 | 0.98 | F p → F p 19%, F p → Pb p 18% and F p → Pt s 14% |


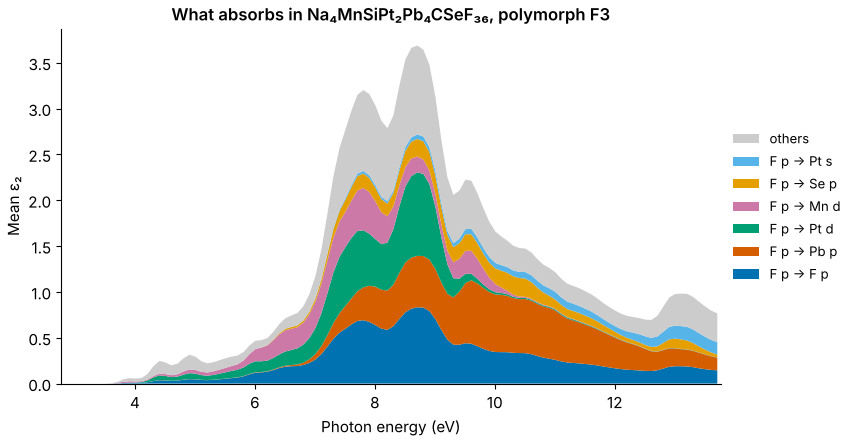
Ordering F3-5 (P1). The mean ε₂, moved up by 1.26 eV to HSE06's gap, smoothed by 0.1 eV and split by the shells on which its transitions start and end. The shares are those at the coarser mesh's points, by the states' weights in the atoms' spheres.

#### Energy loss and films

A fast electron loses energy in proportion to −Im(1/ε), which peaks at a plasmon, where ε₁ passes through zero. A peak at which ε₁ stays far from zero comes from transitions between bands, and the main plasmon can lie above the range shown. Local fields, which are left out, move such peaks, and transitions above 30 eV count here only by their static part. The curve is highest near the end of its range, and isn't reliable there, since local fields can damp such a rise strongly and the calculated bands are running out.

A free-standing film of thickness d passes the share |(1 − r²) e^(iδ) / (1 − r² e^(2iδ))|² of the light, with r = (√ε − 1)/(√ε + 1) and δ = 2π √ε d/λ. The table gives it in %, for the mean permittivity.

| Wavelength (nm) | 50 nm | 200 nm | 1000 nm |
| --- | --- | --- | --- |
| 193 | 51.6 | 8.5 | 0.0 |
| 248 | 67.2 | 34.6 | 0.8 |
| 355 | 78.6 | 95.5 | 83.4 |
| 405 | 81.1 | 81.4 | 99.6 |
| 486 | 84.7 | 85.1 | 82.4 |
| 589 | 88.4 | 98.5 | 82.3 |
| 656 | 90.1 | 99.8 | 95.1 |
| 1064 | 95.7 | 83.1 | 99.7 |
| 1550 | 97.9 | 83.3 | 99.8 |
| 2500 | 99.2 | 90.1 | 89.8 |

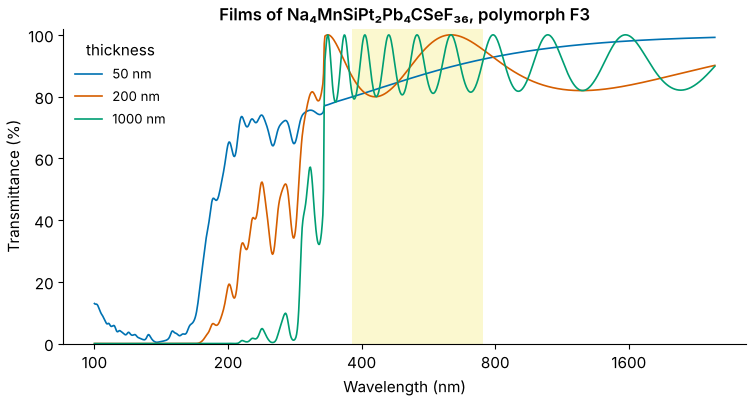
Ordering F3-5 (P1). The transmittance of free-standing films of fine grains, with their interference fringes, moved up by 1.26 eV to HSE06's gap. Yellow marks the visible range.

#### Refractive index

Under the gap the principal indices are the roots of the tensor's eigenvalues, and the birefringence is the greatest less the least. The lattice's part, which lowers the index in the infrared, is left out.

| Wavelength (nm) | Least | Middle | Greatest | Mean | Birefringence |
| --- | --- | --- | --- | --- | --- |
| 355 | 1.632 | 1.652 | 1.680 | 1.655 | 0.047 |
| 405 | 1.610 | 1.629 | 1.644 | 1.628 | 0.034 |
| 486 | 1.591 | 1.610 | 1.620 | 1.607 | 0.029 |
| 589 | 1.578 | 1.598 | 1.605 | 1.594 | 0.027 |
| 656 | 1.573 | 1.593 | 1.599 | 1.589 | 0.026 |
| 1064 | 1.562 | 1.581 | 1.586 | 1.576 | 0.024 |
| 1550 | 1.558 | 1.578 | 1.582 | 1.572 | 0.024 |
| 2500 | 1.556 | 1.576 | 1.580 | 1.570 | 0.023 |
| 5000 | 1.555 | 1.575 | 1.579 | 1.570 | 0.023 |

The Abbe number is (n₅₈₉ − 1)/(n₄₈₆ − n₆₅₆) = 0.5936/0.01825 = 33. Infrared phonons and excitons, which are missing, would both lower it.

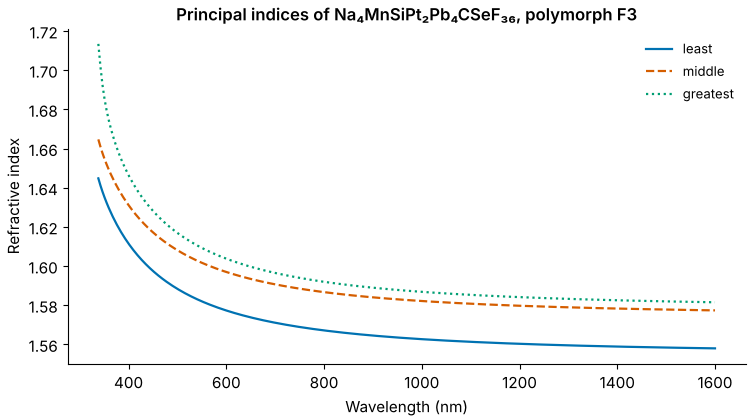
Ordering F3-5 (P1). The three principal refractive indices where the crystal doesn't absorb by direct transitions, moved up by 1.26 eV to HSE06's gap. The lattice's part is left out.

Up to 2.82 eV the mean permittivity fits Sellmeier's form n² = 1.7404 + 0.7221 λ²/(λ² − 0.03354), with λ in µm, and misses by 7.6e-05 as a root mean square. From it come the group index, n − λ dn/dλ, and the dispersion of the group velocity, λ³/(2πc²) d²n/dλ². The lattice's part, which turns the dispersion negative in the infrared, is left out.

| Wavelength (nm) | Index | Group index | Dispersion (fs²/mm) |
| --- | --- | --- | --- |
| 486 | 1.607 | 1.694 | 269 |
| 589 | 1.594 | 1.647 | 190 |
| 656 | 1.589 | 1.630 | 160 |
| 1064 | 1.576 | 1.591 | 85 |
| 1550 | 1.573 | 1.579 | 55 |
| 2500 | 1.570 | 1.573 | 33 |

#### As a solar absorber

A film of thickness d with a mirror behind it absorbs the share 1 − exp(−2αd) of each energy in the standard spectrum AM1.5G (ASTM G173, 1000 W/m²), which gives its short-circuit current J. Its dark current is taken as the emission of a perfect absorber with its gap of 3.7616 eV, without spin–orbit coupling, at 300 K: J₀ = 2πq (kT)³ (x² + 2x + 2) exp(−x)/(h³c²) = 3.77e-57 mA/cm², with q the electron's charge and x the gap over kT. So a weak edge lowers the current, and isn't allowed to raise the open-circuit voltage, V = kT ln(J/J₀ + 1)/q. The efficiency is the greatest power on the diode's curve, J × V × the fill factor, over the sunlight's. All the sunlight above the gap would give 0.1 mA/cm² and 0.4%, which is Shockley and Queisser's limit. Defects, reflection and transport are left out.

| Thickness (nm) | J (mA/cm²) | Share of the light above the gap (%) | V (V) | Fill factor | Efficiency (%) |
| --- | --- | --- | --- | --- | --- |
| 50 | 0.01 | 7 | 3.235 | 0.954 | 0.0 |
| 100 | 0.02 | 14 | 3.252 | 0.954 | 0.0 |
| 200 | 0.03 | 26 | 3.268 | 0.954 | 0.1 |
| 500 | 0.06 | 51 | 3.286 | 0.954 | 0.2 |
| 1000 | 0.09 | 74 | 3.296 | 0.954 | 0.3 |
| 2000 | 0.11 | 90 | 3.301 | 0.954 | 0.3 |
| 5000 | 0.11 | 96 | 3.302 | 0.954 | 0.4 |

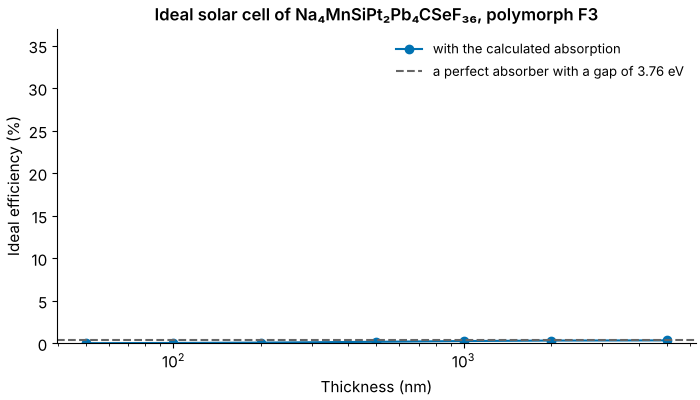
Ordering F3-5 (P1). An ideal solar cell's efficiency against the film's thickness, with two passes of the light and a perfect absorber's dark current.

#### Error bars

Each value was found again from the coarser mesh's spectrum, and with the gap raised by its own error bar. Its error bar is the root of the sum of the two changes' squares. That covers the sampling of the Brillouin zone alone. The last column has each value with r²SCAN+rVV10+U's own gap, and so shows how much it hangs on the functional. Neither covers excitons, local fields or the lattice's motion.

|  | Finer mesh | Coarser mesh | Gap raised by its error bar | ± | With no shift |
| --- | --- | --- | --- | --- | --- |
| Mean electronic permittivity after the shift | 2.462 | 2.459 | 2.462 | 0.004 | 2.667 |
| Least principal permittivity | 2.418 | 2.418 | 2.418 | 0.000 | 2.613 |
| Greatest principal permittivity | 2.491 | 2.486 | 2.491 | 0.005 | 2.706 |
| Mean index at 589 nm | 1.5936 | 1.5923 | 1.5936 | 0.0013 | 1.6800 |
| Birefringence at 589 nm without local fields | 0.0266 | 0.0247 | 0.0266 | 0.0019 | 0.0429 |
| Abbe number | 32.5 | 32.7 | 32.5 | 0.2 | – |
| Energy at which absorption first reaches 1 per µm (eV) | 4.236 | 3.866 | 4.237 | 0.370 | 3.007 |
| Absorption 0.5 eV above the least direct gap (1/µm) | 1.44 | 0.94 | 1.44 | 0.50 | 1.00 |
| Absorption 1 eV above the least direct gap (1/µm) | 3.12 | 3.21 | 3.12 | 0.09 | 2.26 |
| Ideal solar efficiency of a 500 nm film (%) | 0.19 | 0.18 | 0.19 | 0.01 | 6.52 |
| Ideal solar efficiency of a 2 µm film (%) | 0.33 | 0.32 | 0.33 | 0.01 | 10.99 |
| Solar limit of a perfect absorber with the same gap (%) | 0.37 | 0.37 | 0.37 | 0.00 | 12.52 |
| Reflectance at 589 nm (%) | 5.24 | 5.22 | 5.24 | 0.02 | 6.44 |

The error bar of HSE06's gaps is the 0.0005 eV between its two meshes, and covers the mesh alone.

### Means over the orderings

The weights are scaled to add to one: 0.844 and 0.156. The spread is the weighted standard deviation, and the error bar is the weighted mean of the orderings' own.

|  | F3-1 (P1) | F3-5 (P1) | Weighted mean | Spread |
| --- | --- | --- | --- | --- |
| Gap in r²SCAN+rVV10+U (eV) | 2.50 | 2.50 | 2.50 | 0.00 |
| Least direct gap in r²SCAN+rVV10+U (eV) | 2.51 | 2.51 | 2.51 | 0.00 |
| Gap in HSE06 (eV) | 3.80 | 3.76 | 3.80 ± 0.01 | 0.01 |
| Least direct gap after the shift (eV) | 3.81 | 3.77 | 3.80 ± 0.01 | 0.02 |
| Change of the gap by spin–orbit coupling (eV) | -0.26 | -0.25 | -0.26 | 0.00 |
| Gap in HSE06 with r²SCAN+U's spin–orbit change (eV) | 3.55 | 3.51 | 3.54 ± 0.01 | 0.01 |
| Mean electronic permittivity after the shift | 2.46 | 2.46 | 2.46 ± 0.01 | 0.00 |
| Most that the missing bands could add to it, by the sum rule | 0.62 | 0.61 | 0.62 | 0.00 |
| Least principal permittivity | 2.42 | 2.42 | 2.42 ± 0.01 | 0.00 |
| Greatest principal permittivity | 2.48 | 2.49 | 2.48 ± 0.01 | 0.00 |
| Mean permittivity with no shift | 2.67 | 2.67 | 2.67 | 0.00 |
| Mean index at 589 nm | 1.592 | 1.594 | 1.592 ± 0.001 | 0.001 |
| Birefringence at 589 nm without local fields | 0.021 | 0.027 | 0.022 ± 0.002 | 0.002 |
| Abbe number | 33 | 33 | 33 ± 1 | 0 |
| Energy at which absorption first reaches 1 per µm (eV) | 3.96 | 4.24 | 4.00 ± 0.33 | 0.10 |
| Absorption 0.5 eV above the least direct gap (1/µm) | 1.4 | 1.4 | 1.4 ± 0.1 | 0.0 |
| Absorption 1 eV above the least direct gap (1/µm) | 2.7 | 3.1 | 2.7 ± 0.6 | 0.2 |
| Ideal solar efficiency of a 500 nm film (%) | 0.1 | 0.2 | 0.1 ± 0.1 | 0.0 |
| Ideal solar efficiency of a 2 µm film (%) | 0.2 | 0.3 | 0.2 ± 0.1 | 0.0 |
| Solar limit of a perfect absorber with the same gap (%) | 0.3 | 0.4 | 0.3 ± 0.1 | 0.0 |
| Reflectance at 589 nm (%) | 5.2 | 5.2 | 5.2 ± 0.1 | 0.0 |

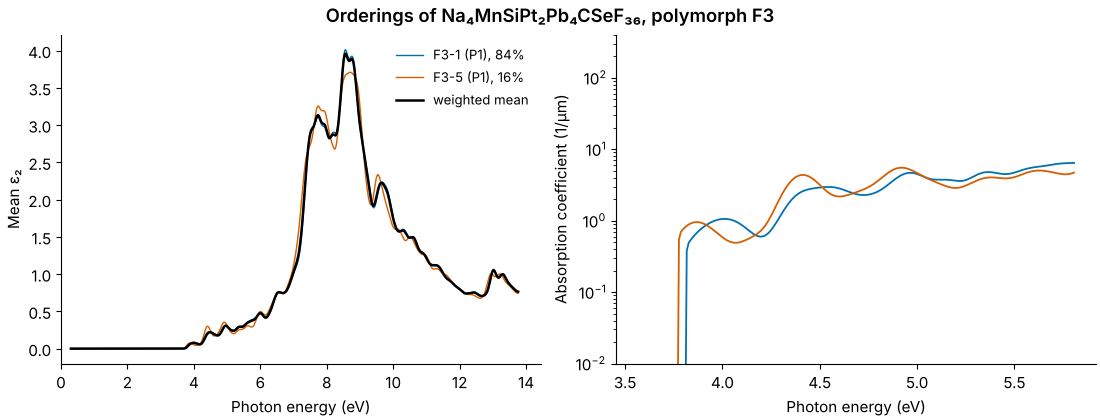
The mean ε₂ of each ordering, with the weight that it stands for at 300 K, and their weighted mean, smoothed by 0.05 eV (left), and each one's absorption near its edge (right). Any shift is each ordering's own.

### Limits

The shift rests on HSE06. Another hybrid can give another gap, which the error bars don't cover.

Local fields differ between the axes, so they can change the birefringence by far more than its error bar here. A self-consistent response to a field includes them, and this spectrum doesn't.

Gaussians at a few k-points give the absorption just above the edge as separate bumps, and what they spill under the least direct gap is cut from ε₂ but kept in ε₁. So the onset and any thin film's efficiency are rough.

Transitions within an open shell (d–d or f–f), which are weak but can set a crystal's colour, aren't described by independent electrons. Nor are the multiplets and the pull of a hole left in such a shell, so an edge that starts on one is rough.

```

mean index at 589 nm: 1.639, not 1.592 (3% more)
local fields are still left out, and the other values, tables and pictures keep the first bands
```

Further known sources of error: the limited number of empty bands.

## Carrier masses of Na4MnSiPt2Pb4CSeF36 (F3)

The bands are VASP's, in r²SCAN, with a Hubbard U where the polymorph has one.

The values are those of one ordering, F3-1, which stands for 84% of the polymorph at 300 K. The other orderings are left out, and so is the scattering by disorder.

### The bands

The cell, in Å, is the one relaxed in r²SCAN+rVV10, with 50 atoms. Tensors below are in its Cartesian frame, directions in square brackets are the nearest short multiples of its vectors, within 8°, and k-points are fractions of its reciprocal vectors.

```
    7.5885     0.0354    -0.0064
    3.4363     9.2968     0.0204
    2.9084     0.1230     9.8735
```

The density was found in r²SCAN+U without spin–orbit coupling, in VASP, with plane waves to 500 eV on a 4×3×3 mesh. rVV10, which serves the forces, is left out. U − J is 2.5 eV on Mn d, as fixed by matching HSE06's moment in this compound. The moments were started parallel, which needn't be the lowest order, and the cell ended with 3.0 μB. That state is kept at every temperature. That parts the two spins' edges by 5 meV for holes and 525 meV for electrons. Once heat disorders the moments both spins would count alike, which can double a band's effective density of states and add up to (k/e) ln 2 to the size of its Seebeck coefficient.

VASP printed these iterations, with the energy, its change and the residuals:

```
       N       E                     dE             d eps       ncg     rms          rms(c)
DAV:   1     0.915053078976E+04    0.91505E+04   -0.18488E+05 24345   0.216E+03
DAV:   2     0.163244933947E+04   -0.75181E+04   -0.69824E+04 24615   0.103E+03
DAV:   3    -0.461069593541E+03   -0.20935E+04   -0.19803E+04 29805   0.521E+02
DAV:   4    -0.800365527366E+03   -0.33930E+03   -0.33194E+03 36165   0.254E+02
DAV:   5    -0.815223493129E+03   -0.14858E+02   -0.14552E+02 35010   0.554E+01
DAV:   6    -0.816234705056E+03   -0.10112E+01   -0.10032E+01 34470   0.135E+01    0.869E+01
DAV:   7    -0.632187691823E+03    0.18405E+03   -0.71971E+01 31140   0.505E+01    0.615E+01
DAV:   8    -0.622117052894E+03    0.10071E+02   -0.70484E+01 35910   0.511E+01    0.461E+01
DAV:   9    -0.622610067756E+03   -0.49301E+00   -0.68156E+00 31965   0.177E+01    0.451E+01
DAV:  10    -0.626747445947E+03   -0.41374E+01   -0.83183E+00 36675   0.270E+01    0.196E+01
DAV:  11    -0.622427473568E+03    0.43200E+01   -0.10159E+01 34455   0.357E+01    0.815E+00
DAV:  12    -0.622514292412E+03   -0.86819E-01   -0.18863E+00 31935   0.490E+00    0.261E+00
DAV:  13    -0.622498898962E+03    0.15393E-01   -0.13389E-01 36585   0.260E+00    0.158E+00
DAV:  14    -0.622496646870E+03    0.22521E-02   -0.28077E-02 36015   0.117E+00    0.123E+00
DAV:  15    -0.622496449617E+03    0.19725E-03   -0.55662E-03 32475   0.445E-01    0.889E-01
DAV:  16    -0.622494756896E+03    0.16927E-02   -0.27551E-03 35760   0.535E-01    0.353E-01
DAV:  17    -0.622494616769E+03    0.14013E-03   -0.21812E-03 33630   0.231E-01    0.219E-01
DAV:  18    -0.622494165521E+03    0.45125E-03   -0.50402E-04 23355   0.212E-01    0.135E-01
DAV:  19    -0.622493593580E+03    0.57194E-03   -0.57155E-04 24255   0.311E-01    0.420E-02
DAV:  20    -0.622493461323E+03    0.13226E-03   -0.45345E-04 19725   0.118E-01    0.565E-02
DAV:  21    -0.622493454709E+03    0.66135E-05   -0.11061E-04 13140   0.753E-02    0.410E-02
DAV:  22    -0.622493481521E+03   -0.26812E-04   -0.48188E-05 13110   0.667E-02    0.316E-02
DAV:  23    -0.622493503351E+03   -0.21830E-04   -0.39992E-05 12795   0.451E-02    0.174E-02
DAV:  24    -0.622493519878E+03   -0.16527E-04   -0.25288E-05 11790   0.420E-02    0.112E-02
DAV:  25    -0.622493527126E+03   -0.72478E-05   -0.16650E-05 11430   0.344E-02
   1 F= -.62249353E+03 E0= -.62249353E+03  d E =-.216519E-27  mag=     3.0000
```

Transport needs the bands' slopes within a few kT of each edge, which a uniform mesh smooths over where a valley is narrow. So the levels were found on a 6×6×4 mesh. No band bends sharply enough near an edge to need a finer spacing there. The mesh has 76 distinct k-points. 19 valence and 13 conduction levels come within 1.2 eV of the edges, and BoltzTraP2 fitted each by a Fourier series that reaches 103 Å in real space.

These are the levels in eV that VASP returned at those k-points, beginning with the nearest to either edge. V1 is the highest valence level and C1 the lowest conduction level.

| k | V3 | V2 | V1 | C1 | C2 | C3 |
| --- | --- | --- | --- | --- | --- | --- |
| (0.5, 0, 0.5) | −0.3905 | −0.3045 | −0.2973 | 2.2139 | 2.3492 | 2.7290 |
| (0, 0.5, 0.5) | −0.3571 | −0.3197 | −0.3175 | 2.2020 | 2.3861 | 2.7344 |
| (0, 0.5, 0.25) | −0.3549 | −0.3237 | −0.3226 | 2.2031 | 2.3693 | 2.7328 |
| (0.167, 0.5, −0.25) | −0.3643 | −0.3163 | −0.3158 | 2.2033 | 2.3860 | 2.7314 |
| (0, 0.333, 0.5) | −0.3566 | −0.3168 | −0.3144 | 2.2035 | 2.3863 | 2.7351 |
| (0, 0.333, −0.25) | −0.3523 | −0.3199 | −0.3185 | 2.2041 | 2.3713 | 2.7344 |
| (0.167, 0.5, 0.5) | −0.3696 | −0.3129 | −0.3123 | 2.2041 | 2.3737 | 2.7321 |
| (0.5, 0.167, 0.5) | −0.3891 | −0.3054 | −0.2995 | 2.2130 | 2.3463 | 2.7284 |
| (0.333, 0, 0.5) | −0.3867 | −0.3040 | −0.2998 | 2.2126 | 2.3575 | 2.7303 |
| (0.333, 0.167, 0.5) | −0.3766 | −0.3024 | −0.2998 | 2.2121 | 2.3530 | 2.7298 |
| (0, 0.333, 0.25) | −0.3543 | −0.3218 | −0.3207 | 2.2047 | 2.3685 | 2.7334 |
| (0.167, 0.333, −0.25) | −0.3573 | −0.3101 | −0.3098 | 2.2047 | 2.3864 | 2.7336 |
| (0.167, −0.333, −0.25) | −0.3689 | −0.3182 | −0.3174 | 2.2047 | 2.3865 | 2.7314 |
| (0.167, −0.333, 0.5) | −0.3706 | −0.3124 | −0.3123 | 2.2051 | 2.3765 | 2.7324 |
| (0.5, 0.5, 0.5) | −0.3830 | −0.3035 | −0.3010 | 2.2105 | 2.3378 | 2.7267 |
| (0.333, 0.333, 0.5) | −0.3761 | −0.3025 | −0.3011 | 2.2100 | 2.3491 | 2.7288 |
| (0.167, 0.333, 0.5) | −0.3666 | −0.3082 | −0.3071 | 2.2059 | 2.3720 | 2.7330 |
| (0.5, 0.333, 0.5) | −0.3847 | −0.3049 | −0.3014 | 2.2113 | 2.3406 | 2.7272 |
| (0, 0.5, 0) | −0.3539 | −0.3268 | −0.3263 | 2.2061 | 2.3592 | 2.7420 |
| (0.167, 0.5, 0.25) | −0.3625 | −0.3219 | −0.3209 | 2.2062 | 2.3526 | 2.7321 |
| (0, 0.167, 0.5) | −0.3560 | −0.3100 | −0.3074 | 2.2064 | 2.3866 | 2.7366 |
| (0.167, 0.5, 0) | −0.3583 | −0.3244 | −0.3233 | 2.2065 | 2.3662 | 2.7363 |
| (0, 0.167, −0.25) | −0.3494 | −0.3126 | −0.3111 | 2.2066 | 2.3725 | 2.7366 |
| (0.167, −0.333, 0.25) | −0.3623 | −0.3226 | −0.3214 | 2.2068 | 2.3560 | 2.7333 |
| (0.333, 0.5, −0.25) | −0.3686 | −0.3134 | −0.3109 | 2.2068 | 2.3847 | 2.7315 |
| (0.167, 0.167, 0.5) | −0.3644 | −0.3033 | −0.3022 | 2.2086 | 2.3734 | 2.7341 |
| (0, 0.333, 0) | −0.3508 | −0.3240 | −0.3236 | 2.2071 | 2.3602 | 2.7432 |
| (0.333, −0.167, 0.5) | −0.3903 | −0.3067 | −0.3025 | 2.2111 | 2.3579 | 2.7296 |
| (0, 0.167, 0.25) | −0.3504 | −0.3146 | −0.3133 | 2.2072 | 2.3697 | 2.7354 |
| (0.333, 0.5, 0) | −0.3600 | −0.3234 | −0.3193 | 2.2073 | 2.3819 | 2.7290 |
| (0.167, 0.167, −0.25) | −0.3533 | −0.3057 | −0.3054 | 2.2074 | 2.3874 | 2.7358 |
| (0.167, −0.167, −0.25) | −0.3658 | −0.3149 | −0.3142 | 2.2074 | 2.3875 | 2.7336 |
| (0.167, 0.333, 0) | −0.3518 | −0.3181 | −0.3164 | 2.2076 | 2.3671 | 2.7382 |
| (0.167, −0.333, 0) | −0.3628 | −0.3263 | −0.3255 | 2.2076 | 2.3676 | 2.7373 |
| (0, 0, 0.5) | −0.3560 | −0.3062 | −0.3035 | 2.2077 | 2.3867 | 2.7372 |
| (0.167, 0.333, 0.25) | −0.3599 | −0.3160 | −0.3153 | 2.2077 | 2.3516 | 2.7327 |
| (0.5, 0.5, 0) | −0.3629 | −0.3223 | −0.3169 | 2.2077 | 2.3907 | 2.7273 |
| (0.167, −0.167, 0.5) | −0.3691 | −0.3082 | −0.3081 | 2.2078 | 2.3778 | 2.7336 |
| (0.333, −0.333, −0.25) | −0.3753 | −0.3184 | −0.3156 | 2.2078 | 2.3873 | 2.7314 |
| (0.167, 0, 0.5) | −0.3663 | −0.3039 | −0.3033 | 2.2096 | 2.3763 | 2.7345 |
| (0, 0, 0.25) | −0.3481 | −0.3093 | −0.3079 | 2.2082 | 2.3716 | 2.7370 |
| (0.333, 0.333, −0.25) | −0.3652 | −0.3082 | −0.3055 | 2.2084 | 2.3843 | 2.7331 |
| (0.333, 0.5, 0.5) | −0.3823 | −0.3063 | −0.3048 | 2.2084 | 2.3495 | 2.7282 |
| (0.333, 0.333, 0) | −0.3596 | −0.3186 | −0.3142 | 2.2085 | 2.3831 | 2.7313 |
| (0.333, −0.333, 0) | −0.3630 | −0.3301 | −0.3267 | 2.2085 | 2.3832 | 2.7288 |
| (0.167, 0, −0.25) | −0.3569 | −0.3087 | −0.3084 | 2.2087 | 2.3879 | 2.7358 |
| (0.167, −0.167, 0.25) | −0.3596 | −0.3189 | −0.3180 | 2.2089 | 2.3584 | 2.7353 |
| (0.333, −0.333, 0.5) | −0.3892 | −0.3088 | −0.3060 | 2.2089 | 2.3539 | 2.7285 |
| (0.5, 0.333, 0) | −0.3625 | −0.3264 | −0.3211 | 2.2090 | 2.3919 | 2.7279 |
| (0, 0.167, 0) | −0.3457 | −0.3159 | −0.3156 | 2.2092 | 2.3621 | 2.7460 |
| (0.167, −0.167, 0) | −0.3592 | −0.3233 | −0.3225 | 2.2097 | 2.3699 | 2.7403 |
| (0.167, 0.167, 0) | −0.3495 | −0.3129 | −0.3111 | 2.2098 | 2.3693 | 2.7414 |
| (0.333, 0.5, 0.25) | −0.3743 | −0.3163 | −0.3127 | 2.2098 | 2.3499 | 2.7302 |
| (0.167, 0.167, 0.25) | −0.3586 | −0.3107 | −0.3102 | 2.2099 | 2.3540 | 2.7346 |
| (0, 0, 0) | −0.3436 | −0.3108 | −0.3105 | 2.2102 | 2.3630 | 2.7474 |
| (0.5, 0.5, 0.25) | −0.3744 | −0.3127 | −0.3087 | 2.2102 | 2.3652 | 2.7314 |
| (0.167, 0, 0.25) | −0.3584 | −0.3131 | −0.3126 | 2.2104 | 2.3574 | 2.7360 |
| (0.333, −0.167, −0.25) | −0.3795 | −0.3177 | −0.3142 | 2.2104 | 2.3896 | 2.7328 |
| (0.333, −0.333, 0.25) | −0.3772 | −0.3203 | −0.3158 | 2.2105 | 2.3535 | 2.7307 |
| (0.333, 0.167, −0.25) | −0.3677 | −0.3092 | −0.3060 | 2.2110 | 2.3865 | 2.7343 |
| (0.167, 0, 0) | −0.3524 | −0.3163 | −0.3151 | 2.2108 | 2.3708 | 2.7424 |
| (0.333, 0.167, 0) | −0.3617 | −0.3216 | −0.3177 | 2.2108 | 2.3857 | 2.7335 |
| (0.333, −0.167, 0) | −0.3646 | −0.3324 | −0.3294 | 2.2109 | 2.3859 | 2.7310 |
| (0.333, 0.333, 0.25) | −0.3724 | −0.3134 | −0.3102 | 2.2110 | 2.3506 | 2.7316 |
| (0.5, 0.333, 0.25) | −0.3729 | −0.3172 | −0.3133 | 2.2110 | 2.3681 | 2.7324 |
| (0.5, 0.167, 0) | −0.3596 | −0.3341 | −0.3293 | 2.2114 | 2.3946 | 2.7290 |
| (0.5, 0.333, −0.25) | −0.3777 | −0.3138 | −0.3087 | 2.2115 | 2.3666 | 2.7315 |
| (0.333, 0, 0) | −0.3639 | −0.3287 | −0.3253 | 2.2120 | 2.3872 | 2.7334 |
| (0.333, 0, −0.25) | −0.3758 | −0.3137 | −0.3100 | 2.2120 | 2.3892 | 2.7341 |
| (0.333, −0.167, 0.25) | −0.3752 | −0.3213 | −0.3162 | 2.2124 | 2.3579 | 2.7328 |
| (0.5, 0, 0) | −0.3571 | −0.3380 | −0.3337 | 2.2125 | 2.3959 | 2.7295 |
| (0.333, 0.167, 0.25) | −0.3725 | −0.3161 | −0.3128 | 2.2128 | 2.3550 | 2.7338 |
| (0.5, 0.167, 0.25) | −0.3740 | −0.3207 | −0.3156 | 2.2132 | 2.3725 | 2.7336 |
| (0.333, 0, 0.25) | −0.3717 | −0.3199 | −0.3154 | 2.2135 | 2.3586 | 2.7344 |
| (0.5, 0.167, −0.25) | −0.3798 | −0.3173 | −0.3110 | 2.2136 | 2.3710 | 2.7325 |
| (0.5, 0, 0.25) | −0.3775 | −0.3197 | −0.3133 | 2.2144 | 2.3740 | 2.7337 |

BoltzTraP2 returned −0.2973 eV for the valence band's top and 2.2020 eV for the conduction band's bottom. Their difference is a gap of 2.499 eV, against 2.549 eV in the run that relaxed the cell, which had rVV10 and other settings, and no Hubbard term. The gap is left as it is, with no hybrid's correction.

A series can swing between its points, so 40 further k-points beside the edges were calculated and kept out of the fit:

| k | V1 calculated | V1 fitted | C1 calculated | C1 fitted |
| --- | --- | --- | --- | --- |
| (−0.012, 0.326, −0.493) | −0.3142 | −0.3143 | 2.2036 | 2.2036 |
| (−0.009, 0.352, 0.461) | −0.3155 | −0.3155 | 2.2033 | 2.2032 |
| (0.032, 0.286, 0.476) | −0.3119 | −0.3119 | 2.2045 | 2.2045 |
| (0.059, 0.371, 0.398) | −0.3162 | −0.3162 | 2.2038 | 2.2038 |
| (−0.012, 0.326, −0.243) | −0.3190 | −0.3190 | 2.2043 | 2.2044 |
| (−0.009, 0.352, −0.289) | −0.3183 | −0.3184 | 2.2035 | 2.2036 |
| (0.032, 0.286, −0.274) | −0.3139 | −0.3141 | 2.2044 | 2.2044 |
| (0.059, 0.371, −0.352) | −0.3143 | −0.3144 | 2.2030 | 2.2029 |
| (−0.012, 0.493, 0.257) | −0.3220 | −0.3221 | 2.2030 | 2.2029 |
| (−0.009, −0.481, 0.211) | −0.3231 | −0.3233 | 2.2036 | 2.2035 |
| (0.032, 0.453, 0.226) | −0.3241 | −0.3237 | 2.2041 | 2.2041 |
| (0.059, −0.462, 0.148) | −0.3264 | −0.3257 | 2.2054 | 2.2053 |
| (−0.012, 0.493, −0.493) | −0.3175 | −0.3175 | 2.2021 | 2.2020 |
| (−0.009, −0.481, 0.461) | −0.3174 | −0.3175 | 2.2021 | 2.2020 |
| (0.032, 0.453, 0.476) | −0.3170 | −0.3170 | 2.2023 | 2.2023 |
| (0.059, −0.462, 0.398) | −0.3185 | −0.3184 | 2.2026 | 2.2026 |
| (0.155, 0.493, −0.243) | −0.3163 | −0.3164 | 2.2032 | 2.2032 |
| (0.158, −0.481, −0.289) | −0.3156 | −0.3154 | 2.2032 | 2.2031 |
| (0.199, 0.453, −0.274) | −0.3124 | −0.3121 | 2.2040 | 2.2039 |
| (0.226, −0.462, −0.352) | −0.3118 | −0.3111 | 2.2048 | 2.2046 |
| (0.322, −0.007, −0.493) | −0.3001 | −0.3000 | 2.2124 | 2.2124 |
| (0.325, 0.019, 0.461) | −0.3004 | −0.3011 | 2.2125 | 2.2126 |
| (0.365, −0.047, 0.476) | −0.2995 | −0.3000 | 2.2127 | 2.2129 |
| (0.392, 0.038, 0.398) | −0.3018 | −0.3031 | 2.2134 | 2.2137 |
| (0.322, 0.159, −0.493) | −0.2998 | −0.2997 | 2.2119 | 2.2120 |
| (0.325, 0.185, 0.461) | −0.3006 | −0.3011 | 2.2117 | 2.2119 |
| (0.365, 0.12, 0.476) | −0.2996 | −0.3000 | 2.2128 | 2.2129 |
| (0.392, 0.205, 0.398) | −0.3030 | −0.3039 | 2.2125 | 2.2127 |
| (0.322, 0.326, −0.493) | −0.3011 | −0.3011 | 2.2098 | 2.2098 |
| (0.325, 0.352, 0.461) | −0.3021 | −0.3024 | 2.2097 | 2.2098 |
| (0.365, 0.286, 0.476) | −0.3005 | −0.3007 | 2.2111 | 2.2113 |
| (0.392, 0.371, 0.398) | −0.3031 | −0.3035 | 2.2107 | 2.2109 |
| (0.488, −0.007, −0.493) | −0.2974 | −0.2973 | 2.2139 | 2.2139 |
| (0.491, 0.019, 0.461) | −0.2979 | −0.2980 | 2.2139 | 2.2139 |
| (−0.468, −0.047, 0.476) | −0.2977 | −0.2976 | 2.2139 | 2.2138 |
| (−0.441, 0.038, 0.398) | −0.3009 | −0.3005 | 2.2140 | 2.2138 |
| (0.488, 0.159, −0.493) | −0.2993 | −0.2992 | 2.2131 | 2.2131 |
| (0.491, 0.185, 0.461) | −0.3006 | −0.3008 | 2.2128 | 2.2128 |
| (−0.468, 0.12, 0.476) | −0.2991 | −0.2992 | 2.2133 | 2.2133 |
| (−0.441, 0.205, 0.398) | −0.3044 | −0.3045 | 2.2123 | 2.2122 |

Over all the bands, weighted by how near each level is to its edge, the root mean square miss is 0.6 meV. The series doesn't overshoot the calculated edges.

### Valleys and band edges

A valley is a minimum of a band's distance from the gap. Minima with a barrier of under 15 meV between them count as one valley, which is placed at a point of symmetry if it holds one, and its depth is that of its lowest point. These lie within 0.3 eV of their edge. Copies are those that symmetry makes, less any that are joined in that way, and more copies or bands hold more carriers at the same energy. Each band here holds one electron to a cell, since the two spins are counted apart.

| Carriers | k | Depth (eV) | Copies | Bands |
| --- | --- | --- | --- | --- |
| holes | (0.5, 0, 0.5) | 0.000 | 1 | 1 |
| holes | (0.5, 0.5, 0.5) | 0.004 | 1 | 1 |
| holes | (0, 0, 0) | 0.046 | 1 | 2 |
| holes | (0, 0, 0.5) | 0.084 | 1 | 2 |
| holes | (−0.483, 0.188, −0.25) | 0.132 | 1 | 1 |
| holes | (−0.483, 0.167, −0.25) | 0.134 | 2 | 1 |
| holes | (0.5, 0.5, 0.5) | 0.158 | 1 | 2 |
| holes | (0, 0.5, 0.5) | 0.285 | 1 | 1 |
| holes | (0, 0.5, 0) | 0.290 | 1 | 1 |
| electrons | (0, 0.5, 0.5) | 0.000 | 1 | 1 |
| electrons | (0.5, 0.5, 0.5) | 0.136 | 1 | 1 |

The highest valence band is 0.04 eV wide among the calculated points, and the lowest conduction band 0.01 eV.

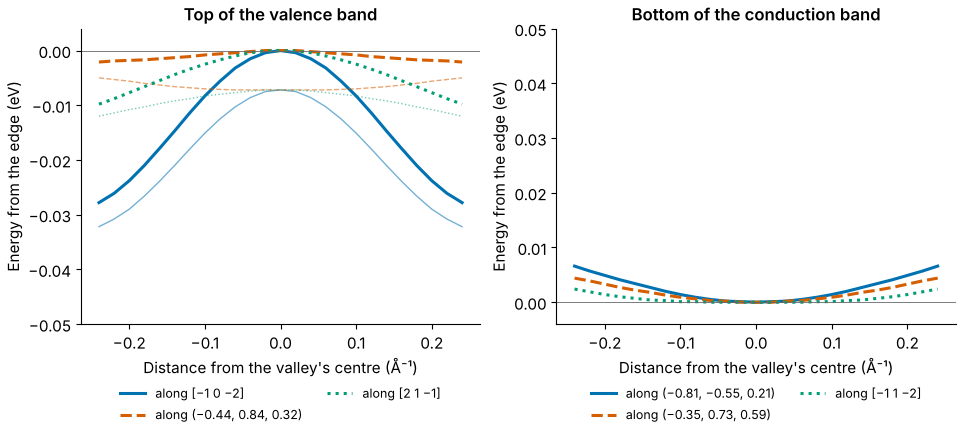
The interpolated bands of Na4MnSiPt2Pb4CSeF36 (F3) near each edge, in r²SCAN+U, along the three principal axes of that side's conductivity. Thick lines are the band at the edge, and thin ones any of the next three that come into view. The two panels have their own scales.

The band at the holes' edge, in eV from that edge, through k = (0.5, 0, 0.5):

| Distance (Å⁻¹) | Along [−1 0 −2] | Along (−0.44, 0.84, 0.32) | Along [2 1 −1] |
| --- | --- | --- | --- |
| −0.24 | −0.0278 | −0.0021 | −0.0098 |
| −0.22 | −0.0261 | −0.0019 | −0.0088 |
| −0.20 | −0.0238 | −0.0018 | −0.0077 |
| −0.18 | −0.0210 | −0.0017 | −0.0066 |
| −0.16 | −0.0179 | −0.0015 | −0.0055 |
| −0.14 | −0.0147 | −0.0013 | −0.0044 |
| −0.12 | −0.0114 | −0.0011 | −0.0034 |
| −0.10 | −0.0083 | −0.0008 | −0.0025 |
| −0.08 | −0.0056 | −0.0006 | −0.0017 |
| −0.06 | −0.0032 | −0.0004 | −0.0010 |
| −0.04 | −0.0015 | −0.0002 | −0.0004 |
| −0.02 | −0.0004 | 0.0000 | −0.0001 |
| 0.00 | 0.0000 | 0.0000 | 0.0000 |
| 0.02 | −0.0004 | 0.0000 | −0.0001 |
| 0.04 | −0.0015 | −0.0002 | −0.0004 |
| 0.06 | −0.0032 | −0.0004 | −0.0010 |
| 0.08 | −0.0056 | −0.0006 | −0.0017 |
| 0.10 | −0.0083 | −0.0008 | −0.0025 |
| 0.12 | −0.0114 | −0.0011 | −0.0034 |
| 0.14 | −0.0147 | −0.0013 | −0.0044 |
| 0.16 | −0.0179 | −0.0015 | −0.0055 |
| 0.18 | −0.0210 | −0.0017 | −0.0066 |
| 0.20 | −0.0238 | −0.0018 | −0.0077 |
| 0.22 | −0.0261 | −0.0019 | −0.0088 |
| 0.24 | −0.0278 | −0.0021 | −0.0098 |

Its rise is its mean move away from the gap at ±0.04 Å⁻¹, and a parabola has m/mₑ = 3.81 eV Å² × k² over that rise. These masses are the fitted series' at this one point, and the next section's average over all the warm carriers. A rise that is smaller than the fit's miss of 0.6 meV gives only a rough one.

| Along | Rise (meV) | Mass (mₑ) |
| --- | --- | --- |
| [−1 0 −2] | 1.50 | 4.1 |
| (−0.44, 0.84, 0.32) | 0.20 | flat |
| [2 1 −1] | 0.40 | 15 |

The band at the electrons' edge, in eV from that edge, through k = (0, 0.5, 0.5):

| Distance (Å⁻¹) | Along (−0.81, −0.55, 0.21) | Along (−0.35, 0.73, 0.59) | Along [−1 1 −2] |
| --- | --- | --- | --- |
| −0.24 | 0.0066 | 0.0044 | 0.0024 |
| −0.22 | 0.0057 | 0.0039 | 0.0019 |
| −0.20 | 0.0049 | 0.0033 | 0.0014 |
| −0.18 | 0.0041 | 0.0027 | 0.0010 |
| −0.16 | 0.0034 | 0.0022 | 0.0007 |
| −0.14 | 0.0027 | 0.0018 | 0.0004 |
| −0.12 | 0.0020 | 0.0013 | 0.0003 |
| −0.10 | 0.0014 | 0.0009 | 0.0001 |
| −0.08 | 0.0009 | 0.0006 | 0.0001 |
| −0.06 | 0.0005 | 0.0003 | 0.0000 |
| −0.04 | 0.0002 | 0.0002 | 0.0000 |
| −0.02 | 0.0001 | 0.0000 | 0.0000 |
| 0.00 | 0.0000 | 0.0000 | 0.0000 |
| 0.02 | 0.0001 | 0.0000 | 0.0000 |
| 0.04 | 0.0002 | 0.0002 | 0.0000 |
| 0.06 | 0.0005 | 0.0003 | 0.0000 |
| 0.08 | 0.0009 | 0.0006 | 0.0001 |
| 0.10 | 0.0014 | 0.0009 | 0.0001 |
| 0.12 | 0.0020 | 0.0013 | 0.0003 |
| 0.14 | 0.0027 | 0.0018 | 0.0004 |
| 0.16 | 0.0034 | 0.0022 | 0.0007 |
| 0.18 | 0.0041 | 0.0027 | 0.0010 |
| 0.20 | 0.0049 | 0.0033 | 0.0014 |
| 0.22 | 0.0057 | 0.0039 | 0.0019 |
| 0.24 | 0.0066 | 0.0044 | 0.0024 |

Its rises and masses are found in the same way.

| Along | Rise (meV) | Mass (mₑ) |
| --- | --- | --- |
| (−0.81, −0.55, 0.21) | 0.20 | flat |
| (−0.35, 0.73, 0.59) | 0.20 | flat |
| [−1 1 −2] | 0.00 | flat |

### Effective masses

The mass that counts for conduction averages over every valley and band that the carriers occupy. With one time τ between collisions, σ = ne²τ/m, so the calculated σ/τ and n give the tensor 1/m without any knowledge of τ.

For holes at 300 K, BoltzTraP2 returned these densities and conductivities, with σ/τ in 10¹⁶ S/(m s):

| Fermi level into the band (eV) | Holes per cm³ | xx | xy | xz | yy | yz | zz |
| --- | --- | --- | --- | --- | --- | --- | --- |
| −0.310 | 1.12×10¹⁶ | 0.0003 | −0.0001 | 0.0002 | 0.0002 | 0.0000 | 0.0006 |
| −0.290 | 2.43×10¹⁶ | 0.0007 | −0.0001 | 0.0005 | 0.0005 | 0.0000 | 0.0013 |
| −0.270 | 5.27×10¹⁶ | 0.0015 | −0.0003 | 0.0011 | 0.0011 | 0.0000 | 0.0029 |
| −0.250 | 1.14×10¹⁷ | 0.0032 | −0.0007 | 0.0024 | 0.0024 | −0.0001 | 0.0062 |
| −0.230 | 2.47×10¹⁷ | 0.0069 | −0.0014 | 0.0052 | 0.0052 | −0.0002 | 0.0135 |
| −0.210 | 5.36×10¹⁷ | 0.0150 | −0.0031 | 0.0112 | 0.0113 | −0.0004 | 0.0292 |
| −0.190 | 1.16×10¹⁸ | 0.0324 | −0.0067 | 0.0243 | 0.0244 | −0.0010 | 0.0634 |
| −0.170 | 2.52×10¹⁸ | 0.0702 | −0.0144 | 0.0526 | 0.0528 | −0.0021 | 0.1372 |
| −0.150 | 5.45×10¹⁸ | 0.1521 | −0.0312 | 0.1138 | 0.1143 | −0.0046 | 0.2970 |
| −0.130 | 1.18×10¹⁹ | 0.3289 | −0.0675 | 0.2458 | 0.2471 | −0.0099 | 0.6416 |
| −0.110 | 2.55×10¹⁹ | 0.7091 | −0.1453 | 0.5288 | 0.5321 | −0.0211 | 1.3805 |
| −0.090 | 5.48×10¹⁹ | 1.5194 | −0.3103 | 1.1278 | 1.1370 | −0.0449 | 2.9452 |

Between those rows, the 1.0×10¹⁷ holes per cm³ of a net doping of 10¹⁷ have this σ/τ, in the same unit:

```
    0.002790    -0.000573     0.002089
   -0.000573     0.002099    -0.000084
    0.002089    -0.000084     0.005453
```

Dividing by ne²/mₑ = 0.2818, also in that unit, gives 1/m in 1/mₑ:

```
    0.00990    -0.00203     0.00741
   -0.00203     0.00745    -0.00030
    0.00741    -0.00030     0.01935
```

Its principal masses are over 30 along [1 0 2], over 30 along (−0.44, 0.84, 0.32) and over 30 along [2 1 −1]. The conductivity mass of grains side by side is their harmonic mean, 81.7 mₑ, which says only that the band is flat and its carriers are localised. The Fermi level lies 0.253 eV from the edge, inside the gap, where one parabolic band of free electrons would hold 1.39×10¹⁵ per cm³. The density-of-states mass is therefore (1.00×10¹⁷/1.39×10¹⁵)^(2/3) = 17.3 mₑ.

With four different tenths of the k-points left out of the fit, though never the two at the edges, the conductivity mass is 82.00, 82.29, 82.11 and 82.62. Its largest change, 0.88 mₑ, is taken as the error from the sampling.

For electrons at 300 K, BoltzTraP2 returned these densities and conductivities, with σ/τ in 10¹⁶ S/(m s):

| Fermi level into the band (eV) | Electrons per cm³ | xx | xy | xz | yy | yz | zz |
| --- | --- | --- | --- | --- | --- | --- | --- |
| −0.299 | 1.04×10¹⁶ | 0.0000 | 0.0000 | 0.0000 | 0.0000 | 0.0000 | 0.0000 |
| −0.279 | 2.25×10¹⁶ | 0.0001 | 0.0000 | 0.0000 | 0.0001 | 0.0000 | 0.0001 |
| −0.259 | 4.88×10¹⁶ | 0.0002 | 0.0001 | 0.0000 | 0.0002 | 0.0000 | 0.0001 |
| −0.239 | 1.06×10¹⁷ | 0.0004 | 0.0001 | −0.0001 | 0.0004 | 0.0000 | 0.0003 |
| −0.219 | 2.29×10¹⁷ | 0.0010 | 0.0003 | −0.0002 | 0.0008 | 0.0000 | 0.0006 |
| −0.199 | 4.97×10¹⁷ | 0.0021 | 0.0006 | −0.0004 | 0.0017 | 0.0001 | 0.0012 |
| −0.179 | 1.08×10¹⁸ | 0.0045 | 0.0013 | −0.0009 | 0.0038 | 0.0001 | 0.0026 |
| −0.159 | 2.33×10¹⁸ | 0.0098 | 0.0028 | −0.0019 | 0.0082 | 0.0003 | 0.0056 |
| −0.139 | 5.05×10¹⁸ | 0.0212 | 0.0061 | −0.0041 | 0.0177 | 0.0007 | 0.0121 |
| −0.119 | 1.09×10¹⁹ | 0.0456 | 0.0130 | −0.0088 | 0.0379 | 0.0014 | 0.0261 |
| −0.099 | 2.34×10¹⁹ | 0.0971 | 0.0277 | −0.0187 | 0.0808 | 0.0030 | 0.0559 |
| −0.079 | 4.98×10¹⁹ | 0.2029 | 0.0578 | −0.0395 | 0.1685 | 0.0062 | 0.1176 |

Between those rows, the 1.0×10¹⁷ electrons per cm³ of a net doping of 10¹⁷ have this σ/τ, in the same unit:

```
    0.000421     0.000120    -0.000081
    0.000120     0.000351     0.000013
   -0.000081     0.000013     0.000241
```

Dividing by ne²/mₑ = 0.2818, also in that unit, gives 1/m in 1/mₑ:

```
    0.00149     0.00043    -0.00029
    0.00043     0.00125     0.00005
   -0.00029     0.00005     0.00085
```

Its principal masses are over 30 along (0.81, 0.55, −0.21), over 30 along (−0.35, 0.73, 0.59) and over 30 along [1 −1 2]. The conductivity mass of grains side by side is their harmonic mean, 835 mₑ, which says only that the band is flat and its carriers are localised. The Fermi level lies 0.241 eV from the edge, inside the gap, where one parabolic band of free electrons would hold 2.26×10¹⁵ per cm³. The density-of-states mass is therefore (1.00×10¹⁷/2.26×10¹⁵)^(2/3) = 12.5 mₑ.

With four different tenths of the k-points left out of the fit, though never the two at the edges, the conductivity mass is 840.1, 832.2, 844.8 and 836.5. Its largest change, 10 mₑ, is taken as the error from the sampling. BoltzTraP2's four fits and sums, for both carriers, took 21 s on 4 CPUs (Intel Xeon @ 2.80GHz).

Hotter carriers reach further from the edge, where a band is no longer a parabola and other valleys begin:

| Carriers | T (K) | Lightest | Middle | Heaviest | Conductivity mass | Density-of-states mass |
| --- | --- | --- | --- | --- | --- | --- |
| holes | 300 | over 30 | over 30 | over 30 | over 30 | 17.3 |
| holes | 600 | over 30 | over 30 | over 30 | over 30 | 13.3 |
| holes | 900 | over 30 | over 30 | over 30 | over 30 | 11.2 |
| electrons | 300 | over 30 | over 30 | over 30 | over 30 | 12.5 |
| electrons | 600 | over 30 | over 30 | over 30 | over 30 | 7.01 |
| electrons | 900 | over 30 | over 30 | over 30 | over 30 | 5.06 |

### Polarons

A carrier in a polar crystal polarises the ions round it, and drags that cloud along. The coupling comes from the gap between the electronic permittivity ε∞ and the static one ε₀, which were calculated with the infrared response:

```
    2.397     0.036    -0.017
    0.036     2.422    -0.007
   -0.017    -0.007     2.495
```

```
    9.402     0.182    -1.289
    0.182     8.779    -0.036
   -1.289    -0.036     9.609
```

For long waves along x, y and z the longitudinal modes are the zeros of ε(ω), and each contributes a part of 1/ε∞ − 1/ε₀, here divided by three for the mean over the directions. The strongest are:

| Wave along | Energy (meV) | Frequency (THz) | Part of 1/ε∞ − 1/ε₀ |
| --- | --- | --- | --- |
| x | 77.2 | 18.66 | 0.0089 |
| z | 20.4 | 4.94 | 0.0080 |
| y | 84.3 | 20.38 | 0.0066 |
| x | 91.1 | 22.02 | 0.0066 |
| z | 91.0 | 22.01 | 0.0059 |
| z | 81.3 | 19.67 | 0.0047 |
| z | 55.0 | 13.29 | 0.0045 |
| z | 25.8 | 6.23 | 0.0043 |
| x | 13.1 | 3.18 | 0.0041 |
| z | 99.9 | 24.15 | 0.0039 |
| x | 35.0 | 8.47 | 0.0038 |
| y | 90.5 | 21.88 | 0.0038 |
| y | 58.6 | 14.18 | 0.0037 |
| y | 47.7 | 11.53 | 0.0036 |
| z | 16.2 | 3.91 | 0.0036 |
| y | 29.7 | 7.18 | 0.0035 |
| z | 41.0 | 9.90 | 0.0032 |
| y | 99.7 | 24.10 | 0.0031 |
| x | 32.5 | 7.85 | 0.0031 |
| x | 16.9 | 4.09 | 0.0030 |
| z | 80.2 | 19.40 | 0.0029 |
| x | 35.9 | 8.68 | 0.0029 |
| z | 73.0 | 17.64 | 0.0028 |
| y | 16.2 | 3.91 | 0.0026 |
| y | 39.3 | 9.51 | 0.0025 |
| x | 35.9 | 8.68 | 0.0025 |
| x | 5.9 | 1.42 | 0.0025 |
| y | 76.3 | 18.45 | 0.0023 |
| x | 30.9 | 7.48 | 0.0023 |
| y | 43.1 | 10.42 | 0.0023 |

All of them add up to 0.3022. They are replaced by the one phonon that a slow carrier would absorb as often, which is 27.1 meV at 300 K.

The holes and the electrons have a mass over 30, so they are localised already, and the models of a polaron and a hydrogen-like dopant don't apply to them.

### The undoped crystal

A band holds carriers as N = 2(m kT/2πħ²)^(3/2) levels at its edge would, with m the density-of-states mass above. Heat then excites nᵢ = √(N_c N_v) exp(−E_g/2kT) of each kind. The gap is 2.499 eV, as these bands have it, and is kept at its value for atoms at rest.

| T (K) | N_c (per cm³) | N_v (per cm³) | E_g/2kT | nᵢ (per cm³) | Fermi level above the valence top (eV) |
| --- | --- | --- | --- | --- | --- |
| 300 | 1.11×10²¹ | 1.81×10²¹ | 48.34 | 1.44 | 1.256 |
| 600 | 1.32×10²¹ | 3.43×10²¹ | 24.17 | 6.78×10¹⁰ | 1.274 |
| 900 | 1.49×10²¹ | 4.91×10²¹ | 16.11 | 2.71×10¹⁴ | 1.296 |

### Limits

A mass's error bar is its largest change when a tenth of the k-points is left out of the fit. That covers the sampling alone, and not the functional or the model. Spin–orbit coupling is left out of F3-1, though heavy elements make up much of a band edge in the run that relaxed the cell, so that side's mass is uncertain. Any open shell's filling is the one in which the run settled, and wasn't compared with others. No Boltzmann mobility is given. Moments that heat has disordered would scatter the carriers and change their bands, which this calculation leaves out. Whether the crystal can be doped is a question for its defects.

## The gap against temperature of Na4MnSiPt2Pb4CSeF36 in polymorph F3

Structure: F3-1 (P1), 50 atoms, which stands for 84% of the polymorph's weight at 300 K; these results are for that ordering alone
Spins: parallel (Mn↑), held fully ordered at every temperature; U − J: Mn 2.5 eV, from the calculation of the Hubbard U

Atoms move even at 0 K, and that moves the band edges. The shift is found here by freezing the motion. In a supercell every phonon is given its root mean square amplitude at a temperature, with a random sign, and DFT gives the levels of that one arrangement. Each pattern of signs is calculated forward and reversed, which cancels every term that is odd in the displacements, and several patterns show how much is left of the cross terms between modes. The same signs serve at every temperature. Freezing the atoms is sound between levels that lie far more than a phonon's energy apart, and is rough for closer ones.

The levels are from VASP with r²SCAN+rVV10+U at a cutoff of 500 eV. The density is summed at the one wave vector (¼, ¼, ¼) of the supercell, which can split degenerate levels a little, and the wave vectors of the band edges are added with no weight. The weighted point alone sets the Fermi level, so the occupations that VASP prints at the others mean nothing, and the edges are found by counting bands. Only differences from the same supercell at rest are used. A single edge's shift is measured from the cell's mean electrostatic potential, and only the gap's is free of that reference.

### The magnetic state

The crystal's own cell was first run in r²SCAN+rVV10+U with its moment free, at 600 eV and on a 4×3×3 mesh. VASP's last line, and its levels at the edges, were:

```
   1 F= -.60828688E+03 E0= -.60828688E+03  d E =-.195512E-29  mag=     2.9993
 spin component 2
 k-point     8 :       0.0000    0.0000    0.3333
  band No.  band energies     occupation
    202      -0.3680      1.00000
    203      -0.3143      1.00000
    204       2.7174      0.00000
    205       2.9345      0.00000
 spin component 1
 k-point    16 :       0.0000   -0.3333    0.3333
  band No.  band energies     occupation
    205      -0.3661      1.00000
    206      -0.3272      1.00000
    207       2.2130      0.00000
    208       2.3873      0.00000
```

The moments within the atoms' spheres, in μB, are +2.49 on Mn, and the gap is 2.527 eV. Every supercell is held at this cell's net moment, 3 μB for each cell in it, and takes these edges' wave vectors. The supercells' energies can't be compared with this one, as their cutoff and wave vectors differ.

### The supercells and their phonons

A displaced supercell samples only the phonons whose waves fit it, so it should be wide in every direction. Among the multiples of the cell of its size, the roundest was taken, and a smaller one to show how much the size matters.

| Supercell | Atoms | Rows, in the cell's vectors | Lengths (Å) | Volume (Å³) |
| --- | --- | --- | --- | --- |
| Main | 100 | 1 −1 0; 1 0 −1; 1 0 1 | 10.15, 10.93, 14.41 | 1391 |
| Small | 50 | 1 0 0; 0 1 0; 0 0 1 | 7.59, 9.91, 10.29 | 696 |

The phonons come from PET-MAD, a potential learned from r²SCAN, which is the one meant here unless another is named, by displacements of 0.02 Å at DFT's lattice. Its atoms were first relaxed, and moved by at most 0.067 Å. The modes are then laid on DFT's own positions. The main supercell has 297 modes besides the translations, all real. Their frequencies in THz are:

```
0.72 0.83 0.87 0.96 1.00 1.08 1.20 1.21 1.25 1.26 1.31 1.32 1.39 1.39 1.42 1.45
1.51 1.54 1.57 1.61 1.63 1.67 1.69 1.75 1.78 1.82 1.82 1.83 1.85 1.87 1.93 1.95
1.96 2.00 2.07 2.09 2.10 2.13 2.14 2.18 2.19 2.26 2.26 2.27 2.32 2.41 2.42 2.46
2.51 2.54 2.54 2.55 2.58 2.64 2.68 2.69 2.73 2.77 2.79 2.81 2.88 2.90 2.91 2.92
2.97 3.01 3.04 3.11 3.12 3.18 3.19 3.25 3.31 3.32 3.36 3.39 3.43 3.47 3.57 3.59
3.61 3.63 3.66 3.73 3.76 3.78 3.82 3.92 3.98 3.99 4.04 4.11 4.13 4.21 4.25 4.33
4.37 4.38 4.53 4.62 4.67 4.69 4.73 4.74 4.75 4.91 4.94 5.06 5.08 5.16 5.21 5.23
5.31 5.32 5.40 5.49 5.54 5.65 5.68 5.80 5.81 5.93 5.96 5.99 6.03 6.05 6.25 6.28
6.29 6.35 6.39 6.47 6.51 6.54 6.58 6.59 6.63 6.68 6.72 6.73 6.78 6.82 6.86 6.90
6.91 6.97 7.00 7.02 7.08 7.11 7.17 7.24 7.29 7.33 7.34 7.38 7.39 7.46 7.51 7.55
7.56 7.60 7.66 7.74 7.79 7.88 7.89 7.92 7.94 7.99 8.08 8.23 8.24 8.27 8.29 8.40
8.43 8.45 8.53 8.60 8.64 8.85 8.87 8.91 8.98 9.06 9.10 9.15 9.23 9.33 9.35 9.50
9.50 9.59 9.75 9.98 10.02 10.18 10.20 10.50 10.51 10.75 10.76 11.25 11.37 11.40 11.49 11.50
11.52 11.68 11.68 11.78 11.84 11.95 12.08 12.13 12.22 12.29 12.50 12.71 12.71 12.97 12.98 13.26
13.32 13.52 13.59 13.72 13.80 13.93 13.97 14.07 14.12 14.43 14.45 14.92 14.98 14.99 15.05 15.75
15.86 15.96 16.00 16.21 16.29 16.35 16.38 16.54 16.56 16.62 16.73 16.73 16.74 16.80 16.85 16.98
17.02 17.07 17.20 17.28 17.32 17.34 17.41 17.45 17.86 17.91 17.91 17.96 18.11 18.14 18.14 18.42
18.43 18.55 18.56 18.72 18.90 19.19 19.25 19.70 19.85 19.98 20.01 20.94 21.02 21.37 21.79 23.67
23.68 26.82 26.88 34.73 34.88 36.04 36.06 36.13 36.25
```

A mode of angular frequency ω has the mean square amplitude σ² = (ħ/2ω) coth(ħω/2kT), in coordinates weighted by the square root of the mass. Summed over the modes, that gives each element's root mean square displacement along one axis, in pm:

| T (K) | C | F | Na | Si | Mn | Se | Pt | Pb |
| --- | --- | --- | --- | --- | --- | --- | --- | --- |
| 0 | 6.4 | 7.1 | 6.8 | 4.5 | 4.0 | 4.2 | 3.2 | 3.5 |
| 75 | 8.5 | 8.8 | 7.9 | 5.4 | 5.2 | 5.7 | 4.9 | 5.3 |
| 150 | 11.2 | 11.3 | 9.8 | 6.8 | 6.7 | 7.7 | 6.7 | 7.3 |
| 300 | 15.3 | 15.4 | 13.3 | 9.1 | 9.2 | 10.6 | 9.4 | 10.2 |
| 600 | 21.4 | 21.6 | 18.5 | 12.7 | 12.9 | 15.0 | 13.3 | 14.4 |

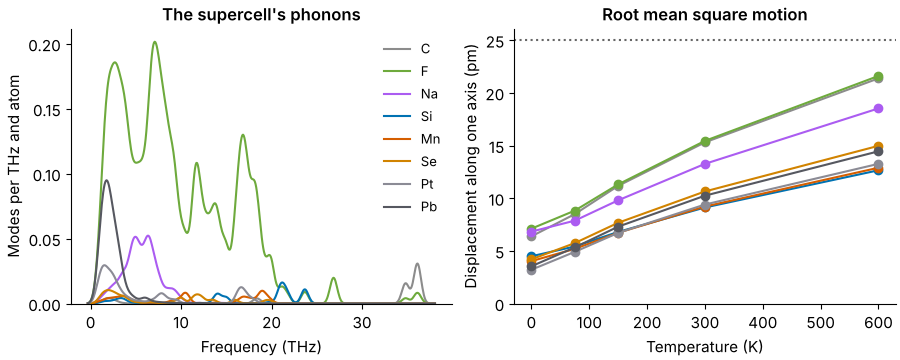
The phonons from which the supercell of 100 atoms is displaced, divided among the elements by their shares of each mode's kinetic energy (left), and each element's harmonic motion (right). Temperatures at which any element passes the dotted line aren't used.

Harmonic motion is taken as a guide only up to 25 pm, and the supercells are displaced as at 0, 300 and 600 K.

### The main supercell, of 100 atoms

At rest its 818 electrons fill 412 and 406 bands in the two spins. VASP's settings, its cycles and its levels round the gap were:

```
ENCUT = 500
EDIFF = 2.9999999999999997e-05
NBANDS = 502
ISMEAR = 0
SIGMA = 0.02
ISPIN = 2
NUPDOWN = 6
LDAU = True
LDAUL = -1 -1 -1 -1 2 -1 -1 -1
LDAUU = 0.0 0.0 0.0 0.0 2.5 0.0 0.0 0.0
METAGGA = R2SCAN
LUSE_VDW = True
BPARAM = 11.95
CPARAM = 0.0093
ISYM = -1
```

```
       N       E                     dE             d eps       ncg     rms          rms(c)
DAV:   1     0.206615248596E+05    0.20662E+05   -0.33896E+05  6360   0.216E+03
DAV:   2     0.428750720617E+04   -0.16374E+05   -0.15315E+05  7140   0.971E+02
DAV:   3    -0.515833616201E+03   -0.48033E+04   -0.44276E+04  8580   0.560E+02
DAV:   4    -0.152878223876E+04   -0.10129E+04   -0.97668E+03 11970   0.339E+02
DAV:   5    -0.159872569894E+04   -0.69943E+02   -0.67063E+02 11655   0.830E+01
DAV:   6    -0.160381879190E+04   -0.50931E+01   -0.49235E+01 11115   0.202E+01    0.127E+02
DAV:   7    -0.124288377406E+04    0.36094E+03   -0.39694E+02 10185   0.603E+01    0.959E+01
DAV:   8    -0.123473747634E+04    0.81463E+01   -0.15664E+02 10950   0.772E+01    0.145E+02
DAV:   9    -0.122931500038E+04    0.54225E+01   -0.23225E+01 10845   0.131E+01    0.136E+02
DAV:  10    -0.122367659719E+04    0.56384E+01   -0.50636E+00 11955   0.884E+00    0.131E+02
DAV:  11    -0.121451443520E+04    0.91622E+01   -0.12402E+01 11190   0.133E+01    0.977E+01
DAV:  12    -0.121133688575E+04    0.31775E+01   -0.77242E+00 10965   0.912E+00    0.676E+01
DAV:  13    -0.121285295321E+04   -0.15161E+01   -0.34325E+01 10890   0.153E+01    0.604E+01
DAV:  14    -0.121489147292E+04   -0.20385E+01   -0.97478E+00 10860   0.942E+00    0.463E+01
DAV:  15    -0.121694513973E+04   -0.20537E+01   -0.11752E+00 11475   0.723E+00    0.352E+01
DAV:  16    -0.121702112942E+04   -0.75990E-01   -0.17686E+00 11055   0.128E+01    0.212E+01
DAV:  17    -0.121691136371E+04    0.10977E+00   -0.11006E+00 11145   0.825E+00    0.157E+01
DAV:  18    -0.121679486872E+04    0.11649E+00   -0.39477E-01 11460   0.362E+00    0.133E+01
DAV:  19    -0.121682147003E+04   -0.26601E-01   -0.72044E-02 11010   0.124E+00    0.114E+01
DAV:  20    -0.121684165761E+04   -0.20188E-01   -0.17912E-02 11490   0.126E+00    0.901E+00
DAV:  21    -0.121684906619E+04   -0.74086E-02   -0.76152E-02 11070   0.352E+00    0.396E+00
DAV:  22    -0.121685086394E+04   -0.17977E-02   -0.87782E-02 11070   0.996E-01    0.259E+00
DAV:  23    -0.121685012652E+04    0.73742E-03   -0.10721E-02 10680   0.481E-01    0.204E+00
DAV:  24    -0.121684835575E+04    0.17708E-02   -0.35142E-03 10860   0.442E-01    0.135E+00
DAV:  25    -0.121684772029E+04    0.63546E-03   -0.41899E-03 11190   0.468E-01    0.103E+00
DAV:  26    -0.121684708023E+04    0.64006E-03   -0.21056E-03 10935   0.260E-01    0.732E-01
DAV:  27    -0.121684684662E+04    0.23361E-03   -0.67080E-04 10725   0.150E-01    0.513E-01
DAV:  28    -0.121684657495E+04    0.27167E-03   -0.31613E-04  9810   0.121E-01    0.360E-01
DAV:  29    -0.121684636042E+04    0.21453E-03   -0.18457E-04  7065   0.128E-01    0.229E-01
DAV:  30    -0.121684625224E+04    0.10818E-03   -0.45920E-04  9915   0.143E-01    0.116E-01
DAV:  31    -0.121684628958E+04   -0.37342E-04   -0.38138E-04  9180   0.639E-02    0.119E-01
DAV:  32    -0.121684629934E+04   -0.97594E-05   -0.15338E-05  4125   0.416E-02
   1 F= -.12168463E+04 E0= -.12168463E+04  d E =-.969966E-16  mag=     6.0001
```

```
 spin component 2
 k-point     2 :       0.0000   -0.3333    0.3333
  band No.  band energies     occupation
    401      -0.4084      1.00000
    402      -0.3930      1.00000
    403      -0.3778      1.00000
    404      -0.3590      1.00000
    405      -0.3222      1.00000
    406      -0.3072      1.00000
    407       2.7215      0.00000
    408       2.7289      0.00000
    409       2.9321      0.00000
    410       2.9494      0.00000
    411       3.0857      0.00000
    412       3.1001      0.00000
 spin component 1
 k-point     3 :       0.3333   -0.3333    0.3333
  band No.  band energies     occupation
    407      -0.4256      1.00000
    408      -0.4036      1.00000
    409      -0.3756      1.00000
    410      -0.3569      1.00000
    411      -0.3248      1.00000
    412      -0.3177      1.00000
    413       2.1915      0.00000
    414       2.2043      0.00000
    415       2.3659      0.00000
    416       2.3758      0.00000
    417       2.7362      0.00000
    418       2.7513      0.00000
```
The first 11 valence levels, from the gap outwards: −0.3072 −0.3222 −0.3590 −0.3778 −0.3930 −0.4084 −0.4421 −0.4610 −0.4805 −0.4946 −0.6012

In the supercell's zone the valence edge lies at (0, −0.333, 0.333) in spin 2 (the other spin's is within 10 meV), and the conduction edge at (0.333, −0.333, 0.333) in spin 1. The gap at rest is 2.1915 − (−0.3072) = 2.4987 eV, the energy is −1216.8463 eV, and the root mean square force 0.022 eV/Å.

Vibrations mix levels that are closer than a phonon's energy, which here reaches 150 meV. So each edge is followed as the mean of a group of levels, cut off at the widest spacing that starts within 100 meV of the edge and ends beyond 35 meV. That is the mean of 2 levels within 0.015 eV for the valence edge, at −0.3147 eV, and the mean of 2 levels within 0.013 eV for the conduction edge, at 2.1979 eV. Their separation at rest is 2.5126 eV, and its change is taken as the gap's shift.

#### Main supercell at 0 K

Pattern 1, forward: 36 cycles, energy −1213.9799 eV, root mean square force 0.783 eV/Å.

```
 spin component 2
 k-point     2 :       0.0000   -0.3333    0.3333
  band No.  band energies     occupation
    401      -0.5004      1.00000
    402      -0.3869      1.00000
    403      -0.3643      1.00000
    404      -0.2706      1.00000
    405      -0.2113      1.00000
    406      -0.0768      1.00000
    407       2.3747      0.00000
    408       2.4724      0.00000
    409       2.6767      0.00000
    410       2.7684      0.00000
    411       2.8541      0.00000
    412       2.9140      0.00000
 spin component 1
 k-point     3 :       0.3333   -0.3333    0.3333
  band No.  band energies     occupation
    407      -0.4920      1.00000
    408      -0.3803      1.00000
    409      -0.3560      1.00000
    410      -0.2631      1.00000
    411      -0.2144      1.00000
    412      -0.1009      1.00000
    413       1.5691      0.00000
    414       2.1628      0.00000
    415       2.3905      0.00000
    416       2.4717      0.00000
    417       2.6546      0.00000
    418       2.7260      0.00000
```
The first 11 valence levels, from the gap outwards: −0.0768 −0.2113 −0.2706 −0.3643 −0.3869 −0.5004 −0.5149 −0.5460 −0.5783 −0.6117 −0.6516

Pattern 1, reversed: 32 cycles, energy −1213.9492 eV, root mean square force 0.775 eV/Å.

```
 spin component 2
 k-point     2 :       0.0000   -0.3333    0.3333
  band No.  band energies     occupation
    401      -0.3458      1.00000
    402      -0.3295      1.00000
    403      -0.2768      1.00000
    404      -0.2185      1.00000
    405      -0.1606      1.00000
    406      -0.1510      1.00000
    407       2.7154      0.00000
    408       2.7253      0.00000
    409       2.7724      0.00000
    410       2.8124      0.00000
    411       2.8533      0.00000
    412       2.9081      0.00000
 spin component 1
 k-point     3 :       0.3333   -0.3333    0.3333
  band No.  band energies     occupation
    407      -0.3410      1.00000
    408      -0.3299      1.00000
    409      -0.2750      1.00000
    410      -0.2168      1.00000
    411      -0.1653      1.00000
    412      -0.1542      1.00000
    413       1.6937      0.00000
    414       1.9646      0.00000
    415       2.4328      0.00000
    416       2.7340      0.00000
    417       2.7497      0.00000
    418       2.7850      0.00000
```
The first 11 valence levels, from the gap outwards: −0.1510 −0.1606 −0.2185 −0.2768 −0.3295 −0.3458 −0.4259 −0.4977 −0.5396 −0.5706 −0.6227

Pattern 2, forward: 30 cycles, energy −1213.9974 eV, root mean square force 0.729 eV/Å.

```
 spin component 2
 k-point     2 :       0.0000   -0.3333    0.3333
  band No.  band energies     occupation
    401      -0.3611      1.00000
    402      -0.3012      1.00000
    403      -0.2517      1.00000
    404      -0.2141      1.00000
    405      -0.1534      1.00000
    406      -0.0697      1.00000
    407       2.6305      0.00000
    408       2.7632      0.00000
    409       2.9199      0.00000
    410       3.0992      0.00000
    411       3.1192      0.00000
    412       3.1380      0.00000
 spin component 1
 k-point     3 :       0.3333   -0.3333    0.3333
  band No.  band energies     occupation
    407      -0.3585      1.00000
    408      -0.3010      1.00000
    409      -0.2473      1.00000
    410      -0.2257      1.00000
    411      -0.1658      1.00000
    412      -0.0655      1.00000
    413       2.1155      0.00000
    414       2.1341      0.00000
    415       2.4415      0.00000
    416       2.5643      0.00000
    417       2.6692      0.00000
    418       2.7845      0.00000
```
The first 11 valence levels, from the gap outwards: −0.0697 −0.1534 −0.2141 −0.2517 −0.3012 −0.3611 −0.3869 −0.4294 −0.4614 −0.4971 −0.5545

Pattern 2, reversed: 50 cycles, energy −1213.8987 eV, root mean square force 0.794 eV/Å.

```
 spin component 2
 k-point     2 :       0.0000   -0.3333    0.3333
  band No.  band energies     occupation
    401      -0.5146      1.00000
    402      -0.4765      1.00000
    403      -0.4532      1.00000
    404      -0.4194      1.00000
    405      -0.3262      1.00000
    406      -0.2287      1.00000
    407       2.2314      0.00000
    408       2.4858      0.00000
    409       2.6384      0.00000
    410       2.8965      0.00000
    411       2.9574      0.00000
    412       2.9761      0.00000
 spin component 1
 k-point     3 :       0.3333   -0.3333    0.3333
  band No.  band energies     occupation
    407      -0.5115      1.00000
    408      -0.4790      1.00000
    409      -0.4530      1.00000
    410      -0.4176      1.00000
    411      -0.3298      1.00000
    412      -0.2434      1.00000
    413       1.9000      0.00000
    414       1.9402      0.00000
    415       2.2313      0.00000
    416       2.4621      0.00000
    417       2.4855      0.00000
    418       2.5288      0.00000
```
The first 11 valence levels, from the gap outwards: −0.2287 −0.3262 −0.4194 −0.4532 −0.4765 −0.5146 −0.5359 −0.5507 −0.5808 −0.6583 −0.6959

Pattern 3, forward: 32 cycles, energy −1213.9432 eV, root mean square force 0.704 eV/Å.

```
 spin component 2
 k-point     2 :       0.0000   -0.3333    0.3333
  band No.  band energies     occupation
    401      -0.5014      1.00000
    402      -0.4450      1.00000
    403      -0.4279      1.00000
    404      -0.3778      1.00000
    405      -0.3531      1.00000
    406      -0.3043      1.00000
    407       2.2738      0.00000
    408       2.4593      0.00000
    409       2.5648      0.00000
    410       2.6485      0.00000
    411       2.7207      0.00000
    412       2.7429      0.00000
 spin component 1
 k-point     3 :       0.3333   -0.3333    0.3333
  band No.  band energies     occupation
    407      -0.4966      1.00000
    408      -0.4728      1.00000
    409      -0.4418      1.00000
    410      -0.3714      1.00000
    411      -0.3501      1.00000
    412      -0.3052      1.00000
    413       1.1345      0.00000
    414       1.7948      0.00000
    415       2.2607      0.00000
    416       2.3357      0.00000
    417       2.4299      0.00000
    418       2.5048      0.00000
```
The first 11 valence levels, from the gap outwards: −0.3043 −0.3531 −0.3778 −0.4279 −0.4450 −0.5014 −0.5186 −0.5335 −0.5600 −0.6034 −0.6292

Pattern 3, reversed: 39 cycles, energy −1213.9613 eV, root mean square force 0.796 eV/Å.

```
 spin component 2
 k-point     2 :       0.0000   -0.3333    0.3333
  band No.  band energies     occupation
    401      -0.3372      1.00000
    402      -0.3004      1.00000
    403      -0.2705      1.00000
    404      -0.2578      1.00000
    405      -0.2281      1.00000
    406      -0.1735      1.00000
    407       2.6998      0.00000
    408       2.9560      0.00000
    409       2.9735      0.00000
    410       3.0101      0.00000
    411       3.0286      0.00000
    412       3.0771      0.00000
 spin component 1
 k-point     3 :       0.3333   -0.3333    0.3333
  band No.  band energies     occupation
    407      -0.3326      1.00000
    408      -0.3071      1.00000
    409      -0.2782      1.00000
    410      -0.2612      1.00000
    411      -0.2285      1.00000
    412      -0.1753      1.00000
    413       1.9730      0.00000
    414       2.0840      0.00000
    415       2.6787      0.00000
    416       2.9013      0.00000
    417       3.0031      0.00000
    418       3.0184      0.00000
```
The first 11 valence levels, from the gap outwards: −0.1735 −0.2281 −0.2578 −0.2705 −0.3004 −0.3372 −0.3436 −0.3681 −0.3869 −0.4495 −0.5072

| Pattern | Separation, forward (eV) | Reversed (eV) | Their mean (eV) | Less that at rest (meV) | Valence edge's shift (meV) | Conduction edge's shift (meV) |
| --- | --- | --- | --- | --- | --- | --- |
| 1 | 2.0100 | 1.9849 | 1.9975 | −515.1 | +164.8 | −350.3 |
| 2 | 2.2363 | 2.1975 | 2.2169 | −295.7 | +120.2 | −175.4 |
| 3 | 1.7933 | 2.2293 | 2.0113 | −501.3 | +49.9 | −451.3 |

The mean shift of the gap is −437.4 meV, with a standard error of 71.0 meV over the 3 patterns.

#### Main supercell at 300 K

Pattern 1, forward: 25 cycles, energy −1211.5375 eV, root mean square force 0.834 eV/Å.

```
 spin component 2
 k-point     2 :       0.0000   -0.3333    0.3333
  band No.  band energies     occupation
    401      -0.4492      1.00000
    402      -0.4451      1.00000
    403      -0.3311      1.00000
    404      -0.2126      1.00000
    405      -0.1636      1.00000
    406       0.0581      1.00000
    407       2.2072      0.00000
    408       2.2963      0.00000
    409       2.5826      0.00000
    410       2.7093      0.00000
    411       2.7508      0.00000
    412       2.8626      0.00000
 spin component 1
 k-point     3 :       0.3333   -0.3333    0.3333
  band No.  band energies     occupation
    407      -0.4395      1.00000
    408      -0.4235      1.00000
    409      -0.3147      1.00000
    410      -0.2074      1.00000
    411      -0.1634      1.00000
    412       0.0273      1.00000
    413       1.4394      0.00000
    414       2.0998      0.00000
    415       2.2088      0.00000
    416       2.3099      0.00000
    417       2.5756      0.00000
    418       2.7608      0.00000
```
The first 11 valence levels, from the gap outwards: 0.0581 −0.1636 −0.2126 −0.3311 −0.4451 −0.4492 −0.5187 −0.5505 −0.5565 −0.5879 −0.6804

Pattern 1, reversed: 34 cycles, energy −1211.6096 eV, root mean square force 0.870 eV/Å.

```
 spin component 2
 k-point     2 :       0.0000   -0.3333    0.3333
  band No.  band energies     occupation
    401      -0.3695      1.00000
    402      -0.3410      1.00000
    403      -0.3142      1.00000
    404      -0.2468      1.00000
    405      -0.2063      1.00000
    406      -0.1063      1.00000
    407       2.5607      0.00000
    408       2.6155      0.00000
    409       2.7018      0.00000
    410       2.7264      0.00000
    411       2.7827      0.00000
    412       2.8467      0.00000
 spin component 1
 k-point     3 :       0.3333   -0.3333    0.3333
  band No.  band energies     occupation
    407      -0.3934      1.00000
    408      -0.3347      1.00000
    409      -0.3133      1.00000
    410      -0.2290      1.00000
    411      -0.2113      1.00000
    412      -0.1036      1.00000
    413       1.5322      0.00000
    414       1.8707      0.00000
    415       2.3555      0.00000
    416       2.5749      0.00000
    417       2.6245      0.00000
    418       2.7619      0.00000
```
The first 11 valence levels, from the gap outwards: −0.1063 −0.2063 −0.2468 −0.3142 −0.3410 −0.3695 −0.4479 −0.4845 −0.5178 −0.5818 −0.6591

Pattern 2, forward: 41 cycles, energy −1211.7452 eV, root mean square force 0.774 eV/Å.

```
 spin component 2
 k-point     2 :       0.0000   -0.3333    0.3333
  band No.  band energies     occupation
    401      -0.3674      1.00000
    402      -0.3297      1.00000
    403      -0.1872      1.00000
    404      -0.0177      1.00000
    405       0.0374      1.00000
    406       0.1341      1.00000
    407       2.4793      0.00000
    408       2.5271      0.00000
    409       2.6551      0.00000
    410       2.7016      0.00000
    411       3.0145      0.00000
    412       3.0656      0.00000
 spin component 1
 k-point     3 :       0.3333   -0.3333    0.3333
  band No.  band energies     occupation
    407      -0.3665      1.00000
    408      -0.3238      1.00000
    409      -0.1831      1.00000
    410      -0.0376      1.00000
    411       0.0321      1.00000
    412       0.1403      1.00000
    413       1.9208      0.00000
    414       2.0074      0.00000
    415       2.3860      0.00000
    416       2.4611      0.00000
    417       2.4999      0.00000
    418       2.5888      0.00000
```
The first 11 valence levels, from the gap outwards: 0.1341 0.0374 −0.0177 −0.1872 −0.3297 −0.3674 −0.3836 −0.4678 −0.5025 −0.5769 −0.6042

Pattern 2, reversed: 31 cycles, energy −1211.4776 eV, root mean square force 0.875 eV/Å.

```
 spin component 2
 k-point     2 :       0.0000   -0.3333    0.3333
  band No.  band energies     occupation
    401      -0.5547      1.00000
    402      -0.5345      1.00000
    403      -0.4713      1.00000
    404      -0.4411      1.00000
    405      -0.3375      1.00000
    406      -0.2244      1.00000
    407       1.8983      0.00000
    408       2.2626      0.00000
    409       2.5597      0.00000
    410       2.6038      0.00000
    411       2.7629      0.00000
    412       2.8069      0.00000
 spin component 1
 k-point     3 :       0.3333   -0.3333    0.3333
  band No.  band energies     occupation
    407      -0.5593      1.00000
    408      -0.5212      1.00000
    409      -0.4714      1.00000
    410      -0.4506      1.00000
    411      -0.3339      1.00000
    412      -0.2373      1.00000
    413       1.7487      0.00000
    414       1.8006      0.00000
    415       1.9107      0.00000
    416       2.2587      0.00000
    417       2.3864      0.00000
    418       2.4288      0.00000
```
The first 11 valence levels, from the gap outwards: −0.2244 −0.3375 −0.4411 −0.4713 −0.5345 −0.5547 −0.6159 −0.6495 −0.7035 −0.7161 −0.7628

Pattern 3, forward: 30 cycles, energy −1211.2539 eV, root mean square force 0.811 eV/Å.

```
 spin component 2
 k-point     2 :       0.0000   -0.3333    0.3333
  band No.  band energies     occupation
    401      -0.4929      1.00000
    402      -0.4048      1.00000
    403      -0.3256      1.00000
    404      -0.3001      1.00000
    405      -0.2492      1.00000
    406      -0.1911      1.00000
    407       2.0700      0.00000
    408       2.3210      0.00000
    409       2.5096      0.00000
    410       2.5280      0.00000
    411       2.5984      0.00000
    412       2.6824      0.00000
 spin component 1
 k-point     3 :       0.3333   -0.3333    0.3333
  band No.  band energies     occupation
    407      -0.4757      1.00000
    408      -0.4219      1.00000
    409      -0.3417      1.00000
    410      -0.2984      1.00000
    411      -0.2323      1.00000
    412      -0.1883      1.00000
    413       0.8636      0.00000
    414       1.5285      0.00000
    415       2.0689      0.00000
    416       2.2103      0.00000
    417       2.2479      0.00000
    418       2.3392      0.00000
```
The first 11 valence levels, from the gap outwards: −0.1911 −0.2492 −0.3001 −0.3256 −0.4048 −0.4929 −0.5144 −0.5690 −0.6604 −0.6698 −0.6848

Pattern 3, reversed: 44 cycles, energy −1211.7717 eV, root mean square force 0.803 eV/Å.

```
 spin component 2
 k-point     2 :       0.0000   -0.3333    0.3333
  band No.  band energies     occupation
    401      -0.3069      1.00000
    402      -0.2763      1.00000
    403      -0.2516      1.00000
    404      -0.2219      1.00000
    405      -0.1714      1.00000
    406      -0.0928      1.00000
    407       2.6608      0.00000
    408       2.8100      0.00000
    409       2.8324      0.00000
    410       2.8519      0.00000
    411       2.9250      0.00000
    412       3.0301      0.00000
 spin component 1
 k-point     3 :       0.3333   -0.3333    0.3333
  band No.  band energies     occupation
    407      -0.3047      1.00000
    408      -0.2899      1.00000
    409      -0.2652      1.00000
    410      -0.2202      1.00000
    411      -0.1760      1.00000
    412      -0.0927      1.00000
    413       1.6443      0.00000
    414       1.6826      0.00000
    415       2.6111      0.00000
    416       2.7526      0.00000
    417       2.8541      0.00000
    418       3.0617      0.00000
```
The first 11 valence levels, from the gap outwards: −0.0928 −0.1714 −0.2219 −0.2516 −0.2763 −0.3069 −0.3194 −0.3617 −0.4671 −0.4854 −0.6108

| Pattern | Separation, forward (eV) | Reversed (eV) | Their mean (eV) | Less that at rest (meV) | Valence edge's shift (meV) | Conduction edge's shift (meV) |
| --- | --- | --- | --- | --- | --- | --- |
| 1 | 1.8224 | 1.8577 | 1.8400 | −672.5 | +210.2 | −462.4 |
| 2 | 1.8784 | 2.0556 | 1.9670 | −545.6 | +217.1 | −328.5 |
| 3 | 1.4162 | 1.7955 | 1.6059 | −906.7 | +138.6 | −768.1 |

The mean shift of the gap is −708.3 meV, with a standard error of 105.8 meV over the 3 patterns.

#### Main supercell at 600 K

Pattern 1, forward: 36 cycles, energy −1206.5755 eV, root mean square force 1.142 eV/Å.

```
 spin component 2
 k-point     2 :       0.0000   -0.3333    0.3333
  band No.  band energies     occupation
    401      -0.4132      1.00000
    402      -0.3834      1.00000
    403      -0.1644      1.00000
    404      -0.1101      1.00000
    405      -0.0667      1.00000
    406       0.2485      1.00000
    407       1.8363      0.00000
    408       2.1456      0.00000
    409       2.4827      0.00000
    410       2.5675      0.00000
    411       2.5993      0.00000
    412       2.7553      0.00000
 spin component 1
 k-point     3 :       0.3333   -0.3333    0.3333
  band No.  band energies     occupation
    407      -0.4341      1.00000
    408      -0.3193      1.00000
    409      -0.1409      1.00000
    410      -0.1079      1.00000
    411      -0.0543      1.00000
    412       0.2153      1.00000
    413       1.1682      0.00000
    414       1.8336      0.00000
    415       1.9680      0.00000
    416       2.1555      0.00000
    417       2.4835      0.00000
    418       2.6026      0.00000
```
The first 11 valence levels, from the gap outwards: 0.2485 −0.0667 −0.1101 −0.1644 −0.3834 −0.4132 −0.5027 −0.5116 −0.5728 −0.6339 −0.6961

Pattern 1, reversed: 31 cycles, energy −1207.2628 eV, root mean square force 1.110 eV/Å.

```
 spin component 2
 k-point     2 :       0.0000   -0.3333    0.3333
  band No.  band energies     occupation
    401      -0.3258      1.00000
    402      -0.3175      1.00000
    403      -0.2681      1.00000
    404      -0.2326      1.00000
    405      -0.0975      1.00000
    406      -0.0201      1.00000
    407       2.3316      0.00000
    408       2.4639      0.00000
    409       2.5879      0.00000
    410       2.6504      0.00000
    411       2.7049      0.00000
    412       2.7228      0.00000
 spin component 1
 k-point     3 :       0.3333   -0.3333    0.3333
  band No.  band energies     occupation
    407      -0.3288      1.00000
    408      -0.3187      1.00000
    409      -0.2629      1.00000
    410      -0.2156      1.00000
    411      -0.0960      1.00000
    412      -0.0172      1.00000
    413       1.3220      0.00000
    414       1.7336      0.00000
    415       2.3159      0.00000
    416       2.3460      0.00000
    417       2.4723      0.00000
    418       2.7184      0.00000
```
The first 11 valence levels, from the gap outwards: −0.0201 −0.0975 −0.2326 −0.2681 −0.3175 −0.3258 −0.3865 −0.4747 −0.5136 −0.6275 −0.6777

Pattern 2, forward: 31 cycles, energy −1207.4549 eV, root mean square force 0.964 eV/Å.

```
 spin component 2
 k-point     2 :       0.0000   -0.3333    0.3333
  band No.  band energies     occupation
    401      -0.2987      1.00000
    402      -0.2379      1.00000
    403      -0.1103      1.00000
    404       0.1548      1.00000
    405       0.2184      1.00000
    406       0.3438      1.00000
    407       1.9032      0.00000
    408       2.3356      0.00000
    409       2.3648      0.00000
    410       2.6317      0.00000
    411       2.9497      0.00000
    412       3.0254      0.00000
 spin component 1
 k-point     3 :       0.3333   -0.3333    0.3333
  band No.  band energies     occupation
    407      -0.2875      1.00000
    408      -0.2322      1.00000
    409      -0.1038      1.00000
    410       0.1313      1.00000
    411       0.2151      1.00000
    412       0.3476      1.00000
    413       1.6994      0.00000
    414       1.8003      0.00000
    415       1.9186      0.00000
    416       2.3059      0.00000
    417       2.3451      0.00000
    418       2.3900      0.00000
```
The first 11 valence levels, from the gap outwards: 0.3438 0.2184 0.1548 −0.1103 −0.2379 −0.2987 −0.3512 −0.4041 −0.4653 −0.5013 −0.6732

Pattern 2, reversed: 29 cycles, energy −1206.8927 eV, root mean square force 1.101 eV/Å.

```
 spin component 2
 k-point     2 :       0.0000   -0.3333    0.3333
  band No.  band energies     occupation
    401      -0.5672      1.00000
    402      -0.5427      1.00000
    403      -0.4653      1.00000
    404      -0.4340      1.00000
    405      -0.3255      1.00000
    406      -0.1477      1.00000
    407       1.4331      0.00000
    408       2.0024      0.00000
    409       2.1922      0.00000
    410       2.4751      0.00000
    411       2.5907      0.00000
    412       2.6587      0.00000
 spin component 1
 k-point     3 :       0.3333   -0.3333    0.3333
  band No.  band energies     occupation
    407      -0.5778      1.00000
    408      -0.5241      1.00000
    409      -0.4676      1.00000
    410      -0.4432      1.00000
    411      -0.3157      1.00000
    412      -0.1514      1.00000
    413       1.4245      0.00000
    414       1.5319      0.00000
    415       1.6394      0.00000
    416       2.0045      0.00000
    417       2.1955      0.00000
    418       2.3206      0.00000
```
The first 11 valence levels, from the gap outwards: −0.1477 −0.3255 −0.4340 −0.4653 −0.5427 −0.5672 −0.6018 −0.6656 −0.7098 −0.7715 −0.8901

Pattern 3, forward: 30 cycles, energy −1206.1907 eV, root mean square force 1.033 eV/Å.

```
 spin component 2
 k-point     2 :       0.0000   -0.3333    0.3333
  band No.  band energies     occupation
    401      -0.4368      1.00000
    402      -0.3715      1.00000
    403      -0.2430      1.00000
    404      -0.2272      1.00000
    405      -0.1250      1.00000
    406      -0.0403      1.00000
    407       1.7662      0.00000
    408       2.1459      0.00000
    409       2.3836      0.00000
    410       2.4193      0.00000
    411       2.4827      0.00000
    412       2.5540      0.00000
 spin component 1
 k-point     3 :       0.3333   -0.3333    0.3333
  band No.  band energies     occupation
    407      -0.4212      1.00000
    408      -0.3834      1.00000
    409      -0.2442      1.00000
    410      -0.2376      1.00000
    411      -0.1037      1.00000
    412      -0.0368      1.00000
    413       0.4330      0.00000
    414       1.1885      0.00000
    415       1.7681      0.00000
    416       1.9527      0.00000
    417       2.0445      0.00000
    418       2.1533      0.00000
```
The first 11 valence levels, from the gap outwards: −0.0403 −0.1250 −0.2272 −0.2430 −0.3715 −0.4368 −0.4675 −0.5550 −0.6988 −0.7635 −0.7785

Pattern 3, reversed: 33 cycles, energy −1207.0170 eV, root mean square force 1.038 eV/Å.

```
 spin component 2
 k-point     2 :       0.0000   -0.3333    0.3333
  band No.  band energies     occupation
    401      -0.2767      1.00000
    402      -0.2439      1.00000
    403      -0.2304      1.00000
    404      -0.1500      1.00000
    405      -0.1283      1.00000
    406      -0.0070      1.00000
    407       2.6315      0.00000
    408       2.6878      0.00000
    409       2.7247      0.00000
    410       2.7748      0.00000
    411       2.8221      0.00000
    412       3.0086      0.00000
 spin component 1
 k-point     3 :       0.3333   -0.3333    0.3333
  band No.  band energies     occupation
    407      -0.2713      1.00000
    408      -0.2487      1.00000
    409      -0.2204      1.00000
    410      -0.1561      1.00000
    411      -0.1417      1.00000
    412      -0.0067      1.00000
    413       1.2592      0.00000
    414       1.3485      0.00000
    415       2.5097      0.00000
    416       2.6712      0.00000
    417       2.7764      0.00000
    418       3.0136      0.00000
```
The first 11 valence levels, from the gap outwards: −0.0070 −0.1283 −0.1500 −0.2304 −0.2439 −0.2767 −0.2852 −0.3403 −0.4294 −0.5035 −0.6460

| Pattern | Separation, forward (eV) | Reversed (eV) | Their mean (eV) | Less that at rest (meV) | Valence edge's shift (meV) | Conduction edge's shift (meV) |
| --- | --- | --- | --- | --- | --- | --- |
| 1 | 1.4100 | 1.5866 | 1.4983 | −1014.3 | +330.8 | −683.5 |
| 2 | 1.4688 | 1.7148 | 1.5918 | −920.8 | +336.9 | −583.9 |
| 3 | 0.8934 | 1.3715 | 1.1324 | −1380.2 | +239.5 | −1140.6 |

The mean shift of the gap is −1105.1 meV, with a standard error of 140.2 meV over the 3 patterns.

### The small supercell, of 50 atoms

At rest its 409 electrons fill 206 and 203 bands in the two spins. VASP's settings, its cycles and its levels round the gap were:

```
ENCUT = 500
EDIFF = 1.4999999999999999e-05
NBANDS = 251
ISMEAR = 0
SIGMA = 0.02
ISPIN = 2
NUPDOWN = 3
LDAU = True
LDAUL = -1 -1 -1 -1 2 -1 -1 -1
LDAUU = 0.0 0.0 0.0 0.0 2.5 0.0 0.0 0.0
METAGGA = R2SCAN
LUSE_VDW = True
BPARAM = 11.95
CPARAM = 0.0093
ISYM = -1
```

```
       N       E                     dE             d eps       ncg     rms          rms(c)
DAV:   1     0.101114674292E+05    0.10111E+05   -0.17323E+05  3320   0.216E+03
DAV:   2     0.193598529618E+04   -0.81755E+04   -0.76278E+04  3710   0.969E+02
DAV:   3    -0.362738743484E+03   -0.22987E+04   -0.21393E+04  4555   0.551E+02
DAV:   4    -0.775063485236E+03   -0.41232E+03   -0.39888E+03  5950   0.277E+02
DAV:   5    -0.800475457847E+03   -0.25412E+02   -0.24501E+02  5850   0.699E+01
DAV:   6    -0.802076969883E+03   -0.16015E+01   -0.15602E+01  5530   0.161E+01    0.892E+01
DAV:   7    -0.618719508458E+03    0.18336E+03   -0.16868E+02  5030   0.582E+01    0.679E+01
DAV:   8    -0.616427183864E+03    0.22923E+01   -0.19505E+02  5440   0.682E+01    0.100E+02
DAV:   9    -0.612061851213E+03    0.43653E+01   -0.12305E+01  5530   0.147E+01    0.940E+01
DAV:  10    -0.607404745990E+03    0.46571E+01   -0.73594E+00  5840   0.145E+01    0.741E+01
DAV:  11    -0.606391855683E+03    0.10129E+01   -0.14083E+00  5580   0.740E+00    0.587E+01
DAV:  12    -0.605106832241E+03    0.12850E+01   -0.59323E+01  5560   0.240E+01    0.464E+01
DAV:  13    -0.606537377702E+03   -0.14305E+01   -0.19564E+00  4770   0.717E+00    0.376E+01
DAV:  14    -0.607828244926E+03   -0.12909E+01   -0.55962E-01  5710   0.875E+00    0.260E+01
DAV:  15    -0.608325059421E+03   -0.49681E+00   -0.56804E-01  5660   0.807E+00    0.147E+01
DAV:  16    -0.608333520741E+03   -0.84613E-02   -0.33694E-01  5820   0.474E+00    0.939E+00
DAV:  17    -0.608369318053E+03   -0.35797E-01   -0.10664E-01  5600   0.225E+00    0.600E+00
DAV:  18    -0.608388346086E+03   -0.19028E-01   -0.31063E-02  5710   0.187E+00    0.323E+00
DAV:  19    -0.608387296008E+03    0.10501E-02   -0.14167E-02  5670   0.105E+00    0.237E+00
DAV:  20    -0.608384160722E+03    0.31353E-02   -0.10234E-02  5550   0.746E-01    0.155E+00
DAV:  21    -0.608382490130E+03    0.16706E-02   -0.34942E-03  5160   0.702E-01    0.571E-01
DAV:  22    -0.608381956199E+03    0.53393E-03   -0.30527E-03  5730   0.336E-01    0.393E-01
DAV:  23    -0.608381705404E+03    0.25080E-03   -0.57603E-04  4770   0.148E-01    0.332E-01
DAV:  24    -0.608381204794E+03    0.50061E-03   -0.33254E-04  5150   0.337E-01    0.207E-01
DAV:  25    -0.608381032023E+03    0.17277E-03   -0.59773E-04  5480   0.223E-01    0.118E-01
DAV:  26    -0.608381030896E+03    0.11271E-05   -0.22527E-04  4420   0.608E-02    0.767E-02
DAV:  27    -0.608381001546E+03    0.29350E-04   -0.17169E-05  2530   0.773E-02    0.774E-02
DAV:  28    -0.608381010096E+03   -0.85494E-05   -0.78590E-05  3440   0.585E-02
   1 F= -.60838101E+03 E0= -.60838101E+03  d E =-.313932E-61  mag=     3.0000
```

```
 spin component 2
 k-point     2 :       0.0000    0.0000    0.3333
  band No.  band energies     occupation
    198      -0.6034      1.00000
    199      -0.4953      1.00000
    200      -0.4639      1.00000
    201      -0.3963      1.00000
    202      -0.3625      1.00000
    203      -0.3111      1.00000
    204       2.7250      0.00000
    205       2.9378      0.00000
    206       3.0900      0.00000
    207       3.1187      0.00000
    208       3.1369      0.00000
    209       3.1624      0.00000
 spin component 1
 k-point     3 :       0.0000   -0.3333    0.3333
  band No.  band energies     occupation
    201      -0.5918      1.00000
    202      -0.4933      1.00000
    203      -0.4592      1.00000
    204      -0.4292      1.00000
    205      -0.3603      1.00000
    206      -0.3235      1.00000
    207       2.1969      0.00000
    208       2.3735      0.00000
    209       2.7483      0.00000
    210       2.9444      0.00000
    211       3.1121      0.00000
    212       3.1667      0.00000
```

In the supercell's zone the valence edge lies at (0, 0, 0.333) in spin 2 (the other spin's is within 10 meV), and the conduction edge at (0, −0.333, 0.333) in spin 1. The gap at rest is 2.1969 − (−0.3111) = 2.5080 eV, the energy is −608.3810 eV, and the root mean square force 0.023 eV/Å.

Vibrations mix levels that are closer than a phonon's energy, which here reaches 149 meV. So each edge is followed as the mean of a group of levels, cut off at the widest spacing that starts within 100 meV of the edge and ends beyond 35 meV. That is the mean of 3 levels within 0.085 eV for the valence edge, at −0.3566 eV, and one level for the conduction edge, at 2.1969 eV. Their separation at rest is 2.5535 eV, and its change is taken as the gap's shift.

#### Small supercell at 300 K

Pattern 1, forward: 25 cycles, energy −605.9538 eV, root mean square force 0.753 eV/Å.

```
 spin component 2
 k-point     2 :       0.0000    0.0000    0.3333
  band No.  band energies     occupation
    198      -0.8695      1.00000
    199      -0.6630      1.00000
    200      -0.5821      1.00000
    201      -0.2277      1.00000
    202      -0.1268      1.00000
    203       0.1579      1.00000
    204       1.9233      0.00000
    205       2.5648      0.00000
    206       2.8260      0.00000
    207       3.0899      0.00000
    208       3.0951      0.00000
    209       3.1394      0.00000
 spin component 1
 k-point     3 :       0.0000   -0.3333    0.3333
  band No.  band energies     occupation
    201      -0.8703      1.00000
    202      -0.6488      1.00000
    203      -0.5613      1.00000
    204      -0.2288      1.00000
    205      -0.1350      1.00000
    206       0.1351      1.00000
    207       1.9000      0.00000
    208       2.2407      0.00000
    209       2.2961      0.00000
    210       2.5854      0.00000
    211       2.8340      0.00000
    212       3.7452      0.00000
```

Pattern 1, reversed: 28 cycles, energy −605.6254 eV, root mean square force 0.802 eV/Å.

```
 spin component 2
 k-point     2 :       0.0000    0.0000    0.3333
  band No.  band energies     occupation
    198      -0.9305      1.00000
    199      -0.8029      1.00000
    200      -0.5046      1.00000
    201      -0.1717      1.00000
    202      -0.1053      1.00000
    203      -0.0059      1.00000
    204       1.7364      0.00000
    205       2.1913      0.00000
    206       3.1351      0.00000
    207       3.1733      0.00000
    208       3.2459      0.00000
    209       3.3920      0.00000
 spin component 1
 k-point     3 :       0.0000   -0.3333    0.3333
  band No.  band energies     occupation
    201      -0.9555      1.00000
    202      -0.8566      1.00000
    203      -0.4790      1.00000
    204      -0.1650      1.00000
    205      -0.1029      1.00000
    206      -0.0050      1.00000
    207       1.7311      0.00000
    208       2.1278      0.00000
    209       2.1831      0.00000
    210       2.3258      0.00000
    211       3.3887      0.00000
    212       3.5930      0.00000
```

Pattern 2, forward: 30 cycles, energy −605.9541 eV, root mean square force 0.755 eV/Å.

```
 spin component 2
 k-point     2 :       0.0000    0.0000    0.3333
  band No.  band energies     occupation
    198      -0.6705      1.00000
    199      -0.5941      1.00000
    200      -0.5727      1.00000
    201      -0.5086      1.00000
    202      -0.4546      1.00000
    203      -0.2833      1.00000
    204       2.3460      0.00000
    205       2.6064      0.00000
    206       2.8168      0.00000
    207       2.8461      0.00000
    208       2.8865      0.00000
    209       2.9839      0.00000
 spin component 1
 k-point     3 :       0.0000   -0.3333    0.3333
  band No.  band energies     occupation
    201      -0.6674      1.00000
    202      -0.5982      1.00000
    203      -0.5831      1.00000
    204      -0.5245      1.00000
    205      -0.4501      1.00000
    206      -0.2797      1.00000
    207       1.8419      0.00000
    208       1.9784      0.00000
    209       2.3583      0.00000
    210       2.6202      0.00000
    211       2.9810      0.00000
    212       3.0135      0.00000
```

Pattern 2, reversed: 32 cycles, energy −605.5343 eV, root mean square force 0.850 eV/Å.

```
 spin component 2
 k-point     2 :       0.0000    0.0000    0.3333
  band No.  band energies     occupation
    198      -0.4553      1.00000
    199      -0.4001      1.00000
    200      -0.3638      1.00000
    201      -0.3117      1.00000
    202      -0.2538      1.00000
    203      -0.1121      1.00000
    204       2.7800      0.00000
    205       2.8869      0.00000
    206       3.1307      0.00000
    207       3.3205      0.00000
    208       3.3612      0.00000
    209       3.4015      0.00000
 spin component 1
 k-point     3 :       0.0000   -0.3333    0.3333
  band No.  band energies     occupation
    201      -0.4462      1.00000
    202      -0.4026      1.00000
    203      -0.3577      1.00000
    204      -0.3117      1.00000
    205      -0.2665      1.00000
    206      -0.1183      1.00000
    207       2.3973      0.00000
    208       2.6788      0.00000
    209       2.8304      0.00000
    210       2.8929      0.00000
    211       3.1452      0.00000
    212       3.3607      0.00000
```

| Pattern | Separation, forward (eV) | Reversed (eV) | Their mean (eV) | Less that at rest (meV) | Valence edge's shift (meV) | Conduction edge's shift (meV) |
| --- | --- | --- | --- | --- | --- | --- |
| 1 | 1.9655 | 1.8254 | 1.8955 | −658.1 | +276.7 | −381.3 |
| 2 | 2.2574 | 2.6232 | 2.4403 | −113.2 | +36.0 | −77.3 |

The mean shift of the gap is −385.7 meV, with a standard error of 272.4 meV over the 2 patterns.

### Wider groups of levels

Displacements also make the edge's levels repel those a little further out. That narrows the gap in the real crystal too, but a supercell holds only a few of those levels, and one that happens to lie close can push far too hard. In a flat band the outermost level is also just that of the site which the displacements favour most. The mean of a wider group, cut off at the widest spacing between 0.15 and 0.35 eV from the edge, has none of these effects among its own levels, real or not, though it keeps those with deeper ones, and may take in other bands that move differently. Its difference from the edge's own shift is counted as an error. In the main supercell the wide groups have 11 and 4 of the valence and conduction levels, whose means lie 2.7068 eV apart at rest. In the small supercell the wide groups have 6 and 2 of the valence and conduction levels, whose means lie 2.7239 eV apart at rest.

| Supercell | T (K) | Pattern | Separation, forward (eV) | Reversed (eV) | Their mean less that at rest (meV) |
| --- | --- | --- | --- | --- | --- |
| Main | 0 | 1 | 2.5770 | 2.5825 | −127.1 |
| Main | 0 | 2 | 2.6484 | 2.6280 | −68.6 |
| Main | 0 | 3 | 2.3591 | 2.7386 | −158.0 |
| Main | 300 | 1 | 2.4179 | 2.4720 | −261.9 |
| Main | 300 | 2 | 2.4907 | 2.4762 | −223.4 |
| Main | 300 | 3 | 2.1280 | 2.4968 | −394.4 |
| Main | 600 | 1 | 2.1274 | 2.2877 | −499.3 |
| Main | 600 | 2 | 2.1424 | 2.2065 | −532.3 |
| Main | 600 | 3 | 1.7635 | 2.2418 | −704.2 |
| Small | 300 | 1 | 2.4555 | 2.3496 | −321.4 |
| Small | 300 | 2 | 2.4241 | 2.8542 | −84.8 |

### The amplitudes against DFT's forces

The displaced supercells also test the amplitudes. DFT's forces F do the work W = −F·u against the displacements u, which for harmonic motion is twice the energy E above rest. So 2E − W/2 is the quadratic part of DFT's energy, which should equal the potential's harmonic energy, and W/2 − E is the quartic part.

| T (K) | Pattern | Potential's harmonic energy (eV) | E, mean of the pair (eV) | W, mean of the pair (eV) | Quadratic part (eV) | Quartic part (eV) |
| --- | --- | --- | --- | --- | --- | --- |
| 0 | 1 | 2.743 | 2.882 | 5.802 | 2.863 | 0.019 |
| 0 | 2 | 2.743 | 2.898 | 5.823 | 2.885 | 0.013 |
| 0 | 3 | 2.743 | 2.894 | 5.802 | 2.887 | 0.007 |
| 300 | 1 | 4.750 | 5.273 | 11.230 | 4.931 | 0.342 |
| 300 | 2 | 4.750 | 5.235 | 10.963 | 4.989 | 0.246 |
| 300 | 3 | 4.750 | 5.334 | 11.487 | 4.924 | 0.410 |
| 600 | 1 | 8.183 | 9.927 | 22.895 | 8.407 | 1.520 |
| 600 | 2 | 8.183 | 9.672 | 21.674 | 8.508 | 1.164 |
| 600 | 3 | 8.183 | 10.242 | 24.155 | 8.407 | 1.835 |

The mean work over twice the potential's mean harmonic energy is r = 1.059 at 0 K, r = 1.182 at 300 K and r = 1.400 at 600 K. A ratio above 1, from either part, means that DFT's own amplitudes would be smaller. Their squares, and with them the shift, go as 1/√r at 0 K and nearer to 1/r when warm.

### Polar waves longer than the supercell

A periodic supercell holds no wave longer than itself, and so misses the long-range field of those longitudinal optical phonons, which binds a free electron and a free hole. That part is added by Fröhlich's model, to lowest order, over a sphere of wave vectors with the volume of the supercell's zone. Its radius is q = (6π²/1391)^(1/3) = 0.3492 Å⁻¹. A phonon of energy ħω and strength s moves an edge of mass m into the gap by s (e²k/π) [(n + 1) arctan(q/k) + (n/2) ln|(q − k)/(q + k)|], where k = √(2mω/ħ), n is its Bose occupation and e² = 14.400 eV Å. The second term, for absorption, works against the first, so this part need not grow on warming. Its singularity at q = k is rounded off over a tenth of k.

The phonons and strengths are the poles of the inverse of the direction-averaged permittivity, from this structure's Born charges, modes at Γ and electronic permittivity, ε∞ = 2.438. Those three are taken from the calculation of the permittivity and Born charges, by perturbation theory and finite displacements. The strengths add up to 0.3017, which is 1/ε∞ less the inverse of the static permittivity. The bands' curvatures are second differences of VASP's r²SCAN levels in the relaxed structure, at each edge and 0.05 Å⁻¹ to either side of it:

| Inverse mass (1/mₑ) | Along x | Along y | Along z |
| --- | --- | --- | --- |
| Holes | 0.052 | 0.010 | 0.073 |
| Electrons | 0.026 | 0.021 | 0.031 |

The masses are the inverses of these, and are capped at 50 electron masses. An inverse mass under 0.1 means that the level moves by under 1 meV over that step, or the wrong way, so it shows little more than that the band is flat there. The formula is averaged over 400 directions d, along each of which the inverse mass is the sum of d²/m over x, y and z. Those masses are from a run without a U that started from parallel spins, and the permittivity has its own calculation's spin order and U, so they need not be of the supercell's electronic state.

| Phonon (meV) | Strength s | Hole at 0 K (meV) | Electron at 0 K (meV) | Hole at 300 K (meV) | Electron at 300 K (meV) | Hole at 600 K (meV) | Electron at 600 K (meV) |
| --- | --- | --- | --- | --- | --- | --- | --- |
| 3.58 | 0.0008 | 0.6 | 0.8 | 3.3 | 3.0 | 6.1 | 5.4 |
| 4.08 | 0.0014 | 1.2 | 1.4 | 5.0 | 4.3 | 9.2 | 7.5 |
| 5.05 | 0.0005 | 0.4 | 0.5 | 1.4 | 1.0 | 2.5 | 1.6 |
| 5.25 | 0.0022 | 1.9 | 2.3 | 6.0 | 4.3 | 10.4 | 6.5 |
| 5.49 | 0.0019 | 1.7 | 2.0 | 5.1 | 3.4 | 8.8 | 5.0 |
| 5.63 | 0.0005 | 0.5 | 0.6 | 1.3 | 0.9 | 2.3 | 1.2 |
| 5.80 | 0.0040 | 3.6 | 4.3 | 9.8 | 6.2 | 16.8 | 8.4 |
| 6.21 | 0.0020 | 1.9 | 2.2 | 4.6 | 2.6 | 7.7 | 3.1 |
| 6.71 | 0.0010 | 0.9 | 1.1 | 2.0 | 1.0 | 3.3 | 0.9 |
| 7.03 | 0.0013 | 1.2 | 1.4 | 2.5 | 1.1 | 4.0 | 0.6 |
| 7.20 | 0.0010 | 1.0 | 1.2 | 2.0 | 0.8 | 3.1 | 0.3 |
| 7.41 | 0.0003 | 0.3 | 0.3 | 0.5 | 0.2 | 0.8 | 0.0 |
| 7.76 | 0.0007 | 0.7 | 0.8 | 1.2 | 0.3 | 1.8 | −0.3 |
| 7.94 | 0.0012 | 1.2 | 1.3 | 1.9 | 0.4 | 2.9 | −0.6 |
| 8.25 | 0.0011 | 1.1 | 1.3 | 1.8 | 0.2 | 2.5 | −1.0 |
| 8.49 | 0.0007 | 0.7 | 0.9 | 1.1 | 0.1 | 1.6 | −0.8 |
| 8.65 | 0.0006 | 0.6 | 0.7 | 0.9 | 0.0 | 1.2 | −0.8 |
| 8.90 | 0.0002 | 0.2 | 0.3 | 0.3 | 0.0 | 0.4 | −0.3 |
| 9.47 | 0.0047 | 4.9 | 5.6 | 6.1 | −1.2 | 7.4 | −9.4 |
| 9.67 | 0.0036 | 3.8 | 4.3 | 4.5 | −1.1 | 5.3 | −7.7 |
| 9.90 | 0.0024 | 2.6 | 3.0 | 2.9 | −0.9 | 3.4 | −5.6 |
| 10.30 | 0.0004 | 0.4 | 0.5 | 0.5 | −0.2 | 0.5 | −1.0 |
| 10.62 | 0.0022 | 2.4 | 2.7 | 2.4 | −1.2 | 2.4 | −6.0 |
| 10.87 | 0.0008 | 0.8 | 1.0 | 0.8 | −0.4 | 0.8 | −2.1 |
| 11.07 | 0.0007 | 0.8 | 0.9 | 0.7 | −0.4 | 0.7 | −2.0 |
| 11.33 | 0.0006 | 0.6 | 0.7 | 0.5 | −0.3 | 0.5 | −1.6 |
| 11.62 | 0.0022 | 2.5 | 2.8 | 2.1 | −1.3 | 1.7 | −6.3 |
| 11.92 | 0.0001 | 0.2 | 0.2 | 0.1 | −0.1 | 0.1 | −0.4 |
| 12.09 | 0.0013 | 1.5 | 1.7 | 1.2 | −0.7 | 0.8 | −3.7 |
| 12.26 | 0.0021 | 2.4 | 2.7 | 1.9 | −1.1 | 1.2 | −5.8 |
| 12.52 | 0.0008 | 0.9 | 1.0 | 0.7 | −0.4 | 0.4 | −2.2 |
| 12.95 | 0.0029 | 3.2 | 3.6 | 2.3 | −1.1 | 1.2 | −7.3 |
| 13.51 | 0.0012 | 1.4 | 1.6 | 1.0 | −0.4 | 0.4 | −2.9 |
| 13.79 | 0.0003 | 0.3 | 0.4 | 0.2 | −0.1 | 0.1 | −0.6 |
| 14.18 | 0.0029 | 3.3 | 3.7 | 2.1 | −0.4 | 0.6 | −5.8 |
| 14.57 | 0.0021 | 2.5 | 2.8 | 1.5 | −0.1 | 0.3 | −3.9 |
| 15.16 | 0.0009 | 1.0 | 1.2 | 0.6 | 0.1 | 0.1 | −1.4 |
| 15.49 | 0.0041 | 4.9 | 5.4 | 2.8 | 0.6 | 0.1 | −5.9 |
| 16.07 | 0.0073 | 8.6 | 9.6 | 4.9 | 1.9 | −0.3 | −8.6 |
| 16.66 | 0.0013 | 1.5 | 1.7 | 0.8 | 0.5 | −0.1 | −1.2 |
| 16.80 | 0.0021 | 2.5 | 2.8 | 1.4 | 0.8 | −0.2 | −1.9 |
| 17.32 | 0.0024 | 2.9 | 3.2 | 1.6 | 1.1 | −0.3 | −1.8 |
| 17.67 | 0.0025 | 3.0 | 3.3 | 1.6 | 1.3 | −0.4 | −1.6 |
| 18.46 | 0.0050 | 6.0 | 6.7 | 3.1 | 3.1 | −1.0 | −2.1 |
| 18.80 | 0.0024 | 3.0 | 3.3 | 1.5 | 1.6 | −0.5 | −0.8 |
| 18.99 | 0.0034 | 4.2 | 4.7 | 2.2 | 2.3 | −0.8 | −1.0 |
| 19.43 | 0.0027 | 3.4 | 3.7 | 1.7 | 2.0 | −0.6 | −0.6 |
| 19.90 | 0.0062 | 7.7 | 8.5 | 4.0 | 4.8 | −1.5 | −0.7 |
| 20.20 | 0.0003 | 0.4 | 0.4 | 0.2 | 0.2 | −0.1 | 0.0 |
| 20.97 | 0.0021 | 2.6 | 2.9 | 1.4 | 1.8 | −0.5 | 0.2 |
| 22.00 | 0.0035 | 4.4 | 4.8 | 2.3 | 3.2 | −0.8 | 0.8 |
| 22.42 | 0.0003 | 0.4 | 0.4 | 0.2 | 0.3 | −0.1 | 0.1 |
| 22.71 | 0.0011 | 1.4 | 1.5 | 0.7 | 1.1 | −0.2 | 0.4 |
| 23.67 | 0.0005 | 0.6 | 0.7 | 0.4 | 0.5 | −0.1 | 0.2 |
| 24.16 | 0.0006 | 0.8 | 0.9 | 0.5 | 0.7 | −0.1 | 0.3 |
| 24.73 | 0.0002 | 0.3 | 0.3 | 0.2 | 0.2 | 0.0 | 0.1 |
| 25.35 | 0.0051 | 6.6 | 7.1 | 3.9 | 5.6 | −0.5 | 3.0 |
| 26.29 | 0.0002 | 0.2 | 0.2 | 0.1 | 0.2 | 0.0 | 0.1 |
| 26.71 | 0.0007 | 0.8 | 0.9 | 0.5 | 0.7 | 0.0 | 0.5 |
| 27.46 | 0.0011 | 1.4 | 1.6 | 0.9 | 1.3 | 0.0 | 0.8 |
| 27.64 | 0.0008 | 1.0 | 1.1 | 0.6 | 0.9 | 0.0 | 0.6 |
| 27.96 | 0.0037 | 4.9 | 5.3 | 3.2 | 4.4 | 0.3 | 2.9 |
| 28.42 | 0.0008 | 1.0 | 1.1 | 0.7 | 0.9 | 0.1 | 0.6 |
| 28.74 | 0.0044 | 5.8 | 6.3 | 3.9 | 5.3 | 0.6 | 3.7 |
| 28.97 | 0.0002 | 0.3 | 0.3 | 0.2 | 0.3 | 0.0 | 0.2 |
| 29.03 | 0.0014 | 1.8 | 2.0 | 1.2 | 1.7 | 0.2 | 1.2 |
| 29.68 | 0.0074 | 9.8 | 10.5 | 6.8 | 9.1 | 1.5 | 6.5 |
| 29.93 | 0.0028 | 3.8 | 4.1 | 2.6 | 3.5 | 0.6 | 2.5 |
| 30.21 | 0.0020 | 2.7 | 2.9 | 1.9 | 2.5 | 0.5 | 1.8 |
| 30.79 | 0.0025 | 3.3 | 3.6 | 2.4 | 3.2 | 0.7 | 2.3 |
| 31.02 | 0.0008 | 1.0 | 1.1 | 0.8 | 1.0 | 0.2 | 0.7 |
| 32.02 | 0.0035 | 4.7 | 5.0 | 3.5 | 4.5 | 1.3 | 3.4 |
| 32.33 | 0.0039 | 5.2 | 5.6 | 3.9 | 5.0 | 1.6 | 3.9 |
| 33.06 | 0.0004 | 0.6 | 0.6 | 0.5 | 0.6 | 0.2 | 0.5 |
| 33.43 | 0.0002 | 0.2 | 0.3 | 0.2 | 0.2 | 0.1 | 0.2 |
| 33.98 | 0.0005 | 0.7 | 0.8 | 0.6 | 0.7 | 0.3 | 0.6 |
| 34.27 | 0.0058 | 7.8 | 8.4 | 6.2 | 7.6 | 3.1 | 6.1 |
| 34.85 | 0.0016 | 2.2 | 2.3 | 1.7 | 2.1 | 0.9 | 1.7 |
| 35.36 | 0.0002 | 0.3 | 0.3 | 0.2 | 0.2 | 0.1 | 0.2 |
| 35.76 | 0.0019 | 2.5 | 2.7 | 2.1 | 2.5 | 1.2 | 2.1 |
| 35.95 | 0.0008 | 1.1 | 1.2 | 0.9 | 1.1 | 0.5 | 0.9 |
| 36.35 | 0.0047 | 6.4 | 6.8 | 5.3 | 6.3 | 3.1 | 5.3 |
| 37.11 | 0.0002 | 0.3 | 0.4 | 0.3 | 0.3 | 0.2 | 0.3 |
| 37.74 | 0.0023 | 3.2 | 3.4 | 2.7 | 3.2 | 1.7 | 2.7 |
| 38.37 | 0.0007 | 0.9 | 1.0 | 0.8 | 0.9 | 0.5 | 0.8 |
| 38.80 | 0.0045 | 6.2 | 6.6 | 5.3 | 6.2 | 3.5 | 5.3 |
| 39.49 | 0.0053 | 7.2 | 7.7 | 6.3 | 7.3 | 4.3 | 6.3 |
| 40.74 | 0.0037 | 5.1 | 5.4 | 4.5 | 5.1 | 3.2 | 4.5 |
| 41.93 | 0.0040 | 5.6 | 5.9 | 5.0 | 5.6 | 3.6 | 5.0 |
| 42.85 | 0.0030 | 4.2 | 4.5 | 3.8 | 4.3 | 2.8 | 3.8 |
| 43.78 | 0.0011 | 1.6 | 1.7 | 1.4 | 1.6 | 1.1 | 1.4 |
| 47.01 | 0.0051 | 7.1 | 7.5 | 6.6 | 7.2 | 5.3 | 6.6 |
| 48.24 | 0.0008 | 1.1 | 1.2 | 1.0 | 1.1 | 0.8 | 1.0 |
| 48.31 | 0.0004 | 0.5 | 0.6 | 0.5 | 0.5 | 0.4 | 0.5 |
| 49.13 | 0.0015 | 2.2 | 2.3 | 2.0 | 2.2 | 1.7 | 2.1 |
| 49.72 | 0.0035 | 4.9 | 5.2 | 4.6 | 5.0 | 3.9 | 4.7 |
| 51.30 | 0.0017 | 2.3 | 2.5 | 2.2 | 2.4 | 1.9 | 2.2 |
| 52.81 | 0.0007 | 1.1 | 1.1 | 1.0 | 1.1 | 0.9 | 1.0 |
| 54.09 | 0.0023 | 3.3 | 3.5 | 3.2 | 3.4 | 2.7 | 3.2 |
| 54.40 | 0.0052 | 7.4 | 7.8 | 7.1 | 7.6 | 6.2 | 7.2 |
| 57.23 | 0.0017 | 2.5 | 2.6 | 2.4 | 2.5 | 2.1 | 2.4 |
| 58.16 | 0.0046 | 6.7 | 7.0 | 6.4 | 6.9 | 5.8 | 6.5 |
| 58.80 | 0.0011 | 1.6 | 1.6 | 1.5 | 1.6 | 1.4 | 1.5 |
| 60.78 | 0.0002 | 0.3 | 0.4 | 0.3 | 0.4 | 0.3 | 0.3 |
| 62.18 | 0.0004 | 0.5 | 0.5 | 0.5 | 0.5 | 0.5 | 0.5 |
| 62.49 | 0.0007 | 1.0 | 1.1 | 1.0 | 1.0 | 0.9 | 1.0 |
| 62.97 | 0.0004 | 0.6 | 0.6 | 0.6 | 0.6 | 0.5 | 0.6 |
| 63.65 | 0.0002 | 0.2 | 0.2 | 0.2 | 0.2 | 0.2 | 0.2 |
| 66.47 | 0.0012 | 1.7 | 1.8 | 1.7 | 1.8 | 1.5 | 1.7 |
| 67.95 | 0.0005 | 0.8 | 0.8 | 0.8 | 0.8 | 0.7 | 0.8 |
| 69.51 | 0.0045 | 6.6 | 6.8 | 6.5 | 6.8 | 6.0 | 6.6 |
| 70.52 | 0.0001 | 0.2 | 0.2 | 0.2 | 0.2 | 0.2 | 0.2 |
| 70.74 | 0.0007 | 1.1 | 1.1 | 1.1 | 1.1 | 1.0 | 1.1 |
| 71.21 | 0.0010 | 1.5 | 1.5 | 1.4 | 1.5 | 1.4 | 1.5 |
| 72.05 | 0.0022 | 3.2 | 3.3 | 3.1 | 3.3 | 3.0 | 3.2 |
| 72.51 | 0.0014 | 2.1 | 2.2 | 2.0 | 2.1 | 1.9 | 2.1 |
| 73.02 | 0.0009 | 1.3 | 1.4 | 1.3 | 1.4 | 1.2 | 1.3 |
| 73.64 | 0.0017 | 2.4 | 2.5 | 2.4 | 2.5 | 2.3 | 2.5 |
| 74.25 | 0.0040 | 5.8 | 6.1 | 5.8 | 6.0 | 5.5 | 5.9 |
| 75.68 | 0.0027 | 4.0 | 4.1 | 3.9 | 4.1 | 3.7 | 4.0 |
| 75.78 | 0.0007 | 1.1 | 1.1 | 1.1 | 1.1 | 1.0 | 1.1 |
| 76.22 | 0.0079 | 11.7 | 12.1 | 11.5 | 12.0 | 11.0 | 11.8 |
| 76.76 | 0.0004 | 0.5 | 0.6 | 0.5 | 0.6 | 0.5 | 0.5 |
| 77.50 | 0.0002 | 0.3 | 0.3 | 0.3 | 0.3 | 0.3 | 0.3 |
| 79.29 | 0.0053 | 7.8 | 8.1 | 7.8 | 8.1 | 7.4 | 7.9 |
| 81.47 | 0.0085 | 12.6 | 13.0 | 12.5 | 13.0 | 12.0 | 12.7 |
| 83.18 | 0.0038 | 5.6 | 5.8 | 5.6 | 5.8 | 5.4 | 5.7 |
| 83.56 | 0.0045 | 6.6 | 6.9 | 6.6 | 6.8 | 6.3 | 6.7 |
| 88.13 | 0.0046 | 6.8 | 7.1 | 6.8 | 7.0 | 6.6 | 6.9 |
| 90.87 | 0.0163 | 24.3 | 25.1 | 24.2 | 25.0 | 23.5 | 24.7 |
| 99.49 | 0.0071 | 10.6 | 11.0 | 10.6 | 10.9 | 10.4 | 10.8 |
| 147.40 | 0.0016 | 2.5 | 2.5 | 2.5 | 2.5 | 2.5 | 2.5 |
| 152.08 | 0.0014 | 2.2 | 2.2 | 2.2 | 2.2 | 2.2 | 2.2 |
| 153.65 | 0.0035 | 5.4 | 5.5 | 5.4 | 5.5 | 5.4 | 5.5 |
| Sum | 0.3017 | 396.3 | 425.4 | 368.1 | 329.4 | 301.0 | 191.0 |

Both edges move into the gap, so its shift is minus their sum. A band isn't parabolic over the whole sphere, so the sum is repeated with every mass halved and doubled, and the larger change is its error bar.

| T (K) | Shift of the gap (meV) | With the masses halved | Doubled | Error bar |
| --- | --- | --- | --- | --- |
| 0 | −821.7 | −744.2 | −878.3 | 77.5 |
| 300 | −697.5 | −778.6 | −649.8 | 81.1 |
| 600 | −492.0 | −758.0 | −350.8 | 266.0 |

Fröhlich's coupling constant, the sum of s e²k/2ħω averaged over directions, is 31.62 for holes and 41.72 for electrons with these masses. Thermally averaged masses and one effective phonon would give other constants.

### Thermal expansion

The expansion hasn't been calculated up to these temperatures, so the shifts are at a fixed lattice.

### Error bars and the sum

The sampling error is the standard error over the patterns. The error from the choice of levels is the difference from the wide groups' mean shifts, of −117.9 meV at 0 K, −293.2 meV at 300 K and −578.6 meV at 600 K. The error from the size is the difference between the two supercells' wide groups at 300 K, |−293.2 − (−203.1)| = 90.2 meV, or that difference's standard error of 129.1 meV if it is more. It includes the smaller supercell's sampling noise and its coarser sum over the electrons' wave vectors, and tests no direction in which the two are equally long. At another temperature it is multiplied by the ratio of the wide groups' shifts, capped at 2. The error from the amplitudes is the shift times |1/√r − 1| at 0 K, and times |1/r − 1| above.

| T (K) | Sampling (meV) | Choice of levels (meV) | Supercell's size, by the wider groups (meV) | Amplitudes (meV) | In quadrature (meV) | DFT's restoring work over the harmonic one |
| --- | --- | --- | --- | --- | --- | --- |
| 0 | 71.0 | 319.4 | 51.9 | 12.3 | 331.6 | 1.06 |
| 300 | 105.8 | 415.1 | 129.1 | 108.9 | 460.4 | 1.18 |
| 600 | 140.2 | 526.5 | 254.8 | 315.6 | 679.2 | 1.40 |

The parts add up as follows, and their bars in quadrature.

| T (K) | In the supercell (meV) | By longer polar waves (meV) | In all (meV) |
| --- | --- | --- | --- |
| 0 | −437 ± 332 | −822 ± 78 | −1259 ± 340 |
| 300 | −708 ± 460 | −698 ± 81 | −1406 ± 468 |
| 600 | −1105 ± 679 | −492 ± 266 | −1597 ± 729 |

Between 300 and 600 K the slope is (−1597 − (−1406))/300 = −0.637 meV/K. The patterns' own slopes in the supercell are −1.139, −1.251 and −1.578 meV/K, with a standard error of 0.132. The errors from the levels, the size and the amplitudes change between those temperatures by 0.371, 0.419 and 0.689 meV/K, and all four in quadrature give ±0.897 meV/K.

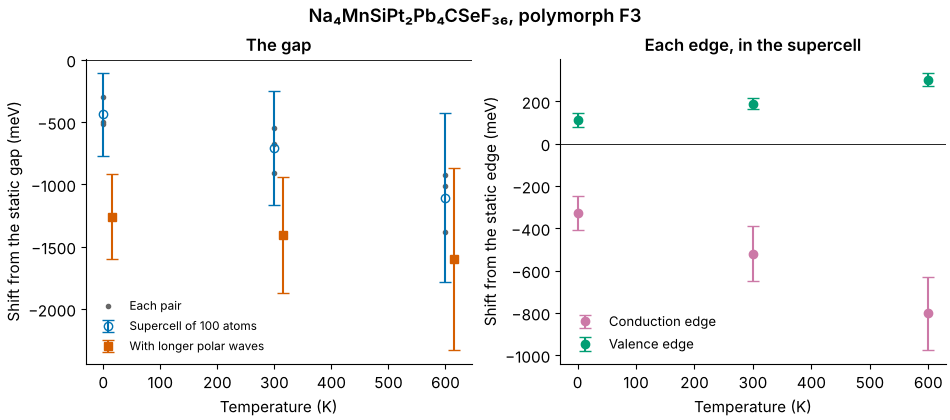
The gap's shift from its value with the atoms at rest, with its error bars (left), and each edge's shift in the main supercell, with its standard error (right). Points of one temperature are set a little apart.

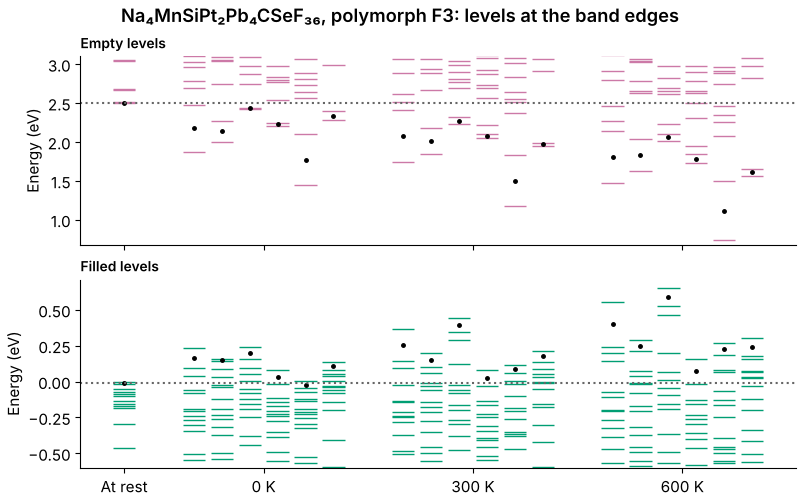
The levels at each band edge's wave vector in the main supercell, at rest and in each displaced arrangement that is used, measured from the highest filled level at rest. Black dots are the means that stand for the edges, and the dotted lines are those at rest.

### Limits

No bar covers the functional's error in the coupling. Self-trapping, spin disorder and spin–orbit coupling are left out. Each edge is followed at one wave vector and in one spin, and another may pass it.

With spin–orbit coupling this polymorph's edges, and their masses, may not be those followed here, which no bar covers.

The valence edge lies among many close levels, so its outermost ones pick out whichever sites the displacements favour. Reversal doesn't cancel that, and it grows with the supercell. Its wider group moves by +16, +19 and +57 meV, which that edge's standard errors don't cover, and the error from the choice of levels is one-sided, towards a smaller shift.

At 600 K DFT's restoring work is over 1.25 times the harmonic one. The amplitudes' error is then one-sided, towards a smaller shift.

Fröhlich's coupling constant is 31.6 for holes and 41.7 for electrons, from the masses at the very edges and summed over all polar phonons (thermally averaged masses and one effective phonon, as used for mobility, give other values). The longer polar waves are taken only to lowest order, which no bar covers.

The longer polar waves' part is for a free electron and a free hole, and would be smaller for a bound pair. Its bar is from halving and doubling the masses. They come from a run without a U that started from parallel spins, so this state's own may lie outside that range.

Thermal expansion is left out.

### Wall time and hardware

Phonons by finite displacements in PET-MAD, supercells of 100 and 50 atoms: 254 s of wall time on 16 virtual x86-64 CPUs (AMD EPYC), loading included
